# Simulated properties of K2Tl2Ag2Sn9Au3Cl27, polymorph S6 (part 2 of 4)

The nominal charges in K2Tl2Ag2Sn9Au3Cl27 are K +1, Tl +1, Ag +1, Sn +2, Au +1 and Cl -1. A structure search gave the polymorphs and their orderings their names. “The learned potential” is the interatomic potential of that search. PET-MAD and PET-OMat are open learned potentials, and are named wherever they're used. Our DFT code, like VASP, is a plane-wave DFT code. These logs supplement a report on the compound, whose other calculations supply the inputs that aren't derived here.

S6, an ordered state, as relaxed in r²SCAN+rVV10 with no U, in fractional coordinates:
P1; a 10.208, b 10.571, c 12.808, α 106.2, β 91.7, γ 100.2
K 0.164 0.665 0.386
K 0.417 0.047 0.711
Tl 0.507 0.782 0.981
Tl 0.720 0.903 0.365
Ag 0.077 0.103 0.331
Ag 0.409 0.172 0.108
Sn 0.804 0.115 0.028
Sn 0.901 0.382 0.497
Sn 0.008 0.893 0.720
Sn 0.597 0.690 0.593
Sn 0.753 0.403 0.868
Sn 0.782 0.506 0.197
Sn 0.159 0.431 0.010
Sn 0.093 0.843 0.060
Sn 0.447 0.274 0.492
Au 0.902 0.372 0.031
Au 0.667 0.448 0.550
Au 0.838 0.668 0.667
Cl 0.565 0.082 0.938
Cl 0.810 0.882 0.922
Cl 0.708 0.042 0.179
Cl 0.590 0.364 0.243
Cl 0.964 0.347 0.310
Cl 0.951 0.166 0.506
Cl 0.113 0.525 0.572
Cl 0.142 0.921 0.571
Cl 0.197 0.911 0.850
Cl 0.477 0.663 0.421
Cl 0.679 0.926 0.618
Cl 0.422 0.728 0.710
Cl 0.300 0.272 0.631
Cl 0.688 0.241 0.690
Cl 0.574 0.514 0.841
Cl 0.658 0.663 0.147
Cl 0.925 0.550 0.802
Cl 0.839 0.644 0.389
Cl 0.987 0.122 0.788
Cl 0.319 0.282 0.968
Cl 0.289 0.588 0.169
Cl 0.241 0.559 0.889
Cl 0.331 0.946 0.144
Cl 0.027 0.846 0.258
Cl 0.066 0.088 0.108
Cl 0.449 0.036 0.438
Cl 0.292 0.278 0.345
K has 7 or 8 Cl at 3.06–3.49 Å; Tl has 8 Cl at 3.11–3.55 Å; Ag has 4 Cl at 2.55–2.81 Å; Sn has 3 or 4 Cl at 2.37–2.92 Å; Au has 1 to 9 Cl at 2.62–4.37 Å (uncounted ones from 3.47); Sn–Au contacts of 2.58–2.59 Å.
By those neighbours, the K polyhedra share corners with one another and form isolated groups; the Tl polyhedra share edges with one another and form isolated groups; no two Ag share an anion; the Sn polyhedra share corners with one another and form isolated groups; the Au polyhedra share corners with one another and form isolated groups. All the bonds between cations and anions together form a three-dimensional network.

A calculation below may use another cell or other axes, or relax the structure again.

## Vibrations at the zone centre, in DFT: polymorph S6 of K2Tl2Ag2Sn9Au3Cl27

### The relaxed cell

Frequencies are curvatures of the energy at its minimum, and a low one moves a lot with a small error in the structure. So the cell and the atoms were relaxed again with the settings that give the forces: r²SCAN+rVV10 in our DFT code, with projector-augmented waves up to 500 eV and a mesh of 3×3×2 k-points through Γ. All the runs here are without spin polarisation or spin–orbit coupling. Our DFT code's steps follow, between which the energy can also shift slightly as the basis follows the cell. The aim was forces under 0.004 eV/Å and stresses under 0.01 GPa.

| Step | Energy above the lowest (meV/atom) | Largest force component (eV/Å) | Pressure (GPa) |
| --- | --- | --- | --- |
| 1 | 0.130 | 0.0397 | -0.020 |
| 2 | 0.114 | 0.0552 | -0.061 |
| 3 | 0.049 | 0.0248 | -0.010 |
| 4 | 0.016 | 0.0176 | 0.002 |
| 5 | 0.006 | 0.0059 | -0.005 |
| 6 | 0.001 | 0.0039 | 0.001 |
| 7 | 0.000 | 0.0018 | 0.001 |
| 8 | 0.000 | 0.0014 | 0.000 |

The volume went from 28.929 to 28.993 Å³ per atom. The total energy at rest is -3651.0452 eV per atom, which compares only with runs of the same build and settings. The space group is P1 and the point group 1. The gap on this mesh is 2.35 eV. The primitive cell that it returned, averaged over that symmetry, has these vectors, as rows in Å. They fix the Cartesian axes x, y and z of every tensor below:

```
10.2101  -0.0167  -0.0131
-1.8943  10.4317   0.0166
-0.3989  -3.6834  12.2486
```

| Atom | Fractional coordinates in the primitive cell |
| --- | --- |
| Cl1 | 0.56103 0.08169 0.94042 |
| Cl2 | 0.80533 0.88190 0.92138 |
| Cl3 | 0.70679 0.04141 0.17955 |
| Cl4 | 0.59232 0.36434 0.24369 |
| Cl5 | 0.96483 0.34654 0.31126 |
| Cl6 | 0.94754 0.16598 0.50665 |
| Cl7 | 0.11325 0.52311 0.57324 |
| Cl8 | 0.14235 0.91902 0.57131 |
| Cl9 | 0.19978 0.91171 0.85109 |
| Cl10 | 0.47812 0.66306 0.41959 |
| Cl11 | 0.68170 0.92503 0.61610 |
| Cl12 | 0.42304 0.72840 0.70824 |
| Cl13 | 0.30013 0.26865 0.62935 |
| Cl14 | 0.68768 0.24014 0.69213 |
| Cl15 | 0.57426 0.51645 0.83731 |
| Cl16 | 0.66150 0.65976 0.14448 |
| Cl17 | 0.92472 0.54993 0.80318 |
| Cl18 | 0.84175 0.64381 0.38890 |
| Cl19 | 0.98911 0.12033 0.78817 |
| Cl20 | 0.32103 0.28786 0.97387 |
| Cl21 | 0.28116 0.59876 0.16390 |
| Cl22 | 0.24014 0.55152 0.88153 |
| Cl23 | 0.33120 0.94750 0.14551 |
| Cl24 | 0.02724 0.85050 0.26112 |
| Cl25 | 0.06394 0.08657 0.10835 |
| Cl26 | 0.45226 0.03742 0.43835 |
| Cl27 | 0.29437 0.27719 0.34473 |
| K1 | 0.16489 0.66340 0.38718 |
| K2 | 0.41840 0.04429 0.70999 |
| Ag1 | 0.07563 0.10753 0.33289 |
| Ag2 | 0.40685 0.17471 0.11211 |
| Sn1 | 0.80037 0.11344 0.02670 |
| Sn2 | 0.90049 0.38219 0.49841 |
| Sn3 | 0.00977 0.89237 0.72196 |
| Sn4 | 0.59846 0.69007 0.59219 |
| Sn5 | 0.75004 0.40492 0.86875 |
| Sn6 | 0.78497 0.50478 0.19638 |
| Sn7 | 0.15699 0.43121 0.00616 |
| Sn8 | 0.09265 0.84385 0.06371 |
| Sn9 | 0.44929 0.27350 0.49194 |
| Au1 | 0.90080 0.36826 0.02964 |
| Au2 | 0.66748 0.45006 0.54980 |
| Au3 | 0.83746 0.66880 0.66898 |
| Tl1 | 0.50248 0.77902 0.98139 |
| Tl2 | 0.72130 0.89990 0.36224 |

### Displaced cells and force constants

Each atom that symmetry doesn't relate to an earlier one was moved by 0.015 Å, in as many directions as its site's symmetry needs, and in both senses unless symmetry turns one into the other. That takes 270 cells, where there would be 270 without symmetry. Our DFT code returned these energies in eV (at zero smearing) and forces along x, y and z in eV/Å, with the shifts in Å:

```
at rest; energy -164297.032102
Cl1 -0.00023 0.00003 -0.00023
Cl2 -0.00003 -0.00030 0.00015
Cl3 -0.00029 -0.00007 -0.00049
Cl4 0.00014 -0.00012 -0.00014
Cl5 -0.00015 -0.00018 0.00004
Cl6 -0.00014 0.00057 0.00006
Cl7 -0.00011 -0.00020 0.00004
Cl8 0.00037 0.00003 0.00016
Cl9 0.00055 0.00021 0.00025
Cl10 0.00004 -0.00013 0.00009
Cl11 -0.00017 0.00006 0.00010
Cl12 0.00016 -0.00005 -0.00012
Cl13 -0.00019 0.00009 0.00041
Cl14 -0.00009 -0.00018 0.00032
Cl15 0.00023 -0.00006 0.00029
Cl16 -0.00041 0.00035 -0.00034
Cl17 0.00016 -0.00003 0.00039
Cl18 0.00017 0.00006 -0.00040
Cl19 0.00048 -0.00003 -0.00005
Cl20 0.00058 0.00008 -0.00007
Cl21 0.00008 -0.00004 -0.00030
Cl22 -0.00012 0.00036 -0.00018
Cl23 0.00003 0.00013 0.00005
Cl24 0.00003 0.00011 -0.00062
Cl25 -0.00014 -0.00102 -0.00037
Cl26 0.00016 -0.00044 0.00024
Cl27 -0.00017 -0.00032 0.00027
K1 -0.00027 0.00013 0.00009
K2 0.00000 0.00017 -0.00033
Ag1 0.00004 0.00034 -0.00005
Ag2 -0.00041 -0.00011 -0.00041
Sn1 0.00035 0.00053 0.00032
Sn2 -0.00038 0.00040 0.00006
Sn3 -0.00105 0.00005 -0.00050
Sn4 0.00035 -0.00013 -0.00051
Sn5 -0.00003 -0.00022 -0.00077
Sn6 -0.00005 -0.00053 0.00139
Sn7 -0.00029 0.00004 0.00014
Sn8 -0.00021 0.00064 0.00118
Sn9 -0.00001 0.00057 -0.00050
Au1 0.00034 -0.00013 0.00016
Au2 -0.00001 0.00012 0.00021
Au3 0.00008 -0.00044 -0.00050
Tl1 0.00045 -0.00010 0.00047
Tl2 0.00016 -0.00022 -0.00002

Cl1 moved by 0.01500 -0.00002 -0.00002; energy -164297.031542
Cl1 -0.07491 0.00441 -0.02409
Cl2 0.00781 -0.00494 0.00031
Cl3 -0.00076 -0.00241 0.00343
Cl4 -0.00214 -0.00248 -0.00154
Cl5 -0.00052 -0.00026 0.00117
Cl6 -0.00020 0.00071 0.00024
Cl7 0.00004 -0.00011 0.00021
Cl8 0.00116 0.00029 0.00010
Cl9 0.00455 0.00093 0.00196
Cl10 -0.00008 -0.00024 0.00031
Cl11 -0.00052 0.00010 0.00040
Cl12 -0.00069 0.00054 0.00071
Cl13 -0.00026 -0.00026 0.00077
Cl14 -0.00078 -0.00070 -0.00051
Cl15 -0.00127 0.00082 0.00009
Cl16 -0.00225 0.00156 -0.00068
Cl17 0.00019 0.00045 -0.00047
Cl18 -0.00028 0.00010 0.00101
Cl19 0.00108 -0.00056 -0.00071
Cl20 0.01195 -0.00807 -0.00048
Cl21 0.00149 0.00051 0.00054
Cl22 0.00169 0.00093 -0.00101
Cl23 0.00538 0.00564 -0.00107
Cl24 0.00047 -0.00001 -0.00073
Cl25 0.00790 -0.00680 0.00165
Cl26 -0.00001 -0.00056 0.00044
Cl27 0.00001 -0.00028 0.00049
K1 -0.00052 -0.00006 -0.00017
K2 0.00108 -0.00002 0.00121
Ag1 -0.00043 0.00049 -0.00080
Ag2 -0.00046 -0.00082 -0.00172
Sn1 0.04326 0.01073 0.01717
Sn2 0.00002 0.00048 -0.00103
Sn3 -0.00392 0.00095 -0.00096
Sn4 0.00167 -0.00009 -0.00124
Sn5 0.00330 0.00081 0.00205
Sn6 0.00438 0.00096 -0.00122
Sn7 -0.00713 0.00361 0.00143
Sn8 -0.00472 0.00240 0.00121
Sn9 0.00032 0.00098 -0.00084
Au1 0.00103 -0.00593 0.00215
Au2 0.00010 0.00009 0.00028
Au3 0.00022 -0.00090 -0.00010
Tl1 0.00237 -0.00317 0.00074
Tl2 0.00041 0.00012 -0.00073

Cl1 moved by -0.01500 0.00002 0.00002; energy -164297.031564
Cl1 0.07140 -0.00445 0.02154
Cl2 -0.00764 0.00416 -0.00001
Cl3 0.00015 0.00225 -0.00439
Cl4 0.00240 0.00222 0.00125
Cl5 0.00022 -0.00010 -0.00107
Cl6 -0.00008 0.00043 -0.00013
Cl7 -0.00026 -0.00029 -0.00013
Cl8 -0.00042 -0.00023 0.00021
Cl9 -0.00355 -0.00052 -0.00153
Cl10 0.00016 -0.00002 -0.00012
Cl11 0.00018 0.00002 -0.00019
Cl12 0.00101 -0.00062 -0.00093
Cl13 -0.00012 0.00043 0.00006
Cl14 0.00059 0.00033 0.00114
Cl15 0.00170 -0.00093 0.00049
Cl16 0.00140 -0.00082 0.00000
Cl17 0.00012 -0.00053 0.00125
Cl18 0.00063 0.00003 -0.00179
Cl19 -0.00013 0.00049 0.00060
Cl20 -0.01097 0.00838 0.00034
Cl21 -0.00133 -0.00059 -0.00112
Cl22 -0.00191 -0.00017 0.00064
Cl23 -0.00532 -0.00545 0.00121
Cl24 -0.00041 0.00023 -0.00050
Cl25 -0.00814 0.00474 -0.00237
Cl26 0.00033 -0.00032 0.00004
Cl27 -0.00035 -0.00036 0.00003
K1 -0.00001 0.00031 0.00034
K2 -0.00113 0.00038 -0.00199
Ag1 0.00052 0.00019 0.00069
Ag2 -0.00061 0.00067 0.00132
Sn1 -0.03921 -0.00952 -0.01481
Sn2 -0.00078 0.00032 0.00114
Sn3 0.00183 -0.00087 -0.00002
Sn4 -0.00094 -0.00019 0.00020
Sn5 -0.00333 -0.00118 -0.00356
Sn6 -0.00444 -0.00201 0.00400
Sn7 0.00658 -0.00356 -0.00116
Sn8 0.00430 -0.00112 0.00115
Sn9 -0.00033 0.00015 -0.00016
Au1 -0.00032 0.00562 -0.00179
Au2 -0.00012 0.00014 0.00013
Au3 -0.00005 0.00002 -0.00089
Tl1 -0.00150 0.00293 0.00020
Tl2 -0.00008 -0.00056 0.00070

Cl1 moved by -0.00268 0.01476 0.00002; energy -164297.031930
Cl1 0.01712 -0.02021 0.00516
Cl2 -0.00839 0.00209 -0.00049
Cl3 -0.00353 0.00037 -0.00501
Cl4 0.00099 0.00110 0.00159
Cl5 -0.00011 -0.00027 0.00003
Cl6 -0.00014 0.00047 -0.00005
Cl7 -0.00006 -0.00016 0.00002
Cl8 0.00009 -0.00015 0.00024
Cl9 0.00042 0.00005 0.00037
Cl10 0.00003 -0.00005 0.00018
Cl11 -0.00020 0.00010 0.00010
Cl12 -0.00004 0.00041 0.00081
Cl13 -0.00017 0.00018 0.00029
Cl14 0.00014 0.00086 -0.00003
Cl15 -0.00151 0.00146 0.00090
Cl16 -0.00176 0.00198 -0.00116
Cl17 0.00080 0.00137 -0.00035
Cl18 0.00008 0.00047 -0.00009
Cl19 0.00039 -0.00029 -0.00005
Cl20 -0.00507 0.00421 0.00004
Cl21 0.00055 0.00084 0.00021
Cl22 0.00121 0.00255 -0.00033
Cl23 0.00035 -0.00010 -0.00029
Cl24 0.00005 0.00015 -0.00076
Cl25 0.00017 -0.00153 -0.00027
Cl26 0.00024 -0.00052 0.00007
Cl27 -0.00017 -0.00039 0.00025
K1 -0.00027 0.00010 0.00007
K2 -0.00070 0.00060 -0.00191
Ag1 0.00015 0.00046 0.00004
Ag2 -0.00129 -0.00052 0.00092
Sn1 -0.00281 0.00775 -0.00108
Sn2 -0.00053 0.00044 0.00023
Sn3 -0.00039 0.00058 -0.00104
Sn4 0.00105 -0.00028 -0.00121
Sn5 -0.00010 -0.00395 0.00048
Sn6 -0.00016 -0.00283 0.00117
Sn7 0.00106 -0.00300 -0.00009
Sn8 0.00015 0.00079 0.00156
Sn9 -0.00009 0.00062 -0.00032
Au1 0.00232 0.00273 0.00078
Au2 -0.00005 0.00006 0.00022
Au3 0.00020 -0.00062 -0.00040
Tl1 -0.00018 0.00266 -0.00138
Tl2 0.00015 -0.00057 0.00059

Cl1 moved by 0.00268 -0.01476 -0.00002; energy -164297.031925
Cl1 -0.01759 0.02073 -0.00570
Cl2 0.00852 -0.00278 0.00076
Cl3 0.00296 -0.00050 0.00408
Cl4 -0.00072 -0.00135 -0.00186
Cl5 -0.00018 -0.00010 0.00005
Cl6 -0.00014 0.00066 0.00016
Cl7 -0.00016 -0.00024 0.00005
Cl8 0.00065 0.00021 0.00008
Cl9 0.00067 0.00037 0.00013
Cl10 0.00004 -0.00021 0.00001
Cl11 -0.00014 0.00002 0.00009
Cl12 0.00036 -0.00052 -0.00107
Cl13 -0.00022 -0.00001 0.00054
Cl14 -0.00031 -0.00121 0.00066
Cl15 0.00199 -0.00162 -0.00033
Cl16 0.00098 -0.00131 0.00050
Cl17 -0.00047 -0.00140 0.00111
Cl18 0.00028 -0.00036 -0.00072
Cl19 0.00057 0.00023 -0.00005
Cl20 0.00612 -0.00400 -0.00017
Cl21 -0.00040 -0.00093 -0.00081
Cl22 -0.00148 -0.00186 -0.00002
Cl23 -0.00028 0.00040 0.00039
Cl24 0.00001 0.00008 -0.00047
Cl25 -0.00051 -0.00045 -0.00048
Cl26 0.00008 -0.00035 0.00040
Cl27 -0.00017 -0.00026 0.00029
K1 -0.00026 0.00016 0.00012
K2 0.00071 -0.00027 0.00128
Ag1 -0.00007 0.00022 -0.00013
Ag2 0.00047 0.00026 -0.00173
Sn1 0.00348 -0.00674 0.00171
Sn2 -0.00024 0.00035 -0.00009
Sn3 -0.00171 -0.00049 0.00003
Sn4 -0.00034 0.00002 0.00019
Sn5 0.00000 0.00351 -0.00201
Sn6 0.00002 0.00179 0.00161
Sn7 -0.00161 0.00306 0.00037
Sn8 -0.00057 0.00046 0.00079
Sn9 0.00008 0.00051 -0.00067
Au1 -0.00163 -0.00290 -0.00048
Au2 0.00003 0.00018 0.00019
Au3 -0.00003 -0.00027 -0.00059
Tl1 0.00107 -0.00323 0.00242
Tl2 0.00016 0.00014 -0.00062

Cl1 moved by -0.00047 -0.00432 0.01436; energy -164297.031782
Cl1 -0.02100 0.00702 -0.04286
Cl2 -0.00027 -0.00023 -0.00177
Cl3 0.00650 -0.00295 0.00715
Cl4 0.00159 0.00232 0.00240
Cl5 -0.00035 -0.00014 0.00082
Cl6 -0.00030 0.00083 0.00035
Cl7 -0.00007 -0.00012 0.00020
Cl8 0.00092 0.00023 0.00029
Cl9 0.00180 0.00068 0.00022
Cl10 0.00010 -0.00019 0.00072
Cl11 -0.00069 0.00065 0.00130
Cl12 -0.00036 0.00101 0.00089
Cl13 -0.00024 -0.00032 0.00094
Cl14 -0.00090 -0.00229 0.00040
Cl15 0.00069 -0.00054 -0.00028
Cl16 -0.00019 0.00015 -0.00013
Cl17 -0.00025 -0.00058 0.00042
Cl18 0.00041 -0.00008 -0.00021
Cl19 0.00082 -0.00030 -0.00065
Cl20 0.00015 0.00074 -0.00108
Cl21 0.00022 -0.00031 -0.00026
Cl22 -0.00017 0.00046 -0.00067
Cl23 -0.00262 -0.00408 0.00094
Cl24 -0.00010 -0.00005 -0.00045
Cl25 0.00185 -0.00234 0.00017
Cl26 0.00007 -0.00040 0.00073
Cl27 0.00030 -0.00038 0.00069
K1 -0.00035 0.00011 -0.00032
K2 0.00280 -0.00099 0.00690
Ag1 -0.00007 0.00026 -0.00062
Ag2 -0.00619 0.00146 0.00767
Sn1 0.01567 0.00081 0.01526
Sn2 -0.00006 0.00035 -0.00099
Sn3 -0.00165 0.00025 -0.00056
Sn4 0.00103 -0.00120 -0.00203
Sn5 0.00119 0.00334 0.00085
Sn6 -0.00086 -0.00119 0.00108
Sn7 -0.00107 0.00113 0.00005
Sn8 0.00069 0.00127 0.00288
Sn9 -0.00016 0.00093 -0.00177
Au1 0.00016 -0.00244 0.00021
Au2 0.00007 0.00020 0.00002
Au3 0.00012 -0.00052 -0.00045
Tl1 0.00037 -0.00309 0.00306
Tl2 0.00041 0.00056 -0.00153

Cl1 moved by 0.00047 0.00432 -0.01436; energy -164297.031789
Cl1 0.02072 -0.00697 0.04230
Cl2 0.00014 -0.00034 0.00207
Cl3 -0.00688 0.00266 -0.00786
Cl4 -0.00130 -0.00252 -0.00263
Cl5 0.00006 -0.00022 -0.00074
Cl6 0.00002 0.00031 -0.00024
Cl7 -0.00015 -0.00028 -0.00013
Cl8 -0.00020 -0.00017 0.00002
Cl9 -0.00072 -0.00026 0.00028
Cl10 -0.00003 -0.00008 -0.00054
Cl11 0.00037 -0.00056 -0.00113
Cl12 0.00069 -0.00112 -0.00115
Cl13 -0.00015 0.00051 -0.00012
Cl14 0.00074 0.00199 0.00022
Cl15 -0.00023 0.00042 0.00087
Cl16 -0.00062 0.00055 -0.00055
Cl17 0.00057 0.00051 0.00037
Cl18 -0.00006 0.00020 -0.00060
Cl19 0.00014 0.00024 0.00054
Cl20 0.00103 -0.00060 0.00095
Cl21 -0.00007 0.00022 -0.00034
Cl22 -0.00006 0.00025 0.00033
Cl23 0.00263 0.00426 -0.00081
Cl24 0.00017 0.00027 -0.00079
Cl25 -0.00218 0.00035 -0.00092
Cl26 0.00025 -0.00047 -0.00026
Cl27 -0.00065 -0.00025 -0.00018
K1 -0.00018 0.00014 0.00050
K2 -0.00307 0.00141 -0.00805
Ag1 0.00015 0.00042 0.00053
Ag2 0.00494 -0.00153 -0.00813
Sn1 -0.01450 0.00026 -0.01461
Sn2 -0.00071 0.00044 0.00113
Sn3 -0.00044 -0.00015 -0.00046
Sn4 -0.00033 0.00097 0.00102
Sn5 -0.00129 -0.00383 -0.00243
Sn6 0.00074 0.00014 0.00173
Sn7 0.00051 -0.00106 0.00024
Sn8 -0.00111 -0.00002 -0.00052
Sn9 0.00016 0.00019 0.00080
Au1 0.00050 0.00222 0.00008
Au2 -0.00009 0.00004 0.00039
Au3 0.00005 -0.00036 -0.00055
Tl1 0.00053 0.00280 -0.00214
Tl2 -0.00009 -0.00099 0.00150

Cl2 moved by 0.01500 -0.00002 -0.00002; energy -164297.031844
Cl1 0.00738 -0.00706 -0.00234
Cl2 -0.03426 0.01297 0.01476
Cl3 0.00064 -0.00152 -0.00575
Cl4 0.00015 -0.00017 -0.00041
Cl5 -0.00028 0.00001 -0.00036
Cl6 -0.00023 0.00061 -0.00006
Cl7 -0.00003 -0.00042 -0.00013
Cl8 0.00230 0.00134 -0.00153
Cl9 0.00153 0.00025 0.00014
Cl10 -0.00009 0.00002 -0.00010
Cl11 -0.00036 0.00024 0.00036
Cl12 -0.00020 0.00013 0.00050
Cl13 -0.00022 0.00006 0.00053
Cl14 -0.00017 -0.00017 0.00079
Cl15 0.00000 -0.00013 0.00050
Cl16 -0.00069 0.00054 -0.00065
Cl17 0.00021 -0.00113 0.00071
Cl18 -0.00002 -0.00010 -0.00121
Cl19 0.00121 0.00229 -0.00156
Cl20 0.00101 0.00000 -0.00013
Cl21 0.00030 -0.00015 -0.00080
Cl22 0.00134 0.00165 0.00016
Cl23 0.00477 0.00113 0.00046
Cl24 -0.00077 -0.00016 0.00069
Cl25 0.00454 0.00228 0.00604
Cl26 0.00033 -0.00065 0.00014
Cl27 0.00003 -0.00023 0.00032
K1 -0.00042 0.00038 0.00043
K2 -0.00070 0.00012 -0.00110
Ag1 0.00012 0.00025 -0.00067
Ag2 -0.00162 -0.00021 0.00059
Sn1 0.01233 -0.01177 -0.00720
Sn2 -0.00037 0.00053 0.00068
Sn3 -0.00245 -0.00133 0.00133
Sn4 0.00161 -0.00093 -0.00083
Sn5 0.00045 0.00055 -0.00190
Sn6 0.00014 -0.00061 0.00262
Sn7 -0.00011 -0.00062 0.00064
Sn8 -0.00300 0.00014 -0.00206
Sn9 -0.00013 0.00074 -0.00056
Au1 0.00012 0.00098 0.00019
Au2 -0.00031 -0.00019 0.00012
Au3 0.00054 -0.00011 -0.00279
Tl1 0.00495 0.00100 -0.00118
Tl2 0.00046 -0.00053 0.00064

Cl2 moved by -0.01500 0.00002 0.00002; energy -164297.031844
Cl1 -0.00806 0.00733 0.00191
Cl2 0.03440 -0.01369 -0.01475
Cl3 -0.00119 0.00139 0.00478
Cl4 0.00014 -0.00007 0.00012
Cl5 -0.00002 -0.00036 0.00044
Cl6 -0.00005 0.00053 0.00017
Cl7 -0.00019 0.00002 0.00020
Cl8 -0.00155 -0.00126 0.00182
Cl9 -0.00039 0.00019 0.00032
Cl10 0.00017 -0.00028 0.00029
Cl11 0.00002 -0.00012 -0.00017
Cl12 0.00053 -0.00022 -0.00075
Cl13 -0.00017 0.00011 0.00030
Cl14 -0.00001 -0.00017 -0.00013
Cl15 0.00047 0.00000 0.00009
Cl16 -0.00011 0.00015 -0.00003
Cl17 0.00011 0.00102 0.00009
Cl18 0.00037 0.00021 0.00039
Cl19 -0.00027 -0.00233 0.00144
Cl20 0.00014 0.00017 0.00000
Cl21 -0.00015 0.00005 0.00019
Cl22 -0.00161 -0.00098 -0.00051
Cl23 -0.00466 -0.00082 -0.00032
Cl24 0.00081 0.00037 -0.00189
Cl25 -0.00476 -0.00424 -0.00665
Cl26 -0.00001 -0.00022 0.00034
Cl27 -0.00037 -0.00041 0.00022
K1 -0.00011 -0.00012 -0.00024
K2 0.00069 0.00022 0.00044
Ag1 -0.00002 0.00043 0.00057
Ag2 0.00080 -0.00002 -0.00141
Sn1 -0.01147 0.01284 0.00789
Sn2 -0.00040 0.00027 -0.00054
Sn3 0.00037 0.00139 -0.00231
Sn4 -0.00090 0.00066 -0.00020
Sn5 -0.00052 -0.00098 0.00032
Sn6 -0.00027 -0.00046 0.00019
Sn7 -0.00040 0.00072 -0.00036
Sn8 0.00264 0.00107 0.00439
Sn9 0.00012 0.00039 -0.00044
Au1 0.00055 -0.00115 0.00012
Au2 0.00028 0.00043 0.00030
Au3 -0.00038 -0.00077 0.00178
Tl1 -0.00442 -0.00138 0.00225
Tl2 -0.00014 0.00009 -0.00066

Cl2 moved by -0.00268 0.01476 0.00002; energy -164297.031474
Cl1 -0.00617 0.00298 0.00056
Cl2 0.01963 -0.08185 -0.04529
Cl3 -0.00087 -0.00265 0.00149
Cl4 -0.00059 -0.00063 0.00030
Cl5 -0.00048 -0.00051 0.00158
Cl6 -0.00029 0.00082 0.00020
Cl7 -0.00020 0.00016 0.00045
Cl8 -0.00108 -0.00112 0.00142
Cl9 0.00015 -0.00013 0.00023
Cl10 0.00018 -0.00029 0.00060
Cl11 -0.00009 -0.00018 0.00020
Cl12 0.00016 -0.00002 0.00016
Cl13 -0.00016 0.00008 0.00036
Cl14 -0.00031 -0.00019 -0.00077
Cl15 -0.00105 0.00306 -0.00042
Cl16 -0.00296 0.00332 -0.00086
Cl17 0.00016 0.00342 -0.00043
Cl18 -0.00010 0.00089 0.00259
Cl19 0.00285 0.00135 -0.00261
Cl20 0.00089 0.00007 -0.00023
Cl21 0.00101 0.00102 0.00065
Cl22 0.00143 0.00307 -0.00095
Cl23 -0.00217 -0.00261 -0.00211
Cl24 0.00096 0.00042 -0.00208
Cl25 0.00157 -0.00165 0.00097
Cl26 0.00004 -0.00040 0.00023
Cl27 0.00003 -0.00048 0.00052
K1 -0.00039 -0.00021 -0.00040
K2 0.00038 0.00047 0.00024
Ag1 -0.00020 0.00075 0.00000
Ag2 0.00052 0.00087 -0.00094
Sn1 -0.01607 0.07722 0.04075
Sn2 0.00013 0.00014 -0.00179
Sn3 0.00058 0.00434 -0.00196
Sn4 -0.00029 0.00024 -0.00230
Sn5 0.00188 -0.00323 0.00352
Sn6 0.00352 -0.00121 -0.00160
Sn7 -0.00488 -0.00109 0.00091
Sn8 0.00289 0.00280 0.00596
Sn9 -0.00020 0.00064 -0.00074
Au1 0.00026 -0.00850 0.00032
Au2 0.00015 0.00007 0.00030
Au3 0.00109 -0.00070 -0.00003
Tl1 -0.00202 -0.00041 0.00154
Tl2 0.00011 -0.00015 -0.00051

Cl2 moved by 0.00268 -0.01476 -0.00002; energy -164297.031503
Cl1 0.00553 -0.00283 -0.00099
Cl2 -0.01857 0.07726 0.04264
Cl3 0.00031 0.00247 -0.00250
Cl4 0.00086 0.00037 -0.00058
Cl5 0.00018 0.00014 -0.00148
Cl6 0.00002 0.00031 -0.00009
Cl7 -0.00002 -0.00055 -0.00038
Cl8 0.00179 0.00116 -0.00108
Cl9 0.00094 0.00056 0.00025
Cl10 -0.00011 0.00003 -0.00040
Cl11 -0.00025 0.00030 0.00001
Cl12 0.00016 -0.00008 -0.00040
Cl13 -0.00023 0.00010 0.00046
Cl14 0.00012 -0.00017 0.00140
Cl15 0.00148 -0.00325 0.00098
Cl16 0.00212 -0.00261 0.00020
Cl17 0.00021 -0.00356 0.00117
Cl18 0.00045 -0.00076 -0.00336
Cl19 -0.00184 -0.00134 0.00246
Cl20 0.00027 0.00009 0.00009
Cl21 -0.00084 -0.00110 -0.00124
Cl22 -0.00164 -0.00234 0.00060
Cl23 0.00228 0.00289 0.00223
Cl24 -0.00090 -0.00020 0.00085
Cl25 -0.00186 -0.00039 -0.00171
Cl26 0.00028 -0.00048 0.00024
Cl27 -0.00038 -0.00017 0.00002
K1 -0.00015 0.00046 0.00058
K2 -0.00038 -0.00012 -0.00089
Ag1 0.00028 -0.00007 -0.00010
Ag2 -0.00133 -0.00108 0.00012
Sn1 0.01571 -0.07207 -0.03708
Sn2 -0.00089 0.00067 0.00192
Sn3 -0.00258 -0.00421 0.00086
Sn4 0.00100 -0.00052 0.00125
Sn5 -0.00195 0.00283 -0.00505
Sn6 -0.00362 0.00015 0.00437
Sn7 0.00429 0.00116 -0.00062
Sn8 -0.00333 -0.00160 -0.00362
Sn9 0.00018 0.00050 -0.00025
Au1 0.00038 0.00816 0.00001
Au2 -0.00016 0.00018 0.00012
Au3 -0.00098 -0.00018 -0.00089
Tl1 0.00294 0.00017 -0.00060
Tl2 0.00021 -0.00029 0.00047

Cl2 moved by -0.00047 -0.00432 0.01436; energy -164297.031864
Cl1 0.00101 -0.00081 -0.00237
Cl2 0.01121 -0.01845 -0.03842
Cl3 -0.00431 0.00439 0.00805
Cl4 0.00015 0.00003 0.00002
Cl5 -0.00035 -0.00019 0.00101
Cl6 -0.00032 0.00096 0.00039
Cl7 -0.00026 0.00025 0.00044
Cl8 -0.00225 -0.00181 0.00253
Cl9 -0.00034 0.00056 -0.00117
Cl10 0.00028 -0.00029 0.00069
Cl11 -0.00004 0.00005 0.00114
Cl12 0.00051 0.00009 -0.00032
Cl13 -0.00021 0.00005 0.00052
Cl14 -0.00011 -0.00039 -0.00031
Cl15 0.00016 0.00050 -0.00008
Cl16 -0.00038 -0.00001 0.00010
Cl17 0.00025 0.00132 -0.00012
Cl18 0.00028 0.00011 0.00053
Cl19 -0.00174 -0.00332 0.00183
Cl20 0.00087 -0.00009 -0.00032
Cl21 0.00017 -0.00020 -0.00009
Cl22 -0.00043 -0.00035 -0.00066
Cl23 0.00083 0.00105 0.00083
Cl24 -0.00021 0.00000 -0.00019
Cl25 0.00426 0.00190 0.00312
Cl26 -0.00004 -0.00010 0.00064
Cl27 0.00040 -0.00035 0.00108
K1 -0.00023 0.00000 -0.00061
K2 0.00018 0.00044 -0.00009
Ag1 -0.00004 0.00030 -0.00093
Ag2 -0.00057 -0.00048 -0.00004
Sn1 -0.00452 0.01546 0.01914
Sn2 -0.00014 -0.00014 -0.00135
Sn3 0.00122 0.00084 0.00006
Sn4 -0.00072 -0.00054 -0.00190
Sn5 -0.00018 -0.00055 0.00091
Sn6 -0.00019 -0.00032 0.00003
Sn7 -0.00112 0.00093 0.00069
Sn8 -0.00059 0.00024 0.00208
Sn9 -0.00034 0.00043 -0.00143
Au1 0.00053 -0.00173 0.00012
Au2 0.00038 0.00030 0.00031
Au3 -0.00094 0.00022 0.00314
Tl1 -0.00234 -0.00083 0.00260
Tl2 0.00021 0.00056 -0.00160

Cl2 moved by 0.00047 0.00432 -0.01436; energy -164297.031856
Cl1 -0.00143 0.00084 0.00192
Cl2 -0.01134 0.01748 0.03883
Cl3 0.00358 -0.00443 -0.00879
Cl4 0.00013 -0.00027 -0.00031
Cl5 0.00006 -0.00016 -0.00094
Cl6 0.00005 0.00017 -0.00028
Cl7 0.00004 -0.00065 -0.00037
Cl8 0.00304 0.00191 -0.00228
Cl9 0.00144 -0.00013 0.00169
Cl10 -0.00021 0.00003 -0.00051
Cl11 -0.00030 0.00007 -0.00098
Cl12 -0.00020 -0.00018 0.00009
Cl13 -0.00018 0.00013 0.00030
Cl14 -0.00006 0.00004 0.00096
Cl15 0.00030 -0.00064 0.00068
Cl16 -0.00044 0.00070 -0.00077
Cl17 0.00006 -0.00143 0.00093
Cl18 0.00007 0.00000 -0.00136
Cl19 0.00276 0.00334 -0.00198
Cl20 0.00029 0.00025 0.00019
Cl21 -0.00002 0.00011 -0.00052
Cl22 0.00019 0.00106 0.00031
Cl23 -0.00076 -0.00080 -0.00073
Cl24 0.00028 0.00022 -0.00106
Cl25 -0.00446 -0.00388 -0.00383
Cl26 0.00036 -0.00077 -0.00017
Cl27 -0.00075 -0.00029 -0.00056
K1 -0.00030 0.00025 0.00080
K2 -0.00018 -0.00010 -0.00058
Ag1 0.00013 0.00039 0.00084
Ag2 -0.00026 0.00027 -0.00076
Sn1 0.00516 -0.01418 -0.01862
Sn2 -0.00064 0.00094 0.00150
Sn3 -0.00330 -0.00077 -0.00112
Sn4 0.00144 0.00029 0.00088
Sn5 0.00011 0.00012 -0.00250
Sn6 0.00007 -0.00075 0.00279
Sn7 0.00058 -0.00086 -0.00041
Sn8 0.00021 0.00103 0.00030
Sn9 0.00033 0.00071 0.00044
Au1 0.00014 0.00153 0.00019
Au2 -0.00040 -0.00006 0.00010
Au3 0.00113 -0.00115 -0.00423
Tl1 0.00318 0.00061 -0.00168
Tl2 0.00010 -0.00099 0.00158

Cl3 moved by 0.01500 -0.00002 -0.00002; energy -164297.031886
Cl1 -0.00068 -0.00335 0.00570
Cl2 0.00087 -0.00072 -0.00411
Cl3 -0.02843 -0.01663 0.02438
Cl4 -0.00024 -0.00380 -0.00051
Cl5 0.00055 0.00167 0.00139
Cl6 -0.00030 0.00026 0.00010
Cl7 -0.00014 -0.00028 0.00006
Cl8 0.00071 0.00012 -0.00016
Cl9 0.00084 0.00015 0.00026
Cl10 0.00005 0.00004 -0.00012
Cl11 -0.00014 0.00040 -0.00043
Cl12 -0.00004 0.00004 0.00033
Cl13 -0.00007 0.00006 0.00028
Cl14 -0.00036 -0.00036 -0.00024
Cl15 -0.00120 0.00113 0.00003
Cl16 -0.00148 0.00101 -0.00013
Cl17 0.00035 0.00068 -0.00037
Cl18 -0.00046 0.00077 0.00023
Cl19 0.00106 -0.00051 -0.00087
Cl20 0.00116 -0.00007 -0.00019
Cl21 0.00064 0.00031 0.00016
Cl22 0.00102 0.00164 -0.00055
Cl23 0.00438 0.00165 0.00143
Cl24 0.00032 -0.00031 -0.00048
Cl25 0.00458 -0.00044 -0.00211
Cl26 0.00044 -0.00071 -0.00017
Cl27 -0.00001 -0.00035 0.00027
K1 -0.00040 0.00005 -0.00001
K2 -0.00023 0.00025 -0.00048
Ag1 -0.00046 0.00052 -0.00082
Ag2 -0.00190 0.00051 -0.00066
Sn1 0.02051 0.02210 -0.02534
Sn2 0.00008 0.00081 -0.00025
Sn3 -0.00179 0.00049 0.00002
Sn4 0.00099 -0.00059 -0.00026
Sn5 0.00087 0.00007 0.00079
Sn6 0.00291 -0.00001 -0.00039
Sn7 -0.00235 -0.00008 0.00062
Sn8 -0.00300 0.00163 0.00071
Sn9 -0.00048 0.00119 0.00011
Au1 0.00016 -0.00365 -0.00015
Au2 0.00005 -0.00002 0.00025
Au3 0.00021 -0.00056 -0.00036
Tl1 0.00105 -0.00171 -0.00086
Tl2 0.00037 -0.00338 0.00288

Cl3 moved by -0.01500 0.00002 0.00002; energy -164297.031894
Cl1 0.00024 0.00342 -0.00621
Cl2 -0.00096 0.00013 0.00437
Cl3 0.02799 0.01599 -0.02472
Cl4 0.00054 0.00362 0.00023
Cl5 -0.00084 -0.00200 -0.00128
Cl6 0.00002 0.00088 0.00001
Cl7 -0.00008 -0.00012 0.00002
Cl8 0.00002 -0.00006 0.00048
Cl9 0.00024 0.00028 0.00022
Cl10 0.00003 -0.00030 0.00031
Cl11 -0.00019 -0.00028 0.00062
Cl12 0.00037 -0.00014 -0.00058
Cl13 -0.00032 0.00012 0.00055
Cl14 0.00019 0.00001 0.00088
Cl15 0.00167 -0.00127 0.00056
Cl16 0.00067 -0.00030 -0.00055
Cl17 -0.00004 -0.00076 0.00116
Cl18 0.00081 -0.00065 -0.00104
Cl19 -0.00011 0.00045 0.00077
Cl20 -0.00001 0.00024 0.00005
Cl21 -0.00049 -0.00040 -0.00077
Cl22 -0.00126 -0.00093 0.00020
Cl23 -0.00446 -0.00146 -0.00137
Cl24 -0.00025 0.00051 -0.00075
Cl25 -0.00466 -0.00155 0.00132
Cl26 -0.00013 -0.00017 0.00066
Cl27 -0.00033 -0.00029 0.00027
K1 -0.00014 0.00021 0.00019
K2 0.00023 0.00010 -0.00018
Ag1 0.00056 0.00017 0.00072
Ag2 0.00108 -0.00073 -0.00015
Sn1 -0.01997 -0.02072 0.02549
Sn2 -0.00085 -0.00001 0.00038
Sn3 -0.00030 -0.00041 -0.00104
Sn4 -0.00029 0.00033 -0.00076
Sn5 -0.00095 -0.00050 -0.00235
Sn6 -0.00304 -0.00106 0.00320
Sn7 0.00180 0.00014 -0.00033
Sn8 0.00261 -0.00033 0.00168
Sn9 0.00047 -0.00006 -0.00112
Au1 0.00051 0.00343 0.00046
Au2 -0.00007 0.00026 0.00017
Au3 -0.00004 -0.00032 -0.00064
Tl1 -0.00017 0.00151 0.00182
Tl2 -0.00011 0.00301 -0.00296

Cl3 moved by -0.00268 0.01476 0.00002; energy -164297.031792
Cl1 -0.00244 0.00065 -0.00426
Cl2 -0.00164 -0.00305 0.00457
Cl3 -0.01154 -0.04408 0.03710
Cl4 -0.00202 0.00430 0.00120
Cl5 0.00111 0.00154 0.00172
Cl6 -0.00010 -0.00033 -0.00018
Cl7 -0.00016 -0.00029 0.00005
Cl8 0.00053 -0.00008 -0.00022
Cl9 0.00050 0.00001 0.00025
Cl10 0.00040 0.00081 -0.00037
Cl11 0.00034 0.00122 -0.00211
Cl12 0.00019 0.00006 0.00013
Cl13 -0.00005 0.00004 0.00011
Cl14 -0.00033 -0.00029 -0.00074
Cl15 -0.00151 0.00146 -0.00022
Cl16 -0.00277 0.00465 -0.00029
Cl17 0.00060 0.00136 -0.00094
Cl18 -0.00073 0.00205 0.00133
Cl19 0.00158 -0.00115 -0.00173
Cl20 0.00102 -0.00008 -0.00009
Cl21 0.00096 0.00078 0.00082
Cl22 0.00144 0.00248 -0.00090
Cl23 0.00049 -0.00023 0.00046
Cl24 -0.00076 0.00038 -0.00001
Cl25 -0.00042 -0.00230 0.00044
Cl26 0.00072 -0.00126 -0.00042
Cl27 -0.00012 -0.00050 0.00038
K1 -0.00031 -0.00013 -0.00011
K2 0.00004 0.00032 0.00037
Ag1 0.00035 0.00088 -0.00003
Ag2 0.00021 0.00063 -0.00098
Sn1 0.01491 0.03565 -0.03197
Sn2 -0.00025 0.00136 -0.00043
Sn3 -0.00128 0.00149 0.00027
Sn4 0.00075 -0.00164 0.00009
Sn5 0.00092 -0.00081 0.00190
Sn6 0.00257 -0.00380 -0.00104
Sn7 -0.00276 -0.00040 0.00052
Sn8 0.00019 0.00056 -0.00004
Sn9 -0.00041 0.00171 0.00009
Au1 0.00017 -0.00489 -0.00082
Au2 0.00003 -0.00009 0.00022
Au3 0.00030 -0.00071 -0.00014
Tl1 -0.00010 -0.00077 -0.00088
Tl2 -0.00059 0.00248 -0.00310

Cl3 moved by 0.00268 -0.01476 -0.00002; energy -164297.031794
Cl1 0.00197 -0.00059 0.00375
Cl2 0.00156 0.00244 -0.00425
Cl3 0.01046 0.04363 -0.03718
Cl4 0.00220 -0.00441 -0.00143
Cl5 -0.00137 -0.00188 -0.00160
Cl6 -0.00018 0.00148 0.00029
Cl7 -0.00006 -0.00011 0.00002
Cl8 0.00020 0.00014 0.00054
Cl9 0.00059 0.00042 0.00024
Cl10 -0.00033 -0.00109 0.00057
Cl11 -0.00068 -0.00113 0.00234
Cl12 0.00014 -0.00016 -0.00037
Cl13 -0.00034 0.00013 0.00072
Cl14 0.00015 -0.00006 0.00139
Cl15 0.00196 -0.00159 0.00081
Cl16 0.00200 -0.00408 -0.00039
Cl17 -0.00029 -0.00144 0.00174
Cl18 0.00110 -0.00195 -0.00214
Cl19 -0.00062 0.00109 0.00163
Cl20 0.00014 0.00024 -0.00004
Cl21 -0.00080 -0.00086 -0.00142
Cl22 -0.00167 -0.00177 0.00054
Cl23 -0.00041 0.00049 -0.00035
Cl24 0.00084 -0.00016 -0.00124
Cl25 0.00012 0.00027 -0.00117
Cl26 -0.00040 0.00040 0.00089
Cl27 -0.00022 -0.00014 0.00015
K1 -0.00022 0.00038 0.00029
K2 -0.00004 0.00002 -0.00103
Ag1 -0.00025 -0.00020 -0.00006
Ag2 -0.00104 -0.00083 0.00016
Sn1 -0.01360 -0.03419 0.03147
Sn2 -0.00050 -0.00056 0.00058
Sn3 -0.00082 -0.00140 -0.00129
Sn4 -0.00005 0.00141 -0.00113
Sn5 -0.00100 0.00037 -0.00345
Sn6 -0.00271 0.00277 0.00383
Sn7 0.00220 0.00048 -0.00024
Sn8 -0.00061 0.00070 0.00242
Sn9 0.00040 -0.00059 -0.00108
Au1 0.00051 0.00467 0.00110
Au2 -0.00005 0.00033 0.00019
Au3 -0.00014 -0.00018 -0.00086
Tl1 0.00098 0.00053 0.00180
Tl2 0.00092 -0.00303 0.00325

Cl3 moved by -0.00047 -0.00432 0.01436; energy -164297.031323
Cl1 0.00413 -0.00355 0.00681
Cl2 -0.00460 0.00152 0.00766
Cl3 0.02758 0.05312 -0.09020
Cl4 0.00125 0.00105 -0.00148
Cl5 0.00063 0.00154 0.00066
Cl6 -0.00034 0.00215 0.00082
Cl7 0.00014 0.00024 0.00054
Cl8 -0.00043 -0.00021 0.00139
Cl9 0.00073 0.00048 0.00035
Cl10 -0.00061 -0.00169 0.00134
Cl11 -0.00098 -0.00176 0.00380
Cl12 -0.00044 -0.00025 0.00076
Cl13 -0.00055 0.00004 0.00116
Cl14 0.00013 0.00003 0.00223
Cl15 0.00135 -0.00098 0.00119
Cl16 0.00197 -0.00269 -0.00141
Cl17 -0.00029 -0.00199 0.00262
Cl18 0.00184 -0.00315 -0.00324
Cl19 -0.00086 0.00122 0.00211
Cl20 -0.00006 0.00035 -0.00014
Cl21 -0.00109 -0.00109 -0.00223
Cl22 -0.00089 -0.00063 0.00062
Cl23 -0.00123 -0.00026 -0.00127
Cl24 0.00124 -0.00023 -0.00222
Cl25 -0.00109 -0.00015 -0.00169
Cl26 -0.00088 0.00088 0.00161
Cl27 -0.00008 -0.00019 0.00029
K1 -0.00031 0.00007 0.00031
K2 -0.00006 0.00011 -0.00167
Ag1 -0.00111 0.00014 0.00019
Ag2 -0.00031 -0.00078 0.00152
Sn1 -0.02701 -0.04903 0.06532
Sn2 -0.00044 -0.00182 -0.00228
Sn3 0.00032 -0.00093 -0.00298
Sn4 0.00004 0.00209 -0.00291
Sn5 -0.00080 -0.00021 -0.00468
Sn6 -0.00449 0.00042 0.00694
Sn7 0.00343 -0.00032 0.00057
Sn8 0.00051 0.00062 0.00405
Sn9 0.00101 -0.00121 -0.00242
Au1 0.00075 0.00746 0.00085
Au2 0.00018 0.00054 0.00009
Au3 -0.00011 -0.00012 -0.00117
Tl1 0.00107 0.00075 0.00431
Tl2 0.00076 -0.00161 0.00191

Cl3 moved by 0.00047 0.00432 -0.01436; energy -164297.031308
Cl1 -0.00474 0.00375 -0.00755
Cl2 0.00467 -0.00219 -0.00760
Cl3 -0.03057 -0.05642 0.09398
Cl4 -0.00098 -0.00136 0.00118
Cl5 -0.00093 -0.00191 -0.00061
Cl6 0.00007 -0.00099 -0.00069
Cl7 -0.00036 -0.00064 -0.00046
Cl8 0.00117 0.00027 -0.00107
Cl9 0.00037 -0.00005 0.00015
Cl10 0.00067 0.00140 -0.00113
Cl11 0.00063 0.00184 -0.00354
Cl12 0.00075 0.00015 -0.00098
Cl13 0.00016 0.00014 -0.00033
Cl14 -0.00031 -0.00038 -0.00157
Cl15 -0.00092 0.00087 -0.00060
Cl16 -0.00280 0.00341 0.00071
Cl17 0.00060 0.00191 -0.00182
Cl18 -0.00146 0.00321 0.00241
Cl19 0.00182 -0.00128 -0.00222
Cl20 0.00122 -0.00020 0.00001
Cl21 0.00126 0.00100 0.00163
Cl22 0.00068 0.00137 -0.00097
Cl23 0.00134 0.00053 0.00138
Cl24 -0.00117 0.00045 0.00095
Cl25 0.00079 -0.00187 0.00096
Cl26 0.00117 -0.00174 -0.00111
Cl27 -0.00028 -0.00045 0.00023
K1 -0.00022 0.00019 -0.00012
K2 0.00007 0.00023 0.00100
Ag1 0.00119 0.00054 -0.00026
Ag2 -0.00053 0.00058 -0.00234
Sn1 0.03016 0.05366 -0.06910
Sn2 -0.00034 0.00258 0.00242
Sn3 -0.00243 0.00102 0.00195
Sn4 0.00067 -0.00230 0.00185
Sn5 0.00074 -0.00024 0.00312
Sn6 0.00442 -0.00144 -0.00412
Sn7 -0.00400 0.00039 -0.00027
Sn8 -0.00094 0.00062 -0.00169
Sn9 -0.00099 0.00231 0.00142
Au1 -0.00009 -0.00777 -0.00056
Au2 -0.00020 -0.00030 0.00033
Au3 0.00027 -0.00076 0.00016
Tl1 -0.00024 -0.00108 -0.00348
Tl2 -0.00040 0.00092 -0.00166

Cl4 moved by 0.01500 -0.00002 -0.00002; energy -164297.031539
Cl1 -0.00250 0.00049 0.00135
Cl2 -0.00003 -0.00103 -0.00006
Cl3 -0.00069 -0.00230 0.00000
Cl4 -0.07555 -0.05809 0.01349
Cl5 0.00181 -0.00087 0.00139
Cl6 0.00012 0.00051 0.00004
Cl7 -0.00004 -0.00032 0.00009
Cl8 0.00062 0.00009 0.00022
Cl9 0.00074 0.00025 0.00031
Cl10 0.00018 -0.00134 -0.00180
Cl11 -0.00047 -0.00020 0.00003
Cl12 0.00014 0.00007 -0.00035
Cl13 0.00036 0.00062 -0.00061
Cl14 -0.00084 -0.00055 -0.00196
Cl15 -0.00075 0.00075 -0.00006
Cl16 -0.00446 0.00066 -0.00008
Cl17 0.00048 0.00099 -0.00012
Cl18 0.00224 0.00362 0.00261
Cl19 0.00088 -0.00083 -0.00054
Cl20 0.00686 -0.00329 0.00295
Cl21 0.00095 0.00039 0.00047
Cl22 0.00093 0.00132 -0.00063
Cl23 0.00207 0.00186 0.00184
Cl24 0.00046 0.00134 -0.00073
Cl25 0.00050 -0.00109 -0.00010
Cl26 -0.00016 -0.00004 0.00006
Cl27 0.00652 0.00375 -0.00585
K1 -0.00136 0.00009 -0.00034
K2 0.00010 0.00013 -0.00037
Ag1 -0.00121 -0.00047 -0.00040
Ag2 0.00075 0.00425 0.00123
Sn1 0.00268 0.00356 -0.00013
Sn2 0.00004 0.00095 -0.00114
Sn3 -0.00157 0.00049 -0.00067
Sn4 0.00142 0.00011 0.00060
Sn5 0.00156 -0.00176 0.00077
Sn6 0.06207 0.04651 -0.01893
Sn7 -0.00524 0.00004 -0.00073
Sn8 -0.00207 -0.00026 0.00112
Sn9 0.00081 -0.00116 0.00333
Au1 -0.00062 0.00315 0.00366
Au2 0.00026 0.00015 0.00045
Au3 0.00017 -0.00070 -0.00021
Tl1 0.00095 -0.00092 0.00019
Tl2 0.00090 -0.00090 -0.00037

Cl4 moved by -0.01500 0.00002 0.00002; energy -164297.031544
Cl1 0.00203 -0.00042 -0.00178
Cl2 -0.00004 0.00043 0.00036
Cl3 0.00009 0.00215 -0.00097
Cl4 0.07399 0.05546 -0.01262
Cl5 -0.00201 0.00051 -0.00128
Cl6 -0.00041 0.00064 0.00008
Cl7 -0.00019 -0.00008 -0.00002
Cl8 0.00011 -0.00003 0.00010
Cl9 0.00035 0.00018 0.00018
Cl10 -0.00010 0.00109 0.00201
Cl11 0.00014 0.00031 0.00016
Cl12 0.00019 -0.00017 0.00011
Cl13 -0.00074 -0.00044 0.00144
Cl14 0.00066 0.00020 0.00258
Cl15 0.00120 -0.00087 0.00065
Cl16 0.00360 0.00001 -0.00058
Cl17 -0.00016 -0.00105 0.00090
Cl18 -0.00185 -0.00339 -0.00335
Cl19 0.00007 0.00077 0.00043
Cl20 -0.00571 0.00347 -0.00314
Cl21 -0.00079 -0.00047 -0.00107
Cl22 -0.00116 -0.00059 0.00027
Cl23 -0.00200 -0.00162 -0.00175
Cl24 -0.00040 -0.00112 -0.00051
Cl25 -0.00079 -0.00094 -0.00064
Cl26 0.00048 -0.00084 0.00042
Cl27 -0.00710 -0.00453 0.00655
K1 0.00082 0.00016 0.00052
K2 -0.00010 0.00022 -0.00029
Ag1 0.00131 0.00117 0.00031
Ag2 -0.00178 -0.00483 -0.00238
Sn1 -0.00193 -0.00250 0.00075
Sn2 -0.00077 -0.00016 0.00127
Sn3 -0.00052 -0.00039 -0.00034
Sn4 -0.00071 -0.00036 -0.00162
Sn5 -0.00163 0.00132 -0.00230
Sn6 -0.05999 -0.04483 0.02072
Sn7 0.00468 0.00002 0.00102
Sn8 0.00165 0.00152 0.00125
Sn9 -0.00085 0.00231 -0.00437
Au1 0.00131 -0.00336 -0.00336
Au2 -0.00029 0.00008 -0.00003
Au3 -0.00001 -0.00019 -0.00078
Tl1 -0.00006 0.00071 0.00075
Tl2 -0.00058 0.00046 0.00035

Cl4 moved by -0.00268 0.01476 0.00002; energy -164297.031735
Cl1 -0.00213 0.00076 0.00214
Cl2 -0.00008 -0.00067 0.00018
Cl3 -0.00381 0.00395 0.00161
Cl4 -0.04313 -0.05748 0.00566
Cl5 -0.00093 -0.00097 0.00045
Cl6 0.00009 0.00072 0.00006
Cl7 -0.00025 -0.00045 -0.00005
Cl8 0.00052 0.00009 0.00031
Cl9 0.00065 0.00022 0.00029
Cl10 -0.00102 0.00108 0.00195
Cl11 -0.00023 -0.00013 0.00024
Cl12 0.00020 -0.00005 -0.00013
Cl13 0.00041 0.00060 -0.00044
Cl14 -0.00060 -0.00028 -0.00128
Cl15 -0.00019 0.00029 -0.00007
Cl16 0.00145 0.00846 -0.00301
Cl17 0.00032 0.00061 -0.00001
Cl18 0.00418 0.00344 0.00240
Cl19 0.00077 -0.00067 -0.00045
Cl20 0.00317 -0.00119 0.00077
Cl21 0.00033 0.00009 -0.00011
Cl22 0.00041 0.00088 -0.00040
Cl23 0.00185 0.00224 0.00141
Cl24 0.00041 0.00102 -0.00078
Cl25 0.00008 -0.00093 -0.00010
Cl26 -0.00017 -0.00006 0.00025
Cl27 0.00282 0.00120 -0.00300
K1 -0.00087 0.00028 -0.00016
K2 -0.00001 0.00010 -0.00043
Ag1 -0.00063 -0.00041 -0.00023
Ag2 0.00262 0.00299 0.00216
Sn1 0.00319 0.00259 -0.00202
Sn2 0.00014 0.00085 0.00046
Sn3 -0.00132 0.00046 -0.00076
Sn4 0.00026 0.00058 -0.00098
Sn5 0.00083 -0.00096 0.00062
Sn6 0.03384 0.03477 -0.01241
Sn7 -0.00276 -0.00013 -0.00025
Sn8 -0.00159 -0.00021 0.00108
Sn9 0.00043 -0.00089 0.00203
Au1 -0.00112 0.00117 0.00359
Au2 0.00025 0.00002 -0.00015
Au3 -0.00004 -0.00068 -0.00023
Tl1 0.00106 -0.00137 0.00040
Tl2 0.00063 -0.00190 -0.00060

Cl4 moved by 0.00268 -0.01476 -0.00002; energy -164297.031743
Cl1 0.00168 -0.00069 -0.00261
Cl2 0.00002 0.00008 0.00011
Cl3 0.00334 -0.00423 -0.00267
Cl4 0.04197 0.05630 -0.00528
Cl5 0.00063 0.00062 -0.00037
Cl6 -0.00037 0.00042 0.00005
Cl7 0.00003 0.00005 0.00012
Cl8 0.00022 -0.00003 0.00001
Cl9 0.00044 0.00021 0.00020
Cl10 0.00106 -0.00130 -0.00172
Cl11 -0.00011 0.00024 -0.00004
Cl12 0.00012 -0.00005 -0.00011
Cl13 -0.00081 -0.00044 0.00127
Cl14 0.00043 -0.00007 0.00193
Cl15 0.00065 -0.00043 0.00065
Cl16 -0.00220 -0.00748 0.00222
Cl17 -0.00001 -0.00068 0.00079
Cl18 -0.00372 -0.00325 -0.00313
Cl19 0.00019 0.00061 0.00035
Cl20 -0.00200 0.00133 -0.00089
Cl21 -0.00017 -0.00018 -0.00049
Cl22 -0.00064 -0.00018 0.00006
Cl23 -0.00182 -0.00204 -0.00132
Cl24 -0.00034 -0.00081 -0.00045
Cl25 -0.00036 -0.00110 -0.00063
Cl26 0.00049 -0.00081 0.00022
Cl27 -0.00319 -0.00182 0.00356
K1 0.00033 -0.00002 0.00035
K2 0.00001 0.00025 -0.00023
Ag1 0.00072 0.00109 0.00014
Ag2 -0.00366 -0.00325 -0.00316
Sn1 -0.00251 -0.00158 0.00269
Sn2 -0.00091 -0.00005 -0.00032
Sn3 -0.00078 -0.00037 -0.00026
Sn4 0.00045 -0.00083 -0.00003
Sn5 -0.00090 0.00054 -0.00216
Sn6 -0.03248 -0.03502 0.01476
Sn7 0.00219 0.00023 0.00054
Sn8 0.00118 0.00149 0.00130
Sn9 -0.00042 0.00204 -0.00308
Au1 0.00179 -0.00145 -0.00329
Au2 -0.00027 0.00021 0.00057
Au3 0.00021 -0.00020 -0.00077
Tl1 -0.00015 0.00116 0.00056
Tl2 -0.00031 0.00147 0.00056

Cl4 moved by -0.00047 -0.00432 0.01436; energy -164297.031767
Cl1 -0.00081 0.00121 0.00184
Cl2 -0.00027 0.00026 0.00043
Cl3 0.00043 0.00015 -0.00214
Cl4 0.03096 0.02861 -0.03696
Cl5 0.00090 0.00047 -0.00078
Cl6 -0.00005 0.00006 -0.00010
Cl7 0.00026 0.00006 0.00017
Cl8 0.00026 0.00003 0.00040
Cl9 0.00076 0.00022 0.00059
Cl10 -0.00073 0.00128 0.00132
Cl11 -0.00003 0.00047 0.00015
Cl12 -0.00012 0.00001 0.00043
Cl13 -0.00158 -0.00083 0.00167
Cl14 0.00045 -0.00040 0.00253
Cl15 0.00056 -0.00047 0.00094
Cl16 -0.00056 -0.00482 0.00023
Cl17 0.00001 -0.00081 0.00113
Cl18 0.00395 0.00349 -0.00227
Cl19 0.00026 0.00077 0.00048
Cl20 0.00065 -0.00022 0.00147
Cl21 -0.00032 -0.00061 -0.00118
Cl22 -0.00083 -0.00097 0.00046
Cl23 -0.00051 -0.00141 -0.00033
Cl24 -0.00011 -0.00055 -0.00109
Cl25 -0.00063 -0.00092 -0.00074
Cl26 0.00040 -0.00120 -0.00003
Cl27 -0.00410 -0.00238 0.00168
K1 0.00004 0.00001 0.00074
K2 -0.00011 0.00027 -0.00089
Ag1 0.00055 0.00102 0.00044
Ag2 0.00736 0.00900 0.00831
Sn1 0.00053 -0.00188 0.00150
Sn2 -0.00180 0.00058 -0.00015
Sn3 -0.00086 -0.00057 -0.00128
Sn4 0.00034 -0.00110 -0.00204
Sn5 -0.00052 0.00079 -0.00361
Sn6 -0.03624 -0.03329 0.02463
Sn7 0.00073 0.00154 0.00120
Sn8 0.00063 0.00130 0.00140
Sn9 0.00057 0.00159 -0.00053
Au1 -0.00030 -0.00217 -0.00124
Au2 -0.00010 0.00105 0.00086
Au3 0.00003 -0.00018 -0.00109
Tl1 0.00011 0.00040 0.00036
Tl2 -0.00014 0.00016 0.00111

Cl4 moved by 0.00047 0.00432 -0.01436; energy -164297.031770
Cl1 0.00035 -0.00116 -0.00231
Cl2 0.00021 -0.00085 -0.00012
Cl3 -0.00102 -0.00026 0.00114
Cl4 -0.03136 -0.02944 0.03633
Cl5 -0.00119 -0.00083 0.00085
Cl6 -0.00022 0.00107 0.00020
Cl7 -0.00047 -0.00045 -0.00009
Cl8 0.00048 0.00003 -0.00008
Cl9 0.00034 0.00021 -0.00009
Cl10 0.00079 -0.00152 -0.00112
Cl11 -0.00031 -0.00036 0.00005
Cl12 0.00044 -0.00011 -0.00067
Cl13 0.00115 0.00098 -0.00081
Cl14 -0.00061 0.00004 -0.00184
Cl15 -0.00010 0.00033 -0.00034
Cl16 -0.00024 0.00562 -0.00091
Cl17 0.00030 0.00072 -0.00033
Cl18 -0.00360 -0.00333 0.00149
Cl19 0.00069 -0.00082 -0.00058
Cl20 0.00052 0.00037 -0.00161
Cl21 0.00048 0.00052 0.00059
Cl22 0.00059 0.00167 -0.00081
Cl23 0.00059 0.00166 0.00044
Cl24 0.00017 0.00076 -0.00016
Cl25 0.00036 -0.00111 0.00000
Cl26 -0.00008 0.00030 0.00050
Cl27 0.00366 0.00170 -0.00115
K1 -0.00057 0.00024 -0.00055
K2 0.00011 0.00008 0.00022
Ag1 -0.00046 -0.00032 -0.00053
Ag2 -0.00840 -0.00946 -0.00913
Sn1 0.00019 0.00290 -0.00085
Sn2 0.00101 0.00021 0.00029
Sn3 -0.00124 0.00066 0.00025
Sn4 0.00037 0.00083 0.00100
Sn5 0.00044 -0.00120 0.00205
Sn6 0.03709 0.03300 -0.02161
Sn7 -0.00131 -0.00143 -0.00090
Sn8 -0.00106 -0.00003 0.00097
Sn9 -0.00057 -0.00046 -0.00042
Au1 0.00102 0.00190 0.00149
Au2 0.00008 -0.00078 -0.00040
Au3 0.00014 -0.00070 0.00009
Tl1 0.00079 -0.00061 0.00058
Tl2 0.00046 -0.00059 -0.00114

Cl5 moved by 0.01500 -0.00002 -0.00002; energy -164297.031842
Cl1 -0.00060 0.00000 -0.00047
Cl2 -0.00016 -0.00066 -0.00018
Cl3 0.00040 0.00130 0.00075
Cl4 0.00200 -0.00055 0.00086
Cl5 -0.03443 0.00389 0.02669
Cl6 -0.00294 -0.00041 0.00373
Cl7 -0.00204 0.00070 0.00721
Cl8 0.00003 -0.00009 0.00061
Cl9 0.00044 0.00022 -0.00022
Cl10 0.00101 -0.00084 0.00130
Cl11 -0.00009 -0.00044 0.00017
Cl12 0.00140 -0.00053 -0.00094
Cl13 0.00027 0.00028 0.00035
Cl14 0.00047 0.00070 -0.00074
Cl15 0.00024 -0.00004 0.00016
Cl16 0.00071 -0.00091 -0.00032
Cl17 0.00000 0.00031 -0.00121
Cl18 0.00231 -0.00445 -0.00074
Cl19 0.00045 -0.00020 -0.00013
Cl20 0.00060 0.00010 -0.00014
Cl21 0.00019 -0.00002 -0.00087
Cl22 -0.00009 0.00038 -0.00036
Cl23 0.00031 0.00000 -0.00007
Cl24 0.00001 0.00033 -0.00049
Cl25 0.00092 -0.00347 -0.00440
Cl26 0.00055 -0.00039 0.00052
Cl27 0.00837 -0.00147 0.00370
K1 -0.00010 -0.00068 -0.00020
K2 -0.00027 0.00019 -0.00033
Ag1 0.00006 -0.00077 -0.00088
Ag2 -0.00096 -0.00033 -0.00025
Sn1 0.00197 0.00097 0.00150
Sn2 0.02358 0.00426 -0.03521
Sn3 -0.00003 0.00097 -0.00032
Sn4 0.00021 0.00117 -0.00049
Sn5 -0.00032 -0.00037 0.00048
Sn6 0.00155 -0.00070 0.00132
Sn7 -0.00001 0.00023 0.00127
Sn8 -0.00068 0.00174 0.00170
Sn9 -0.00271 0.00018 -0.00352
Au1 0.00047 -0.00084 0.00025
Au2 -0.00316 0.00025 -0.00097
Au3 -0.00040 -0.00052 0.00025
Tl1 0.00015 0.00002 0.00064
Tl2 0.00037 0.00050 -0.00001

Cl5 moved by -0.01500 0.00002 0.00002; energy -164297.031848
Cl1 0.00014 0.00006 0.00001
Cl2 0.00010 0.00006 0.00048
Cl3 -0.00098 -0.00147 -0.00175
Cl4 -0.00182 0.00034 -0.00118
Cl5 0.03388 -0.00426 -0.02704
Cl6 0.00266 0.00159 -0.00365
Cl7 0.00181 -0.00108 -0.00715
Cl8 0.00071 0.00015 -0.00030
Cl9 0.00065 0.00021 0.00070
Cl10 -0.00093 0.00057 -0.00110
Cl11 -0.00024 0.00055 0.00002
Cl12 -0.00107 0.00043 0.00069
Cl13 -0.00065 -0.00011 0.00048
Cl14 -0.00064 -0.00105 0.00138
Cl15 0.00021 -0.00009 0.00042
Cl16 -0.00153 0.00162 -0.00035
Cl17 0.00032 -0.00038 0.00199
Cl18 -0.00199 0.00467 -0.00002
Cl19 0.00051 0.00013 0.00001
Cl20 0.00057 0.00006 -0.00001
Cl21 -0.00003 -0.00006 0.00027
Cl22 -0.00014 0.00034 0.00001
Cl23 -0.00024 0.00025 0.00017
Cl24 0.00006 -0.00011 -0.00074
Cl25 -0.00120 0.00140 0.00361
Cl26 -0.00022 -0.00049 -0.00004
Cl27 -0.00844 0.00077 -0.00308
K1 -0.00042 0.00096 0.00037
K2 0.00027 0.00015 -0.00033
Ag1 0.00004 0.00137 0.00077
Ag2 0.00014 0.00012 -0.00056
Sn1 -0.00125 0.00008 -0.00086
Sn2 -0.02416 -0.00353 0.03586
Sn3 -0.00207 -0.00087 -0.00068
Sn4 0.00050 -0.00140 -0.00054
Sn5 0.00026 -0.00006 -0.00200
Sn6 -0.00172 -0.00029 0.00142
Sn7 -0.00056 -0.00016 -0.00097
Sn8 0.00026 -0.00045 0.00067
Sn9 0.00269 0.00095 0.00246
Au1 0.00020 0.00058 0.00008
Au2 0.00310 -0.00002 0.00143
Au3 0.00056 -0.00038 -0.00126
Tl1 0.00075 -0.00022 0.00031
Tl2 -0.00005 -0.00094 -0.00003

Cl5 moved by -0.00268 0.01476 0.00002; energy -164297.031867
Cl1 -0.00024 -0.00006 -0.00018
Cl2 0.00017 -0.00053 0.00011
Cl3 0.00138 0.00170 0.00171
Cl4 -0.00088 -0.00097 0.00005
Cl5 0.00991 -0.02988 0.00423
Cl6 0.00342 0.00562 -0.01080
Cl7 -0.00011 -0.00179 0.00315
Cl8 0.00025 0.00023 0.00034
Cl9 0.00045 0.00025 0.00033
Cl10 0.00025 -0.00027 0.00055
Cl11 -0.00019 0.00008 0.00027
Cl12 0.00049 -0.00012 -0.00036
Cl13 -0.00034 0.00011 0.00036
Cl14 -0.00029 -0.00051 -0.00130
Cl15 -0.00033 0.00049 -0.00001
Cl16 -0.00323 0.00360 -0.00047
Cl17 0.00054 0.00058 -0.00002
Cl18 -0.00627 0.00815 0.00065
Cl19 0.00049 0.00007 -0.00032
Cl20 0.00082 -0.00015 -0.00014
Cl21 0.00006 0.00000 -0.00058
Cl22 -0.00003 0.00061 -0.00030
Cl23 -0.00010 0.00028 0.00014
Cl24 -0.00024 0.00042 -0.00079
Cl25 -0.00178 0.00093 0.00503
Cl26 -0.00006 -0.00021 0.00023
Cl27 -0.00524 -0.00062 -0.00108
K1 -0.00042 0.00091 0.00044
K2 0.00008 0.00017 -0.00022
Ag1 -0.00017 0.00384 -0.00011
Ag2 -0.00012 0.00017 -0.00052
Sn1 0.00004 0.00196 -0.00064
Sn2 -0.00041 0.01023 -0.00170
Sn3 -0.00097 -0.00017 -0.00060
Sn4 0.00055 0.00030 -0.00134
Sn5 -0.00023 -0.00070 0.00010
Sn6 0.00198 -0.00069 0.00236
Sn7 -0.00084 -0.00002 0.00058
Sn8 0.00012 -0.00050 0.00107
Sn9 0.00064 -0.00015 0.00042
Au1 0.00039 0.00070 -0.00046
Au2 -0.00029 -0.00003 0.00048
Au3 0.00006 -0.00087 -0.00047
Tl1 0.00063 -0.00073 0.00050
Tl2 0.00006 -0.00244 -0.00069

Cl5 moved by 0.00268 -0.01476 -0.00002; energy -164297.031871
Cl1 -0.00022 0.00012 -0.00028
Cl2 -0.00023 -0.00008 0.00018
Cl3 -0.00200 -0.00188 -0.00274
Cl4 0.00116 0.00071 -0.00032
Cl5 -0.01032 0.02948 -0.00394
Cl6 -0.00374 -0.00463 0.01121
Cl7 -0.00010 0.00136 -0.00312
Cl8 0.00048 -0.00017 -0.00002
Cl9 0.00064 0.00018 0.00015
Cl10 -0.00016 0.00000 -0.00034
Cl11 -0.00015 0.00001 -0.00007
Cl12 -0.00014 0.00002 0.00011
Cl13 -0.00004 0.00007 0.00046
Cl14 0.00011 0.00017 0.00191
Cl15 0.00078 -0.00061 0.00058
Cl16 0.00237 -0.00285 -0.00021
Cl17 -0.00022 -0.00062 0.00077
Cl18 0.00639 -0.00775 -0.00136
Cl19 0.00047 -0.00015 0.00021
Cl20 0.00034 0.00031 0.00000
Cl21 0.00011 -0.00009 -0.00001
Cl22 -0.00019 0.00011 -0.00006
Cl23 0.00017 -0.00002 -0.00004
Cl24 0.00032 -0.00019 -0.00044
Cl25 0.00154 -0.00298 -0.00590
Cl26 0.00037 -0.00065 0.00025
Cl27 0.00498 0.00001 0.00165
K1 -0.00005 -0.00053 -0.00022
K2 -0.00008 0.00018 -0.00043
Ag1 0.00041 -0.00347 0.00001
Ag2 -0.00070 -0.00038 -0.00030
Sn1 0.00066 -0.00089 0.00128
Sn2 -0.00019 -0.00941 0.00148
Sn3 -0.00112 0.00030 -0.00040
Sn4 0.00016 -0.00051 0.00031
Sn5 0.00015 0.00024 -0.00160
Sn6 -0.00211 -0.00034 0.00037
Sn7 0.00025 0.00009 -0.00029
Sn8 -0.00055 0.00177 0.00131
Sn9 -0.00067 0.00126 -0.00144
Au1 0.00028 -0.00096 0.00077
Au2 0.00021 0.00027 -0.00007
Au3 0.00010 -0.00002 -0.00051
Tl1 0.00027 0.00052 0.00046
Tl2 0.00028 0.00199 0.00065

Cl5 moved by -0.00047 -0.00432 0.01436; energy -164297.031219
Cl1 0.00087 0.00024 0.00064
Cl2 -0.00045 0.00120 0.00157
Cl3 0.00045 0.00114 0.00000
Cl4 0.00155 0.00077 -0.00085
Cl5 0.02657 0.01745 -0.11816
Cl6 -0.00146 -0.00613 0.00512
Cl7 0.00289 0.00377 0.00932
Cl8 0.00056 0.00013 -0.00005
Cl9 0.00100 0.00019 0.00155
Cl10 -0.00119 0.00131 -0.00220
Cl11 -0.00012 0.00105 -0.00042
Cl12 -0.00158 0.00093 0.00168
Cl13 -0.00059 -0.00057 0.00068
Cl14 -0.00054 -0.00074 0.00574
Cl15 0.00153 -0.00147 0.00143
Cl16 0.00414 -0.00465 -0.00019
Cl17 -0.00079 -0.00233 0.00409
Cl18 0.00076 -0.00045 -0.00233
Cl19 0.00027 0.00069 0.00086
Cl20 0.00020 0.00022 0.00026
Cl21 -0.00014 -0.00036 0.00014
Cl22 -0.00050 -0.00045 0.00077
Cl23 -0.00012 0.00015 0.00005
Cl24 0.00015 -0.00028 -0.00119
Cl25 -0.00210 0.00281 0.00200
Cl26 0.00021 -0.00129 -0.00029
Cl27 -0.00015 -0.00003 -0.00221
K1 0.00067 0.00152 0.00270
K2 0.00005 0.00003 -0.00090
Ag1 0.00161 -0.00359 0.00206
Ag2 -0.00057 -0.00031 -0.00050
Sn1 -0.00067 -0.00110 -0.00240
Sn2 -0.03592 -0.01188 0.09209
Sn3 -0.00199 -0.00175 -0.00218
Sn4 -0.00005 -0.00404 0.00044
Sn5 0.00139 0.00165 -0.00519
Sn6 -0.00551 0.00347 0.00251
Sn7 0.00078 0.00091 -0.00190
Sn8 0.00051 -0.00053 0.00052
Sn9 0.00181 0.00324 0.00254
Au1 -0.00084 -0.00166 0.00288
Au2 0.00611 -0.00021 -0.00005
Au3 0.00128 0.00024 -0.00224
Tl1 0.00000 0.00012 -0.00082
Tl2 -0.00006 0.00057 0.00244

Cl5 moved by 0.00047 0.00432 -0.01436; energy -164297.031249
Cl1 -0.00135 -0.00018 -0.00111
Cl2 0.00040 -0.00183 -0.00129
Cl3 -0.00102 -0.00128 -0.00095
Cl4 -0.00128 -0.00105 0.00060
Cl5 -0.02446 -0.01686 0.11162
Cl6 0.00119 0.00698 -0.00481
Cl7 -0.00300 -0.00404 -0.00897
Cl8 0.00018 -0.00007 0.00036
Cl9 0.00008 0.00024 -0.00106
Cl10 0.00127 -0.00158 0.00238
Cl11 -0.00021 -0.00094 0.00061
Cl12 0.00192 -0.00103 -0.00193
Cl13 0.00020 0.00074 0.00013
Cl14 0.00036 0.00038 -0.00514
Cl15 -0.00110 0.00137 -0.00086
Cl16 -0.00504 0.00544 -0.00049
Cl17 0.00111 0.00227 -0.00330
Cl18 -0.00037 0.00053 0.00156
Cl19 0.00069 -0.00077 -0.00097
Cl20 0.00097 -0.00007 -0.00040
Cl21 0.00031 0.00028 -0.00073
Cl22 0.00028 0.00118 -0.00112
Cl23 0.00019 0.00011 0.00006
Cl24 -0.00009 0.00050 -0.00002
Cl25 0.00185 -0.00490 -0.00271
Cl26 0.00011 0.00042 0.00076
Cl27 -0.00027 -0.00059 0.00270
K1 -0.00120 -0.00123 -0.00253
K2 -0.00005 0.00032 0.00025
Ag1 -0.00147 0.00418 -0.00215
Ag2 -0.00024 0.00010 -0.00033
Sn1 0.00138 0.00218 0.00301
Sn2 0.03258 0.01196 -0.08563
Sn3 -0.00011 0.00185 0.00118
Sn4 0.00075 0.00382 -0.00145
Sn5 -0.00146 -0.00210 0.00369
Sn6 0.00544 -0.00452 0.00017
Sn7 -0.00137 -0.00084 0.00218
Sn8 -0.00093 0.00180 0.00182
Sn9 -0.00180 -0.00213 -0.00349
Au1 0.00153 0.00144 -0.00267
Au2 -0.00611 0.00042 0.00050
Au3 -0.00110 -0.00115 0.00123
Tl1 0.00090 -0.00034 0.00176
Tl2 0.00037 -0.00101 -0.00248

Cl6 moved by 0.01500 -0.00002 -0.00002; energy -164297.031797
Cl1 -0.00029 0.00002 -0.00040
Cl2 -0.00012 -0.00047 -0.00010
Cl3 -0.00045 -0.00006 -0.00071
Cl4 0.00041 0.00016 0.00004
Cl5 -0.00294 0.00293 -0.00047
Cl6 -0.04051 0.03073 0.01123
Cl7 -0.00304 0.00405 0.00027
Cl8 0.00067 -0.00125 0.00113
Cl9 0.00047 0.00026 -0.00025
Cl10 0.00094 -0.00058 0.00108
Cl11 -0.00007 -0.00087 0.00028
Cl12 0.00182 -0.00076 -0.00117
Cl13 0.00407 0.00113 0.00116
Cl14 0.00186 -0.00051 -0.00216
Cl15 0.00023 -0.00004 0.00009
Cl16 -0.00079 0.00096 0.00033
Cl17 0.00013 0.00051 -0.00048
Cl18 -0.00003 -0.00058 0.00090
Cl19 0.00045 -0.00071 0.00025
Cl20 0.00052 0.00015 -0.00009
Cl21 0.00017 -0.00015 -0.00041
Cl22 -0.00011 0.00039 -0.00025
Cl23 0.00036 0.00010 -0.00006
Cl24 0.00124 -0.00343 -0.00486
Cl25 -0.00028 -0.00089 0.00046
Cl26 0.00035 -0.00024 0.00039
Cl27 0.00536 0.00217 0.00034
K1 -0.00048 0.00026 -0.00007
K2 -0.00039 0.00041 -0.00040
Ag1 0.00722 -0.00081 -0.01150
Ag2 -0.00070 -0.00019 -0.00009
Sn1 0.00073 0.00054 0.00070
Sn2 0.02561 -0.03489 -0.00004
Sn3 0.00010 0.00192 -0.00082
Sn4 0.00060 0.00130 -0.00106
Sn5 0.00013 -0.00023 0.00003
Sn6 0.00067 -0.00125 0.00084
Sn7 -0.00010 0.00002 0.00028
Sn8 -0.00080 -0.00022 0.00288
Sn9 -0.00420 -0.00078 -0.00210
Au1 0.00046 -0.00017 0.00018
Au2 -0.00289 -0.00117 0.00172
Au3 -0.00033 -0.00069 0.00020
Tl1 0.00024 0.00003 0.00082
Tl2 0.00378 0.00293 0.00187

Cl6 moved by -0.01500 0.00002 0.00002; energy -164297.031804
Cl1 -0.00017 0.00004 -0.00006
Cl2 0.00006 -0.00012 0.00040
Cl3 -0.00013 -0.00008 -0.00028
Cl4 -0.00013 -0.00040 -0.00032
Cl5 0.00265 -0.00334 0.00059
Cl6 0.03973 -0.03012 -0.01050
Cl7 0.00284 -0.00444 -0.00018
Cl8 0.00009 0.00128 -0.00080
Cl9 0.00062 0.00017 0.00074
Cl10 -0.00086 0.00032 -0.00089
Cl11 -0.00027 0.00098 -0.00008
Cl12 -0.00150 0.00066 0.00093
Cl13 -0.00433 -0.00093 -0.00028
Cl14 -0.00212 0.00018 0.00289
Cl15 0.00022 -0.00009 0.00049
Cl16 -0.00003 -0.00025 -0.00101
Cl17 0.00019 -0.00058 0.00126
Cl18 0.00038 0.00070 -0.00169
Cl19 0.00051 0.00065 -0.00036
Cl20 0.00064 0.00001 -0.00004
Cl21 -0.00001 0.00006 -0.00018
Cl22 -0.00012 0.00033 -0.00010
Cl23 -0.00029 0.00015 0.00016
Cl24 -0.00117 0.00362 0.00358
Cl25 0.00000 -0.00114 -0.00116
Cl26 -0.00003 -0.00063 0.00008
Cl27 -0.00562 -0.00275 0.00019
K1 -0.00005 0.00000 0.00025
K2 0.00039 -0.00005 -0.00026
Ag1 -0.00687 0.00145 0.01068
Ag2 -0.00012 -0.00002 -0.00072
Sn1 -0.00004 0.00051 -0.00005
Sn2 -0.02623 0.03631 0.00017
Sn3 -0.00219 -0.00182 -0.00021
Sn4 0.00011 -0.00154 0.00004
Sn5 -0.00020 -0.00021 -0.00157
Sn6 -0.00078 0.00020 0.00194
Sn7 -0.00047 0.00005 0.00001
Sn8 0.00038 0.00148 -0.00050
Sn9 0.00417 0.00190 0.00109
Au1 0.00021 -0.00009 0.00013
Au2 0.00283 0.00143 -0.00129
Au3 0.00050 -0.00021 -0.00121
Tl1 0.00066 -0.00024 0.00013
Tl2 -0.00347 -0.00344 -0.00197

Cl6 moved by -0.00268 0.01476 0.00002; energy -164297.031254
Cl1 -0.00008 -0.00004 0.00005
Cl2 0.00002 0.00000 0.00068
Cl3 -0.00056 -0.00104 0.00086
Cl4 0.00002 -0.00004 -0.00065
Cl5 -0.00062 0.00426 -0.00523
Cl6 0.03827 -0.10975 0.01208
Cl7 0.00224 0.00547 0.00095
Cl8 -0.00042 0.00284 -0.00170
Cl9 0.00060 0.00029 0.00103
Cl10 -0.00068 0.00254 -0.00276
Cl11 0.00028 0.00357 -0.00058
Cl12 -0.00193 0.00160 0.00141
Cl13 -0.00194 -0.00148 0.00120
Cl14 -0.00049 -0.00096 0.00064
Cl15 0.00029 -0.00032 0.00067
Cl16 -0.00164 0.00293 0.00132
Cl17 0.00001 -0.00125 0.00209
Cl18 -0.00080 0.00281 -0.00295
Cl19 0.00022 0.00192 -0.00115
Cl20 0.00062 -0.00003 -0.00006
Cl21 0.00001 0.00019 -0.00022
Cl22 -0.00018 0.00023 0.00008
Cl23 -0.00041 0.00001 0.00021
Cl24 -0.00153 0.00513 0.00467
Cl25 0.00017 -0.00157 -0.00050
Cl26 0.00046 -0.00238 -0.00049
Cl27 -0.00193 -0.00096 -0.00053
K1 -0.00020 -0.00129 0.00090
K2 0.00026 -0.00010 -0.00017
Ag1 0.00157 -0.00062 -0.00525
Ag2 -0.00021 0.00021 -0.00047
Sn1 0.00019 0.00104 -0.00068
Sn2 -0.04209 0.09340 -0.00188
Sn3 -0.00243 -0.00454 0.00018
Sn4 0.00006 -0.00619 0.00134
Sn5 0.00036 0.00090 -0.00109
Sn6 0.00130 -0.00259 0.00341
Sn7 -0.00044 0.00026 -0.00012
Sn8 0.00082 0.00172 -0.00170
Sn9 0.00343 0.00565 0.00182
Au1 0.00029 0.00018 0.00000
Au2 0.00597 0.00117 -0.00383
Au3 0.00108 0.00018 -0.00170
Tl1 0.00044 -0.00030 -0.00052
Tl2 -0.00040 -0.00305 -0.00140

Cl6 moved by 0.00268 -0.01476 -0.00002; energy -164297.031273
Cl1 -0.00038 0.00010 -0.00051
Cl2 -0.00009 -0.00059 -0.00038
Cl3 -0.00001 0.00090 -0.00185
Cl4 0.00025 -0.00022 0.00037
Cl5 0.00033 -0.00450 0.00513
Cl6 -0.03573 0.10398 -0.01158
Cl7 -0.00242 -0.00564 -0.00084
Cl8 0.00122 -0.00285 0.00205
Cl9 0.00049 0.00014 -0.00053
Cl10 0.00075 -0.00282 0.00295
Cl11 -0.00063 -0.00349 0.00078
Cl12 0.00225 -0.00170 -0.00164
Cl13 0.00151 0.00164 -0.00037
Cl14 0.00031 0.00060 -0.00002
Cl15 0.00016 0.00019 -0.00009
Cl16 0.00083 -0.00224 -0.00201
Cl17 0.00031 0.00118 -0.00131
Cl18 0.00115 -0.00268 0.00214
Cl19 0.00074 -0.00197 0.00107
Cl20 0.00054 0.00019 -0.00008
Cl21 0.00015 -0.00028 -0.00038
Cl22 -0.00005 0.00049 -0.00044
Cl23 0.00048 0.00025 -0.00011
Cl24 0.00159 -0.00491 -0.00591
Cl25 -0.00045 -0.00046 -0.00024
Cl26 -0.00015 0.00153 0.00097
Cl27 0.00152 0.00030 0.00106
K1 -0.00034 0.00155 -0.00071
K2 -0.00026 0.00044 -0.00049
Ag1 -0.00148 0.00133 0.00518
Ag2 -0.00061 -0.00043 -0.00035
Sn1 0.00051 0.00001 0.00132
Sn2 0.03847 -0.08597 0.00175
Sn3 0.00034 0.00465 -0.00123
Sn4 0.00063 0.00600 -0.00235
Sn5 -0.00042 -0.00133 -0.00043
Sn6 -0.00140 0.00155 -0.00063
Sn7 -0.00014 -0.00018 0.00041
Sn8 -0.00124 -0.00045 0.00406
Sn9 -0.00341 -0.00454 -0.00282
Au1 0.00039 -0.00044 0.00031
Au2 -0.00595 -0.00092 0.00423
Au3 -0.00089 -0.00108 0.00067
Tl1 0.00046 0.00009 0.00146
Tl2 0.00071 0.00258 0.00138

Cl6 moved by -0.00047 -0.00432 0.01436; energy -164297.031687
Cl1 -0.00009 -0.00002 -0.00002
Cl2 -0.00015 -0.00025 0.00038
Cl3 -0.00015 -0.00001 -0.00018
Cl4 0.00013 -0.00017 -0.00016
Cl5 0.00373 -0.01163 0.00355
Cl6 0.00228 0.04264 -0.04453
Cl7 -0.00092 0.00076 -0.00103
Cl8 0.00079 -0.00078 0.00052
Cl9 0.00069 -0.00003 0.00055
Cl10 0.00011 -0.00026 -0.00002
Cl11 -0.00043 -0.00110 -0.00005
Cl12 0.00032 -0.00035 -0.00020
Cl13 0.00135 0.00057 -0.00013
Cl14 -0.00225 0.00076 0.00328
Cl15 0.00024 0.00010 0.00056
Cl16 0.00000 -0.00013 -0.00029
Cl17 0.00002 0.00005 0.00026
Cl18 0.00041 -0.00016 -0.00033
Cl19 0.00083 -0.00187 0.00210
Cl20 0.00055 0.00010 0.00005
Cl21 0.00007 0.00005 -0.00003
Cl22 -0.00018 0.00028 0.00001
Cl23 -0.00006 0.00013 0.00006
Cl24 -0.00150 0.00292 0.00212
Cl25 -0.00046 -0.00100 -0.00089
Cl26 0.00007 -0.00037 0.00006
Cl27 -0.00321 -0.00119 0.00057
K1 -0.00006 0.00050 0.00057
K2 0.00002 0.00041 -0.00046
Ag1 -0.01443 -0.00011 0.02247
Ag2 -0.00042 -0.00013 -0.00062
Sn1 0.00044 0.00060 -0.00058
Sn2 0.01201 -0.03416 0.01066
Sn3 -0.00128 0.00144 -0.00074
Sn4 0.00059 0.00104 -0.00005
Sn5 -0.00013 -0.00094 -0.00258
Sn6 -0.00115 0.00033 0.00083
Sn7 -0.00020 -0.00006 -0.00046
Sn8 0.00007 0.00120 0.00042
Sn9 -0.00002 -0.00054 0.00148
Au1 0.00022 -0.00014 0.00008
Au2 -0.00080 0.00020 0.00002
Au3 0.00032 -0.00097 -0.00057
Tl1 0.00043 -0.00018 0.00025
Tl2 0.00219 0.00242 0.00305

Cl6 moved by 0.00047 0.00432 -0.01436; energy -164297.031686
Cl1 -0.00036 0.00008 -0.00044
Cl2 0.00009 -0.00035 -0.00008
Cl3 -0.00043 -0.00013 -0.00081
Cl4 0.00015 -0.00008 -0.00012
Cl5 -0.00406 0.01161 -0.00367
Cl6 -0.00354 -0.04170 0.04550
Cl7 0.00069 -0.00117 0.00110
Cl8 -0.00004 0.00081 -0.00019
Cl9 0.00041 0.00046 -0.00005
Cl10 -0.00003 -0.00001 0.00021
Cl11 0.00008 0.00117 0.00024
Cl12 0.00002 0.00024 -0.00005
Cl13 -0.00171 -0.00038 0.00093
Cl14 0.00199 -0.00110 -0.00258
Cl15 0.00020 -0.00022 0.00002
Cl16 -0.00082 0.00084 -0.00038
Cl17 0.00029 -0.00011 0.00052
Cl18 -0.00007 0.00028 -0.00046
Cl19 0.00015 0.00172 -0.00210
Cl20 0.00061 0.00005 -0.00019
Cl21 0.00009 -0.00013 -0.00056
Cl22 -0.00005 0.00044 -0.00036
Cl23 0.00013 0.00012 0.00005
Cl24 0.00159 -0.00272 -0.00336
Cl25 0.00020 -0.00104 0.00017
Cl26 0.00024 -0.00050 0.00041
Cl27 0.00289 0.00057 -0.00006
K1 -0.00048 -0.00025 -0.00039
K2 -0.00002 -0.00005 -0.00020
Ag1 0.01555 0.00070 -0.02379
Ag2 -0.00039 -0.00008 -0.00019
Sn1 0.00025 0.00046 0.00122
Sn2 -0.01283 0.03505 -0.01013
Sn3 -0.00082 -0.00131 -0.00028
Sn4 0.00013 -0.00125 -0.00097
Sn5 0.00007 0.00048 0.00102
Sn6 0.00108 -0.00141 0.00195
Sn7 -0.00038 0.00013 0.00074
Sn8 -0.00048 0.00007 0.00192
Sn9 0.00001 0.00164 -0.00245
Au1 0.00045 -0.00012 0.00023
Au2 0.00074 0.00004 0.00042
Au3 -0.00016 0.00007 -0.00042
Tl1 0.00047 -0.00003 0.00070
Tl2 -0.00188 -0.00287 -0.00304

Cl7 moved by 0.01500 -0.00002 -0.00002; energy -164297.031362
Cl1 -0.00008 0.00011 -0.00016
Cl2 0.00005 -0.00038 -0.00003
Cl3 -0.00031 -0.00012 -0.00025
Cl4 0.00021 -0.00025 0.00020
Cl5 -0.00206 -0.00054 0.00293
Cl6 -0.00306 0.00239 -0.00033
Cl7 -0.09797 -0.04735 -0.03963
Cl8 -0.00088 0.00073 0.00115
Cl9 -0.00012 0.00039 0.00021
Cl10 0.00207 -0.00084 0.00165
Cl11 0.00031 -0.00020 0.00012
Cl12 0.00550 0.00068 -0.00009
Cl13 0.00390 -0.00049 -0.00097
Cl14 0.00021 0.00033 -0.00104
Cl15 0.00030 -0.00019 0.00011
Cl16 -0.00029 0.00026 -0.00020
Cl17 0.00196 0.00091 -0.00298
Cl18 0.00005 -0.00041 0.00012
Cl19 0.00027 -0.00025 -0.00006
Cl20 0.00062 -0.00010 -0.00001
Cl21 0.00003 -0.00023 -0.00060
Cl22 -0.00052 -0.00037 0.00053
Cl23 0.00004 0.00011 0.00003
Cl24 -0.00023 0.00036 -0.00059
Cl25 -0.00031 -0.00076 -0.00024
Cl26 0.00051 0.00039 0.00032
Cl27 0.00239 -0.00113 0.00105
K1 -0.00001 -0.00132 0.00228
K2 -0.00046 -0.00021 -0.00046
Ag1 0.00057 0.00048 -0.00005
Ag2 -0.00065 -0.00016 -0.00044
Sn1 0.00032 0.00064 0.00008
Sn2 0.09333 0.04717 0.03663
Sn3 0.00249 -0.00070 -0.00205
Sn4 -0.00357 0.00417 -0.00031
Sn5 0.00003 0.00019 -0.00013
Sn6 -0.00003 -0.00014 0.00091
Sn7 0.00046 0.00129 -0.00024
Sn8 0.00004 0.00044 0.00096
Sn9 -0.00404 -0.00169 -0.00109
Au1 0.00054 -0.00017 0.00021
Au2 -0.00436 0.00045 0.00350
Au3 0.00257 -0.00263 -0.00104
Tl1 0.00002 -0.00024 0.00019
Tl2 0.00016 -0.00062 -0.00022

Cl7 moved by -0.01500 0.00002 0.00002; energy -164297.031345
Cl1 -0.00038 -0.00004 -0.00030
Cl2 -0.00011 -0.00021 0.00033
Cl3 -0.00026 -0.00002 -0.00074
Cl4 0.00007 0.00001 -0.00049
Cl5 0.00181 0.00019 -0.00284
Cl6 0.00282 -0.00126 0.00045
Cl7 0.10174 0.05014 0.04194
Cl8 0.00161 -0.00069 -0.00084
Cl9 0.00121 0.00004 0.00028
Cl10 -0.00197 0.00059 -0.00147
Cl11 -0.00064 0.00031 0.00007
Cl12 -0.00506 -0.00071 -0.00009
Cl13 -0.00426 0.00059 0.00182
Cl14 -0.00039 -0.00068 0.00169
Cl15 0.00016 0.00005 0.00047
Cl16 -0.00052 0.00045 -0.00048
Cl17 -0.00167 -0.00099 0.00385
Cl18 0.00030 0.00053 -0.00091
Cl19 0.00069 0.00018 -0.00006
Cl20 0.00054 0.00026 -0.00013
Cl21 0.00013 0.00014 0.00000
Cl22 0.00029 0.00109 -0.00088
Cl23 0.00003 0.00014 0.00007
Cl24 0.00029 -0.00015 -0.00065
Cl25 0.00003 -0.00128 -0.00050
Cl26 -0.00018 -0.00127 0.00015
Cl27 -0.00273 0.00047 -0.00055
K1 -0.00050 0.00155 -0.00208
K2 0.00047 0.00055 -0.00020
Ag1 -0.00047 0.00021 -0.00005
Ag2 -0.00016 -0.00005 -0.00037
Sn1 0.00037 0.00041 0.00057
Sn2 -0.09810 -0.04958 -0.03896
Sn3 -0.00461 0.00086 0.00109
Sn4 0.00422 -0.00441 -0.00069
Sn5 -0.00012 -0.00064 -0.00140
Sn6 -0.00008 -0.00093 0.00186
Sn7 -0.00104 -0.00122 0.00053
Sn8 -0.00046 0.00084 0.00142
Sn9 0.00399 0.00283 0.00009
Au1 0.00013 -0.00009 0.00010
Au2 0.00434 -0.00024 -0.00311
Au3 -0.00253 0.00181 0.00008
Tl1 0.00087 0.00003 0.00075
Tl2 0.00015 0.00018 0.00019

Cl7 moved by -0.00268 0.01476 0.00002; energy -164297.031870
Cl1 -0.00017 0.00007 -0.00014
Cl2 -0.00026 0.00004 0.00074
Cl3 -0.00036 -0.00017 -0.00012
Cl4 0.00001 -0.00037 -0.00003
Cl5 0.00109 -0.00151 0.00317
Cl6 0.00452 0.00643 0.00310
Cl7 -0.03012 -0.03673 -0.01165
Cl8 -0.00010 0.00131 0.00074
Cl9 0.00077 0.00011 0.00052
Cl10 0.00085 -0.00028 0.00056
Cl11 -0.00027 0.00034 -0.00015
Cl12 0.00268 0.00015 -0.00011
Cl13 -0.00162 0.00201 -0.00013
Cl14 -0.00010 -0.00008 -0.00018
Cl15 0.00030 -0.00017 0.00023
Cl16 -0.00036 0.00041 -0.00020
Cl17 0.00042 -0.00052 -0.00039
Cl18 -0.00061 -0.00037 -0.00113
Cl19 0.00028 0.00113 0.00042
Cl20 0.00062 0.00000 -0.00005
Cl21 0.00009 -0.00021 -0.00082
Cl22 -0.00027 0.00024 -0.00026
Cl23 0.00006 0.00024 0.00015
Cl24 -0.00023 0.00054 -0.00047
Cl25 -0.00012 -0.00086 -0.00017
Cl26 0.00017 -0.00016 0.00030
Cl27 -0.00053 -0.00009 0.00086
K1 0.00010 0.00481 -0.00440
K2 -0.00023 -0.00025 -0.00038
Ag1 0.00062 -0.00030 -0.00116
Ag2 -0.00039 -0.00015 -0.00060
Sn1 0.00042 0.00029 -0.00029
Sn2 0.02575 0.02404 0.01070
Sn3 -0.00035 -0.00070 -0.00180
Sn4 0.00075 0.00107 0.00059
Sn5 0.00006 -0.00004 -0.00037
Sn6 -0.00015 0.00024 0.00192
Sn7 -0.00008 0.00041 0.00031
Sn8 -0.00014 0.00053 0.00083
Sn9 0.00027 -0.00026 -0.00117
Au1 0.00034 -0.00021 0.00030
Au2 -0.00229 -0.00040 0.00150
Au3 -0.00169 0.00063 -0.00056
Tl1 0.00038 -0.00008 0.00028
Tl2 -0.00008 -0.00116 -0.00047

Cl7 moved by 0.00268 -0.01476 -0.00002; energy -164297.031876
Cl1 -0.00029 -0.00001 -0.00032
Cl2 0.00019 -0.00063 -0.00043
Cl3 -0.00021 0.00003 -0.00087
Cl4 0.00027 0.00012 -0.00025
Cl5 -0.00138 0.00119 -0.00305
Cl6 -0.00490 -0.00553 -0.00308
Cl7 0.03035 0.03621 0.01223
Cl8 0.00082 -0.00120 -0.00042
Cl9 0.00032 0.00032 -0.00002
Cl10 -0.00076 0.00000 -0.00035
Cl11 -0.00006 -0.00023 0.00034
Cl12 -0.00229 -0.00025 -0.00014
Cl13 0.00132 -0.00189 0.00097
Cl14 -0.00007 -0.00026 0.00081
Cl15 0.00015 0.00004 0.00035
Cl16 -0.00046 0.00029 -0.00048
Cl17 -0.00009 0.00047 0.00116
Cl18 0.00094 0.00049 0.00031
Cl19 0.00068 -0.00118 -0.00052
Cl20 0.00054 0.00016 -0.00008
Cl21 0.00007 0.00012 0.00021
Cl22 0.00004 0.00047 -0.00009
Cl23 0.00001 0.00002 -0.00004
Cl24 0.00030 -0.00033 -0.00077
Cl25 -0.00015 -0.00117 -0.00056
Cl26 0.00015 -0.00070 0.00018
Cl27 0.00020 -0.00055 -0.00032
K1 -0.00059 -0.00437 0.00435
K2 0.00022 0.00059 -0.00028
Ag1 -0.00054 0.00098 0.00107
Ag2 -0.00042 -0.00007 -0.00022
Sn1 0.00028 0.00075 0.00093
Sn2 -0.02703 -0.02315 -0.01078
Sn3 -0.00174 0.00080 0.00078
Sn4 -0.00006 -0.00127 -0.00158
Sn5 -0.00012 -0.00039 -0.00116
Sn6 0.00005 -0.00128 0.00087
Sn7 -0.00049 -0.00033 -0.00002
Sn8 -0.00028 0.00073 0.00154
Sn9 -0.00027 0.00135 0.00016
Au1 0.00034 -0.00005 0.00001
Au2 0.00223 0.00063 -0.00107
Au3 0.00185 -0.00152 -0.00046
Tl1 0.00051 -0.00013 0.00066
Tl2 0.00041 0.00073 0.00045

Cl7 moved by -0.00047 -0.00432 0.01436; energy -164297.031829
Cl1 -0.00010 0.00002 -0.00008
Cl2 -0.00013 -0.00002 0.00050
Cl3 -0.00024 -0.00002 -0.00012
Cl4 0.00022 -0.00012 -0.00010
Cl5 0.00649 0.00446 0.00942
Cl6 -0.00105 -0.00040 -0.00160
Cl7 -0.02209 -0.00428 -0.04004
Cl8 0.00062 -0.00005 -0.00037
Cl9 0.00065 0.00015 0.00040
Cl10 -0.00020 -0.00007 -0.00037
Cl11 -0.00031 0.00019 -0.00012
Cl12 0.00115 0.00038 0.00019
Cl13 0.00089 -0.00065 0.00008
Cl14 0.00004 0.00006 0.00007
Cl15 0.00012 -0.00023 0.00042
Cl16 -0.00014 0.00002 -0.00021
Cl17 -0.00488 -0.00206 0.00499
Cl18 0.00092 0.00009 0.00018
Cl19 0.00047 0.00036 0.00010
Cl20 0.00058 0.00005 0.00006
Cl21 0.00010 0.00011 0.00050
Cl22 -0.00017 -0.00007 0.00071
Cl23 0.00006 0.00020 0.00017
Cl24 0.00009 -0.00020 -0.00033
Cl25 -0.00018 -0.00078 -0.00005
Cl26 0.00021 -0.00063 0.00002
Cl27 -0.00093 0.00014 0.00013
K1 -0.00065 -0.00670 0.00836
K2 -0.00003 0.00022 -0.00034
Ag1 0.00022 -0.00020 0.00020
Ag2 -0.00041 -0.00013 -0.00058
Sn1 0.00017 0.00023 -0.00058
Sn2 0.01898 0.00874 0.01840
Sn3 -0.00145 -0.00055 -0.00020
Sn4 0.00103 -0.00014 0.00080
Sn5 0.00124 0.00169 -0.00104
Sn6 -0.00090 0.00015 0.00025
Sn7 -0.00029 0.00030 -0.00089
Sn8 -0.00011 0.00045 0.00047
Sn9 -0.00010 0.00024 0.00093
Au1 0.00021 -0.00025 0.00008
Au2 -0.00072 0.00016 -0.00050
Au3 0.00011 -0.00065 -0.00033
Tl1 0.00042 -0.00021 0.00018
Tl2 0.00009 0.00002 0.00025

Cl7 moved by 0.00047 0.00432 -0.01436; energy -164297.031825
Cl1 -0.00036 0.00004 -0.00037
Cl2 0.00007 -0.00058 -0.00021
Cl3 -0.00034 -0.00013 -0.00087
Cl4 0.00005 -0.00013 -0.00018
Cl5 -0.00691 -0.00495 -0.00960
Cl6 0.00078 0.00158 0.00171
Cl7 0.02178 0.00353 0.04021
Cl8 0.00011 0.00011 0.00069
Cl9 0.00044 0.00028 0.00009
Cl10 0.00028 -0.00020 0.00057
Cl11 -0.00002 -0.00008 0.00031
Cl12 -0.00077 -0.00047 -0.00044
Cl13 -0.00125 0.00083 0.00073
Cl14 -0.00022 -0.00041 0.00055
Cl15 0.00032 0.00010 0.00016
Cl16 -0.00068 0.00069 -0.00046
Cl17 0.00503 0.00195 -0.00405
Cl18 -0.00059 0.00004 -0.00098
Cl19 0.00048 -0.00042 -0.00021
Cl20 0.00059 0.00011 -0.00019
Cl21 0.00006 -0.00020 -0.00109
Cl22 -0.00005 0.00078 -0.00103
Cl23 0.00001 0.00005 -0.00007
Cl24 -0.00003 0.00042 -0.00091
Cl25 -0.00009 -0.00125 -0.00068
Cl26 0.00011 -0.00024 0.00045
Cl27 0.00061 -0.00078 0.00041
K1 0.00018 0.00743 -0.00861
K2 0.00003 0.00012 -0.00032
Ag1 -0.00013 0.00089 -0.00031
Ag2 -0.00041 -0.00008 -0.00023
Sn1 0.00053 0.00083 0.00123
Sn2 -0.01951 -0.00792 -0.01786
Sn3 -0.00063 0.00063 -0.00081
Sn4 -0.00034 -0.00007 -0.00180
Sn5 -0.00128 -0.00209 -0.00048
Sn6 0.00081 -0.00121 0.00252
Sn7 -0.00029 -0.00021 0.00117
Sn8 -0.00031 0.00082 0.00189
Sn9 0.00008 0.00087 -0.00193
Au1 0.00047 -0.00001 0.00023
Au2 0.00065 0.00008 0.00094
Au3 0.00007 -0.00026 -0.00066
Tl1 0.00047 0.00000 0.00076
Tl2 0.00023 -0.00046 -0.00029

Cl8 moved by 0.01500 -0.00002 -0.00002; energy -164297.031714
Cl1 0.00056 -0.00011 0.00034
Cl2 0.00189 -0.00141 -0.00289
Cl3 0.00006 0.00016 -0.00125
Cl4 0.00039 0.00008 -0.00019
Cl5 -0.00049 -0.00036 0.00018
Cl6 0.00014 -0.00020 0.00026
Cl7 -0.00136 -0.00089 0.00006
Cl8 -0.05191 -0.02352 0.04278
Cl9 -0.00324 -0.00152 0.00275
Cl10 0.00149 -0.00078 0.00117
Cl11 0.00075 -0.00044 0.00033
Cl12 0.00221 -0.00096 -0.00053
Cl13 0.00116 0.00296 -0.00035
Cl14 0.00043 0.00033 0.00073
Cl15 0.00064 -0.00015 0.00039
Cl16 -0.00026 0.00015 -0.00038
Cl17 0.00040 0.00315 -0.00084
Cl18 0.00033 0.00035 0.00009
Cl19 0.00319 -0.00161 -0.00473
Cl20 0.00031 0.00016 -0.00004
Cl21 -0.00006 -0.00033 -0.00107
Cl22 -0.00025 0.00029 -0.00020
Cl23 0.00000 0.00008 -0.00013
Cl24 -0.00020 0.00037 -0.00159
Cl25 -0.00047 -0.00079 -0.00059
Cl26 0.00204 0.00289 -0.00046
Cl27 0.00043 -0.00011 0.00050
K1 0.00019 -0.00034 -0.00051
K2 0.00539 0.00177 0.00335
Ag1 0.00048 -0.00021 0.00025
Ag2 -0.00051 -0.00020 -0.00038
Sn1 -0.00067 0.00165 0.00163
Sn2 0.00122 0.00044 -0.00012
Sn3 0.04168 0.02457 -0.03864
Sn4 -0.00422 0.00130 -0.00098
Sn5 -0.00151 -0.00114 -0.00103
Sn6 -0.00022 -0.00051 0.00146
Sn7 0.00061 0.00049 0.00088
Sn8 0.00017 0.00039 0.00205
Sn9 -0.00170 -0.00193 0.00033
Au1 0.00047 0.00001 -0.00005
Au2 -0.00001 -0.00022 0.00000
Au3 0.00089 -0.00369 -0.00289
Tl1 -0.00013 -0.00017 0.00046
Tl2 -0.00030 0.00000 -0.00012

Cl8 moved by -0.01500 0.00002 0.00002; energy -164297.031701
Cl1 -0.00101 0.00017 -0.00079
Cl2 -0.00195 0.00081 0.00318
Cl3 -0.00064 -0.00030 0.00026
Cl4 -0.00011 -0.00032 -0.00009
Cl5 0.00019 0.00000 -0.00009
Cl6 -0.00044 0.00136 -0.00015
Cl7 0.00114 0.00050 0.00002
Cl8 0.05306 0.02422 -0.04471
Cl9 0.00435 0.00197 -0.00229
Cl10 -0.00140 0.00051 -0.00098
Cl11 -0.00107 0.00054 -0.00014
Cl12 -0.00186 0.00085 0.00029
Cl13 -0.00156 -0.00279 0.00118
Cl14 -0.00060 -0.00068 -0.00008
Cl15 -0.00018 0.00002 0.00019
Cl16 -0.00056 0.00056 -0.00029
Cl17 -0.00008 -0.00321 0.00163
Cl18 0.00001 -0.00024 -0.00089
Cl19 -0.00226 0.00158 0.00473
Cl20 0.00086 0.00000 -0.00010
Cl21 0.00022 0.00025 0.00048
Cl22 0.00002 0.00043 -0.00016
Cl23 0.00006 0.00018 0.00023
Cl24 0.00026 -0.00016 0.00037
Cl25 0.00019 -0.00124 -0.00014
Cl26 -0.00167 -0.00370 0.00091
Cl27 -0.00078 -0.00053 0.00003
K1 -0.00073 0.00060 0.00069
K2 -0.00502 -0.00128 -0.00371
Ag1 -0.00039 0.00090 -0.00035
Ag2 -0.00031 -0.00001 -0.00043
Sn1 0.00136 -0.00059 -0.00098
Sn2 -0.00199 0.00036 0.00025
Sn3 -0.04457 -0.02532 0.03950
Sn4 0.00490 -0.00154 -0.00004
Sn5 0.00144 0.00070 -0.00051
Sn6 0.00012 -0.00055 0.00131
Sn7 -0.00118 -0.00042 -0.00059
Sn8 -0.00058 0.00088 0.00032
Sn9 0.00169 0.00303 -0.00133
Au1 0.00020 -0.00027 0.00036
Au2 -0.00002 0.00045 0.00040
Au3 -0.00074 0.00274 0.00193
Tl1 0.00103 -0.00004 0.00048
Tl2 0.00061 -0.00043 0.00009

Cl8 moved by -0.00268 0.01476 0.00002; energy -164297.031865
Cl1 -0.00011 -0.00008 -0.00016
Cl2 0.00090 -0.00100 -0.00145
Cl3 -0.00027 -0.00021 -0.00064
Cl4 0.00015 -0.00009 -0.00011
Cl5 -0.00020 0.00003 0.00017
Cl6 -0.00145 0.00336 -0.00005
Cl7 0.00081 0.00128 0.00038
Cl8 -0.01368 -0.03463 0.01363
Cl9 0.00089 0.00018 -0.00212
Cl10 0.00020 -0.00043 0.00041
Cl11 0.00026 -0.00058 0.00033
Cl12 -0.00014 -0.00006 -0.00028
Cl13 0.00249 0.00539 -0.00013
Cl14 0.00000 0.00004 0.00044
Cl15 0.00026 0.00007 0.00030
Cl16 -0.00047 0.00036 -0.00040
Cl17 0.00029 0.00101 0.00007
Cl18 0.00042 0.00036 0.00021
Cl19 -0.00425 -0.00094 0.00583
Cl20 0.00054 0.00014 0.00004
Cl21 0.00011 0.00005 0.00003
Cl22 -0.00008 0.00047 -0.00017
Cl23 0.00004 0.00010 -0.00006
Cl24 0.00010 0.00010 -0.00176
Cl25 -0.00015 -0.00108 -0.00050
Cl26 0.00088 0.00043 -0.00008
Cl27 0.00006 -0.00018 0.00026
K1 -0.00258 0.00711 0.00706
K2 -0.00009 0.00056 -0.00027
Ag1 0.00012 -0.00011 0.00068
Ag2 -0.00045 -0.00006 -0.00041
Sn1 0.00044 0.00158 0.00038
Sn2 -0.00077 -0.00182 -0.00050
Sn3 0.01561 0.02166 -0.02257
Sn4 -0.00014 0.00061 -0.00089
Sn5 -0.00036 -0.00087 -0.00086
Sn6 -0.00002 -0.00062 0.00105
Sn7 -0.00029 -0.00044 -0.00016
Sn8 -0.00040 0.00032 0.00222
Sn9 -0.00146 -0.00022 0.00105
Au1 0.00039 0.00001 0.00017
Au2 -0.00004 0.00002 0.00013
Au3 0.00164 -0.00172 -0.00213
Tl1 0.00032 -0.00019 0.00064
Tl2 0.00048 0.00008 0.00024

Cl8 moved by 0.00268 -0.01476 -0.00002; energy -164297.031868
Cl1 -0.00035 0.00014 -0.00030
Cl2 -0.00095 0.00040 0.00173
Cl3 -0.00031 0.00007 -0.00036
Cl4 0.00013 -0.00016 -0.00017
Cl5 -0.00010 -0.00039 -0.00009
Cl6 0.00112 -0.00215 0.00016
Cl7 -0.00104 -0.00173 -0.00031
Cl8 0.01447 0.03430 -0.01302
Cl9 0.00019 0.00027 0.00261
Cl10 -0.00012 0.00017 -0.00022
Cl11 -0.00059 0.00068 -0.00014
Cl12 0.00047 -0.00004 0.00004
Cl13 -0.00279 -0.00504 0.00097
Cl14 -0.00018 -0.00039 0.00020
Cl15 0.00019 -0.00020 0.00028
Cl16 -0.00035 0.00035 -0.00027
Cl17 0.00003 -0.00105 0.00070
Cl18 -0.00008 -0.00024 -0.00101
Cl19 0.00518 0.00089 -0.00587
Cl20 0.00063 0.00001 -0.00018
Cl21 0.00005 -0.00014 -0.00063
Cl22 -0.00015 0.00025 -0.00018
Cl23 0.00002 0.00016 0.00016
Cl24 -0.00004 0.00012 0.00050
Cl25 -0.00013 -0.00095 -0.00024
Cl26 -0.00055 -0.00129 0.00056
Cl27 -0.00040 -0.00046 0.00028
K1 0.00213 -0.00701 -0.00719
K2 0.00005 -0.00022 -0.00043
Ag1 -0.00003 0.00079 -0.00076
Ag2 -0.00036 -0.00015 -0.00040
Sn1 0.00026 -0.00051 0.00028
Sn2 0.00002 0.00259 0.00063
Sn3 -0.01778 -0.02120 0.02158
Sn4 0.00083 -0.00087 -0.00014
Sn5 0.00029 0.00043 -0.00067
Sn6 -0.00008 -0.00044 0.00173
Sn7 -0.00029 0.00052 0.00045
Sn8 -0.00003 0.00094 0.00018
Sn9 0.00144 0.00134 -0.00202
Au1 0.00029 -0.00027 0.00014
Au2 0.00002 0.00022 0.00027
Au3 -0.00151 0.00078 0.00114
Tl1 0.00058 -0.00002 0.00031
Tl2 -0.00016 -0.00051 -0.00027

Cl8 moved by -0.00047 -0.00432 0.01436; energy -164297.031346
Cl1 -0.00038 0.00014 -0.00015
Cl2 -0.00206 0.00092 0.00349
Cl3 -0.00063 -0.00048 0.00070
Cl4 0.00017 0.00001 0.00015
Cl5 0.00033 0.00002 -0.00012
Cl6 0.00113 -0.00182 -0.00004
Cl7 0.00068 0.00016 -0.00034
Cl8 0.05242 0.03384 -0.09433
Cl9 0.00035 -0.00379 0.00951
Cl10 -0.00153 0.00066 -0.00147
Cl11 -0.00108 0.00073 -0.00061
Cl12 -0.00048 0.00040 -0.00009
Cl13 -0.00160 -0.00201 0.00049
Cl14 -0.00029 -0.00024 0.00001
Cl15 0.00003 -0.00010 0.00023
Cl16 -0.00047 0.00053 0.00005
Cl17 -0.00033 -0.00269 0.00121
Cl18 0.00099 0.00100 0.00175
Cl19 -0.00373 0.00242 0.00372
Cl20 0.00053 0.00025 0.00012
Cl21 0.00020 0.00035 0.00101
Cl22 -0.00013 0.00023 0.00004
Cl23 0.00000 0.00004 0.00055
Cl24 -0.00013 -0.00077 0.00445
Cl25 0.00003 -0.00123 0.00032
Cl26 -0.00180 -0.00425 0.00060
Cl27 -0.00100 -0.00057 -0.00010
K1 -0.00104 0.00215 0.00223
K2 0.00594 0.00174 0.00522
Ag1 -0.00031 0.00170 -0.00136
Ag2 -0.00041 -0.00015 -0.00085
Sn1 0.00092 -0.00075 -0.00163
Sn2 -0.00217 0.00185 0.00072
Sn3 -0.05047 -0.03760 0.06881
Sn4 0.00320 -0.00182 0.00125
Sn5 0.00112 0.00054 -0.00075
Sn6 -0.00008 -0.00102 -0.00075
Sn7 -0.00074 -0.00062 -0.00113
Sn8 0.00095 0.00233 -0.00379
Sn9 0.00172 0.00339 -0.00083
Au1 0.00032 -0.00041 0.00012
Au2 -0.00013 0.00032 0.00074
Au3 -0.00014 0.00454 0.00137
Tl1 0.00072 0.00026 0.00010
Tl2 -0.00061 -0.00021 -0.00062

Cl8 moved by 0.00047 0.00432 -0.01436; energy -164297.031365
Cl1 -0.00008 -0.00008 -0.00032
Cl2 0.00200 -0.00152 -0.00321
Cl3 0.00006 0.00034 -0.00169
Cl4 0.00010 -0.00026 -0.00043
Cl5 -0.00063 -0.00038 0.00022
Cl6 -0.00142 0.00298 0.00016
Cl7 -0.00089 -0.00054 0.00042
Cl8 -0.04827 -0.03174 0.09056
Cl9 0.00075 0.00409 -0.00868
Cl10 0.00161 -0.00092 0.00167
Cl11 0.00074 -0.00061 0.00081
Cl12 0.00079 -0.00049 -0.00015
Cl13 0.00119 0.00215 0.00037
Cl14 0.00010 -0.00011 0.00063
Cl15 0.00042 -0.00003 0.00035
Cl16 -0.00035 0.00017 -0.00072
Cl17 0.00065 0.00264 -0.00043
Cl18 -0.00065 -0.00088 -0.00255
Cl19 0.00459 -0.00243 -0.00375
Cl20 0.00064 -0.00009 -0.00026
Cl21 -0.00004 -0.00044 -0.00162
Cl22 -0.00010 0.00048 -0.00040
Cl23 0.00007 0.00021 -0.00044
Cl24 0.00017 0.00100 -0.00579
Cl25 -0.00032 -0.00079 -0.00105
Cl26 0.00216 0.00342 -0.00012
Cl27 0.00066 -0.00006 0.00065
K1 0.00056 -0.00203 -0.00219
K2 -0.00579 -0.00133 -0.00585
Ag1 0.00041 -0.00105 0.00127
Ag2 -0.00041 -0.00007 0.00004
Sn1 -0.00021 0.00181 0.00229
Sn2 0.00140 -0.00108 -0.00061
Sn3 0.04486 0.03581 -0.06598
Sn4 -0.00248 0.00156 -0.00230
Sn5 -0.00118 -0.00098 -0.00078
Sn6 -0.00001 -0.00003 0.00353
Sn7 0.00016 0.00070 0.00143
Sn8 -0.00137 -0.00107 0.00617
Sn9 -0.00173 -0.00228 -0.00021
Au1 0.00036 0.00015 0.00019
Au2 0.00011 -0.00009 -0.00033
Au3 0.00029 -0.00543 -0.00233
Tl1 0.00016 -0.00047 0.00085
Tl2 0.00093 -0.00022 0.00058

Cl9 moved by 0.01500 -0.00002 -0.00002; energy -164297.031501
Cl1 0.00388 0.00065 0.00142
Cl2 0.00091 -0.00053 -0.00081
Cl3 0.00002 -0.00006 -0.00029
Cl4 0.00033 0.00002 0.00013
Cl5 -0.00025 -0.00029 0.00048
Cl6 -0.00021 0.00060 0.00021
Cl7 -0.00077 -0.00009 0.00016
Cl8 -0.00341 -0.00029 -0.00027
Cl9 -0.08023 0.00637 -0.04062
Cl10 0.00112 -0.00061 0.00092
Cl11 0.00199 -0.00027 0.00043
Cl12 0.00726 -0.00182 -0.00532
Cl13 0.00050 0.00065 -0.00040
Cl14 0.00035 -0.00013 -0.00016
Cl15 0.00074 -0.00031 -0.00012
Cl16 -0.00007 0.00007 0.00009
Cl17 0.00067 0.00103 -0.00034
Cl18 0.00027 0.00023 0.00045
Cl19 0.00563 -0.00532 0.00127
Cl20 -0.00081 0.00124 0.00045
Cl21 -0.00012 0.00003 0.00013
Cl22 -0.00062 -0.00054 0.00035
Cl23 -0.00036 -0.00116 0.00208
Cl24 0.00004 -0.00002 -0.00051
Cl25 -0.00001 -0.00086 -0.00120
Cl26 0.00029 0.00099 0.00056
Cl27 0.00084 -0.00033 0.00138
K1 -0.00018 0.00015 -0.00018
K2 0.00057 0.00048 -0.00022
Ag1 0.00008 0.00026 -0.00044
Ag2 -0.00077 -0.00090 -0.00187
Sn1 -0.00222 0.00136 0.00035
Sn2 0.00094 0.00000 -0.00089
Sn3 0.06497 -0.00078 0.04616
Sn4 -0.00489 0.00019 0.00125
Sn5 -0.00117 -0.00057 0.00011
Sn6 -0.00051 -0.00067 0.00040
Sn7 0.00176 0.00013 -0.00043
Sn8 0.00591 0.00563 -0.00556
Sn9 -0.00141 0.00008 -0.00035
Au1 0.00071 -0.00020 0.00012
Au2 0.00040 0.00083 -0.00013
Au3 -0.00037 -0.00648 0.00212
Tl1 -0.00200 0.00127 -0.00003
Tl2 0.00022 -0.00005 -0.00084

Cl9 moved by -0.01500 0.00002 0.00002; energy -164297.031471
Cl1 -0.00422 -0.00056 -0.00183
Cl2 -0.00100 -0.00008 0.00112
Cl3 -0.00059 -0.00008 -0.00069
Cl4 -0.00005 -0.00027 -0.00041
Cl5 -0.00004 -0.00007 -0.00040
Cl6 -0.00006 0.00052 -0.00010
Cl7 0.00056 -0.00030 -0.00008
Cl8 0.00418 0.00036 0.00061
Cl9 0.08404 -0.00655 0.04432
Cl10 -0.00105 0.00036 -0.00074
Cl11 -0.00233 0.00038 -0.00024
Cl12 -0.00680 0.00167 0.00498
Cl13 -0.00089 -0.00048 0.00122
Cl14 -0.00052 -0.00022 0.00080
Cl15 -0.00028 0.00018 0.00070
Cl16 -0.00074 0.00063 -0.00076
Cl17 -0.00035 -0.00109 0.00112
Cl18 0.00009 -0.00010 -0.00125
Cl19 -0.00479 0.00541 -0.00144
Cl20 0.00196 -0.00109 -0.00059
Cl21 0.00028 -0.00011 -0.00072
Cl22 0.00038 0.00126 -0.00070
Cl23 0.00040 0.00140 -0.00194
Cl24 0.00004 0.00024 -0.00082
Cl25 -0.00025 -0.00119 0.00047
Cl26 0.00003 -0.00187 -0.00009
Cl27 -0.00118 -0.00031 -0.00085
K1 -0.00035 0.00010 0.00036
K2 -0.00048 -0.00004 -0.00052
Ag1 0.00000 0.00044 0.00036
Ag2 -0.00004 0.00068 0.00104
Sn1 0.00286 -0.00030 0.00027
Sn2 -0.00171 0.00080 0.00102
Sn3 -0.06994 0.00135 -0.05030
Sn4 0.00556 -0.00045 -0.00225
Sn5 0.00109 0.00012 -0.00164
Sn6 0.00041 -0.00040 0.00238
Sn7 -0.00234 -0.00005 0.00072
Sn8 -0.00629 -0.00442 0.00817
Sn9 0.00140 0.00105 -0.00063
Au1 -0.00003 -0.00006 0.00020
Au2 -0.00043 -0.00061 0.00052
Au3 0.00052 0.00560 -0.00316
Tl1 0.00287 -0.00145 0.00096
Tl2 0.00009 -0.00038 0.00081

Cl9 moved by -0.00268 0.01476 0.00002; energy -164297.031912
Cl1 -0.00023 -0.00010 -0.00003
Cl2 -0.00017 -0.00060 0.00057
Cl3 -0.00041 -0.00029 -0.00033
Cl4 0.00013 -0.00014 -0.00018
Cl5 -0.00013 -0.00012 -0.00005
Cl6 -0.00008 0.00065 -0.00020
Cl7 0.00018 -0.00029 -0.00007
Cl8 -0.00068 -0.00028 -0.00397
Cl9 0.02148 -0.02193 0.01803
Cl10 -0.00007 -0.00014 0.00002
Cl11 -0.00026 -0.00029 -0.00003
Cl12 -0.00255 0.00047 0.00192
Cl13 -0.00005 0.00027 0.00008
Cl14 -0.00017 0.00027 0.00057
Cl15 0.00010 0.00018 0.00036
Cl16 -0.00051 0.00062 -0.00046
Cl17 0.00026 -0.00068 0.00077
Cl18 0.00021 0.00024 -0.00049
Cl19 -0.00873 0.00499 -0.00315
Cl20 0.00015 0.00264 0.00129
Cl21 -0.00003 0.00049 -0.00012
Cl22 0.00012 0.00179 -0.00084
Cl23 -0.00084 -0.00023 -0.00053
Cl24 0.00137 0.00031 -0.00626
Cl25 -0.00038 -0.00233 0.00098
Cl26 0.00024 -0.00057 -0.00004
Cl27 -0.00041 -0.00032 -0.00014
K1 -0.00024 0.00019 0.00058
K2 0.00101 0.00194 -0.00226
Ag1 -0.00011 0.00104 0.00045
Ag2 -0.00046 0.00057 -0.00050
Sn1 0.00064 0.00101 -0.00045
Sn2 -0.00065 0.00019 0.00031
Sn3 -0.01294 0.00914 -0.01124
Sn4 0.00128 0.00031 -0.00091
Sn5 0.00004 -0.00112 -0.00119
Sn6 -0.00001 -0.00096 0.00148
Sn7 0.00015 -0.00191 -0.00003
Sn8 0.00016 0.00422 0.00482
Sn9 0.00001 0.00033 0.00017
Au1 0.00034 -0.00001 0.00017
Au2 -0.00008 0.00021 0.00045
Au3 0.00132 0.00081 -0.00040
Tl1 0.00121 -0.00036 0.00040
Tl2 -0.00020 -0.00019 0.00047

Cl9 moved by 0.00268 -0.01476 -0.00002; energy -164297.031908
Cl1 -0.00022 0.00017 -0.00043
Cl2 0.00011 0.00000 -0.00028
Cl3 -0.00017 0.00015 -0.00066
Cl4 0.00014 -0.00011 -0.00010
Cl5 -0.00017 -0.00024 0.00014
Cl6 -0.00020 0.00050 0.00031
Cl7 -0.00040 -0.00010 0.00014
Cl8 0.00141 0.00032 0.00426
Cl9 -0.02040 0.02239 -0.01747
Cl10 0.00015 -0.00013 0.00018
Cl11 -0.00006 0.00040 0.00023
Cl12 0.00293 -0.00057 -0.00221
Cl13 -0.00033 -0.00009 0.00074
Cl14 -0.00002 -0.00062 0.00007
Cl15 0.00035 -0.00031 0.00022
Cl16 -0.00031 0.00009 -0.00021
Cl17 0.00005 0.00061 0.00001
Cl18 0.00014 -0.00012 -0.00030
Cl19 0.00946 -0.00491 0.00298
Cl20 0.00103 -0.00241 -0.00138
Cl21 0.00019 -0.00058 -0.00047
Cl22 -0.00035 -0.00113 0.00051
Cl23 0.00091 0.00049 0.00065
Cl24 -0.00132 -0.00010 0.00508
Cl25 0.00010 0.00031 -0.00171
Cl26 0.00008 -0.00029 0.00052
Cl27 0.00008 -0.00032 0.00068
K1 -0.00029 0.00007 -0.00041
K2 -0.00094 -0.00158 0.00156
Ag1 0.00020 -0.00036 -0.00055
Ag2 -0.00036 -0.00079 -0.00031
Sn1 0.00006 0.00005 0.00110
Sn2 -0.00010 0.00060 -0.00019
Sn3 0.01093 -0.00921 0.01025
Sn4 -0.00061 -0.00055 -0.00011
Sn5 -0.00010 0.00068 -0.00034
Sn6 -0.00009 -0.00010 0.00129
Sn7 -0.00071 0.00200 0.00031
Sn8 -0.00056 -0.00296 -0.00249
Sn9 -0.00004 0.00080 -0.00116
Au1 0.00034 -0.00025 0.00014
Au2 0.00006 0.00004 -0.00004
Au3 -0.00116 -0.00176 -0.00057
Tl1 -0.00034 0.00016 0.00055
Tl2 0.00053 -0.00024 -0.00051

Cl9 moved by -0.00047 -0.00432 0.01436; energy -164297.031644
Cl1 0.00110 0.00045 -0.00029
Cl2 -0.00016 -0.00021 -0.00135
Cl3 -0.00026 0.00001 -0.00046
Cl4 0.00018 -0.00008 0.00021
Cl5 -0.00059 -0.00018 0.00134
Cl6 -0.00063 0.00123 0.00061
Cl7 -0.00017 0.00008 0.00029
Cl8 0.00336 -0.00168 0.00983
Cl9 -0.03820 0.01598 -0.06003
Cl10 0.00075 -0.00061 0.00126
Cl11 0.00104 -0.00014 0.00081
Cl12 -0.00086 0.00065 -0.00007
Cl13 0.00004 0.00002 0.00046
Cl14 -0.00020 -0.00074 -0.00069
Cl15 0.00045 -0.00027 -0.00028
Cl16 -0.00026 -0.00007 0.00015
Cl17 0.00030 0.00152 -0.00080
Cl18 0.00006 -0.00008 0.00086
Cl19 0.00494 -0.00369 -0.00140
Cl20 0.00023 0.00073 -0.00025
Cl21 0.00022 -0.00072 -0.00010
Cl22 -0.00033 -0.00058 -0.00004
Cl23 0.00199 0.00030 0.00234
Cl24 -0.00273 -0.00065 0.01108
Cl25 -0.00300 0.00123 0.00286
Cl26 0.00008 0.00064 0.00100
Cl27 0.00117 -0.00031 0.00198
K1 -0.00037 0.00005 -0.00157
K2 -0.00160 -0.00216 0.00365
Ag1 0.00015 -0.00097 -0.00219
Ag2 -0.00102 -0.00133 -0.00114
Sn1 0.00101 0.00004 0.00124
Sn2 0.00056 -0.00017 -0.00154
Sn3 0.03549 -0.00416 0.04201
Sn4 -0.00186 0.00073 -0.00114
Sn5 -0.00059 0.00008 0.00094
Sn6 -0.00017 0.00011 0.00011
Sn7 0.00050 0.00130 0.00060
Sn8 0.00008 -0.00220 -0.00877
Sn9 -0.00120 0.00065 -0.00191
Au1 0.00060 -0.00050 0.00012
Au2 0.00009 0.00017 0.00003
Au3 0.00022 -0.00546 0.00095
Tl1 -0.00149 0.00097 0.00107
Tl2 0.00109 0.00004 -0.00174

Cl9 moved by 0.00047 0.00432 -0.01436; energy -164297.031632
Cl1 -0.00157 -0.00038 -0.00020
Cl2 0.00009 -0.00038 0.00162
Cl3 -0.00032 -0.00014 -0.00054
Cl4 0.00009 -0.00017 -0.00049
Cl5 0.00028 -0.00018 -0.00123
Cl6 0.00034 -0.00007 -0.00049
Cl7 -0.00005 -0.00047 -0.00021
Cl8 -0.00272 0.00185 -0.00987
Cl9 0.04177 -0.01587 0.06210
Cl10 -0.00066 0.00034 -0.00104
Cl11 -0.00137 0.00024 -0.00060
Cl12 0.00119 -0.00076 -0.00015
Cl13 -0.00043 0.00015 0.00037
Cl14 0.00002 0.00039 0.00132
Cl15 0.00000 0.00014 0.00085
Cl16 -0.00056 0.00077 -0.00082
Cl17 0.00002 -0.00157 0.00157
Cl18 0.00029 0.00020 -0.00165
Cl19 -0.00400 0.00363 0.00132
Cl20 0.00094 -0.00058 0.00009
Cl21 -0.00005 0.00061 -0.00050
Cl22 0.00010 0.00129 -0.00032
Cl23 -0.00187 -0.00007 -0.00213
Cl24 0.00273 0.00086 -0.01206
Cl25 0.00264 -0.00320 -0.00350
Cl26 0.00025 -0.00148 -0.00051
Cl27 -0.00149 -0.00033 -0.00142
K1 -0.00018 0.00022 0.00174
K2 0.00179 0.00269 -0.00444
Ag1 -0.00006 0.00161 0.00207
Ag2 0.00020 0.00109 0.00033
Sn1 -0.00028 0.00100 -0.00056
Sn2 -0.00131 0.00094 0.00165
Sn3 -0.04002 0.00448 -0.04453
Sn4 0.00257 -0.00096 0.00008
Sn5 0.00051 -0.00052 -0.00244
Sn6 0.00008 -0.00115 0.00266
Sn7 -0.00110 -0.00120 -0.00029
Sn8 -0.00053 0.00332 0.01107
Sn9 0.00116 0.00047 0.00089
Au1 0.00007 0.00023 0.00020
Au2 -0.00011 0.00007 0.00037
Au3 -0.00007 0.00452 -0.00190
Tl1 0.00236 -0.00117 -0.00010
Tl2 -0.00075 -0.00047 0.00169

Cl10 moved by 0.01500 -0.00002 -0.00002; energy -164297.031722
Cl1 -0.00035 0.00000 -0.00017
Cl2 -0.00016 -0.00017 0.00044
Cl3 -0.00028 0.00030 -0.00105
Cl4 0.00028 -0.00116 -0.00125
Cl5 0.00081 0.00020 -0.00108
Cl6 0.00075 0.00001 -0.00001
Cl7 0.00189 0.00098 0.00021
Cl8 0.00180 0.00046 -0.00130
Cl9 0.00163 0.00030 0.00104
Cl10 -0.05072 0.00467 -0.05164
Cl11 0.00122 0.00378 0.00556
Cl12 -0.00228 0.00052 -0.00522
Cl13 -0.00041 -0.00010 0.00035
Cl14 -0.00017 0.00004 0.00071
Cl15 0.00003 -0.00043 0.00122
Cl16 -0.00089 0.00058 -0.00052
Cl17 0.00065 -0.00021 0.00082
Cl18 0.00452 -0.00025 -0.00161
Cl19 0.00077 0.00059 0.00022
Cl20 0.00054 0.00027 0.00014
Cl21 0.00159 0.00082 0.00287
Cl22 -0.00001 0.00031 0.00022
Cl23 0.00021 0.00012 0.00027
Cl24 0.00050 -0.00017 -0.00056
Cl25 0.00006 -0.00117 -0.00027
Cl26 0.00016 -0.00222 -0.00029
Cl27 -0.00059 0.00071 -0.00023
K1 0.00501 -0.00005 0.00062
K2 0.00030 0.00072 0.00027
Ag1 -0.00054 0.00028 0.00013
Ag2 -0.00020 -0.00016 -0.00062
Sn1 0.00031 0.00030 0.00018
Sn2 -0.00268 -0.00060 -0.00041
Sn3 -0.00268 -0.00125 -0.00010
Sn4 0.03729 -0.00863 0.04596
Sn5 -0.00002 0.00018 -0.00176
Sn6 0.00080 -0.00046 0.00253
Sn7 -0.00114 -0.00128 -0.00183
Sn8 -0.00057 0.00090 0.00066
Sn9 0.00188 0.00164 0.00132
Au1 0.00006 -0.00014 0.00021
Au2 0.00057 -0.00140 0.00363
Au3 -0.00363 -0.00035 -0.00098
Tl1 0.00089 -0.00003 0.00050
Tl2 0.00281 0.00158 0.00086

Cl10 moved by -0.01500 0.00002 0.00002; energy -164297.031720
Cl1 -0.00011 0.00006 -0.00029
Cl2 0.00010 -0.00042 -0.00014
Cl3 -0.00030 -0.00045 0.00006
Cl4 -0.00001 0.00090 0.00095
Cl5 -0.00112 -0.00057 0.00119
Cl6 -0.00104 0.00114 0.00012
Cl7 -0.00215 -0.00139 -0.00013
Cl8 -0.00109 -0.00040 0.00163
Cl9 -0.00054 0.00013 -0.00056
Cl10 0.05094 -0.00479 0.05045
Cl11 -0.00160 -0.00362 -0.00532
Cl12 0.00260 -0.00060 0.00495
Cl13 0.00003 0.00028 0.00047
Cl14 -0.00001 -0.00039 -0.00007
Cl15 0.00042 0.00031 -0.00064
Cl16 0.00006 0.00013 -0.00014
Cl17 -0.00033 0.00013 -0.00003
Cl18 -0.00401 0.00036 0.00077
Cl19 0.00019 -0.00066 -0.00033
Cl20 0.00062 -0.00011 -0.00028
Cl21 -0.00146 -0.00092 -0.00354
Cl22 -0.00022 0.00041 -0.00058
Cl23 -0.00014 0.00014 -0.00018
Cl24 -0.00044 0.00039 -0.00068
Cl25 -0.00034 -0.00086 -0.00047
Cl26 0.00016 0.00135 0.00077
Cl27 0.00025 -0.00136 0.00077
K1 -0.00610 0.00033 -0.00053
K2 -0.00031 -0.00038 -0.00093
Ag1 0.00063 0.00041 -0.00023
Ag2 -0.00062 -0.00006 -0.00019
Sn1 0.00039 0.00075 0.00047
Sn2 0.00194 0.00142 0.00054
Sn3 0.00060 0.00136 -0.00092
Sn4 -0.03633 0.00812 -0.04545
Sn5 -0.00004 -0.00061 0.00023
Sn6 -0.00086 -0.00060 0.00026
Sn7 0.00057 0.00138 0.00216
Sn8 0.00015 0.00036 0.00172
Sn9 -0.00191 -0.00053 -0.00233
Au1 0.00062 -0.00012 0.00010
Au2 -0.00057 0.00160 -0.00321
Au3 0.00380 -0.00054 -0.00001
Tl1 0.00000 -0.00018 0.00045
Tl2 -0.00243 -0.00191 -0.00092

Cl10 moved by -0.00268 0.01476 0.00002; energy -164297.031932
Cl1 -0.00031 0.00009 -0.00029
Cl2 0.00014 -0.00045 -0.00011
Cl3 -0.00012 0.00085 -0.00169
Cl4 -0.00107 0.00102 0.00172
Cl5 -0.00101 -0.00051 0.00163
Cl6 -0.00074 0.00328 0.00071
Cl7 -0.00117 -0.00068 -0.00003
Cl8 -0.00052 -0.00046 0.00109
Cl9 -0.00013 0.00011 -0.00043
Cl10 0.01361 -0.02038 0.01863
Cl11 0.00520 0.00215 0.00736
Cl12 0.00048 -0.00121 0.00004
Cl13 0.00019 0.00062 0.00025
Cl14 -0.00020 0.00046 0.00000
Cl15 0.00019 0.00040 -0.00053
Cl16 0.00017 -0.00014 -0.00076
Cl17 0.00008 -0.00013 0.00033
Cl18 -0.00043 -0.00053 -0.00027
Cl19 0.00076 -0.00076 -0.00022
Cl20 0.00064 -0.00002 -0.00017
Cl21 -0.00066 -0.00053 -0.00180
Cl22 -0.00013 0.00044 -0.00048
Cl23 0.00004 0.00021 -0.00005
Cl24 0.00060 0.00028 -0.00119
Cl25 -0.00016 -0.00083 -0.00035
Cl26 -0.00047 0.00282 0.00109
Cl27 0.00032 0.00091 0.00089
K1 -0.00091 0.00036 -0.00038
K2 0.00044 -0.00025 -0.00102
Ag1 -0.00010 -0.00013 -0.00019
Ag2 -0.00043 -0.00023 -0.00052
Sn1 -0.00012 0.00030 0.00086
Sn2 0.00094 -0.00061 0.00005
Sn3 -0.00119 0.00173 -0.00081
Sn4 -0.01399 0.01212 -0.02396
Sn5 0.00012 -0.00081 -0.00022
Sn6 -0.00051 0.00067 0.00103
Sn7 -0.00001 0.00066 0.00122
Sn8 -0.00024 0.00022 0.00198
Sn9 -0.00032 -0.00324 -0.00204
Au1 0.00045 -0.00028 0.00021
Au2 -0.00254 0.00332 -0.00310
Au3 0.00313 -0.00045 -0.00036
Tl1 0.00039 -0.00005 0.00092
Tl2 -0.00039 -0.00034 0.00095

Cl10 moved by 0.00268 -0.01476 -0.00002; energy -164297.031938
Cl1 -0.00014 -0.00003 -0.00018
Cl2 -0.00020 -0.00014 0.00040
Cl3 -0.00046 -0.00098 0.00069
Cl4 0.00138 -0.00130 -0.00206
Cl5 0.00071 0.00015 -0.00154
Cl6 0.00045 -0.00211 -0.00059
Cl7 0.00095 0.00028 0.00011
Cl8 0.00125 0.00052 -0.00077
Cl9 0.00121 0.00032 0.00091
Cl10 -0.01367 0.01985 -0.01835
Cl11 -0.00549 -0.00204 -0.00712
Cl12 -0.00016 0.00113 -0.00032
Cl13 -0.00058 -0.00045 0.00058
Cl14 0.00003 -0.00083 0.00064
Cl15 0.00026 -0.00052 0.00110
Cl16 -0.00099 0.00084 0.00008
Cl17 0.00023 0.00006 0.00046
Cl18 0.00077 0.00066 -0.00052
Cl19 0.00019 0.00069 0.00011
Cl20 0.00052 0.00018 0.00003
Cl21 0.00081 0.00042 0.00118
Cl22 -0.00010 0.00028 0.00012
Cl23 0.00003 0.00005 0.00015
Cl24 -0.00053 -0.00007 -0.00005
Cl25 -0.00011 -0.00120 -0.00038
Cl26 0.00077 -0.00362 -0.00061
Cl27 -0.00068 -0.00158 -0.00037
K1 0.00041 -0.00011 0.00055
K2 -0.00044 0.00060 0.00036
Ag1 0.00019 0.00081 0.00009
Ag2 -0.00039 0.00001 -0.00029
Sn1 0.00082 0.00075 -0.00021
Sn2 -0.00170 0.00140 0.00008
Sn3 -0.00090 -0.00162 -0.00020
Sn4 0.01464 -0.01206 0.02293
Sn5 -0.00018 0.00037 -0.00131
Sn6 0.00041 -0.00172 0.00173
Sn7 -0.00056 -0.00058 -0.00091
Sn8 -0.00018 0.00104 0.00040
Sn9 0.00032 0.00433 0.00104
Au1 0.00023 0.00002 0.00010
Au2 0.00259 -0.00315 0.00352
Au3 -0.00294 -0.00045 -0.00063
Tl1 0.00051 -0.00016 0.00003
Tl2 0.00075 -0.00004 -0.00100

Cl10 moved by -0.00047 -0.00432 0.01436; energy -164297.031266
Cl1 0.00001 0.00013 0.00045
Cl2 -0.00025 0.00019 0.00093
Cl3 -0.00054 -0.00086 0.00098
Cl4 -0.00133 0.00106 0.00100
Cl5 0.00117 0.00053 -0.00238
Cl6 0.00090 -0.00277 -0.00099
Cl7 0.00153 0.00056 -0.00016
Cl8 0.00154 0.00064 -0.00139
Cl9 0.00144 0.00030 0.00156
Cl10 -0.05055 0.01505 -0.11464
Cl11 0.00392 0.00513 0.00285
Cl12 0.00001 -0.00139 0.00874
Cl13 -0.00036 -0.00026 0.00018
Cl14 -0.00006 0.00017 0.00103
Cl15 0.00052 -0.00085 0.00158
Cl16 -0.00172 0.00049 0.00102
Cl17 0.00023 -0.00015 0.00073
Cl18 -0.00123 0.00080 -0.00020
Cl19 0.00057 0.00120 0.00064
Cl20 0.00048 0.00030 0.00032
Cl21 0.00236 0.00114 0.00444
Cl22 -0.00025 -0.00023 0.00082
Cl23 0.00000 0.00016 0.00048
Cl24 -0.00052 -0.00037 0.00031
Cl25 0.00001 -0.00128 -0.00016
Cl26 0.00053 -0.00292 -0.00072
Cl27 -0.00084 0.00003 -0.00079
K1 -0.00325 -0.00010 0.00080
K2 0.00022 -0.00037 -0.00014
Ag1 -0.00030 0.00071 0.00024
Ag2 -0.00058 -0.00041 -0.00094
Sn1 0.00079 0.00033 -0.00114
Sn2 -0.00226 0.00066 0.00066
Sn3 -0.00193 -0.00197 -0.00043
Sn4 0.04704 -0.01921 0.09528
Sn5 -0.00034 0.00064 -0.00238
Sn6 0.00262 -0.00144 0.00040
Sn7 -0.00098 -0.00124 -0.00281
Sn8 -0.00023 0.00139 -0.00058
Sn9 0.00157 0.00327 0.00240
Au1 0.00007 -0.00014 -0.00012
Au2 0.00132 -0.00210 0.00399
Au3 -0.00432 0.00005 -0.00117
Tl1 0.00044 0.00012 -0.00137
Tl2 0.00253 0.00299 0.00067

Cl10 moved by 0.00047 0.00432 -0.01436; energy -164297.031290
Cl1 -0.00047 -0.00007 -0.00091
Cl2 0.00019 -0.00078 -0.00063
Cl3 -0.00003 0.00072 -0.00197
Cl4 0.00162 -0.00133 -0.00127
Cl5 -0.00147 -0.00089 0.00247
Cl6 -0.00118 0.00392 0.00111
Cl7 -0.00174 -0.00095 0.00024
Cl8 -0.00079 -0.00057 0.00169
Cl9 -0.00036 0.00013 -0.00108
Cl10 0.04704 -0.01450 0.10908
Cl11 -0.00422 -0.00492 -0.00264
Cl12 0.00025 0.00128 -0.00861
Cl13 -0.00002 0.00044 0.00064
Cl14 -0.00012 -0.00053 -0.00040
Cl15 -0.00007 0.00072 -0.00100
Cl16 0.00094 0.00022 -0.00174
Cl17 0.00009 0.00008 0.00005
Cl18 0.00157 -0.00068 -0.00058
Cl19 0.00038 -0.00128 -0.00076
Cl20 0.00068 -0.00014 -0.00046
Cl21 -0.00227 -0.00124 -0.00515
Cl22 0.00002 0.00095 -0.00118
Cl23 0.00007 0.00010 -0.00038
Cl24 0.00059 0.00058 -0.00154
Cl25 -0.00029 -0.00075 -0.00057
Cl26 -0.00021 0.00205 0.00119
Cl27 0.00050 -0.00065 0.00133
K1 0.00273 0.00036 -0.00066
K2 -0.00022 0.00073 -0.00050
Ag1 0.00038 -0.00003 -0.00034
Ag2 -0.00024 0.00019 0.00013
Sn1 -0.00010 0.00072 0.00179
Sn2 0.00150 0.00012 -0.00054
Sn3 -0.00017 0.00208 -0.00056
Sn4 -0.04271 0.01815 -0.09076
Sn5 0.00027 -0.00108 0.00086
Sn6 -0.00275 0.00041 0.00235
Sn7 0.00040 0.00134 0.00312
Sn8 -0.00019 -0.00012 0.00295
Sn9 -0.00157 -0.00217 -0.00338
Au1 0.00060 -0.00012 0.00043
Au2 -0.00128 0.00225 -0.00357
Au3 0.00443 -0.00094 0.00017
Tl1 0.00046 -0.00033 0.00230
Tl2 -0.00223 -0.00344 -0.00073

Cl11 moved by 0.01500 -0.00002 -0.00002; energy -164297.031879
Cl1 -0.00058 -0.00006 -0.00082
Cl2 -0.00022 -0.00025 0.00029
Cl3 -0.00026 0.00045 -0.00117
Cl4 -0.00017 -0.00024 -0.00004
Cl5 -0.00008 -0.00019 0.00009
Cl6 -0.00004 0.00106 -0.00006
Cl7 0.00036 -0.00022 -0.00010
Cl8 0.00127 0.00063 -0.00059
Cl9 0.00273 0.00051 0.00168
Cl10 0.00147 0.00552 0.00606
Cl11 -0.02955 -0.01665 -0.00420
Cl12 0.00523 0.00966 -0.00395
Cl13 -0.00029 -0.00010 0.00061
Cl14 -0.00073 -0.00177 -0.00005
Cl15 -0.00028 0.00023 0.00031
Cl16 -0.00046 -0.00001 -0.00071
Cl17 0.00033 -0.00275 0.00283
Cl18 0.00010 -0.00018 -0.00089
Cl19 0.00241 0.00129 0.00172
Cl20 0.00072 0.00009 -0.00005
Cl21 0.00035 0.00013 0.00010
Cl22 0.00011 0.00068 -0.00035
Cl23 0.00029 0.00016 0.00015
Cl24 0.00013 0.00010 -0.00058
Cl25 -0.00010 -0.00099 -0.00033
Cl26 0.00116 -0.00274 0.00115
Cl27 -0.00018 -0.00035 0.00023
K1 -0.00111 0.00018 -0.00004
K2 0.00392 -0.00009 -0.00162
Ag1 -0.00014 0.00024 -0.00006
Ag2 -0.00047 -0.00014 -0.00040
Sn1 0.00085 0.00037 0.00059
Sn2 -0.00072 0.00043 0.00036
Sn3 -0.00294 -0.00169 -0.00142
Sn4 0.01125 0.01065 -0.00061
Sn5 0.00120 0.00035 -0.00095
Sn6 0.00034 -0.00010 0.00158
Sn7 -0.00078 -0.00050 -0.00014
Sn8 -0.00044 0.00065 0.00090
Sn9 0.00025 0.00129 -0.00019
Au1 0.00020 -0.00022 0.00025
Au2 -0.00002 0.00040 0.00020
Au3 0.00336 -0.00581 -0.00049
Tl1 0.00072 -0.00017 0.00134
Tl2 0.00083 0.00014 -0.00063

Cl11 moved by -0.01500 0.00002 0.00002; energy -164297.031883
Cl1 0.00013 0.00012 0.00037
Cl2 0.00016 -0.00035 0.00001
Cl3 -0.00031 -0.00060 0.00019
Cl4 0.00044 -0.00001 -0.00024
Cl5 -0.00023 -0.00017 0.00000
Cl6 -0.00024 0.00011 0.00017
Cl7 -0.00059 -0.00018 0.00018
Cl8 -0.00054 -0.00057 0.00089
Cl9 -0.00159 -0.00007 -0.00115
Cl10 -0.00135 -0.00581 -0.00591
Cl11 0.02929 0.01662 0.00403
Cl12 -0.00499 -0.00992 0.00380
Cl13 -0.00009 0.00027 0.00021
Cl14 0.00055 0.00140 0.00069
Cl15 0.00073 -0.00035 0.00027
Cl16 -0.00036 0.00072 0.00004
Cl17 -0.00002 0.00269 -0.00205
Cl18 0.00025 0.00030 0.00008
Cl19 -0.00140 -0.00133 -0.00177
Cl20 0.00044 0.00007 -0.00008
Cl21 -0.00018 -0.00022 -0.00069
Cl22 -0.00034 0.00004 -0.00001
Cl23 -0.00022 0.00009 -0.00005
Cl24 -0.00007 0.00011 -0.00065
Cl25 -0.00018 -0.00104 -0.00041
Cl26 -0.00086 0.00192 -0.00070
Cl27 -0.00015 -0.00028 0.00031
K1 0.00057 0.00007 0.00023
K2 -0.00424 0.00055 0.00112
Ag1 0.00023 0.00044 -0.00004
Ag2 -0.00034 -0.00008 -0.00042
Sn1 -0.00015 0.00069 0.00005
Sn2 -0.00001 0.00036 -0.00023
Sn3 0.00087 0.00176 0.00041
Sn4 -0.01035 -0.01065 -0.00035
Sn5 -0.00127 -0.00080 -0.00060
Sn6 -0.00044 -0.00096 0.00120
Sn7 0.00020 0.00056 0.00043
Sn8 0.00003 0.00063 0.00145
Sn9 -0.00028 -0.00017 -0.00079
Au1 0.00047 -0.00004 0.00006
Au2 0.00000 -0.00021 0.00020
Au3 -0.00319 0.00486 -0.00049
Tl1 0.00018 -0.00004 -0.00040
Tl2 -0.00052 -0.00058 0.00065

Cl11 moved by -0.00268 0.01476 0.00002; energy -164297.031041
Cl1 -0.00012 0.00009 0.00051
Cl2 0.00018 -0.00052 0.00005
Cl3 0.00004 0.00106 -0.00182
Cl4 -0.00005 -0.00033 0.00019
Cl5 -0.00065 -0.00023 0.00102
Cl6 -0.00105 0.00385 -0.00012
Cl7 -0.00044 0.00005 0.00027
Cl8 -0.00028 -0.00079 0.00074
Cl9 -0.00017 -0.00024 -0.00034
Cl10 0.00340 0.00162 0.00509
Cl11 -0.01072 -0.14463 -0.01842
Cl12 0.00481 0.00307 -0.00280
Cl13 0.00049 0.00091 -0.00030
Cl14 -0.00126 0.01456 0.00668
Cl15 -0.00021 0.00090 -0.00010
Cl16 -0.00003 -0.00118 -0.00149
Cl17 -0.00008 0.00446 -0.00390
Cl18 0.00026 -0.00037 0.00048
Cl19 0.00283 -0.00084 0.00102
Cl20 0.00047 0.00026 0.00004
Cl21 0.00026 0.00005 0.00002
Cl22 -0.00014 0.00066 -0.00052
Cl23 -0.00005 0.00006 -0.00005
Cl24 0.00066 0.00011 -0.00107
Cl25 0.00000 -0.00105 -0.00030
Cl26 -0.00175 0.00520 -0.00033
Cl27 0.00067 0.00012 0.00099
K1 -0.00064 0.00053 -0.00008
K2 0.00084 0.00039 -0.00048
Ag1 -0.00024 -0.00005 0.00000
Ag2 -0.00017 -0.00023 -0.00073
Sn1 -0.00072 0.00046 0.00008
Sn2 0.00308 -0.00154 -0.00101
Sn3 -0.00425 0.00567 -0.00110
Sn4 0.01507 0.11076 0.01196
Sn5 -0.00149 -0.00282 -0.00275
Sn6 -0.00044 0.00039 0.00063
Sn7 -0.00034 -0.00080 0.00017
Sn8 -0.00035 0.00063 0.00191
Sn9 -0.00218 -0.00270 -0.00079
Au1 0.00029 -0.00022 -0.00002
Au2 0.00001 -0.00483 -0.00009
Au3 -0.00577 0.00723 0.00078
Tl1 0.00073 0.00023 0.00115
Tl2 -0.00050 0.00002 0.00481

Cl11 moved by 0.00268 -0.01476 -0.00002; energy -164297.031004
Cl1 -0.00033 -0.00003 -0.00098
Cl2 -0.00024 -0.00008 0.00023
Cl3 -0.00062 -0.00122 0.00086
Cl4 0.00033 0.00008 -0.00047
Cl5 0.00035 -0.00012 -0.00095
Cl6 0.00080 -0.00270 0.00021
Cl7 0.00023 -0.00044 -0.00019
Cl8 0.00101 0.00086 -0.00043
Cl9 0.00125 0.00067 0.00082
Cl10 -0.00341 -0.00187 -0.00500
Cl11 0.01209 0.15202 0.01944
Cl12 -0.00460 -0.00319 0.00262
Cl13 -0.00089 -0.00074 0.00114
Cl14 0.00100 -0.01437 -0.00580
Cl15 0.00065 -0.00102 0.00070
Cl16 -0.00079 0.00189 0.00082
Cl17 0.00041 -0.00455 0.00473
Cl18 0.00009 0.00049 -0.00128
Cl19 -0.00189 0.00076 -0.00114
Cl20 0.00070 -0.00011 -0.00017
Cl21 -0.00010 -0.00014 -0.00062
Cl22 -0.00010 0.00006 0.00017
Cl23 0.00012 0.00019 0.00015
Cl24 -0.00060 0.00010 -0.00017
Cl25 -0.00028 -0.00098 -0.00044
Cl26 0.00202 -0.00607 0.00076
Cl27 -0.00102 -0.00075 -0.00047
K1 0.00010 -0.00028 0.00026
K2 -0.00091 -0.00002 -0.00016
Ag1 0.00033 0.00074 -0.00009
Ag2 -0.00065 0.00002 -0.00007
Sn1 0.00143 0.00061 0.00058
Sn2 -0.00386 0.00233 0.00115
Sn3 0.00230 -0.00560 0.00015
Sn4 -0.01601 -0.11874 -0.01415
Sn5 0.00143 0.00240 0.00118
Sn6 0.00034 -0.00147 0.00214
Sn7 -0.00024 0.00088 0.00012
Sn8 -0.00007 0.00064 0.00046
Sn9 0.00218 0.00382 -0.00022
Au1 0.00038 -0.00003 0.00032
Au2 -0.00007 0.00515 0.00054
Au3 0.00620 -0.00831 -0.00173
Tl1 0.00016 -0.00045 -0.00020
Tl2 0.00080 -0.00042 -0.00481

Cl11 moved by -0.00047 -0.00432 0.01436; energy -164297.031888
Cl1 0.00005 0.00008 0.00085
Cl2 0.00019 -0.00010 0.00128
Cl3 -0.00088 -0.00268 0.00289
Cl4 0.00015 0.00007 -0.00016
Cl5 0.00006 0.00001 -0.00070
Cl6 0.00029 -0.00104 -0.00022
Cl7 -0.00003 -0.00050 -0.00030
Cl8 0.00071 0.00049 -0.00057
Cl9 0.00089 0.00025 0.00099
Cl10 0.00413 0.00685 0.00344
Cl11 0.00162 0.02557 -0.02200
Cl12 -0.00546 -0.00723 0.00080
Cl13 -0.00028 -0.00006 0.00028
Cl14 0.00006 -0.00014 -0.00054
Cl15 0.00048 -0.00036 0.00057
Cl16 -0.00116 0.00254 0.00135
Cl17 -0.00016 -0.00136 0.00190
Cl18 -0.00009 0.00076 -0.00035
Cl19 0.00129 0.00110 0.00070
Cl20 0.00047 0.00015 0.00007
Cl21 0.00024 0.00013 0.00018
Cl22 -0.00025 0.00000 0.00023
Cl23 0.00001 0.00011 0.00030
Cl24 -0.00102 0.00000 0.00025
Cl25 -0.00010 -0.00110 -0.00016
Cl26 0.00175 -0.00360 0.00045
Cl27 -0.00053 -0.00039 -0.00019
K1 -0.00060 0.00004 0.00044
K2 -0.00139 -0.00007 0.00061
Ag1 0.00013 0.00069 0.00007
Ag2 -0.00043 -0.00011 -0.00070
Sn1 0.00086 0.00051 -0.00222
Sn2 -0.00158 0.00125 0.00120
Sn3 -0.00084 -0.00185 -0.00007
Sn4 -0.00403 -0.01872 0.00683
Sn5 0.00037 0.00043 -0.00106
Sn6 0.00096 -0.00187 0.00141
Sn7 -0.00019 0.00006 -0.00066
Sn8 -0.00006 0.00101 -0.00022
Sn9 0.00071 0.00198 0.00067
Au1 0.00033 0.00000 0.00004
Au2 0.00008 0.00157 -0.00005
Au3 0.00352 -0.00352 -0.00265
Tl1 0.00027 0.00013 -0.00083
Tl2 -0.00057 -0.00110 0.00585

Cl11 moved by 0.00047 0.00432 -0.01436; energy -164297.031881
Cl1 -0.00052 -0.00001 -0.00130
Cl2 -0.00023 -0.00050 -0.00096
Cl3 0.00032 0.00259 -0.00396
Cl4 0.00012 -0.00032 -0.00012
Cl5 -0.00036 -0.00037 0.00080
Cl6 -0.00058 0.00221 0.00033
Cl7 -0.00019 0.00011 0.00038
Cl8 0.00003 -0.00043 0.00089
Cl9 0.00020 0.00018 -0.00051
Cl10 -0.00410 -0.00716 -0.00324
Cl11 -0.00194 -0.02579 0.02298
Cl12 0.00568 0.00707 -0.00107
Cl13 -0.00010 0.00023 0.00054
Cl14 -0.00023 -0.00025 0.00120
Cl15 -0.00003 0.00024 0.00001
Cl16 0.00036 -0.00189 -0.00205
Cl17 0.00046 0.00135 -0.00116
Cl18 0.00044 -0.00065 -0.00045
Cl19 -0.00032 -0.00118 -0.00081
Cl20 0.00069 0.00001 -0.00020
Cl21 -0.00007 -0.00022 -0.00078
Cl22 0.00002 0.00072 -0.00059
Cl23 0.00006 0.00014 -0.00020
Cl24 0.00111 0.00022 -0.00150
Cl25 -0.00018 -0.00093 -0.00057
Cl26 -0.00148 0.00278 0.00001
Cl27 0.00020 -0.00025 0.00074
K1 0.00005 0.00022 -0.00027
K2 0.00137 0.00043 -0.00127
Ag1 -0.00005 -0.00002 -0.00017
Ag2 -0.00039 -0.00011 -0.00012
Sn1 -0.00018 0.00053 0.00291
Sn2 0.00086 -0.00047 -0.00109
Sn3 -0.00122 0.00197 -0.00093
Sn4 0.00477 0.01871 -0.00800
Sn5 -0.00045 -0.00089 -0.00047
Sn6 -0.00108 0.00084 0.00135
Sn7 -0.00040 0.00001 0.00095
Sn8 -0.00037 0.00025 0.00262
Sn9 -0.00075 -0.00086 -0.00167
Au1 0.00034 -0.00026 0.00027
Au2 -0.00010 -0.00137 0.00045
Au3 -0.00335 0.00266 0.00165
Tl1 0.00063 -0.00033 0.00179
Tl2 0.00099 0.00078 -0.00638

Cl12 moved by 0.01500 -0.00002 -0.00002; energy -164297.031256
Cl1 -0.00109 -0.00033 -0.00092
Cl2 -0.00040 -0.00037 0.00049
Cl3 -0.00050 -0.00008 -0.00113
Cl4 0.00011 -0.00009 -0.00043
Cl5 0.00109 0.00037 -0.00159
Cl6 0.00152 -0.00126 -0.00028
Cl7 0.00513 0.00325 0.00224
Cl8 0.00239 0.00010 -0.00042
Cl9 0.00750 -0.00126 -0.00101
Cl10 -0.00242 -0.00024 -0.00016
Cl11 0.00498 0.00586 -0.00387
Cl12 -0.11355 -0.00576 0.07114
Cl13 -0.00080 -0.00022 0.00118
Cl14 -0.00037 -0.00010 0.00114
Cl15 0.00075 -0.00114 0.00138
Cl16 -0.00097 0.00082 -0.00102
Cl17 0.00027 -0.00021 0.00094
Cl18 0.00069 -0.00004 -0.00237
Cl19 0.00089 0.00052 0.00043
Cl20 0.00068 0.00019 -0.00022
Cl21 0.00017 0.00007 -0.00066
Cl22 0.00088 0.00238 -0.00182
Cl23 0.00043 0.00001 -0.00012
Cl24 0.00033 0.00012 -0.00133
Cl25 -0.00003 -0.00116 -0.00069
Cl26 -0.00016 -0.00145 0.00016
Cl27 -0.00056 -0.00026 -0.00009
K1 -0.00091 0.00003 -0.00094
K2 0.00040 0.00259 -0.00067
Ag1 -0.00021 0.00050 0.00041
Ag2 -0.00042 0.00006 0.00003
Sn1 0.00140 0.00045 0.00068
Sn2 -0.00409 -0.00235 -0.00100
Sn3 -0.00505 -0.00053 -0.00141
Sn4 0.10028 -0.00177 -0.06532
Sn5 0.00053 -0.00037 -0.00165
Sn6 0.00059 -0.00073 0.00286
Sn7 -0.00086 -0.00133 0.00124
Sn8 -0.00087 0.00042 0.00224
Sn9 0.00306 0.00169 -0.00082
Au1 -0.00005 -0.00001 0.00019
Au2 -0.00099 0.00338 -0.00024
Au3 -0.00224 -0.00074 -0.00292
Tl1 0.00228 -0.00074 0.00503
Tl2 0.00020 -0.00028 0.00133

Cl12 moved by -0.01500 0.00002 0.00002; energy -164297.031274
Cl1 0.00062 0.00038 0.00044
Cl2 0.00033 -0.00023 -0.00019
Cl3 -0.00008 -0.00006 0.00014
Cl4 0.00017 -0.00016 0.00014
Cl5 -0.00139 -0.00073 0.00166
Cl6 -0.00180 0.00239 0.00039
Cl7 -0.00544 -0.00371 -0.00221
Cl8 -0.00168 -0.00003 0.00074
Cl9 -0.00657 0.00176 0.00160
Cl10 0.00245 -0.00001 0.00034
Cl11 -0.00523 -0.00557 0.00398
Cl12 0.10938 0.00555 -0.06694
Cl13 0.00041 0.00039 -0.00035
Cl14 0.00019 -0.00025 -0.00049
Cl15 -0.00030 0.00099 -0.00078
Cl16 0.00014 -0.00010 0.00034
Cl17 0.00004 0.00013 -0.00014
Cl18 -0.00034 0.00016 0.00154
Cl19 0.00006 -0.00058 -0.00053
Cl20 0.00048 -0.00003 0.00009
Cl21 -0.00001 -0.00015 0.00007
Cl22 -0.00112 -0.00168 0.00148
Cl23 -0.00035 0.00024 0.00021
Cl24 -0.00027 0.00010 0.00009
Cl25 -0.00025 -0.00087 -0.00004
Cl26 0.00048 0.00057 0.00031
Cl27 0.00022 -0.00038 0.00062
K1 0.00037 0.00022 0.00113
K2 -0.00042 -0.00224 0.00001
Ag1 0.00029 0.00018 -0.00050
Ag2 -0.00040 -0.00027 -0.00084
Sn1 -0.00068 0.00061 -0.00003
Sn2 0.00336 0.00316 0.00114
Sn3 0.00298 0.00063 0.00041
Sn4 -0.09493 0.00150 0.05994
Sn5 -0.00057 -0.00007 0.00011
Sn6 -0.00068 -0.00033 -0.00006
Sn7 0.00028 0.00141 -0.00096
Sn8 0.00045 0.00085 0.00011
Sn9 -0.00307 -0.00056 -0.00018
Au1 0.00072 -0.00025 0.00012
Au2 0.00099 -0.00314 0.00062
Au3 0.00247 -0.00015 0.00186
Tl1 -0.00143 0.00052 -0.00405
Tl2 0.00012 -0.00016 -0.00135

Cl12 moved by -0.00268 0.01476 0.00002; energy -164297.031927
Cl1 0.00051 0.00067 0.00119
Cl2 0.00021 -0.00023 0.00025
Cl3 -0.00016 0.00006 -0.00054
Cl4 0.00026 -0.00011 -0.00001
Cl5 -0.00085 -0.00044 0.00128
Cl6 -0.00114 0.00242 0.00025
Cl7 -0.00038 -0.00049 0.00020
Cl8 -0.00090 -0.00016 0.00064
Cl9 -0.00247 0.00070 0.00122
Cl10 0.00101 -0.00118 -0.00151
Cl11 0.00859 0.00394 -0.00478
Cl12 0.01480 -0.02105 -0.00689
Cl13 -0.00014 0.00062 0.00010
Cl14 0.00017 0.00027 0.00047
Cl15 -0.00247 0.00249 -0.00086
Cl16 -0.00023 0.00008 -0.00039
Cl17 0.00022 -0.00020 0.00047
Cl18 0.00006 -0.00009 0.00022
Cl19 0.00059 -0.00053 -0.00011
Cl20 0.00039 0.00015 0.00002
Cl21 -0.00003 -0.00014 -0.00034
Cl22 0.00023 0.00101 -0.00079
Cl23 0.00005 0.00007 0.00002
Cl24 0.00002 0.00014 -0.00047
Cl25 -0.00013 -0.00094 -0.00023
Cl26 0.00008 0.00046 0.00028
Cl27 -0.00006 -0.00026 0.00044
K1 0.00013 0.00046 0.00048
K2 0.00015 0.00321 -0.00055
Ag1 0.00017 0.00016 -0.00024
Ag2 -0.00021 -0.00017 -0.00071
Sn1 -0.00078 0.00043 -0.00024
Sn2 0.00057 0.00062 0.00016
Sn3 -0.00047 0.00095 -0.00105
Sn4 -0.01840 0.00936 0.01029
Sn5 0.00067 -0.00097 -0.00116
Sn6 -0.00055 -0.00030 0.00099
Sn7 0.00016 0.00027 -0.00013
Sn8 -0.00011 0.00067 0.00092
Sn9 -0.00058 -0.00149 -0.00125
Au1 0.00058 -0.00034 0.00039
Au2 -0.00086 -0.00006 0.00133
Au3 0.00162 -0.00027 0.00035
Tl1 -0.00016 0.00066 -0.00063
Tl2 -0.00017 -0.00046 0.00090

Cl12 moved by 0.00268 -0.01476 -0.00002; energy -164297.031932
Cl1 -0.00095 -0.00060 -0.00162
Cl2 -0.00027 -0.00037 0.00005
Cl3 -0.00042 -0.00020 -0.00044
Cl4 0.00002 -0.00014 -0.00027
Cl5 0.00054 0.00007 -0.00119
Cl6 0.00085 -0.00128 -0.00014
Cl7 0.00014 0.00010 -0.00013
Cl8 0.00161 0.00022 -0.00032
Cl9 0.00349 -0.00026 -0.00071
Cl10 -0.00094 0.00091 0.00173
Cl11 -0.00883 -0.00378 0.00494
Cl12 -0.01403 0.02039 0.00624
Cl13 -0.00025 -0.00044 0.00072
Cl14 -0.00034 -0.00062 0.00017
Cl15 0.00302 -0.00271 0.00149
Cl16 -0.00060 0.00063 -0.00028
Cl17 0.00010 0.00013 0.00031
Cl18 0.00028 0.00021 -0.00101
Cl19 0.00036 0.00046 0.00000
Cl20 0.00077 0.00001 -0.00016
Cl21 0.00019 0.00006 -0.00025
Cl22 -0.00048 -0.00030 0.00046
Cl23 0.00002 0.00018 0.00008
Cl24 0.00005 0.00008 -0.00076
Cl25 -0.00015 -0.00109 -0.00051
Cl26 0.00025 -0.00132 0.00019
Cl27 -0.00029 -0.00038 0.00009
K1 -0.00067 -0.00020 -0.00030
K2 -0.00022 -0.00251 -0.00011
Ag1 -0.00008 0.00052 0.00014
Ag2 -0.00060 -0.00005 -0.00010
Sn1 0.00146 0.00063 0.00089
Sn2 -0.00131 0.00019 -0.00003
Sn3 -0.00160 -0.00084 0.00004
Sn4 0.01861 -0.00938 -0.01101
Sn5 -0.00075 0.00053 -0.00036
Sn6 0.00045 -0.00076 0.00178
Sn7 -0.00074 -0.00021 0.00042
Sn8 -0.00031 0.00061 0.00144
Sn9 0.00055 0.00261 0.00027
Au1 0.00008 0.00008 -0.00009
Au2 0.00087 0.00026 -0.00094
Au3 -0.00143 -0.00062 -0.00134
Tl1 0.00105 -0.00085 0.00155
Tl2 0.00049 0.00003 -0.00093

Cl12 moved by -0.00047 -0.00432 0.01436; energy -164297.031555
Cl1 0.00042 0.00094 0.00078
Cl2 0.00054 0.00007 0.00001
Cl3 0.00014 0.00022 0.00056
Cl4 -0.00012 -0.00018 0.00038
Cl5 -0.00084 -0.00053 0.00151
Cl6 -0.00100 0.00149 0.00031
Cl7 -0.00047 -0.00039 0.00013
Cl8 0.00018 -0.00014 0.00001
Cl9 -0.00414 0.00133 0.00027
Cl10 -0.00485 -0.00052 0.00871
Cl11 -0.00682 -0.00483 0.00168
Cl12 0.06966 0.01228 -0.06975
Cl13 0.00023 0.00023 -0.00010
Cl14 -0.00001 -0.00048 -0.00079
Cl15 0.00349 -0.00277 0.00069
Cl16 0.00058 -0.00078 0.00099
Cl17 0.00017 0.00037 -0.00030
Cl18 -0.00014 0.00026 0.00112
Cl19 0.00022 -0.00049 -0.00076
Cl20 0.00059 -0.00003 0.00002
Cl21 0.00014 -0.00002 0.00064
Cl22 -0.00136 -0.00196 0.00163
Cl23 -0.00126 0.00067 0.00058
Cl24 -0.00028 0.00001 0.00025
Cl25 -0.00013 -0.00090 0.00001
Cl26 0.00035 -0.00037 0.00025
Cl27 0.00009 -0.00024 0.00067
K1 -0.00106 0.00022 -0.00051
K2 0.00006 -0.00244 0.00098
Ag1 0.00015 0.00019 -0.00062
Ag2 -0.00030 -0.00050 -0.00097
Sn1 -0.00065 0.00010 -0.00021
Sn2 0.00119 0.00146 0.00006
Sn3 0.00085 0.00000 0.00189
Sn4 -0.05731 -0.00284 0.05172
Sn5 -0.00182 0.00048 0.00072
Sn6 -0.00021 0.00005 -0.00057
Sn7 -0.00021 0.00094 -0.00090
Sn8 0.00053 0.00097 0.00039
Sn9 -0.00162 -0.00026 -0.00030
Au1 0.00039 -0.00020 -0.00013
Au2 0.00034 -0.00095 0.00015
Au3 0.00253 -0.00067 0.00029
Tl1 0.00104 -0.00041 0.00035
Tl2 0.00076 0.00062 -0.00184

Cl12 moved by 0.00047 0.00432 -0.01436; energy -164297.031552
Cl1 -0.00087 -0.00086 -0.00124
Cl2 -0.00059 -0.00066 0.00027
Cl3 -0.00070 -0.00035 -0.00154
Cl4 0.00039 -0.00007 -0.00065
Cl5 0.00053 0.00016 -0.00138
Cl6 0.00070 -0.00032 -0.00019
Cl7 0.00025 -0.00001 -0.00004
Cl8 0.00057 0.00020 0.00030
Cl9 0.00515 -0.00087 0.00019
Cl10 0.00504 0.00029 -0.00888
Cl11 0.00656 0.00502 -0.00146
Cl12 -0.07252 -0.01218 0.07091
Cl13 -0.00062 -0.00005 0.00093
Cl14 -0.00017 0.00012 0.00141
Cl15 -0.00298 0.00259 -0.00010
Cl16 -0.00136 0.00146 -0.00164
Cl17 0.00014 -0.00043 0.00107
Cl18 0.00049 -0.00014 -0.00189
Cl19 0.00074 0.00041 0.00064
Cl20 0.00058 0.00019 -0.00016
Cl21 0.00001 -0.00007 -0.00123
Cl22 0.00108 0.00261 -0.00192
Cl23 0.00130 -0.00040 -0.00047
Cl24 0.00034 0.00020 -0.00147
Cl25 -0.00015 -0.00113 -0.00074
Cl26 -0.00003 -0.00049 0.00023
Cl27 -0.00042 -0.00040 -0.00012
K1 0.00052 0.00004 0.00067
K2 -0.00006 0.00283 -0.00160
Ag1 -0.00006 0.00049 0.00051
Ag2 -0.00051 0.00028 0.00015
Sn1 0.00134 0.00094 0.00086
Sn2 -0.00194 -0.00067 0.00005
Sn3 -0.00294 0.00011 -0.00284
Sn4 0.06106 0.00236 -0.05413
Sn5 0.00173 -0.00091 -0.00222
Sn6 0.00008 -0.00109 0.00331
Sn7 -0.00037 -0.00084 0.00118
Sn8 -0.00093 0.00030 0.00197
Sn9 0.00158 0.00138 -0.00071
Au1 0.00029 -0.00006 0.00044
Au2 -0.00035 0.00114 0.00028
Au3 -0.00235 -0.00021 -0.00126
Tl1 -0.00011 0.00017 0.00075
Tl2 -0.00045 -0.00107 0.00178

Cl13 moved by 0.01500 -0.00002 -0.00002; energy -164297.031412
Cl1 -0.00030 0.00005 -0.00028
Cl2 -0.00005 -0.00027 0.00014
Cl3 -0.00016 0.00010 -0.00081
Cl4 0.00069 0.00060 -0.00133
Cl5 0.00031 -0.00025 -0.00037
Cl6 0.00399 -0.00043 0.00146
Cl7 0.00395 -0.00093 0.00105
Cl8 0.00174 0.00295 -0.00038
Cl9 0.00125 0.00048 0.00060
Cl10 -0.00018 0.00022 0.00002
Cl11 -0.00027 0.00074 0.00021
Cl12 -0.00044 -0.00010 0.00029
Cl13 -0.09210 -0.01959 0.07612
Cl14 0.00115 0.00011 0.00129
Cl15 0.00052 0.00069 0.00130
Cl16 -0.00039 0.00042 -0.00043
Cl17 0.00036 -0.00010 0.00101
Cl18 0.00034 -0.00004 -0.00055
Cl19 0.00095 0.00128 0.00001
Cl20 0.00090 0.00010 -0.00071
Cl21 0.00006 -0.00012 -0.00069
Cl22 0.00047 0.00030 -0.00153
Cl23 -0.00015 0.00014 -0.00008
Cl24 0.00011 0.00027 -0.00058
Cl25 -0.00006 -0.00104 -0.00040
Cl26 0.00314 -0.00396 -0.00432
Cl27 -0.00369 -0.00114 0.00207
K1 -0.00007 0.00019 -0.00014
K2 0.00417 -0.00468 0.00063
Ag1 -0.00008 0.00031 -0.00126
Ag2 0.00008 -0.00025 -0.00012
Sn1 0.00014 0.00040 0.00062
Sn2 -0.00414 0.00201 0.00055
Sn3 -0.00258 -0.00174 0.00051
Sn4 0.00232 -0.00219 -0.00140
Sn5 0.00029 -0.00067 -0.00176
Sn6 -0.00075 -0.00108 0.00170
Sn7 -0.00134 -0.00034 0.00158
Sn8 -0.00012 0.00077 0.00132
Sn9 0.08193 0.02743 -0.07118
Au1 0.00013 -0.00011 0.00019
Au2 -0.00181 0.00068 -0.00395
Au3 -0.00033 -0.00105 -0.00113
Tl1 0.00074 0.00014 0.00063
Tl2 -0.00069 -0.00030 0.00013

Cl13 moved by -0.01500 0.00002 0.00002; energy -164297.031429
Cl1 -0.00016 0.00002 -0.00018
Cl2 -0.00001 -0.00033 0.00016
Cl3 -0.00041 -0.00024 -0.00018
Cl4 -0.00041 -0.00085 0.00104
Cl5 -0.00061 -0.00011 0.00046
Cl6 -0.00441 0.00156 -0.00142
Cl7 -0.00421 0.00058 -0.00099
Cl8 -0.00098 -0.00289 0.00069
Cl9 -0.00015 -0.00005 -0.00010
Cl10 0.00026 -0.00048 0.00017
Cl11 -0.00007 -0.00062 -0.00001
Cl12 0.00076 0.00001 -0.00053
Cl13 0.08943 0.01866 -0.07152
Cl14 -0.00128 -0.00046 -0.00064
Cl15 -0.00007 -0.00080 -0.00071
Cl16 -0.00042 0.00029 -0.00025
Cl17 -0.00006 0.00003 -0.00022
Cl18 0.00001 0.00016 -0.00025
Cl19 -0.00001 -0.00137 -0.00011
Cl20 0.00027 0.00005 0.00057
Cl21 0.00010 0.00003 0.00010
Cl22 -0.00070 0.00043 0.00120
Cl23 0.00022 0.00012 0.00018
Cl24 -0.00004 -0.00005 -0.00066
Cl25 -0.00022 -0.00099 -0.00033
Cl26 -0.00279 0.00302 0.00470
Cl27 0.00333 0.00048 -0.00150
K1 -0.00047 0.00006 0.00033
K2 -0.00414 0.00488 -0.00124
Ag1 0.00016 0.00038 0.00117
Ag2 -0.00090 0.00004 -0.00069
Sn1 0.00057 0.00065 0.00003
Sn2 0.00340 -0.00125 -0.00042
Sn3 0.00048 0.00186 -0.00151
Sn4 -0.00161 0.00194 0.00037
Sn5 -0.00032 0.00022 0.00023
Sn6 0.00065 0.00001 0.00108
Sn7 0.00076 0.00043 -0.00131
Sn8 -0.00030 0.00050 0.00105
Sn9 -0.07967 -0.02506 0.06651
Au1 0.00054 -0.00015 0.00013
Au2 0.00184 -0.00039 0.00430
Au3 0.00050 0.00017 0.00015
Tl1 0.00015 -0.00035 0.00031
Tl2 0.00101 -0.00012 -0.00016

Cl13 moved by -0.00268 0.01476 0.00002; energy -164297.031918
Cl1 -0.00055 0.00006 -0.00064
Cl2 -0.00005 -0.00032 0.00010
Cl3 -0.00034 -0.00015 -0.00050
Cl4 0.00056 0.00036 -0.00065
Cl5 -0.00004 -0.00011 -0.00053
Cl6 0.00012 -0.00062 -0.00009
Cl7 -0.00142 0.00182 -0.00037
Cl8 0.00292 0.00515 -0.00008
Cl9 0.00097 0.00045 0.00022
Cl10 -0.00011 0.00031 -0.00010
Cl11 -0.00033 0.00072 0.00016
Cl12 -0.00002 0.00044 0.00008
Cl13 -0.00257 -0.02529 0.00987
Cl14 -0.00096 -0.00082 0.00001
Cl15 0.00088 -0.00007 0.00091
Cl16 -0.00046 0.00054 -0.00030
Cl17 0.00015 -0.00024 0.00067
Cl18 0.00010 0.00031 -0.00052
Cl19 0.00059 0.00026 -0.00006
Cl20 0.00074 0.00008 -0.00032
Cl21 0.00008 -0.00004 -0.00039
Cl22 -0.00023 0.00051 -0.00002
Cl23 0.00010 -0.00005 0.00006
Cl24 0.00000 0.00007 -0.00058
Cl25 -0.00019 -0.00114 -0.00053
Cl26 -0.00647 -0.00033 0.00697
Cl27 0.00061 -0.00030 -0.00307
K1 -0.00022 -0.00045 0.00004
K2 -0.00301 0.00463 -0.00126
Ag1 0.00022 0.00097 0.00001
Ag2 -0.00050 0.00003 0.00008
Sn1 0.00074 0.00056 0.00053
Sn2 -0.00020 0.00162 0.00089
Sn3 -0.00240 -0.00066 0.00089
Sn4 0.00051 -0.00247 -0.00079
Sn5 0.00003 0.00052 -0.00018
Sn6 -0.00028 -0.00108 0.00164
Sn7 -0.00061 0.00009 0.00051
Sn8 -0.00032 0.00072 0.00129
Sn9 0.00950 0.01533 -0.01185
Au1 0.00030 -0.00008 0.00019
Au2 0.00070 0.00017 -0.00143
Au3 0.00015 -0.00078 -0.00107
Tl1 0.00054 -0.00019 0.00039
Tl2 0.00076 -0.00052 -0.00019

Cl13 moved by 0.00268 -0.01476 -0.00002; energy -164297.031911
Cl1 0.00010 0.00000 0.00019
Cl2 -0.00001 -0.00028 0.00020
Cl3 -0.00024 0.00001 -0.00048
Cl4 -0.00029 -0.00061 0.00038
Cl5 -0.00026 -0.00025 0.00062
Cl6 -0.00039 0.00177 0.00021
Cl7 0.00111 -0.00216 0.00043
Cl8 -0.00227 -0.00526 0.00037
Cl9 0.00011 -0.00002 0.00027
Cl10 0.00018 -0.00057 0.00029
Cl11 0.00000 -0.00062 0.00003
Cl12 0.00036 -0.00053 -0.00033
Cl13 0.00243 0.02630 -0.00956
Cl14 0.00079 0.00048 0.00062
Cl15 -0.00042 -0.00006 -0.00032
Cl16 -0.00036 0.00017 -0.00037
Cl17 0.00016 0.00018 0.00010
Cl18 0.00024 -0.00019 -0.00027
Cl19 0.00036 -0.00035 -0.00005
Cl20 0.00042 0.00008 0.00019
Cl21 0.00008 -0.00004 -0.00020
Cl22 0.00000 0.00022 -0.00032
Cl23 -0.00003 0.00030 0.00004
Cl24 0.00007 0.00014 -0.00066
Cl25 -0.00009 -0.00089 -0.00020
Cl26 0.00685 -0.00058 -0.00659
Cl27 -0.00094 -0.00037 0.00360
K1 -0.00032 0.00070 0.00014
K2 0.00324 -0.00463 0.00075
Ag1 -0.00014 -0.00029 -0.00011
Ag2 -0.00032 -0.00024 -0.00090
Sn1 -0.00004 0.00049 0.00011
Sn2 -0.00054 -0.00083 -0.00077
Sn3 0.00031 0.00077 -0.00191
Sn4 0.00017 0.00223 -0.00022
Sn5 -0.00010 -0.00096 -0.00135
Sn6 0.00018 0.00003 0.00114
Sn7 0.00004 -0.00002 -0.00023
Sn8 -0.00010 0.00055 0.00107
Sn9 -0.00997 -0.01452 0.01132
Au1 0.00037 -0.00018 0.00012
Au2 -0.00067 0.00008 0.00187
Au3 0.00002 -0.00010 0.00008
Tl1 0.00035 -0.00002 0.00055
Tl2 -0.00045 0.00009 0.00016

Cl13 moved by -0.00047 -0.00432 0.01436; energy -164297.031334
Cl1 0.00021 -0.00004 0.00042
Cl2 0.00009 -0.00032 0.00027
Cl3 -0.00041 -0.00039 0.00018
Cl4 -0.00101 -0.00134 0.00102
Cl5 -0.00029 -0.00026 0.00051
Cl6 0.00013 0.00189 -0.00025
Cl7 -0.00142 -0.00149 -0.00053
Cl8 -0.00123 -0.00240 0.00009
Cl9 -0.00042 -0.00034 0.00010
Cl10 0.00004 -0.00046 -0.00012
Cl11 0.00008 -0.00087 -0.00025
Cl12 0.00101 -0.00036 -0.00076
Cl13 0.07632 0.03099 -0.09479
Cl14 0.00113 0.00055 0.00005
Cl15 0.00220 0.00041 0.00151
Cl16 -0.00037 0.00029 0.00001
Cl17 0.00022 0.00044 -0.00034
Cl18 0.00007 0.00016 0.00008
Cl19 -0.00004 -0.00183 -0.00008
Cl20 0.00020 0.00002 0.00091
Cl21 0.00020 0.00016 0.00048
Cl22 -0.00086 0.00052 0.00166
Cl23 0.00015 0.00058 0.00051
Cl24 -0.00006 0.00017 -0.00022
Cl25 0.00013 -0.00088 0.00012
Cl26 -0.00387 0.00423 0.00247
Cl27 -0.00129 -0.00319 0.00886
K1 -0.00053 0.00044 0.00032
K2 -0.00009 -0.00012 0.00047
Ag1 -0.00134 -0.00058 -0.00017
Ag2 -0.00033 -0.00002 -0.00178
Sn1 -0.00005 0.00092 -0.00065
Sn2 0.00169 -0.00114 -0.00017
Sn3 0.00062 0.00266 -0.00125
Sn4 -0.00148 0.00232 0.00097
Sn5 -0.00193 -0.00001 -0.00139
Sn6 0.00080 0.00042 0.00049
Sn7 0.00077 0.00025 -0.00182
Sn8 -0.00025 0.00032 0.00023
Sn9 -0.07308 -0.03142 0.07981
Au1 0.00039 -0.00007 -0.00020
Au2 0.00222 0.00085 0.00287
Au3 0.00042 0.00006 0.00076
Tl1 0.00047 -0.00068 -0.00014
Tl2 0.00083 -0.00042 -0.00025

Cl13 moved by 0.00047 0.00432 -0.01436; energy -164297.031300
Cl1 -0.00066 0.00010 -0.00088
Cl2 -0.00015 -0.00027 0.00003
Cl3 -0.00016 0.00024 -0.00116
Cl4 0.00129 0.00109 -0.00129
Cl5 -0.00002 -0.00010 -0.00040
Cl6 -0.00040 -0.00075 0.00038
Cl7 0.00121 0.00109 0.00061
Cl8 0.00198 0.00248 0.00020
Cl9 0.00150 0.00076 0.00038
Cl10 0.00004 0.00019 0.00032
Cl11 -0.00041 0.00097 0.00045
Cl12 -0.00067 0.00026 0.00051
Cl13 -0.08154 -0.03215 0.09967
Cl14 -0.00131 -0.00090 0.00058
Cl15 -0.00173 -0.00052 -0.00092
Cl16 -0.00044 0.00042 -0.00067
Cl17 0.00010 -0.00050 0.00111
Cl18 0.00028 -0.00004 -0.00087
Cl19 0.00098 0.00173 -0.00003
Cl20 0.00095 0.00014 -0.00103
Cl21 -0.00004 -0.00024 -0.00107
Cl22 0.00062 0.00023 -0.00198
Cl23 -0.00008 -0.00033 -0.00041
Cl24 0.00012 0.00005 -0.00101
Cl25 -0.00041 -0.00115 -0.00085
Cl26 0.00425 -0.00518 -0.00202
Cl27 0.00098 0.00266 -0.00869
K1 0.00000 -0.00018 -0.00014
K2 0.00015 0.00037 -0.00109
Ag1 0.00143 0.00127 0.00004
Ag2 -0.00051 -0.00019 0.00097
Sn1 0.00075 0.00014 0.00129
Sn2 -0.00246 0.00194 0.00027
Sn3 -0.00271 -0.00252 0.00028
Sn4 0.00219 -0.00255 -0.00199
Sn5 0.00185 -0.00043 -0.00013
Sn6 -0.00090 -0.00148 0.00227
Sn7 -0.00132 -0.00019 0.00208
Sn8 -0.00016 0.00095 0.00213
Sn9 0.07773 0.03388 -0.08456
Au1 0.00028 -0.00019 0.00051
Au2 -0.00222 -0.00062 -0.00245
Au3 -0.00025 -0.00094 -0.00174
Tl1 0.00043 0.00047 0.00109
Tl2 -0.00052 -0.00002 0.00022

Cl14 moved by 0.01500 -0.00002 -0.00002; energy -164297.031931
Cl1 -0.00091 0.00014 -0.00107
Cl2 -0.00012 -0.00053 0.00006
Cl3 -0.00056 -0.00036 -0.00037
Cl4 -0.00060 -0.00077 0.00019
Cl5 0.00040 -0.00028 -0.00046
Cl6 0.00189 0.00053 -0.00216
Cl7 0.00019 -0.00016 0.00020
Cl8 0.00088 0.00022 0.00003
Cl9 0.00098 0.00021 0.00016
Cl10 -0.00004 -0.00026 0.00008
Cl11 -0.00082 -0.00123 -0.00015
Cl12 -0.00012 0.00016 0.00002
Cl13 0.00099 -0.00057 0.00151
Cl14 -0.02262 -0.00296 -0.00398
Cl15 0.00143 -0.00645 -0.00700
Cl16 -0.00092 0.00088 -0.00035
Cl17 0.00185 0.00517 0.00360
Cl18 -0.00011 0.00050 0.00069
Cl19 0.00233 -0.00206 -0.00010
Cl20 0.00104 -0.00015 -0.00019
Cl21 0.00025 0.00010 -0.00016
Cl22 0.00015 0.00049 -0.00023
Cl23 0.00057 0.00022 0.00008
Cl24 0.00008 0.00011 -0.00057
Cl25 0.00001 -0.00099 -0.00024
Cl26 0.00032 -0.00019 0.00118
Cl27 0.00108 -0.00036 0.00155
K1 -0.00047 0.00000 -0.00003
K2 0.00487 0.00405 -0.00094
Ag1 -0.00047 0.00028 0.00012
Ag2 -0.00038 -0.00003 -0.00035
Sn1 0.00129 0.00125 0.00036
Sn2 -0.00038 0.00036 0.00043
Sn3 -0.00171 0.00074 0.00029
Sn4 0.00065 -0.00004 -0.00057
Sn5 0.00869 0.00323 0.00771
Sn6 0.00096 -0.00039 0.00100
Sn7 -0.00143 -0.00011 0.00009
Sn8 -0.00064 0.00028 0.00087
Sn9 0.00005 0.00098 -0.00226
Au1 0.00015 0.00034 -0.00019
Au2 0.00017 -0.00112 0.00054
Au3 0.00033 -0.00101 0.00000
Tl1 0.00020 0.00021 0.00101
Tl2 0.00053 -0.00040 -0.00039

Cl14 moved by -0.01500 0.00002 0.00002; energy -164297.031932
Cl1 0.00046 -0.00008 0.00062
Cl2 0.00005 -0.00006 0.00025
Cl3 -0.00001 0.00022 -0.00063
Cl4 0.00090 0.00054 -0.00047
Cl5 -0.00070 -0.00007 0.00052
Cl6 -0.00210 0.00061 0.00218
Cl7 -0.00041 -0.00024 -0.00012
Cl8 -0.00015 -0.00016 0.00029
Cl9 0.00011 0.00021 0.00034
Cl10 0.00012 0.00000 0.00011
Cl11 0.00046 0.00136 0.00035
Cl12 0.00045 -0.00026 -0.00026
Cl13 -0.00144 0.00076 -0.00071
Cl14 0.02278 0.00295 0.00505
Cl15 -0.00099 0.00643 0.00764
Cl16 0.00011 -0.00018 -0.00033
Cl17 -0.00154 -0.00517 -0.00275
Cl18 0.00046 -0.00038 -0.00151
Cl19 -0.00131 0.00194 0.00001
Cl20 0.00011 0.00032 0.00006
Cl21 -0.00009 -0.00019 -0.00045
Cl22 -0.00038 0.00022 -0.00012
Cl23 -0.00050 0.00003 0.00002
Cl24 -0.00001 0.00010 -0.00067
Cl25 -0.00029 -0.00103 -0.00050
Cl26 -0.00002 -0.00069 -0.00073
Cl27 -0.00144 -0.00027 -0.00104
K1 -0.00006 0.00025 0.00022
K2 -0.00509 -0.00396 0.00030
Ag1 0.00056 0.00041 -0.00021
Ag2 -0.00043 -0.00018 -0.00046
Sn1 -0.00060 -0.00023 0.00028
Sn2 -0.00041 0.00042 -0.00027
Sn3 -0.00038 -0.00063 -0.00129
Sn4 0.00005 -0.00020 -0.00044
Sn5 -0.00889 -0.00389 -0.00974
Sn6 -0.00109 -0.00066 0.00180
Sn7 0.00088 0.00020 0.00017
Sn8 0.00022 0.00100 0.00150
Sn9 -0.00005 0.00013 0.00129
Au1 0.00055 -0.00063 0.00056
Au2 -0.00017 0.00137 -0.00015
Au3 -0.00016 0.00013 -0.00100
Tl1 0.00070 -0.00042 -0.00007
Tl2 -0.00022 -0.00003 0.00037

Cl14 moved by -0.00268 0.01476 0.00002; energy -164297.031659
Cl1 -0.00061 0.00095 -0.00200
Cl2 -0.00002 -0.00026 -0.00005
Cl3 -0.00042 -0.00017 -0.00036
Cl4 -0.00010 -0.00018 -0.00050
Cl5 0.00062 -0.00034 -0.00047
Cl6 -0.00084 -0.00027 0.00114
Cl7 0.00033 -0.00003 0.00032
Cl8 0.00077 0.00031 0.00022
Cl9 0.00051 0.00067 -0.00018
Cl10 0.00025 0.00057 0.00066
Cl11 -0.00155 0.01420 0.00432
Cl12 0.00029 0.00037 -0.00032
Cl13 -0.00012 -0.00039 0.00079
Cl14 0.00084 -0.05961 -0.04924
Cl15 -0.00509 0.00734 0.00942
Cl16 -0.00043 0.00051 -0.00002
Cl17 0.00278 0.00495 0.00375
Cl18 0.00024 0.00070 -0.00041
Cl19 -0.00087 0.00145 -0.00015
Cl20 0.00093 -0.00021 -0.00023
Cl21 0.00019 0.00007 -0.00015
Cl22 -0.00010 0.00021 -0.00004
Cl23 -0.00006 0.00042 0.00032
Cl24 -0.00003 0.00022 -0.00039
Cl25 -0.00012 -0.00105 -0.00041
Cl26 0.00093 -0.00087 0.00151
Cl27 -0.00066 -0.00056 0.00008
K1 -0.00042 -0.00011 -0.00012
K2 0.00209 0.00206 -0.00071
Ag1 0.00015 0.00049 -0.00045
Ag2 -0.00058 -0.00002 -0.00009
Sn1 0.00173 0.00066 0.00159
Sn2 0.00006 0.00338 -0.00263
Sn3 -0.00100 -0.00146 -0.00055
Sn4 0.00019 -0.00423 -0.00122
Sn5 0.00409 0.02533 0.04009
Sn6 0.00035 -0.00078 0.00133
Sn7 -0.00092 0.00023 0.00044
Sn8 -0.00031 0.00039 0.00108
Sn9 -0.00268 0.00434 -0.00417
Au1 -0.00023 0.00010 -0.00123
Au2 -0.00160 0.00332 -0.00040
Au3 0.00001 -0.00084 0.00044
Tl1 0.00090 -0.00130 -0.00003
Tl2 0.00051 -0.00055 -0.00100

Cl14 moved by 0.00268 -0.01476 -0.00002; energy -164297.031662
Cl1 0.00016 -0.00090 0.00157
Cl2 -0.00005 -0.00032 0.00036
Cl3 -0.00015 0.00004 -0.00064
Cl4 0.00039 -0.00006 0.00020
Cl5 -0.00091 -0.00001 0.00053
Cl6 0.00056 0.00141 -0.00103
Cl7 -0.00055 -0.00037 -0.00025
Cl8 -0.00004 -0.00025 0.00009
Cl9 0.00058 -0.00024 0.00067
Cl10 -0.00020 -0.00084 -0.00049
Cl11 0.00129 -0.01462 -0.00431
Cl12 0.00004 -0.00047 0.00008
Cl13 -0.00026 0.00057 0.00005
Cl14 -0.00112 0.05944 0.04897
Cl15 0.00535 -0.00728 -0.00859
Cl16 -0.00038 0.00018 -0.00065
Cl17 -0.00237 -0.00493 -0.00285
Cl18 0.00012 -0.00058 -0.00042
Cl19 0.00185 -0.00153 0.00004
Cl20 0.00022 0.00038 0.00009
Cl21 -0.00004 -0.00016 -0.00045
Cl22 -0.00013 0.00050 -0.00030
Cl23 0.00012 -0.00016 -0.00022
Cl24 0.00009 -0.00001 -0.00085
Cl25 -0.00016 -0.00098 -0.00033
Cl26 -0.00062 -0.00001 -0.00105
Cl27 0.00032 -0.00007 0.00045
K1 -0.00011 0.00037 0.00031
K2 -0.00221 -0.00178 0.00006
Ag1 -0.00006 0.00020 0.00035
Ag2 -0.00023 -0.00019 -0.00072
Sn1 -0.00105 0.00036 -0.00096
Sn2 -0.00080 -0.00257 0.00271
Sn3 -0.00110 0.00155 -0.00046
Sn4 0.00054 0.00399 0.00015
Sn5 -0.00393 -0.02577 -0.04063
Sn6 -0.00048 -0.00027 0.00148
Sn7 0.00037 -0.00014 -0.00016
Sn8 -0.00011 0.00088 0.00128
Sn9 0.00262 -0.00322 0.00308
Au1 0.00093 -0.00038 0.00159
Au2 0.00153 -0.00293 0.00075
Au3 0.00017 -0.00002 -0.00143
Tl1 0.00000 0.00109 0.00096
Tl2 -0.00020 0.00012 0.00099

Cl14 moved by -0.00047 -0.00432 0.01436; energy -164297.031553
Cl1 -0.00086 -0.00074 0.00030
Cl2 0.00041 -0.00127 -0.00070
Cl3 -0.00076 -0.00115 0.00099
Cl4 -0.00191 -0.00201 0.00145
Cl5 -0.00142 -0.00187 0.00507
Cl6 -0.00248 0.00069 0.00272
Cl7 -0.00155 -0.00096 -0.00055
Cl8 0.00060 0.00012 -0.00009
Cl9 0.00006 0.00025 -0.00060
Cl10 0.00035 -0.00056 0.00059
Cl11 -0.00005 0.00202 -0.00020
Cl12 0.00092 0.00010 -0.00106
Cl13 0.00061 0.00015 -0.00004
Cl14 -0.00328 -0.03226 -0.08702
Cl15 -0.00234 0.00355 -0.00032
Cl16 -0.00138 0.00154 0.00047
Cl17 0.00107 0.00271 -0.00510
Cl18 -0.00050 0.00067 0.00481
Cl19 0.00142 -0.00119 -0.00054
Cl20 0.00192 -0.00047 -0.00046
Cl21 0.00100 0.00111 0.00099
Cl22 0.00025 0.00106 -0.00074
Cl23 0.00000 0.00030 0.00050
Cl24 -0.00014 0.00053 0.00027
Cl25 0.00069 -0.00157 0.00027
Cl26 0.00107 0.00047 0.00222
Cl27 0.00226 -0.00045 0.00317
K1 -0.00061 0.00025 -0.00069
K2 -0.00340 -0.00305 0.00145
Ag1 0.00010 -0.00016 -0.00147
Ag2 -0.00014 0.00007 -0.00110
Sn1 0.00068 0.00411 0.00001
Sn2 0.00236 0.00107 -0.00082
Sn3 -0.00086 0.00071 0.00093
Sn4 -0.00193 0.00163 0.00045
Sn5 0.00979 0.02985 0.08337
Sn6 0.00322 -0.00011 -0.00259
Sn7 -0.00301 -0.00217 0.00180
Sn8 -0.00037 0.00039 0.00089
Sn9 -0.00318 0.00018 -0.00178
Au1 -0.00304 0.00270 -0.00533
Au2 0.00257 -0.00329 -0.00041
Au3 0.00022 -0.00116 0.00051
Tl1 0.00085 -0.00056 0.00061
Tl2 0.00079 -0.00123 -0.00222

Cl14 moved by 0.00047 0.00432 -0.01436; energy -164297.031554
Cl1 0.00038 0.00078 -0.00074
Cl2 -0.00047 0.00067 0.00099
Cl3 0.00019 0.00102 -0.00199
Cl4 0.00218 0.00177 -0.00175
Cl5 0.00115 0.00152 -0.00506
Cl6 0.00227 0.00043 -0.00265
Cl7 0.00137 0.00058 0.00065
Cl8 0.00014 -0.00006 0.00041
Cl9 0.00104 0.00019 0.00108
Cl10 -0.00028 0.00032 -0.00039
Cl11 -0.00030 -0.00178 0.00043
Cl12 -0.00061 -0.00019 0.00082
Cl13 -0.00099 0.00001 0.00091
Cl14 0.00259 0.02933 0.08436
Cl15 0.00280 -0.00368 0.00086
Cl16 0.00055 -0.00083 -0.00115
Cl17 -0.00077 -0.00284 0.00584
Cl18 0.00085 -0.00053 -0.00560
Cl19 -0.00046 0.00114 0.00044
Cl20 -0.00074 0.00062 0.00032
Cl21 -0.00084 -0.00119 -0.00159
Cl22 -0.00048 -0.00034 0.00038
Cl23 0.00008 -0.00005 -0.00041
Cl24 0.00020 -0.00032 -0.00152
Cl25 -0.00097 -0.00046 -0.00101
Cl26 -0.00079 -0.00137 -0.00180
Cl27 -0.00265 -0.00019 -0.00269
K1 0.00007 0.00000 0.00087
K2 0.00335 0.00336 -0.00214
Ag1 -0.00001 0.00085 0.00138
Ag2 -0.00068 -0.00028 0.00030
Sn1 0.00003 -0.00307 0.00065
Sn2 -0.00313 -0.00023 0.00090
Sn3 -0.00123 -0.00064 -0.00195
Sn4 0.00266 -0.00199 -0.00150
Sn5 -0.00926 -0.02793 -0.08127
Sn6 -0.00333 -0.00096 0.00538
Sn7 0.00244 0.00225 -0.00151
Sn8 -0.00005 0.00088 0.00149
Sn9 0.00319 0.00099 0.00073
Au1 0.00368 -0.00292 0.00567
Au2 -0.00267 0.00366 0.00081
Au3 -0.00006 0.00029 -0.00151
Tl1 0.00004 0.00035 0.00034
Tl2 -0.00047 0.00081 0.00219

Cl15 moved by 0.01500 -0.00002 -0.00002; energy -164297.031247
Cl1 -0.00172 -0.00202 -0.00041
Cl2 -0.00026 -0.00163 -0.00034
Cl3 -0.00172 -0.00210 0.00004
Cl4 -0.00083 -0.00072 -0.00001
Cl5 -0.00013 -0.00074 0.00125
Cl6 -0.00014 0.00063 0.00010
Cl7 -0.00004 -0.00011 -0.00004
Cl8 0.00077 0.00014 0.00000
Cl9 0.00105 0.00018 0.00048
Cl10 -0.00015 -0.00020 0.00038
Cl11 -0.00068 -0.00048 0.00018
Cl12 0.00068 -0.00272 0.00244
Cl13 0.00010 0.00079 0.00267
Cl14 0.00113 -0.00534 -0.00391
Cl15 -0.11491 0.06333 -0.01013
Cl16 -0.00207 0.00163 -0.00097
Cl17 0.00960 0.00189 -0.00161
Cl18 -0.00020 0.00072 0.00098
Cl19 0.00073 -0.00070 -0.00024
Cl20 0.00325 0.00016 -0.00121
Cl21 0.00133 0.00124 0.00037
Cl22 0.00695 0.00157 -0.00205
Cl23 0.00308 -0.00065 -0.00120
Cl24 0.00018 0.00025 -0.00077
Cl25 0.00108 -0.00223 -0.00019
Cl26 -0.00008 -0.00025 0.00029
Cl27 -0.00009 -0.00046 0.00049
K1 -0.00051 -0.00003 -0.00017
K2 0.00032 0.00006 -0.00057
Ag1 -0.00024 0.00045 -0.00013
Ag2 -0.00022 0.00033 -0.00014
Sn1 0.00262 0.00412 0.00114
Sn2 -0.00016 0.00038 -0.00036
Sn3 -0.00194 0.00049 -0.00068
Sn4 0.00313 0.00185 -0.00385
Sn5 0.09486 -0.05763 0.01877
Sn6 0.00398 -0.00251 0.00010
Sn7 -0.00491 -0.00299 0.00329
Sn8 -0.00182 0.00052 0.00091
Sn9 0.00139 0.00058 -0.00223
Au1 -0.00404 0.00286 -0.00555
Au2 0.00010 -0.00023 -0.00021
Au3 0.00102 -0.00161 0.00090
Tl1 -0.00083 0.00135 0.00196
Tl2 0.00035 -0.00020 0.00026

Cl15 moved by -0.01500 0.00002 0.00002; energy -164297.031265
Cl1 0.00127 0.00209 -0.00005
Cl2 0.00021 0.00103 0.00062
Cl3 0.00115 0.00196 -0.00102
Cl4 0.00111 0.00048 -0.00027
Cl5 -0.00017 0.00039 -0.00117
Cl6 -0.00015 0.00051 0.00002
Cl7 -0.00019 -0.00029 0.00011
Cl8 -0.00004 -0.00008 0.00032
Cl9 0.00003 0.00025 0.00000
Cl10 0.00024 -0.00006 -0.00019
Cl11 0.00035 0.00058 0.00001
Cl12 -0.00037 0.00269 -0.00273
Cl13 -0.00049 -0.00063 -0.00188
Cl14 -0.00130 0.00487 0.00446
Cl15 0.11045 -0.05960 0.00976
Cl16 0.00125 -0.00093 0.00028
Cl17 -0.00885 -0.00192 0.00234
Cl18 0.00054 -0.00060 -0.00177
Cl19 0.00023 0.00062 0.00013
Cl20 -0.00209 -0.00002 0.00108
Cl21 -0.00117 -0.00133 -0.00096
Cl22 -0.00745 -0.00085 0.00176
Cl23 -0.00303 0.00090 0.00130
Cl24 -0.00012 -0.00004 -0.00046
Cl25 -0.00137 0.00020 -0.00054
Cl26 0.00040 -0.00062 0.00018
Cl27 -0.00025 -0.00018 0.00005
K1 -0.00002 0.00028 0.00035
K2 -0.00032 0.00028 -0.00008
Ag1 0.00033 0.00023 0.00003
Ag2 -0.00059 -0.00055 -0.00067
Sn1 -0.00195 -0.00308 -0.00049
Sn2 -0.00059 0.00041 0.00050
Sn3 -0.00015 -0.00039 -0.00032
Sn4 -0.00247 -0.00209 0.00284
Sn5 -0.09014 0.05336 -0.01909
Sn6 -0.00408 0.00145 0.00269
Sn7 0.00435 0.00311 -0.00304
Sn8 0.00141 0.00074 0.00145
Sn9 -0.00142 0.00054 0.00124
Au1 0.00470 -0.00312 0.00582
Au2 -0.00012 0.00047 0.00060
Au3 -0.00084 0.00072 -0.00190
Tl1 0.00172 -0.00157 -0.00102
Tl2 -0.00003 -0.00023 -0.00030

Cl15 moved by -0.00268 0.01476 0.00002; energy -164297.031532
Cl1 0.00091 0.00211 -0.00016
Cl2 -0.00004 0.00311 0.00178
Cl3 0.00116 0.00204 -0.00097
Cl4 0.00111 0.00049 -0.00040
Cl5 -0.00013 0.00048 -0.00147
Cl6 -0.00011 0.00031 0.00014
Cl7 -0.00024 -0.00034 -0.00016
Cl8 0.00021 0.00013 0.00018
Cl9 0.00021 0.00043 0.00004
Cl10 -0.00029 0.00028 -0.00065
Cl11 0.00021 0.00116 0.00008
Cl12 -0.00101 0.00290 -0.00269
Cl13 0.00049 0.00009 0.00056
Cl14 -0.00651 0.00679 0.00631
Cl15 0.07895 -0.06246 0.00082
Cl16 0.00101 -0.00122 0.00077
Cl17 0.00137 -0.00473 0.00203
Cl18 0.00067 -0.00072 -0.00244
Cl19 0.00024 0.00109 0.00023
Cl20 -0.00029 0.00090 -0.00002
Cl21 -0.00134 -0.00175 -0.00122
Cl22 -0.00361 -0.00208 0.00180
Cl23 -0.00357 0.00136 0.00187
Cl24 -0.00019 -0.00006 -0.00029
Cl25 -0.00129 0.00052 -0.00043
Cl26 0.00029 -0.00060 0.00029
Cl27 -0.00024 -0.00021 0.00019
K1 -0.00001 0.00028 0.00047
K2 -0.00038 -0.00077 -0.00048
Ag1 0.00031 0.00017 -0.00011
Ag2 -0.00031 -0.00111 -0.00040
Sn1 -0.00139 -0.00446 -0.00106
Sn2 -0.00073 0.00100 0.00102
Sn3 -0.00072 -0.00149 -0.00037
Sn4 -0.00148 -0.00200 0.00185
Sn5 -0.06700 0.05008 -0.01581
Sn6 -0.00426 0.00191 0.00314
Sn7 0.00297 0.00464 -0.00339
Sn8 0.00133 0.00060 0.00104
Sn9 -0.00057 0.00095 -0.00006
Au1 0.00531 -0.00360 0.00676
Au2 0.00008 0.00064 -0.00036
Au3 -0.00029 0.00065 -0.00085
Tl1 -0.00076 0.00283 0.00275
Tl2 -0.00004 -0.00031 -0.00034

Cl15 moved by 0.00268 -0.01476 -0.00002; energy -164297.031525
Cl1 -0.00135 -0.00201 -0.00031
Cl2 -0.00001 -0.00364 -0.00145
Cl3 -0.00172 -0.00216 -0.00001
Cl4 -0.00083 -0.00074 0.00012
Cl5 -0.00017 -0.00083 0.00155
Cl6 -0.00016 0.00083 -0.00003
Cl7 0.00002 -0.00006 0.00023
Cl8 0.00053 -0.00007 0.00013
Cl9 0.00087 0.00000 0.00044
Cl10 0.00037 -0.00054 0.00084
Cl11 -0.00054 -0.00105 0.00011
Cl12 0.00127 -0.00289 0.00236
Cl13 -0.00088 0.00009 0.00029
Cl14 0.00658 -0.00735 -0.00590
Cl15 -0.08200 0.06373 -0.00093
Cl16 -0.00183 0.00191 -0.00147
Cl17 -0.00112 0.00467 -0.00124
Cl18 -0.00032 0.00084 0.00164
Cl19 0.00072 -0.00115 -0.00034
Cl20 0.00145 -0.00075 -0.00012
Cl21 0.00149 0.00166 0.00063
Cl22 0.00337 0.00276 -0.00215
Cl23 0.00357 -0.00108 -0.00174
Cl24 0.00024 0.00028 -0.00094
Cl25 0.00101 -0.00253 -0.00030
Cl26 0.00002 -0.00027 0.00019
Cl27 -0.00009 -0.00043 0.00035
K1 -0.00052 -0.00002 -0.00029
K2 0.00039 0.00110 -0.00018
Ag1 -0.00022 0.00051 0.00001
Ag2 -0.00050 0.00088 -0.00041
Sn1 0.00207 0.00547 0.00170
Sn2 -0.00003 -0.00022 -0.00089
Sn3 -0.00137 0.00158 -0.00063
Sn4 0.00215 0.00174 -0.00283
Sn5 0.07054 -0.05211 0.01507
Sn6 0.00415 -0.00296 -0.00035
Sn7 -0.00354 -0.00454 0.00367
Sn8 -0.00172 0.00068 0.00134
Sn9 0.00057 0.00017 -0.00097
Au1 -0.00465 0.00333 -0.00647
Au2 -0.00010 -0.00039 0.00076
Au3 0.00044 -0.00152 -0.00016
Tl1 0.00151 -0.00283 -0.00160
Tl2 0.00036 -0.00011 0.00031

Cl15 moved by -0.00047 -0.00432 0.01436; energy -164297.031924
Cl1 -0.00063 0.00016 -0.00065
Cl2 0.00018 -0.00182 -0.00085
Cl3 -0.00084 -0.00106 0.00032
Cl4 -0.00040 -0.00067 0.00042
Cl5 -0.00028 -0.00063 0.00142
Cl6 -0.00034 0.00097 0.00039
Cl7 -0.00025 -0.00025 0.00020
Cl8 0.00048 0.00002 0.00011
Cl9 0.00021 0.00015 -0.00028
Cl10 0.00102 -0.00087 0.00140
Cl11 -0.00021 -0.00059 0.00026
Cl12 0.00147 -0.00160 0.00054
Cl13 0.00054 0.00079 0.00166
Cl14 -0.00527 0.00565 0.00034
Cl15 -0.02354 0.01238 -0.02205
Cl16 0.00011 0.00093 0.00331
Cl17 -0.00359 0.00254 -0.00184
Cl18 0.00001 0.00022 0.00173
Cl19 0.00059 -0.00078 -0.00049
Cl20 0.00086 -0.00083 -0.00005
Cl21 0.00087 0.00091 0.00043
Cl22 0.00013 0.00176 -0.00155
Cl23 0.00005 0.00008 0.00018
Cl24 0.00004 0.00019 -0.00045
Cl25 0.00059 -0.00186 -0.00016
Cl26 0.00005 0.00004 0.00052
Cl27 0.00031 -0.00036 0.00103
K1 -0.00049 0.00013 -0.00039
K2 -0.00022 0.00000 0.00007
Ag1 -0.00006 0.00026 -0.00049
Ag2 -0.00042 0.00006 -0.00068
Sn1 0.00095 0.00278 0.00111
Sn2 0.00106 0.00017 -0.00147
Sn3 -0.00073 0.00129 0.00025
Sn4 -0.00008 0.00074 -0.00051
Sn5 0.03474 -0.02484 0.01571
Sn6 0.00084 -0.00031 -0.00128
Sn7 -0.00164 -0.00253 0.00231
Sn8 -0.00031 0.00090 0.00163
Sn9 -0.00042 0.00000 -0.00213
Au1 -0.00267 0.00179 -0.00409
Au2 -0.00038 0.00030 0.00032
Au3 -0.00043 -0.00130 -0.00014
Tl1 -0.00228 0.00542 0.00504
Tl2 0.00041 -0.00034 -0.00114

Cl15 moved by 0.00047 0.00432 -0.01436; energy -164297.031913
Cl1 0.00017 -0.00010 0.00019
Cl2 -0.00025 0.00123 0.00115
Cl3 0.00027 0.00093 -0.00132
Cl4 0.00069 0.00042 -0.00071
Cl5 -0.00002 0.00028 -0.00135
Cl6 0.00006 0.00016 -0.00028
Cl7 0.00003 -0.00015 -0.00012
Cl8 0.00026 0.00004 0.00020
Cl9 0.00089 0.00028 0.00079
Cl10 -0.00098 0.00063 -0.00125
Cl11 -0.00012 0.00073 -0.00006
Cl12 -0.00118 0.00155 -0.00080
Cl13 -0.00094 -0.00064 -0.00084
Cl14 0.00509 -0.00604 0.00034
Cl15 0.02383 -0.01259 0.02300
Cl16 -0.00090 -0.00021 -0.00384
Cl17 0.00388 -0.00264 0.00267
Cl18 0.00035 -0.00011 -0.00257
Cl19 0.00037 0.00072 0.00038
Cl20 0.00028 0.00098 -0.00008
Cl21 -0.00071 -0.00100 -0.00103
Cl22 -0.00034 -0.00105 0.00120
Cl23 0.00003 0.00017 -0.00010
Cl24 0.00002 0.00003 -0.00079
Cl25 -0.00087 -0.00016 -0.00057
Cl26 0.00027 -0.00092 -0.00005
Cl27 -0.00067 -0.00028 -0.00051
K1 -0.00004 0.00013 0.00058
K2 0.00022 0.00034 -0.00073
Ag1 0.00015 0.00043 0.00040
Ag2 -0.00039 -0.00027 -0.00012
Sn1 -0.00026 -0.00174 -0.00046
Sn2 -0.00185 0.00064 0.00161
Sn3 -0.00137 -0.00121 -0.00127
Sn4 0.00079 -0.00099 -0.00055
Sn5 -0.03457 0.02437 -0.01762
Sn6 -0.00097 -0.00074 0.00409
Sn7 0.00108 0.00262 -0.00204
Sn8 -0.00011 0.00037 0.00073
Sn9 0.00042 0.00115 0.00114
Au1 0.00338 -0.00208 0.00443
Au2 0.00039 -0.00007 0.00007
Au3 0.00062 0.00046 -0.00088
Tl1 0.00314 -0.00555 -0.00414
Tl2 -0.00010 -0.00011 0.00112

Cl16 moved by 0.01500 -0.00002 -0.00002; energy -164297.031697
Cl1 -0.00205 -0.00168 -0.00058
Cl2 -0.00032 -0.00294 -0.00062
Cl3 -0.00136 -0.00270 0.00118
Cl4 -0.00391 0.00101 -0.00010
Cl5 0.00097 -0.00284 0.00409
Cl6 -0.00053 -0.00077 0.00007
Cl7 0.00001 -0.00012 0.00035
Cl8 0.00052 0.00000 0.00009
Cl9 0.00088 0.00017 0.00040
Cl10 -0.00043 0.00037 -0.00115
Cl11 -0.00021 0.00045 -0.00060
Cl12 -0.00038 0.00004 0.00089
Cl13 -0.00018 0.00004 0.00043
Cl14 -0.00061 -0.00030 -0.00075
Cl15 -0.00142 0.00108 0.00111
Cl16 -0.05372 0.04885 -0.02222
Cl17 0.00018 0.00053 0.00018
Cl18 0.00123 -0.00074 0.00155
Cl19 0.00091 -0.00086 -0.00068
Cl20 0.00203 -0.00020 -0.00006
Cl21 0.00383 0.00157 0.00093
Cl22 0.00105 0.00220 -0.00062
Cl23 0.00112 -0.00007 -0.00028
Cl24 0.00156 0.00120 0.00022
Cl25 0.00073 -0.00175 -0.00029
Cl26 0.00032 -0.00081 0.00011
Cl27 -0.00002 -0.00042 0.00042
K1 -0.00109 -0.00018 0.00000
K2 -0.00008 0.00038 -0.00028
Ag1 -0.00003 0.00052 -0.00024
Ag2 -0.00043 0.00017 -0.00032
Sn1 0.00264 0.00386 -0.00134
Sn2 0.00024 0.00128 -0.00212
Sn3 -0.00148 0.00058 -0.00059
Sn4 0.00227 -0.00085 -0.00002
Sn5 0.00332 -0.00260 0.00036
Sn6 0.04921 -0.04710 0.01130
Sn7 -0.00415 -0.00264 -0.00201
Sn8 -0.00156 0.00060 0.00140
Sn9 -0.00014 0.00104 -0.00053
Au1 -0.00047 0.00160 0.00582
Au2 0.00009 0.00005 0.00015
Au3 0.00027 -0.00051 -0.00036
Tl1 0.00018 0.00045 0.00021
Tl2 0.00103 0.00204 0.00449

Cl16 moved by -0.01500 0.00002 0.00002; energy -164297.031715
Cl1 0.00160 0.00177 0.00013
Cl2 0.00027 0.00233 0.00092
Cl3 0.00080 0.00255 -0.00216
Cl4 0.00415 -0.00121 -0.00019
Cl5 -0.00127 0.00248 -0.00400
Cl6 0.00025 0.00189 0.00004
Cl7 -0.00023 -0.00027 -0.00028
Cl8 0.00021 0.00006 0.00022
Cl9 0.00021 0.00026 0.00009
Cl10 0.00051 -0.00064 0.00135
Cl11 -0.00011 -0.00032 0.00077
Cl12 0.00072 -0.00013 -0.00116
Cl13 -0.00021 0.00013 0.00039
Cl14 0.00043 -0.00006 0.00138
Cl15 0.00189 -0.00121 -0.00051
Cl16 0.05167 -0.04579 0.02078
Cl17 0.00013 -0.00059 0.00061
Cl18 -0.00087 0.00084 -0.00232
Cl19 0.00004 0.00079 0.00057
Cl20 -0.00087 0.00035 -0.00007
Cl21 -0.00379 -0.00169 -0.00153
Cl22 -0.00129 -0.00149 0.00027
Cl23 -0.00107 0.00032 0.00038
Cl24 -0.00146 -0.00095 -0.00142
Cl25 -0.00101 -0.00028 -0.00044
Cl26 0.00001 -0.00007 0.00036
Cl27 -0.00032 -0.00022 0.00012
K1 0.00057 0.00043 0.00018
K2 0.00008 -0.00004 -0.00038
Ag1 0.00012 0.00016 0.00014
Ag2 -0.00039 -0.00039 -0.00050
Sn1 -0.00195 -0.00280 0.00198
Sn2 -0.00100 -0.00047 0.00225
Sn3 -0.00061 -0.00049 -0.00041
Sn4 -0.00159 0.00058 -0.00100
Sn5 -0.00339 0.00215 -0.00192
Sn6 -0.04799 0.04371 -0.00778
Sn7 0.00359 0.00274 0.00232
Sn8 0.00117 0.00068 0.00096
Sn9 0.00012 0.00010 -0.00046
Au1 0.00117 -0.00190 -0.00550
Au2 -0.00011 0.00019 0.00026
Au3 -0.00011 -0.00038 -0.00063
Tl1 0.00070 -0.00064 0.00072
Tl2 -0.00077 -0.00249 -0.00455

Cl16 moved by -0.00268 0.01476 0.00002; energy -164297.031493
Cl1 0.00128 0.00221 0.00023
Cl2 0.00022 0.00318 0.00083
Cl3 0.00056 0.00495 -0.00256
Cl4 0.00120 0.00757 -0.00304
Cl5 -0.00160 0.00330 -0.00500
Cl6 0.00053 0.00351 0.00039
Cl7 -0.00022 -0.00017 -0.00035
Cl8 0.00014 0.00000 0.00034
Cl9 0.00021 0.00044 -0.00016
Cl10 0.00034 -0.00067 0.00032
Cl11 -0.00052 -0.00162 0.00201
Cl12 0.00072 -0.00025 -0.00151
Cl13 -0.00013 0.00029 0.00040
Cl14 0.00053 0.00011 0.00183
Cl15 0.00178 -0.00160 0.00040
Cl16 0.05367 -0.07246 0.01932
Cl17 -0.00007 -0.00101 0.00081
Cl18 -0.00052 -0.00100 -0.00306
Cl19 0.00002 0.00114 0.00075
Cl20 -0.00101 0.00052 0.00009
Cl21 -0.00143 -0.00164 -0.00159
Cl22 -0.00175 -0.00250 0.00056
Cl23 -0.00054 0.00084 0.00068
Cl24 0.00158 0.00038 -0.00059
Cl25 -0.00116 0.00023 -0.00052
Cl26 -0.00070 0.00080 0.00069
Cl27 -0.00027 0.00004 -0.00010
K1 0.00047 0.00080 0.00041
K2 0.00017 -0.00017 -0.00057
Ag1 -0.00002 -0.00069 0.00011
Ag2 -0.00089 -0.00160 -0.00096
Sn1 -0.00182 -0.00483 0.00241
Sn2 -0.00074 -0.00157 0.00301
Sn3 -0.00057 -0.00063 -0.00042
Sn4 -0.00124 0.00169 -0.00006
Sn5 -0.00304 0.00311 -0.00283
Sn6 -0.04964 0.05734 -0.00862
Sn7 0.00316 0.00349 0.00195
Sn8 -0.00055 -0.00035 0.00201
Sn9 0.00008 -0.00105 -0.00020
Au1 0.00125 -0.00258 -0.00642
Au2 -0.00012 0.00022 0.00026
Au3 -0.00007 -0.00035 -0.00064
Tl1 0.00062 -0.00034 0.00083
Tl2 0.00012 0.00093 -0.00143

Cl16 moved by 0.00268 -0.01476 -0.00002; energy -164297.031460
Cl1 -0.00172 -0.00212 -0.00068
Cl2 -0.00027 -0.00376 -0.00054
Cl3 -0.00113 -0.00496 0.00156
Cl4 -0.00090 -0.00808 0.00286
Cl5 0.00130 -0.00366 0.00509
Cl6 -0.00081 -0.00236 -0.00027
Cl7 0.00000 -0.00023 0.00043
Cl8 0.00060 0.00006 -0.00003
Cl9 0.00088 -0.00001 0.00064
Cl10 -0.00027 0.00042 -0.00015
Cl11 0.00018 0.00172 -0.00180
Cl12 -0.00038 0.00016 0.00124
Cl13 -0.00026 -0.00012 0.00043
Cl14 -0.00070 -0.00045 -0.00118
Cl15 -0.00133 0.00148 0.00023
Cl16 -0.05806 0.07671 -0.02161
Cl17 0.00038 0.00094 -0.00003
Cl18 0.00087 0.00114 0.00228
Cl19 0.00093 -0.00120 -0.00085
Cl20 0.00219 -0.00036 -0.00022
Cl21 0.00162 0.00156 0.00101
Cl22 0.00152 0.00320 -0.00091
Cl23 0.00059 -0.00059 -0.00058
Cl24 -0.00152 -0.00018 -0.00065
Cl25 0.00088 -0.00226 -0.00021
Cl26 0.00102 -0.00167 -0.00022
Cl27 -0.00007 -0.00068 0.00064
K1 -0.00100 -0.00055 -0.00023
K2 -0.00017 0.00052 -0.00009
Ag1 0.00010 0.00138 -0.00021
Ag2 0.00008 0.00138 0.00015
Sn1 0.00248 0.00586 -0.00172
Sn2 -0.00002 0.00236 -0.00289
Sn3 -0.00152 0.00072 -0.00058
Sn4 0.00194 -0.00193 -0.00094
Sn5 0.00301 -0.00358 0.00124
Sn6 0.05308 -0.06193 0.01283
Sn7 -0.00373 -0.00341 -0.00169
Sn8 0.00015 0.00163 0.00035
Sn9 -0.00009 0.00218 -0.00080
Au1 -0.00055 0.00227 0.00675
Au2 0.00010 0.00002 0.00016
Au3 0.00023 -0.00054 -0.00036
Tl1 0.00021 0.00021 0.00006
Tl2 0.00019 -0.00128 0.00150

Cl16 moved by -0.00047 -0.00432 0.01436; energy -164297.031782
Cl1 -0.00083 -0.00131 -0.00039
Cl2 -0.00037 -0.00164 0.00027
Cl3 -0.00024 -0.00121 -0.00106
Cl4 0.00041 -0.00506 0.00054
Cl5 0.00019 -0.00108 0.00127
Cl6 0.00035 0.00156 0.00055
Cl7 0.00005 -0.00005 0.00030
Cl8 0.00038 -0.00003 0.00047
Cl9 0.00102 0.00010 0.00083
Cl10 -0.00020 -0.00046 0.00139
Cl11 -0.00042 -0.00068 0.00092
Cl12 -0.00059 -0.00017 0.00143
Cl13 -0.00030 0.00005 0.00075
Cl14 -0.00023 0.00005 0.00087
Cl15 -0.00068 0.00125 0.00398
Cl16 -0.03335 0.03474 -0.03477
Cl17 0.00006 -0.00021 0.00081
Cl18 0.00543 -0.00379 0.00306
Cl19 0.00071 -0.00049 -0.00018
Cl20 0.00090 0.00018 -0.00009
Cl21 0.00055 0.00031 -0.00044
Cl22 0.00056 0.00150 -0.00041
Cl23 0.00041 -0.00041 -0.00070
Cl24 0.00040 0.00033 -0.00147
Cl25 0.00003 -0.00141 -0.00063
Cl26 -0.00041 -0.00011 0.00040
Cl27 -0.00018 -0.00036 0.00022
K1 -0.00078 -0.00011 0.00032
K2 -0.00001 0.00020 -0.00070
Ag1 -0.00022 0.00057 0.00045
Ag2 -0.00012 0.00045 0.00027
Sn1 0.00111 0.00249 0.00025
Sn2 -0.00005 0.00028 -0.00090
Sn3 -0.00133 0.00042 -0.00167
Sn4 0.00116 0.00056 -0.00204
Sn5 0.00329 -0.00325 -0.00333
Sn6 0.02416 -0.02884 0.01663
Sn7 -0.00214 -0.00133 -0.00042
Sn8 0.00009 0.00123 0.00184
Sn9 0.00030 0.00050 -0.00109
Au1 -0.00159 0.00224 0.00341
Au2 0.00009 0.00029 -0.00003
Au3 0.00003 -0.00028 -0.00083
Tl1 0.00128 -0.00063 0.00193
Tl2 0.00109 0.00363 0.00802

Cl16 moved by 0.00047 0.00432 -0.01436; energy -164297.031796
Cl1 0.00040 0.00141 -0.00006
Cl2 0.00032 0.00110 0.00003
Cl3 -0.00033 0.00108 0.00007
Cl4 -0.00012 0.00472 -0.00083
Cl5 -0.00050 0.00076 -0.00123
Cl6 -0.00062 -0.00041 -0.00044
Cl7 -0.00027 -0.00035 -0.00023
Cl8 0.00036 0.00009 -0.00016
Cl9 0.00006 0.00033 -0.00034
Cl10 0.00026 0.00019 -0.00117
Cl11 0.00009 0.00079 -0.00073
Cl12 0.00093 0.00008 -0.00169
Cl13 -0.00009 0.00013 0.00007
Cl14 0.00006 -0.00041 -0.00023
Cl15 0.00113 -0.00142 -0.00354
Cl16 0.03173 -0.03342 0.03391
Cl17 0.00025 0.00014 -0.00002
Cl18 -0.00492 0.00383 -0.00365
Cl19 0.00024 0.00044 0.00008
Cl20 0.00025 -0.00002 -0.00004
Cl21 -0.00038 -0.00039 -0.00015
Cl22 -0.00081 -0.00082 0.00007
Cl23 -0.00036 0.00067 0.00082
Cl24 -0.00035 -0.00012 0.00024
Cl25 -0.00031 -0.00061 -0.00010
Cl26 0.00072 -0.00077 0.00007
Cl27 -0.00017 -0.00028 0.00032
K1 0.00025 0.00037 -0.00012
K2 0.00002 0.00015 0.00004
Ag1 0.00030 0.00011 -0.00054
Ag2 -0.00069 -0.00067 -0.00108
Sn1 -0.00044 -0.00148 0.00039
Sn2 -0.00073 0.00051 0.00106
Sn3 -0.00076 -0.00033 0.00067
Sn4 -0.00047 -0.00082 0.00104
Sn5 -0.00341 0.00287 0.00179
Sn6 -0.02349 0.02699 -0.01388
Sn7 0.00159 0.00143 0.00070
Sn8 -0.00050 0.00004 0.00051
Sn9 -0.00031 0.00064 0.00011
Au1 0.00227 -0.00252 -0.00316
Au2 -0.00011 -0.00005 0.00044
Au3 0.00013 -0.00060 -0.00017
Tl1 -0.00047 0.00050 -0.00106
Tl2 -0.00075 -0.00384 -0.00780

Cl17 moved by 0.01500 -0.00002 -0.00002; energy -164297.031513
Cl1 -0.00019 0.00069 -0.00046
Cl2 0.00002 -0.00031 0.00024
Cl3 -0.00009 0.00042 -0.00081
Cl4 0.00046 0.00011 -0.00022
Cl5 -0.00032 0.00018 -0.00084
Cl6 -0.00017 0.00041 -0.00014
Cl7 0.00173 0.00040 -0.00497
Cl8 0.00060 0.00020 -0.00029
Cl9 0.00104 0.00043 0.00046
Cl10 0.00052 -0.00011 0.00018
Cl11 0.00002 -0.00018 -0.00028
Cl12 0.00028 0.00003 -0.00008
Cl13 0.00002 0.00012 0.00049
Cl14 0.00159 0.00269 0.00220
Cl15 0.00924 0.00284 -0.00238
Cl16 -0.00038 0.00013 -0.00050
Cl17 -0.07854 -0.03338 0.00239
Cl18 0.00000 -0.00026 -0.00056
Cl19 0.00026 0.00116 0.00031
Cl20 0.00066 -0.00003 0.00004
Cl21 -0.00002 -0.00035 -0.00026
Cl22 0.01205 -0.00102 0.00460
Cl23 0.00105 0.00062 0.00038
Cl24 -0.00030 -0.00011 0.00025
Cl25 -0.00092 0.00030 -0.00024
Cl26 0.00026 -0.00052 0.00035
Cl27 -0.00010 -0.00035 0.00023
K1 -0.00028 -0.00001 0.00040
K2 -0.00053 -0.00024 -0.00044
Ag1 0.00002 0.00027 0.00002
Ag2 -0.00066 -0.00033 -0.00029
Sn1 0.00087 -0.00069 0.00007
Sn2 0.00077 0.00118 0.00440
Sn3 -0.00106 -0.00113 0.00126
Sn4 0.00185 -0.00175 0.00170
Sn5 0.04099 0.04167 -0.02107
Sn6 -0.00071 -0.00033 0.00214
Sn7 0.00064 0.00203 -0.00172
Sn8 -0.00046 -0.00059 -0.00088
Sn9 -0.00055 0.00083 -0.00102
Au1 0.00142 -0.00177 0.00299
Au2 0.00143 0.00118 0.00202
Au3 0.00769 -0.01463 0.00942
Tl1 -0.00045 0.00018 0.00081
Tl2 0.00028 -0.00001 0.00009

Cl17 moved by -0.01500 0.00002 0.00002; energy -164297.031504
Cl1 -0.00026 -0.00062 0.00000
Cl2 -0.00009 -0.00027 0.00006
Cl3 -0.00048 -0.00055 -0.00018
Cl4 -0.00018 -0.00035 -0.00007
Cl5 0.00000 -0.00054 0.00094
Cl6 -0.00011 0.00073 0.00025
Cl7 -0.00191 -0.00078 0.00491
Cl8 0.00012 -0.00015 0.00061
Cl9 0.00003 0.00003 0.00002
Cl10 -0.00046 -0.00014 0.00000
Cl11 -0.00033 0.00026 0.00048
Cl12 0.00005 -0.00013 -0.00016
Cl13 -0.00040 0.00006 0.00033
Cl14 -0.00178 -0.00313 -0.00159
Cl15 -0.00922 -0.00306 0.00305
Cl16 -0.00043 0.00057 -0.00017
Cl17 0.07975 0.03522 -0.00228
Cl18 0.00035 0.00038 -0.00024
Cl19 0.00069 -0.00125 -0.00044
Cl20 0.00051 0.00018 -0.00017
Cl21 0.00018 0.00027 -0.00033
Cl22 -0.01181 0.00169 -0.00475
Cl23 -0.00098 -0.00036 -0.00027
Cl24 0.00036 0.00032 -0.00147
Cl25 0.00063 -0.00232 -0.00050
Cl26 0.00006 -0.00036 0.00012
Cl27 -0.00023 -0.00029 0.00031
K1 -0.00025 0.00026 -0.00021
K2 0.00053 0.00059 -0.00021
Ag1 0.00007 0.00041 -0.00012
Ag2 -0.00016 0.00011 -0.00053
Sn1 -0.00017 0.00173 0.00058
Sn2 -0.00149 -0.00036 -0.00423
Sn3 -0.00099 0.00118 -0.00223
Sn4 -0.00125 0.00147 -0.00275
Sn5 -0.04213 -0.04410 0.02041
Sn6 0.00060 -0.00073 0.00064
Sn7 -0.00119 -0.00192 0.00199
Sn8 0.00004 0.00183 0.00321
Sn9 0.00053 0.00030 0.00004
Au1 -0.00075 0.00151 -0.00268
Au2 -0.00145 -0.00094 -0.00164
Au3 -0.00738 0.01409 -0.01070
Tl1 0.00134 -0.00042 0.00012
Tl2 0.00004 -0.00042 -0.00012

Cl17 moved by -0.00268 0.01476 0.00002; energy -164297.031646
Cl1 0.00024 0.00138 -0.00029
Cl2 -0.00111 0.00302 0.00252
Cl3 0.00038 0.00137 -0.00196
Cl4 0.00108 0.00066 -0.00063
Cl5 0.00021 0.00042 -0.00195
Cl6 0.00040 -0.00052 -0.00014
Cl7 0.00049 -0.00064 -0.00119
Cl8 0.00348 0.00160 -0.00194
Cl9 0.00150 -0.00028 0.00170
Cl10 -0.00022 -0.00026 -0.00008
Cl11 -0.00287 0.00412 -0.00010
Cl12 -0.00002 -0.00026 0.00022
Cl13 -0.00030 -0.00014 0.00081
Cl14 0.00465 0.00511 0.00474
Cl15 0.00047 -0.00493 0.00216
Cl16 0.00013 -0.00048 -0.00074
Cl17 -0.01832 -0.06502 0.03526
Cl18 0.00057 -0.00100 -0.00468
Cl19 -0.00007 0.00465 0.00252
Cl20 0.00009 0.00022 0.00014
Cl21 -0.00033 -0.00066 -0.00096
Cl22 -0.00356 -0.00143 -0.00051
Cl23 0.00102 0.00066 0.00039
Cl24 -0.00023 -0.00006 -0.00019
Cl25 -0.00142 0.00045 -0.00052
Cl26 0.00037 -0.00065 0.00022
Cl27 -0.00038 -0.00025 -0.00022
K1 -0.00022 0.00029 0.00087
K2 -0.00087 -0.00072 -0.00109
Ag1 0.00009 0.00027 0.00028
Ag2 -0.00076 -0.00043 -0.00006
Sn1 0.00123 -0.00228 -0.00035
Sn2 -0.00028 0.00106 -0.00038
Sn3 -0.00360 0.00323 -0.00550
Sn4 0.00591 0.00176 -0.00118
Sn5 0.02559 0.04042 -0.02149
Sn6 -0.00136 -0.00013 0.00442
Sn7 0.00162 0.00150 -0.00059
Sn8 -0.00036 -0.00003 -0.00025
Sn9 0.00058 0.00162 -0.00029
Au1 0.00206 0.00066 0.00002
Au2 -0.00189 -0.00190 -0.00204
Au3 -0.01424 0.00765 -0.00861
Tl1 0.00013 0.00028 0.00044
Tl2 0.00011 -0.00031 0.00125

Cl17 moved by 0.00268 -0.01476 -0.00002; energy -164297.031648
Cl1 -0.00070 -0.00132 -0.00017
Cl2 0.00102 -0.00356 -0.00219
Cl3 -0.00096 -0.00151 0.00097
Cl4 -0.00081 -0.00091 0.00035
Cl5 -0.00051 -0.00078 0.00203
Cl6 -0.00067 0.00166 0.00026
Cl7 -0.00071 0.00022 0.00128
Cl8 -0.00269 -0.00152 0.00221
Cl9 -0.00040 0.00071 -0.00119
Cl10 0.00029 0.00000 0.00027
Cl11 0.00253 -0.00398 0.00031
Cl12 0.00035 0.00016 -0.00046
Cl13 -0.00009 0.00031 0.00002
Cl14 -0.00495 -0.00557 -0.00413
Cl15 0.00004 0.00485 -0.00162
Cl16 -0.00096 0.00119 0.00006
Cl17 0.02099 0.06542 -0.03437
Cl18 -0.00022 0.00112 0.00391
Cl19 0.00102 -0.00463 -0.00259
Cl20 0.00108 -0.00005 -0.00028
Cl21 0.00049 0.00058 0.00036
Cl22 0.00328 0.00218 0.00012
Cl23 -0.00095 -0.00040 -0.00029
Cl24 0.00029 0.00028 -0.00104
Cl25 0.00114 -0.00249 -0.00022
Cl26 -0.00005 -0.00022 0.00026
Cl27 0.00004 -0.00039 0.00076
K1 -0.00031 -0.00003 -0.00069
K2 0.00087 0.00107 0.00043
Ag1 -0.00001 0.00042 -0.00037
Ag2 -0.00006 0.00022 -0.00075
Sn1 -0.00054 0.00333 0.00098
Sn2 -0.00048 -0.00027 0.00048
Sn3 0.00154 -0.00295 0.00447
Sn4 -0.00524 -0.00199 0.00010
Sn5 -0.02726 -0.04222 0.02082
Sn6 0.00126 -0.00092 -0.00165
Sn7 -0.00218 -0.00146 0.00091
Sn8 -0.00006 0.00131 0.00263
Sn9 -0.00058 -0.00049 -0.00070
Au1 -0.00141 -0.00098 0.00037
Au2 0.00187 0.00212 0.00247
Au3 0.01375 -0.00788 0.00667
Tl1 0.00077 -0.00047 0.00051
Tl2 0.00020 -0.00013 -0.00128

Cl17 moved by -0.00047 -0.00432 0.01436; energy -164297.031642
Cl1 -0.00120 -0.00128 -0.00045
Cl2 0.00057 -0.00200 -0.00129
Cl3 -0.00124 -0.00198 0.00173
Cl4 -0.00065 -0.00085 0.00057
Cl5 -0.00176 -0.00104 0.00411
Cl6 -0.00111 0.00239 0.00042
Cl7 -0.00363 -0.00146 0.00474
Cl8 -0.00173 -0.00097 0.00142
Cl9 -0.00048 0.00058 -0.00133
Cl10 0.00047 -0.00008 0.00049
Cl11 0.00293 -0.00484 0.00066
Cl12 0.00072 0.00018 -0.00084
Cl13 0.00041 0.00053 -0.00029
Cl14 0.00143 0.00182 -0.00538
Cl15 -0.00248 0.00238 -0.00200
Cl16 -0.00077 0.00099 0.00031
Cl17 0.01571 0.05635 -0.04687
Cl18 -0.00016 0.00068 0.00377
Cl19 0.00086 -0.00363 -0.00220
Cl20 0.00113 -0.00007 -0.00027
Cl21 0.00059 0.00055 0.00064
Cl22 0.00379 0.00140 -0.00048
Cl23 0.00069 0.00049 0.00055
Cl24 -0.00026 0.00006 0.00046
Cl25 0.00082 -0.00112 0.00042
Cl26 0.00003 0.00015 0.00063
Cl27 0.00030 -0.00036 0.00127
K1 -0.00038 0.00039 -0.00090
K2 0.00030 0.00068 0.00077
Ag1 0.00021 0.00001 -0.00101
Ag2 -0.00011 -0.00010 -0.00095
Sn1 0.00014 0.00245 0.00018
Sn2 0.00089 0.00065 -0.00019
Sn3 0.00224 -0.00169 0.00440
Sn4 -0.00556 -0.00253 0.00001
Sn5 -0.02647 -0.03682 0.02742
Sn6 0.00107 -0.00037 -0.00289
Sn7 -0.00231 -0.00120 0.00079
Sn8 -0.00021 0.00089 0.00185
Sn9 -0.00118 -0.00078 -0.00172
Au1 -0.00130 -0.00195 0.00089
Au2 0.00304 0.00283 0.00411
Au3 0.01331 -0.01075 0.00790
Tl1 0.00099 -0.00045 0.00059
Tl2 0.00036 -0.00015 -0.00203

Cl17 moved by 0.00047 0.00432 -0.01436; energy -164297.031627
Cl1 0.00073 0.00134 -0.00001
Cl2 -0.00063 0.00137 0.00156
Cl3 0.00065 0.00183 -0.00271
Cl4 0.00093 0.00061 -0.00086
Cl5 0.00149 0.00070 -0.00410
Cl6 0.00085 -0.00128 -0.00031
Cl7 0.00356 0.00110 -0.00483
Cl8 0.00248 0.00103 -0.00112
Cl9 0.00157 -0.00016 0.00183
Cl10 -0.00041 -0.00018 -0.00031
Cl11 -0.00329 0.00504 -0.00047
Cl12 -0.00040 -0.00028 0.00060
Cl13 -0.00080 -0.00037 0.00113
Cl14 -0.00156 -0.00212 0.00600
Cl15 0.00297 -0.00249 0.00254
Cl16 -0.00004 -0.00028 -0.00099
Cl17 -0.01347 -0.05625 0.04849
Cl18 0.00051 -0.00055 -0.00454
Cl19 0.00008 0.00361 0.00212
Cl20 0.00003 0.00024 0.00013
Cl21 -0.00043 -0.00063 -0.00124
Cl22 -0.00406 -0.00066 0.00007
Cl23 -0.00063 -0.00024 -0.00046
Cl24 0.00033 0.00015 -0.00171
Cl25 -0.00109 -0.00092 -0.00115
Cl26 0.00029 -0.00103 -0.00015
Cl27 -0.00064 -0.00028 -0.00074
K1 -0.00015 -0.00014 0.00109
K2 -0.00030 -0.00034 -0.00143
Ag1 -0.00013 0.00068 0.00092
Ag2 -0.00070 -0.00011 0.00014
Sn1 0.00056 -0.00139 0.00047
Sn2 -0.00166 0.00010 0.00024
Sn3 -0.00434 0.00189 -0.00540
Sn4 0.00620 0.00233 -0.00107
Sn5 0.02510 0.03497 -0.02864
Sn6 -0.00118 -0.00070 0.00566
Sn7 0.00177 0.00122 -0.00045
Sn8 -0.00019 0.00043 0.00057
Sn9 0.00117 0.00193 0.00072
Au1 0.00197 0.00159 -0.00048
Au2 -0.00311 -0.00266 -0.00376
Au3 -0.01389 0.01092 -0.00974
Tl1 -0.00009 0.00025 0.00036
Tl2 -0.00005 -0.00028 0.00201

Cl18 moved by 0.01500 -0.00002 -0.00002; energy -164297.031883
Cl1 -0.00068 -0.00015 -0.00005
Cl2 -0.00023 -0.00061 0.00016
Cl3 -0.00092 -0.00112 0.00089
Cl4 0.00217 0.00421 0.00515
Cl5 0.00201 -0.00629 -0.00113
Cl6 -0.00035 -0.00046 -0.00001
Cl7 -0.00023 -0.00102 0.00059
Cl8 0.00053 0.00032 0.00111
Cl9 0.00064 0.00027 0.00015
Cl10 0.00421 0.00004 -0.00116
Cl11 -0.00025 0.00013 -0.00016
Cl12 0.00067 -0.00006 -0.00044
Cl13 -0.00003 0.00004 0.00029
Cl14 -0.00037 -0.00016 -0.00038
Cl15 -0.00014 0.00037 0.00023
Cl16 0.00064 -0.00015 0.00491
Cl17 -0.00002 0.00033 0.00015
Cl18 -0.02943 -0.00123 -0.00682
Cl19 0.00041 -0.00001 0.00000
Cl20 0.00100 -0.00011 0.00003
Cl21 0.00029 -0.00007 -0.00065
Cl22 0.00000 0.00043 -0.00022
Cl23 0.00071 0.00041 0.00014
Cl24 0.00160 0.00479 -0.00401
Cl25 -0.00014 -0.00083 -0.00085
Cl26 0.00084 -0.00101 -0.00013
Cl27 0.00020 -0.00031 0.00024
K1 0.00523 0.00027 -0.00021
K2 -0.00021 0.00021 -0.00033
Ag1 -0.00026 0.00028 -0.00033
Ag2 -0.00111 -0.00057 -0.00097
Sn1 0.00157 0.00113 -0.00017
Sn2 0.00034 0.00329 -0.00206
Sn3 -0.00055 0.00027 -0.00110
Sn4 0.00084 -0.00061 0.00101
Sn5 0.00046 -0.00073 -0.00078
Sn6 0.00942 -0.00147 0.00434
Sn7 -0.00089 0.00011 0.00047
Sn8 -0.00095 0.00046 0.00236
Sn9 -0.00065 0.00089 -0.00036
Au1 -0.00016 0.00023 0.00094
Au2 0.00085 0.00081 -0.00017
Au3 0.00027 -0.00032 -0.00158
Tl1 0.00010 0.00010 0.00021
Tl2 0.00258 -0.00209 0.00070

Cl18 moved by -0.01500 0.00002 0.00002; energy -164297.031879
Cl1 0.00023 0.00022 -0.00040
Cl2 0.00016 0.00004 0.00015
Cl3 0.00035 0.00099 -0.00190
Cl4 -0.00193 -0.00454 -0.00550
Cl5 -0.00229 0.00582 0.00118
Cl6 0.00007 0.00160 0.00012
Cl7 0.00002 0.00060 -0.00050
Cl8 0.00021 -0.00024 -0.00077
Cl9 0.00046 0.00016 0.00035
Cl10 -0.00431 -0.00030 0.00139
Cl11 -0.00009 -0.00002 0.00036
Cl12 -0.00035 -0.00003 0.00021
Cl13 -0.00036 0.00013 0.00053
Cl14 0.00021 -0.00018 0.00106
Cl15 0.00061 -0.00051 0.00036
Cl16 -0.00147 0.00089 -0.00566
Cl17 0.00033 -0.00043 0.00065
Cl18 0.02938 0.00119 0.00584
Cl19 0.00054 -0.00003 -0.00009
Cl20 0.00015 0.00027 -0.00017
Cl21 -0.00014 -0.00003 0.00004
Cl22 -0.00024 0.00028 -0.00013
Cl23 -0.00064 -0.00015 -0.00004
Cl24 -0.00155 -0.00452 0.00273
Cl25 -0.00015 -0.00120 0.00010
Cl26 -0.00053 0.00014 0.00060
Cl27 -0.00054 -0.00033 0.00029
K1 -0.00526 0.00002 0.00039
K2 0.00021 0.00013 -0.00034
Ag1 0.00034 0.00040 0.00024
Ag2 0.00029 0.00035 0.00016
Sn1 -0.00089 -0.00012 0.00085
Sn2 -0.00109 -0.00245 0.00217
Sn3 -0.00154 -0.00019 0.00006
Sn4 -0.00016 0.00035 -0.00204
Sn5 -0.00054 0.00034 -0.00078
Sn6 -0.00942 0.00053 -0.00122
Sn7 0.00036 0.00000 -0.00016
Sn8 0.00052 0.00081 0.00002
Sn9 0.00064 0.00024 -0.00064
Au1 0.00084 -0.00053 -0.00071
Au2 -0.00086 -0.00058 0.00059
Au3 -0.00011 -0.00056 0.00056
Tl1 0.00079 -0.00031 0.00073
Tl2 -0.00228 0.00175 -0.00074

Cl18 moved by -0.00268 0.01476 0.00002; energy -164297.031809
Cl1 -0.00010 0.00049 -0.00028
Cl2 -0.00015 0.00057 0.00044
Cl3 0.00054 0.00228 -0.00339
Cl4 0.00321 0.00305 0.00368
Cl5 -0.00490 0.00790 0.00170
Cl6 -0.00071 0.00337 0.00061
Cl7 -0.00055 -0.00056 -0.00020
Cl8 0.00064 0.00034 0.00108
Cl9 0.00070 0.00041 0.00019
Cl10 -0.00103 -0.00082 0.00088
Cl11 -0.00040 -0.00043 0.00072
Cl12 -0.00003 -0.00021 0.00009
Cl13 -0.00032 0.00033 0.00061
Cl14 0.00040 0.00054 0.00133
Cl15 0.00095 -0.00081 0.00030
Cl16 -0.00138 -0.00078 -0.00559
Cl17 -0.00013 -0.00123 0.00074
Cl18 0.00417 -0.03896 -0.01610
Cl19 0.00021 0.00070 0.00043
Cl20 0.00044 0.00007 0.00007
Cl21 -0.00018 -0.00048 -0.00075
Cl22 -0.00034 -0.00020 -0.00009
Cl23 0.00050 0.00053 -0.00001
Cl24 0.00428 0.00623 -0.00614
Cl25 -0.00060 -0.00003 -0.00045
Cl26 -0.00132 0.00123 0.00111
Cl27 -0.00034 -0.00002 -0.00002
K1 -0.00146 0.00087 0.00030
K2 -0.00010 -0.00006 -0.00069
Ag1 0.00049 -0.00119 -0.00025
Ag2 -0.00084 -0.00077 -0.00082
Sn1 -0.00056 -0.00181 0.00174
Sn2 0.00030 -0.00029 0.00139
Sn3 -0.00073 -0.00030 -0.00147
Sn4 0.00155 0.00166 -0.00272
Sn5 -0.00066 0.00136 -0.00085
Sn6 -0.00193 0.01449 0.02378
Sn7 0.00112 0.00131 0.00064
Sn8 -0.00077 -0.00014 0.00344
Sn9 -0.00004 -0.00160 -0.00087
Au1 0.00102 -0.00152 -0.00243
Au2 0.00122 0.00185 -0.00098
Au3 -0.00025 -0.00020 -0.00160
Tl1 0.00063 -0.00011 0.00098
Tl2 -0.00252 0.00297 -0.00052

Cl18 moved by 0.00268 -0.01476 -0.00002; energy -164297.031808
Cl1 -0.00034 -0.00042 -0.00018
Cl2 0.00009 -0.00114 -0.00014
Cl3 -0.00109 -0.00237 0.00233
Cl4 -0.00299 -0.00332 -0.00405
Cl5 0.00481 -0.00853 -0.00171
Cl6 0.00046 -0.00225 -0.00049
Cl7 0.00033 0.00017 0.00028
Cl8 0.00011 -0.00027 -0.00075
Cl9 0.00040 0.00002 0.00030
Cl10 0.00110 0.00054 -0.00069
Cl11 0.00005 0.00054 -0.00052
Cl12 0.00035 0.00011 -0.00033
Cl13 -0.00007 -0.00015 0.00022
Cl14 -0.00057 -0.00090 -0.00064
Cl15 -0.00048 0.00067 0.00029
Cl16 0.00055 0.00146 0.00490
Cl17 0.00044 0.00114 0.00007
Cl18 -0.00377 0.03896 0.01582
Cl19 0.00074 -0.00075 -0.00053
Cl20 0.00072 0.00010 -0.00021
Cl21 0.00034 0.00039 0.00015
Cl22 0.00011 0.00091 -0.00026
Cl23 -0.00042 -0.00027 0.00011
Cl24 -0.00410 -0.00592 0.00478
Cl25 0.00031 -0.00200 -0.00030
Cl26 0.00160 -0.00207 -0.00062
Cl27 0.00001 -0.00061 0.00056
K1 0.00092 -0.00060 -0.00011
K2 0.00011 0.00041 0.00002
Ag1 -0.00042 0.00188 0.00016
Ag2 0.00002 0.00055 0.00002
Sn1 0.00123 0.00282 -0.00104
Sn2 -0.00105 0.00095 -0.00121
Sn3 -0.00136 0.00039 0.00044
Sn4 -0.00083 -0.00189 0.00168
Sn5 0.00058 -0.00176 -0.00071
Sn6 0.00173 -0.01540 -0.02129
Sn7 -0.00166 -0.00121 -0.00035
Sn8 0.00034 0.00142 -0.00104
Sn9 0.00003 0.00271 -0.00013
Au1 -0.00034 0.00122 0.00268
Au2 -0.00127 -0.00164 0.00143
Au3 0.00041 -0.00069 0.00060
Tl1 0.00027 -0.00009 -0.00003
Tl2 0.00263 -0.00309 0.00047

Cl18 moved by -0.00047 -0.00432 0.01436; energy -164297.031513
Cl1 0.00112 0.00047 0.00018
Cl2 -0.00074 0.00223 0.00181
Cl3 0.00013 0.00112 -0.00202
Cl4 0.00191 0.00179 -0.00252
Cl5 0.00073 -0.00113 -0.00205
Cl6 0.00130 -0.00245 -0.00068
Cl7 0.00054 -0.00064 0.00047
Cl8 0.00076 0.00060 0.00217
Cl9 0.00131 0.00021 0.00158
Cl10 -0.00114 -0.00003 0.00008
Cl11 -0.00056 0.00097 0.00020
Cl12 -0.00172 0.00026 0.00137
Cl13 -0.00031 -0.00013 0.00079
Cl14 0.00085 -0.00021 0.00539
Cl15 0.00136 -0.00163 0.00197
Cl16 0.00157 -0.00151 0.00339
Cl17 0.00010 -0.00393 0.00320
Cl18 -0.00441 -0.00422 -0.08247
Cl19 -0.00046 0.00242 0.00183
Cl20 -0.00041 0.00046 0.00004
Cl21 -0.00035 -0.00066 -0.00152
Cl22 -0.00063 -0.00077 0.00042
Cl23 0.00002 0.00015 -0.00003
Cl24 -0.00305 -0.00538 0.00144
Cl25 -0.00088 -0.00068 -0.00090
Cl26 0.00038 -0.00105 0.00007
Cl27 -0.00077 -0.00033 -0.00080
K1 -0.00311 -0.00019 0.00156
K2 -0.00029 -0.00032 -0.00114
Ag1 -0.00034 0.00087 0.00101
Ag2 -0.00069 -0.00030 -0.00003
Sn1 -0.00067 -0.00355 0.00209
Sn2 -0.00242 0.00398 0.00103
Sn3 -0.00072 -0.00176 -0.00398
Sn4 0.00331 -0.00067 -0.00174
Sn5 -0.00114 0.00363 -0.00433
Sn6 0.00293 0.01768 0.07003
Sn7 0.00414 0.00266 0.00098
Sn8 -0.00012 0.00055 0.00075
Sn9 0.00106 0.00204 0.00004
Au1 0.00182 -0.00366 -0.00698
Au2 -0.00204 -0.00230 0.00105
Au3 -0.00154 0.00025 0.00294
Tl1 0.00007 0.00023 -0.00011
Tl2 0.00310 -0.00506 0.00343

Cl18 moved by 0.00047 0.00432 -0.01436; energy -164297.031509
Cl1 -0.00157 -0.00040 -0.00063
Cl2 0.00068 -0.00283 -0.00151
Cl3 -0.00072 -0.00129 0.00107
Cl4 -0.00164 -0.00204 0.00227
Cl5 -0.00105 0.00083 0.00212
Cl6 -0.00155 0.00352 0.00077
Cl7 -0.00073 0.00024 -0.00039
Cl8 -0.00001 -0.00053 -0.00187
Cl9 -0.00021 0.00022 -0.00107
Cl10 0.00122 -0.00022 0.00007
Cl11 0.00022 -0.00084 -0.00001
Cl12 0.00200 -0.00035 -0.00160
Cl13 -0.00007 0.00030 0.00003
Cl14 -0.00103 -0.00016 -0.00475
Cl15 -0.00091 0.00150 -0.00137
Cl16 -0.00253 0.00228 -0.00427
Cl17 0.00022 0.00386 -0.00242
Cl18 0.00543 0.00584 0.08552
Cl19 0.00141 -0.00246 -0.00193
Cl20 0.00158 -0.00031 -0.00017
Cl21 0.00051 0.00058 0.00094
Cl22 0.00040 0.00149 -0.00077
Cl23 0.00005 0.00011 0.00014
Cl24 0.00319 0.00574 -0.00267
Cl25 0.00061 -0.00136 0.00018
Cl26 -0.00004 0.00015 0.00039
Cl27 0.00041 -0.00031 0.00132
K1 0.00259 0.00043 -0.00136
K2 0.00030 0.00067 0.00049
Ag1 0.00044 -0.00018 -0.00110
Ag2 -0.00013 0.00008 -0.00079
Sn1 0.00137 0.00460 -0.00147
Sn2 0.00162 -0.00319 -0.00083
Sn3 -0.00139 0.00184 0.00299
Sn4 -0.00260 0.00038 0.00080
Sn5 0.00107 -0.00405 0.00278
Sn6 -0.00345 -0.02044 -0.07132
Sn7 -0.00472 -0.00259 -0.00071
Sn8 -0.00028 0.00074 0.00158
Sn9 -0.00106 -0.00087 -0.00101
Au1 -0.00121 0.00343 0.00734
Au2 0.00194 0.00244 -0.00060
Au3 0.00171 -0.00113 -0.00379
Tl1 0.00084 -0.00045 0.00104
Tl2 -0.00287 0.00474 -0.00343

Cl19 moved by 0.01500 -0.00002 -0.00002; energy -164297.031887
Cl1 0.00038 0.00005 0.00015
Cl2 0.00071 0.00220 -0.00141
Cl3 0.00029 0.00114 -0.00150
Cl4 0.00054 0.00024 -0.00024
Cl5 -0.00018 -0.00017 -0.00017
Cl6 -0.00017 0.00030 0.00033
Cl7 -0.00032 -0.00044 -0.00004
Cl8 0.00310 -0.00429 -0.00545
Cl9 0.00581 -0.00818 0.00263
Cl10 0.00033 0.00021 0.00031
Cl11 0.00172 0.00277 0.00179
Cl12 0.00058 0.00014 -0.00032
Cl13 0.00029 0.00030 -0.00005
Cl14 0.00170 -0.00121 0.00103
Cl15 0.00047 -0.00027 0.00035
Cl16 0.00002 -0.00003 -0.00020
Cl17 -0.00006 -0.00062 0.00061
Cl18 0.00011 -0.00022 -0.00146
Cl19 -0.02891 0.03602 0.01225
Cl20 0.00135 0.00080 0.00139
Cl21 -0.00019 -0.00028 -0.00064
Cl22 -0.00029 0.00007 0.00000
Cl23 0.00013 0.00012 0.00012
Cl24 -0.00020 0.00011 -0.00031
Cl25 -0.00059 -0.00073 -0.00022
Cl26 0.00035 -0.00054 0.00016
Cl27 -0.00025 -0.00027 0.00010
K1 -0.00037 0.00059 0.00063
K2 -0.00165 -0.00009 -0.00026
Ag1 0.00024 0.00019 -0.00004
Ag2 -0.00079 -0.00008 -0.00059
Sn1 -0.00053 -0.00050 0.00211
Sn2 -0.00039 0.00082 0.00041
Sn3 0.01507 -0.02811 -0.01157
Sn4 0.00028 -0.00230 -0.00021
Sn5 -0.00006 0.00059 -0.00070
Sn6 -0.00050 -0.00062 0.00193
Sn7 0.00137 0.00028 0.00055
Sn8 0.00057 0.00091 -0.00027
Sn9 -0.00035 0.00051 -0.00020
Au1 0.00038 -0.00056 -0.00077
Au2 0.00006 0.00027 0.00031
Au3 0.00002 0.00120 -0.00082
Tl1 -0.00033 -0.00008 0.00028
Tl2 0.00025 -0.00025 -0.00001

Cl19 moved by -0.01500 0.00002 0.00002; energy -164297.031871
Cl1 -0.00084 0.00001 -0.00061
Cl2 -0.00076 -0.00284 0.00172
Cl3 -0.00088 -0.00131 0.00053
Cl4 -0.00027 -0.00050 -0.00004
Cl5 -0.00012 -0.00019 0.00026
Cl6 -0.00011 0.00084 -0.00021
Cl7 0.00010 0.00005 0.00012
Cl8 -0.00234 0.00430 0.00566
Cl9 -0.00460 0.00843 -0.00207
Cl10 -0.00025 -0.00048 -0.00011
Cl11 -0.00211 -0.00272 -0.00166
Cl12 -0.00025 -0.00024 0.00007
Cl13 -0.00066 -0.00012 0.00086
Cl14 -0.00195 0.00090 -0.00042
Cl15 -0.00003 0.00014 0.00022
Cl16 -0.00085 0.00074 -0.00048
Cl17 0.00038 0.00059 0.00016
Cl18 0.00024 0.00034 0.00068
Cl19 0.03017 -0.03572 -0.01223
Cl20 -0.00015 -0.00063 -0.00150
Cl21 0.00036 0.00020 0.00005
Cl22 0.00006 0.00065 -0.00035
Cl23 -0.00007 0.00014 -0.00002
Cl24 0.00026 0.00011 -0.00093
Cl25 0.00032 -0.00131 -0.00052
Cl26 -0.00003 -0.00032 0.00032
Cl27 -0.00009 -0.00037 0.00045
K1 -0.00016 -0.00033 -0.00046
K2 0.00165 0.00044 -0.00039
Ag1 -0.00016 0.00049 -0.00006
Ag2 -0.00003 -0.00013 -0.00023
Sn1 0.00123 0.00159 -0.00149
Sn2 -0.00037 -0.00003 -0.00029
Sn3 -0.01750 0.02807 0.01050
Sn4 0.00040 0.00209 -0.00083
Sn5 -0.00001 -0.00105 -0.00083
Sn6 0.00041 -0.00044 0.00084
Sn7 -0.00197 -0.00019 -0.00024
Sn8 -0.00099 0.00036 0.00263
Sn9 0.00033 0.00062 -0.00080
Au1 0.00030 0.00030 0.00109
Au2 -0.00007 -0.00003 0.00010
Au3 0.00011 -0.00215 -0.00015
Tl1 0.00123 -0.00012 0.00067
Tl2 0.00007 -0.00018 -0.00002

Cl19 moved by -0.00268 0.01476 0.00002; energy -164297.031102
Cl1 -0.00085 -0.00033 -0.00070
Cl2 0.00209 0.00098 -0.00238
Cl3 -0.00086 -0.00149 0.00059
Cl4 -0.00073 -0.00098 0.00044
Cl5 -0.00030 -0.00010 0.00085
Cl6 -0.00080 0.00244 -0.00132
Cl7 -0.00028 0.00096 0.00078
Cl8 -0.00167 -0.00039 0.00321
Cl9 -0.00555 0.00561 -0.00288
Cl10 0.00060 -0.00080 0.00117
Cl11 0.00079 -0.00098 0.00084
Cl12 0.00063 -0.00047 -0.00065
Cl13 0.00102 0.00059 -0.00113
Cl14 -0.00241 0.00115 -0.00074
Cl15 -0.00047 0.00099 -0.00021
Cl16 -0.00130 0.00146 -0.00056
Cl17 0.00139 0.00494 -0.00187
Cl18 0.00020 0.00084 0.00254
Cl19 0.03950 -0.12675 -0.03887
Cl20 0.00151 0.00007 0.00089
Cl21 0.00121 0.00133 0.00154
Cl22 0.00023 0.00142 -0.00056
Cl23 -0.00008 0.00000 -0.00014
Cl24 0.00023 0.00004 -0.00092
Cl25 0.00033 -0.00166 -0.00039
Cl26 0.00021 0.00092 0.00048
Cl27 0.00095 -0.00034 0.00129
K1 -0.00021 -0.00013 -0.00093
K2 0.00034 0.00119 0.00019
Ag1 -0.00048 0.00041 0.00006
Ag2 -0.00048 0.00046 -0.00074
Sn1 0.00169 0.00450 -0.00115
Sn2 0.00083 -0.00263 -0.00135
Sn3 -0.02913 0.12021 0.04140
Sn4 -0.00277 0.00296 -0.00196
Sn5 0.00002 -0.00406 -0.00062
Sn6 0.00073 -0.00098 -0.00041
Sn7 -0.00197 -0.00403 -0.00297
Sn8 -0.00050 0.00039 0.00314
Sn9 -0.00181 0.00011 0.00069
Au1 0.00048 0.00099 0.00136
Au2 0.00081 0.00015 -0.00023
Au3 -0.00399 -0.00850 0.00179
Tl1 0.00047 -0.00061 0.00098
Tl2 0.00043 0.00012 -0.00055

Cl19 moved by 0.00268 -0.01476 -0.00002; energy -164297.031063
Cl1 0.00040 0.00039 0.00024
Cl2 -0.00219 -0.00164 0.00270
Cl3 0.00029 0.00137 -0.00159
Cl4 0.00099 0.00072 -0.00071
Cl5 0.00000 -0.00026 -0.00077
Cl6 0.00052 -0.00131 0.00141
Cl7 0.00006 -0.00136 -0.00071
Cl8 0.00244 0.00047 -0.00295
Cl9 0.00686 -0.00534 0.00343
Cl10 -0.00052 0.00055 -0.00098
Cl11 -0.00111 0.00113 -0.00063
Cl12 -0.00030 0.00038 0.00041
Cl13 -0.00141 -0.00042 0.00196
Cl14 0.00217 -0.00149 0.00136
Cl15 0.00091 -0.00110 0.00079
Cl16 0.00048 -0.00074 -0.00012
Cl17 -0.00107 -0.00500 0.00266
Cl18 0.00015 -0.00071 -0.00331
Cl19 -0.04121 0.13477 0.04226
Cl20 -0.00034 0.00006 -0.00104
Cl21 -0.00102 -0.00139 -0.00210
Cl22 -0.00046 -0.00069 0.00021
Cl23 0.00014 0.00025 0.00025
Cl24 -0.00017 0.00018 -0.00032
Cl25 -0.00060 -0.00036 -0.00035
Cl26 0.00011 -0.00180 0.00000
Cl27 -0.00130 -0.00030 -0.00075
K1 -0.00032 0.00038 0.00111
K2 -0.00032 -0.00084 -0.00084
Ag1 0.00057 0.00028 -0.00015
Ag2 -0.00033 -0.00067 -0.00007
Sn1 -0.00107 -0.00346 0.00189
Sn2 -0.00159 0.00343 0.00149
Sn3 0.02952 -0.12794 -0.04594
Sn4 0.00348 -0.00325 0.00093
Sn5 -0.00005 0.00360 -0.00092
Sn6 -0.00082 -0.00008 0.00318
Sn7 0.00134 0.00409 0.00319
Sn8 0.00010 0.00086 -0.00078
Sn9 0.00179 0.00102 -0.00167
Au1 0.00020 -0.00126 -0.00104
Au2 -0.00084 0.00007 0.00061
Au3 0.00423 0.00759 -0.00277
Tl1 0.00042 0.00039 -0.00004
Tl2 -0.00011 -0.00056 0.00051

Cl19 moved by -0.00047 -0.00432 0.01436; energy -164297.031956
Cl1 -0.00073 0.00002 -0.00078
Cl2 -0.00219 -0.00367 0.00208
Cl3 -0.00096 -0.00155 0.00089
Cl4 -0.00011 -0.00038 0.00007
Cl5 -0.00017 -0.00047 0.00066
Cl6 0.00034 -0.00096 0.00219
Cl7 -0.00004 -0.00006 0.00013
Cl8 -0.00372 0.00534 0.00474
Cl9 0.00323 -0.00344 -0.00119
Cl10 0.00012 -0.00008 0.00044
Cl11 0.00106 0.00148 0.00096
Cl12 0.00045 0.00009 -0.00063
Cl13 -0.00053 -0.00007 0.00088
Cl14 0.00037 -0.00058 0.00004
Cl15 0.00022 -0.00011 0.00006
Cl16 -0.00078 0.00074 -0.00023
Cl17 0.00018 0.00113 -0.00035
Cl18 0.00022 0.00033 0.00087
Cl19 0.00285 -0.00231 -0.02086
Cl20 0.00123 0.00052 0.00050
Cl21 0.00029 0.00019 0.00019
Cl22 -0.00014 0.00036 -0.00036
Cl23 0.00007 0.00016 0.00020
Cl24 -0.00004 0.00001 0.00002
Cl25 -0.00004 -0.00136 0.00006
Cl26 0.00005 -0.00046 0.00040
Cl27 0.00002 -0.00038 0.00069
K1 -0.00024 -0.00024 -0.00061
K2 0.00051 0.00017 0.00036
Ag1 0.00016 0.00039 -0.00081
Ag2 -0.00040 -0.00011 -0.00063
Sn1 0.00200 0.00075 -0.00041
Sn2 -0.00064 0.00128 -0.00040
Sn3 -0.00236 0.00324 0.00966
Sn4 -0.00012 -0.00074 -0.00046
Sn5 -0.00028 -0.00041 0.00007
Sn6 0.00014 -0.00039 0.00072
Sn7 -0.00011 -0.00016 0.00064
Sn8 -0.00046 0.00131 0.00056
Sn9 0.00004 0.00079 -0.00119
Au1 -0.00032 0.00092 0.00134
Au2 -0.00006 -0.00013 0.00026
Au3 -0.00003 -0.00118 -0.00042
Tl1 0.00080 0.00021 0.00065
Tl2 0.00014 -0.00018 -0.00097

Cl19 moved by 0.00047 0.00432 -0.01436; energy -164297.031958
Cl1 0.00026 0.00004 0.00031
Cl2 0.00207 0.00298 -0.00174
Cl3 0.00037 0.00138 -0.00185
Cl4 0.00038 0.00013 -0.00035
Cl5 -0.00013 0.00012 -0.00056
Cl6 -0.00064 0.00216 -0.00217
Cl7 -0.00018 -0.00033 -0.00005
Cl8 0.00456 -0.00536 -0.00450
Cl9 -0.00211 0.00387 0.00165
Cl10 -0.00003 -0.00019 -0.00024
Cl11 -0.00141 -0.00139 -0.00076
Cl12 -0.00012 -0.00019 0.00038
Cl13 0.00015 0.00025 -0.00006
Cl14 -0.00056 0.00023 0.00060
Cl15 0.00022 -0.00002 0.00051
Cl16 -0.00004 -0.00002 -0.00044
Cl17 0.00014 -0.00116 0.00112
Cl18 0.00013 -0.00021 -0.00165
Cl19 -0.00171 0.00173 0.02052
Cl20 -0.00005 -0.00036 -0.00063
Cl21 -0.00012 -0.00027 -0.00077
Cl22 -0.00009 0.00036 0.00001
Cl23 0.00000 0.00010 -0.00010
Cl24 0.00010 0.00021 -0.00125
Cl25 -0.00024 -0.00069 -0.00078
Cl26 0.00027 -0.00040 0.00008
Cl27 -0.00035 -0.00026 -0.00015
K1 -0.00029 0.00050 0.00078
K2 -0.00051 0.00018 -0.00102
Ag1 -0.00008 0.00030 0.00071
Ag2 -0.00041 -0.00010 -0.00018
Sn1 -0.00131 0.00032 0.00109
Sn2 -0.00012 -0.00050 0.00050
Sn3 0.00009 -0.00252 -0.01037
Sn4 0.00080 0.00050 -0.00057
Sn5 0.00022 -0.00005 -0.00159
Sn6 -0.00023 -0.00067 0.00205
Sn7 -0.00048 0.00024 -0.00035
Sn8 0.00003 -0.00004 0.00183
Sn9 -0.00006 0.00035 0.00019
Au1 0.00097 -0.00115 -0.00100
Au2 0.00005 0.00037 0.00015
Au3 0.00017 0.00023 -0.00056
Tl1 0.00010 -0.00042 0.00029
Tl2 0.00018 -0.00025 0.00093

Cl20 moved by 0.01500 -0.00002 -0.00002; energy -164297.031461
Cl1 0.01134 -0.00365 -0.00142
Cl2 0.00041 0.00009 0.00058
Cl3 0.00030 0.00048 -0.00097
Cl4 0.00644 0.00364 0.00128
Cl5 -0.00014 0.00007 -0.00029
Cl6 -0.00020 0.00060 0.00003
Cl7 -0.00007 -0.00015 0.00005
Cl8 0.00009 -0.00006 0.00006
Cl9 -0.00084 -0.00047 -0.00037
Cl10 0.00000 -0.00008 0.00001
Cl11 -0.00003 -0.00004 -0.00004
Cl12 0.00026 -0.00023 -0.00017
Cl13 0.00011 0.00031 0.00010
Cl14 0.00038 0.00027 0.00185
Cl15 0.00289 -0.00045 0.00055
Cl16 0.00104 -0.00100 -0.00036
Cl17 0.00024 -0.00052 0.00082
Cl18 0.00060 0.00000 -0.00143
Cl19 0.00122 0.00103 0.00094
Cl20 -0.08523 0.05764 0.00976
Cl21 -0.00167 -0.00156 -0.00290
Cl22 -0.00048 -0.00367 0.00158
Cl23 -0.00007 -0.00035 0.00042
Cl24 -0.00005 -0.00011 -0.00051
Cl25 -0.00012 -0.00050 -0.00112
Cl26 0.00032 -0.00048 0.00022
Cl27 0.00021 -0.00047 0.00091
K1 -0.00027 0.00019 0.00060
K2 -0.00076 0.00098 0.00172
Ag1 0.00035 0.00047 -0.00007
Ag2 -0.00259 -0.00526 0.00200
Sn1 -0.00338 -0.00291 -0.00154
Sn2 -0.00059 0.00029 0.00028
Sn3 0.00055 -0.00062 0.00019
Sn4 0.00014 -0.00014 -0.00035
Sn5 -0.00224 0.00105 -0.00378
Sn6 -0.00312 -0.00114 0.00434
Sn7 0.07997 -0.04327 -0.01461
Sn8 0.00073 0.00243 0.00135
Sn9 -0.00093 0.00057 -0.00069
Au1 -0.00543 -0.00408 0.00091
Au2 -0.00009 0.00015 0.00013
Au3 -0.00002 -0.00002 -0.00088
Tl1 0.00066 0.00103 0.00066
Tl2 0.00009 -0.00006 0.00015

Cl20 moved by -0.01500 0.00002 0.00002; energy -164297.031425
Cl1 -0.01160 0.00357 0.00093
Cl2 -0.00046 -0.00070 -0.00029
Cl3 -0.00087 -0.00063 -0.00001
Cl4 -0.00616 -0.00389 -0.00152
Cl5 -0.00016 -0.00043 0.00038
Cl6 -0.00008 0.00054 0.00008
Cl7 -0.00015 -0.00024 0.00003
Cl8 0.00064 0.00013 0.00025
Cl9 0.00194 0.00094 0.00088
Cl10 0.00008 -0.00018 0.00018
Cl11 -0.00031 0.00015 0.00023
Cl12 0.00006 0.00013 -0.00008
Cl13 -0.00051 -0.00014 0.00073
Cl14 -0.00056 -0.00062 -0.00123
Cl15 -0.00245 0.00036 0.00001
Cl16 -0.00186 0.00173 -0.00031
Cl17 0.00008 0.00046 -0.00004
Cl18 -0.00025 0.00013 0.00065
Cl19 -0.00029 -0.00111 -0.00109
Cl20 0.09007 -0.06062 -0.01103
Cl21 0.00187 0.00147 0.00232
Cl22 0.00027 0.00445 -0.00196
Cl23 0.00014 0.00064 -0.00031
Cl24 0.00012 0.00033 -0.00073
Cl25 -0.00015 -0.00155 0.00040
Cl26 0.00000 -0.00039 0.00025
Cl27 -0.00056 -0.00016 -0.00039
K1 -0.00027 0.00006 -0.00042
K2 0.00079 -0.00063 -0.00237
Ag1 -0.00026 0.00021 -0.00002
Ag2 0.00185 0.00477 -0.00260
Sn1 0.00403 0.00397 0.00216
Sn2 -0.00018 0.00051 -0.00015
Sn3 -0.00267 0.00071 -0.00123
Sn4 0.00056 -0.00011 -0.00068
Sn5 0.00215 -0.00151 0.00227
Sn6 0.00302 0.00008 -0.00156
Sn7 -0.08449 0.04673 0.01585
Sn8 -0.00117 -0.00119 0.00101
Sn9 0.00094 0.00057 -0.00030
Au1 0.00609 0.00387 -0.00060
Au2 0.00007 0.00009 0.00029
Au3 0.00019 -0.00088 -0.00011
Tl1 0.00025 -0.00123 0.00028
Tl2 0.00023 -0.00038 -0.00018

Cl20 moved by -0.00268 0.01476 0.00002; energy -164297.031437
Cl1 -0.01025 0.00328 0.00117
Cl2 -0.00019 -0.00039 -0.00011
Cl3 -0.00054 -0.00036 -0.00018
Cl4 -0.00432 -0.00266 -0.00136
Cl5 -0.00013 -0.00045 0.00018
Cl6 -0.00006 0.00046 0.00006
Cl7 -0.00029 -0.00032 -0.00003
Cl8 0.00050 0.00013 0.00038
Cl9 0.00193 0.00303 0.00187
Cl10 0.00023 -0.00020 0.00033
Cl11 -0.00018 0.00026 0.00025
Cl12 0.00026 0.00008 -0.00020
Cl13 -0.00023 0.00005 0.00042
Cl14 -0.00040 -0.00059 -0.00062
Cl15 -0.00016 0.00085 -0.00043
Cl16 -0.00094 0.00098 -0.00012
Cl17 0.00004 0.00017 0.00019
Cl18 -0.00009 0.00002 0.00016
Cl19 0.00106 -0.00008 0.00029
Cl20 0.07575 -0.07660 -0.00029
Cl21 -0.00293 0.00500 0.00580
Cl22 -0.00546 0.01117 -0.00350
Cl23 -0.00049 0.00219 -0.00081
Cl24 -0.00002 0.00069 -0.00081
Cl25 0.00244 0.00201 -0.00095
Cl26 0.00006 -0.00038 0.00021
Cl27 -0.00067 -0.00010 -0.00066
K1 0.00002 0.00013 -0.00069
K2 0.00059 -0.00027 -0.00186
Ag1 -0.00013 0.00015 0.00036
Ag2 -0.00276 0.01011 -0.01060
Sn1 0.00233 0.00279 0.00172
Sn2 -0.00013 0.00064 0.00012
Sn3 -0.00236 -0.00007 -0.00175
Sn4 0.00015 -0.00018 -0.00071
Sn5 0.00077 -0.00016 0.00111
Sn6 0.00164 0.00040 -0.00093
Sn7 -0.06006 0.04216 0.01155
Sn8 -0.00024 -0.00264 0.00075
Sn9 0.00069 0.00043 0.00011
Au1 0.00452 0.00186 -0.00044
Au2 0.00007 0.00012 0.00028
Au3 0.00012 -0.00094 -0.00012
Tl1 -0.00021 -0.00225 0.00006
Tl2 0.00013 -0.00047 -0.00020

Cl20 moved by 0.00268 -0.01476 -0.00002; energy -164297.031446
Cl1 0.01001 -0.00328 -0.00167
Cl2 0.00013 -0.00020 0.00041
Cl3 -0.00003 0.00022 -0.00080
Cl4 0.00459 0.00241 0.00108
Cl5 -0.00017 0.00009 -0.00010
Cl6 -0.00022 0.00067 0.00005
Cl7 0.00007 -0.00008 0.00011
Cl8 0.00024 -0.00007 -0.00006
Cl9 -0.00087 -0.00269 -0.00143
Cl10 -0.00015 -0.00006 -0.00014
Cl11 -0.00015 -0.00015 -0.00006
Cl12 0.00008 -0.00017 -0.00005
Cl13 -0.00016 0.00013 0.00042
Cl14 0.00023 0.00024 0.00127
Cl15 0.00062 -0.00098 0.00101
Cl16 0.00012 -0.00029 -0.00056
Cl17 0.00027 -0.00024 0.00060
Cl18 0.00044 0.00010 -0.00096
Cl19 -0.00009 0.00003 -0.00038
Cl20 -0.07169 0.07553 -0.00136
Cl21 0.00301 -0.00495 -0.00623
Cl22 0.00504 -0.01007 0.00300
Cl23 0.00057 -0.00200 0.00094
Cl24 0.00008 -0.00047 -0.00042
Cl25 -0.00276 -0.00405 0.00023
Cl26 0.00026 -0.00049 0.00026
Cl27 0.00033 -0.00054 0.00120
K1 -0.00055 0.00013 0.00087
K2 -0.00058 0.00061 0.00121
Ag1 0.00022 0.00054 -0.00046
Ag2 0.00242 -0.01096 0.01065
Sn1 -0.00165 -0.00177 -0.00109
Sn2 -0.00063 0.00016 0.00002
Sn3 0.00029 0.00014 0.00075
Sn4 0.00055 -0.00007 -0.00031
Sn5 -0.00080 -0.00027 -0.00267
Sn6 -0.00172 -0.00144 0.00373
Sn7 0.05618 -0.04049 -0.01060
Sn8 -0.00017 0.00392 0.00160
Sn9 -0.00070 0.00071 -0.00110
Au1 -0.00386 -0.00212 0.00076
Au2 -0.00009 0.00012 0.00014
Au3 0.00005 0.00006 -0.00088
Tl1 0.00109 0.00205 0.00088
Tl2 0.00019 0.00004 0.00017

Cl20 moved by -0.00047 -0.00432 0.01436; energy -164297.031822
Cl1 0.00139 -0.00060 -0.00155
Cl2 -0.00008 -0.00047 -0.00012
Cl3 -0.00038 -0.00008 -0.00064
Cl4 0.00387 0.00166 0.00215
Cl5 -0.00022 -0.00020 0.00033
Cl6 -0.00018 0.00061 0.00018
Cl7 0.00000 -0.00014 0.00019
Cl8 0.00038 0.00012 0.00033
Cl9 0.00075 0.00082 0.00008
Cl10 0.00018 -0.00018 0.00041
Cl11 -0.00016 0.00011 0.00023
Cl12 -0.00002 -0.00001 0.00001
Cl13 -0.00082 -0.00028 0.00127
Cl14 -0.00016 -0.00026 0.00003
Cl15 -0.00097 -0.00044 0.00041
Cl16 -0.00036 0.00043 -0.00038
Cl17 0.00028 0.00017 0.00029
Cl18 0.00031 0.00023 -0.00033
Cl19 0.00163 0.00107 0.00073
Cl20 -0.00433 0.02040 -0.03294
Cl21 -0.00307 0.00376 0.00096
Cl22 0.00473 -0.00681 -0.00030
Cl23 0.00126 -0.00010 0.00053
Cl24 0.00000 0.00008 -0.00073
Cl25 -0.00255 -0.00362 -0.00001
Cl26 0.00009 -0.00034 0.00043
Cl27 0.00029 -0.00069 0.00172
K1 -0.00013 0.00013 -0.00035
K2 0.00061 -0.00032 -0.00065
Ag1 0.00015 0.00043 -0.00042
Ag2 0.00581 -0.01783 0.01628
Sn1 0.00071 0.00058 0.00079
Sn2 -0.00048 0.00040 -0.00049
Sn3 -0.00107 -0.00091 -0.00099
Sn4 0.00039 -0.00012 -0.00108
Sn5 0.00047 -0.00083 -0.00026
Sn6 -0.00083 -0.00178 0.00179
Sn7 -0.00800 0.00210 0.01108
Sn8 -0.00067 0.00173 0.00236
Sn9 0.00010 0.00104 -0.00204
Au1 0.00007 0.00016 0.00017
Au2 0.00000 0.00013 0.00024
Au3 0.00002 -0.00046 -0.00058
Tl1 0.00078 0.00057 0.00109
Tl2 0.00021 -0.00025 -0.00020

Cl20 moved by 0.00047 0.00432 -0.01436; energy -164297.031830
Cl1 -0.00183 0.00066 0.00112
Cl2 0.00002 -0.00012 0.00042
Cl3 -0.00020 -0.00006 -0.00035
Cl4 -0.00353 -0.00188 -0.00240
Cl5 -0.00008 -0.00016 -0.00025
Cl6 -0.00010 0.00053 -0.00007
Cl7 -0.00022 -0.00025 -0.00012
Cl8 0.00036 -0.00006 -0.00002
Cl9 0.00033 -0.00040 0.00041
Cl10 -0.00011 -0.00008 -0.00022
Cl11 -0.00017 0.00000 -0.00004
Cl12 0.00035 -0.00009 -0.00025
Cl13 0.00044 0.00046 -0.00047
Cl14 -0.00002 -0.00008 0.00062
Cl15 0.00145 0.00033 0.00017
Cl16 -0.00045 0.00027 -0.00029
Cl17 0.00003 -0.00024 0.00050
Cl18 0.00004 -0.00011 -0.00048
Cl19 -0.00069 -0.00116 -0.00085
Cl20 0.00437 -0.01901 0.03219
Cl21 0.00322 -0.00378 -0.00155
Cl22 -0.00501 0.00769 -0.00004
Cl23 -0.00116 0.00034 -0.00041
Cl24 0.00006 0.00013 -0.00051
Cl25 0.00223 0.00154 -0.00072
Cl26 0.00023 -0.00054 0.00004
Cl27 -0.00063 0.00005 -0.00117
K1 -0.00040 0.00013 0.00054
K2 -0.00062 0.00067 -0.00001
Ag1 -0.00007 0.00025 0.00033
Ag2 -0.00595 0.01654 -0.01633
Sn1 -0.00002 0.00044 -0.00016
Sn2 -0.00028 0.00040 0.00062
Sn3 -0.00103 0.00102 0.00000
Sn4 0.00032 -0.00014 0.00006
Sn5 -0.00054 0.00041 -0.00130
Sn6 0.00074 0.00073 0.00101
Sn7 0.00794 -0.00235 -0.01103
Sn8 0.00023 -0.00045 -0.00001
Sn9 -0.00013 0.00009 0.00106
Au1 0.00054 -0.00044 0.00015
Au2 -0.00002 0.00011 0.00018
Au3 0.00014 -0.00042 -0.00042
Tl1 0.00012 -0.00079 -0.00015
Tl2 0.00011 -0.00019 0.00017

Cl21 moved by 0.01500 -0.00002 -0.00002; energy -164297.031847
Cl1 0.00118 0.00077 0.00019
Cl2 0.00020 0.00068 0.00055
Cl3 0.00028 0.00093 -0.00140
Cl4 0.00101 0.00029 -0.00041
Cl5 -0.00004 -0.00018 -0.00019
Cl6 -0.00005 0.00051 0.00003
Cl7 -0.00016 -0.00019 0.00006
Cl8 0.00023 0.00003 0.00028
Cl9 0.00035 0.00007 0.00033
Cl10 0.00157 -0.00061 0.00243
Cl11 0.00010 0.00028 0.00034
Cl12 0.00025 -0.00014 -0.00008
Cl13 -0.00021 0.00008 0.00054
Cl14 0.00008 -0.00003 0.00133
Cl15 0.00147 -0.00127 0.00079
Cl16 0.00346 -0.00050 0.00002
Cl17 0.00006 -0.00046 0.00079
Cl18 0.00039 -0.00016 -0.00091
Cl19 0.00021 0.00104 0.00047
Cl20 -0.00119 -0.00327 -0.00442
Cl21 -0.03418 -0.02289 -0.03009
Cl22 -0.00251 -0.00080 -0.00131
Cl23 -0.00075 0.00072 -0.00045
Cl24 0.00070 -0.00073 -0.00114
Cl25 -0.00049 -0.00136 -0.00063
Cl26 0.00018 -0.00020 0.00035
Cl27 0.00001 -0.00039 0.00052
K1 0.00418 0.00081 -0.00809
K2 -0.00010 0.00016 -0.00032
Ag1 0.00027 0.00052 0.00013
Ag2 -0.00092 0.00024 -0.00035
Sn1 -0.00020 -0.00072 0.00021
Sn2 -0.00045 0.00045 0.00021
Sn3 -0.00048 -0.00057 -0.00072
Sn4 -0.00066 0.00016 -0.00191
Sn5 -0.00029 0.00083 -0.00236
Sn6 -0.00295 0.00083 0.00247
Sn7 0.03037 0.02477 0.03793
Sn8 0.00115 0.00153 0.00161
Sn9 -0.00020 0.00048 -0.00099
Au1 -0.00057 0.00081 0.00293
Au2 -0.00002 0.00012 0.00025
Au3 -0.00019 -0.00035 -0.00071
Tl1 -0.00069 -0.00159 0.00193
Tl2 -0.00036 -0.00070 -0.00023

Cl21 moved by -0.01500 0.00002 0.00002; energy -164297.031846
Cl1 -0.00164 -0.00070 -0.00065
Cl2 -0.00025 -0.00127 -0.00025
Cl3 -0.00085 -0.00107 0.00041
Cl4 -0.00073 -0.00053 0.00012
Cl5 -0.00026 -0.00017 0.00028
Cl6 -0.00023 0.00063 0.00008
Cl7 -0.00006 -0.00020 0.00001
Cl8 0.00051 0.00003 0.00003
Cl9 0.00075 0.00036 0.00016
Cl10 -0.00147 0.00034 -0.00220
Cl11 -0.00043 -0.00017 -0.00014
Cl12 0.00008 0.00005 -0.00016
Cl13 -0.00017 0.00009 0.00029
Cl14 -0.00026 -0.00032 -0.00069
Cl15 -0.00102 0.00114 -0.00021
Cl16 -0.00415 0.00121 -0.00069
Cl17 0.00026 0.00040 0.00000
Cl18 -0.00003 0.00028 0.00011
Cl19 0.00075 -0.00111 -0.00058
Cl20 0.00236 0.00342 0.00429
Cl21 0.03406 0.02325 0.02998
Cl22 0.00228 0.00151 0.00103
Cl23 0.00081 -0.00048 0.00054
Cl24 -0.00064 0.00096 -0.00008
Cl25 0.00021 -0.00067 -0.00010
Cl26 0.00014 -0.00067 0.00012
Cl27 -0.00035 -0.00025 0.00001
K1 -0.00469 -0.00056 0.00844
K2 0.00010 0.00019 -0.00034
Ag1 -0.00019 0.00017 -0.00023
Ag2 0.00011 -0.00045 -0.00046
Sn1 0.00090 0.00176 0.00044
Sn2 -0.00032 0.00034 -0.00009
Sn3 -0.00162 0.00066 -0.00029
Sn4 0.00135 -0.00041 0.00086
Sn5 0.00022 -0.00126 0.00081
Sn6 0.00283 -0.00186 0.00031
Sn7 -0.03072 -0.02512 -0.03839
Sn8 -0.00159 -0.00023 0.00075
Sn9 0.00020 0.00065 -0.00001
Au1 0.00117 -0.00111 -0.00266
Au2 0.00000 0.00012 0.00017
Au3 0.00035 -0.00053 -0.00029
Tl1 0.00159 0.00137 -0.00096
Tl2 0.00067 0.00026 0.00019

Cl21 moved by -0.00268 0.01476 0.00002; energy -164297.031880
Cl1 0.00007 0.00089 -0.00026
Cl2 -0.00017 0.00058 0.00023
Cl3 -0.00003 0.00064 -0.00114
Cl4 0.00041 0.00002 -0.00060
Cl5 -0.00015 -0.00013 -0.00022
Cl6 -0.00026 0.00080 0.00022
Cl7 -0.00028 -0.00040 0.00013
Cl8 0.00010 0.00008 0.00055
Cl9 0.00065 0.00079 -0.00029
Cl10 0.00063 -0.00037 0.00083
Cl11 -0.00004 0.00014 0.00028
Cl12 0.00025 -0.00011 -0.00012
Cl13 -0.00026 0.00007 0.00059
Cl14 0.00002 -0.00006 0.00137
Cl15 0.00127 -0.00133 0.00078
Cl16 0.00051 -0.00081 -0.00038
Cl17 -0.00013 -0.00064 0.00072
Cl18 0.00012 -0.00034 -0.00108
Cl19 0.00029 0.00110 0.00048
Cl20 -0.00056 0.00533 0.00586
Cl21 -0.01646 -0.03292 -0.03846
Cl22 -0.00138 -0.00308 -0.00354
Cl23 0.00010 0.00537 -0.00064
Cl24 -0.00138 0.00149 -0.00010
Cl25 -0.00109 0.00118 -0.00008
Cl26 0.00006 0.00001 0.00040
Cl27 -0.00023 -0.00018 0.00036
K1 0.00043 0.00030 -0.00076
K2 0.00007 -0.00016 -0.00081
Ag1 0.00011 -0.00039 -0.00042
Ag2 -0.00011 -0.00215 0.00028
Sn1 0.00096 -0.00148 0.00063
Sn2 -0.00017 0.00034 0.00028
Sn3 -0.00028 -0.00068 -0.00082
Sn4 -0.00040 0.00003 -0.00156
Sn5 0.00058 0.00102 -0.00244
Sn6 -0.00072 0.00122 0.00301
Sn7 0.01801 0.02926 0.03196
Sn8 0.00219 -0.00334 0.00277
Sn9 0.00020 0.00016 -0.00078
Au1 -0.00184 -0.00106 0.00154
Au2 0.00003 0.00016 0.00020
Au3 -0.00013 -0.00032 -0.00066
Tl1 -0.00105 -0.00061 0.00201
Tl2 0.00008 -0.00041 -0.00031

Cl21 moved by 0.00268 -0.01476 -0.00002; energy -164297.031882
Cl1 -0.00051 -0.00082 -0.00019
Cl2 0.00011 -0.00116 0.00008
Cl3 -0.00054 -0.00077 0.00014
Cl4 -0.00012 -0.00026 0.00031
Cl5 -0.00015 -0.00023 0.00031
Cl6 -0.00002 0.00034 -0.00010
Cl7 0.00007 0.00000 -0.00006
Cl8 0.00063 -0.00002 -0.00023
Cl9 0.00044 -0.00036 0.00077
Cl10 -0.00056 0.00011 -0.00065
Cl11 -0.00029 -0.00003 -0.00008
Cl12 0.00007 0.00002 -0.00012
Cl13 -0.00012 0.00010 0.00024
Cl14 -0.00020 -0.00029 -0.00073
Cl15 -0.00081 0.00119 -0.00020
Cl16 -0.00133 0.00151 -0.00029
Cl17 0.00045 0.00057 0.00007
Cl18 0.00023 0.00046 0.00028
Cl19 0.00066 -0.00116 -0.00059
Cl20 0.00177 -0.00528 -0.00618
Cl21 0.01704 0.03278 0.03892
Cl22 0.00117 0.00378 0.00323
Cl23 -0.00003 -0.00491 0.00073
Cl24 0.00141 -0.00125 -0.00112
Cl25 0.00079 -0.00318 -0.00064
Cl26 0.00026 -0.00088 0.00007
Cl27 -0.00011 -0.00045 0.00018
K1 -0.00092 -0.00003 0.00086
K2 -0.00007 0.00051 0.00015
Ag1 -0.00002 0.00107 0.00032
Ag2 -0.00072 0.00192 -0.00109
Sn1 -0.00026 0.00251 0.00002
Sn2 -0.00059 0.00045 -0.00015
Sn3 -0.00181 0.00076 -0.00019
Sn4 0.00110 -0.00029 0.00054
Sn5 -0.00065 -0.00145 0.00088
Sn6 0.00061 -0.00226 -0.00021
Sn7 -0.01906 -0.02924 -0.03256
Sn8 -0.00257 0.00455 -0.00038
Sn9 -0.00021 0.00097 -0.00022
Au1 0.00248 0.00080 -0.00122
Au2 -0.00005 0.00008 0.00022
Au3 0.00029 -0.00057 -0.00034
Tl1 0.00193 0.00041 -0.00105
Tl2 0.00023 -0.00002 0.00028

Cl21 moved by -0.00047 -0.00432 0.01436; energy -164297.031539
Cl1 0.00037 0.00037 0.00001
Cl2 -0.00048 0.00020 0.00055
Cl3 0.00004 0.00082 -0.00180
Cl4 0.00073 0.00013 -0.00075
Cl5 -0.00071 -0.00057 0.00045
Cl6 -0.00022 0.00056 0.00029
Cl7 -0.00035 -0.00070 0.00063
Cl8 -0.00029 0.00020 0.00139
Cl9 0.00094 0.00030 0.00068
Cl10 0.00285 -0.00093 0.00437
Cl11 0.00016 0.00040 0.00064
Cl12 -0.00022 -0.00013 0.00078
Cl13 -0.00055 -0.00007 0.00106
Cl14 0.00001 -0.00005 0.00129
Cl15 0.00046 -0.00039 0.00063
Cl16 0.00017 -0.00029 -0.00078
Cl17 0.00028 -0.00046 0.00102
Cl18 -0.00016 -0.00031 -0.00156
Cl19 0.00023 0.00126 0.00074
Cl20 -0.00141 0.00419 0.00133
Cl21 -0.02034 -0.03038 -0.08771
Cl22 0.00227 -0.00049 0.01324
Cl23 -0.00015 -0.00042 -0.00075
Cl24 -0.00071 0.00149 -0.00171
Cl25 -0.00045 -0.00106 -0.00106
Cl26 0.00011 0.00009 0.00053
Cl27 0.00031 -0.00050 0.00078
K1 -0.00549 -0.00042 0.01004
K2 0.00002 -0.00004 -0.00102
Ag1 0.00025 0.00014 0.00008
Ag2 -0.00041 -0.00037 0.00066
Sn1 0.00086 -0.00061 0.00098
Sn2 0.00001 0.00067 -0.00086
Sn3 -0.00034 -0.00047 -0.00225
Sn4 -0.00064 0.00031 -0.00387
Sn5 0.00015 0.00016 -0.00244
Sn6 -0.00068 0.00054 0.00409
Sn7 0.02561 0.02688 0.05623
Sn8 -0.00005 0.00055 0.00419
Sn9 -0.00008 0.00055 -0.00194
Au1 -0.00271 -0.00084 0.00089
Au2 0.00013 0.00012 0.00030
Au3 -0.00033 -0.00017 -0.00099
Tl1 0.00106 0.00056 0.00160
Tl2 -0.00023 -0.00082 0.00006

Cl21 moved by 0.00047 0.00432 -0.01436; energy -164297.031542
Cl1 -0.00082 -0.00030 -0.00046
Cl2 0.00042 -0.00079 -0.00024
Cl3 -0.00061 -0.00095 0.00080
Cl4 -0.00045 -0.00037 0.00046
Cl5 0.00040 0.00021 -0.00036
Cl6 -0.00005 0.00057 -0.00018
Cl7 0.00012 0.00029 -0.00055
Cl8 0.00102 -0.00014 -0.00106
Cl9 0.00016 0.00013 -0.00018
Cl10 -0.00270 0.00065 -0.00406
Cl11 -0.00049 -0.00028 -0.00043
Cl12 0.00055 0.00003 -0.00101
Cl13 0.00016 0.00025 -0.00023
Cl14 -0.00018 -0.00030 -0.00062
Cl15 0.00000 0.00025 -0.00003
Cl16 -0.00101 0.00099 0.00010
Cl17 0.00003 0.00038 -0.00022
Cl18 0.00050 0.00042 0.00074
Cl19 0.00072 -0.00131 -0.00083
Cl20 0.00258 -0.00406 -0.00146
Cl21 0.02209 0.03205 0.08882
Cl22 -0.00257 0.00124 -0.01411
Cl23 0.00022 0.00066 0.00086
Cl24 0.00078 -0.00128 0.00045
Cl25 0.00017 -0.00097 0.00032
Cl26 0.00021 -0.00096 -0.00005
Cl27 -0.00065 -0.00014 -0.00024
K1 0.00460 0.00067 -0.00921
K2 -0.00002 0.00038 0.00035
Ag1 -0.00017 0.00055 -0.00017
Ag2 -0.00041 0.00016 -0.00147
Sn1 -0.00015 0.00164 -0.00033
Sn2 -0.00076 0.00014 0.00099
Sn3 -0.00175 0.00056 0.00122
Sn4 0.00133 -0.00056 0.00280
Sn5 -0.00020 -0.00058 0.00086
Sn6 0.00058 -0.00160 -0.00126
Sn7 -0.02741 -0.02860 -0.05788
Sn8 -0.00041 0.00076 -0.00184
Sn9 0.00007 0.00059 0.00094
Au1 0.00336 0.00058 -0.00056
Au2 -0.00015 0.00012 0.00011
Au3 0.00048 -0.00071 -0.00002
Tl1 -0.00014 -0.00074 -0.00070
Tl2 0.00054 0.00038 -0.00009

Cl22 moved by 0.01500 -0.00002 -0.00002; energy -164297.031794
Cl1 0.00158 0.00174 0.00028
Cl2 0.00146 0.00153 0.00042
Cl3 0.00086 0.00172 -0.00073
Cl4 0.00119 0.00060 -0.00063
Cl5 -0.00013 -0.00009 -0.00034
Cl6 -0.00014 0.00051 -0.00003
Cl7 -0.00051 -0.00043 -0.00011
Cl8 0.00023 0.00004 0.00014
Cl9 0.00004 0.00036 0.00005
Cl10 0.00014 -0.00012 -0.00004
Cl11 0.00006 0.00008 -0.00003
Cl12 0.00118 0.00050 -0.00122
Cl13 0.00039 0.00007 -0.00035
Cl14 0.00018 -0.00012 0.00073
Cl15 0.00755 -0.00233 0.00009
Cl16 0.00076 -0.00110 -0.00002
Cl17 0.01186 -0.00131 0.00438
Cl18 0.00029 -0.00015 -0.00100
Cl19 0.00030 0.00029 0.00001
Cl20 0.00020 -0.00534 0.00338
Cl21 -0.00232 -0.00176 0.00158
Cl22 -0.04087 -0.02549 0.01809
Cl23 -0.00103 0.00002 0.00011
Cl24 0.00003 0.00022 -0.00118
Cl25 -0.00029 -0.00161 -0.00065
Cl26 0.00028 -0.00049 0.00015
Cl27 -0.00020 -0.00025 0.00010
K1 -0.00014 0.00015 0.00032
K2 -0.00010 0.00016 -0.00024
Ag1 0.00010 0.00036 0.00016
Ag2 -0.00075 -0.00009 -0.00102
Sn1 -0.00078 -0.00167 0.00002
Sn2 0.00001 0.00061 0.00056
Sn3 -0.00035 -0.00033 -0.00002
Sn4 -0.00061 -0.00018 0.00023
Sn5 -0.00279 0.00137 -0.00261
Sn6 -0.00102 0.00036 0.00254
Sn7 0.02216 0.02924 -0.02468
Sn8 0.00157 0.00096 0.00136
Sn9 -0.00049 0.00030 0.00012
Au1 -0.00253 0.00002 -0.00110
Au2 0.00001 0.00018 0.00023
Au3 0.00001 0.00019 -0.00120
Tl1 0.00260 0.00144 0.00218
Tl2 0.00001 -0.00015 -0.00001

Cl22 moved by -0.01500 0.00002 0.00002; energy -164297.031799
Cl1 -0.00203 -0.00164 -0.00074
Cl2 -0.00150 -0.00211 -0.00013
Cl3 -0.00142 -0.00184 -0.00025
Cl4 -0.00091 -0.00085 0.00034
Cl5 -0.00017 -0.00027 0.00042
Cl6 -0.00014 0.00063 0.00014
Cl7 0.00030 0.00003 0.00019
Cl8 0.00051 0.00002 0.00018
Cl9 0.00105 0.00007 0.00044
Cl10 -0.00006 -0.00014 0.00022
Cl11 -0.00039 0.00004 0.00022
Cl12 -0.00082 -0.00058 0.00094
Cl13 -0.00078 0.00009 0.00117
Cl14 -0.00035 -0.00024 -0.00009
Cl15 -0.00683 0.00215 0.00047
Cl16 -0.00157 0.00179 -0.00065
Cl17 -0.01200 0.00132 -0.00380
Cl18 0.00006 0.00027 0.00020
Cl19 0.00065 -0.00035 -0.00012
Cl20 0.00096 0.00550 -0.00354
Cl21 0.00247 0.00169 -0.00225
Cl22 0.04048 0.02620 -0.01842
Cl23 0.00108 0.00023 0.00000
Cl24 0.00003 -0.00001 -0.00005
Cl25 0.00001 -0.00041 -0.00008
Cl26 0.00004 -0.00038 0.00032
Cl27 -0.00015 -0.00039 0.00043
K1 -0.00039 0.00011 -0.00013
K2 0.00010 0.00019 -0.00042
Ag1 -0.00001 0.00032 -0.00025
Ag2 -0.00006 -0.00013 0.00021
Sn1 0.00148 0.00269 0.00063
Sn2 -0.00078 0.00019 -0.00044
Sn3 -0.00176 0.00042 -0.00099
Sn4 0.00130 -0.00008 -0.00123
Sn5 0.00269 -0.00177 0.00105
Sn6 0.00092 -0.00140 0.00025
Sn7 -0.02239 -0.02938 0.02517
Sn8 -0.00201 0.00035 0.00104
Sn9 0.00048 0.00083 -0.00110
Au1 0.00314 -0.00032 0.00143
Au2 -0.00003 0.00006 0.00018
Au3 0.00015 -0.00109 0.00022
Tl1 -0.00161 -0.00152 -0.00116
Tl2 0.00030 -0.00028 -0.00003

Cl22 moved by -0.00268 0.01476 0.00002; energy -164297.031594
Cl1 0.00001 0.00203 0.00050
Cl2 0.00101 0.00233 0.00030
Cl3 0.00078 0.00198 -0.00073
Cl4 0.00089 0.00045 -0.00117
Cl5 -0.00014 0.00006 -0.00065
Cl6 -0.00012 0.00046 -0.00004
Cl7 -0.00076 -0.00040 -0.00047
Cl8 0.00032 0.00013 0.00006
Cl9 -0.00026 0.00152 -0.00033
Cl10 -0.00003 -0.00006 -0.00047
Cl11 0.00011 0.00041 -0.00013
Cl12 0.00201 0.00089 -0.00193
Cl13 -0.00037 0.00021 0.00074
Cl14 -0.00001 -0.00031 0.00093
Cl15 0.00011 -0.00185 0.00114
Cl16 0.00120 -0.00191 0.00010
Cl17 -0.00328 -0.00187 0.00007
Cl18 0.00023 -0.00044 -0.00162
Cl19 0.00022 0.00092 0.00022
Cl20 -0.00326 0.01077 -0.00519
Cl21 -0.00063 -0.00336 -0.00267
Cl22 -0.01769 -0.07203 0.05778
Cl23 0.00003 0.00068 0.00020
Cl24 -0.00028 -0.00042 0.00135
Cl25 -0.00104 0.00232 0.00035
Cl26 0.00017 -0.00046 0.00021
Cl27 -0.00024 -0.00013 -0.00010
K1 -0.00035 0.00023 0.00069
K2 0.00005 -0.00027 -0.00070
Ag1 0.00001 0.00007 -0.00012
Ag2 0.00065 -0.00169 0.00050
Sn1 0.00090 -0.00324 0.00029
Sn2 0.00009 0.00072 0.00104
Sn3 -0.00009 -0.00110 0.00015
Sn4 -0.00105 -0.00010 0.00103
Sn5 -0.00089 0.00312 -0.00415
Sn6 -0.00036 0.00153 0.00317
Sn7 0.02576 0.06324 -0.04756
Sn8 0.00066 -0.00214 -0.00284
Sn9 0.00006 0.00050 0.00017
Au1 -0.00460 -0.00155 -0.00048
Au2 0.00004 0.00014 0.00017
Au3 0.00013 -0.00071 -0.00028
Tl1 -0.00022 -0.00061 0.00037
Tl2 0.00021 -0.00004 0.00010

Cl22 moved by 0.00268 -0.01476 -0.00002; energy -164297.031572
Cl1 -0.00044 -0.00197 -0.00095
Cl2 -0.00106 -0.00290 0.00000
Cl3 -0.00135 -0.00210 -0.00026
Cl4 -0.00061 -0.00069 0.00089
Cl5 -0.00017 -0.00042 0.00074
Cl6 -0.00016 0.00068 0.00016
Cl7 0.00053 0.00000 0.00055
Cl8 0.00041 -0.00007 0.00025
Cl9 0.00132 -0.00103 0.00079
Cl10 0.00011 -0.00020 0.00065
Cl11 -0.00044 -0.00029 0.00032
Cl12 -0.00163 -0.00096 0.00163
Cl13 -0.00003 -0.00005 0.00009
Cl14 -0.00017 -0.00004 -0.00029
Cl15 0.00031 0.00174 -0.00056
Cl16 -0.00200 0.00261 -0.00077
Cl17 0.00364 0.00176 0.00074
Cl18 0.00012 0.00056 0.00082
Cl19 0.00073 -0.00098 -0.00033
Cl20 0.00458 -0.01096 0.00526
Cl21 0.00081 0.00331 0.00202
Cl22 0.01870 0.07521 -0.06104
Cl23 0.00003 -0.00042 -0.00010
Cl24 0.00034 0.00063 -0.00256
Cl25 0.00075 -0.00431 -0.00107
Cl26 0.00015 -0.00041 0.00026
Cl27 -0.00010 -0.00051 0.00065
K1 -0.00018 0.00003 -0.00050
K2 -0.00005 0.00061 0.00005
Ag1 0.00008 0.00061 0.00001
Ag2 -0.00148 0.00148 -0.00133
Sn1 -0.00020 0.00425 0.00035
Sn2 -0.00086 0.00007 -0.00091
Sn3 -0.00198 0.00118 -0.00114
Sn4 0.00173 -0.00015 -0.00203
Sn5 0.00083 -0.00357 0.00260
Sn6 0.00025 -0.00257 -0.00037
Sn7 -0.02782 -0.06543 0.05064
Sn8 -0.00107 0.00338 0.00515
Sn9 -0.00005 0.00064 -0.00119
Au1 0.00526 0.00127 0.00080
Au2 -0.00006 0.00010 0.00025
Au3 0.00004 -0.00017 -0.00073
Tl1 0.00113 0.00044 0.00059
Tl2 0.00011 -0.00039 -0.00014

Cl22 moved by -0.00047 -0.00432 0.01436; energy -164297.031192
Cl1 -0.00123 -0.00100 -0.00109
Cl2 -0.00015 -0.00192 -0.00060
Cl3 -0.00105 -0.00159 0.00014
Cl4 -0.00060 -0.00065 0.00072
Cl5 -0.00033 -0.00041 0.00117
Cl6 -0.00022 0.00085 0.00035
Cl7 0.00077 -0.00008 0.00108
Cl8 0.00037 0.00000 0.00041
Cl9 0.00132 -0.00073 0.00041
Cl10 0.00044 -0.00038 0.00121
Cl11 -0.00042 -0.00041 0.00047
Cl12 -0.00199 -0.00123 0.00191
Cl13 -0.00149 -0.00005 0.00211
Cl14 -0.00019 -0.00002 -0.00042
Cl15 -0.00219 0.00224 -0.00089
Cl16 -0.00140 0.00178 -0.00056
Cl17 0.00466 0.00110 0.00020
Cl18 0.00010 0.00030 0.00062
Cl19 0.00073 -0.00068 -0.00042
Cl20 0.00348 -0.00555 0.00024
Cl21 -0.00061 -0.00248 0.01307
Cl22 0.02714 0.08779 -0.10003
Cl23 0.00041 -0.00029 -0.00037
Cl24 0.00003 0.00039 -0.00093
Cl25 0.00022 -0.00165 -0.00033
Cl26 -0.00016 0.00003 0.00065
Cl27 0.00013 -0.00056 0.00110
K1 0.00017 0.00016 -0.00127
K2 0.00017 0.00027 0.00004
Ag1 0.00006 0.00031 -0.00051
Ag2 -0.00078 0.00054 -0.00077
Sn1 0.00008 0.00278 0.00067
Sn2 -0.00105 -0.00005 -0.00172
Sn3 -0.00190 0.00080 -0.00092
Sn4 0.00153 0.00015 -0.00259
Sn5 0.00079 -0.00472 0.00332
Sn6 0.00027 -0.00190 -0.00065
Sn7 -0.03713 -0.08134 0.07917
Sn8 -0.00170 0.00169 0.00397
Sn9 0.00081 0.00099 -0.00267
Au1 0.00510 0.00082 0.00055
Au2 0.00001 0.00014 0.00036
Au3 -0.00007 0.00016 -0.00106
Tl1 0.00566 0.00476 0.00445
Tl2 0.00023 -0.00035 -0.00060

Cl22 moved by 0.00047 0.00432 -0.01436; energy -164297.031227
Cl1 0.00078 0.00104 0.00064
Cl2 0.00006 0.00131 0.00090
Cl3 0.00047 0.00143 -0.00114
Cl4 0.00088 0.00041 -0.00101
Cl5 0.00003 0.00005 -0.00109
Cl6 -0.00006 0.00029 -0.00024
Cl7 -0.00102 -0.00031 -0.00105
Cl8 0.00036 0.00006 -0.00009
Cl9 -0.00023 0.00117 0.00008
Cl10 -0.00035 0.00012 -0.00102
Cl11 0.00010 0.00053 -0.00028
Cl12 0.00239 0.00119 -0.00222
Cl13 0.00112 0.00021 -0.00132
Cl14 0.00001 -0.00033 0.00106
Cl15 0.00260 -0.00237 0.00149
Cl16 0.00058 -0.00106 -0.00012
Cl17 -0.00432 -0.00119 0.00064
Cl18 0.00024 -0.00018 -0.00142
Cl19 0.00022 0.00061 0.00032
Cl20 -0.00226 0.00560 -0.00037
Cl21 0.00079 0.00231 -0.01315
Cl22 -0.02530 -0.08190 0.09571
Cl23 -0.00034 0.00054 0.00046
Cl24 0.00004 -0.00017 -0.00033
Cl25 -0.00050 -0.00041 -0.00042
Cl26 0.00049 -0.00091 -0.00019
Cl27 -0.00048 -0.00008 -0.00057
K1 -0.00069 0.00009 0.00145
K2 -0.00017 0.00008 -0.00070
Ag1 0.00003 0.00037 0.00042
Ag2 -0.00004 -0.00074 -0.00005
Sn1 0.00063 -0.00173 -0.00002
Sn2 0.00030 0.00086 0.00186
Sn3 -0.00019 -0.00071 -0.00010
Sn4 -0.00087 -0.00040 0.00159
Sn5 -0.00085 0.00428 -0.00487
Sn6 -0.00036 0.00084 0.00345
Sn7 0.03437 0.07636 -0.07532
Sn8 0.00125 -0.00037 -0.00156
Sn9 -0.00083 0.00014 0.00170
Au1 -0.00442 -0.00110 -0.00023
Au2 -0.00003 0.00011 0.00005
Au3 0.00024 -0.00104 0.00005
Tl1 -0.00474 -0.00492 -0.00358
Tl2 0.00008 -0.00008 0.00058

Cl23 moved by 0.01500 -0.00002 -0.00002; energy -164297.031502
Cl1 0.00510 0.00133 -0.00241
Cl2 0.00468 -0.00169 0.00071
Cl3 0.00420 0.00121 -0.00131
Cl4 0.00217 0.00210 0.00003
Cl5 0.00013 -0.00027 -0.00014
Cl6 0.00019 0.00018 -0.00015
Cl7 -0.00010 -0.00018 0.00007
Cl8 0.00034 0.00004 0.00012
Cl9 0.00017 -0.00074 0.00196
Cl10 0.00021 -0.00009 0.00007
Cl11 0.00008 0.00002 0.00007
Cl12 0.00055 0.00004 -0.00143
Cl13 -0.00038 0.00012 0.00053
Cl14 0.00044 -0.00018 0.00029
Cl15 0.00329 -0.00316 -0.00053
Cl16 0.00069 -0.00003 -0.00001
Cl17 0.00117 0.00115 0.00147
Cl18 0.00085 0.00065 -0.00021
Cl19 0.00058 -0.00013 -0.00004
Cl20 0.00048 -0.00050 0.00103
Cl21 -0.00069 -0.00012 -0.00053
Cl22 -0.00117 0.00016 0.00013
Cl23 -0.07941 -0.01486 -0.01859
Cl24 0.00537 0.00262 -0.00713
Cl25 0.01338 -0.00968 0.00132
Cl26 0.00019 0.00020 0.00205
Cl27 -0.00088 -0.00078 0.00033
K1 0.00029 -0.00026 0.00031
K2 0.00042 0.00028 -0.00025
Ag1 0.00040 0.00169 0.00131
Ag2 -0.00085 0.00071 -0.00065
Sn1 -0.00684 0.00105 0.00020
Sn2 -0.00071 0.00059 0.00006
Sn3 -0.00186 0.00037 -0.00142
Sn4 -0.00081 -0.00011 -0.00012
Sn5 -0.00290 -0.00089 -0.00122
Sn6 -0.00236 -0.00215 0.00161
Sn7 0.00099 -0.00038 0.00004
Sn8 0.05096 0.02211 0.02606
Sn9 0.00038 -0.00063 -0.00128
Au1 0.00047 0.00033 0.00015
Au2 -0.00016 0.00018 0.00030
Au3 -0.00007 -0.00023 -0.00087
Tl1 0.00260 -0.00017 -0.00175
Tl2 -0.00158 0.00011 -0.00015

Cl23 moved by -0.01500 0.00002 0.00002; energy -164297.031484
Cl1 -0.00559 -0.00126 0.00194
Cl2 -0.00474 0.00110 -0.00041
Cl3 -0.00463 -0.00131 0.00032
Cl4 -0.00190 -0.00235 -0.00030
Cl5 -0.00042 -0.00009 0.00023
Cl6 -0.00046 0.00096 0.00026
Cl7 -0.00011 -0.00022 0.00000
Cl8 0.00040 0.00003 0.00019
Cl9 0.00094 0.00117 -0.00146
Cl10 -0.00014 -0.00017 0.00011
Cl11 -0.00042 0.00009 0.00013
Cl12 -0.00022 -0.00013 0.00117
Cl13 -0.00001 0.00006 0.00029
Cl14 -0.00062 -0.00018 0.00034
Cl15 -0.00281 0.00300 0.00110
Cl16 -0.00151 0.00073 -0.00066
Cl17 -0.00086 -0.00121 -0.00069
Cl18 -0.00050 -0.00053 -0.00058
Cl19 0.00038 0.00006 -0.00007
Cl20 0.00070 0.00062 -0.00116
Cl21 0.00086 0.00004 -0.00005
Cl22 0.00094 0.00054 -0.00047
Cl23 0.08298 0.01650 0.02064
Cl24 -0.00547 -0.00249 0.00596
Cl25 -0.01403 0.00786 -0.00214
Cl26 0.00011 -0.00108 -0.00158
Cl27 0.00054 0.00013 0.00015
K1 -0.00083 0.00051 -0.00012
K2 -0.00042 0.00007 -0.00041
Ag1 -0.00036 -0.00100 -0.00139
Ag2 0.00003 -0.00097 -0.00018
Sn1 0.00758 -0.00001 0.00049
Sn2 -0.00005 0.00020 0.00006
Sn3 -0.00027 -0.00027 0.00041
Sn4 0.00150 -0.00014 -0.00089
Sn5 0.00282 0.00047 -0.00031
Sn6 0.00227 0.00111 0.00115
Sn7 -0.00161 0.00048 0.00024
Sn8 -0.05463 -0.02223 -0.02543
Sn9 -0.00037 0.00177 0.00032
Au1 0.00019 -0.00059 0.00016
Au2 0.00014 0.00007 0.00012
Au3 0.00023 -0.00066 -0.00012
Tl1 -0.00155 -0.00012 0.00252
Tl2 0.00190 -0.00054 0.00010

Cl23 moved by -0.00268 0.01476 0.00002; energy -164297.031664
Cl1 0.00429 0.00055 -0.00374
Cl2 0.00009 -0.00263 0.00025
Cl3 0.00046 -0.00038 -0.00074
Cl4 0.00149 0.00194 -0.00096
Cl5 -0.00032 -0.00004 0.00013
Cl6 -0.00022 0.00051 0.00006
Cl7 -0.00013 -0.00010 0.00014
Cl8 0.00032 -0.00001 0.00006
Cl9 -0.00064 -0.00021 -0.00008
Cl10 0.00000 -0.00006 0.00015
Cl11 -0.00018 0.00001 0.00007
Cl12 -0.00002 -0.00014 0.00063
Cl13 -0.00015 -0.00009 0.00081
Cl14 -0.00009 0.00013 0.00060
Cl15 -0.00108 0.00157 0.00069
Cl16 -0.00079 0.00110 -0.00075
Cl17 0.00046 0.00038 0.00078
Cl18 0.00033 0.00040 -0.00027
Cl19 0.00045 -0.00015 -0.00006
Cl20 0.00012 0.00220 0.00008
Cl21 0.00081 0.00511 0.00078
Cl22 -0.00003 0.00092 -0.00051
Cl23 -0.00133 -0.06019 0.00079
Cl24 0.00229 0.00019 -0.00289
Cl25 -0.01232 -0.00209 -0.00378
Cl26 0.00034 -0.00104 0.00009
Cl27 -0.00097 0.00129 0.00574
K1 -0.00033 -0.00030 0.00050
K2 0.00009 0.00027 -0.00007
Ag1 0.00059 0.00147 -0.00025
Ag2 0.00319 0.03612 -0.00666
Sn1 0.00029 0.00197 0.00171
Sn2 -0.00030 0.00039 -0.00023
Sn3 -0.00057 0.00019 -0.00075
Sn4 0.00078 -0.00025 -0.00093
Sn5 0.00045 -0.00149 -0.00056
Sn6 -0.00069 -0.00235 0.00197
Sn7 0.00008 -0.00205 -0.00152
Sn8 0.00748 0.01370 0.00695
Sn9 -0.00170 0.00147 -0.00249
Au1 0.00032 -0.00021 0.00042
Au2 -0.00007 0.00003 0.00020
Au3 0.00010 -0.00024 -0.00079
Tl1 -0.00286 0.00199 0.00418
Tl2 -0.00006 0.00009 0.00024

Cl23 moved by 0.00268 -0.01476 -0.00002; energy -164297.031674
Cl1 -0.00470 -0.00047 0.00325
Cl2 -0.00013 0.00203 0.00005
Cl3 -0.00103 0.00024 -0.00026
Cl4 -0.00122 -0.00217 0.00067
Cl5 0.00002 -0.00032 -0.00004
Cl6 -0.00005 0.00062 0.00005
Cl7 -0.00009 -0.00030 -0.00007
Cl8 0.00041 0.00007 0.00025
Cl9 0.00173 0.00063 0.00058
Cl10 0.00008 -0.00020 0.00004
Cl11 -0.00015 0.00011 0.00012
Cl12 0.00035 0.00004 -0.00088
Cl13 -0.00024 0.00026 0.00002
Cl14 -0.00009 -0.00048 0.00004
Cl15 0.00154 -0.00170 -0.00010
Cl16 -0.00002 -0.00040 0.00008
Cl17 -0.00014 -0.00044 0.00001
Cl18 0.00002 -0.00028 -0.00053
Cl19 0.00051 0.00008 -0.00005
Cl20 0.00106 -0.00200 -0.00025
Cl21 -0.00067 -0.00542 -0.00139
Cl22 -0.00020 -0.00021 0.00015
Cl23 0.00077 0.05752 -0.00017
Cl24 -0.00222 0.00004 0.00162
Cl25 0.01185 0.00011 0.00302
Cl26 -0.00003 0.00017 0.00038
Cl27 0.00059 -0.00189 -0.00509
K1 -0.00020 0.00056 -0.00033
K2 -0.00008 0.00008 -0.00059
Ag1 -0.00050 -0.00078 0.00015
Ag2 -0.00349 -0.03357 0.00532
Sn1 0.00042 -0.00093 -0.00104
Sn2 -0.00047 0.00040 0.00036
Sn3 -0.00154 -0.00009 -0.00026
Sn4 -0.00008 0.00000 -0.00009
Sn5 -0.00053 0.00105 -0.00098
Sn6 0.00060 0.00130 0.00081
Sn7 -0.00065 0.00214 0.00185
Sn8 -0.00771 -0.01228 -0.00448
Sn9 0.00167 -0.00034 0.00149
Au1 0.00035 -0.00005 -0.00011
Au2 0.00005 0.00021 0.00022
Au3 0.00006 -0.00064 -0.00021
Tl1 0.00381 -0.00219 -0.00331
Tl2 0.00037 -0.00052 -0.00027

Cl23 moved by -0.00047 -0.00432 0.01436; energy -164297.031838
Cl1 -0.00306 -0.00075 0.00165
Cl2 -0.00008 -0.00155 0.00025
Cl3 0.00047 0.00056 -0.00146
Cl4 0.00128 0.00072 0.00025
Cl5 -0.00024 -0.00014 0.00004
Cl6 -0.00024 0.00076 0.00012
Cl7 -0.00013 -0.00014 0.00015
Cl8 0.00021 -0.00010 0.00063
Cl9 0.00282 0.00020 0.00238
Cl10 0.00025 -0.00022 0.00050
Cl11 -0.00009 -0.00001 0.00034
Cl12 0.00003 -0.00008 0.00028
Cl13 -0.00032 0.00013 0.00074
Cl14 -0.00010 0.00000 0.00078
Cl15 -0.00084 0.00125 0.00081
Cl16 -0.00070 0.00072 -0.00084
Cl17 0.00030 0.00014 0.00083
Cl18 0.00015 -0.00014 -0.00055
Cl19 0.00054 -0.00017 0.00005
Cl20 0.00107 -0.00126 0.00003
Cl21 -0.00055 -0.00234 -0.00166
Cl22 0.00000 0.00037 -0.00047
Cl23 -0.01177 0.01564 -0.03245
Cl24 -0.00585 -0.00223 -0.00298
Cl25 0.00257 -0.00183 -0.00137
Cl26 0.00114 0.00065 0.00411
Cl27 -0.00013 0.00105 0.00145
K1 -0.00004 0.00048 -0.00031
K2 0.00001 0.00039 -0.00083
Ag1 0.00083 -0.00005 -0.00002
Ag2 -0.00286 -0.02117 0.00223
Sn1 0.00033 0.00088 0.00203
Sn2 -0.00031 0.00019 -0.00017
Sn3 -0.00192 0.00056 -0.00188
Sn4 0.00036 -0.00008 -0.00134
Sn5 0.00044 -0.00091 -0.00082
Sn6 -0.00032 -0.00113 0.00215
Sn7 0.00009 0.00034 0.00180
Sn8 0.02224 0.00759 0.01974
Sn9 -0.00020 -0.00073 -0.00196
Au1 0.00042 0.00009 0.00021
Au2 -0.00010 0.00017 0.00014
Au3 0.00007 -0.00050 -0.00067
Tl1 -0.00564 0.00267 0.00635
Tl2 -0.00013 -0.00001 -0.00025

Cl23 moved by 0.00047 0.00432 -0.01436; energy -164297.031839
Cl1 0.00264 0.00083 -0.00213
Cl2 0.00004 0.00094 0.00005
Cl3 -0.00104 -0.00069 0.00045
Cl4 -0.00103 -0.00099 -0.00053
Cl5 -0.00006 -0.00022 0.00004
Cl6 -0.00004 0.00038 -0.00001
Cl7 -0.00009 -0.00025 -0.00007
Cl8 0.00052 0.00016 -0.00032
Cl9 -0.00180 0.00024 -0.00199
Cl10 -0.00018 -0.00005 -0.00031
Cl11 -0.00025 0.00012 -0.00014
Cl12 0.00030 -0.00001 -0.00051
Cl13 -0.00007 0.00005 0.00009
Cl14 -0.00007 -0.00035 -0.00014
Cl15 0.00129 -0.00139 -0.00023
Cl16 -0.00011 -0.00002 0.00017
Cl17 0.00002 -0.00020 -0.00003
Cl18 0.00019 0.00025 -0.00025
Cl19 0.00041 0.00011 -0.00015
Cl20 0.00008 0.00144 -0.00018
Cl21 0.00071 0.00223 0.00104
Cl22 -0.00023 0.00035 0.00012
Cl23 0.01170 -0.01561 0.03212
Cl24 0.00581 0.00241 0.00175
Cl25 -0.00281 -0.00024 0.00065
Cl26 -0.00077 -0.00150 -0.00349
Cl27 -0.00021 -0.00166 -0.00091
K1 -0.00049 -0.00022 0.00048
K2 -0.00001 -0.00004 0.00017
Ag1 -0.00073 0.00072 -0.00007
Ag2 0.00214 0.02141 -0.00283
Sn1 0.00036 0.00017 -0.00137
Sn2 -0.00046 0.00060 0.00030
Sn3 -0.00015 -0.00046 0.00086
Sn4 0.00035 -0.00018 0.00031
Sn5 -0.00052 0.00047 -0.00073
Sn6 0.00023 0.00009 0.00063
Sn7 -0.00066 -0.00026 -0.00149
Sn8 -0.02273 -0.00641 -0.01712
Sn9 0.00020 0.00183 0.00096
Au1 0.00025 -0.00034 0.00010
Au2 0.00007 0.00007 0.00027
Au3 0.00009 -0.00038 -0.00033
Tl1 0.00669 -0.00299 -0.00545
Tl2 0.00044 -0.00042 0.00022

Cl24 moved by 0.01500 -0.00002 -0.00002; energy -164297.031948
Cl1 0.00022 0.00014 -0.00033
Cl2 -0.00082 0.00051 0.00011
Cl3 0.00000 -0.00083 0.00054
Cl4 0.00057 0.00033 -0.00013
Cl5 -0.00018 -0.00047 0.00008
Cl6 0.00108 -0.00081 -0.00195
Cl7 -0.00037 -0.00052 0.00000
Cl8 0.00014 0.00006 0.00000
Cl9 0.00055 0.00158 -0.00217
Cl10 0.00050 0.00052 -0.00026
Cl11 -0.00006 0.00071 -0.00080
Cl12 0.00046 -0.00001 -0.00042
Cl13 -0.00012 0.00006 0.00032
Cl14 -0.00004 -0.00023 0.00013
Cl15 0.00037 -0.00026 0.00025
Cl16 0.00108 0.00218 0.00065
Cl17 -0.00017 -0.00035 -0.00002
Cl18 0.00175 0.00456 -0.00222
Cl19 0.00025 0.00013 -0.00009
Cl20 0.00050 0.00001 -0.00012
Cl21 0.00076 -0.00135 -0.00146
Cl22 -0.00012 0.00006 -0.00028
Cl23 0.00553 0.00347 -0.00494
Cl24 -0.02051 -0.00624 0.01603
Cl25 -0.00199 -0.00047 0.00209
Cl26 0.00116 -0.00108 -0.00002
Cl27 0.00120 0.00087 0.00078
K1 0.00152 -0.00134 0.00067
K2 -0.00026 0.00006 -0.00009
Ag1 -0.00142 0.00011 0.00119
Ag2 -0.00072 -0.00110 -0.00053
Sn1 0.00069 0.00062 -0.00093
Sn2 -0.00039 0.00159 0.00022
Sn3 0.00034 -0.00028 0.00076
Sn4 0.00018 -0.00084 0.00011
Sn5 0.00011 0.00015 -0.00080
Sn6 0.00030 -0.00288 0.00075
Sn7 0.00048 0.00086 0.00096
Sn8 0.00767 0.00013 -0.00880
Sn9 -0.00046 0.00092 -0.00087
Au1 0.00048 -0.00020 -0.00014
Au2 -0.00012 -0.00005 0.00030
Au3 0.00012 -0.00040 -0.00030
Tl1 -0.00063 0.00045 0.00070
Tl2 0.00038 -0.00033 0.00103

Cl24 moved by -0.01500 0.00002 0.00002; energy -164297.031946
Cl1 -0.00067 -0.00007 -0.00013
Cl2 0.00077 -0.00111 0.00019
Cl3 -0.00058 0.00070 -0.00155
Cl4 -0.00029 -0.00058 -0.00015
Cl5 -0.00012 0.00011 0.00000
Cl6 -0.00134 0.00194 0.00204
Cl7 0.00015 0.00012 0.00008
Cl8 0.00060 0.00000 0.00032
Cl9 0.00054 -0.00118 0.00273
Cl10 -0.00043 -0.00080 0.00047
Cl11 -0.00027 -0.00062 0.00102
Cl12 -0.00014 -0.00009 0.00018
Cl13 -0.00027 0.00011 0.00052
Cl14 -0.00013 -0.00012 0.00052
Cl15 0.00008 0.00013 0.00033
Cl16 -0.00195 -0.00152 -0.00135
Cl17 0.00049 0.00029 0.00081
Cl18 -0.00140 -0.00452 0.00145
Cl19 0.00071 -0.00020 -0.00002
Cl20 0.00067 0.00015 -0.00002
Cl21 -0.00058 0.00124 0.00084
Cl22 -0.00012 0.00068 -0.00008
Cl23 -0.00532 -0.00311 0.00489
Cl24 0.02069 0.00676 -0.01708
Cl25 0.00174 -0.00162 -0.00278
Cl26 -0.00087 0.00023 0.00050
Cl27 -0.00154 -0.00152 -0.00025
K1 -0.00203 0.00152 -0.00044
K2 0.00027 0.00029 -0.00057
Ag1 0.00148 0.00037 -0.00138
Ag2 -0.00008 0.00089 -0.00028
Sn1 -0.00002 0.00043 0.00159
Sn2 -0.00038 -0.00079 -0.00009
Sn3 -0.00248 0.00038 -0.00180
Sn4 0.00053 0.00061 -0.00115
Sn5 -0.00019 -0.00059 -0.00074
Sn6 -0.00042 0.00184 0.00204
Sn7 -0.00106 -0.00080 -0.00066
Sn8 -0.00816 0.00124 0.01106
Sn9 0.00046 0.00020 -0.00013
Au1 0.00020 -0.00006 0.00045
Au2 0.00010 0.00029 0.00011
Au3 0.00005 -0.00049 -0.00070
Tl1 0.00153 -0.00066 0.00025
Tl2 -0.00019 -0.00009 -0.00103

Cl24 moved by -0.00268 0.01476 0.00002; energy -164297.031681
Cl1 -0.00043 0.00003 -0.00038
Cl2 -0.00014 -0.00019 0.00011
Cl3 -0.00075 0.00026 -0.00098
Cl4 0.00126 0.00092 -0.00043
Cl5 0.00008 0.00021 -0.00025
Cl6 -0.00383 0.00523 0.00456
Cl7 0.00019 0.00034 -0.00012
Cl8 0.00067 0.00006 -0.00069
Cl9 0.00042 0.00012 0.00000
Cl10 -0.00032 -0.00012 -0.00029
Cl11 -0.00019 -0.00006 0.00015
Cl12 0.00012 -0.00002 -0.00015
Cl13 -0.00005 0.00008 0.00050
Cl14 -0.00009 -0.00005 0.00082
Cl15 0.00034 -0.00017 0.00034
Cl16 0.00037 0.00051 -0.00011
Cl17 0.00001 -0.00018 0.00036
Cl18 0.00441 0.00608 -0.00350
Cl19 0.00052 -0.00013 -0.00017
Cl20 0.00039 0.00063 0.00007
Cl21 -0.00084 0.00139 0.00165
Cl22 0.00000 -0.00008 -0.00002
Cl23 0.00155 0.00005 -0.00123
Cl24 -0.00280 -0.05803 0.00469
Cl25 0.00010 0.00526 -0.01386
Cl26 0.00034 -0.00061 0.00029
Cl27 -0.00002 0.00111 0.00119
K1 -0.00123 0.00145 -0.00001
K2 0.00005 0.00026 -0.00028
Ag1 0.00259 0.03243 0.01483
Ag2 -0.00090 -0.00049 -0.00037
Sn1 0.00254 -0.00029 0.00161
Sn2 -0.00002 -0.00270 0.00096
Sn3 -0.00139 0.00002 0.00040
Sn4 0.00018 -0.00017 0.00019
Sn5 -0.00012 -0.00005 -0.00131
Sn6 -0.00213 -0.00367 0.00024
Sn7 -0.00034 -0.00098 -0.00182
Sn8 0.00058 0.00994 -0.00627
Sn9 -0.00105 0.00064 -0.00111
Au1 0.00033 -0.00037 -0.00010
Au2 0.00014 0.00007 0.00016
Au3 0.00027 -0.00050 -0.00059
Tl1 0.00027 0.00038 0.00051
Tl2 -0.00103 0.00138 0.00043

Cl24 moved by 0.00268 -0.01476 -0.00002; energy -164297.031689
Cl1 -0.00004 0.00003 -0.00009
Cl2 0.00009 -0.00042 0.00018
Cl3 0.00016 -0.00041 -0.00001
Cl4 -0.00102 -0.00119 0.00016
Cl5 -0.00036 -0.00059 0.00035
Cl6 0.00353 -0.00405 -0.00438
Cl7 -0.00041 -0.00074 0.00020
Cl8 0.00007 0.00000 0.00102
Cl9 0.00068 0.00027 0.00055
Cl10 0.00040 -0.00014 0.00049
Cl11 -0.00014 0.00017 0.00004
Cl12 0.00021 -0.00007 -0.00009
Cl13 -0.00034 0.00009 0.00033
Cl14 -0.00009 -0.00030 -0.00019
Cl15 0.00011 0.00005 0.00024
Cl16 -0.00120 0.00022 -0.00057
Cl17 0.00032 0.00012 0.00043
Cl18 -0.00419 -0.00610 0.00281
Cl19 0.00044 0.00006 0.00006
Cl20 0.00078 -0.00048 -0.00021
Cl21 0.00105 -0.00150 -0.00228
Cl22 -0.00023 0.00082 -0.00034
Cl23 -0.00152 0.00017 0.00132
Cl24 0.00275 0.05597 -0.00718
Cl25 -0.00035 -0.00706 0.01285
Cl26 -0.00002 -0.00026 0.00018
Cl27 -0.00034 -0.00171 -0.00065
K1 0.00080 -0.00134 0.00029
K2 -0.00005 0.00009 -0.00038
Ag1 -0.00242 -0.02934 -0.01386
Ag2 0.00009 0.00029 -0.00044
Sn1 -0.00183 0.00136 -0.00096
Sn2 -0.00076 0.00352 -0.00082
Sn3 -0.00074 0.00009 -0.00144
Sn4 0.00053 -0.00009 -0.00122
Sn5 0.00005 -0.00040 -0.00021
Sn6 0.00209 0.00266 0.00255
Sn7 -0.00024 0.00105 0.00215
Sn8 -0.00098 -0.00875 0.00874
Sn9 0.00106 0.00049 0.00014
Au1 0.00034 0.00011 0.00041
Au2 -0.00016 0.00017 0.00025
Au3 -0.00011 -0.00039 -0.00041
Tl1 0.00063 -0.00060 0.00043
Tl2 0.00135 -0.00184 -0.00046

Cl24 moved by -0.00047 -0.00432 0.01436; energy -164297.031577
Cl1 -0.00032 -0.00014 -0.00006
Cl2 0.00130 -0.00160 0.00029
Cl3 -0.00005 0.00052 -0.00183
Cl4 -0.00034 -0.00065 -0.00058
Cl5 -0.00009 -0.00042 -0.00050
Cl6 -0.00318 0.00372 0.00284
Cl7 -0.00015 -0.00018 0.00042
Cl8 -0.00064 -0.00127 0.00516
Cl9 0.00073 -0.00536 0.01041
Cl10 0.00016 -0.00073 0.00100
Cl11 -0.00014 -0.00040 0.00090
Cl12 -0.00053 -0.00004 0.00075
Cl13 -0.00020 0.00014 0.00081
Cl14 -0.00005 0.00003 0.00115
Cl15 0.00003 0.00027 0.00054
Cl16 0.00002 0.00034 -0.00126
Cl17 0.00105 0.00059 0.00172
Cl18 -0.00450 -0.00809 0.00087
Cl19 0.00078 -0.00025 0.00056
Cl20 0.00075 -0.00025 -0.00026
Cl21 -0.00021 0.00005 -0.00174
Cl22 -0.00068 0.00231 0.00001
Cl23 -0.00711 -0.00344 -0.00272
Cl24 0.01773 0.02578 -0.06351
Cl25 0.00173 -0.00914 0.00004
Cl26 -0.00033 0.00086 0.00064
Cl27 -0.00012 0.00015 -0.00020
K1 -0.00031 0.00021 0.00088
K2 0.00032 0.00058 -0.00141
Ag1 0.00272 -0.00329 -0.00062
Ag2 0.00020 0.00127 0.00019
Sn1 -0.00175 0.00161 0.00113
Sn2 0.00014 -0.00174 0.00013
Sn3 -0.00365 0.00181 -0.00757
Sn4 0.00067 0.00037 -0.00246
Sn5 -0.00052 -0.00145 -0.00130
Sn6 0.00103 0.00166 0.00546
Sn7 -0.00059 -0.00103 0.00181
Sn8 -0.00902 -0.00144 0.05001
Sn9 -0.00016 -0.00036 -0.00108
Au1 0.00013 0.00027 0.00053
Au2 0.00021 0.00046 -0.00010
Au3 -0.00008 -0.00028 -0.00110
Tl1 0.00188 -0.00081 0.00010
Tl2 0.00309 -0.00061 -0.00004

Cl24 moved by 0.00047 0.00432 -0.01436; energy -164297.031578
Cl1 -0.00013 0.00020 -0.00039
Cl2 -0.00137 0.00101 0.00002
Cl3 -0.00052 -0.00067 0.00085
Cl4 0.00062 0.00040 0.00030
Cl5 -0.00020 0.00006 0.00058
Cl6 0.00292 -0.00261 -0.00275
Cl7 -0.00008 -0.00022 -0.00035
Cl8 0.00138 0.00131 -0.00478
Cl9 0.00036 0.00584 -0.01000
Cl10 -0.00009 0.00047 -0.00082
Cl11 -0.00020 0.00051 -0.00072
Cl12 0.00086 -0.00006 -0.00100
Cl13 -0.00019 0.00004 0.00001
Cl14 -0.00013 -0.00038 -0.00051
Cl15 0.00042 -0.00040 0.00005
Cl16 -0.00083 0.00039 0.00060
Cl17 -0.00075 -0.00067 -0.00093
Cl18 0.00475 0.00804 -0.00163
Cl19 0.00017 0.00019 -0.00066
Cl20 0.00041 0.00040 0.00013
Cl21 0.00037 -0.00013 0.00117
Cl22 0.00046 -0.00161 -0.00036
Cl23 0.00725 0.00373 0.00286
Cl24 -0.01895 -0.02618 0.06568
Cl25 -0.00201 0.00727 -0.00077
Cl26 0.00065 -0.00174 -0.00016
Cl27 -0.00023 -0.00079 0.00072
K1 -0.00014 -0.00006 -0.00063
K2 -0.00033 -0.00024 0.00076
Ag1 -0.00265 0.00387 0.00043
Ag2 -0.00102 -0.00148 -0.00101
Sn1 0.00245 -0.00055 -0.00050
Sn2 -0.00092 0.00257 0.00000
Sn3 0.00161 -0.00172 0.00657
Sn4 0.00004 -0.00063 0.00145
Sn5 0.00046 0.00103 -0.00024
Sn6 -0.00115 -0.00278 -0.00267
Sn7 0.00001 0.00111 -0.00155
Sn8 0.00978 0.00354 -0.05110
Sn9 0.00016 0.00149 0.00011
Au1 0.00054 -0.00053 -0.00022
Au2 -0.00023 -0.00022 0.00052
Au3 0.00024 -0.00060 0.00010
Tl1 -0.00100 0.00060 0.00083
Tl2 -0.00278 0.00017 0.00005

Cl25 moved by 0.01500 -0.00002 -0.00002; energy -164297.031797
Cl1 0.00774 0.00181 0.00266
Cl2 0.00458 0.00224 0.00555
Cl3 0.00424 0.00048 -0.00114
Cl4 0.00078 0.00022 -0.00053
Cl5 0.00092 -0.00168 -0.00242
Cl6 -0.00028 0.00086 -0.00021
Cl7 -0.00027 -0.00021 -0.00002
Cl8 0.00004 -0.00003 0.00031
Cl9 0.00066 -0.00001 -0.00277
Cl10 0.00024 -0.00012 0.00026
Cl11 -0.00013 0.00021 0.00018
Cl12 0.00027 -0.00001 -0.00010
Cl13 -0.00011 0.00005 0.00068
Cl14 0.00006 -0.00013 0.00119
Cl15 0.00144 -0.00101 0.00080
Cl16 0.00046 -0.00052 -0.00039
Cl17 -0.00061 -0.00146 0.00092
Cl18 0.00018 -0.00040 -0.00130
Cl19 0.00003 0.00035 0.00015
Cl20 0.00059 0.00276 -0.00178
Cl21 -0.00027 -0.00106 -0.00094
Cl22 -0.00026 -0.00057 -0.00009
Cl23 0.01392 -0.00985 0.00039
Cl24 -0.00183 0.00005 0.00125
Cl25 -0.04035 0.01838 -0.00445
Cl26 0.00034 -0.00029 0.00048
Cl27 0.00272 0.00079 0.00418
K1 -0.00016 0.00048 -0.00011
K2 -0.00048 0.00018 -0.00072
Ag1 0.00013 -0.00008 -0.00005
Ag2 -0.00250 -0.00104 0.00089
Sn1 -0.00147 -0.00315 -0.00158
Sn2 -0.00026 0.00000 0.00087
Sn3 0.00106 -0.00033 -0.00007
Sn4 0.00011 -0.00044 -0.00091
Sn5 0.00015 0.00045 -0.00250
Sn6 -0.00148 -0.00029 0.00296
Sn7 0.00286 0.00088 0.00018
Sn8 0.00823 -0.00923 -0.00183
Sn9 -0.00123 0.00104 -0.00190
Au1 0.00153 0.00173 0.00035
Au2 -0.00015 0.00001 0.00015
Au3 0.00007 -0.00024 -0.00068
Tl1 -0.00177 -0.00032 0.00176
Tl2 0.00029 -0.00048 0.00035

Cl25 moved by -0.01500 0.00002 0.00002; energy -164297.031799
Cl1 -0.00833 -0.00178 -0.00316
Cl2 -0.00471 -0.00291 -0.00539
Cl3 -0.00500 -0.00065 0.00018
Cl4 -0.00051 -0.00047 0.00025
Cl5 -0.00121 0.00132 0.00255
Cl6 0.00000 0.00027 0.00032
Cl7 0.00006 -0.00018 0.00009
Cl8 0.00070 0.00010 0.00000
Cl9 0.00043 0.00042 0.00325
Cl10 -0.00016 -0.00014 -0.00007
Cl11 -0.00021 -0.00010 0.00001
Cl12 0.00006 -0.00008 -0.00015
Cl13 -0.00028 0.00012 0.00014
Cl14 -0.00024 -0.00022 -0.00057
Cl15 -0.00101 0.00089 -0.00023
Cl16 -0.00129 0.00124 -0.00028
Cl17 0.00095 0.00142 -0.00015
Cl18 0.00017 0.00053 0.00053
Cl19 0.00094 -0.00043 -0.00026
Cl20 0.00056 -0.00254 0.00160
Cl21 0.00043 0.00099 0.00035
Cl22 0.00003 0.00132 -0.00027
Cl23 -0.01348 0.00973 -0.00024
Cl24 0.00190 0.00026 -0.00251
Cl25 0.04052 -0.02009 0.00406
Cl26 -0.00003 -0.00058 0.00000
Cl27 -0.00309 -0.00143 -0.00361
K1 -0.00037 -0.00023 0.00030
K2 0.00049 0.00017 0.00007
Ag1 -0.00002 0.00077 -0.00009
Ag2 0.00176 0.00085 -0.00170
Sn1 0.00171 0.00444 0.00207
Sn2 -0.00051 0.00081 -0.00074
Sn3 -0.00318 0.00042 -0.00094
Sn4 0.00059 0.00019 -0.00010
Sn5 -0.00022 -0.00090 0.00100
Sn6 0.00139 -0.00078 -0.00022
Sn7 -0.00346 -0.00083 0.00010
Sn8 -0.00861 0.01026 0.00416
Sn9 0.00124 0.00009 0.00093
Au1 -0.00088 -0.00203 -0.00005
Au2 0.00013 0.00023 0.00027
Au3 0.00009 -0.00065 -0.00032
Tl1 0.00267 0.00013 -0.00080
Tl2 0.00001 0.00005 -0.00039

Cl25 moved by -0.00268 0.01476 0.00002; energy -164297.031437
Cl1 -0.00735 -0.00186 -0.00279
Cl2 0.00237 -0.00081 0.00224
Cl3 -0.00055 -0.00136 0.00018
Cl4 -0.00005 -0.00012 0.00005
Cl5 -0.00275 0.00160 0.00489
Cl6 0.00000 -0.00002 -0.00003
Cl7 0.00018 0.00000 0.00036
Cl8 0.00065 0.00002 -0.00010
Cl9 0.00069 -0.00103 0.00268
Cl10 -0.00015 0.00003 -0.00016
Cl11 -0.00015 0.00000 -0.00001
Cl12 0.00000 0.00000 0.00000
Cl13 -0.00023 -0.00004 0.00046
Cl14 -0.00010 -0.00021 -0.00043
Cl15 -0.00120 0.00142 -0.00032
Cl16 -0.00129 0.00162 -0.00043
Cl17 0.00159 0.00193 0.00075
Cl18 0.00036 0.00116 0.00043
Cl19 0.00084 -0.00070 -0.00061
Cl20 0.00112 0.00273 -0.00146
Cl21 -0.00018 0.00225 0.00040
Cl22 -0.00066 0.00374 0.00011
Cl23 -0.01094 -0.00080 -0.00189
Cl24 0.00094 0.00631 -0.00741
Cl25 0.02507 -0.08367 -0.01069
Cl26 0.00022 -0.00097 -0.00011
Cl27 0.00076 -0.00115 0.00109
K1 -0.00005 -0.00095 0.00067
K2 0.00035 0.00037 0.00018
Ag1 -0.00019 0.00256 -0.00609
Ag2 -0.00090 0.00185 -0.00116
Sn1 0.00969 0.00752 0.00454
Sn2 -0.00033 0.00125 -0.00219
Sn3 -0.00282 0.00112 -0.00066
Sn4 0.00052 -0.00033 -0.00040
Sn5 -0.00114 -0.00220 0.00089
Sn6 0.00098 -0.00268 0.00023
Sn7 -0.00123 -0.00689 0.00004
Sn8 -0.01435 0.06618 0.01827
Sn9 -0.00034 0.00163 -0.00063
Au1 -0.00146 0.00075 -0.00012
Au2 0.00017 -0.00001 0.00039
Au3 0.00018 -0.00031 -0.00087
Tl1 0.00230 0.00009 -0.00058
Tl2 -0.00054 -0.00002 0.00029

Cl25 moved by 0.00268 -0.01476 -0.00002; energy -164297.031443
Cl1 0.00687 0.00192 0.00232
Cl2 -0.00240 0.00022 -0.00193
Cl3 0.00002 0.00120 -0.00115
Cl4 0.00032 -0.00014 -0.00032
Cl5 0.00242 -0.00197 -0.00469
Cl6 -0.00028 0.00115 0.00014
Cl7 -0.00039 -0.00040 -0.00029
Cl8 0.00009 0.00005 0.00041
Cl9 0.00040 0.00148 -0.00219
Cl10 0.00023 -0.00029 0.00035
Cl11 -0.00018 0.00012 0.00020
Cl12 0.00033 -0.00009 -0.00025
Cl13 -0.00015 0.00021 0.00036
Cl14 -0.00008 -0.00014 0.00105
Cl15 0.00163 -0.00153 0.00090
Cl16 0.00047 -0.00091 -0.00024
Cl17 -0.00127 -0.00199 0.00003
Cl18 -0.00001 -0.00104 -0.00122
Cl19 0.00011 0.00063 0.00049
Cl20 0.00009 -0.00257 0.00131
Cl21 0.00036 -0.00235 -0.00099
Cl22 0.00046 -0.00302 -0.00048
Cl23 0.01120 0.00104 0.00202
Cl24 -0.00087 -0.00623 0.00633
Cl25 -0.02693 0.08615 0.01094
Cl26 0.00010 0.00010 0.00059
Cl27 -0.00117 0.00048 -0.00061
K1 -0.00048 0.00121 -0.00050
K2 -0.00035 -0.00002 -0.00084
Ag1 0.00030 -0.00188 0.00605
Ag2 0.00010 -0.00207 0.00034
Sn1 -0.00914 -0.00633 -0.00397
Sn2 -0.00045 -0.00042 0.00231
Sn3 0.00072 -0.00102 -0.00036
Sn4 0.00018 0.00007 -0.00063
Sn5 0.00107 0.00176 -0.00242
Sn6 -0.00107 0.00162 0.00254
Sn7 0.00063 0.00700 0.00026
Sn8 0.01549 -0.06946 -0.01708
Sn9 0.00035 -0.00051 -0.00032
Au1 0.00209 -0.00092 0.00041
Au2 -0.00019 0.00025 0.00002
Au3 -0.00002 -0.00058 -0.00012
Tl1 -0.00142 -0.00031 0.00153
Tl2 0.00086 -0.00043 -0.00032

Cl25 moved by -0.00047 -0.00432 0.01436; energy -164297.031841
Cl1 0.00311 0.00088 0.00102
Cl2 0.00493 0.00200 0.00346
Cl3 -0.00223 0.00074 -0.00186
Cl4 0.00040 0.00015 -0.00043
Cl5 -0.00333 0.00409 0.00249
Cl6 0.00063 0.00072 -0.00041
Cl7 -0.00005 -0.00005 0.00033
Cl8 0.00010 -0.00013 0.00084
Cl9 -0.00027 0.00174 0.00324
Cl10 0.00017 -0.00015 0.00037
Cl11 -0.00014 0.00014 0.00035
Cl12 -0.00011 0.00002 0.00023
Cl13 -0.00022 -0.00004 0.00081
Cl14 0.00002 -0.00018 0.00110
Cl15 0.00071 -0.00045 0.00063
Cl16 -0.00015 -0.00008 -0.00061
Cl17 -0.00007 -0.00061 0.00100
Cl18 -0.00034 -0.00037 -0.00116
Cl19 0.00055 0.00014 0.00050
Cl20 -0.00028 -0.00161 0.00059
Cl21 -0.00007 -0.00040 -0.00108
Cl22 -0.00022 0.00010 -0.00004
Cl23 0.00377 -0.00179 -0.00128
Cl24 0.00224 -0.01447 -0.00207
Cl25 -0.00847 0.01103 -0.03333
Cl26 0.00026 -0.00040 0.00043
Cl27 0.00633 0.00231 0.00566
K1 -0.00065 0.00037 -0.00024
K2 0.00001 0.00037 -0.00089
Ag1 -0.00354 -0.00081 0.01326
Ag2 -0.00064 -0.00052 0.00068
Sn1 -0.00197 -0.00218 0.00280
Sn2 0.00010 0.00020 -0.00129
Sn3 -0.00123 -0.00009 -0.00281
Sn4 0.00039 -0.00042 -0.00136
Sn5 0.00009 -0.00014 -0.00183
Sn6 0.00000 -0.00024 0.00312
Sn7 0.00012 0.00098 0.00075
Sn8 -0.00061 -0.00239 0.00899
Sn9 -0.00120 0.00183 -0.00261
Au1 0.00105 0.00034 0.00025
Au2 0.00004 -0.00003 0.00025
Au3 0.00012 -0.00047 -0.00079
Tl1 -0.00020 -0.00025 0.00123
Tl2 0.00086 0.00015 -0.00024

Cl25 moved by 0.00047 0.00432 -0.01436; energy -164297.031848
Cl1 -0.00356 -0.00082 -0.00148
Cl2 -0.00507 -0.00267 -0.00319
Cl3 0.00165 -0.00089 0.00087
Cl4 -0.00012 -0.00040 0.00015
Cl5 0.00298 -0.00436 -0.00237
Cl6 -0.00086 0.00040 0.00050
Cl7 -0.00017 -0.00035 -0.00025
Cl8 0.00064 0.00019 -0.00053
Cl9 0.00142 -0.00134 -0.00284
Cl10 -0.00010 -0.00011 -0.00018
Cl11 -0.00020 -0.00003 -0.00016
Cl12 0.00043 -0.00011 -0.00047
Cl13 -0.00017 0.00021 0.00002
Cl14 -0.00020 -0.00017 -0.00046
Cl15 -0.00026 0.00032 -0.00004
Cl16 -0.00067 0.00079 -0.00006
Cl17 0.00039 0.00055 -0.00020
Cl18 0.00068 0.00050 0.00037
Cl19 0.00040 -0.00020 -0.00064
Cl20 0.00147 0.00180 -0.00074
Cl21 0.00023 0.00032 0.00048
Cl22 -0.00002 0.00064 -0.00031
Cl23 -0.00373 0.00205 0.00135
Cl24 -0.00215 0.01432 0.00083
Cl25 0.00826 -0.01303 0.03149
Cl26 0.00006 -0.00047 0.00005
Cl27 -0.00652 -0.00286 -0.00501
K1 0.00011 -0.00012 0.00042
K2 -0.00001 -0.00002 0.00023
Ag1 0.00352 0.00132 -0.01229
Ag2 -0.00018 0.00032 -0.00149
Sn1 0.00265 0.00326 -0.00213
Sn2 -0.00086 0.00062 0.00140
Sn3 -0.00087 0.00019 0.00181
Sn4 0.00031 0.00016 0.00033
Sn5 -0.00016 -0.00030 0.00029
Sn6 -0.00008 -0.00082 -0.00033
Sn7 -0.00070 -0.00093 -0.00045
Sn8 0.00011 0.00399 -0.00651
Sn9 0.00119 -0.00067 0.00159
Au1 -0.00039 -0.00058 0.00006
Au2 -0.00006 0.00026 0.00017
Au3 0.00004 -0.00041 -0.00021
Tl1 0.00111 0.00004 -0.00029
Tl2 -0.00054 -0.00058 0.00020

Cl26 moved by 0.01500 -0.00002 -0.00002; energy -164297.031925
Cl1 -0.00040 0.00008 -0.00032
Cl2 0.00014 -0.00039 -0.00008
Cl3 0.00000 0.00056 -0.00138
Cl4 -0.00018 -0.00052 -0.00002
Cl5 0.00023 -0.00033 0.00007
Cl6 0.00005 0.00093 0.00008
Cl7 0.00023 -0.00013 0.00012
Cl8 0.00220 0.00108 -0.00151
Cl9 0.00067 0.00032 0.00018
Cl10 0.00005 -0.00078 0.00031
Cl11 0.00086 -0.00172 0.00132
Cl12 -0.00015 -0.00020 0.00002
Cl13 0.00274 -0.00610 -0.00556
Cl14 0.00008 0.00064 0.00154
Cl15 -0.00002 0.00003 0.00019
Cl16 -0.00025 -0.00050 -0.00118
Cl17 0.00026 0.00020 0.00032
Cl18 0.00086 -0.00132 -0.00056
Cl19 0.00067 0.00005 -0.00014
Cl20 0.00074 0.00000 -0.00016
Cl21 0.00010 -0.00014 -0.00038
Cl22 0.00000 0.00039 -0.00051
Cl23 0.00007 0.00032 0.00110
Cl24 0.00106 0.00048 -0.00099
Cl25 0.00005 -0.00092 -0.00022
Cl26 -0.02376 0.02506 0.00914
Cl27 0.00179 -0.00605 0.00162
K1 -0.00026 0.00020 -0.00004
K2 0.00109 -0.00034 -0.00033
Ag1 -0.00149 -0.00005 -0.00061
Ag2 0.00000 -0.00016 -0.00073
Sn1 -0.00006 0.00021 0.00101
Sn2 -0.00125 -0.00039 -0.00037
Sn3 -0.00192 -0.00016 0.00041
Sn4 0.00071 0.00143 -0.00075
Sn5 0.00015 -0.00078 -0.00115
Sn6 -0.00030 0.00042 0.00170
Sn7 -0.00072 -0.00004 0.00049
Sn8 -0.00045 0.00035 0.00143
Sn9 0.01229 -0.01257 -0.00561
Au1 0.00022 -0.00017 0.00017
Au2 -0.00017 0.00164 0.00095
Au3 0.00021 -0.00046 -0.00023
Tl1 0.00072 -0.00007 0.00068
Tl2 0.00313 -0.00012 0.00000

Cl26 moved by -0.01500 0.00002 0.00002; energy -164297.031922
Cl1 -0.00006 -0.00002 -0.00014
Cl2 -0.00020 -0.00021 0.00038
Cl3 -0.00057 -0.00069 0.00038
Cl4 0.00046 0.00027 -0.00026
Cl5 -0.00054 -0.00003 0.00003
Cl6 -0.00033 0.00023 0.00004
Cl7 -0.00046 -0.00027 -0.00005
Cl8 -0.00151 -0.00105 0.00186
Cl9 0.00041 0.00011 0.00029
Cl10 0.00004 0.00049 -0.00010
Cl11 -0.00116 0.00177 -0.00109
Cl12 0.00048 0.00010 -0.00027
Cl13 -0.00317 0.00635 0.00650
Cl14 -0.00026 -0.00099 -0.00089
Cl15 0.00047 -0.00016 0.00038
Cl16 -0.00057 0.00119 0.00049
Cl17 0.00006 -0.00026 0.00046
Cl18 -0.00050 0.00141 -0.00023
Cl19 0.00029 -0.00013 0.00003
Cl20 0.00042 0.00016 0.00002
Cl21 0.00006 0.00006 -0.00022
Cl22 -0.00023 0.00033 0.00015
Cl23 0.00000 -0.00006 -0.00100
Cl24 -0.00098 -0.00027 -0.00026
Cl25 -0.00032 -0.00111 -0.00051
Cl26 0.02369 -0.02575 -0.00868
Cl27 -0.00216 0.00550 -0.00111
K1 -0.00028 0.00005 0.00022
K2 -0.00109 0.00068 -0.00033
Ag1 0.00158 0.00072 0.00052
Ag2 -0.00081 -0.00005 -0.00008
Sn1 0.00076 0.00083 -0.00035
Sn2 0.00051 0.00115 0.00047
Sn3 -0.00017 0.00026 -0.00142
Sn4 -0.00003 -0.00165 -0.00030
Sn5 -0.00021 0.00034 -0.00037
Sn6 0.00019 -0.00146 0.00108
Sn7 0.00014 0.00011 -0.00019
Sn8 0.00003 0.00091 0.00096
Sn9 -0.01210 0.01354 0.00453
Au1 0.00045 -0.00009 0.00014
Au2 0.00019 -0.00139 -0.00052
Au3 -0.00005 -0.00042 -0.00075
Tl1 0.00018 -0.00014 0.00028
Tl2 -0.00263 -0.00038 -0.00009

Cl26 moved by -0.00268 0.01476 0.00002; energy -164297.031131
Cl1 -0.00032 -0.00008 -0.00021
Cl2 -0.00027 -0.00028 0.00053
Cl3 -0.00061 -0.00106 0.00074
Cl4 0.00059 0.00039 -0.00079
Cl5 -0.00017 0.00008 -0.00077
Cl6 0.00001 -0.00141 -0.00045
Cl7 0.00064 0.00021 -0.00002
Cl8 0.00328 0.00130 -0.00294
Cl9 0.00193 0.00031 0.00143
Cl10 -0.00169 0.00285 -0.00167
Cl11 -0.00261 0.00558 -0.00188
Cl12 -0.00077 0.00069 0.00010
Cl13 -0.00419 0.00070 0.00612
Cl14 0.00012 -0.00071 0.00093
Cl15 0.00045 -0.00022 0.00077
Cl16 -0.00080 0.00167 0.00049
Cl17 0.00006 -0.00030 0.00094
Cl18 -0.00052 0.00185 -0.00054
Cl19 0.00034 0.00129 0.00033
Cl20 0.00051 0.00014 0.00006
Cl21 0.00031 0.00046 0.00040
Cl22 -0.00019 0.00032 0.00036
Cl23 0.00067 -0.00039 0.00086
Cl24 -0.00079 -0.00025 0.00067
Cl25 -0.00003 -0.00155 -0.00051
Cl26 0.03010 -0.12695 -0.03611
Cl27 -0.00421 0.00448 -0.00291
K1 -0.00130 -0.00237 0.00006
K2 -0.00075 0.00071 0.00231
Ag1 0.00089 0.00198 0.00038
Ag2 -0.00065 0.00062 0.00012
Sn1 0.00102 0.00107 -0.00076
Sn2 -0.00344 0.00254 0.00183
Sn3 -0.00254 -0.00146 0.00138
Sn4 0.00399 -0.00642 0.00176
Sn5 -0.00007 0.00057 -0.00134
Sn6 0.00022 -0.00239 0.00139
Sn7 -0.00031 -0.00029 -0.00101
Sn8 -0.00086 0.00113 -0.00062
Sn9 -0.01753 0.11796 0.03274
Au1 0.00030 0.00010 0.00006
Au2 -0.00525 -0.00015 -0.00099
Au3 0.00028 -0.00032 -0.00124
Tl1 0.00061 -0.00046 -0.00048
Tl2 0.00355 -0.00192 -0.00153

Cl26 moved by 0.00268 -0.01476 -0.00002; energy -164297.031186
Cl1 -0.00014 0.00015 -0.00024
Cl2 0.00021 -0.00032 -0.00023
Cl3 0.00003 0.00092 -0.00172
Cl4 -0.00031 -0.00065 0.00051
Cl5 -0.00013 -0.00044 0.00085
Cl6 -0.00029 0.00255 0.00057
Cl7 -0.00086 -0.00061 0.00010
Cl8 -0.00254 -0.00123 0.00325
Cl9 -0.00084 0.00012 -0.00093
Cl10 0.00181 -0.00319 0.00188
Cl11 0.00233 -0.00548 0.00212
Cl12 0.00110 -0.00079 -0.00033
Cl13 0.00373 -0.00053 -0.00519
Cl14 -0.00031 0.00034 -0.00032
Cl15 0.00001 0.00009 -0.00018
Cl16 -0.00002 -0.00096 -0.00117
Cl17 0.00025 0.00023 -0.00015
Cl18 0.00087 -0.00173 -0.00026
Cl19 0.00061 -0.00135 -0.00043
Cl20 0.00066 0.00002 -0.00020
Cl21 -0.00016 -0.00055 -0.00101
Cl22 -0.00004 0.00040 -0.00071
Cl23 -0.00058 0.00065 -0.00073
Cl24 0.00086 0.00047 -0.00192
Cl25 -0.00025 -0.00049 -0.00023
Cl26 -0.02795 0.11812 0.03381
Cl27 0.00371 -0.00493 0.00336
K1 0.00079 0.00264 0.00013
K2 0.00075 -0.00039 -0.00294
Ag1 -0.00081 -0.00128 -0.00048
Ag2 -0.00017 -0.00082 -0.00094
Sn1 -0.00031 -0.00001 0.00140
Sn2 0.00269 -0.00174 -0.00171
Sn3 0.00043 0.00156 -0.00240
Sn4 -0.00332 0.00616 -0.00283
Sn5 0.00000 -0.00099 -0.00018
Sn6 -0.00032 0.00134 0.00139
Sn7 -0.00026 0.00037 0.00131
Sn8 0.00042 0.00014 0.00299
Sn9 0.01586 -0.10901 -0.03110
Au1 0.00037 -0.00036 0.00025
Au2 0.00520 0.00044 0.00141
Au3 -0.00011 -0.00054 0.00027
Tl1 0.00029 0.00024 0.00142
Tl2 -0.00324 0.00145 0.00151

Cl26 moved by -0.00047 -0.00432 0.01436; energy -164297.031973
Cl1 0.00000 -0.00007 0.00024
Cl2 -0.00007 -0.00032 0.00045
Cl3 -0.00061 -0.00054 0.00034
Cl4 -0.00014 -0.00026 -0.00023
Cl5 0.00009 -0.00020 -0.00022
Cl6 -0.00005 0.00044 -0.00017
Cl7 -0.00028 -0.00025 -0.00015
Cl8 -0.00131 -0.00087 0.00143
Cl9 0.00043 -0.00004 0.00060
Cl10 0.00005 -0.00023 -0.00014
Cl11 0.00138 -0.00181 0.00073
Cl12 0.00039 -0.00022 -0.00018
Cl13 -0.00362 0.00627 0.00312
Cl14 0.00077 0.00133 0.00252
Cl15 0.00024 0.00003 0.00046
Cl16 -0.00043 0.00046 -0.00022
Cl17 0.00029 0.00003 0.00063
Cl18 -0.00003 0.00043 -0.00028
Cl19 0.00042 -0.00022 0.00006
Cl20 0.00058 0.00004 0.00009
Cl21 0.00012 0.00000 -0.00015
Cl22 -0.00018 0.00033 0.00010
Cl23 0.00157 0.00043 0.00357
Cl24 -0.00006 0.00019 -0.00057
Cl25 0.00004 -0.00117 -0.00023
Cl26 0.00212 0.00118 -0.01783
Cl27 0.00207 -0.00499 -0.00033
K1 -0.00024 0.00036 0.00043
K2 -0.00030 0.00075 0.00027
Ag1 -0.00062 0.00018 0.00013
Ag2 -0.00033 0.00036 -0.00111
Sn1 0.00021 0.00107 -0.00061
Sn2 -0.00007 0.00038 0.00073
Sn3 -0.00071 0.00046 -0.00164
Sn4 0.00019 0.00074 0.00003
Sn5 0.00001 -0.00084 -0.00210
Sn6 0.00029 -0.00041 0.00114
Sn7 -0.00025 0.00003 -0.00025
Sn8 -0.00102 0.00044 0.00066
Sn9 -0.00171 -0.00240 0.00923
Au1 0.00026 0.00003 -0.00005
Au2 0.00050 0.00043 -0.00067
Au3 -0.00003 -0.00065 -0.00038
Tl1 0.00063 -0.00037 -0.00003
Tl2 -0.00058 -0.00053 0.00059

Cl26 moved by 0.00047 0.00432 -0.01436; energy -164297.031964
Cl1 -0.00046 0.00013 -0.00070
Cl2 0.00001 -0.00028 -0.00015
Cl3 0.00004 0.00041 -0.00135
Cl4 0.00042 0.00001 -0.00004
Cl5 -0.00039 -0.00016 0.00032
Cl6 -0.00023 0.00070 0.00029
Cl7 0.00005 -0.00014 0.00022
Cl8 0.00201 0.00091 -0.00109
Cl9 0.00065 0.00047 -0.00012
Cl10 0.00004 -0.00005 0.00035
Cl11 -0.00167 0.00187 -0.00051
Cl12 -0.00006 0.00012 -0.00007
Cl13 0.00316 -0.00603 -0.00228
Cl14 -0.00092 -0.00166 -0.00184
Cl15 0.00021 -0.00016 0.00012
Cl16 -0.00039 0.00025 -0.00045
Cl17 0.00003 -0.00009 0.00015
Cl18 0.00038 -0.00031 -0.00051
Cl19 0.00053 0.00014 -0.00017
Cl20 0.00059 0.00012 -0.00022
Cl21 0.00004 -0.00009 -0.00044
Cl22 -0.00005 0.00039 -0.00045
Cl23 -0.00155 -0.00018 -0.00360
Cl24 0.00012 0.00002 -0.00066
Cl25 -0.00032 -0.00086 -0.00050
Cl26 -0.00175 -0.00143 0.01833
Cl27 -0.00246 0.00440 0.00088
K1 -0.00028 -0.00009 -0.00025
K2 0.00027 -0.00045 -0.00072
Ag1 0.00070 0.00050 -0.00023
Ag2 -0.00048 -0.00058 0.00030
Sn1 0.00048 -0.00002 0.00126
Sn2 -0.00067 0.00040 -0.00062
Sn3 -0.00137 -0.00035 0.00063
Sn4 0.00048 -0.00096 -0.00107
Sn5 -0.00007 0.00039 0.00056
Sn6 -0.00039 -0.00064 0.00163
Sn7 -0.00032 0.00004 0.00054
Sn8 0.00061 0.00083 0.00170
Sn9 0.00180 0.00287 -0.01041
Au1 0.00041 -0.00029 0.00036
Au2 -0.00048 -0.00019 0.00109
Au3 0.00020 -0.00023 -0.00061
Tl1 0.00026 0.00017 0.00098
Tl2 0.00086 0.00011 -0.00060

Cl27 moved by 0.01500 -0.00002 -0.00002; energy -164297.031460
Cl1 -0.00005 0.00006 0.00028
Cl2 0.00017 -0.00006 0.00082
Cl3 -0.00013 0.00001 -0.00036
Cl4 0.00706 0.00424 -0.00274
Cl5 0.00812 -0.00379 -0.00073
Cl6 0.00530 -0.00019 -0.00314
Cl7 0.00245 -0.00010 -0.00065
Cl8 0.00097 0.00038 -0.00058
Cl9 0.00156 0.00015 0.00165
Cl10 -0.00039 0.00030 -0.00049
Cl11 -0.00018 0.00091 -0.00003
Cl12 -0.00023 0.00000 0.00015
Cl13 -0.00373 0.00024 -0.00087
Cl14 0.00117 -0.00045 0.00285
Cl15 0.00030 -0.00013 0.00079
Cl16 -0.00026 0.00028 -0.00036
Cl17 0.00022 -0.00024 0.00082
Cl18 0.00054 -0.00005 -0.00104
Cl19 0.00040 0.00109 0.00047
Cl20 0.00098 -0.00037 0.00029
Cl21 0.00026 -0.00007 0.00020
Cl22 -0.00014 0.00029 0.00012
Cl23 -0.00068 -0.00079 -0.00021
Cl24 0.00139 0.00053 -0.00038
Cl25 0.00276 0.00046 0.00682
Cl26 0.00215 -0.00415 0.00160
Cl27 -0.08550 -0.00309 -0.05122
K1 -0.00046 0.00108 0.00064
K2 0.00027 0.00036 -0.00087
Ag1 0.01157 0.01861 -0.00007
Ag2 0.00144 0.00001 -0.00307
Sn1 -0.00151 0.00085 -0.00077
Sn2 -0.00515 0.00331 0.00370
Sn3 -0.00196 -0.00072 -0.00085
Sn4 0.00287 -0.00256 -0.00018
Sn5 0.00004 -0.00063 -0.00241
Sn6 -0.00112 -0.00073 0.00119
Sn7 -0.00097 0.00024 -0.00089
Sn8 0.00076 -0.00107 -0.00055
Sn9 0.05322 -0.00983 0.04874
Au1 0.00010 0.00027 0.00019
Au2 -0.00348 -0.00382 0.00202
Au3 0.00006 0.00003 -0.00144
Tl1 0.00069 -0.00034 -0.00002
Tl2 -0.00087 -0.00053 0.00058

Cl27 moved by -0.01500 0.00002 0.00002; energy -164297.031467
Cl1 -0.00042 0.00000 -0.00074
Cl2 -0.00024 -0.00054 -0.00053
Cl3 -0.00045 -0.00015 -0.00063
Cl4 -0.00658 -0.00436 0.00234
Cl5 -0.00867 0.00354 0.00079
Cl6 -0.00566 0.00131 0.00333
Cl7 -0.00267 -0.00029 0.00074
Cl8 -0.00024 -0.00032 0.00090
Cl9 -0.00046 0.00028 -0.00116
Cl10 0.00046 -0.00056 0.00067
Cl11 -0.00015 -0.00080 0.00022
Cl12 0.00055 -0.00009 -0.00039
Cl13 0.00330 -0.00006 0.00166
Cl14 -0.00135 0.00009 -0.00219
Cl15 0.00015 0.00000 -0.00020
Cl16 -0.00056 0.00043 -0.00031
Cl17 0.00009 0.00017 -0.00003
Cl18 -0.00020 0.00017 0.00024
Cl19 0.00056 -0.00116 -0.00058
Cl20 0.00020 0.00052 -0.00043
Cl21 -0.00010 -0.00001 -0.00080
Cl22 -0.00009 0.00043 -0.00047
Cl23 0.00075 0.00107 0.00032
Cl24 -0.00135 -0.00029 -0.00083
Cl25 -0.00306 -0.00253 -0.00767
Cl26 -0.00180 0.00319 -0.00108
Cl27 0.08478 0.00431 0.04964
K1 -0.00008 -0.00084 -0.00045
K2 -0.00026 -0.00002 0.00021
Ag1 -0.01242 -0.01918 -0.00019
Ag2 -0.00223 -0.00024 0.00216
Sn1 0.00223 0.00021 0.00142
Sn2 0.00439 -0.00252 -0.00360
Sn3 -0.00014 0.00082 -0.00016
Sn4 -0.00215 0.00230 -0.00083
Sn5 -0.00011 0.00019 0.00087
Sn6 0.00105 -0.00035 0.00159
Sn7 0.00038 -0.00016 0.00118
Sn8 -0.00120 0.00236 0.00290
Sn9 -0.05182 0.01024 -0.04731
Au1 0.00057 -0.00053 0.00013
Au2 0.00348 0.00404 -0.00154
Au3 0.00012 -0.00090 0.00046
Tl1 0.00021 0.00013 0.00096
Tl2 0.00118 0.00010 -0.00060

Cl27 moved by -0.00268 0.01476 0.00002; energy -164297.031787
Cl1 -0.00022 -0.00003 -0.00040
Cl2 0.00002 -0.00048 -0.00004
Cl3 -0.00035 -0.00027 -0.00044
Cl4 0.00299 0.00135 -0.00097
Cl5 -0.00277 -0.00006 0.00028
Cl6 0.00130 0.00051 -0.00025
Cl7 -0.00137 -0.00013 0.00064
Cl8 0.00047 0.00014 0.00009
Cl9 0.00035 0.00022 0.00001
Cl10 0.00115 0.00125 0.00103
Cl11 -0.00020 0.00033 0.00017
Cl12 0.00029 0.00002 -0.00006
Cl13 -0.00036 -0.00005 -0.00240
Cl14 -0.00036 -0.00038 -0.00035
Cl15 0.00007 0.00003 0.00018
Cl16 -0.00053 0.00072 -0.00027
Cl17 0.00012 0.00007 0.00030
Cl18 0.00012 0.00038 -0.00021
Cl19 0.00054 -0.00025 -0.00022
Cl20 0.00036 0.00035 -0.00046
Cl21 -0.00003 0.00009 -0.00054
Cl22 -0.00004 0.00057 -0.00041
Cl23 -0.00027 0.00179 0.00191
Cl24 0.00096 0.00164 0.00034
Cl25 0.00045 -0.00190 0.00087
Cl26 -0.00579 0.00380 -0.00386
Cl27 0.01142 -0.04035 0.03009
K1 0.00033 -0.00120 -0.00007
K2 0.00004 -0.00014 0.00027
Ag1 0.01448 0.01585 -0.00125
Ag2 -0.00148 0.00048 0.00154
Sn1 0.00039 0.00080 0.00059
Sn2 0.00105 0.00123 -0.00098
Sn3 -0.00109 0.00001 -0.00019
Sn4 -0.00086 -0.00033 -0.00176
Sn5 0.00007 -0.00020 -0.00010
Sn6 -0.00041 -0.00217 0.00151
Sn7 0.00002 -0.00030 0.00072
Sn8 -0.00070 0.00096 0.00084
Sn9 -0.02364 0.01656 -0.02672
Au1 0.00044 0.00003 0.00031
Au2 0.00166 0.00049 0.00061
Au3 0.00010 -0.00050 -0.00028
Tl1 0.00055 -0.00018 0.00044
Tl2 0.00072 -0.00074 -0.00049

Cl27 moved by 0.00268 -0.01476 -0.00002; energy -164297.031795
Cl1 -0.00024 0.00009 -0.00006
Cl2 -0.00008 -0.00012 0.00034
Cl3 -0.00023 0.00013 -0.00055
Cl4 -0.00271 -0.00161 0.00069
Cl5 0.00243 -0.00033 -0.00018
Cl6 -0.00158 0.00062 0.00036
Cl7 0.00112 -0.00027 -0.00055
Cl8 0.00026 -0.00008 0.00023
Cl9 0.00073 0.00020 0.00048
Cl10 -0.00104 -0.00146 -0.00080
Cl11 -0.00013 -0.00022 0.00003
Cl12 0.00004 -0.00011 -0.00018
Cl13 -0.00003 0.00023 0.00325
Cl14 0.00017 0.00003 0.00097
Cl15 0.00038 -0.00016 0.00040
Cl16 -0.00029 -0.00001 -0.00040
Cl17 0.00019 -0.00014 0.00048
Cl18 0.00023 -0.00026 -0.00059
Cl19 0.00042 0.00018 0.00010
Cl20 0.00080 -0.00019 0.00032
Cl21 0.00018 -0.00017 -0.00006
Cl22 -0.00019 0.00015 0.00006
Cl23 0.00036 -0.00157 -0.00186
Cl24 -0.00091 -0.00146 -0.00160
Cl25 -0.00071 -0.00013 -0.00156
Cl26 0.00627 -0.00486 0.00443
Cl27 -0.01150 0.03980 -0.03003
K1 -0.00084 0.00143 0.00025
K2 -0.00004 0.00049 -0.00093
Ag1 -0.01503 -0.01537 0.00112
Ag2 0.00066 -0.00067 -0.00234
Sn1 0.00030 0.00025 0.00006
Sn2 -0.00179 -0.00042 0.00108
Sn3 -0.00100 0.00009 -0.00082
Sn4 0.00152 0.00011 0.00070
Sn5 -0.00013 -0.00024 -0.00142
Sn6 0.00031 0.00109 0.00127
Sn7 -0.00059 0.00037 -0.00041
Sn8 0.00028 0.00030 0.00153
Sn9 0.02383 -0.01511 0.02614
Au1 0.00023 -0.00028 0.00000
Au2 -0.00164 -0.00022 -0.00019
Au3 0.00007 -0.00039 -0.00071
Tl1 0.00035 -0.00003 0.00050
Tl2 -0.00042 0.00030 0.00046

Cl27 moved by -0.00047 -0.00432 0.01436; energy -164297.031484
Cl1 -0.00003 0.00007 0.00023
Cl2 -0.00001 -0.00002 0.00104
Cl3 -0.00029 0.00009 -0.00046
Cl4 -0.00714 -0.00514 0.00026
Cl5 0.00317 -0.00067 -0.00251
Cl6 -0.00093 -0.00012 0.00049
Cl7 0.00081 0.00049 0.00002
Cl8 0.00051 0.00000 -0.00012
Cl9 0.00158 0.00001 0.00186
Cl10 -0.00073 -0.00004 -0.00104
Cl11 -0.00019 0.00060 -0.00017
Cl12 -0.00018 0.00004 0.00025
Cl13 0.00188 -0.00290 0.00948
Cl14 0.00113 -0.00005 0.00328
Cl15 0.00048 -0.00013 0.00104
Cl16 -0.00024 -0.00008 -0.00050
Cl17 0.00013 -0.00053 0.00124
Cl18 0.00014 -0.00031 -0.00154
Cl19 0.00030 0.00089 0.00065
Cl20 0.00122 -0.00075 0.00122
Cl21 0.00034 0.00006 0.00029
Cl22 -0.00030 -0.00009 0.00058
Cl23 0.00028 0.00494 0.00228
Cl24 0.00014 0.00061 -0.00105
Cl25 0.00315 0.00058 0.00456
Cl26 0.00308 -0.00424 -0.00007
Cl27 -0.04650 0.03286 -0.07863
K1 -0.00058 0.00099 0.00114
K2 -0.00028 0.00109 -0.00125
Ag1 -0.00735 -0.00780 -0.00156
Ag2 0.00198 -0.00114 -0.00267
Sn1 -0.00092 0.00054 -0.00083
Sn2 -0.00264 0.00108 0.00409
Sn3 -0.00166 -0.00032 -0.00168
Sn4 0.00260 -0.00259 0.00043
Sn5 -0.00016 -0.00028 -0.00328
Sn6 0.00109 0.00213 0.00129
Sn7 -0.00114 0.00086 -0.00133
Sn8 -0.00101 -0.00073 -0.00047
Sn9 0.05078 -0.01607 0.06416
Au1 0.00007 -0.00018 -0.00034
Au2 -0.00297 -0.00294 0.00059
Au3 0.00006 -0.00030 -0.00169
Tl1 0.00105 -0.00059 -0.00057
Tl2 -0.00071 0.00006 0.00126

Cl27 moved by 0.00047 0.00432 -0.01436; energy -164297.031488
Cl1 -0.00043 0.00000 -0.00068
Cl2 -0.00005 -0.00058 -0.00076
Cl3 -0.00029 -0.00024 -0.00053
Cl4 0.00756 0.00498 -0.00053
Cl5 -0.00344 0.00027 0.00264
Cl6 0.00069 0.00125 -0.00040
Cl7 -0.00103 -0.00088 0.00005
Cl8 0.00022 0.00006 0.00043
Cl9 -0.00050 0.00042 -0.00138
Cl10 0.00080 -0.00023 0.00123
Cl11 -0.00014 -0.00050 0.00036
Cl12 0.00051 -0.00013 -0.00050
Cl13 -0.00223 0.00294 -0.00828
Cl14 -0.00131 -0.00030 -0.00266
Cl15 -0.00003 0.00000 -0.00047
Cl16 -0.00057 0.00079 -0.00017
Cl17 0.00019 0.00047 -0.00046
Cl18 0.00022 0.00043 0.00076
Cl19 0.00065 -0.00097 -0.00077
Cl20 -0.00008 0.00093 -0.00140
Cl21 -0.00018 -0.00014 -0.00089
Cl22 0.00006 0.00082 -0.00093
Cl23 -0.00022 -0.00479 -0.00220
Cl24 -0.00007 -0.00038 -0.00016
Cl25 -0.00351 -0.00268 -0.00533
Cl26 -0.00271 0.00331 0.00054
Cl27 0.04272 -0.03242 0.07614
K1 0.00005 -0.00073 -0.00097
K2 0.00027 -0.00073 0.00060
Ag1 0.00746 0.00859 0.00129
Ag2 -0.00281 0.00095 0.00182
Sn1 0.00162 0.00051 0.00148
Sn2 0.00186 -0.00028 -0.00398
Sn3 -0.00043 0.00043 0.00069
Sn4 -0.00191 0.00236 -0.00146
Sn5 0.00008 -0.00016 0.00177
Sn6 -0.00122 -0.00322 0.00148
Sn7 0.00059 -0.00080 0.00163
Sn8 0.00061 0.00201 0.00283
Sn9 -0.04756 0.01625 -0.06225
Au1 0.00060 -0.00008 0.00065
Au2 0.00298 0.00319 -0.00018
Au3 0.00011 -0.00059 0.00072
Tl1 -0.00016 0.00038 0.00152
Tl2 0.00102 -0.00050 -0.00131

K1 moved by 0.01500 -0.00002 -0.00002; energy -164297.031921
Cl1 -0.00048 -0.00002 -0.00035
Cl2 -0.00019 -0.00045 0.00014
Cl3 -0.00042 -0.00014 -0.00057
Cl4 -0.00095 -0.00093 -0.00010
Cl5 0.00000 -0.00036 0.00097
Cl6 -0.00036 0.00060 0.00028
Cl7 0.00013 0.00020 -0.00029
Cl8 0.00083 -0.00230 -0.00136
Cl9 0.00063 0.00025 0.00016
Cl10 0.00589 0.00020 -0.00271
Cl11 -0.00101 -0.00047 -0.00043
Cl12 -0.00048 0.00024 -0.00088
Cl13 0.00001 0.00018 0.00017
Cl14 -0.00029 -0.00037 -0.00010
Cl15 -0.00002 0.00015 0.00011
Cl16 -0.00124 0.00095 -0.00072
Cl17 0.00014 0.00001 0.00029
Cl18 0.00515 -0.00021 -0.00327
Cl19 0.00037 0.00000 -0.00002
Cl20 0.00058 0.00036 0.00016
Cl21 0.00452 0.00146 -0.00506
Cl22 0.00001 0.00029 0.00025
Cl23 0.00060 0.00016 0.00032
Cl24 0.00179 -0.00056 -0.00089
Cl25 -0.00004 -0.00077 -0.00069
Cl26 0.00017 -0.00149 -0.00006
Cl27 -0.00036 0.00025 0.00010
K1 -0.02378 0.00049 0.00813
K2 -0.00030 0.00046 0.00009
Ag1 -0.00047 -0.00038 -0.00037
Ag2 -0.00018 -0.00013 -0.00042
Sn1 0.00080 0.00070 0.00049
Sn2 0.00084 0.00282 -0.00205
Sn3 -0.00001 0.00017 -0.00215
Sn4 0.00473 -0.00122 0.00446
Sn5 0.00039 -0.00041 -0.00054
Sn6 0.00320 0.00103 0.00615
Sn7 -0.00190 -0.00176 -0.00261
Sn8 -0.00165 0.00021 0.00279
Sn9 -0.00005 0.00099 0.00043
Au1 -0.00009 -0.00003 0.00077
Au2 0.00017 0.00030 -0.00022
Au3 0.00049 -0.00033 -0.00052
Tl1 0.00077 0.00009 0.00062
Tl2 0.00205 -0.00022 -0.00054

K1 moved by -0.01500 0.00002 0.00002; energy -164297.031930
Cl1 0.00003 0.00009 -0.00011
Cl2 0.00012 -0.00015 0.00016
Cl3 -0.00016 -0.00001 -0.00042
Cl4 0.00123 0.00069 -0.00018
Cl5 -0.00033 -0.00003 -0.00088
Cl6 0.00007 0.00053 -0.00016
Cl7 -0.00037 -0.00058 0.00032
Cl8 -0.00008 0.00235 0.00169
Cl9 0.00046 0.00017 0.00033
Cl10 -0.00522 -0.00048 0.00297
Cl11 0.00067 0.00058 0.00062
Cl12 0.00080 -0.00034 0.00063
Cl13 -0.00039 0.00000 0.00065
Cl14 0.00012 0.00002 0.00074
Cl15 0.00047 -0.00028 0.00047
Cl16 0.00042 -0.00024 0.00005
Cl17 0.00017 -0.00008 0.00050
Cl18 -0.00532 0.00030 0.00250
Cl19 0.00058 -0.00007 -0.00009
Cl20 0.00058 -0.00021 -0.00030
Cl21 -0.00436 -0.00154 0.00430
Cl22 -0.00024 0.00043 -0.00061
Cl23 -0.00053 0.00010 -0.00022
Cl24 -0.00176 0.00086 -0.00040
Cl25 -0.00024 -0.00126 -0.00004
Cl26 0.00015 0.00061 0.00053
Cl27 0.00002 -0.00088 0.00043
K1 0.02316 -0.00023 -0.00781
K2 0.00029 -0.00011 -0.00075
Ag1 0.00056 0.00107 0.00028
Ag2 -0.00064 -0.00009 -0.00039
Sn1 -0.00010 0.00035 0.00016
Sn2 -0.00157 -0.00203 0.00219
Sn3 -0.00206 -0.00006 0.00112
Sn4 -0.00398 0.00095 -0.00544
Sn5 -0.00045 -0.00002 -0.00099
Sn6 -0.00332 -0.00211 -0.00342
Sn7 0.00133 0.00185 0.00291
Sn8 0.00123 0.00106 -0.00042
Sn9 0.00003 0.00014 -0.00141
Au1 0.00076 -0.00023 -0.00047
Au2 -0.00019 -0.00006 0.00063
Au3 -0.00031 -0.00056 -0.00047
Tl1 0.00012 -0.00030 0.00032
Tl2 -0.00172 -0.00020 0.00049

K1 moved by -0.00268 0.01476 0.00002; energy -164297.031982
Cl1 -0.00036 -0.00002 -0.00025
Cl2 0.00024 -0.00056 -0.00006
Cl3 -0.00035 -0.00033 -0.00062
Cl4 0.00029 0.00016 -0.00022
Cl5 -0.00101 0.00036 0.00142
Cl6 0.00002 -0.00084 -0.00001
Cl7 -0.00159 0.00397 -0.00577
Cl8 -0.00021 0.00752 0.00483
Cl9 0.00055 0.00027 0.00019
Cl10 -0.00113 0.00002 0.00044
Cl11 0.00004 0.00056 0.00023
Cl12 0.00019 0.00022 0.00020
Cl13 -0.00016 -0.00049 0.00060
Cl14 -0.00018 -0.00040 0.00044
Cl15 0.00012 0.00002 0.00036
Cl16 -0.00056 0.00087 -0.00034
Cl17 0.00003 0.00010 0.00072
Cl18 -0.00062 0.00086 0.00002
Cl19 0.00095 -0.00021 -0.00048
Cl20 0.00065 0.00003 -0.00011
Cl21 -0.00008 -0.00003 0.00012
Cl22 -0.00012 0.00048 -0.00019
Cl23 -0.00044 -0.00038 0.00020
Cl24 -0.00177 0.00146 -0.00020
Cl25 0.00019 -0.00207 -0.00035
Cl26 0.00022 -0.00274 -0.00023
Cl27 0.00080 -0.00156 0.00086
K1 0.00446 -0.01552 -0.00054
K2 0.00063 0.00043 0.00025
Ag1 -0.00030 0.00279 0.00049
Ag2 -0.00041 0.00035 -0.00014
Sn1 0.00016 0.00099 0.00076
Sn2 0.00386 0.00455 -0.00201
Sn3 -0.00398 -0.00159 0.00294
Sn4 -0.00088 -0.00058 -0.00166
Sn5 0.00000 -0.00011 -0.00082
Sn6 0.00064 -0.00246 0.00140
Sn7 -0.00047 0.00011 0.00071
Sn8 0.00070 0.00212 -0.00177
Sn9 -0.00162 0.00346 -0.00112
Au1 0.00035 -0.00004 -0.00001
Au2 0.00065 -0.00008 0.00018
Au3 0.00036 -0.00097 -0.00099
Tl1 0.00059 -0.00036 0.00020
Tl2 -0.00044 -0.00037 0.00034

K1 moved by 0.00268 -0.01476 -0.00002; energy -164297.031978
Cl1 -0.00009 0.00008 -0.00021
Cl2 -0.00030 -0.00004 0.00035
Cl3 -0.00023 0.00019 -0.00036
Cl4 -0.00002 -0.00041 -0.00006
Cl5 0.00066 -0.00084 -0.00137
Cl6 -0.00030 0.00197 0.00012
Cl7 0.00131 -0.00456 0.00610
Cl8 0.00085 -0.00727 -0.00419
Cl9 0.00054 0.00016 0.00030
Cl10 0.00121 -0.00027 -0.00022
Cl11 -0.00037 -0.00045 -0.00003
Cl12 0.00014 -0.00031 -0.00044
Cl13 -0.00022 0.00067 0.00022
Cl14 0.00000 0.00005 0.00020
Cl15 0.00033 -0.00015 0.00023
Cl16 -0.00026 -0.00016 -0.00033
Cl17 0.00029 -0.00016 0.00007
Cl18 0.00100 -0.00075 -0.00083
Cl19 0.00001 0.00014 0.00037
Cl20 0.00052 0.00012 -0.00003
Cl21 0.00019 -0.00007 -0.00068
Cl22 -0.00011 0.00025 -0.00017
Cl23 0.00051 0.00063 -0.00010
Cl24 0.00169 -0.00107 -0.00115
Cl25 -0.00047 0.00004 -0.00038
Cl26 0.00009 0.00186 0.00069
Cl27 -0.00116 0.00094 -0.00034
K1 -0.00460 0.01572 0.00021
K2 -0.00063 -0.00009 -0.00090
Ag1 0.00038 -0.00211 -0.00059
Ag2 -0.00040 -0.00056 -0.00068
Sn1 0.00053 0.00007 -0.00012
Sn2 -0.00465 -0.00376 0.00217
Sn3 0.00188 0.00169 -0.00394
Sn4 0.00158 0.00033 0.00061
Sn5 -0.00006 -0.00033 -0.00071
Sn6 -0.00073 0.00142 0.00139
Sn7 -0.00010 -0.00001 -0.00039
Sn8 -0.00112 -0.00085 0.00411
Sn9 0.00163 -0.00232 0.00016
Au1 0.00032 -0.00022 0.00032
Au2 -0.00067 0.00032 0.00023
Au3 -0.00020 0.00008 -0.00001
Tl1 0.00030 0.00014 0.00074
Tl2 0.00075 -0.00007 -0.00037

K1 moved by -0.00047 -0.00432 0.01436; energy -164297.031869
Cl1 -0.00041 -0.00002 -0.00065
Cl2 0.00022 -0.00063 -0.00061
Cl3 -0.00036 -0.00020 -0.00031
Cl4 -0.00023 -0.00046 0.00041
Cl5 -0.00019 -0.00008 0.00225
Cl6 -0.00032 0.00174 0.00076
Cl7 0.00235 -0.00561 0.00942
Cl8 -0.00011 0.00496 0.00328
Cl9 0.00028 0.00063 -0.00127
Cl10 0.00046 -0.00055 0.00089
Cl11 -0.00029 -0.00024 0.00040
Cl12 -0.00079 0.00005 -0.00071
Cl13 -0.00045 0.00016 0.00057
Cl14 -0.00017 -0.00032 -0.00053
Cl15 0.00003 0.00022 -0.00011
Cl16 -0.00038 0.00045 0.00000
Cl17 0.00049 0.00074 -0.00043
Cl18 -0.00030 -0.00001 0.00120
Cl19 0.00087 -0.00088 -0.00088
Cl20 0.00104 -0.00060 -0.00070
Cl21 -0.00795 -0.00240 0.00833
Cl22 0.00009 0.00095 -0.00138
Cl23 0.00033 0.00071 -0.00027
Cl24 0.00089 -0.00020 -0.00001
Cl25 -0.00044 -0.00019 -0.00053
Cl26 0.00001 0.00027 0.00071
Cl27 0.00008 -0.00007 0.00116
K1 0.00788 0.00583 -0.03047
K2 0.00052 0.00081 0.00050
Ag1 0.00026 -0.00100 -0.00112
Ag2 -0.00063 -0.00025 -0.00052
Sn1 0.00061 0.00093 0.00074
Sn2 -0.00483 -0.00407 -0.00302
Sn3 -0.00304 0.00032 0.00399
Sn4 0.00167 0.00038 -0.00131
Sn5 -0.00040 -0.00079 0.00057
Sn6 0.00149 0.00008 -0.00011
Sn7 0.00103 0.00256 0.00633
Sn8 -0.00033 -0.00135 0.00435
Sn9 0.00032 -0.00030 -0.00161
Au1 0.00063 -0.00029 -0.00026
Au2 -0.00045 0.00006 0.00067
Au3 0.00002 -0.00073 -0.00001
Tl1 -0.00007 -0.00049 0.00144
Tl2 0.00055 -0.00010 -0.00116

K1 moved by 0.00047 0.00432 -0.01436; energy -164297.031866
Cl1 -0.00005 0.00008 0.00019
Cl2 -0.00028 0.00003 0.00091
Cl3 -0.00022 0.00006 -0.00069
Cl4 0.00050 0.00022 -0.00070
Cl5 -0.00011 -0.00029 -0.00215
Cl6 0.00004 -0.00060 -0.00065
Cl7 -0.00264 0.00474 -0.00889
Cl8 0.00078 -0.00475 -0.00283
Cl9 0.00082 -0.00020 0.00176
Cl10 -0.00040 0.00029 -0.00068
Cl11 -0.00005 0.00035 -0.00020
Cl12 0.00110 -0.00014 0.00047
Cl13 0.00006 0.00002 0.00025
Cl14 -0.00001 -0.00003 0.00117
Cl15 0.00042 -0.00035 0.00069
Cl16 -0.00044 0.00026 -0.00068
Cl17 -0.00017 -0.00081 0.00122
Cl18 0.00067 0.00013 -0.00202
Cl19 0.00009 0.00081 0.00078
Cl20 0.00012 0.00076 0.00057
Cl21 0.00852 0.00232 -0.00961
Cl22 -0.00032 -0.00023 0.00102
Cl23 -0.00026 -0.00046 0.00037
Cl24 -0.00090 0.00052 -0.00130
Cl25 0.00016 -0.00184 -0.00021
Cl26 0.00031 -0.00114 -0.00024
Cl27 -0.00042 -0.00058 -0.00062
K1 -0.00858 -0.00538 0.03087
K2 -0.00052 -0.00046 -0.00116
Ag1 -0.00018 0.00169 0.00102
Ag2 -0.00018 0.00004 -0.00029
Sn1 0.00009 0.00012 -0.00008
Sn2 0.00404 0.00485 0.00312
Sn3 0.00094 -0.00020 -0.00500
Sn4 -0.00096 -0.00063 0.00023
Sn5 0.00034 0.00036 -0.00211
Sn6 -0.00159 -0.00115 0.00292
Sn7 -0.00160 -0.00249 -0.00608
Sn8 -0.00010 0.00263 -0.00198
Sn9 -0.00033 0.00143 0.00061
Au1 0.00004 0.00003 0.00058
Au2 0.00043 0.00018 -0.00025
Au3 0.00014 -0.00015 -0.00099
Tl1 0.00097 0.00028 -0.00049
Tl2 -0.00023 -0.00034 0.00113

K2 moved by 0.01500 -0.00002 -0.00002; energy -164297.031897
Cl1 0.00089 -0.00049 0.00276
Cl2 -0.00072 -0.00003 0.00039
Cl3 -0.00052 -0.00007 -0.00057
Cl4 0.00024 -0.00012 -0.00025
Cl5 -0.00042 -0.00014 0.00010
Cl6 -0.00053 0.00076 0.00012
Cl7 -0.00058 -0.00051 -0.00011
Cl8 0.00538 0.00083 0.00656
Cl9 0.00102 0.00125 -0.00114
Cl10 0.00035 0.00038 0.00049
Cl11 0.00408 0.00165 -0.00079
Cl12 0.00058 0.00021 0.00003
Cl13 0.00395 -0.00228 -0.00033
Cl14 0.00502 0.00305 -0.00213
Cl15 0.00055 -0.00039 -0.00003
Cl16 -0.00049 0.00051 -0.00031
Cl17 -0.00037 -0.00100 0.00040
Cl18 -0.00003 -0.00008 -0.00075
Cl19 -0.00117 0.00000 0.00043
Cl20 -0.00020 0.00054 0.00069
Cl21 -0.00002 0.00001 -0.00027
Cl22 -0.00022 0.00040 0.00001
Cl23 0.00045 0.00029 0.00013
Cl24 -0.00023 0.00011 -0.00029
Cl25 -0.00062 -0.00075 -0.00029
Cl26 0.00125 -0.00100 -0.00020
Cl27 0.00009 -0.00023 0.00001
K1 -0.00056 0.00071 0.00079
K2 -0.02734 -0.00506 -0.00729
Ag1 0.00022 0.00016 0.00004
Ag2 -0.00138 0.00013 -0.00019
Sn1 0.00298 0.00012 0.00121
Sn2 0.00055 0.00069 0.00014
Sn3 0.00722 0.00290 -0.00227
Sn4 0.00091 -0.00567 -0.00149
Sn5 0.00086 0.00265 0.00254
Sn6 -0.00011 -0.00053 0.00178
Sn7 0.00114 -0.00063 -0.00035
Sn8 0.00010 0.00094 -0.00037
Sn9 -0.00353 0.00076 0.00162
Au1 0.00063 -0.00014 0.00045
Au2 0.00005 0.00009 -0.00059
Au3 -0.00012 0.00059 -0.00046
Tl1 0.00003 -0.00057 0.00075
Tl2 0.00063 0.00000 -0.00102

K2 moved by -0.01500 0.00002 0.00002; energy -164297.031897
Cl1 -0.00132 0.00054 -0.00311
Cl2 0.00066 -0.00056 -0.00009
Cl3 -0.00006 -0.00007 -0.00042
Cl4 0.00004 -0.00013 -0.00003
Cl5 0.00012 -0.00022 -0.00001
Cl6 0.00025 0.00037 -0.00001
Cl7 0.00036 0.00012 0.00018
Cl8 -0.00503 -0.00091 -0.00655
Cl9 -0.00003 -0.00092 0.00171
Cl10 -0.00026 -0.00064 -0.00030
Cl11 -0.00409 -0.00162 0.00085
Cl12 -0.00023 -0.00030 -0.00029
Cl13 -0.00437 0.00257 0.00111
Cl14 -0.00494 -0.00314 0.00273
Cl15 -0.00009 0.00026 0.00061
Cl16 -0.00033 0.00020 -0.00036
Cl17 0.00069 0.00094 0.00039
Cl18 0.00038 0.00020 -0.00004
Cl19 0.00214 -0.00006 -0.00054
Cl20 0.00135 -0.00037 -0.00082
Cl21 0.00018 -0.00009 -0.00033
Cl22 -0.00001 0.00032 -0.00036
Cl23 -0.00039 -0.00004 -0.00003
Cl24 0.00029 0.00011 -0.00095
Cl25 0.00035 -0.00128 -0.00044
Cl26 -0.00093 0.00014 0.00067
Cl27 -0.00044 -0.00041 0.00052
K1 0.00003 -0.00046 -0.00061
K2 0.02733 0.00545 0.00694
Ag1 -0.00013 0.00053 -0.00014
Ag2 0.00057 -0.00034 -0.00063
Sn1 -0.00230 0.00093 -0.00056
Sn2 -0.00132 0.00011 -0.00001
Sn3 -0.00938 -0.00287 0.00127
Sn4 -0.00024 0.00537 0.00047
Sn5 -0.00093 -0.00307 -0.00406
Sn6 0.00001 -0.00053 0.00099
Sn7 -0.00171 0.00071 0.00064
Sn8 -0.00052 0.00033 0.00274
Sn9 0.00352 0.00034 -0.00259
Au1 0.00004 -0.00012 -0.00014
Au2 -0.00007 0.00015 0.00100
Au3 0.00028 -0.00148 -0.00054
Tl1 0.00086 0.00037 0.00019
Tl2 -0.00031 -0.00043 0.00098

K2 moved by -0.00268 0.01476 0.00002; energy -164297.031957
Cl1 -0.00062 0.00053 -0.00186
Cl2 0.00004 -0.00006 0.00047
Cl3 -0.00018 0.00009 -0.00049
Cl4 0.00007 -0.00021 -0.00005
Cl5 -0.00008 -0.00019 -0.00011
Cl6 0.00016 0.00031 0.00022
Cl7 -0.00040 -0.00063 -0.00004
Cl8 0.00096 0.00054 0.00084
Cl9 0.00068 0.00181 -0.00141
Cl10 0.00052 -0.00055 -0.00062
Cl11 -0.00119 -0.00010 0.00001
Cl12 0.00250 0.00301 -0.00178
Cl13 -0.00576 0.00448 0.00119
Cl14 0.00303 0.00195 -0.00162
Cl15 0.00005 -0.00096 -0.00012
Cl16 -0.00019 0.00002 -0.00040
Cl17 -0.00016 -0.00083 0.00061
Cl18 0.00025 -0.00014 -0.00091
Cl19 0.00052 0.00093 0.00014
Cl20 0.00152 -0.00030 -0.00078
Cl21 0.00008 -0.00039 -0.00062
Cl22 -0.00011 -0.00009 -0.00025
Cl23 0.00006 0.00021 0.00030
Cl24 -0.00004 0.00017 -0.00024
Cl25 -0.00005 -0.00087 -0.00012
Cl26 -0.00053 0.00014 0.00106
Cl27 -0.00003 -0.00062 0.00118
K1 0.00007 0.00034 0.00072
K2 -0.00034 -0.01979 0.00562
Ag1 -0.00021 0.00013 -0.00037
Ag2 0.00017 -0.00060 -0.00060
Sn1 -0.00081 0.00019 -0.00035
Sn2 -0.00014 0.00088 -0.00018
Sn3 0.00124 -0.00132 0.00013
Sn4 -0.00519 0.00339 0.00326
Sn5 0.00176 0.00176 0.00194
Sn6 -0.00013 -0.00015 0.00175
Sn7 -0.00142 0.00137 0.00034
Sn8 -0.00005 0.00099 0.00004
Sn9 0.00298 0.00442 -0.00690
Au1 0.00047 -0.00055 0.00056
Au2 0.00031 0.00059 0.00029
Au3 -0.00019 -0.00004 -0.00095
Tl1 0.00014 0.00086 -0.00042
Tl2 0.00024 -0.00074 0.00054

K2 moved by 0.00268 -0.01476 -0.00002; energy -164297.031953
Cl1 0.00017 -0.00045 0.00140
Cl2 -0.00011 -0.00054 -0.00017
Cl3 -0.00040 -0.00024 -0.00049
Cl4 0.00020 -0.00004 -0.00023
Cl5 -0.00022 -0.00017 0.00021
Cl6 -0.00044 0.00084 -0.00011
Cl7 0.00018 0.00023 0.00012
Cl8 -0.00020 -0.00047 -0.00048
Cl9 0.00035 -0.00142 0.00195
Cl10 -0.00045 0.00029 0.00081
Cl11 0.00090 0.00019 0.00016
Cl12 -0.00212 -0.00348 0.00156
Cl13 0.00512 -0.00394 -0.00052
Cl14 -0.00307 -0.00222 0.00225
Cl15 0.00039 0.00083 0.00069
Cl16 -0.00063 0.00069 -0.00027
Cl17 0.00047 0.00076 0.00017
Cl18 0.00010 0.00026 0.00011
Cl19 0.00044 -0.00100 -0.00025
Cl20 -0.00036 0.00046 0.00064
Cl21 0.00008 0.00030 0.00003
Cl22 -0.00012 0.00081 -0.00011
Cl23 0.00001 0.00004 -0.00020
Cl24 0.00010 0.00005 -0.00099
Cl25 -0.00023 -0.00117 -0.00061
Cl26 0.00085 -0.00099 -0.00058
Cl27 -0.00031 -0.00002 -0.00063
K1 -0.00060 -0.00008 -0.00054
K2 0.00030 0.02003 -0.00608
Ag1 0.00029 0.00055 0.00028
Ag2 -0.00098 0.00038 -0.00022
Sn1 0.00148 0.00086 0.00099
Sn2 -0.00063 -0.00009 0.00030
Sn3 -0.00331 0.00143 -0.00115
Sn4 0.00597 -0.00364 -0.00432
Sn5 -0.00179 -0.00221 -0.00347
Sn6 0.00004 -0.00091 0.00103
Sn7 0.00083 -0.00131 -0.00005
Sn8 -0.00037 0.00029 0.00232
Sn9 -0.00297 -0.00327 0.00583
Au1 0.00020 0.00029 -0.00025
Au2 -0.00033 -0.00035 0.00012
Au3 0.00036 -0.00084 -0.00005
Tl1 0.00076 -0.00107 0.00138
Tl2 0.00007 0.00031 -0.00057

K2 moved by -0.00047 -0.00432 0.01436; energy -164297.031923
Cl1 0.00149 -0.00139 0.00742
Cl2 -0.00074 0.00002 0.00038
Cl3 -0.00045 0.00054 -0.00163
Cl4 0.00011 -0.00021 -0.00075
Cl5 -0.00015 -0.00008 -0.00046
Cl6 -0.00026 0.00078 -0.00009
Cl7 -0.00011 -0.00012 0.00004
Cl8 0.00309 0.00047 0.00526
Cl9 0.00052 -0.00226 0.00441
Cl10 0.00044 -0.00062 0.00030
Cl11 -0.00150 -0.00044 0.00096
Cl12 -0.00086 -0.00130 0.00155
Cl13 0.00192 -0.00170 0.00077
Cl14 -0.00198 -0.00152 0.00274
Cl15 0.00001 0.00003 0.00077
Cl16 -0.00042 0.00021 -0.00076
Cl17 0.00018 -0.00048 0.00120
Cl18 0.00017 -0.00021 -0.00114
Cl19 0.00067 0.00019 0.00069
Cl20 0.00233 -0.00098 -0.00052
Cl21 0.00010 -0.00041 -0.00103
Cl22 -0.00002 0.00014 0.00010
Cl23 0.00007 0.00036 -0.00044
Cl24 0.00030 0.00018 -0.00181
Cl25 -0.00050 -0.00065 -0.00089
Cl26 0.00029 0.00201 0.00120
Cl27 -0.00075 0.00025 -0.00078
K1 0.00006 0.00065 0.00088
K2 -0.00448 0.01094 -0.02148
Ag1 0.00035 0.00041 0.00067
Ag2 -0.00102 -0.00024 0.00144
Sn1 0.00499 -0.00029 0.00272
Sn2 -0.00060 0.00004 0.00068
Sn3 -0.00284 0.00110 -0.00668
Sn4 0.00154 0.00140 -0.00244
Sn5 0.00079 0.00013 -0.00328
Sn6 0.00001 -0.00031 0.00247
Sn7 -0.00186 0.00155 0.00045
Sn8 -0.00061 -0.00003 0.00290
Sn9 0.00018 -0.00661 0.00253
Au1 -0.00007 0.00019 0.00005
Au2 -0.00041 0.00024 0.00007
Au3 0.00009 -0.00059 -0.00048
Tl1 0.00074 -0.00146 0.00081
Tl2 -0.00082 0.00009 0.00121

K2 moved by 0.00047 0.00432 -0.01436; energy -164297.031936
Cl1 -0.00164 0.00138 -0.00734
Cl2 0.00067 -0.00062 -0.00008
Cl3 -0.00013 -0.00068 0.00064
Cl4 0.00016 -0.00004 0.00047
Cl5 -0.00015 -0.00028 0.00055
Cl6 -0.00002 0.00036 0.00020
Cl7 -0.00011 -0.00028 0.00004
Cl8 -0.00247 -0.00045 -0.00497
Cl9 0.00042 0.00254 -0.00380
Cl10 -0.00037 0.00036 -0.00012
Cl11 0.00119 0.00053 -0.00077
Cl12 0.00120 0.00119 -0.00180
Cl13 -0.00236 0.00198 0.00002
Cl14 0.00182 0.00119 -0.00206
Cl15 0.00044 -0.00016 -0.00019
Cl16 -0.00040 0.00050 0.00009
Cl17 0.00013 0.00041 -0.00041
Cl18 0.00018 0.00033 0.00034
Cl19 0.00029 -0.00026 -0.00080
Cl20 -0.00116 0.00114 0.00039
Cl21 0.00007 0.00032 0.00043
Cl22 -0.00021 0.00058 -0.00045
Cl23 0.00000 -0.00010 0.00055
Cl24 -0.00024 0.00004 0.00057
Cl25 0.00022 -0.00138 0.00016
Cl26 0.00005 -0.00285 -0.00092
Cl27 0.00041 -0.00089 0.00131
K1 -0.00060 -0.00040 -0.00070
K2 0.00443 -0.01055 0.02041
Ag1 -0.00026 0.00027 -0.00076
Ag2 0.00020 0.00003 -0.00224
Sn1 -0.00428 0.00134 -0.00206
Sn2 -0.00017 0.00075 -0.00055
Sn3 0.00075 -0.00098 0.00564
Sn4 -0.00085 -0.00163 0.00144
Sn5 -0.00086 -0.00057 0.00171
Sn6 -0.00010 -0.00075 0.00032
Sn7 0.00127 -0.00146 -0.00016
Sn8 0.00018 0.00130 -0.00054
Sn9 -0.00022 0.00784 -0.00352
Au1 0.00074 -0.00044 0.00026
Au2 0.00040 0.00000 0.00035
Au3 0.00007 -0.00030 -0.00052
Tl1 0.00017 0.00124 0.00013
Tl2 0.00115 -0.00053 -0.00124

Ag1 moved by 0.01500 -0.00002 -0.00002; energy -164297.031890
Cl1 -0.00070 0.00006 -0.00035
Cl2 0.00004 -0.00053 0.00000
Cl3 -0.00080 0.00014 -0.00164
Cl4 -0.00112 -0.00104 0.00007
Cl5 -0.00016 -0.00041 0.00154
Cl6 0.00675 0.00344 -0.01417
Cl7 0.00041 0.00049 0.00044
Cl8 0.00080 0.00018 -0.00016
Cl9 0.00059 0.00006 0.00032
Cl10 -0.00055 -0.00039 -0.00036
Cl11 -0.00035 -0.00027 0.00009
Cl12 -0.00009 0.00003 0.00001
Cl13 -0.00031 0.00025 -0.00098
Cl14 -0.00060 -0.00016 0.00037
Cl15 -0.00006 0.00015 0.00024
Cl16 -0.00048 0.00029 -0.00063
Cl17 0.00013 0.00001 0.00059
Cl18 -0.00013 0.00047 -0.00069
Cl19 0.00068 -0.00053 -0.00008
Cl20 0.00089 -0.00004 0.00002
Cl21 0.00031 0.00007 -0.00004
Cl22 -0.00006 0.00034 -0.00017
Cl23 0.00043 0.00075 0.00106
Cl24 -0.00141 0.00250 0.00288
Cl25 -0.00009 -0.00127 -0.00410
Cl26 -0.00137 0.00014 -0.00033
Cl27 0.01227 0.01737 -0.00183
K1 -0.00078 -0.00032 0.00017
K2 0.00017 -0.00005 -0.00007
Ag1 -0.02836 -0.01591 0.01432
Ag2 0.00042 0.00002 -0.00180
Sn1 0.00074 0.00010 0.00195
Sn2 0.00379 -0.00738 -0.00457
Sn3 -0.00172 0.00038 -0.00035
Sn4 0.00043 0.00033 0.00007
Sn5 0.00019 -0.00036 -0.00093
Sn6 0.00138 -0.00075 0.00198
Sn7 -0.00093 -0.00002 -0.00010
Sn8 -0.00166 0.00151 -0.00058
Sn9 0.00731 -0.00070 0.00764
Au1 0.00030 -0.00032 0.00013
Au2 0.00104 0.00071 -0.00010
Au3 0.00029 -0.00056 -0.00055
Tl1 0.00096 -0.00014 0.00033
Tl2 0.00147 0.00134 0.00036

Ag1 moved by -0.01500 0.00002 0.00002; energy -164297.031891
Cl1 0.00025 0.00000 -0.00011
Cl2 -0.00011 -0.00007 0.00030
Cl3 0.00022 -0.00029 0.00067
Cl4 0.00140 0.00079 -0.00035
Cl5 -0.00019 0.00019 -0.00150
Cl6 -0.00735 -0.00228 0.01502
Cl7 -0.00063 -0.00088 -0.00037
Cl8 -0.00007 -0.00012 0.00047
Cl9 0.00050 0.00037 0.00017
Cl10 0.00063 0.00012 0.00054
Cl11 0.00002 0.00038 0.00010
Cl12 0.00042 -0.00013 -0.00025
Cl13 -0.00007 -0.00008 0.00182
Cl14 0.00042 -0.00019 0.00027
Cl15 0.00051 -0.00028 0.00034
Cl16 -0.00034 0.00042 -0.00004
Cl17 0.00018 -0.00008 0.00020
Cl18 0.00048 -0.00035 -0.00010
Cl19 0.00028 0.00046 -0.00003
Cl20 0.00028 0.00020 -0.00016
Cl21 -0.00015 -0.00015 -0.00055
Cl22 -0.00017 0.00038 -0.00018
Cl23 -0.00033 -0.00049 -0.00096
Cl24 0.00148 -0.00191 -0.00398
Cl25 -0.00023 -0.00081 0.00343
Cl26 0.00169 -0.00102 0.00080
Cl27 -0.01171 -0.01694 0.00251
K1 0.00025 0.00057 0.00001
K2 -0.00017 0.00040 -0.00058
Ag1 0.02792 0.01499 -0.01553
Ag2 -0.00123 -0.00023 0.00098
Sn1 -0.00002 0.00096 -0.00133
Sn2 -0.00456 0.00819 0.00477
Sn3 -0.00037 -0.00028 -0.00066
Sn4 0.00028 -0.00059 -0.00109
Sn5 -0.00026 -0.00008 -0.00061
Sn6 -0.00147 -0.00032 0.00080
Sn7 0.00035 0.00009 0.00038
Sn8 0.00121 -0.00021 0.00294
Sn9 -0.00728 0.00188 -0.00861
Au1 0.00037 0.00006 0.00018
Au2 -0.00106 -0.00047 0.00052
Au3 -0.00012 -0.00033 -0.00045
Tl1 -0.00006 -0.00008 0.00061
Tl2 -0.00117 -0.00179 -0.00038

Ag1 moved by -0.00268 0.01476 0.00002; energy -164297.031767
Cl1 0.00000 0.00018 -0.00024
Cl2 -0.00014 0.00014 0.00024
Cl3 -0.00003 0.00047 -0.00032
Cl4 -0.00044 -0.00086 0.00021
Cl5 -0.00131 0.00351 -0.00326
Cl6 -0.00249 -0.00112 0.00183
Cl7 -0.00007 -0.00094 -0.00078
Cl8 -0.00025 -0.00055 0.00144
Cl9 0.00045 0.00092 -0.00090
Cl10 0.00008 -0.00057 0.00041
Cl11 -0.00023 -0.00030 0.00034
Cl12 0.00037 -0.00022 -0.00035
Cl13 -0.00021 0.00068 -0.00010
Cl14 -0.00006 -0.00005 -0.00017
Cl15 0.00038 -0.00025 0.00017
Cl16 -0.00022 -0.00064 -0.00034
Cl17 0.00010 -0.00013 -0.00001
Cl18 0.00017 -0.00157 -0.00027
Cl19 0.00030 0.00009 0.00000
Cl20 0.00065 -0.00007 -0.00004
Cl21 0.00021 -0.00077 -0.00076
Cl22 -0.00011 0.00009 -0.00029
Cl23 0.00130 0.00138 -0.00007
Cl24 0.00021 0.02942 0.00389
Cl25 -0.00057 0.00117 -0.00018
Cl26 0.00006 0.00102 0.00063
Cl27 0.01662 0.01572 -0.00142
K1 -0.00088 0.00253 -0.00064
K2 -0.00021 -0.00003 -0.00038
Ag1 -0.01043 -0.04730 -0.01657
Ag2 -0.00012 -0.00077 -0.00099
Sn1 -0.00058 0.00011 -0.00067
Sn2 -0.00426 0.00136 0.00674
Sn3 0.00050 0.00034 -0.00109
Sn4 0.00032 0.00069 -0.00057
Sn5 -0.00003 0.00001 -0.00037
Sn6 -0.00052 0.00319 0.00072
Sn7 -0.00015 0.00086 0.00053
Sn8 -0.00322 -0.00463 0.01106
Sn9 0.00273 -0.00260 0.00267
Au1 0.00032 -0.00027 0.00023
Au2 -0.00030 0.00041 0.00011
Au3 -0.00012 -0.00030 -0.00013
Tl1 0.00011 0.00002 0.00088
Tl2 0.00207 -0.00039 -0.00117

Ag1 moved by 0.00268 -0.01476 -0.00002; energy -164297.031748
Cl1 -0.00046 -0.00011 -0.00022
Cl2 0.00007 -0.00073 0.00005
Cl3 -0.00055 -0.00060 -0.00067
Cl4 0.00072 0.00061 -0.00050
Cl5 0.00080 -0.00354 0.00324
Cl6 0.00228 0.00227 -0.00183
Cl7 -0.00014 0.00054 0.00084
Cl8 0.00099 0.00061 -0.00113
Cl9 0.00064 -0.00050 0.00138
Cl10 0.00000 0.00030 -0.00022
Cl11 -0.00010 0.00041 -0.00014
Cl12 -0.00004 0.00012 0.00010
Cl13 -0.00018 -0.00051 0.00092
Cl14 -0.00011 -0.00030 0.00081
Cl15 0.00007 0.00012 0.00041
Cl16 -0.00059 0.00134 -0.00033
Cl17 0.00022 0.00006 0.00080
Cl18 0.00018 0.00168 -0.00052
Cl19 0.00066 -0.00016 -0.00011
Cl20 0.00051 0.00023 -0.00010
Cl21 -0.00005 0.00068 0.00017
Cl22 -0.00013 0.00062 -0.00006
Cl23 -0.00122 -0.00113 0.00017
Cl24 -0.00017 -0.03155 -0.00612
Cl25 0.00028 -0.00319 -0.00064
Cl26 0.00026 -0.00189 -0.00016
Cl27 -0.01631 -0.01611 0.00201
K1 0.00036 -0.00227 0.00082
K2 0.00021 0.00038 -0.00028
Ag1 0.01006 0.04971 0.01762
Ag2 -0.00070 0.00055 0.00017
Sn1 0.00130 0.00093 0.00132
Sn2 0.00343 -0.00060 -0.00646
Sn3 -0.00260 -0.00024 0.00009
Sn4 0.00039 -0.00094 -0.00045
Sn5 -0.00003 -0.00045 -0.00117
Sn6 0.00041 -0.00423 0.00204
Sn7 -0.00043 -0.00079 -0.00025
Sn8 0.00280 0.00594 -0.00870
Sn9 -0.00275 0.00374 -0.00367
Au1 0.00035 0.00001 0.00008
Au2 0.00028 -0.00017 0.00031
Au3 0.00028 -0.00059 -0.00087
Tl1 0.00078 -0.00022 0.00007
Tl2 -0.00176 -0.00003 0.00115

Ag1 moved by -0.00047 -0.00432 0.01436; energy -164297.031849
Cl1 -0.00097 -0.00006 -0.00082
Cl2 -0.00060 -0.00046 -0.00079
Cl3 -0.00106 -0.00036 -0.00029
Cl4 0.00007 -0.00007 0.00014
Cl5 -0.00065 -0.00135 0.00290
Cl6 -0.01114 -0.00618 0.02203
Cl7 -0.00016 -0.00112 0.00018
Cl8 0.00080 0.00094 -0.00128
Cl9 0.00018 0.00044 -0.00144
Cl10 0.00024 -0.00009 0.00030
Cl11 -0.00014 0.00022 0.00016
Cl12 0.00056 -0.00011 -0.00065
Cl13 -0.00135 -0.00026 0.00050
Cl14 0.00010 -0.00058 -0.00107
Cl15 0.00013 -0.00010 -0.00014
Cl16 -0.00064 0.00077 0.00022
Cl17 0.00025 0.00032 -0.00037
Cl18 -0.00008 0.00025 0.00056
Cl19 0.00053 0.00008 -0.00080
Cl20 0.00052 0.00053 -0.00034
Cl21 0.00020 -0.00017 -0.00015
Cl22 0.00007 0.00041 -0.00061
Cl23 0.00093 -0.00025 0.00008
Cl24 0.00137 0.00521 0.00145
Cl25 -0.00001 -0.00741 0.01035
Cl26 -0.00022 -0.00059 0.00043
Cl27 -0.00595 -0.00762 -0.00074
K1 -0.00036 -0.00007 -0.00065
K2 0.00014 -0.00005 0.00029
Ag1 0.02015 0.00169 -0.03397
Ag2 -0.00125 -0.00070 -0.00044
Sn1 0.00499 -0.00041 0.00265
Sn2 -0.00325 0.01138 -0.00334
Sn3 -0.00111 -0.00058 0.00233
Sn4 0.00025 -0.00009 -0.00051
Sn5 -0.00005 -0.00001 0.00090
Sn6 0.00044 -0.00115 0.00076
Sn7 -0.00026 -0.00050 0.00067
Sn8 -0.00308 0.00839 0.00440
Sn9 0.00085 0.00212 -0.00263
Au1 0.00039 -0.00055 0.00019
Au2 -0.00052 -0.00026 0.00077
Au3 -0.00004 -0.00056 -0.00022
Tl1 0.00020 0.00038 0.00103
Tl2 -0.00045 -0.00141 -0.00202

Ag1 moved by 0.00047 0.00432 -0.01436; energy -164297.031854
Cl1 0.00052 0.00012 0.00037
Cl2 0.00054 -0.00013 0.00109
Cl3 0.00048 0.00022 -0.00071
Cl4 0.00021 -0.00017 -0.00042
Cl5 0.00030 0.00107 -0.00279
Cl6 0.00985 0.00736 -0.02070
Cl7 -0.00005 0.00073 -0.00009
Cl8 -0.00006 -0.00087 0.00158
Cl9 0.00091 -0.00001 0.00194
Cl10 -0.00017 -0.00017 -0.00011
Cl11 -0.00019 -0.00011 0.00004
Cl12 -0.00023 0.00002 0.00041
Cl13 0.00095 0.00042 0.00034
Cl14 -0.00028 0.00022 0.00171
Cl15 0.00032 -0.00003 0.00072
Cl16 -0.00018 -0.00006 -0.00089
Cl17 0.00007 -0.00039 0.00116
Cl18 0.00042 -0.00013 -0.00136
Cl19 0.00043 -0.00014 0.00069
Cl20 0.00065 -0.00038 0.00020
Cl21 -0.00004 0.00008 -0.00045
Cl22 -0.00030 0.00031 0.00026
Cl23 -0.00086 0.00051 0.00002
Cl24 -0.00127 -0.00494 -0.00261
Cl25 -0.00030 0.00567 -0.01215
Cl26 0.00054 -0.00029 0.00004
Cl27 0.00559 0.00685 0.00143
K1 -0.00018 0.00032 0.00082
K2 -0.00013 0.00040 -0.00095
Ag1 -0.01900 -0.00129 0.03356
Ag2 0.00045 0.00049 -0.00037
Sn1 -0.00435 0.00147 -0.00201
Sn2 0.00249 -0.01055 0.00344
Sn3 -0.00100 0.00067 -0.00334
Sn4 0.00046 -0.00017 -0.00052
Sn5 -0.00001 -0.00043 -0.00244
Sn6 -0.00053 0.00009 0.00204
Sn7 -0.00032 0.00059 -0.00038
Sn8 0.00269 -0.00725 -0.00204
Sn9 -0.00087 -0.00094 0.00158
Au1 0.00028 0.00030 0.00012
Au2 0.00050 0.00050 -0.00035
Au3 0.00020 -0.00033 -0.00078
Tl1 0.00070 -0.00059 -0.00008
Tl2 0.00078 0.00097 0.00198

Ag2 moved by 0.01500 -0.00002 -0.00002; energy -164297.031999
Cl1 -0.00007 -0.00088 -0.00649
Cl2 -0.00124 0.00042 0.00017
Cl3 -0.00177 0.00028 -0.00031
Cl4 0.00151 0.00347 0.00932
Cl5 -0.00069 0.00001 -0.00009
Cl6 -0.00043 0.00072 0.00008
Cl7 -0.00035 -0.00023 0.00002
Cl8 0.00027 -0.00003 0.00014
Cl9 0.00018 0.00010 -0.00044
Cl10 0.00025 -0.00012 -0.00007
Cl11 -0.00023 0.00029 0.00014
Cl12 0.00015 0.00015 0.00005
Cl13 0.00030 0.00008 0.00052
Cl14 -0.00007 -0.00035 0.00055
Cl15 0.00041 0.00006 0.00032
Cl16 -0.00043 -0.00014 -0.00019
Cl17 -0.00009 -0.00044 0.00057
Cl18 -0.00052 -0.00050 -0.00088
Cl19 0.00010 -0.00018 -0.00010
Cl20 -0.00166 -0.00287 0.00502
Cl21 -0.00044 0.00017 -0.00025
Cl22 -0.00046 0.00138 -0.00027
Cl23 -0.00039 0.00345 -0.00158
Cl24 -0.00029 -0.00045 -0.00016
Cl25 -0.00230 -0.00189 -0.00094
Cl26 0.00056 -0.00061 0.00028
Cl27 0.00166 -0.00107 0.00260
K1 -0.00004 0.00016 -0.00013
K2 -0.00098 0.00059 -0.00088
Ag1 0.00087 0.00079 -0.00077
Ag2 -0.01336 -0.00507 -0.00647
Sn1 0.01036 -0.00029 0.00176
Sn2 0.00020 0.00025 0.00045
Sn3 -0.00010 0.00024 0.00004
Sn4 0.00047 -0.00060 -0.00039
Sn5 -0.00024 0.00074 -0.00122
Sn6 0.00469 0.00389 -0.00011
Sn7 0.00584 -0.00379 -0.00045
Sn8 0.00119 0.00377 0.00172
Sn9 -0.00302 0.00110 -0.00202
Au1 0.00045 0.00016 -0.00037
Au2 -0.00008 -0.00021 0.00030
Au3 0.00014 -0.00033 -0.00052
Tl1 -0.00056 -0.00195 0.00055
Tl2 0.00021 -0.00028 0.00049

Ag2 moved by -0.01500 0.00002 0.00002; energy -164297.032013
Cl1 -0.00020 0.00087 0.00568
Cl2 0.00119 -0.00101 0.00014
Cl3 0.00121 -0.00044 -0.00066
Cl4 -0.00103 -0.00334 -0.00921
Cl5 0.00040 -0.00037 0.00018
Cl6 0.00015 0.00042 0.00003
Cl7 0.00013 -0.00017 0.00006
Cl8 0.00047 0.00009 0.00018
Cl9 0.00090 0.00033 0.00093
Cl10 -0.00017 -0.00015 0.00026
Cl11 -0.00010 -0.00018 0.00005
Cl12 0.00017 -0.00024 -0.00029
Cl13 -0.00068 0.00009 0.00030
Cl14 -0.00011 0.00000 0.00008
Cl15 0.00004 -0.00019 0.00026
Cl16 -0.00039 0.00086 -0.00048
Cl17 0.00041 0.00037 0.00021
Cl18 0.00088 0.00063 0.00009
Cl19 0.00086 0.00011 0.00000
Cl20 0.00277 0.00322 -0.00529
Cl21 0.00059 -0.00026 -0.00034
Cl22 0.00022 -0.00065 -0.00009
Cl23 0.00049 -0.00307 0.00165
Cl24 0.00035 0.00068 -0.00107
Cl25 0.00196 -0.00011 0.00022
Cl26 -0.00024 -0.00027 0.00020
Cl27 -0.00203 0.00044 -0.00207
K1 -0.00050 0.00009 0.00031
K2 0.00097 -0.00024 0.00022
Ag1 -0.00079 -0.00011 0.00069
Ag2 0.01217 0.00429 0.00578
Sn1 -0.00965 0.00136 -0.00116
Sn2 -0.00097 0.00055 -0.00032
Sn3 -0.00200 -0.00014 -0.00105
Sn4 0.00024 0.00035 -0.00064
Sn5 0.00018 -0.00117 -0.00031
Sn6 -0.00482 -0.00499 0.00291
Sn7 -0.00638 0.00384 0.00071
Sn8 -0.00155 -0.00256 0.00064
Sn9 0.00303 0.00003 0.00103
Au1 0.00022 -0.00041 0.00068
Au2 0.00006 0.00045 0.00012
Au3 0.00002 -0.00056 -0.00048
Tl1 0.00145 0.00174 0.00039
Tl2 0.00011 -0.00016 -0.00052

Ag2 moved by -0.00268 0.01476 0.00002; energy -164297.031686
Cl1 -0.00094 -0.00029 0.00221
Cl2 0.00010 0.00054 0.00005
Cl3 0.00060 0.00070 -0.00094
Cl4 0.00451 0.00319 0.00915
Cl5 -0.00027 0.00002 -0.00008
Cl6 -0.00017 0.00085 0.00011
Cl7 -0.00012 -0.00024 0.00000
Cl8 0.00029 0.00007 0.00012
Cl9 -0.00017 0.00078 -0.00075
Cl10 -0.00005 -0.00026 -0.00023
Cl11 -0.00018 -0.00012 0.00004
Cl12 0.00032 -0.00012 -0.00056
Cl13 -0.00043 0.00020 0.00051
Cl14 -0.00002 -0.00005 0.00049
Cl15 0.00062 -0.00100 0.00019
Cl16 -0.00014 -0.00100 -0.00021
Cl17 -0.00002 -0.00033 0.00025
Cl18 -0.00016 -0.00058 -0.00075
Cl19 0.00057 0.00056 0.00012
Cl20 -0.00421 0.01055 -0.01633
Cl21 0.00052 -0.00206 -0.00116
Cl22 -0.00003 -0.00141 0.00002
Cl23 0.00070 0.03313 -0.01072
Cl24 -0.00089 -0.00036 0.00052
Cl25 -0.00071 0.00093 -0.00018
Cl26 0.00003 0.00030 0.00092
Cl27 -0.00038 0.00042 -0.00103
K1 -0.00033 0.00057 0.00012
K2 0.00041 -0.00035 -0.00050
Ag1 0.00002 -0.00037 -0.00072
Ag2 -0.00239 -0.05637 0.01140
Sn1 -0.00136 -0.00135 0.00044
Sn2 -0.00022 0.00008 0.00032
Sn3 -0.00021 -0.00067 0.00013
Sn4 0.00021 0.00016 0.00019
Sn5 0.00026 0.00028 -0.00142
Sn6 0.00343 0.00384 0.00063
Sn7 -0.00691 0.00634 0.00164
Sn8 0.00834 0.00273 0.00411
Sn9 0.00108 -0.00098 -0.00030
Au1 -0.00025 -0.00127 0.00004
Au2 -0.00002 0.00010 0.00028
Au3 0.00006 -0.00033 -0.00046
Tl1 -0.00160 0.00281 0.00270
Tl2 0.00012 0.00038 -0.00038

Ag2 moved by 0.00268 -0.01476 -0.00002; energy -164297.031677
Cl1 0.00054 0.00044 -0.00269
Cl2 -0.00016 -0.00113 0.00025
Cl3 -0.00116 -0.00085 -0.00004
Cl4 -0.00401 -0.00344 -0.00919
Cl5 -0.00003 -0.00038 0.00017
Cl6 -0.00011 0.00029 0.00000
Cl7 -0.00010 -0.00015 0.00008
Cl8 0.00044 -0.00001 0.00019
Cl9 0.00126 -0.00035 0.00123
Cl10 0.00012 0.00000 0.00041
Cl11 -0.00015 0.00023 0.00015
Cl12 0.00000 0.00002 0.00032
Cl13 0.00004 -0.00003 0.00032
Cl14 -0.00016 -0.00030 0.00015
Cl15 -0.00018 0.00088 0.00039
Cl16 -0.00069 0.00170 -0.00046
Cl17 0.00033 0.00026 0.00054
Cl18 0.00050 0.00070 -0.00005
Cl19 0.00039 -0.00063 -0.00023
Cl20 0.00487 -0.00983 0.01530
Cl21 -0.00034 0.00196 0.00057
Cl22 -0.00020 0.00212 -0.00038
Cl23 -0.00122 -0.03571 0.01137
Cl24 0.00095 0.00057 -0.00175
Cl25 0.00039 -0.00297 -0.00055
Cl26 0.00029 -0.00118 -0.00045
Cl27 0.00004 -0.00106 0.00159
K1 -0.00020 -0.00032 0.00006
K2 -0.00040 0.00070 -0.00016
Ag1 0.00007 0.00106 0.00062
Ag2 0.00245 0.05837 -0.01207
Sn1 0.00207 0.00240 0.00019
Sn2 -0.00055 0.00072 -0.00019
Sn3 -0.00188 0.00076 -0.00114
Sn4 0.00050 -0.00042 -0.00121
Sn5 -0.00032 -0.00071 -0.00012
Sn6 -0.00350 -0.00487 0.00215
Sn7 0.00630 -0.00624 -0.00136
Sn8 -0.00876 -0.00147 -0.00174
Sn9 -0.00110 0.00213 -0.00071
Au1 0.00092 0.00101 0.00027
Au2 0.00000 0.00014 0.00014
Au3 0.00010 -0.00056 -0.00054
Tl1 0.00249 -0.00302 -0.00176
Tl2 0.00020 -0.00081 0.00035

Ag2 moved by -0.00047 -0.00432 0.01436; energy -164297.031829
Cl1 -0.00126 0.00116 0.00754
Cl2 0.00099 -0.00095 0.00046
Cl3 -0.00067 -0.00093 0.00137
Cl4 0.00059 0.00159 0.00607
Cl5 0.00008 -0.00034 -0.00001
Cl6 0.00020 0.00048 -0.00017
Cl7 -0.00012 -0.00037 -0.00018
Cl8 0.00043 0.00003 -0.00028
Cl9 -0.00061 -0.00029 -0.00030
Cl10 -0.00016 -0.00024 -0.00038
Cl11 -0.00015 -0.00023 -0.00028
Cl12 0.00054 -0.00027 -0.00062
Cl13 0.00011 0.00058 -0.00084
Cl14 -0.00006 0.00012 -0.00036
Cl15 0.00034 0.00025 0.00006
Cl16 -0.00040 0.00027 0.00014
Cl17 0.00034 0.00044 -0.00002
Cl18 -0.00021 -0.00021 -0.00004
Cl19 0.00031 -0.00056 -0.00044
Cl20 0.00391 -0.01206 0.01709
Cl21 0.00005 0.00120 0.00123
Cl22 -0.00070 0.00159 -0.00038
Cl23 -0.00047 -0.01630 0.00409
Cl24 0.00021 0.00031 -0.00038
Cl25 0.00143 -0.00202 0.00060
Cl26 -0.00015 -0.00018 -0.00055
Cl27 -0.00283 0.00098 -0.00139
K1 -0.00028 0.00025 0.00006
K2 0.00018 0.00015 0.00156
Ag1 -0.00136 -0.00030 -0.00012
Ag2 -0.00432 0.02709 -0.02933
Sn1 -0.00635 0.00213 -0.00428
Sn2 -0.00040 0.00047 0.00055
Sn3 -0.00055 0.00033 0.00093
Sn4 0.00014 0.00045 0.00066
Sn5 -0.00091 -0.00109 0.00029
Sn6 0.00340 0.00310 -0.00172
Sn7 0.00708 -0.00580 -0.00258
Sn8 -0.00370 0.00010 -0.00156
Sn9 0.00254 -0.00070 0.00457
Au1 0.00126 -0.00018 -0.00030
Au2 0.00015 0.00020 0.00026
Au3 0.00010 -0.00044 -0.00024
Tl1 0.00107 0.00051 -0.00078
Tl2 0.00022 -0.00034 -0.00003

Ag2 moved by 0.00047 0.00432 -0.01436; energy -164297.031833
Cl1 0.00120 -0.00123 -0.00836
Cl2 -0.00105 0.00034 -0.00017
Cl3 0.00009 0.00079 -0.00235
Cl4 -0.00019 -0.00168 -0.00632
Cl5 -0.00038 -0.00003 0.00010
Cl6 -0.00047 0.00066 0.00028
Cl7 -0.00010 -0.00003 0.00026
Cl8 0.00031 0.00003 0.00059
Cl9 0.00170 0.00072 0.00078
Cl10 0.00023 -0.00002 0.00058
Cl11 -0.00018 0.00034 0.00047
Cl12 -0.00021 0.00017 0.00038
Cl13 -0.00049 -0.00041 0.00165
Cl14 -0.00012 -0.00047 0.00099
Cl15 0.00011 -0.00038 0.00052
Cl16 -0.00042 0.00044 -0.00081
Cl17 -0.00003 -0.00051 0.00080
Cl18 0.00056 0.00034 -0.00075
Cl19 0.00065 0.00048 0.00033
Cl20 -0.00353 0.01332 -0.01808
Cl21 0.00011 -0.00129 -0.00181
Cl22 0.00046 -0.00084 0.00001
Cl23 0.00047 0.01611 -0.00415
Cl24 -0.00015 -0.00009 -0.00084
Cl25 -0.00173 -0.00002 -0.00133
Cl26 0.00046 -0.00069 0.00102
Cl27 0.00237 -0.00158 0.00203
K1 -0.00025 0.00000 0.00012
K2 -0.00018 0.00020 -0.00223
Ag1 0.00142 0.00097 0.00001
Ag2 0.00391 -0.02803 0.02973
Sn1 0.00708 -0.00107 0.00494
Sn2 -0.00037 0.00032 -0.00043
Sn3 -0.00156 -0.00023 -0.00193
Sn4 0.00057 -0.00070 -0.00168
Sn5 0.00085 0.00066 -0.00181
Sn6 -0.00350 -0.00416 0.00448
Sn7 -0.00765 0.00586 0.00284
Sn8 0.00330 0.00117 0.00393
Sn9 -0.00251 0.00182 -0.00550
Au1 -0.00058 -0.00007 0.00062
Au2 -0.00017 0.00004 0.00015
Au3 0.00006 -0.00045 -0.00075
Tl1 -0.00018 -0.00072 0.00173
Tl2 0.00010 -0.00010 -0.00001

Sn1 moved by 0.01500 -0.00002 -0.00002; energy -164297.031464
Cl1 0.03918 0.00421 0.01727
Cl2 0.01176 -0.01438 -0.00880
Cl3 0.01999 0.01788 -0.02394
Cl4 0.00242 0.00317 0.00111
Cl5 0.00147 -0.00021 -0.00098
Cl6 0.00025 0.00047 0.00014
Cl7 -0.00013 -0.00013 -0.00012
Cl8 -0.00064 -0.00006 0.00069
Cl9 -0.00199 0.00005 0.00081
Cl10 -0.00001 -0.00062 0.00041
Cl11 0.00033 -0.00095 0.00036
Cl12 0.00120 -0.00099 -0.00141
Cl13 -0.00041 0.00044 0.00010
Cl14 0.00086 0.00140 0.00115
Cl15 0.00249 -0.00139 0.00059
Cl16 0.00187 -0.00140 0.00001
Cl17 0.00069 0.00097 0.00048
Cl18 0.00140 -0.00062 -0.00161
Cl19 -0.00039 0.00121 0.00203
Cl20 -0.00309 0.00140 0.00060
Cl21 -0.00046 0.00049 0.00038
Cl22 -0.00124 0.00073 -0.00040
Cl23 -0.00720 -0.00123 -0.00062
Cl24 0.00040 0.00242 -0.00213
Cl25 -0.00145 0.00827 0.00005
Cl26 -0.00025 0.00017 0.00026
Cl27 -0.00207 -0.00062 -0.00122
K1 0.00018 0.00002 0.00035
K2 0.00264 -0.00051 0.00438
Ag1 0.00042 -0.00056 0.00461
Ag2 0.00958 -0.00002 -0.00705
Sn1 -0.08487 -0.02133 0.01825
Sn2 -0.00141 -0.00021 0.00098
Sn3 0.00203 -0.00339 -0.00399
Sn4 -0.00172 0.00158 -0.00031
Sn5 -0.00297 -0.00489 -0.00149
Sn6 -0.00603 -0.00400 0.00157
Sn7 0.00526 0.00110 -0.00132
Sn8 0.00908 -0.01372 -0.00051
Sn9 0.00128 -0.00071 0.00036
Au1 0.00204 0.01516 0.00019
Au2 -0.00014 0.00037 0.00027
Au3 -0.00007 -0.00082 -0.00102
Tl1 0.00059 0.00877 0.00208
Tl2 -0.00087 0.00248 -0.00255

Sn1 moved by -0.01500 0.00002 0.00002; energy -164297.031436
Cl1 -0.04327 -0.00429 -0.01949
Cl2 -0.01203 0.01389 0.00915
Cl3 -0.02048 -0.01848 0.02348
Cl4 -0.00219 -0.00346 -0.00140
Cl5 -0.00175 -0.00016 0.00106
Cl6 -0.00052 0.00066 -0.00003
Cl7 -0.00008 -0.00027 0.00020
Cl8 0.00139 0.00013 -0.00038
Cl9 0.00309 0.00038 -0.00028
Cl10 0.00008 0.00035 -0.00022
Cl11 -0.00067 0.00106 -0.00016
Cl12 -0.00088 0.00090 0.00117
Cl13 0.00002 -0.00027 0.00073
Cl14 -0.00104 -0.00176 -0.00053
Cl15 -0.00207 0.00128 -0.00001
Cl16 -0.00271 0.00213 -0.00069
Cl17 -0.00036 -0.00103 0.00029
Cl18 -0.00105 0.00075 0.00084
Cl19 0.00136 -0.00126 -0.00211
Cl20 0.00430 -0.00129 -0.00073
Cl21 0.00063 -0.00056 -0.00096
Cl22 0.00101 0.00000 0.00005
Cl23 0.00723 0.00153 0.00072
Cl24 -0.00032 -0.00216 0.00087
Cl25 0.00168 -0.01025 -0.00060
Cl26 0.00056 -0.00104 0.00021
Cl27 0.00169 -0.00003 0.00172
K1 -0.00072 0.00023 -0.00016
K2 -0.00265 0.00086 -0.00506
Ag1 -0.00034 0.00123 -0.00463
Ag2 -0.01041 -0.00019 0.00626
Sn1 0.08900 0.02326 -0.01658
Sn2 0.00064 0.00101 -0.00086
Sn3 -0.00418 0.00343 0.00295
Sn4 0.00245 -0.00182 -0.00071
Sn5 0.00292 0.00445 0.00001
Sn6 0.00599 0.00295 0.00116
Sn7 -0.00593 -0.00099 0.00162
Sn8 -0.00944 0.01472 0.00280
Sn9 -0.00126 0.00183 -0.00132
Au1 -0.00154 -0.01565 0.00010
Au2 0.00012 -0.00013 0.00015
Au3 0.00023 -0.00007 0.00004
Tl1 0.00037 -0.00901 -0.00114
Tl2 0.00117 -0.00288 0.00247

Sn1 moved by -0.00268 0.01476 0.00002; energy -164297.030665
Cl1 0.00244 0.00834 -0.00014
Cl2 -0.01356 0.07245 0.03683
Cl3 0.01678 0.03516 -0.03589
Cl4 0.00274 0.00194 -0.00195
Cl5 -0.00001 0.00134 -0.00100
Cl6 -0.00019 0.00110 0.00027
Cl7 0.00001 -0.00042 -0.00030
Cl8 0.00165 0.00129 -0.00085
Cl9 0.00181 0.00087 -0.00013
Cl10 -0.00018 -0.00031 -0.00025
Cl11 -0.00042 0.00013 0.00000
Cl12 -0.00010 0.00000 -0.00036
Cl13 -0.00028 0.00004 0.00087
Cl14 0.00048 -0.00017 0.00400
Cl15 0.00338 -0.00417 0.00138
Cl16 0.00247 -0.00410 0.00031
Cl17 -0.00113 -0.00326 0.00141
Cl18 0.00057 -0.00203 -0.00504
Cl19 -0.00037 0.00354 0.00089
Cl20 -0.00219 0.00153 0.00028
Cl21 -0.00106 -0.00237 -0.00229
Cl22 -0.00207 -0.00385 0.00087
Cl23 0.00185 0.00189 0.00101
Cl24 0.00006 -0.00112 0.00052
Cl25 -0.00347 0.00351 -0.00142
Cl26 -0.00007 -0.00006 0.00093
Cl27 0.00049 0.00007 0.00066
K1 -0.00017 0.00064 0.00062
K2 -0.00087 -0.00012 -0.00213
Ag1 -0.00045 0.00002 -0.00201
Ag2 -0.00299 -0.00216 0.00176
Sn1 -0.00716 -0.19621 -0.00296
Sn2 -0.00076 -0.00046 0.00116
Sn3 -0.00537 -0.00527 0.00422
Sn4 0.00100 0.00026 0.00139
Sn5 -0.00329 0.01103 -0.01078
Sn6 -0.00623 0.00782 0.01001
Sn7 0.00844 0.00621 -0.00080
Sn8 -0.00793 0.00483 -0.00172
Sn9 -0.00002 -0.00012 -0.00159
Au1 0.00934 0.05328 0.00281
Au2 -0.00019 0.00028 0.00003
Au3 -0.00066 0.00055 0.00003
Tl1 0.00782 0.00465 0.00187
Tl2 -0.00012 0.00343 -0.00254

Sn1 moved by 0.00268 -0.01476 -0.00002; energy -164297.030643
Cl1 -0.00285 -0.00824 -0.00028
Cl2 0.01461 -0.07749 -0.03973
Cl3 -0.01807 -0.03585 0.03623
Cl4 -0.00240 -0.00213 0.00164
Cl5 -0.00031 -0.00168 0.00108
Cl6 -0.00009 0.00005 -0.00015
Cl7 -0.00022 0.00002 0.00038
Cl8 -0.00091 -0.00123 0.00116
Cl9 -0.00073 -0.00045 0.00061
Cl10 0.00025 0.00004 0.00044
Cl11 0.00008 -0.00003 0.00020
Cl12 0.00043 -0.00011 0.00012
Cl13 -0.00011 0.00014 -0.00004
Cl14 -0.00064 -0.00016 -0.00329
Cl15 -0.00289 0.00400 -0.00078
Cl16 -0.00325 0.00477 -0.00100
Cl17 0.00144 0.00314 -0.00060
Cl18 -0.00021 0.00212 0.00418
Cl19 0.00134 -0.00360 -0.00102
Cl20 0.00326 -0.00132 -0.00041
Cl21 0.00120 0.00225 0.00167
Cl22 0.00183 0.00455 -0.00122
Cl23 -0.00177 -0.00168 -0.00092
Cl24 0.00000 0.00131 -0.00176
Cl25 0.00342 -0.00569 0.00076
Cl26 0.00039 -0.00080 -0.00045
Cl27 -0.00082 -0.00070 -0.00012
K1 -0.00036 -0.00038 -0.00043
K2 0.00087 0.00045 0.00149
Ag1 0.00053 0.00067 0.00189
Ag2 0.00221 0.00191 -0.00262
Sn1 0.00628 0.19857 0.00534
Sn2 0.00000 0.00124 -0.00105
Sn3 0.00327 0.00539 -0.00520
Sn4 -0.00030 -0.00050 -0.00241
Sn5 0.00315 -0.01132 0.00902
Sn6 0.00601 -0.00878 -0.00702
Sn7 -0.00880 -0.00608 0.00107
Sn8 0.00755 -0.00347 0.00412
Sn9 0.00000 0.00124 0.00058
Au1 -0.00781 -0.05010 -0.00241
Au2 0.00017 -0.00004 0.00038
Au3 0.00082 -0.00142 -0.00102
Tl1 -0.00696 -0.00482 -0.00091
Tl2 0.00042 -0.00380 0.00247

Sn1 moved by -0.00047 -0.00432 0.01436; energy -164297.031176
Cl1 0.01068 -0.00137 0.01407
Cl2 -0.00402 0.01533 0.01942
Cl3 -0.03268 -0.04920 0.07007
Cl4 -0.00123 -0.00338 0.00073
Cl5 0.00080 -0.00135 -0.00246
Cl6 0.00020 -0.00049 -0.00118
Cl7 -0.00038 -0.00078 -0.00096
Cl8 0.00132 -0.00005 -0.00143
Cl9 0.00041 -0.00071 0.00098
Cl10 -0.00004 0.00046 -0.00115
Cl11 0.00012 -0.00007 -0.00251
Cl12 0.00050 -0.00047 -0.00062
Cl13 0.00013 0.00033 -0.00058
Cl14 -0.00029 0.00093 -0.00077
Cl15 -0.00011 0.00004 0.00040
Cl16 -0.00302 0.00352 -0.00016
Cl17 0.00025 0.00013 -0.00027
Cl18 -0.00052 0.00198 0.00320
Cl19 0.00250 -0.00231 -0.00155
Cl20 -0.00008 0.00060 0.00051
Cl21 0.00034 0.00086 0.00096
Cl22 0.00025 0.00147 -0.00015
Cl23 -0.00001 0.00103 0.00192
Cl24 -0.00122 0.00130 0.00027
Cl25 -0.00071 0.00066 0.00351
Cl26 0.00091 -0.00153 -0.00116
Cl27 -0.00125 -0.00033 -0.00089
K1 -0.00017 0.00045 0.00047
K2 0.00089 -0.00019 0.00208
Ag1 0.00173 -0.00018 0.00231
Ag2 0.00092 0.00086 -0.00496
Sn1 0.02757 0.06129 -0.11078
Sn2 -0.00146 0.00160 0.00520
Sn3 -0.00561 0.00475 0.00484
Sn4 0.00118 0.00043 0.00201
Sn5 0.00199 -0.00567 0.00189
Sn6 0.00383 0.00214 -0.00172
Sn7 -0.00298 -0.00293 -0.00182
Sn8 0.00061 -0.00517 -0.00470
Sn9 -0.00007 0.00140 0.00246
Au1 -0.00230 -0.01663 0.00001
Au2 -0.00044 -0.00013 0.00027
Au3 0.00013 0.00004 0.00042
Tl1 0.00052 -0.00088 -0.00579
Tl2 0.00082 -0.00777 0.00761

Sn1 moved by 0.00047 0.00432 -0.01436; energy -164297.031201
Cl1 -0.01153 0.00140 -0.01455
Cl2 0.00398 -0.01616 -0.01894
Cl3 0.02959 0.04543 -0.06661
Cl4 0.00151 0.00311 -0.00100
Cl5 -0.00110 0.00098 0.00253
Cl6 -0.00048 0.00162 0.00128
Cl7 0.00016 0.00038 0.00103
Cl8 -0.00059 0.00012 0.00174
Cl9 0.00066 0.00115 -0.00050
Cl10 0.00012 -0.00072 0.00135
Cl11 -0.00045 0.00019 0.00271
Cl12 -0.00016 0.00038 0.00037
Cl13 -0.00052 -0.00016 0.00140
Cl14 0.00012 -0.00130 0.00139
Cl15 0.00055 -0.00017 0.00018
Cl16 0.00221 -0.00281 -0.00051
Cl17 0.00007 -0.00020 0.00105
Cl18 0.00088 -0.00186 -0.00399
Cl19 -0.00159 0.00231 0.00145
Cl20 0.00125 -0.00044 -0.00065
Cl21 -0.00018 -0.00095 -0.00156
Cl22 -0.00049 -0.00076 -0.00020
Cl23 0.00011 -0.00077 -0.00181
Cl24 0.00127 -0.00109 -0.00149
Cl25 0.00049 -0.00274 -0.00419
Cl26 -0.00059 0.00065 0.00163
Cl27 0.00091 -0.00031 0.00143
K1 -0.00036 -0.00019 -0.00029
K2 -0.00088 0.00053 -0.00272
Ag1 -0.00163 0.00085 -0.00241
Ag2 -0.00172 -0.00108 0.00411
Sn1 -0.02403 -0.05634 0.10662
Sn2 0.00068 -0.00080 -0.00503
Sn3 0.00355 -0.00479 -0.00584
Sn4 -0.00048 -0.00069 -0.00302
Sn5 -0.00209 0.00530 -0.00340
Sn6 -0.00392 -0.00321 0.00446
Sn7 0.00240 0.00299 0.00213
Sn8 -0.00107 0.00647 0.00704
Sn9 0.00006 -0.00027 -0.00345
Au1 0.00298 0.01645 0.00046
Au2 0.00041 0.00037 0.00014
Au3 0.00002 -0.00093 -0.00140
Tl1 0.00041 0.00071 0.00672
Tl2 -0.00051 0.00733 -0.00764

Sn2 moved by 0.01500 -0.00002 -0.00002; energy -164297.030421
Cl1 0.00017 -0.00004 0.00010
Cl2 -0.00002 0.00022 0.00057
Cl3 0.00017 0.00014 -0.00047
Cl4 0.00053 0.00047 -0.00140
Cl5 0.02366 0.00415 -0.03405
Cl6 0.02577 -0.03621 0.00298
Cl7 0.09773 0.04555 0.03774
Cl8 0.00197 -0.00008 -0.00168
Cl9 0.00187 0.00018 0.00125
Cl10 -0.00227 0.00079 -0.00167
Cl11 -0.00052 0.00351 -0.00015
Cl12 -0.00355 0.00023 0.00148
Cl13 -0.00396 -0.00043 0.00230
Cl14 -0.00008 0.00025 0.00329
Cl15 0.00043 -0.00038 0.00171
Cl16 0.00021 0.00010 -0.00004
Cl17 0.00128 0.00027 0.00187
Cl18 0.00087 0.00088 -0.00225
Cl19 0.00048 0.00119 0.00004
Cl20 0.00038 0.00029 -0.00012
Cl21 0.00002 0.00016 0.00017
Cl22 0.00028 0.00092 -0.00070
Cl23 -0.00029 0.00016 0.00013
Cl24 0.00003 0.00048 0.00005
Cl25 -0.00001 -0.00094 0.00016
Cl26 -0.00072 -0.00368 -0.00045
Cl27 -0.00495 0.00027 -0.00206
K1 0.00093 0.00467 -0.00313
K2 0.00094 0.00058 -0.00039
Ag1 0.00419 -0.00281 -0.00386
Ag2 0.00018 0.00017 -0.00033
Sn1 -0.00067 -0.00005 -0.00100
Sn2 -0.22367 0.00109 0.02019
Sn3 -0.00465 -0.00178 0.00070
Sn4 0.00964 -0.00932 -0.00250
Sn5 -0.00091 -0.00121 -0.00485
Sn6 -0.00334 0.00033 0.00352
Sn7 -0.00078 -0.00117 0.00025
Sn8 0.00017 0.00058 0.00032
Sn9 0.01576 0.00657 0.00216
Au1 -0.00033 -0.00002 0.00022
Au2 0.06669 -0.00990 -0.01482
Au3 -0.00307 -0.00421 -0.00491
Tl1 0.00092 -0.00011 0.00014
Tl2 -0.00144 -0.00184 -0.00049

Sn2 moved by -0.01500 0.00002 0.00002; energy -164297.030430
Cl1 -0.00064 0.00010 -0.00057
Cl2 -0.00004 -0.00082 -0.00027
Cl3 -0.00076 -0.00028 -0.00054
Cl4 -0.00028 -0.00074 0.00114
Cl5 -0.02409 -0.00438 0.03352
Cl6 -0.02607 0.03647 -0.00290
Cl7 -0.09368 -0.04268 -0.03520
Cl8 -0.00124 0.00013 0.00202
Cl9 -0.00080 0.00025 -0.00078
Cl10 0.00235 -0.00106 0.00185
Cl11 0.00018 -0.00342 0.00034
Cl12 0.00389 -0.00032 -0.00171
Cl13 0.00358 0.00061 -0.00148
Cl14 -0.00011 -0.00061 -0.00270
Cl15 0.00001 0.00027 -0.00116
Cl16 -0.00104 0.00061 -0.00064
Cl17 -0.00098 -0.00034 -0.00105
Cl18 -0.00055 -0.00076 0.00145
Cl19 0.00049 -0.00128 -0.00016
Cl20 0.00079 -0.00014 -0.00002
Cl21 0.00015 -0.00024 -0.00076
Cl22 -0.00051 -0.00019 0.00034
Cl23 0.00037 0.00010 -0.00002
Cl24 0.00005 -0.00028 -0.00130
Cl25 -0.00026 -0.00111 -0.00090
Cl26 0.00104 0.00287 0.00094
Cl27 0.00463 -0.00090 0.00262
K1 -0.00148 -0.00442 0.00331
K2 -0.00094 -0.00025 -0.00026
Ag1 -0.00418 0.00349 0.00379
Ag2 -0.00100 -0.00038 -0.00049
Sn1 0.00138 0.00110 0.00168
Sn2 0.22334 -0.00383 -0.02324
Sn3 0.00255 0.00190 -0.00171
Sn4 -0.00906 0.00932 0.00155
Sn5 0.00089 0.00079 0.00336
Sn6 0.00331 -0.00140 -0.00072
Sn7 0.00019 0.00125 0.00005
Sn8 -0.00061 0.00069 0.00206
Sn9 -0.01601 -0.00560 -0.00322
Au1 0.00100 -0.00025 0.00010
Au2 -0.07099 0.01108 0.01653
Au3 0.00335 0.00328 0.00388
Tl1 -0.00002 -0.00009 0.00081
Tl2 0.00180 0.00144 0.00047

Sn2 moved by -0.00268 0.01476 0.00002; energy -164297.031017
Cl1 -0.00022 0.00010 -0.00031
Cl2 0.00010 -0.00064 -0.00056
Cl3 0.00003 0.00092 -0.00243
Cl4 0.00061 0.00033 0.00046
Cl5 -0.00068 0.00951 -0.00256
Cl6 -0.03822 0.08697 -0.01196
Cl7 0.03078 0.02411 0.01347
Cl8 0.00011 -0.00215 0.00133
Cl9 -0.00010 -0.00005 -0.00060
Cl10 -0.00054 -0.00147 0.00029
Cl11 -0.00007 -0.00247 0.00044
Cl12 -0.00188 -0.00037 0.00052
Cl13 0.00208 0.00169 -0.00100
Cl14 -0.00012 0.00270 0.00134
Cl15 0.00017 0.00060 -0.00003
Cl16 0.00033 -0.00139 -0.00101
Cl17 0.00071 0.00071 0.00069
Cl18 0.00290 -0.00018 0.00374
Cl19 0.00089 -0.00320 -0.00004
Cl20 0.00051 0.00026 0.00000
Cl21 0.00015 -0.00012 -0.00012
Cl22 0.00002 0.00062 -0.00044
Cl23 0.00028 0.00015 -0.00016
Cl24 0.00119 -0.00285 -0.00377
Cl25 -0.00055 -0.00028 -0.00047
Cl26 -0.00043 0.00214 0.00093
Cl27 0.00356 0.00091 0.00189
K1 0.00193 0.00389 -0.00246
K2 0.00012 0.00063 -0.00051
Ag1 -0.00833 0.00050 0.01148
Ag2 -0.00066 -0.00050 -0.00045
Sn1 -0.00006 -0.00032 0.00151
Sn2 0.04018 -0.13875 -0.01779
Sn3 -0.00012 0.00579 -0.00053
Sn4 -0.00474 0.00721 -0.00016
Sn5 -0.00072 -0.00301 -0.00283
Sn6 -0.00112 -0.00017 -0.00586
Sn7 -0.00024 -0.00050 0.00030
Sn8 -0.00093 0.00005 0.00363
Sn9 -0.00343 -0.00478 -0.00168
Au1 0.00044 -0.00049 -0.00066
Au2 -0.02834 0.00296 0.00719
Au3 0.00094 0.00295 0.00384
Tl1 0.00047 0.00025 0.00114
Tl2 0.00302 0.00777 0.00421

Sn2 moved by 0.00268 -0.01476 -0.00002; energy -164297.030964
Cl1 -0.00024 -0.00004 -0.00015
Cl2 -0.00015 0.00003 0.00084
Cl3 -0.00061 -0.00108 0.00145
Cl4 -0.00033 -0.00056 -0.00074
Cl5 0.00028 -0.01000 0.00303
Cl6 0.04092 -0.09270 0.01239
Cl7 -0.03040 -0.02460 -0.01317
Cl8 0.00061 0.00221 -0.00102
Cl9 0.00118 0.00048 0.00109
Cl10 0.00063 0.00122 -0.00011
Cl11 -0.00025 0.00262 -0.00026
Cl12 0.00221 0.00028 -0.00076
Cl13 -0.00248 -0.00153 0.00183
Cl14 -0.00006 -0.00307 -0.00070
Cl15 0.00028 -0.00073 0.00061
Cl16 -0.00116 0.00212 0.00036
Cl17 -0.00042 -0.00078 0.00012
Cl18 -0.00249 0.00033 -0.00441
Cl19 0.00006 0.00315 -0.00008
Cl20 0.00066 -0.00010 -0.00014
Cl21 0.00001 0.00004 -0.00048
Cl22 -0.00025 0.00009 0.00009
Cl23 -0.00022 0.00010 0.00026
Cl24 -0.00114 0.00307 0.00256
Cl25 0.00028 -0.00177 -0.00027
Cl26 0.00076 -0.00304 -0.00046
Cl27 -0.00390 -0.00157 -0.00134
K1 -0.00242 -0.00366 0.00264
K2 -0.00011 -0.00029 -0.00014
Ag1 0.00846 0.00022 -0.01166
Ag2 -0.00016 0.00029 -0.00036
Sn1 0.00077 0.00139 -0.00083
Sn2 -0.04415 0.14696 0.01689
Sn3 -0.00193 -0.00569 -0.00047
Sn4 0.00537 -0.00749 -0.00083
Sn5 0.00067 0.00260 0.00130
Sn6 0.00106 -0.00101 0.00852
Sn7 -0.00033 0.00059 0.00000
Sn8 0.00051 0.00123 -0.00129
Sn9 0.00344 0.00593 0.00067
Au1 0.00024 0.00023 0.00095
Au2 0.02788 -0.00298 -0.00667
Au3 -0.00073 -0.00385 -0.00481
Tl1 0.00042 -0.00046 -0.00020
Tl2 -0.00271 -0.00820 -0.00425

Sn2 moved by -0.00047 -0.00432 0.01436; energy -164297.031137
Cl1 -0.00130 -0.00001 -0.00134
Cl2 0.00051 -0.00194 -0.00159
Cl3 -0.00072 -0.00091 -0.00245
Cl4 -0.00118 -0.00013 -0.00042
Cl5 -0.03462 -0.01088 0.08588
Cl6 0.00924 -0.02455 0.01304
Cl7 0.01908 0.00598 0.01731
Cl8 0.00013 0.00009 0.00046
Cl9 -0.00030 0.00037 -0.00119
Cl10 -0.00005 0.00009 0.00074
Cl11 0.00012 -0.00048 0.00087
Cl12 0.00006 -0.00007 -0.00050
Cl13 -0.00007 0.00055 0.00073
Cl14 0.00026 -0.00361 -0.00183
Cl15 -0.00018 0.00063 -0.00103
Cl16 -0.00276 0.00337 -0.00046
Cl17 0.00407 0.00004 0.00020
Cl18 -0.00268 0.00096 -0.00031
Cl19 0.00069 -0.00051 -0.00090
Cl20 0.00082 0.00010 -0.00061
Cl21 0.00021 0.00020 -0.00124
Cl22 0.00029 0.00127 -0.00152
Cl23 -0.00002 -0.00017 -0.00022
Cl24 -0.00016 0.00183 0.00058
Cl25 0.00074 -0.00329 -0.00232
Cl26 0.00001 0.00072 0.00125
Cl27 0.00263 -0.00109 0.00402
K1 -0.00303 -0.00375 -0.00273
K2 -0.00005 -0.00022 0.00027
Ag1 -0.00233 0.00617 -0.00493
Ag2 -0.00002 0.00030 0.00020
Sn1 0.00145 0.00205 0.00561
Sn2 0.02516 0.02877 -0.12360
Sn3 -0.00019 0.00085 0.00105
Sn4 -0.00245 0.00252 -0.00362
Sn5 -0.00245 -0.00284 0.00650
Sn6 0.00735 -0.00895 0.00898
Sn7 -0.00118 -0.00108 0.00291
Sn8 -0.00075 0.00248 0.00251
Sn9 -0.00147 0.00015 -0.00675
Au1 0.00089 0.00017 0.00108
Au2 -0.01570 0.00296 0.00658
Au3 -0.00077 0.00401 0.00017
Tl1 0.00068 0.00028 0.00182
Tl2 0.00007 -0.00239 -0.00320

Sn2 moved by 0.00047 0.00432 -0.01436; energy -164297.031102
Cl1 0.00085 0.00008 0.00088
Cl2 -0.00057 0.00135 0.00190
Cl3 0.00015 0.00079 0.00147
Cl4 0.00147 -0.00011 0.00014
Cl5 0.03700 0.01124 -0.09225
Cl6 -0.00940 0.02550 -0.01331
Cl7 -0.01950 -0.00639 -0.01766
Cl8 0.00060 -0.00004 -0.00013
Cl9 0.00139 0.00006 0.00169
Cl10 0.00013 -0.00036 -0.00055
Cl11 -0.00045 0.00060 -0.00068
Cl12 0.00029 -0.00003 0.00025
Cl13 -0.00030 -0.00038 0.00009
Cl14 -0.00041 0.00322 0.00248
Cl15 0.00065 -0.00076 0.00162
Cl16 0.00196 -0.00268 -0.00022
Cl17 -0.00368 -0.00014 0.00057
Cl18 0.00306 -0.00084 -0.00049
Cl19 0.00026 0.00046 0.00080
Cl20 0.00034 0.00006 0.00047
Cl21 -0.00005 -0.00029 0.00065
Cl22 -0.00053 -0.00056 0.00117
Cl23 0.00008 0.00042 0.00032
Cl24 0.00022 -0.00162 -0.00183
Cl25 -0.00102 0.00126 0.00159
Cl26 0.00031 -0.00161 -0.00078
Cl27 -0.00299 0.00047 -0.00351
K1 0.00251 0.00402 0.00295
K2 0.00004 0.00056 -0.00094
Ag1 0.00238 -0.00550 0.00491
Ag2 -0.00080 -0.00052 -0.00101
Sn1 -0.00075 -0.00100 -0.00497
Sn2 -0.02875 -0.02856 0.13112
Sn3 -0.00188 -0.00076 -0.00210
Sn4 0.00317 -0.00280 0.00260
Sn5 0.00232 0.00237 -0.00796
Sn6 -0.00748 0.00793 -0.00627
Sn7 0.00061 0.00116 -0.00262
Sn8 0.00033 -0.00120 -0.00014
Sn9 0.00149 0.00100 0.00577
Au1 -0.00022 -0.00043 -0.00077
Au2 0.01577 -0.00265 -0.00638
Au3 0.00090 -0.00483 -0.00122
Tl1 0.00022 -0.00049 -0.00088
Tl2 0.00026 0.00200 0.00321

Sn3 moved by 0.01500 -0.00002 -0.00002; energy -164297.030852
Cl1 -0.00310 0.00018 -0.00092
Cl2 -0.00142 0.00103 0.00282
Cl3 -0.00103 -0.00045 0.00081
Cl4 -0.00039 -0.00050 -0.00007
Cl5 0.00087 0.00008 -0.00082
Cl6 0.00100 -0.00062 -0.00051
Cl7 0.00346 0.00115 0.00013
Cl8 0.04397 0.02537 -0.04174
Cl9 0.06953 0.00003 0.04347
Cl10 -0.00160 -0.00056 -0.00101
Cl11 -0.00205 -0.00357 -0.00084
Cl12 -0.00386 -0.00019 0.00169
Cl13 -0.00172 -0.00157 0.00160
Cl14 -0.00076 -0.00025 0.00046
Cl15 -0.00067 0.00011 0.00064
Cl16 -0.00085 0.00076 -0.00052
Cl17 0.00011 -0.00265 0.00303
Cl18 0.00067 0.00047 0.00010
Cl19 0.01694 -0.02705 -0.00892
Cl20 0.00219 -0.00098 -0.00035
Cl21 0.00066 0.00084 0.00073
Cl22 0.00059 0.00146 -0.00072
Cl23 -0.00076 0.00047 -0.00079
Cl24 0.00144 0.00004 -0.00334
Cl25 0.00197 -0.00243 -0.00091
Cl26 -0.00071 -0.00210 0.00005
Cl27 -0.00108 -0.00053 -0.00047
K1 0.00075 -0.00266 -0.00279
K2 0.00832 0.00402 -0.00078
Ag1 -0.00063 0.00179 0.00031
Ag2 0.00054 0.00091 0.00046
Sn1 0.00346 -0.00324 -0.00550
Sn2 -0.00397 0.00065 0.00090
Sn3 -0.16631 -0.03848 -0.00972
Sn4 0.01236 0.00593 0.00193
Sn5 0.00211 0.00045 -0.00149
Sn6 0.00065 -0.00072 0.00062
Sn7 -0.00412 -0.00199 -0.00160
Sn8 -0.00557 -0.00230 0.01129
Sn9 0.00324 0.00307 -0.00066
Au1 -0.00006 -0.00075 0.00029
Au2 -0.00138 0.00079 0.00176
Au3 0.02346 0.04534 0.00933
Tl1 0.00436 -0.00079 0.00044
Tl2 -0.00057 -0.00055 0.00162

Sn3 moved by -0.01500 0.00002 0.00002; energy -164297.030905
Cl1 0.00265 -0.00012 0.00045
Cl2 0.00138 -0.00165 -0.00260
Cl3 0.00046 0.00030 -0.00180
Cl4 0.00066 0.00025 -0.00021
Cl5 -0.00117 -0.00044 0.00091
Cl6 -0.00128 0.00176 0.00062
Cl7 -0.00366 -0.00156 -0.00006
Cl8 -0.04228 -0.02436 0.04009
Cl9 -0.06536 -0.00005 -0.03976
Cl10 0.00168 0.00033 0.00120
Cl11 0.00177 0.00379 0.00109
Cl12 0.00416 0.00013 -0.00191
Cl13 0.00134 0.00174 -0.00077
Cl14 0.00058 -0.00011 0.00017
Cl15 0.00112 -0.00023 -0.00007
Cl16 0.00003 -0.00005 -0.00015
Cl17 0.00019 0.00260 -0.00226
Cl18 -0.00033 -0.00035 -0.00089
Cl19 -0.01564 0.02709 0.00889
Cl20 -0.00103 0.00113 0.00021
Cl21 -0.00049 -0.00092 -0.00132
Cl22 -0.00082 -0.00073 0.00036
Cl23 0.00083 -0.00023 0.00090
Cl24 -0.00138 0.00018 0.00209
Cl25 -0.00226 0.00040 0.00017
Cl26 0.00105 0.00123 0.00042
Cl27 0.00074 -0.00011 0.00100
K1 -0.00129 0.00293 0.00299
K2 -0.00828 -0.00363 0.00012
Ag1 0.00072 -0.00111 -0.00040
Ag2 -0.00136 -0.00112 -0.00127
Sn1 -0.00275 0.00439 0.00619
Sn2 0.00323 0.00014 -0.00077
Sn3 0.15994 0.03925 0.00791
Sn4 -0.01170 -0.00638 -0.00302
Sn5 -0.00216 -0.00089 -0.00004
Sn6 -0.00074 -0.00034 0.00216
Sn7 0.00353 0.00204 0.00187
Sn8 0.00518 0.00358 -0.00895
Sn9 -0.00326 -0.00194 -0.00033
Au1 0.00073 0.00051 0.00003
Au2 0.00136 -0.00058 -0.00138
Au3 -0.02346 -0.04755 -0.01072
Tl1 -0.00350 0.00058 0.00051
Tl2 0.00090 0.00012 -0.00168

Sn3 moved by -0.00268 0.01476 0.00002; energy -164297.030406
Cl1 0.00119 0.00070 0.00034
Cl2 -0.00110 0.00349 0.00166
Cl3 0.00029 0.00153 -0.00126
Cl4 0.00067 0.00043 -0.00062
Cl5 0.00056 -0.00030 -0.00163
Cl6 0.00149 -0.00347 0.00036
Cl7 -0.00150 -0.00133 -0.00087
Cl8 0.01722 0.02135 -0.02159
Cl9 -0.01250 0.00927 -0.00888
Cl10 -0.00094 0.00138 -0.00139
Cl11 -0.00153 0.00604 -0.00015
Cl12 0.00032 0.00077 -0.00028
Cl13 -0.00169 -0.00065 0.00250
Cl14 0.00071 -0.00155 0.00059
Cl15 0.00082 -0.00155 0.00108
Cl16 0.00020 -0.00030 -0.00007
Cl17 -0.00095 0.00326 -0.00105
Cl18 0.00031 -0.00032 -0.00242
Cl19 -0.03114 0.12790 0.04124
Cl20 -0.00037 0.00004 -0.00111
Cl21 -0.00063 -0.00103 -0.00128
Cl22 -0.00061 -0.00104 0.00031
Cl23 0.00049 0.00026 0.00080
Cl24 -0.00055 0.00003 0.00164
Cl25 -0.00089 0.00025 -0.00012
Cl26 0.00011 -0.00166 0.00021
Cl27 -0.00076 -0.00045 -0.00006
K1 -0.00035 -0.00097 0.00040
K2 0.00134 -0.00139 0.00064
Ag1 0.00049 0.00042 -0.00064
Ag2 -0.00039 -0.00098 -0.00047
Sn1 -0.00357 -0.00474 0.00437
Sn2 -0.00154 0.00575 0.00229
Sn3 -0.00820 -0.23245 -0.03381
Sn4 0.00820 -0.00743 0.00383
Sn5 -0.00073 0.00507 -0.00134
Sn6 -0.00065 -0.00017 0.00301
Sn7 0.00138 0.00495 0.00331
Sn8 0.00119 0.00162 -0.00514
Sn9 0.00269 0.00285 -0.00185
Au1 -0.00013 -0.00039 0.00012
Au2 0.00048 0.00039 0.00130
Au3 0.03077 0.06448 0.01673
Tl1 -0.00004 0.00058 -0.00013
Tl2 -0.00013 -0.00063 -0.00057

Sn3 moved by 0.00268 -0.01476 -0.00002; energy -164297.030430
Cl1 -0.00163 -0.00064 -0.00079
Cl2 0.00104 -0.00409 -0.00137
Cl3 -0.00087 -0.00166 0.00027
Cl4 -0.00039 -0.00069 0.00034
Cl5 -0.00087 -0.00007 0.00175
Cl6 -0.00177 0.00462 -0.00022
Cl7 0.00131 0.00094 0.00097
Cl8 -0.01634 -0.02154 0.02184
Cl9 0.01351 -0.00868 0.00940
Cl10 0.00104 -0.00166 0.00160
Cl11 0.00117 -0.00593 0.00033
Cl12 0.00003 -0.00087 0.00002
Cl13 0.00130 0.00083 -0.00166
Cl14 -0.00087 0.00120 0.00004
Cl15 -0.00036 0.00143 -0.00052
Cl16 -0.00102 0.00100 -0.00060
Cl17 0.00130 -0.00343 0.00190
Cl18 0.00004 0.00043 0.00163
Cl19 0.02955 -0.11989 -0.03774
Cl20 0.00152 0.00012 0.00096
Cl21 0.00079 0.00094 0.00069
Cl22 0.00038 0.00176 -0.00068
Cl23 -0.00042 -0.00001 -0.00069
Cl24 0.00060 0.00020 -0.00286
Cl25 0.00060 -0.00227 -0.00060
Cl26 0.00022 0.00083 0.00026
Cl27 0.00042 -0.00018 0.00061
K1 -0.00020 0.00126 -0.00021
K2 -0.00137 0.00170 -0.00131
Ag1 -0.00040 0.00025 0.00053
Ag2 -0.00043 0.00075 -0.00035
Sn1 0.00427 0.00578 -0.00374
Sn2 0.00077 -0.00497 -0.00220
Sn3 0.01082 0.22722 0.03024
Sn4 -0.00763 0.00727 -0.00489
Sn5 0.00065 -0.00554 -0.00015
Sn6 0.00055 -0.00088 -0.00023
Sn7 -0.00197 -0.00488 -0.00302
Sn8 -0.00158 -0.00032 0.00745
Sn9 -0.00272 -0.00176 0.00084
Au1 0.00081 0.00011 0.00019
Au2 -0.00052 -0.00019 -0.00093
Au3 -0.03272 -0.06790 -0.01873
Tl1 0.00093 -0.00077 0.00108
Tl2 0.00045 0.00019 0.00054

Sn3 moved by -0.00047 -0.00432 0.01436; energy -164297.031057
Cl1 -0.00084 -0.00078 -0.00058
Cl2 0.00216 -0.00261 -0.00019
Cl3 0.00011 0.00034 -0.00258
Cl4 -0.00014 -0.00053 -0.00086
Cl5 -0.00027 -0.00023 -0.00109
Cl6 -0.00099 0.00247 -0.00003
Cl7 -0.00150 -0.00151 0.00009
Cl8 -0.04378 -0.03572 0.06564
Cl9 0.04614 -0.00464 0.04432
Cl10 0.00085 -0.00076 0.00063
Cl11 -0.00049 -0.00215 0.00042
Cl12 -0.00042 -0.00096 0.00191
Cl13 0.00134 0.00197 -0.00057
Cl14 0.00049 0.00033 0.00172
Cl15 -0.00005 0.00046 0.00081
Cl16 -0.00064 0.00058 -0.00155
Cl17 0.00216 -0.00535 0.00419
Cl18 -0.00046 -0.00088 -0.00365
Cl19 -0.00237 0.00624 0.01085
Cl20 0.00140 -0.00092 -0.00054
Cl21 0.00004 -0.00016 -0.00193
Cl22 0.00044 0.00140 -0.00046
Cl23 -0.00092 -0.00034 -0.00161
Cl24 0.00131 0.00126 -0.00775
Cl25 0.00031 -0.00134 -0.00272
Cl26 0.00113 0.00207 -0.00024
Cl27 -0.00026 -0.00002 -0.00070
K1 -0.00187 0.00374 0.00560
K2 -0.00279 0.00063 -0.00669
Ag1 0.00012 -0.00035 0.00277
Ag2 0.00003 0.00077 0.00120
Sn1 -0.00209 0.00643 0.00607
Sn2 0.00141 -0.00101 0.00101
Sn3 0.00344 0.03721 -0.13312
Sn4 0.00251 0.00340 -0.00251
Sn5 0.00015 -0.00082 -0.00226
Sn6 0.00036 -0.00017 0.00561
Sn7 -0.00129 0.00027 0.00181
Sn8 -0.00153 -0.00385 0.01512
Sn9 -0.00105 -0.00251 0.00133
Au1 -0.00008 0.00124 0.00053
Au2 0.00106 0.00237 -0.00034
Au3 -0.00448 -0.00279 -0.00355
Tl1 0.00065 -0.00208 0.00091
Tl2 0.00071 -0.00070 0.00298

Sn3 moved by 0.00047 0.00432 -0.01436; energy -164297.031055
Cl1 0.00041 0.00084 0.00013
Cl2 -0.00218 0.00195 0.00049
Cl3 -0.00069 -0.00049 0.00158
Cl4 0.00041 0.00028 0.00058
Cl5 -0.00002 -0.00013 0.00117
Cl6 0.00073 -0.00137 0.00014
Cl7 0.00128 0.00112 -0.00002
Cl8 0.04806 0.03774 -0.06925
Cl9 -0.04266 0.00490 -0.04239
Cl10 -0.00079 0.00051 -0.00045
Cl11 0.00016 0.00227 -0.00023
Cl12 0.00073 0.00087 -0.00214
Cl13 -0.00173 -0.00182 0.00139
Cl14 -0.00068 -0.00067 -0.00108
Cl15 0.00050 -0.00058 -0.00023
Cl16 -0.00019 0.00014 0.00088
Cl17 -0.00184 0.00529 -0.00340
Cl18 0.00082 0.00102 0.00287
Cl19 0.00355 -0.00684 -0.01127
Cl20 -0.00024 0.00107 0.00041
Cl21 0.00013 0.00009 0.00135
Cl22 -0.00067 -0.00067 0.00011
Cl23 0.00097 0.00058 0.00171
Cl24 -0.00124 -0.00105 0.00651
Cl25 -0.00059 -0.00070 0.00197
Cl26 -0.00080 -0.00294 0.00072
Cl27 -0.00009 -0.00062 0.00123
K1 0.00136 -0.00349 -0.00544
K2 0.00279 -0.00028 0.00604
Ag1 -0.00003 0.00104 -0.00286
Ag2 -0.00085 -0.00098 -0.00202
Sn1 0.00275 -0.00524 -0.00538
Sn2 -0.00218 0.00182 -0.00087
Sn3 -0.01208 -0.03888 0.13479
Sn4 -0.00176 -0.00367 0.00151
Sn5 -0.00020 0.00036 0.00071
Sn6 -0.00045 -0.00091 -0.00285
Sn7 0.00071 -0.00023 -0.00155
Sn8 0.00118 0.00511 -0.01272
Sn9 0.00105 0.00365 -0.00231
Au1 0.00076 -0.00149 -0.00022
Au2 -0.00108 -0.00212 0.00075
Au3 0.00491 0.00241 0.00262
Tl1 0.00021 0.00186 0.00003
Tl2 -0.00041 0.00027 -0.00301

Sn4 moved by 0.01500 -0.00002 -0.00002; energy -164297.030427
Cl1 0.00108 0.00097 0.00081
Cl2 0.00123 -0.00073 -0.00107
Cl3 0.00036 0.00046 -0.00065
Cl4 0.00121 -0.00002 -0.00009
Cl5 -0.00029 0.00000 -0.00032
Cl6 0.00010 0.00033 0.00023
Cl7 -0.00399 -0.00047 0.00055
Cl8 -0.00420 -0.00131 0.00258
Cl9 -0.00470 0.00023 -0.00225
Cl10 0.03667 -0.00790 0.04488
Cl11 0.01053 0.01733 0.00111
Cl12 0.09535 -0.00107 -0.05694
Cl13 0.00177 0.00062 -0.00127
Cl14 0.00021 -0.00028 -0.00209
Cl15 0.00303 -0.00140 -0.00047
Cl16 0.00153 -0.00092 0.00020
Cl17 0.00172 0.00595 -0.00391
Cl18 0.00068 0.00137 0.00313
Cl19 0.00042 -0.00324 -0.00150
Cl20 0.00037 -0.00017 -0.00011
Cl21 -0.00093 -0.00099 -0.00165
Cl22 -0.00108 -0.00122 0.00056
Cl23 -0.00112 0.00035 0.00008
Cl24 -0.00014 -0.00011 -0.00036
Cl25 -0.00038 -0.00089 -0.00030
Cl26 0.00053 0.00334 0.00123
Cl27 0.00233 -0.00107 0.00247
K1 0.00410 -0.00033 0.00145
K2 0.00059 -0.00539 -0.00073
Ag1 0.00012 0.00032 -0.00016
Ag2 -0.00030 -0.00023 -0.00067
Sn1 -0.00175 0.00081 0.00121
Sn2 0.00895 -0.00308 -0.00362
Sn3 0.01105 0.01036 0.00524
Sn4 -0.22337 0.04372 -0.00178
Sn5 -0.00475 -0.00140 0.00242
Sn6 -0.00325 -0.00106 -0.00230
Sn7 0.00163 0.00276 0.00096
Sn8 0.00100 0.00074 0.00149
Sn9 -0.00693 0.00090 -0.00098
Au1 0.00108 -0.00023 -0.00044
Au2 0.01382 -0.03792 -0.00669
Au3 0.05935 -0.01830 0.02684
Tl1 -0.00126 0.00048 -0.00514
Tl2 -0.00236 -0.00132 -0.00196

Sn4 moved by -0.01500 0.00002 0.00002; energy -164297.030409
Cl1 -0.00154 -0.00091 -0.00127
Cl2 -0.00128 0.00012 0.00135
Cl3 -0.00093 -0.00059 -0.00035
Cl4 -0.00092 -0.00022 -0.00020
Cl5 0.00000 -0.00035 0.00040
Cl6 -0.00038 0.00081 -0.00012
Cl7 0.00382 0.00013 -0.00044
Cl8 0.00492 0.00135 -0.00226
Cl9 0.00576 0.00020 0.00272
Cl10 -0.03695 0.00796 -0.04626
Cl11 -0.01110 -0.01772 -0.00098
Cl12 -0.09987 0.00098 0.06117
Cl13 -0.00218 -0.00045 0.00212
Cl14 -0.00038 -0.00006 0.00276
Cl15 -0.00257 0.00127 0.00106
Cl16 -0.00234 0.00162 -0.00087
Cl17 -0.00139 -0.00596 0.00469
Cl18 -0.00034 -0.00122 -0.00385
Cl19 0.00054 0.00314 0.00138
Cl20 0.00079 0.00032 -0.00003
Cl21 0.00108 0.00089 0.00103
Cl22 0.00084 0.00195 -0.00093
Cl23 0.00119 -0.00010 0.00001
Cl24 0.00021 0.00032 -0.00088
Cl25 0.00010 -0.00114 -0.00044
Cl26 -0.00022 -0.00425 -0.00077
Cl27 -0.00270 0.00044 -0.00195
K1 -0.00461 0.00059 -0.00130
K2 -0.00057 0.00576 0.00008
Ag1 -0.00003 0.00037 0.00006
Ag2 -0.00052 0.00002 -0.00014
Sn1 0.00243 0.00025 -0.00055
Sn2 -0.00975 0.00381 0.00371
Sn3 -0.01304 -0.01009 -0.00616
Sn4 0.22555 -0.04220 -0.00375
Sn5 0.00463 0.00092 -0.00395
Sn6 0.00311 -0.00002 0.00502
Sn7 -0.00219 -0.00268 -0.00064
Sn8 -0.00142 0.00053 0.00089
Sn9 0.00691 0.00023 -0.00003
Au1 -0.00041 -0.00004 0.00073
Au2 -0.01386 0.03744 0.00694
Au3 -0.05521 0.01641 -0.02605
Tl1 0.00215 -0.00069 0.00607
Tl2 0.00263 0.00087 0.00198

Sn4 moved by -0.00268 0.01476 0.00002; energy -164297.030464
Cl1 -0.00041 -0.00027 -0.00158
Cl2 -0.00104 0.00002 -0.00002
Cl3 -0.00085 -0.00178 0.00130
Cl4 0.00018 0.00060 -0.00091
Cl5 0.00114 0.00042 -0.00370
Cl6 0.00120 -0.00523 -0.00050
Cl7 0.00479 0.00178 0.00063
Cl8 0.00259 0.00127 -0.00168
Cl9 0.00180 0.00070 0.00172
Cl10 -0.01466 0.01174 -0.02412
Cl11 0.00943 0.11753 0.01665
Cl12 -0.01869 0.00912 0.01032
Cl13 -0.00256 -0.00272 0.00233
Cl14 -0.00008 -0.00424 0.00136
Cl15 0.00165 -0.00134 0.00092
Cl16 -0.00145 0.00226 0.00076
Cl17 -0.00170 0.00049 -0.00090
Cl18 -0.00038 0.00151 -0.00108
Cl19 -0.00168 0.00327 0.00032
Cl20 0.00060 0.00006 -0.00007
Cl21 0.00053 0.00033 0.00045
Cl22 0.00001 0.00066 -0.00003
Cl23 0.00026 -0.00003 0.00006
Cl24 -0.00065 -0.00002 -0.00022
Cl25 -0.00040 -0.00129 -0.00076
Cl26 0.00160 -0.00712 -0.00082
Cl27 -0.00300 -0.00084 -0.00292
K1 -0.00210 -0.00044 0.00014
K2 -0.00555 0.00370 0.00190
Ag1 0.00048 0.00124 0.00029
Ag2 -0.00089 0.00012 0.00028
Sn1 0.00240 0.00116 0.00100
Sn2 -0.01112 0.00669 0.00483
Sn3 0.00285 -0.00803 0.00043
Sn4 0.08006 -0.20772 -0.00119
Sn5 -0.00079 0.00250 -0.00094
Sn6 0.00112 -0.00245 0.00235
Sn7 -0.00049 -0.00054 -0.00045
Sn8 -0.00010 0.00106 0.00044
Sn9 0.00643 0.01422 0.00575
Au1 0.00006 0.00032 -0.00007
Au2 -0.02393 0.05487 0.00925
Au3 -0.03035 0.00351 -0.01195
Tl1 0.00063 -0.00092 0.00081
Tl2 0.00306 0.00385 -0.01035

Sn4 moved by 0.00268 -0.01476 -0.00002; energy -164297.030483
Cl1 -0.00004 0.00034 0.00111
Cl2 0.00097 -0.00061 0.00032
Cl3 0.00028 0.00163 -0.00227
Cl4 0.00009 -0.00086 0.00064
Cl5 -0.00143 -0.00078 0.00378
Cl6 -0.00148 0.00636 0.00063
Cl7 -0.00506 -0.00220 -0.00056
Cl8 -0.00183 -0.00119 0.00197
Cl9 -0.00070 -0.00027 -0.00121
Cl10 0.01485 -0.01229 0.02444
Cl11 -0.00813 -0.10951 -0.01536
Cl12 0.01953 -0.00940 -0.01091
Cl13 0.00221 0.00292 -0.00152
Cl14 -0.00012 0.00391 -0.00077
Cl15 -0.00121 0.00122 -0.00035
Cl16 0.00064 -0.00155 -0.00142
Cl17 0.00201 -0.00057 0.00170
Cl18 0.00073 -0.00141 0.00026
Cl19 0.00261 -0.00329 -0.00041
Cl20 0.00056 0.00009 -0.00006
Cl21 -0.00038 -0.00042 -0.00106
Cl22 -0.00024 0.00006 -0.00033
Cl23 -0.00019 0.00029 0.00005
Cl24 0.00071 0.00024 -0.00100
Cl25 0.00013 -0.00074 0.00003
Cl26 -0.00127 0.00626 0.00131
Cl27 0.00269 0.00020 0.00350
K1 0.00159 0.00069 0.00005
K2 0.00551 -0.00335 -0.00252
Ag1 -0.00040 -0.00056 -0.00040
Ag2 0.00008 -0.00034 -0.00110
Sn1 -0.00169 -0.00012 -0.00036
Sn2 0.01053 -0.00590 -0.00477
Sn3 -0.00494 0.00812 -0.00143
Sn4 -0.08395 0.20379 0.00031
Sn5 0.00075 -0.00292 -0.00056
Sn6 -0.00121 0.00142 0.00045
Sn7 -0.00009 0.00063 0.00074
Sn8 -0.00032 0.00021 0.00191
Sn9 -0.00660 -0.01326 -0.00684
Au1 0.00062 -0.00058 0.00039
Au2 0.02601 -0.05858 -0.00980
Au3 0.03066 -0.00411 0.01106
Tl1 0.00026 0.00072 0.00010
Tl2 -0.00273 -0.00431 0.01028

Sn4 moved by -0.00047 -0.00432 0.01436; energy -164297.030769
Cl1 -0.00097 -0.00076 -0.00171
Cl2 -0.00016 -0.00215 -0.00164
Cl3 0.00006 0.00102 -0.00318
Cl4 0.00110 -0.00060 -0.00148
Cl5 -0.00049 -0.00116 0.00186
Cl6 -0.00108 0.00398 0.00115
Cl7 -0.00102 0.00034 0.00146
Cl8 -0.00035 -0.00067 0.00211
Cl9 0.00229 -0.00001 -0.00055
Cl10 0.04338 -0.01756 0.09056
Cl11 -0.00375 -0.02216 0.00660
Cl12 -0.06372 -0.00314 0.05318
Cl13 -0.00052 0.00043 0.00132
Cl14 -0.00018 0.00035 0.00101
Cl15 -0.00366 0.00214 0.00060
Cl16 0.00020 0.00041 -0.00207
Cl17 0.00270 -0.00094 0.00168
Cl18 0.00173 -0.00233 -0.00227
Cl19 0.00141 -0.00208 -0.00038
Cl20 0.00075 -0.00006 -0.00068
Cl21 -0.00130 -0.00134 -0.00416
Cl22 0.00063 0.00202 -0.00186
Cl23 0.00043 -0.00019 -0.00087
Cl24 0.00085 0.00096 -0.00244
Cl25 -0.00043 -0.00090 -0.00110
Cl26 -0.00050 0.00338 0.00166
Cl27 0.00075 -0.00124 0.00163
K1 0.00465 0.00009 -0.00072
K2 0.00065 0.00312 -0.00186
Ag1 0.00046 0.00012 -0.00010
Ag2 -0.00015 0.00054 0.00079
Sn1 0.00012 0.00220 0.00314
Sn2 0.00004 -0.00117 -0.00419
Sn3 -0.00083 0.00623 -0.00179
Sn4 -0.00103 0.05556 -0.16773
Sn5 0.00245 -0.00319 -0.00114
Sn6 -0.00259 0.00040 0.00666
Sn7 0.00008 0.00033 0.00441
Sn8 -0.00040 -0.00046 0.00442
Sn9 -0.00024 -0.00012 -0.00466
Au1 0.00051 0.00025 0.00109
Au2 0.00136 -0.00600 -0.00005
Au3 0.02068 -0.00626 0.01043
Tl1 0.00017 -0.00081 0.00662
Tl2 -0.00405 -0.00857 0.00425

Sn4 moved by 0.00047 0.00432 -0.01436; energy -164297.030762
Cl1 0.00052 0.00082 0.00126
Cl2 0.00008 0.00153 0.00193
Cl3 -0.00064 -0.00117 0.00220
Cl4 -0.00083 0.00037 0.00121
Cl5 0.00020 0.00082 -0.00180
Cl6 0.00079 -0.00285 -0.00105
Cl7 0.00083 -0.00072 -0.00138
Cl8 0.00109 0.00073 -0.00181
Cl9 -0.00120 0.00045 0.00106
Cl10 -0.04688 0.01816 -0.09599
Cl11 0.00336 0.02185 -0.00630
Cl12 0.06116 0.00327 -0.05209
Cl13 0.00012 -0.00026 -0.00048
Cl14 0.00001 -0.00069 -0.00031
Cl15 0.00404 -0.00222 -0.00002
Cl16 -0.00103 0.00029 0.00140
Cl17 -0.00240 0.00083 -0.00087
Cl18 -0.00142 0.00249 0.00151
Cl19 -0.00045 0.00202 0.00028
Cl20 0.00042 0.00022 0.00054
Cl21 0.00146 0.00125 0.00357
Cl22 -0.00086 -0.00130 0.00151
Cl23 -0.00036 0.00044 0.00097
Cl24 -0.00079 -0.00075 0.00122
Cl25 0.00015 -0.00113 0.00037
Cl26 0.00083 -0.00428 -0.00120
Cl27 -0.00111 0.00061 -0.00111
K1 -0.00519 0.00017 0.00091
K2 -0.00063 -0.00278 0.00119
Ag1 -0.00038 0.00057 0.00001
Ag2 -0.00067 -0.00075 -0.00161
Sn1 0.00057 -0.00113 -0.00249
Sn2 -0.00084 0.00198 0.00436
Sn3 -0.00129 -0.00615 0.00076
Sn4 0.00814 -0.05704 0.17097
Sn5 -0.00245 0.00272 -0.00044
Sn6 0.00251 -0.00148 -0.00395
Sn7 -0.00065 -0.00025 -0.00413
Sn8 -0.00001 0.00173 -0.00207
Sn9 0.00026 0.00130 0.00371
Au1 0.00016 -0.00051 -0.00078
Au2 -0.00157 0.00660 0.00040
Au3 -0.02011 0.00545 -0.01151
Tl1 0.00070 0.00061 -0.00567
Tl2 0.00437 0.00821 -0.00427

Sn5 moved by 0.01500 -0.00002 -0.00002; energy -164297.030894
Cl1 0.00309 0.00057 0.00135
Cl2 0.00046 0.00175 0.00063
Cl3 0.00063 0.00108 -0.00093
Cl4 0.00175 0.00106 -0.00024
Cl5 -0.00044 -0.00042 0.00144
Cl6 0.00003 0.00099 0.00008
Cl7 -0.00003 -0.00010 0.00138
Cl8 -0.00111 -0.00057 0.00113
Cl9 -0.00059 0.00008 -0.00041
Cl10 0.00005 0.00003 -0.00018
Cl11 0.00107 -0.00121 0.00019
Cl12 0.00071 0.00078 -0.00171
Cl13 0.00011 0.00021 -0.00150
Cl14 0.00878 0.00552 0.01223
Cl15 0.09028 -0.05126 0.02289
Cl16 0.00296 -0.00213 0.00255
Cl17 0.04228 0.03535 -0.01527
Cl18 0.00067 -0.00049 -0.00173
Cl19 0.00046 0.00002 -0.00031
Cl20 -0.00159 0.00047 0.00050
Cl21 -0.00017 0.00054 0.00005
Cl22 -0.00286 -0.00101 0.00018
Cl23 -0.00283 0.00011 0.00045
Cl24 0.00018 0.00005 -0.00114
Cl25 0.00004 -0.00210 -0.00056
Cl26 0.00034 -0.00044 0.00028
Cl27 -0.00010 -0.00020 0.00018
K1 0.00015 0.00023 -0.00025
K2 0.00091 0.00213 0.00115
Ag1 0.00027 0.00038 -0.00005
Ag2 -0.00062 0.00015 -0.00125
Sn1 -0.00262 -0.00329 0.00121
Sn2 -0.00130 -0.00047 -0.00271
Sn3 0.00109 -0.00029 -0.00035
Sn4 -0.00435 -0.00177 0.00140
Sn5 -0.16044 0.02337 -0.04250
Sn6 -0.00512 0.00110 0.00221
Sn7 0.00940 -0.00147 0.00344
Sn8 0.00153 0.00244 0.00389
Sn9 -0.00120 0.00038 0.00175
Au1 0.01609 -0.01122 0.02085
Au2 0.00013 0.00018 0.00199
Au3 -0.00252 0.00634 -0.00693
Tl1 0.00463 -0.00651 -0.00471
Tl2 -0.00019 -0.00034 -0.00066

Sn5 moved by -0.01500 0.00002 0.00002; energy -164297.030881
Cl1 -0.00354 -0.00054 -0.00178
Cl2 -0.00052 -0.00233 -0.00032
Cl3 -0.00119 -0.00121 -0.00008
Cl4 -0.00144 -0.00127 -0.00005
Cl5 0.00014 0.00007 -0.00138
Cl6 -0.00030 0.00015 0.00002
Cl7 -0.00018 -0.00030 -0.00131
Cl8 0.00184 0.00063 -0.00081
Cl9 0.00168 0.00035 0.00090
Cl10 0.00002 -0.00029 0.00036
Cl11 -0.00140 0.00130 0.00000
Cl12 -0.00039 -0.00087 0.00147
Cl13 -0.00050 -0.00004 0.00235
Cl14 -0.00882 -0.00559 -0.01125
Cl15 -0.09474 0.05517 -0.02364
Cl16 -0.00376 0.00281 -0.00320
Cl17 -0.04082 -0.03343 0.01518
Cl18 -0.00032 0.00060 0.00087
Cl19 0.00050 -0.00006 0.00020
Cl20 0.00280 -0.00032 -0.00065
Cl21 0.00033 -0.00062 -0.00064
Cl22 0.00262 0.00173 -0.00054
Cl23 0.00289 0.00014 -0.00035
Cl24 -0.00012 0.00016 -0.00010
Cl25 -0.00033 0.00007 -0.00018
Cl26 -0.00003 -0.00043 0.00018
Cl27 -0.00026 -0.00043 0.00035
K1 -0.00068 0.00002 0.00043
K2 -0.00087 -0.00178 -0.00182
Ag1 -0.00018 0.00031 -0.00004
Ag2 -0.00019 -0.00037 0.00044
Sn1 0.00326 0.00433 -0.00058
Sn2 0.00050 0.00125 0.00286
Sn3 -0.00318 0.00036 -0.00067
Sn4 0.00504 0.00152 -0.00242
Sn5 0.16330 -0.02948 0.04172
Sn6 0.00496 -0.00216 0.00052
Sn7 -0.00988 0.00156 -0.00309
Sn8 -0.00195 -0.00117 -0.00153
Sn9 0.00124 0.00073 -0.00273
Au1 -0.01484 0.01041 -0.01938
Au2 -0.00015 0.00004 -0.00153
Au3 0.00269 -0.00723 0.00592
Tl1 -0.00373 0.00631 0.00564
Tl2 0.00050 -0.00009 0.00065

Sn5 moved by -0.00268 0.01476 0.00002; energy -164297.030957
Cl1 0.00016 -0.00359 0.00212
Cl2 0.00063 -0.00356 -0.00113
Cl3 -0.00017 -0.00080 -0.00057
Cl4 -0.00166 -0.00135 0.00053
Cl5 -0.00024 -0.00063 0.00155
Cl6 -0.00017 0.00160 -0.00035
Cl7 0.00029 0.00003 0.00182
Cl8 -0.00027 -0.00067 0.00049
Cl9 0.00041 -0.00072 0.00037
Cl10 0.00042 -0.00068 0.00088
Cl11 0.00017 -0.00222 0.00002
Cl12 -0.00009 -0.00097 0.00064
Cl13 -0.00069 0.00073 0.00116
Cl14 0.00184 0.02503 0.03553
Cl15 -0.07263 0.05144 -0.01895
Cl16 -0.00334 0.00372 -0.00319
Cl17 0.03579 0.04351 -0.01814
Cl18 -0.00043 0.00161 0.00419
Cl19 0.00127 -0.00369 -0.00127
Cl20 0.00223 0.00029 -0.00068
Cl21 0.00115 0.00127 0.00048
Cl22 0.00191 0.00422 -0.00372
Cl23 -0.00013 -0.00126 -0.00118
Cl24 0.00037 0.00036 -0.00172
Cl25 0.00048 -0.00267 -0.00079
Cl26 -0.00043 0.00025 -0.00022
Cl27 -0.00060 -0.00039 0.00018
K1 -0.00053 0.00018 -0.00042
K2 0.00266 0.00232 0.00060
Ag1 -0.00014 0.00054 0.00023
Ag2 0.00056 0.00052 -0.00091
Sn1 -0.00367 0.01149 -0.00246
Sn2 -0.00123 -0.00244 -0.00302
Sn3 -0.00076 0.00551 0.00050
Sn4 0.00006 0.00266 -0.00317
Sn5 0.05545 -0.14545 0.02905
Sn6 0.00525 -0.00511 -0.00171
Sn7 -0.00574 -0.00643 0.00318
Sn8 0.00041 0.00258 0.00418
Sn9 0.00256 -0.00147 -0.00057
Au1 -0.01721 0.01164 -0.02191
Au2 -0.00026 -0.00008 0.00045
Au3 -0.00094 0.00635 -0.00762
Tl1 -0.00289 0.00622 0.00475
Tl2 0.00017 0.00013 0.00081

Sn5 moved by 0.00268 -0.01476 -0.00002; energy -164297.030979
Cl1 -0.00062 0.00371 -0.00263
Cl2 -0.00069 0.00293 0.00141
Cl3 -0.00041 0.00067 -0.00043
Cl4 0.00194 0.00111 -0.00082
Cl5 -0.00005 0.00028 -0.00149
Cl6 -0.00010 -0.00047 0.00046
Cl7 -0.00050 -0.00043 -0.00176
Cl8 0.00101 0.00074 -0.00018
Cl9 0.00069 0.00115 0.00013
Cl10 -0.00035 0.00042 -0.00069
Cl11 -0.00051 0.00234 0.00018
Cl12 0.00041 0.00089 -0.00089
Cl13 0.00030 -0.00055 -0.00033
Cl14 -0.00223 -0.02536 -0.03584
Cl15 0.06941 -0.04994 0.01868
Cl16 0.00253 -0.00300 0.00253
Cl17 -0.03377 -0.04215 0.01792
Cl18 0.00078 -0.00149 -0.00500
Cl19 -0.00033 0.00368 0.00118
Cl20 -0.00107 -0.00014 0.00055
Cl21 -0.00100 -0.00136 -0.00107
Cl22 -0.00215 -0.00351 0.00337
Cl23 0.00019 0.00152 0.00127
Cl24 -0.00030 -0.00014 0.00048
Cl25 -0.00077 0.00065 0.00005
Cl26 0.00074 -0.00112 0.00069
Cl27 0.00025 -0.00024 0.00035
K1 0.00000 0.00007 0.00061
K2 -0.00266 -0.00197 -0.00128
Ag1 0.00022 0.00014 -0.00032
Ag2 -0.00139 -0.00072 0.00011
Sn1 0.00444 -0.01053 0.00322
Sn2 0.00045 0.00322 0.00318
Sn3 -0.00133 -0.00545 -0.00154
Sn4 0.00065 -0.00293 0.00215
Sn5 -0.05382 0.14200 -0.02838
Sn6 -0.00538 0.00407 0.00445
Sn7 0.00519 0.00654 -0.00292
Sn8 -0.00082 -0.00133 -0.00182
Sn9 -0.00254 0.00260 -0.00040
Au1 0.01833 -0.01188 0.02285
Au2 0.00024 0.00030 0.00000
Au3 0.00113 -0.00727 0.00663
Tl1 0.00378 -0.00647 -0.00383
Tl2 0.00014 -0.00056 -0.00083

Sn5 moved by -0.00047 -0.00432 0.01436; energy -164297.030641
Cl1 0.00209 0.00276 0.00120
Cl2 -0.00132 0.00448 0.00336
Cl3 0.00111 0.00294 -0.00343
Cl4 0.00201 0.00177 -0.00264
Cl5 0.00109 0.00103 -0.00463
Cl6 0.00063 0.00005 -0.00166
Cl7 0.00038 0.00022 -0.00072
Cl8 0.00044 0.00015 -0.00006
Cl9 0.00153 0.00023 0.00191
Cl10 -0.00104 0.00038 -0.00166
Cl11 -0.00055 -0.00110 -0.00078
Cl12 -0.00065 -0.00038 0.00106
Cl13 -0.00103 0.00029 -0.00019
Cl14 0.00683 0.03150 0.08185
Cl15 0.03125 -0.02216 0.01775
Cl16 0.00126 -0.00222 -0.00281
Cl17 -0.03270 -0.03888 0.02686
Cl18 0.00031 -0.00041 -0.00520
Cl19 0.00031 0.00121 0.00122
Cl20 -0.00262 0.00129 0.00089
Cl21 -0.00174 -0.00237 -0.00282
Cl22 -0.00226 -0.00429 0.00380
Cl23 -0.00012 0.00067 0.00036
Cl24 -0.00011 -0.00050 -0.00095
Cl25 -0.00202 0.00088 -0.00095
Cl26 -0.00006 -0.00127 -0.00117
Cl27 -0.00163 0.00005 -0.00218
K1 -0.00001 0.00009 0.00162
K2 0.00231 0.00260 -0.00215
Ag1 -0.00007 0.00064 0.00165
Ag2 -0.00112 -0.00103 0.00064
Sn1 0.00105 -0.01223 0.00075
Sn2 -0.00399 -0.00143 0.00750
Sn3 -0.00202 -0.00223 -0.00254
Sn4 0.00389 -0.00044 -0.00002
Sn5 -0.04418 0.06136 -0.18548
Sn6 -0.00288 0.00039 0.01935
Sn7 0.00834 0.00655 -0.00406
Sn8 0.00017 -0.00025 -0.00104
Sn9 0.00384 -0.00036 0.00494
Au1 0.03191 -0.02071 0.04123
Au2 -0.00018 -0.00208 0.00355
Au3 0.00113 -0.00550 0.00420
Tl1 0.00086 -0.00231 -0.00228
Tl2 -0.00041 0.00063 0.00375

Sn5 moved by 0.00047 0.00432 -0.01436; energy -164297.030654
Cl1 -0.00251 -0.00267 -0.00162
Cl2 0.00125 -0.00503 -0.00304
Cl3 -0.00168 -0.00306 0.00244
Cl4 -0.00171 -0.00201 0.00233
Cl5 -0.00138 -0.00138 0.00467
Cl6 -0.00090 0.00108 0.00176
Cl7 -0.00060 -0.00062 0.00077
Cl8 0.00031 -0.00009 0.00036
Cl9 -0.00043 0.00020 -0.00140
Cl10 0.00110 -0.00063 0.00184
Cl11 0.00020 0.00124 0.00097
Cl12 0.00098 0.00030 -0.00131
Cl13 0.00065 -0.00011 0.00100
Cl14 -0.00761 -0.03422 -0.08502
Cl15 -0.03110 0.02214 -0.01683
Cl16 -0.00206 0.00289 0.00211
Cl17 0.03434 0.04039 -0.02644
Cl18 0.00004 0.00053 0.00442
Cl19 0.00064 -0.00126 -0.00131
Cl20 0.00376 -0.00113 -0.00101
Cl21 0.00189 0.00227 0.00222
Cl22 0.00198 0.00496 -0.00412
Cl23 0.00018 -0.00040 -0.00025
Cl24 0.00017 0.00071 -0.00029
Cl25 0.00173 -0.00289 0.00022
Cl26 0.00038 0.00039 0.00163
Cl27 0.00128 -0.00069 0.00270
K1 -0.00052 0.00017 -0.00143
K2 -0.00231 -0.00224 0.00150
Ag1 0.00016 0.00004 -0.00173
Ag2 0.00029 0.00080 -0.00145
Sn1 -0.00035 0.01312 -0.00013
Sn2 0.00323 0.00223 -0.00734
Sn3 -0.00009 0.00233 0.00153
Sn4 -0.00317 0.00018 -0.00097
Sn5 0.04182 -0.06007 0.18588
Sn6 0.00275 -0.00141 -0.01629
Sn7 -0.00878 -0.00640 0.00428
Sn8 -0.00058 0.00150 0.00337
Sn9 -0.00384 0.00147 -0.00589
Au1 -0.02951 0.01947 -0.03921
Au2 0.00016 0.00231 -0.00315
Au3 -0.00093 0.00459 -0.00515
Tl1 0.00007 0.00205 0.00316
Tl2 0.00072 -0.00105 -0.00375

Sn6 moved by 0.01500 -0.00002 -0.00002; energy -164297.030974
Cl1 0.00419 0.00076 -0.00070
Cl2 0.00018 0.00337 0.00113
Cl3 0.00270 0.00318 -0.00410
Cl4 0.05995 0.04321 -0.02243
Cl5 0.00150 0.00222 -0.00497
Cl6 0.00059 0.00208 -0.00064
Cl7 -0.00008 -0.00030 -0.00089
Cl8 0.00020 0.00003 0.00012
Cl9 0.00009 0.00017 0.00009
Cl10 0.00086 -0.00046 0.00282
Cl11 0.00022 -0.00028 0.00108
Cl12 0.00080 -0.00044 -0.00037
Cl13 -0.00089 -0.00028 0.00117
Cl14 0.00094 0.00042 0.00394
Cl15 0.00426 -0.00362 0.00031
Cl16 0.04744 -0.04188 0.01272
Cl17 -0.00050 -0.00149 0.00111
Cl18 0.00955 -0.00021 0.00288
Cl19 0.00002 0.00068 0.00034
Cl20 -0.00248 0.00123 -0.00064
Cl21 -0.00282 -0.00125 -0.00141
Cl22 -0.00109 -0.00013 -0.00002
Cl23 -0.00228 -0.00095 -0.00064
Cl24 0.00040 -0.00198 -0.00011
Cl25 -0.00158 -0.00022 -0.00014
Cl26 -0.00009 -0.00020 0.00065
Cl27 -0.00127 -0.00088 0.00127
K1 0.00300 0.00142 0.00222
K2 -0.00006 0.00008 -0.00031
Ag1 0.00147 0.00012 0.00045
Ag2 0.00436 0.00427 0.00468
Sn1 -0.00569 -0.00682 0.00198
Sn2 -0.00374 -0.00130 0.00724
Sn3 -0.00036 -0.00045 -0.00022
Sn4 -0.00281 0.00049 -0.00310
Sn5 -0.00508 0.00429 -0.00254
Sn6 -0.14965 0.01120 0.04003
Sn7 0.01109 0.00131 -0.00174
Sn8 0.00199 0.00109 0.00051
Sn9 0.00077 0.00149 -0.00370
Au1 0.02329 -0.01464 -0.03443
Au2 -0.00079 0.00068 -0.00036
Au3 -0.00026 -0.00011 -0.00098
Tl1 0.00287 -0.00235 0.00397
Tl2 -0.00122 -0.00356 -0.00631

Sn6 moved by -0.01500 0.00002 0.00002; energy -164297.030958
Cl1 -0.00463 -0.00067 0.00025
Cl2 -0.00024 -0.00396 -0.00083
Cl3 -0.00326 -0.00329 0.00309
Cl4 -0.06209 -0.04638 0.02324
Cl5 -0.00176 -0.00254 0.00494
Cl6 -0.00086 -0.00094 0.00073
Cl7 -0.00013 -0.00010 0.00095
Cl8 0.00054 0.00003 0.00020
Cl9 0.00100 0.00026 0.00040
Cl10 -0.00080 0.00019 -0.00266
Cl11 -0.00056 0.00038 -0.00089
Cl12 -0.00047 0.00034 0.00012
Cl13 0.00050 0.00045 -0.00034
Cl14 -0.00112 -0.00078 -0.00333
Cl15 -0.00380 0.00348 0.00029
Cl16 -0.04977 0.04504 -0.01416
Cl17 0.00082 0.00143 -0.00033
Cl18 -0.00929 0.00021 -0.00401
Cl19 0.00093 -0.00073 -0.00044
Cl20 0.00366 -0.00108 0.00051
Cl21 0.00298 0.00115 0.00083
Cl22 0.00085 0.00085 -0.00033
Cl23 0.00234 0.00120 0.00074
Cl24 -0.00033 0.00218 -0.00114
Cl25 0.00129 -0.00179 -0.00059
Cl26 0.00040 -0.00067 -0.00018
Cl27 0.00089 0.00024 -0.00073
K1 -0.00352 -0.00115 -0.00199
K2 0.00007 0.00027 -0.00035
Ag1 -0.00138 0.00056 -0.00054
Ag2 -0.00517 -0.00448 -0.00547
Sn1 0.00634 0.00785 -0.00132
Sn2 0.00290 0.00212 -0.00701
Sn3 -0.00174 0.00053 -0.00081
Sn4 0.00355 -0.00074 0.00209
Sn5 0.00499 -0.00471 0.00101
Sn6 0.15306 -0.01125 -0.03606
Sn7 -0.01160 -0.00123 0.00197
Sn8 -0.00240 0.00018 0.00186
Sn9 -0.00076 -0.00035 0.00269
Au1 -0.02220 0.01391 0.03356
Au2 0.00076 -0.00043 0.00076
Au3 0.00042 -0.00077 -0.00002
Tl1 -0.00195 0.00213 -0.00300
Tl2 0.00156 0.00307 0.00626

Sn6 moved by -0.00268 0.01476 0.00002; energy -164297.031058
Cl1 0.00044 -0.00213 -0.00139
Cl2 -0.00014 -0.00166 -0.00002
Cl3 -0.00031 -0.00385 0.00019
Cl4 0.03338 0.03449 -0.01545
Cl5 -0.00064 -0.00083 0.00491
Cl6 -0.00098 -0.00191 0.00038
Cl7 0.00028 0.00064 0.00115
Cl8 0.00042 -0.00005 -0.00037
Cl9 0.00049 -0.00023 0.00079
Cl10 -0.00004 0.00114 -0.00098
Cl11 0.00019 0.00113 -0.00115
Cl12 -0.00015 0.00021 0.00056
Cl13 -0.00061 -0.00050 0.00104
Cl14 -0.00014 -0.00051 0.00003
Cl15 -0.00244 0.00265 0.00108
Cl16 -0.05556 0.06146 -0.01811
Cl17 0.00048 0.00066 0.00056
Cl18 -0.00245 0.01480 0.02321
Cl19 0.00047 -0.00063 -0.00012
Cl20 0.00053 0.00068 -0.00104
Cl21 0.00193 0.00215 0.00165
Cl22 0.00093 0.00265 -0.00092
Cl23 -0.00117 -0.00180 -0.00114
Cl24 -0.00238 -0.00311 0.00043
Cl25 0.00036 -0.00326 -0.00073
Cl26 0.00113 -0.00218 -0.00020
Cl27 -0.00018 -0.00189 0.00233
K1 0.00068 -0.00176 -0.00011
K2 0.00001 0.00057 0.00001
Ag1 -0.00041 0.00405 0.00032
Ag2 0.00313 0.00426 0.00412
Sn1 -0.00197 0.00948 0.00492
Sn2 0.00102 0.00130 -0.00959
Sn3 -0.00136 0.00046 -0.00009
Sn4 0.00042 -0.00226 0.00029
Sn5 0.00248 -0.00533 -0.00072
Sn6 0.04045 -0.13412 -0.01496
Sn7 -0.00303 -0.00420 -0.00028
Sn8 0.00263 0.00410 -0.00173
Sn9 -0.00042 0.00381 -0.00357
Au1 -0.01332 0.00983 0.02053
Au2 0.00054 0.00026 0.00003
Au3 0.00076 -0.00068 -0.00089
Tl1 -0.00356 0.00442 -0.00362
Tl2 -0.00190 0.00768 0.00869

Sn6 moved by 0.00268 -0.01476 -0.00002; energy -164297.031091
Cl1 -0.00089 0.00221 0.00094
Cl2 0.00008 0.00104 0.00031
Cl3 -0.00027 0.00370 -0.00114
Cl4 -0.03467 -0.03562 0.01563
Cl5 0.00034 0.00045 -0.00493
Cl6 0.00071 0.00304 -0.00029
Cl7 -0.00050 -0.00105 -0.00109
Cl8 0.00032 0.00012 0.00069
Cl9 0.00060 0.00066 -0.00029
Cl10 0.00011 -0.00140 0.00117
Cl11 -0.00052 -0.00101 0.00134
Cl12 0.00047 -0.00031 -0.00080
Cl13 0.00022 0.00067 -0.00021
Cl14 -0.00004 0.00016 0.00060
Cl15 0.00289 -0.00278 -0.00048
Cl16 0.05101 -0.05713 0.01598
Cl17 -0.00016 -0.00073 0.00022
Cl18 0.00277 -0.01481 -0.02371
Cl19 0.00048 0.00056 0.00002
Cl20 0.00063 -0.00052 0.00090
Cl21 -0.00176 -0.00224 -0.00224
Cl22 -0.00116 -0.00194 0.00057
Cl23 0.00122 0.00204 0.00124
Cl24 0.00240 0.00332 -0.00166
Cl25 -0.00063 0.00123 0.00001
Cl26 -0.00081 0.00130 0.00067
Cl27 -0.00020 0.00124 -0.00179
K1 -0.00125 0.00202 0.00028
K2 -0.00001 -0.00023 -0.00067
Ag1 0.00051 -0.00337 -0.00041
Ag2 -0.00393 -0.00446 -0.00490
Sn1 0.00269 -0.00851 -0.00438
Sn2 -0.00185 -0.00047 0.00987
Sn3 -0.00074 -0.00036 -0.00094
Sn4 0.00032 0.00201 -0.00134
Sn5 -0.00252 0.00488 -0.00077
Sn6 -0.03542 0.13044 0.01894
Sn7 0.00244 0.00428 0.00058
Sn8 -0.00303 -0.00282 0.00407
Sn9 0.00043 -0.00267 0.00257
Au1 0.01426 -0.01000 -0.02073
Au2 -0.00058 -0.00002 0.00037
Au3 -0.00061 -0.00020 -0.00011
Tl1 0.00446 -0.00463 0.00458
Tl2 0.00219 -0.00812 -0.00867

Sn6 moved by -0.00047 -0.00432 0.01436; energy -164297.030898
Cl1 -0.00328 -0.00005 -0.00045
Cl2 0.00114 -0.00289 -0.00203
Cl3 -0.00223 -0.00191 0.00426
Cl4 -0.03442 -0.03123 0.02375
Cl5 -0.00016 0.00073 0.00052
Cl6 -0.00048 0.00304 0.00000
Cl7 -0.00068 -0.00001 -0.00124
Cl8 0.00043 -0.00026 -0.00191
Cl9 -0.00035 0.00028 -0.00123
Cl10 0.00108 -0.00062 -0.00080
Cl11 -0.00012 -0.00093 0.00021
Cl12 0.00160 -0.00022 -0.00224
Cl13 0.00028 0.00059 -0.00062
Cl14 -0.00054 -0.00026 -0.00393
Cl15 -0.00057 0.00091 -0.00221
Cl16 0.01988 -0.02175 0.01646
Cl17 0.00084 0.00296 -0.00303
Cl18 0.00313 0.01895 0.07209
Cl19 0.00103 -0.00156 -0.00121
Cl20 0.00366 -0.00195 0.00022
Cl21 0.00081 0.00115 0.00245
Cl22 0.00075 0.00164 -0.00141
Cl23 0.00079 0.00138 0.00140
Cl24 0.00009 -0.00001 0.00271
Cl25 0.00135 -0.00126 0.00124
Cl26 0.00019 0.00011 0.00011
Cl27 -0.00029 0.00026 -0.00048
K1 0.00376 0.00141 -0.00115
K2 0.00038 0.00048 0.00078
Ag1 0.00063 -0.00127 -0.00098
Ag2 -0.00328 -0.00273 -0.00557
Sn1 0.00173 0.00681 -0.00173
Sn2 0.00152 -0.00638 0.00803
Sn3 -0.00174 0.00140 0.00398
Sn4 -0.00289 0.00073 0.00474
Sn5 0.00046 -0.00196 0.01624
Sn6 0.03773 0.02716 -0.16020
Sn7 -0.00813 -0.00112 0.00192
Sn8 -0.00160 -0.00094 -0.00038
Sn9 -0.00064 -0.00164 0.00132
Au1 -0.02187 0.01348 0.03161
Au2 -0.00063 -0.00101 0.00161
Au3 0.00058 -0.00141 0.00173
Tl1 0.00303 -0.00302 0.00305
Tl2 -0.00296 0.00293 -0.00764

Sn6 moved by 0.00047 0.00432 -0.01436; energy -164297.030867
Cl1 0.00285 0.00013 -0.00001
Cl2 -0.00120 0.00232 0.00234
Cl3 0.00168 0.00180 -0.00528
Cl4 0.03365 0.03015 -0.02414
Cl5 -0.00009 -0.00116 -0.00034
Cl6 0.00019 -0.00189 0.00012
Cl7 0.00046 -0.00039 0.00132
Cl8 0.00030 0.00032 0.00223
Cl9 0.00144 0.00016 0.00172
Cl10 -0.00099 0.00035 0.00099
Cl11 -0.00021 0.00104 -0.00001
Cl12 -0.00127 0.00012 0.00199
Cl13 -0.00067 -0.00042 0.00145
Cl14 0.00037 -0.00009 0.00459
Cl15 0.00103 -0.00104 0.00281
Cl16 -0.02144 0.02326 -0.01710
Cl17 -0.00053 -0.00306 0.00384
Cl18 -0.00242 -0.01708 -0.06861
Cl19 -0.00008 0.00151 0.00111
Cl20 -0.00252 0.00211 -0.00036
Cl21 -0.00067 -0.00126 -0.00307
Cl22 -0.00100 -0.00094 0.00106
Cl23 -0.00074 -0.00114 -0.00131
Cl24 -0.00003 0.00024 -0.00394
Cl25 -0.00165 -0.00075 -0.00198
Cl26 0.00013 -0.00098 0.00037
Cl27 -0.00008 -0.00092 0.00104
K1 -0.00430 -0.00115 0.00132
K2 -0.00038 -0.00014 -0.00144
Ag1 -0.00053 0.00194 0.00088
Ag2 0.00249 0.00254 0.00481
Sn1 -0.00106 -0.00580 0.00242
Sn2 -0.00225 0.00713 -0.00786
Sn3 -0.00035 -0.00131 -0.00500
Sn4 0.00360 -0.00098 -0.00577
Sn5 -0.00057 0.00156 -0.01802
Sn6 -0.03775 -0.02898 0.16010
Sn7 0.00764 0.00122 -0.00163
Sn8 0.00119 0.00221 0.00278
Sn9 0.00063 0.00278 -0.00236
Au1 0.02381 -0.01457 -0.03259
Au2 0.00061 0.00125 -0.00120
Au3 -0.00042 0.00053 -0.00273
Tl1 -0.00211 0.00279 -0.00207
Tl2 0.00329 -0.00340 0.00755

Sn7 moved by 0.01500 -0.00002 -0.00002; energy -164297.030385
Cl1 -0.00706 0.00015 -0.00124
Cl2 0.00010 -0.00490 -0.00212
Cl3 -0.00235 -0.00296 0.00244
Cl4 -0.00482 -0.00353 -0.00027
Cl5 0.00012 -0.00068 0.00102
Cl6 0.00004 0.00045 0.00012
Cl7 0.00063 0.00014 0.00016
Cl8 0.00126 0.00019 -0.00023
Cl9 0.00259 0.00103 0.00139
Cl10 -0.00080 -0.00001 -0.00061
Cl11 -0.00065 -0.00008 0.00015
Cl12 -0.00039 0.00031 0.00005
Cl13 -0.00124 -0.00043 0.00131
Cl14 -0.00124 -0.00103 -0.00280
Cl15 -0.00440 0.00240 -0.00053
Cl16 -0.00426 0.00313 -0.00157
Cl17 0.00106 0.00204 -0.00106
Cl18 -0.00044 0.00134 0.00456
Cl19 0.00214 -0.00141 -0.00022
Cl20 0.08497 -0.04591 -0.01955
Cl21 0.03058 0.02444 0.03595
Cl22 0.02202 0.03177 -0.02744
Cl23 0.00133 0.00075 0.00067
Cl24 0.00079 0.00020 -0.00087
Cl25 0.00300 -0.00137 0.00004
Cl26 -0.00027 -0.00054 0.00023
Cl27 -0.00084 -0.00013 -0.00060
K1 -0.00186 -0.00035 0.00124
K2 0.00142 -0.00071 -0.00218
Ag1 -0.00059 0.00037 -0.00003
Ag2 0.00570 -0.00573 0.00580
Sn1 0.00594 0.01020 0.00064
Sn2 -0.00086 0.00036 -0.00090
Sn3 -0.00487 0.00105 -0.00137
Sn4 0.00224 0.00002 -0.00004
Sn5 0.00954 -0.00401 0.00727
Sn6 0.01120 -0.00121 -0.00660
Sn7 -0.22842 -0.02828 0.01476
Sn8 -0.00387 -0.00014 0.00057
Sn9 0.00233 0.00088 -0.00049
Au1 0.07553 0.02130 -0.00812
Au2 0.00004 0.00009 0.00035
Au3 0.00042 -0.00123 0.00041
Tl1 0.00371 0.00223 0.00005
Tl2 0.00052 -0.00018 -0.00033

Sn7 moved by -0.01500 0.00002 0.00002; energy -164297.030388
Cl1 0.00667 -0.00008 0.00079
Cl2 -0.00016 0.00436 0.00244
Cl3 0.00180 0.00285 -0.00345
Cl4 0.00511 0.00330 -0.00002
Cl5 -0.00043 0.00033 -0.00094
Cl6 -0.00032 0.00069 -0.00001
Cl7 -0.00087 -0.00055 -0.00009
Cl8 -0.00053 -0.00013 0.00055
Cl9 -0.00151 -0.00059 -0.00090
Cl10 0.00089 -0.00026 0.00081
Cl11 0.00033 0.00020 0.00004
Cl12 0.00074 -0.00040 -0.00030
Cl13 0.00086 0.00061 -0.00049
Cl14 0.00108 0.00069 0.00348
Cl15 0.00486 -0.00254 0.00112
Cl16 0.00347 -0.00246 0.00089
Cl17 -0.00076 -0.00216 0.00188
Cl18 0.00080 -0.00124 -0.00543
Cl19 -0.00119 0.00132 0.00011
Cl20 -0.07947 0.04251 0.01837
Cl21 -0.03050 -0.02402 -0.03574
Cl22 -0.02253 -0.03075 0.02689
Cl23 -0.00127 -0.00048 -0.00057
Cl24 -0.00074 0.00001 -0.00035
Cl25 -0.00332 -0.00063 -0.00079
Cl26 0.00060 -0.00033 0.00024
Cl27 0.00050 -0.00051 0.00114
K1 0.00136 0.00061 -0.00109
K2 -0.00142 0.00106 0.00152
Ag1 0.00068 0.00032 -0.00006
Ag2 -0.00653 0.00551 -0.00663
Sn1 -0.00528 -0.00934 0.00001
Sn2 0.00011 0.00044 0.00104
Sn3 0.00278 -0.00094 0.00037
Sn4 -0.00157 -0.00027 -0.00099
Sn5 -0.00975 0.00362 -0.00895
Sn6 -0.01147 0.00019 0.00956
Sn7 0.22907 0.03295 -0.01462
Sn8 0.00350 0.00136 0.00179
Sn9 -0.00236 0.00025 -0.00050
Au1 -0.07979 -0.02328 0.00907
Au2 -0.00006 0.00015 0.00006
Au3 -0.00026 0.00036 -0.00142
Tl1 -0.00288 -0.00246 0.00088
Tl2 -0.00021 -0.00025 0.00030

Sn7 moved by -0.00268 0.01476 0.00002; energy -164297.030947
Cl1 0.00455 -0.00238 0.00048
Cl2 -0.00070 -0.00073 0.00107
Cl3 -0.00003 -0.00001 -0.00152
Cl4 0.00103 0.00030 0.00135
Cl5 0.00000 -0.00011 0.00077
Cl6 -0.00019 0.00081 0.00001
Cl7 0.00099 0.00033 0.00050
Cl8 0.00065 -0.00040 -0.00055
Cl9 0.00027 -0.00187 0.00076
Cl10 -0.00112 0.00023 -0.00103
Cl11 -0.00060 -0.00085 -0.00018
Cl12 -0.00107 -0.00012 0.00072
Cl13 -0.00038 0.00017 0.00046
Cl14 -0.00004 0.00013 -0.00135
Cl15 -0.00195 0.00354 -0.00108
Cl16 -0.00236 0.00283 -0.00073
Cl17 0.00195 0.00143 0.00002
Cl18 0.00034 0.00110 0.00181
Cl19 0.00041 -0.00379 -0.00142
Cl20 -0.05662 0.04043 0.01384
Cl21 0.01960 0.02938 0.03327
Cl22 0.02552 0.06550 -0.05576
Cl23 -0.00064 -0.00216 -0.00043
Cl24 0.00071 -0.00076 -0.00192
Cl25 0.00014 -0.00774 -0.00148
Cl26 0.00016 -0.00076 0.00013
Cl27 0.00014 -0.00065 0.00119
K1 -0.00175 -0.00006 0.00233
K2 -0.00091 0.00155 0.00189
Ag1 0.00010 0.00115 -0.00036
Ag2 -0.00524 0.00652 -0.00595
Sn1 0.00035 0.00512 -0.00085
Sn2 -0.00149 -0.00035 -0.00118
Sn3 -0.00234 0.00440 0.00120
Sn4 0.00268 -0.00025 -0.00025
Sn5 -0.00324 -0.00630 0.00235
Sn6 -0.00083 -0.00441 0.00046
Sn7 0.00728 -0.15527 0.00814
Sn8 -0.00301 0.01110 0.00515
Sn9 -0.00042 0.00110 -0.00143
Au1 0.01160 0.00565 -0.00121
Au2 -0.00021 0.00010 0.00030
Au3 0.00036 0.00087 -0.00146
Tl1 0.00590 0.00537 0.00168
Tl2 0.00040 -0.00016 0.00022

Sn7 moved by 0.00268 -0.01476 -0.00002; energy -164297.030944
Cl1 -0.00496 0.00244 -0.00093
Cl2 0.00066 0.00011 -0.00078
Cl3 -0.00055 -0.00013 0.00054
Cl4 -0.00076 -0.00056 -0.00164
Cl5 -0.00030 -0.00026 -0.00068
Cl6 -0.00009 0.00033 0.00010
Cl7 -0.00122 -0.00073 -0.00042
Cl8 0.00008 0.00046 0.00088
Cl9 0.00082 0.00230 -0.00025
Cl10 0.00121 -0.00049 0.00123
Cl11 0.00027 0.00097 0.00038
Cl12 0.00141 0.00002 -0.00096
Cl13 -0.00001 0.00001 0.00037
Cl14 -0.00014 -0.00049 0.00198
Cl15 0.00238 -0.00367 0.00167
Cl16 0.00154 -0.00212 0.00005
Cl17 -0.00161 -0.00148 0.00076
Cl18 0.00001 -0.00097 -0.00257
Cl19 0.00056 0.00377 0.00134
Cl20 0.06116 -0.04192 -0.01468
Cl21 -0.01888 -0.02937 -0.03295
Cl22 -0.02422 -0.06249 0.05259
Cl23 0.00068 0.00241 0.00052
Cl24 -0.00065 0.00100 0.00065
Cl25 -0.00039 0.00572 0.00073
Cl26 0.00016 -0.00011 0.00035
Cl27 -0.00049 0.00001 -0.00066
K1 0.00123 0.00031 -0.00218
K2 0.00091 -0.00120 -0.00255
Ag1 -0.00001 -0.00047 0.00028
Ag2 0.00445 -0.00673 0.00513
Sn1 0.00029 -0.00404 0.00148
Sn2 0.00072 0.00115 0.00130
Sn3 0.00025 -0.00435 -0.00225
Sn4 -0.00200 0.00000 -0.00079
Sn5 0.00319 0.00586 -0.00388
Sn6 0.00075 0.00336 0.00231
Sn7 -0.01374 0.15435 -0.00524
Sn8 0.00262 -0.00984 -0.00274
Sn9 0.00041 0.00004 0.00044
Au1 -0.01063 -0.00569 0.00150
Au2 0.00019 0.00014 0.00012
Au3 -0.00020 -0.00176 0.00046
Tl1 -0.00502 -0.00561 -0.00074
Tl2 -0.00009 -0.00028 -0.00025

Sn7 moved by -0.00047 -0.00432 0.01436; energy -164297.030905
Cl1 0.00021 0.00073 -0.00040
Cl2 0.00064 0.00103 0.00088
Cl3 0.00027 0.00060 0.00014
Cl4 -0.00054 -0.00050 0.00029
Cl5 0.00086 0.00046 -0.00207
Cl6 -0.00001 0.00027 -0.00060
Cl7 -0.00086 -0.00029 -0.00112
Cl8 0.00091 -0.00003 -0.00091
Cl9 -0.00010 0.00049 0.00035
Cl10 -0.00146 0.00044 -0.00234
Cl11 -0.00027 0.00031 -0.00065
Cl12 0.00163 -0.00013 -0.00142
Cl13 0.00132 0.00072 -0.00139
Cl14 -0.00004 0.00009 0.00281
Cl15 0.00427 -0.00421 0.00217
Cl16 -0.00159 0.00079 -0.00033
Cl17 -0.00220 -0.00168 0.00086
Cl18 0.00048 0.00019 -0.00042
Cl19 0.00073 -0.00174 -0.00001
Cl20 -0.00380 -0.00001 0.01045
Cl21 0.02920 0.02819 0.05766
Cl22 -0.03205 -0.07068 0.07693
Cl23 0.00002 -0.00092 0.00128
Cl24 0.00054 -0.00144 0.00095
Cl25 -0.00044 0.00089 0.00050
Cl26 0.00052 -0.00140 -0.00044
Cl27 -0.00120 0.00014 -0.00133
K1 -0.00233 0.00028 0.00547
K2 -0.00033 -0.00005 -0.00049
Ag1 -0.00015 0.00044 0.00066
Ag2 -0.00008 -0.00020 -0.00165
Sn1 -0.00155 -0.00280 -0.00174
Sn2 0.00008 0.00078 0.00333
Sn3 -0.00200 0.00146 0.00153
Sn4 0.00027 -0.00054 0.00353
Sn5 0.00323 0.00541 -0.00536
Sn6 -0.00254 -0.00007 0.00383
Sn7 0.02806 0.05354 -0.14910
Sn8 0.00022 -0.00011 -0.00582
Sn9 -0.00076 0.00025 0.00317
Au1 -0.01598 -0.00614 0.00423
Au2 -0.00020 0.00016 -0.00024
Au3 0.00062 -0.00121 0.00054
Tl1 -0.00399 -0.00384 -0.00439
Tl2 0.00040 0.00032 0.00069

Sn7 moved by 0.00047 0.00432 -0.01436; energy -164297.030882
Cl1 -0.00063 -0.00067 -0.00005
Cl2 -0.00070 -0.00165 -0.00059
Cl3 -0.00084 -0.00075 -0.00112
Cl4 0.00084 0.00026 -0.00057
Cl5 -0.00115 -0.00082 0.00215
Cl6 -0.00027 0.00087 0.00071
Cl7 0.00064 -0.00011 0.00120
Cl8 -0.00017 0.00009 0.00122
Cl9 0.00118 -0.00007 0.00013
Cl10 0.00154 -0.00071 0.00253
Cl11 -0.00006 -0.00020 0.00084
Cl12 -0.00129 0.00004 0.00116
Cl13 -0.00173 -0.00055 0.00223
Cl14 -0.00013 -0.00044 -0.00217
Cl15 -0.00383 0.00408 -0.00158
Cl16 0.00076 -0.00009 -0.00035
Cl17 0.00255 0.00162 -0.00009
Cl18 -0.00013 -0.00006 -0.00034
Cl19 0.00022 0.00168 -0.00010
Cl20 0.00455 0.00049 -0.01042
Cl21 -0.02783 -0.02648 -0.05633
Cl22 0.03402 0.07649 -0.08090
Cl23 0.00005 0.00116 -0.00118
Cl24 -0.00048 0.00165 -0.00218
Cl25 0.00016 -0.00291 -0.00122
Cl26 -0.00020 0.00053 0.00091
Cl27 0.00085 -0.00078 0.00186
K1 0.00180 0.00000 -0.00528
K2 0.00032 0.00040 -0.00014
Ag1 0.00024 0.00024 -0.00076
Ag2 -0.00077 0.00002 0.00078
Sn1 0.00223 0.00384 0.00237
Sn2 -0.00086 0.00002 -0.00319
Sn3 -0.00008 -0.00136 -0.00253
Sn4 0.00042 0.00030 -0.00456
Sn5 -0.00329 -0.00586 0.00383
Sn6 0.00244 -0.00098 -0.00105
Sn7 -0.03174 -0.06076 0.15111
Sn8 -0.00062 0.00136 0.00818
Sn9 0.00077 0.00088 -0.00418
Au1 0.01671 0.00593 -0.00407
Au2 0.00018 0.00009 0.00066
Au3 -0.00046 0.00034 -0.00155
Tl1 0.00487 0.00363 0.00534
Tl2 -0.00008 -0.00076 -0.00073

Sn8 moved by 0.01500 -0.00002 -0.00002; energy -164297.031497
Cl1 -0.00475 -0.00043 0.00042
Cl2 -0.00287 0.00231 0.00042
Cl3 -0.00309 -0.00018 0.00014
Cl4 -0.00173 -0.00187 0.00016
Cl5 -0.00063 0.00008 0.00087
Cl6 -0.00074 0.00152 0.00061
Cl7 0.00014 -0.00008 0.00019
Cl8 0.00074 -0.00010 0.00135
Cl9 0.00665 0.00168 0.00120
Cl10 -0.00032 -0.00023 0.00003
Cl11 -0.00040 -0.00013 0.00020
Cl12 -0.00050 -0.00006 0.00062
Cl13 -0.00010 -0.00001 0.00034
Cl14 -0.00052 -0.00035 0.00009
Cl15 -0.00140 0.00120 0.00052
Cl16 -0.00178 -0.00023 -0.00027
Cl17 -0.00009 -0.00023 0.00032
Cl18 -0.00057 -0.00064 -0.00055
Cl19 0.00126 -0.00020 -0.00033
Cl20 0.00153 0.00022 -0.00047
Cl21 0.00147 0.00263 0.00074
Cl22 0.00170 0.00156 -0.00131
Cl23 0.05450 0.01810 0.03136
Cl24 0.00798 0.00235 -0.00946
Cl25 0.00831 -0.01465 -0.00458
Cl26 -0.00009 -0.00113 -0.00083
Cl27 0.00082 -0.00064 -0.00064
K1 -0.00171 0.00079 0.00012
K2 0.00031 0.00039 -0.00067
Ag1 -0.00140 -0.00300 -0.00415
Ag2 0.00097 0.00886 -0.00133
Sn1 0.00966 -0.00560 -0.00030
Sn2 0.00001 -0.00027 -0.00070
Sn3 -0.00641 0.00049 -0.00198
Sn4 0.00157 0.00020 -0.00059
Sn5 0.00171 0.00071 -0.00004
Sn6 0.00217 0.00274 0.00101
Sn7 -0.00399 -0.00351 -0.00060
Sn8 -0.08107 -0.00951 -0.00760
Sn9 0.00001 0.00210 0.00057
Au1 -0.00020 -0.00120 0.00038
Au2 0.00026 0.00016 0.00017
Au3 0.00017 -0.00103 0.00007
Tl1 0.00967 -0.00254 -0.00449
Tl2 0.00277 -0.00026 -0.00101

Sn8 moved by -0.01500 0.00002 0.00002; energy -164297.031521
Cl1 0.00427 0.00047 -0.00088
Cl2 0.00275 -0.00296 -0.00014
Cl3 0.00252 0.00002 -0.00114
Cl4 0.00199 0.00162 -0.00044
Cl5 0.00032 -0.00043 -0.00077
Cl6 0.00045 -0.00037 -0.00049
Cl7 -0.00036 -0.00032 -0.00011
Cl8 -0.00001 0.00015 -0.00103
Cl9 -0.00556 -0.00123 -0.00075
Cl10 0.00040 -0.00003 0.00016
Cl11 0.00007 0.00024 0.00000
Cl12 0.00082 -0.00003 -0.00085
Cl13 -0.00028 0.00018 0.00048
Cl14 0.00034 0.00000 0.00055
Cl15 0.00183 -0.00131 0.00007
Cl16 0.00095 0.00097 -0.00043
Cl17 0.00040 0.00016 0.00047
Cl18 0.00090 0.00075 -0.00025
Cl19 -0.00031 0.00013 0.00022
Cl20 -0.00036 -0.00006 0.00033
Cl21 -0.00128 -0.00271 -0.00132
Cl22 -0.00189 -0.00087 0.00093
Cl23 -0.05109 -0.01638 -0.02939
Cl24 -0.00787 -0.00214 0.00840
Cl25 -0.00851 0.01284 0.00390
Cl26 0.00040 0.00026 0.00130
Cl27 -0.00115 0.00000 0.00117
K1 0.00116 -0.00053 0.00005
K2 -0.00031 -0.00005 0.00001
Ag1 0.00149 0.00364 0.00400
Ag2 -0.00179 -0.00901 0.00051
Sn1 -0.00889 0.00677 0.00103
Sn2 -0.00076 0.00106 0.00082
Sn3 0.00436 -0.00039 0.00096
Sn4 -0.00086 -0.00046 -0.00045
Sn5 -0.00175 -0.00115 -0.00151
Sn6 -0.00223 -0.00380 0.00180
Sn7 0.00339 0.00359 0.00088
Sn8 0.07704 0.00904 0.00797
Sn9 -0.00003 -0.00095 -0.00156
Au1 0.00087 0.00095 -0.00007
Au2 -0.00028 0.00008 0.00024
Au3 0.00000 0.00014 -0.00107
Tl1 -0.00872 0.00230 0.00540
Tl2 -0.00242 -0.00018 0.00099

Sn8 moved by -0.00268 0.01476 0.00002; energy -164297.031386
Cl1 0.00233 0.00060 0.00053
Cl2 -0.00001 0.00138 0.00032
Cl3 0.00119 0.00006 -0.00055
Cl4 -0.00040 -0.00082 0.00015
Cl5 0.00102 -0.00117 -0.00155
Cl6 -0.00087 0.00133 0.00079
Cl7 -0.00035 -0.00036 -0.00023
Cl8 0.00006 -0.00030 0.00157
Cl9 0.00441 0.00448 -0.00133
Cl10 0.00037 -0.00047 0.00078
Cl11 -0.00012 0.00009 0.00047
Cl12 0.00007 -0.00006 0.00008
Cl13 -0.00008 0.00021 0.00014
Cl14 -0.00037 -0.00045 0.00001
Cl15 0.00041 -0.00036 0.00051
Cl16 -0.00020 -0.00055 -0.00004
Cl17 -0.00099 -0.00089 0.00035
Cl18 0.00013 -0.00064 -0.00073
Cl19 0.00061 -0.00018 0.00065
Cl20 0.00218 -0.00290 0.00030
Cl21 0.00068 -0.00427 -0.00170
Cl22 -0.00014 -0.00257 0.00028
Cl23 0.01243 0.01394 0.00761
Cl24 -0.00193 0.00897 0.00124
Cl25 -0.01188 0.06993 0.01736
Cl26 -0.00007 0.00014 0.00036
Cl27 -0.00205 -0.00024 -0.00104
K1 -0.00044 0.00143 -0.00154
K2 0.00025 0.00054 -0.00082
Ag1 0.00115 -0.00423 0.00722
Ag2 0.00248 0.00093 0.00012
Sn1 -0.01537 0.00324 -0.00554
Sn2 -0.00051 -0.00009 0.00192
Sn3 -0.00295 0.00040 -0.00479
Sn4 0.00024 0.00026 -0.00148
Sn5 0.00144 0.00190 -0.00107
Sn6 0.00000 0.00244 0.00093
Sn7 -0.00035 0.01096 0.00257
Sn8 0.00547 -0.09751 -0.02474
Sn9 0.00079 -0.00053 0.00066
Au1 0.00091 0.00006 -0.00007
Au2 -0.00005 0.00026 0.00010
Au3 0.00018 -0.00162 0.00038
Tl1 -0.00133 -0.00236 0.00039
Tl2 0.00169 -0.00101 -0.00054

Sn8 moved by 0.00268 -0.01476 -0.00002; energy -164297.031391
Cl1 -0.00274 -0.00052 -0.00097
Cl2 -0.00010 -0.00192 -0.00003
Cl3 -0.00174 -0.00018 -0.00046
Cl4 0.00069 0.00058 -0.00044
Cl5 -0.00131 0.00080 0.00163
Cl6 0.00058 -0.00019 -0.00067
Cl7 0.00013 -0.00004 0.00031
Cl8 0.00067 0.00036 -0.00126
Cl9 -0.00329 -0.00399 0.00170
Cl10 -0.00029 0.00021 -0.00059
Cl11 -0.00022 0.00002 -0.00027
Cl12 0.00025 -0.00004 -0.00032
Cl13 -0.00031 -0.00004 0.00069
Cl14 0.00019 0.00010 0.00064
Cl15 0.00005 0.00021 0.00008
Cl16 -0.00061 0.00123 -0.00063
Cl17 0.00131 0.00082 0.00045
Cl18 0.00022 0.00073 -0.00008
Cl19 0.00034 0.00012 -0.00075
Cl20 -0.00103 0.00306 -0.00043
Cl21 -0.00054 0.00425 0.00110
Cl22 -0.00009 0.00329 -0.00063
Cl23 -0.01245 -0.01379 -0.00759
Cl24 0.00198 -0.00869 -0.00252
Cl25 0.01008 -0.06714 -0.01675
Cl26 0.00039 -0.00099 0.00013
Cl27 0.00169 -0.00039 0.00156
K1 -0.00011 -0.00115 0.00173
K2 -0.00025 -0.00019 0.00016
Ag1 -0.00105 0.00483 -0.00729
Ag2 -0.00327 -0.00121 -0.00091
Sn1 0.01594 -0.00220 0.00614
Sn2 -0.00026 0.00088 -0.00178
Sn3 0.00090 -0.00033 0.00378
Sn4 0.00047 -0.00051 0.00046
Sn5 -0.00151 -0.00233 -0.00049
Sn6 -0.00012 -0.00347 0.00188
Sn7 -0.00023 -0.01099 -0.00233
Sn8 -0.00418 0.09397 0.02600
Sn9 -0.00079 0.00163 -0.00166
Au1 -0.00024 -0.00030 0.00040
Au2 0.00003 -0.00001 0.00032
Au3 -0.00002 0.00074 -0.00138
Tl1 0.00220 0.00220 0.00059
Tl2 -0.00134 0.00058 0.00050

Sn8 moved by -0.00047 -0.00432 0.01436; energy -164297.031556
Cl1 -0.00057 0.00028 0.00130
Cl2 -0.00287 0.00309 0.00207
Cl3 -0.00094 -0.00138 0.00194
Cl4 0.00040 0.00012 -0.00008
Cl5 0.00003 0.00006 -0.00018
Cl6 0.00174 -0.00225 -0.00166
Cl7 -0.00028 -0.00054 -0.00073
Cl8 0.00125 0.00128 -0.00495
Cl9 -0.00757 0.00127 -0.00881
Cl10 -0.00054 0.00066 -0.00167
Cl11 -0.00043 0.00072 -0.00125
Cl12 0.00126 -0.00011 -0.00102
Cl13 -0.00011 0.00019 -0.00040
Cl14 -0.00028 -0.00024 0.00007
Cl15 0.00005 -0.00028 0.00059
Cl16 -0.00014 0.00151 0.00050
Cl17 -0.00144 -0.00151 0.00044
Cl18 0.00137 0.00271 0.00006
Cl19 -0.00100 0.00167 -0.00042
Cl20 0.00020 0.00056 0.00093
Cl21 0.00021 0.00258 0.00355
Cl22 -0.00010 -0.00274 0.00138
Cl23 0.01677 0.00472 0.01750
Cl24 -0.01014 -0.01220 0.04901
Cl25 -0.00046 -0.00337 0.00765
Cl26 0.00047 -0.00226 -0.00073
Cl27 -0.00136 -0.00095 -0.00116
K1 0.00144 -0.00291 0.00301
K2 -0.00157 -0.00132 0.00109
Ag1 -0.00183 0.01129 0.00412
Ag2 -0.00086 0.00174 -0.00231
Sn1 0.00262 -0.00287 -0.00472
Sn2 -0.00121 0.00284 0.00154
Sn3 0.00955 -0.00444 0.01370
Sn4 0.00058 -0.00094 0.00282
Sn5 0.00198 0.00247 -0.00182
Sn6 -0.00091 -0.00461 -0.00094
Sn7 -0.00057 0.00088 -0.00639
Sn8 -0.00215 0.00387 -0.07658
Sn9 0.00108 0.00152 0.00225
Au1 0.00058 -0.00077 -0.00012
Au2 -0.00025 -0.00023 0.00032
Au3 0.00014 0.00030 0.00003
Tl1 0.00043 -0.00022 -0.00257
Tl2 -0.00460 -0.00021 0.00266

Sn8 moved by 0.00047 0.00432 -0.01436; energy -164297.031545
Cl1 0.00009 -0.00022 -0.00179
Cl2 0.00284 -0.00371 -0.00183
Cl3 0.00037 0.00124 -0.00293
Cl4 -0.00011 -0.00035 -0.00020
Cl5 -0.00034 -0.00042 0.00030
Cl6 -0.00201 0.00338 0.00176
Cl7 0.00006 0.00015 0.00081
Cl8 -0.00051 -0.00123 0.00529
Cl9 0.00887 -0.00075 0.00931
Cl10 0.00062 -0.00092 0.00187
Cl11 0.00010 -0.00061 0.00145
Cl12 -0.00095 0.00002 0.00078
Cl13 -0.00028 -0.00002 0.00123
Cl14 0.00010 -0.00012 0.00055
Cl15 0.00040 0.00015 -0.00002
Cl16 -0.00068 -0.00080 -0.00116
Cl17 0.00177 0.00147 0.00031
Cl18 -0.00102 -0.00257 -0.00083
Cl19 0.00198 -0.00177 0.00030
Cl20 0.00097 -0.00040 -0.00108
Cl21 -0.00004 -0.00268 -0.00412
Cl22 -0.00012 0.00347 -0.00176
Cl23 -0.01649 -0.00431 -0.01749
Cl24 0.00900 0.01156 -0.04645
Cl25 0.00018 0.00112 -0.00841
Cl26 -0.00015 0.00139 0.00122
Cl27 0.00103 0.00031 0.00173
K1 -0.00196 0.00313 -0.00282
K2 0.00160 0.00169 -0.00176
Ag1 0.00190 -0.01052 -0.00424
Ag2 0.00002 -0.00203 0.00152
Sn1 -0.00180 0.00393 0.00547
Sn2 0.00044 -0.00203 -0.00145
Sn3 -0.01187 0.00461 -0.01490
Sn4 0.00013 0.00068 -0.00386
Sn5 -0.00206 -0.00292 0.00034
Sn6 0.00080 0.00353 0.00368
Sn7 -0.00005 -0.00077 0.00671
Sn8 0.00261 -0.00187 0.07535
Sn9 -0.00110 -0.00038 -0.00327
Au1 0.00009 0.00050 0.00043
Au2 0.00023 0.00047 0.00009
Au3 0.00002 -0.00122 -0.00102
Tl1 0.00042 0.00002 0.00358
Tl2 0.00490 -0.00022 -0.00271

Sn9 moved by 0.01500 -0.00002 -0.00002; energy -164297.030481
Cl1 0.00010 0.00001 -0.00039
Cl2 -0.00016 -0.00051 -0.00027
Cl3 -0.00077 -0.00057 0.00039
Cl4 0.00097 0.00046 0.00066
Cl5 -0.00285 -0.00001 0.00190
Cl6 -0.00432 0.00327 0.00072
Cl7 -0.00410 -0.00065 -0.00032
Cl8 -0.00133 -0.00175 0.00136
Cl9 -0.00086 -0.00002 -0.00110
Cl10 0.00195 -0.00011 0.00181
Cl11 0.00010 -0.00210 0.00022
Cl12 0.00323 -0.00006 -0.00170
Cl13 0.07937 0.02410 -0.06649
Cl14 -0.00006 -0.00287 -0.00385
Cl15 0.00164 -0.00040 -0.00020
Cl16 -0.00054 0.00041 0.00000
Cl17 -0.00039 0.00046 -0.00071
Cl18 -0.00047 -0.00009 0.00065
Cl19 0.00013 -0.00193 -0.00058
Cl20 -0.00035 0.00062 0.00018
Cl21 -0.00012 0.00013 -0.00033
Cl22 -0.00060 0.00033 0.00066
Cl23 0.00040 -0.00152 -0.00064
Cl24 -0.00044 -0.00105 -0.00114
Cl25 -0.00139 -0.00159 -0.00183
Cl26 0.01224 -0.01526 -0.00567
Cl27 0.05153 -0.01461 0.04752
K1 -0.00030 -0.00153 -0.00007
K2 -0.00353 0.00257 0.00048
Ag1 0.00735 0.00446 0.00231
Ag2 -0.00344 0.00045 0.00230
Sn1 0.00162 0.00075 0.00036
Sn2 0.01556 -0.00018 -0.00114
Sn3 0.00221 0.00340 -0.00049
Sn4 -0.00661 0.00523 0.00060
Sn5 -0.00125 0.00217 0.00394
Sn6 0.00072 -0.00082 0.00066
Sn7 0.00207 0.00004 -0.00058
Sn8 -0.00019 0.00144 0.00257
Sn9 -0.21578 -0.05380 -0.00395
Au1 0.00095 -0.00030 0.00038
Au2 0.06548 0.05305 0.02216
Au3 0.00002 -0.00067 0.00020
Tl1 -0.00035 -0.00020 0.00078
Tl2 0.00256 -0.00074 -0.00136

Sn9 moved by -0.01500 0.00002 0.00002; energy -164297.030472
Cl1 -0.00055 0.00006 -0.00007
Cl2 0.00010 -0.00008 0.00056
Cl3 0.00019 0.00043 -0.00138
Cl4 -0.00069 -0.00071 -0.00092
Cl5 0.00253 -0.00036 -0.00179
Cl6 0.00404 -0.00214 -0.00061
Cl7 0.00392 0.00026 0.00041
Cl8 0.00205 0.00182 -0.00105
Cl9 0.00195 0.00044 0.00159
Cl10 -0.00185 -0.00016 -0.00160
Cl11 -0.00042 0.00221 -0.00002
Cl12 -0.00288 -0.00004 0.00145
Cl13 -0.08222 -0.02525 0.07105
Cl14 -0.00014 0.00249 0.00441
Cl15 -0.00118 0.00026 0.00078
Cl16 -0.00028 0.00029 -0.00067
Cl17 0.00070 -0.00052 0.00148
Cl18 0.00082 0.00020 -0.00143
Cl19 0.00082 0.00186 0.00047
Cl20 0.00151 -0.00046 -0.00032
Cl21 0.00028 -0.00022 -0.00027
Cl22 0.00037 0.00039 -0.00101
Cl23 -0.00035 0.00177 0.00073
Cl24 0.00050 0.00126 -0.00009
Cl25 0.00109 -0.00044 0.00108
Cl26 -0.01214 0.01465 0.00622
Cl27 -0.05349 0.01472 -0.04967
K1 -0.00021 0.00179 0.00025
K2 0.00352 -0.00220 -0.00117
Ag1 -0.00724 -0.00376 -0.00244
Ag2 0.00260 -0.00066 -0.00309
Sn1 -0.00092 0.00030 0.00029
Sn2 -0.01619 0.00101 0.00126
Sn3 -0.00429 -0.00328 -0.00052
Sn4 0.00721 -0.00544 -0.00165
Sn5 0.00117 -0.00257 -0.00542
Sn6 -0.00082 -0.00024 0.00211
Sn7 -0.00263 0.00003 0.00087
Sn8 -0.00022 -0.00017 -0.00019
Sn9 0.21772 0.05243 0.00071
Au1 -0.00027 0.00003 -0.00006
Au2 -0.06320 -0.05011 -0.02063
Au3 0.00016 -0.00019 -0.00114
Tl1 0.00124 -0.00001 0.00017
Tl2 -0.00229 0.00030 0.00133

Sn9 moved by -0.00268 0.01476 0.00002; energy -164297.030722
Cl1 0.00012 0.00016 0.00023
Cl2 0.00016 -0.00016 0.00011
Cl3 0.00041 0.00128 -0.00206
Cl4 -0.00171 -0.00199 0.00019
Cl5 -0.00007 -0.00099 0.00225
Cl6 -0.00073 0.00496 0.00024
Cl7 -0.00163 -0.00132 -0.00065
Cl8 -0.00176 -0.00087 0.00239
Cl9 0.00032 -0.00007 0.00046
Cl10 0.00076 -0.00375 0.00154
Cl11 0.00049 -0.00268 0.00061
Cl12 0.00071 -0.00190 -0.00121
Cl13 0.01129 0.01544 -0.01423
Cl14 0.00033 0.00415 0.00181
Cl15 -0.00001 0.00039 -0.00010
Cl16 0.00007 -0.00118 -0.00091
Cl17 0.00051 0.00099 -0.00047
Cl18 0.00061 -0.00201 0.00030
Cl19 0.00048 -0.00016 0.00012
Cl20 0.00075 -0.00016 0.00033
Cl21 0.00003 -0.00049 -0.00044
Cl22 -0.00029 0.00025 0.00007
Cl23 -0.00121 0.00111 -0.00097
Cl24 0.00047 0.00045 -0.00142
Cl25 0.00055 0.00024 0.00154
Cl26 -0.01384 0.10937 0.03029
Cl27 -0.01948 0.01621 -0.02123
K1 0.00016 0.00339 0.00013
K2 0.00082 0.00363 -0.00669
Ag1 -0.00250 -0.00377 0.00004
Ag2 0.00064 -0.00166 -0.00258
Sn1 -0.00112 -0.00042 0.00087
Sn2 0.00277 -0.00378 -0.00128
Sn3 0.00083 0.00221 -0.00275
Sn4 0.00198 0.01278 0.00275
Sn5 0.00001 -0.00271 -0.00315
Sn6 0.00072 0.00292 0.00030
Sn7 -0.00039 0.00062 0.00014
Sn8 0.00128 -0.00031 0.00172
Sn9 -0.01537 -0.18901 -0.00929
Au1 0.00019 -0.00046 -0.00024
Au2 0.03910 0.03522 0.01494
Au3 0.00024 0.00017 0.00232
Tl1 0.00024 0.00028 0.00132
Tl2 -0.00696 0.00364 0.00267

Sn9 moved by 0.00268 -0.01476 -0.00002; energy -164297.030666
Cl1 -0.00058 -0.00010 -0.00069
Cl2 -0.00023 -0.00044 0.00018
Cl3 -0.00099 -0.00143 0.00108
Cl4 0.00199 0.00175 -0.00046
Cl5 -0.00026 0.00063 -0.00213
Cl6 0.00041 -0.00380 -0.00013
Cl7 0.00139 0.00093 0.00073
Cl8 0.00252 0.00094 -0.00210
Cl9 0.00077 0.00050 0.00003
Cl10 -0.00069 0.00346 -0.00136
Cl11 -0.00084 0.00282 -0.00043
Cl12 -0.00040 0.00180 0.00096
Cl13 -0.01127 -0.01497 0.01459
Cl14 -0.00050 -0.00451 -0.00118
Cl15 0.00046 -0.00052 0.00068
Cl16 -0.00090 0.00190 0.00024
Cl17 -0.00020 -0.00105 0.00124
Cl18 -0.00026 0.00214 -0.00108
Cl19 0.00047 0.00008 -0.00024
Cl20 0.00041 0.00032 -0.00046
Cl21 0.00013 0.00041 -0.00015
Cl22 0.00006 0.00047 -0.00041
Cl23 0.00129 -0.00086 0.00109
Cl24 -0.00040 -0.00024 0.00019
Cl25 -0.00083 -0.00228 -0.00228
Cl26 0.01581 -0.11828 -0.03250
Cl27 0.01887 -0.01709 0.02134
K1 -0.00070 -0.00314 0.00004
K2 -0.00084 -0.00329 0.00610
Ag1 0.00264 0.00449 -0.00012
Ag2 -0.00148 0.00145 0.00180
Sn1 0.00183 0.00147 -0.00022
Sn2 -0.00352 0.00453 0.00137
Sn3 -0.00293 -0.00210 0.00176
Sn4 -0.00120 -0.01292 -0.00370
Sn5 -0.00008 0.00227 0.00164
Sn6 -0.00082 -0.00399 0.00247
Sn7 -0.00018 -0.00055 0.00014
Sn8 -0.00171 0.00159 0.00065
Sn9 0.01229 0.19758 0.01122
Au1 0.00048 0.00021 0.00055
Au2 -0.03786 -0.03459 -0.01407
Au3 -0.00007 -0.00104 -0.00328
Tl1 0.00065 -0.00049 -0.00037
Tl2 0.00728 -0.00407 -0.00271

Sn9 moved by -0.00047 -0.00432 0.01436; energy -164297.030794
Cl1 -0.00069 0.00011 -0.00161
Cl2 -0.00014 -0.00056 -0.00082
Cl3 0.00013 0.00026 -0.00181
Cl4 0.00427 0.00351 0.00070
Cl5 -0.00281 0.00043 0.00227
Cl6 -0.00113 0.00103 0.00246
Cl7 0.00011 -0.00058 0.00146
Cl8 0.00193 0.00209 -0.00038
Cl9 0.00086 0.00099 -0.00090
Cl10 0.00141 -0.00027 0.00212
Cl11 -0.00010 0.00081 0.00105
Cl12 -0.00057 -0.00030 0.00029
Cl13 -0.07845 -0.03045 0.08531
Cl14 -0.00195 -0.00509 -0.00226
Cl15 -0.00150 -0.00003 -0.00121
Cl16 -0.00057 0.00108 -0.00072
Cl17 -0.00041 -0.00028 -0.00046
Cl18 0.00024 0.00034 -0.00027
Cl19 0.00079 0.00136 -0.00038
Cl20 0.00042 0.00066 -0.00160
Cl21 -0.00036 -0.00029 -0.00182
Cl22 0.00056 0.00116 -0.00226
Cl23 -0.00040 -0.00209 -0.00170
Cl24 -0.00041 -0.00057 -0.00116
Cl25 -0.00160 -0.00173 -0.00307
Cl26 -0.00138 -0.00208 0.01037
Cl27 0.04546 -0.02097 0.06043
K1 0.00049 -0.00114 -0.00112
K2 0.00206 -0.00690 0.00282
Ag1 0.00797 0.00570 -0.00076
Ag2 -0.00193 0.00023 0.00497
Sn1 0.00149 -0.00014 0.00287
Sn2 -0.00009 0.00100 -0.00583
Sn3 -0.00203 -0.00221 0.00156
Sn4 0.00001 0.00169 -0.00395
Sn5 0.00223 0.00063 0.00515
Sn6 -0.00338 -0.00503 0.00245
Sn7 -0.00045 -0.00104 0.00361
Sn8 0.00037 0.00216 0.00411
Sn9 0.02402 0.05164 -0.16534
Au1 0.00070 -0.00024 0.00134
Au2 0.00342 0.00287 0.00420
Au3 0.00095 0.00143 -0.00136
Tl1 -0.00015 0.00120 0.00230
Tl2 0.00060 -0.00038 -0.00104

Sn9 moved by 0.00047 0.00432 -0.01436; energy -164297.030819
Cl1 0.00022 -0.00004 0.00115
Cl2 0.00007 -0.00003 0.00112
Cl3 -0.00071 -0.00039 0.00081
Cl4 -0.00405 -0.00380 -0.00100
Cl5 0.00252 -0.00078 -0.00221
Cl6 0.00088 0.00009 -0.00234
Cl7 -0.00032 0.00018 -0.00138
Cl8 -0.00120 -0.00202 0.00072
Cl9 0.00022 -0.00056 0.00139
Cl10 -0.00134 -0.00001 -0.00194
Cl11 -0.00023 -0.00070 -0.00085
Cl12 0.00088 0.00021 -0.00052
Cl13 0.07341 0.02928 -0.08070
Cl14 0.00172 0.00467 0.00286
Cl15 0.00193 -0.00011 0.00178
Cl16 -0.00025 -0.00039 0.00003
Cl17 0.00072 0.00018 0.00126
Cl18 0.00012 -0.00023 -0.00055
Cl19 0.00016 -0.00143 0.00028
Cl20 0.00075 -0.00050 0.00145
Cl21 0.00052 0.00019 0.00122
Cl22 -0.00079 -0.00045 0.00190
Cl23 0.00047 0.00236 0.00180
Cl24 0.00048 0.00078 -0.00010
Cl25 0.00132 -0.00030 0.00233
Cl26 0.00156 0.00174 -0.00972
Cl27 -0.04910 0.02127 -0.06288
K1 -0.00102 0.00141 0.00131
K2 -0.00206 0.00718 -0.00347
Ag1 -0.00788 -0.00502 0.00068
Ag2 0.00110 -0.00045 -0.00580
Sn1 -0.00078 0.00118 -0.00222
Sn2 -0.00072 -0.00020 0.00596
Sn3 -0.00007 0.00229 -0.00259
Sn4 0.00069 -0.00199 0.00289
Sn5 -0.00226 -0.00103 -0.00662
Sn6 0.00333 0.00403 0.00034
Sn7 -0.00013 0.00113 -0.00331
Sn8 -0.00080 -0.00089 -0.00173
Sn9 -0.01537 -0.05011 0.16364
Au1 -0.00002 -0.00002 -0.00103
Au2 -0.00388 -0.00298 -0.00401
Au3 -0.00078 -0.00231 0.00036
Tl1 0.00104 -0.00140 -0.00135
Tl2 -0.00033 -0.00003 0.00103

Au1 moved by 0.01500 -0.00002 -0.00002; energy -164297.031311
Cl1 0.00048 0.00214 0.00026
Cl2 -0.00025 -0.00035 0.00035
Cl3 -0.00045 -0.00025 -0.00016
Cl4 -0.00085 -0.00179 -0.00134
Cl5 -0.00001 -0.00009 -0.00118
Cl6 -0.00002 0.00054 -0.00007
Cl7 0.00009 -0.00016 -0.00008
Cl8 0.00050 0.00011 0.00017
Cl9 0.00091 0.00028 0.00055
Cl10 -0.00024 -0.00007 -0.00017
Cl11 -0.00030 -0.00001 0.00007
Cl12 -0.00021 0.00014 -0.00003
Cl13 -0.00039 0.00002 0.00044
Cl14 -0.00030 -0.00079 -0.00338
Cl15 -0.00410 0.00418 -0.00173
Cl16 -0.00124 0.00115 -0.00212
Cl17 0.00125 0.00190 -0.00066
Cl18 -0.00032 0.00066 0.00133
Cl19 0.00051 0.00012 -0.00068
Cl20 -0.00506 0.00326 0.00045
Cl21 -0.00075 -0.00233 -0.00413
Cl22 -0.00291 -0.00511 0.00300
Cl23 0.00016 0.00014 0.00014
Cl24 0.00017 0.00013 -0.00083
Cl25 0.00104 -0.00259 -0.00006
Cl26 0.00005 -0.00049 0.00014
Cl27 -0.00041 -0.00026 0.00001
K1 -0.00068 0.00007 0.00036
K2 0.00030 0.00037 -0.00068
Ag1 0.00001 0.00032 0.00000
Ag2 -0.00030 -0.00066 0.00038
Sn1 0.00215 0.00933 0.00034
Sn2 -0.00105 0.00038 0.00062
Sn3 -0.00144 -0.00050 -0.00112
Sn4 0.00108 -0.00028 -0.00035
Sn5 0.01506 -0.01519 0.02656
Sn6 0.02232 -0.01014 -0.02404
Sn7 0.08003 0.02632 -0.00713
Sn8 -0.00072 0.00111 0.00157
Sn9 0.00060 0.00053 -0.00011
Au1 -0.10651 -0.01061 0.01262
Au2 -0.00010 0.00003 0.00044
Au3 0.00011 -0.00085 -0.00017
Tl1 0.00155 -0.00038 0.00019
Tl2 0.00030 -0.00032 0.00024

Au1 moved by -0.01500 0.00002 0.00002; energy -164297.031321
Cl1 -0.00090 -0.00211 -0.00071
Cl2 0.00018 -0.00017 0.00000
Cl3 -0.00010 0.00013 -0.00088
Cl4 0.00111 0.00154 0.00110
Cl5 -0.00028 -0.00026 0.00124
Cl6 -0.00026 0.00060 0.00018
Cl7 -0.00031 -0.00024 0.00015
Cl8 0.00023 -0.00005 0.00015
Cl9 0.00017 0.00015 -0.00007
Cl10 0.00032 -0.00019 0.00037
Cl11 -0.00003 0.00012 0.00013
Cl12 0.00055 -0.00023 -0.00022
Cl13 0.00001 0.00016 0.00038
Cl14 0.00011 0.00046 0.00403
Cl15 0.00462 -0.00436 0.00230
Cl16 0.00042 -0.00041 0.00151
Cl17 -0.00092 -0.00202 0.00150
Cl18 0.00068 -0.00055 -0.00220
Cl19 0.00043 -0.00018 0.00058
Cl20 0.00644 -0.00316 -0.00062
Cl21 0.00102 0.00237 0.00368
Cl22 0.00277 0.00595 -0.00342
Cl23 -0.00011 0.00012 -0.00004
Cl24 -0.00011 0.00008 -0.00041
Cl25 -0.00136 0.00059 -0.00068
Cl26 0.00027 -0.00038 0.00034
Cl27 0.00007 -0.00039 0.00054
K1 0.00017 0.00019 -0.00019
K2 -0.00030 -0.00002 0.00003
Ag1 0.00008 0.00036 -0.00010
Ag2 -0.00054 0.00048 -0.00121
Sn1 -0.00142 -0.00854 0.00032
Sn2 0.00028 0.00041 -0.00048
Sn3 -0.00064 0.00059 0.00012
Sn4 -0.00041 0.00002 -0.00068
Sn5 -0.01588 0.01540 -0.02936
Sn6 -0.02320 0.00963 0.02827
Sn7 -0.07531 -0.02452 0.00671
Sn8 0.00034 0.00014 0.00080
Sn9 -0.00062 0.00060 -0.00088
Au1 0.10301 0.00749 -0.01189
Au2 0.00008 0.00021 -0.00003
Au3 0.00005 -0.00002 -0.00084
Tl1 -0.00069 0.00014 0.00075
Tl2 0.00002 -0.00012 -0.00028

Au1 moved by -0.00268 0.01476 0.00002; energy -164297.031599
Cl1 -0.00607 0.00145 -0.00238
Cl2 0.00103 -0.00844 -0.00397
Cl3 -0.00375 -0.00549 0.00554
Cl4 0.00356 0.00209 -0.00137
Cl5 -0.00088 0.00052 -0.00117
Cl6 -0.00020 0.00088 0.00016
Cl7 -0.00019 -0.00029 -0.00010
Cl8 0.00048 0.00018 -0.00007
Cl9 0.00041 0.00032 -0.00016
Cl10 0.00008 -0.00030 0.00009
Cl11 -0.00024 -0.00005 0.00020
Cl12 0.00035 -0.00027 -0.00027
Cl13 -0.00013 0.00016 0.00049
Cl14 0.00043 0.00025 0.00399
Cl15 0.00394 -0.00376 0.00184
Cl16 0.00142 -0.00188 0.00187
Cl17 -0.00163 0.00019 -0.00116
Cl18 0.00063 -0.00135 -0.00474
Cl19 0.00006 0.00101 0.00142
Cl20 -0.00233 0.00080 0.00041
Cl21 0.00119 -0.00039 -0.00052
Cl22 0.00056 -0.00004 -0.00018
Cl23 0.00046 0.00013 0.00027
Cl24 -0.00006 -0.00015 -0.00025
Cl25 0.00156 0.00038 0.00049
Cl26 0.00014 -0.00020 0.00049
Cl27 0.00027 -0.00010 0.00034
K1 -0.00009 0.00025 -0.00009
K2 -0.00006 -0.00028 -0.00007
Ag1 -0.00014 0.00017 -0.00056
Ag2 -0.00015 -0.00110 -0.00093
Sn1 0.01482 0.05153 0.00015
Sn2 -0.00015 0.00006 0.00018
Sn3 -0.00160 -0.00023 0.00089
Sn4 0.00013 0.00033 -0.00002
Sn5 -0.01372 0.01244 -0.02412
Sn6 -0.01836 0.00866 0.02261
Sn7 0.00776 0.00515 -0.00121
Sn8 -0.00118 0.00056 0.00044
Sn9 -0.00028 0.00021 -0.00079
Au1 0.01102 -0.06548 0.00240
Au2 -0.00001 0.00017 0.00007
Au3 0.00012 -0.00050 -0.00025
Tl1 0.00088 0.00146 0.00099
Tl2 -0.00009 0.00097 -0.00096

Au1 moved by 0.00268 -0.01476 -0.00002; energy -164297.031590
Cl1 0.00552 -0.00137 0.00188
Cl2 -0.00110 0.00780 0.00427
Cl3 0.00315 0.00528 -0.00650
Cl4 -0.00321 -0.00230 0.00103
Cl5 0.00057 -0.00086 0.00120
Cl6 -0.00008 0.00026 -0.00005
Cl7 -0.00003 -0.00011 0.00017
Cl8 0.00025 -0.00012 0.00039
Cl9 0.00068 0.00012 0.00064
Cl10 0.00000 0.00003 0.00010
Cl11 -0.00010 0.00015 0.00000
Cl12 -0.00002 0.00018 0.00002
Cl13 -0.00025 0.00002 0.00034
Cl14 -0.00060 -0.00061 -0.00332
Cl15 -0.00349 0.00362 -0.00128
Cl16 -0.00233 0.00265 -0.00251
Cl17 0.00198 -0.00017 0.00187
Cl18 -0.00029 0.00147 0.00395
Cl19 0.00091 -0.00103 -0.00154
Cl20 0.00342 -0.00061 -0.00053
Cl21 -0.00102 0.00029 -0.00007
Cl22 -0.00078 0.00075 -0.00018
Cl23 -0.00039 0.00012 -0.00017
Cl24 0.00012 0.00037 -0.00099
Cl25 -0.00171 -0.00253 -0.00118
Cl26 0.00018 -0.00066 -0.00001
Cl27 -0.00060 -0.00053 0.00019
K1 -0.00045 0.00001 0.00027
K2 0.00007 0.00063 -0.00059
Ag1 0.00022 0.00051 0.00045
Ag2 -0.00066 0.00087 0.00011
Sn1 -0.01505 -0.05417 0.00044
Sn2 -0.00062 0.00074 -0.00003
Sn3 -0.00050 0.00030 -0.00188
Sn4 0.00058 -0.00058 -0.00100
Sn5 0.01304 -0.01267 0.02181
Sn6 0.01788 -0.00960 -0.01915
Sn7 -0.00831 -0.00507 0.00148
Sn8 0.00074 0.00075 0.00195
Sn9 0.00027 0.00092 -0.00020
Au1 -0.00842 0.06855 -0.00186
Au2 -0.00001 0.00007 0.00035
Au3 0.00005 -0.00040 -0.00074
Tl1 0.00003 -0.00166 -0.00004
Tl2 0.00040 -0.00140 0.00090

Au1 moved by -0.00047 -0.00432 0.01436; energy -164297.031557
Cl1 0.00332 0.00042 0.00077
Cl2 -0.00029 0.00224 0.00135
Cl3 0.00044 0.00052 -0.00188
Cl4 0.00255 0.00332 0.00026
Cl5 0.00017 -0.00101 0.00313
Cl6 -0.00011 0.00033 -0.00008
Cl7 -0.00005 -0.00002 0.00006
Cl8 0.00012 -0.00003 0.00017
Cl9 0.00052 0.00019 0.00030
Cl10 0.00010 -0.00003 -0.00014
Cl11 -0.00005 -0.00006 -0.00009
Cl12 0.00017 0.00024 -0.00030
Cl13 -0.00017 0.00011 0.00005
Cl14 -0.00062 -0.00167 -0.00642
Cl15 -0.00593 0.00611 -0.00280
Cl16 0.00453 -0.00449 0.00099
Cl17 0.00332 0.00018 0.00172
Cl18 0.00085 -0.00191 -0.00710
Cl19 -0.00030 0.00069 0.00103
Cl20 0.00262 -0.00084 -0.00035
Cl21 0.00250 0.00207 0.00145
Cl22 -0.00129 0.00008 -0.00034
Cl23 -0.00011 0.00038 0.00011
Cl24 -0.00023 -0.00012 -0.00043
Cl25 -0.00051 -0.00153 -0.00060
Cl26 0.00019 -0.00059 -0.00006
Cl27 -0.00025 -0.00023 -0.00018
K1 0.00031 0.00005 -0.00029
K2 0.00029 0.00074 -0.00034
Ag1 0.00007 0.00046 0.00015
Ag2 -0.00100 0.00003 -0.00085
Sn1 -0.00415 -0.01326 0.00085
Sn2 -0.00034 -0.00028 0.00070
Sn3 -0.00073 0.00013 -0.00049
Sn4 -0.00019 -0.00058 0.00015
Sn5 0.02090 -0.02044 0.03793
Sn6 -0.02980 0.01220 0.03355
Sn7 -0.01721 -0.00640 0.00420
Sn8 0.00033 0.00044 0.00105
Sn9 0.00024 0.00033 0.00065
Au1 0.01941 0.02365 -0.06821
Au2 0.00004 -0.00012 0.00070
Au3 0.00013 -0.00059 -0.00049
Tl1 0.00040 -0.00116 -0.00068
Tl2 -0.00019 0.00043 0.00077

Au1 moved by 0.00047 0.00432 -0.01436; energy -164297.031547
Cl1 -0.00373 -0.00031 -0.00121
Cl2 0.00023 -0.00285 -0.00106
Cl3 -0.00103 -0.00069 0.00090
Cl4 -0.00237 -0.00359 -0.00051
Cl5 -0.00040 0.00059 -0.00297
Cl6 -0.00017 0.00079 0.00019
Cl7 -0.00017 -0.00037 0.00001
Cl8 0.00061 0.00010 0.00014
Cl9 0.00058 0.00024 0.00020
Cl10 -0.00003 -0.00023 0.00033
Cl11 -0.00029 0.00017 0.00028
Cl12 0.00015 -0.00033 0.00006
Cl13 -0.00022 0.00006 0.00078
Cl14 0.00039 0.00133 0.00698
Cl15 0.00640 -0.00625 0.00338
Cl16 -0.00534 0.00518 -0.00169
Cl17 -0.00298 -0.00004 -0.00108
Cl18 -0.00052 0.00204 0.00633
Cl19 0.00124 -0.00070 -0.00110
Cl20 -0.00146 0.00101 0.00021
Cl21 -0.00237 -0.00217 -0.00206
Cl22 0.00106 0.00062 0.00001
Cl23 0.00017 -0.00013 -0.00001
Cl24 0.00030 0.00034 -0.00081
Cl25 0.00026 -0.00050 -0.00013
Cl26 0.00013 -0.00029 0.00053
Cl27 -0.00010 -0.00041 0.00071
K1 -0.00085 0.00021 0.00048
K2 -0.00028 -0.00039 -0.00032
Ag1 0.00002 0.00022 -0.00024
Ag2 0.00018 -0.00024 0.00005
Sn1 0.00479 0.01404 -0.00032
Sn2 -0.00044 0.00107 -0.00054
Sn3 -0.00137 -0.00009 -0.00053
Sn4 0.00092 0.00032 -0.00118
Sn5 -0.02294 0.02105 -0.04154
Sn6 0.02837 -0.01236 -0.02920
Sn7 0.01690 0.00647 -0.00381
Sn8 -0.00075 0.00085 0.00132
Sn9 -0.00024 0.00080 -0.00164
Au1 -0.01564 -0.02566 0.06904
Au2 -0.00006 0.00036 -0.00029
Au3 0.00004 -0.00033 -0.00049
Tl1 0.00051 0.00095 0.00162
Tl2 0.00051 -0.00087 -0.00080

Au2 moved by 0.01500 -0.00002 -0.00002; energy -164297.030944
Cl1 -0.00012 0.00001 -0.00015
Cl2 -0.00032 -0.00019 0.00057
Cl3 -0.00023 -0.00002 -0.00029
Cl4 0.00041 0.00019 -0.00012
Cl5 -0.00325 -0.00100 0.00603
Cl6 -0.00297 0.00606 0.00081
Cl7 -0.00440 -0.00325 -0.00174
Cl8 0.00036 -0.00001 0.00004
Cl9 0.00094 0.00021 0.00034
Cl10 0.00060 -0.00263 0.00070
Cl11 -0.00018 0.00007 0.00021
Cl12 -0.00083 -0.00110 -0.00011
Cl13 -0.00207 0.00039 0.00282
Cl14 0.00006 -0.00174 0.00259
Cl15 0.00033 0.00005 -0.00009
Cl16 -0.00031 0.00026 -0.00026
Cl17 0.00157 -0.00167 0.00314
Cl18 0.00101 0.00150 -0.00202
Cl19 0.00054 0.00079 0.00014
Cl20 0.00050 0.00015 -0.00004
Cl21 0.00007 0.00000 -0.00014
Cl22 -0.00010 0.00042 -0.00014
Cl23 -0.00011 0.00004 -0.00007
Cl24 -0.00007 0.00024 -0.00036
Cl25 -0.00028 -0.00086 -0.00028
Cl26 -0.00002 -0.00580 -0.00087
Cl27 -0.00369 0.00071 -0.00269
K1 -0.00009 0.00082 -0.00015
K2 0.00006 0.00052 -0.00065
Ag1 0.00109 0.00025 -0.00057
Ag2 -0.00048 -0.00013 -0.00024
Sn1 0.00022 0.00032 -0.00017
Sn2 0.07071 -0.01620 -0.01963
Sn3 -0.00241 0.00031 0.00062
Sn4 0.01405 -0.02246 -0.00527
Sn5 0.00011 -0.00047 -0.00100
Sn6 -0.00081 -0.00011 0.00085
Sn7 -0.00024 -0.00016 -0.00011
Sn8 0.00005 0.00064 0.00096
Sn9 0.06295 0.04982 0.02002
Au1 0.00024 -0.00014 0.00020
Au2 -0.15468 -0.03660 -0.02453
Au3 0.02186 0.03103 0.02111
Tl1 0.00046 -0.00009 0.00055
Tl2 -0.00056 -0.00021 -0.00003

Au2 moved by -0.01500 0.00002 0.00002; energy -164297.030953
Cl1 -0.00034 0.00005 -0.00031
Cl2 0.00027 -0.00040 -0.00028
Cl3 -0.00035 -0.00012 -0.00071
Cl4 -0.00014 -0.00044 -0.00014
Cl5 0.00300 0.00065 -0.00603
Cl6 0.00274 -0.00501 -0.00073
Cl7 0.00433 0.00292 0.00183
Cl8 0.00035 0.00005 0.00031
Cl9 0.00010 0.00021 0.00011
Cl10 -0.00053 0.00239 -0.00054
Cl11 -0.00016 -0.00002 -0.00001
Cl12 0.00117 0.00102 -0.00013
Cl13 0.00156 -0.00033 -0.00190
Cl14 -0.00028 0.00140 -0.00196
Cl15 0.00012 -0.00016 0.00064
Cl16 -0.00051 0.00045 -0.00042
Cl17 -0.00129 0.00163 -0.00237
Cl18 -0.00069 -0.00134 0.00122
Cl19 0.00041 -0.00091 -0.00026
Cl20 0.00066 0.00001 -0.00010
Cl21 0.00009 -0.00009 -0.00046
Cl22 -0.00014 0.00030 -0.00021
Cl23 0.00018 0.00021 0.00016
Cl24 0.00014 -0.00003 -0.00089
Cl25 -0.00001 -0.00118 -0.00047
Cl26 0.00037 0.00489 0.00132
Cl27 0.00326 -0.00139 0.00312
K1 -0.00045 -0.00059 0.00034
K2 -0.00006 -0.00015 -0.00001
Ag1 -0.00100 0.00046 0.00049
Ag2 -0.00035 -0.00009 -0.00056
Sn1 0.00049 0.00073 0.00085
Sn2 -0.06694 0.01596 0.01850
Sn3 0.00033 -0.00019 -0.00167
Sn4 -0.01368 0.02342 0.00452
Sn5 -0.00016 0.00000 -0.00051
Sn6 0.00073 -0.00096 0.00194
Sn7 -0.00034 0.00023 0.00040
Sn8 -0.00048 0.00063 0.00144
Sn9 -0.06573 -0.05158 -0.02228
Au1 0.00043 -0.00011 0.00011
Au2 0.15295 0.03861 0.02643
Au3 -0.02136 -0.03079 -0.02117
Tl1 0.00043 -0.00012 0.00040
Tl2 0.00089 -0.00021 -0.00001

Au2 moved by -0.00268 0.01476 0.00002; energy -164297.031139
Cl1 -0.00027 -0.00003 -0.00018
Cl2 -0.00029 -0.00042 0.00022
Cl3 -0.00043 -0.00032 -0.00018
Cl4 0.00013 -0.00027 0.00078
Cl5 0.00054 -0.00016 -0.00139
Cl6 -0.00090 0.00040 0.00020
Cl7 0.00101 -0.00010 0.00027
Cl8 0.00004 -0.00012 0.00033
Cl9 0.00120 0.00043 0.00038
Cl10 -0.00159 0.00329 -0.00145
Cl11 0.00012 -0.00487 0.00011
Cl12 0.00352 0.00056 -0.00096
Cl13 0.00061 0.00014 0.00084
Cl14 -0.00133 0.00296 -0.00281
Cl15 -0.00014 0.00036 0.00066
Cl16 -0.00050 0.00045 -0.00015
Cl17 0.00092 -0.00157 0.00219
Cl18 0.00073 0.00168 -0.00196
Cl19 0.00061 -0.00011 -0.00032
Cl20 0.00062 0.00007 -0.00006
Cl21 0.00009 -0.00001 -0.00032
Cl22 -0.00006 0.00038 -0.00015
Cl23 0.00011 0.00006 0.00010
Cl24 -0.00012 0.00000 -0.00035
Cl25 -0.00023 -0.00119 -0.00058
Cl26 0.00168 0.00044 0.00077
Cl27 -0.00343 -0.00085 -0.00260
K1 -0.00011 -0.00016 0.00003
K2 -0.00004 0.00057 -0.00001
Ag1 0.00044 0.00075 -0.00021
Ag2 -0.00072 -0.00018 -0.00039
Sn1 0.00062 0.00076 0.00023
Sn2 -0.02267 0.00444 0.00627
Sn3 -0.00010 0.00039 0.00174
Sn4 -0.04021 0.05606 0.00827
Sn5 0.00002 -0.00033 -0.00297
Sn6 0.00063 -0.00037 0.00041
Sn7 -0.00033 0.00004 0.00022
Sn8 -0.00022 0.00078 0.00091
Sn9 0.03860 0.03532 0.01339
Au1 0.00026 -0.00010 -0.00009
Au2 -0.00887 -0.13298 -0.04411
Au3 0.02935 0.03441 0.02311
Tl1 0.00044 -0.00027 0.00058
Tl2 0.00026 -0.00034 -0.00074

Au2 moved by 0.00268 -0.01476 -0.00002; energy -164297.031161
Cl1 -0.00018 0.00010 -0.00028
Cl2 0.00022 -0.00017 0.00008
Cl3 -0.00014 0.00018 -0.00081
Cl4 0.00015 0.00003 -0.00105
Cl5 -0.00084 -0.00020 0.00148
Cl6 0.00063 0.00076 -0.00010
Cl7 -0.00124 -0.00030 -0.00020
Cl8 0.00071 0.00020 -0.00004
Cl9 -0.00007 0.00000 0.00015
Cl10 0.00155 -0.00353 0.00154
Cl11 -0.00047 0.00502 0.00008
Cl12 -0.00324 -0.00067 0.00073
Cl13 -0.00108 0.00000 0.00005
Cl14 0.00118 -0.00340 0.00348
Cl15 0.00060 -0.00050 -0.00009
Cl16 -0.00032 0.00025 -0.00052
Cl17 -0.00065 0.00149 -0.00144
Cl18 -0.00035 -0.00156 0.00115
Cl19 0.00033 0.00007 0.00022
Cl20 0.00054 0.00009 -0.00008
Cl21 0.00007 -0.00008 -0.00029
Cl22 -0.00017 0.00034 -0.00020
Cl23 -0.00005 0.00019 0.00000
Cl24 0.00018 0.00021 -0.00089
Cl25 -0.00005 -0.00084 -0.00015
Cl26 -0.00138 -0.00142 -0.00033
Cl27 0.00306 0.00021 0.00311
K1 -0.00041 0.00042 0.00016
K2 0.00003 -0.00023 -0.00065
Ag1 -0.00034 -0.00007 0.00011
Ag2 -0.00010 -0.00003 -0.00042
Sn1 0.00008 0.00028 0.00042
Sn2 0.02255 -0.00350 -0.00632
Sn3 -0.00195 -0.00034 -0.00276
Sn4 0.03875 -0.05213 -0.00820
Sn5 -0.00007 -0.00007 0.00155
Sn6 -0.00073 -0.00070 0.00235
Sn7 -0.00024 0.00003 0.00007
Sn8 -0.00020 0.00050 0.00145
Sn9 -0.04010 -0.03479 -0.01493
Au1 0.00041 -0.00017 0.00040
Au2 0.01077 0.12830 0.04273
Au3 -0.02793 -0.03397 -0.02265
Tl1 0.00045 0.00007 0.00036
Tl2 0.00005 -0.00009 0.00073

Au2 moved by -0.00047 -0.00432 0.01436; energy -164297.031847
Cl1 -0.00016 0.00008 -0.00042
Cl2 -0.00002 -0.00020 0.00022
Cl3 -0.00021 0.00002 -0.00073
Cl4 0.00034 -0.00042 0.00015
Cl5 -0.00119 -0.00004 -0.00044
Cl6 0.00177 -0.00355 -0.00131
Cl7 0.00315 0.00189 0.00008
Cl8 0.00027 -0.00002 0.00061
Cl9 0.00001 0.00033 0.00007
Cl10 0.00370 -0.00355 0.00355
Cl11 -0.00025 0.00124 -0.00025
Cl12 -0.00117 0.00089 0.00036
Cl13 -0.00428 -0.00231 0.00197
Cl14 0.00061 -0.00148 0.00029
Cl15 -0.00008 -0.00082 0.00014
Cl16 -0.00045 0.00037 -0.00063
Cl17 0.00157 -0.00134 0.00307
Cl18 -0.00043 -0.00176 0.00063
Cl19 0.00053 -0.00047 -0.00005
Cl20 0.00050 0.00013 -0.00003
Cl21 0.00012 -0.00006 -0.00022
Cl22 -0.00011 0.00031 -0.00004
Cl23 0.00011 0.00016 -0.00002
Cl24 0.00017 0.00010 -0.00104
Cl25 -0.00016 -0.00081 -0.00023
Cl26 0.00044 -0.00135 -0.00101
Cl27 0.00273 0.00045 0.00195
K1 -0.00073 0.00005 0.00055
K2 -0.00076 -0.00003 -0.00059
Ag1 -0.00046 0.00009 0.00055
Ag2 -0.00023 -0.00001 -0.00034
Sn1 0.00035 0.00031 0.00042
Sn2 -0.01458 0.00461 0.00708
Sn3 0.00031 0.00128 -0.00138
Sn4 0.00438 -0.00610 -0.00049
Sn5 0.00167 0.00035 0.00355
Sn6 -0.00069 -0.00088 0.00301
Sn7 -0.00014 0.00017 -0.00026
Sn8 -0.00027 0.00048 0.00137
Sn9 0.00385 0.00409 0.00385
Au1 0.00059 -0.00024 0.00070
Au2 -0.00919 -0.00530 -0.03749
Au3 0.00761 0.01303 0.01196
Tl1 0.00020 0.00025 0.00060
Tl2 0.00060 0.00005 0.00024

Au2 moved by 0.00047 0.00432 -0.01436; energy -164297.031844
Cl1 -0.00031 -0.00002 -0.00004
Cl2 -0.00004 -0.00040 0.00008
Cl3 -0.00037 -0.00015 -0.00028
Cl4 -0.00008 0.00017 -0.00041
Cl5 0.00100 -0.00029 0.00032
Cl6 -0.00202 0.00458 0.00142
Cl7 -0.00326 -0.00222 0.00005
Cl8 0.00047 0.00009 -0.00030
Cl9 0.00107 0.00010 0.00042
Cl10 -0.00367 0.00330 -0.00342
Cl11 -0.00008 -0.00103 0.00045
Cl12 0.00147 -0.00100 -0.00060
Cl13 0.00381 0.00244 -0.00107
Cl14 -0.00076 0.00113 0.00033
Cl15 0.00051 0.00068 0.00044
Cl16 -0.00037 0.00033 -0.00005
Cl17 -0.00125 0.00125 -0.00227
Cl18 0.00076 0.00190 -0.00143
Cl19 0.00042 0.00040 -0.00005
Cl20 0.00067 0.00003 -0.00011
Cl21 0.00004 -0.00003 -0.00039
Cl22 -0.00012 0.00041 -0.00031
Cl23 -0.00004 0.00009 0.00011
Cl24 -0.00011 0.00011 -0.00021
Cl25 -0.00012 -0.00123 -0.00052
Cl26 -0.00010 0.00038 0.00147
Cl27 -0.00317 -0.00109 -0.00151
K1 0.00020 0.00019 -0.00036
K2 0.00075 0.00037 -0.00009
Ag1 0.00054 0.00062 -0.00063
Ag2 -0.00060 -0.00022 -0.00047
Sn1 0.00037 0.00073 0.00025
Sn2 0.01361 -0.00377 -0.00681
Sn3 -0.00239 -0.00118 0.00030
Sn4 -0.00338 0.00557 -0.00048
Sn5 -0.00167 -0.00080 -0.00494
Sn6 0.00065 -0.00017 -0.00026
Sn7 -0.00044 -0.00009 0.00056
Sn8 -0.00016 0.00080 0.00101
Sn9 -0.00342 -0.00257 -0.00460
Au1 0.00009 -0.00003 -0.00039
Au2 0.00848 0.00519 0.03750
Au3 -0.00735 -0.01367 -0.01282
Tl1 0.00068 -0.00044 0.00035
Tl2 -0.00029 -0.00046 -0.00025

Au3 moved by 0.01500 -0.00002 -0.00002; energy -164297.031327
Cl1 -0.00009 0.00017 -0.00014
Cl2 0.00044 0.00081 -0.00061
Cl3 -0.00016 0.00018 -0.00061
Cl4 0.00023 -0.00024 -0.00023
Cl5 -0.00063 -0.00029 0.00125
Cl6 -0.00056 0.00151 0.00057
Cl7 0.00250 -0.00154 -0.00026
Cl8 0.00125 0.00184 0.00043
Cl9 0.00014 0.00141 0.00079
Cl10 -0.00368 0.00229 -0.00387
Cl11 0.00316 -0.00541 0.00215
Cl12 -0.00224 0.00108 0.00269
Cl13 -0.00062 0.00007 0.00075
Cl14 0.00016 -0.00021 0.00046
Cl15 0.00115 -0.00026 -0.00028
Cl16 -0.00022 0.00023 -0.00041
Cl17 0.00762 -0.01299 0.01104
Cl18 0.00036 -0.00023 -0.00216
Cl19 0.00042 -0.00418 -0.00140
Cl20 0.00048 0.00010 -0.00013
Cl21 -0.00019 -0.00031 -0.00081
Cl22 -0.00019 0.00039 -0.00033
Cl23 -0.00012 0.00012 0.00004
Cl24 0.00006 0.00031 -0.00072
Cl25 -0.00015 -0.00092 -0.00029
Cl26 0.00030 -0.00023 0.00019
Cl27 -0.00020 -0.00030 0.00024
K1 0.00014 0.00050 0.00015
K2 -0.00021 -0.00015 -0.00042
Ag1 0.00025 0.00017 -0.00022
Ag2 -0.00035 -0.00012 -0.00038
Sn1 0.00019 -0.00024 0.00015
Sn2 -0.00361 0.00061 -0.00088
Sn3 0.02258 0.03711 0.00646
Sn4 0.05553 -0.02031 0.01560
Sn5 -0.00264 -0.00177 -0.00023
Sn6 -0.00039 0.00010 0.00208
Sn7 0.00006 0.00038 0.00082
Sn8 -0.00011 0.00076 0.00128
Sn9 -0.00005 0.00070 0.00045
Au1 0.00037 -0.00009 0.00021
Au2 0.02145 0.03247 0.01810
Au3 -0.10275 -0.03251 -0.05157
Tl1 0.00047 -0.00007 0.00023
Tl2 -0.00012 -0.00095 -0.00016

Au3 moved by -0.01500 0.00002 0.00002; energy -164297.031305
Cl1 -0.00036 -0.00011 -0.00031
Cl2 -0.00048 -0.00146 0.00085
Cl3 -0.00041 -0.00032 -0.00038
Cl4 0.00005 -0.00001 -0.00005
Cl5 0.00033 -0.00007 -0.00115
Cl6 0.00027 -0.00034 -0.00046
Cl7 -0.00260 0.00114 0.00033
Cl8 -0.00041 -0.00168 -0.00021
Cl9 0.00102 -0.00095 -0.00021
Cl10 0.00375 -0.00255 0.00407
Cl11 -0.00340 0.00559 -0.00195
Cl12 0.00245 -0.00115 -0.00292
Cl13 0.00021 0.00010 0.00009
Cl14 -0.00033 -0.00013 0.00019
Cl15 -0.00071 0.00014 0.00087
Cl16 -0.00060 0.00047 -0.00026
Cl17 -0.00745 0.01274 -0.01014
Cl18 -0.00001 0.00036 0.00142
Cl19 0.00052 0.00417 0.00132
Cl20 0.00068 0.00007 0.00000
Cl21 0.00035 0.00022 0.00021
Cl22 -0.00004 0.00033 -0.00002
Cl23 0.00018 0.00013 0.00006
Cl24 0.00000 -0.00009 -0.00051
Cl25 -0.00013 -0.00112 -0.00044
Cl26 0.00003 -0.00067 0.00028
Cl27 -0.00015 -0.00033 0.00028
K1 -0.00067 -0.00023 0.00003
K2 0.00020 0.00048 -0.00024
Ag1 -0.00016 0.00051 0.00012
Ag2 -0.00047 -0.00010 -0.00043
Sn1 0.00049 0.00132 0.00051
Sn2 0.00279 0.00010 0.00094
Sn3 -0.02429 -0.03562 -0.00715
Sn4 -0.05900 0.02097 -0.01837
Sn5 0.00258 0.00129 -0.00130
Sn6 0.00028 -0.00117 0.00068
Sn7 -0.00063 -0.00031 -0.00053
Sn8 -0.00029 0.00052 0.00108
Sn9 0.00008 0.00042 -0.00143
Au1 0.00030 -0.00017 0.00010
Au2 -0.02178 -0.03336 -0.01866
Au3 0.10698 0.03050 0.05285
Tl1 0.00041 -0.00014 0.00071
Tl2 0.00044 0.00052 0.00012

Au3 moved by -0.00268 0.01476 0.00002; energy -164297.031197
Cl1 -0.00071 -0.00025 -0.00042
Cl2 0.00020 -0.00072 0.00095
Cl3 -0.00043 -0.00041 -0.00023
Cl4 -0.00013 -0.00039 0.00004
Cl5 -0.00014 -0.00060 0.00041
Cl6 -0.00032 0.00101 -0.00040
Cl7 -0.00269 0.00071 0.00000
Cl8 -0.00286 -0.00208 0.00451
Cl9 -0.00528 0.00021 -0.00506
Cl10 0.00081 -0.00056 0.00135
Cl11 -0.00604 0.00793 -0.00158
Cl12 0.00029 -0.00013 -0.00085
Cl13 -0.00071 -0.00036 0.00070
Cl14 -0.00069 -0.00069 -0.00062
Cl15 -0.00109 0.00085 -0.00029
Cl16 -0.00051 0.00046 -0.00013
Cl17 -0.01505 0.00711 -0.01103
Cl18 0.00026 0.00039 0.00073
Cl19 0.00212 -0.00691 -0.00276
Cl20 0.00102 -0.00034 -0.00019
Cl21 0.00022 0.00015 0.00012
Cl22 0.00053 0.00020 0.00044
Cl23 0.00027 0.00037 0.00007
Cl24 0.00007 0.00003 -0.00045
Cl25 0.00007 -0.00086 -0.00035
Cl26 0.00013 -0.00034 0.00006
Cl27 0.00030 -0.00030 0.00045
K1 -0.00023 -0.00044 -0.00036
K2 0.00104 0.00081 -0.00025
Ag1 -0.00011 0.00049 -0.00010
Ag2 -0.00031 0.00003 -0.00037
Sn1 0.00001 0.00159 0.00111
Sn2 -0.00343 0.00310 0.00546
Sn3 0.04177 0.06951 0.02003
Sn4 -0.02734 0.00421 -0.01006
Sn5 0.00712 0.00803 -0.00338
Sn6 0.00034 -0.00082 0.00021
Sn7 -0.00113 0.00114 -0.00045
Sn8 -0.00080 -0.00067 0.00153
Sn9 -0.00025 0.00112 0.00144
Au1 -0.00008 -0.00026 -0.00004
Au2 0.02597 0.03332 0.02284
Au3 -0.01299 -0.12462 -0.02346
Tl1 0.00064 -0.00087 0.00033
Tl2 0.00015 -0.00013 0.00002

Au3 moved by 0.00268 -0.01476 -0.00002; energy -164297.031216
Cl1 0.00025 0.00031 -0.00004
Cl2 -0.00028 0.00009 -0.00062
Cl3 -0.00015 0.00025 -0.00074
Cl4 0.00040 0.00014 -0.00033
Cl5 -0.00017 0.00024 -0.00032
Cl6 0.00001 0.00017 0.00052
Cl7 0.00258 -0.00113 0.00003
Cl8 0.00376 0.00222 -0.00432
Cl9 0.00645 0.00020 0.00562
Cl10 -0.00071 0.00027 -0.00110
Cl11 0.00562 -0.00768 0.00176
Cl12 0.00004 0.00003 0.00058
Cl13 0.00034 0.00053 0.00011
Cl14 0.00052 0.00031 0.00127
Cl15 0.00152 -0.00097 0.00087
Cl16 -0.00031 0.00025 -0.00054
Cl17 0.01589 -0.00789 0.01279
Cl18 0.00009 -0.00024 -0.00149
Cl19 -0.00117 0.00707 0.00275
Cl20 0.00014 0.00051 0.00006
Cl21 -0.00006 -0.00023 -0.00070
Cl22 -0.00076 0.00052 -0.00079
Cl23 -0.00020 -0.00011 0.00003
Cl24 -0.00001 0.00019 -0.00078
Cl25 -0.00034 -0.00117 -0.00037
Cl26 0.00021 -0.00047 0.00042
Cl27 -0.00063 -0.00035 0.00010
K1 -0.00031 0.00070 0.00055
K2 -0.00107 -0.00047 -0.00040
Ag1 0.00019 0.00019 0.00000
Ag2 -0.00051 -0.00024 -0.00045
Sn1 0.00070 -0.00052 -0.00048
Sn2 0.00279 -0.00226 -0.00536
Sn3 -0.04157 -0.06647 -0.01998
Sn4 0.02717 -0.00458 0.00870
Sn5 -0.00716 -0.00854 0.00191
Sn6 -0.00043 -0.00024 0.00254
Sn7 0.00054 -0.00108 0.00072
Sn8 0.00039 0.00194 0.00081
Sn9 0.00019 0.00004 -0.00239
Au1 0.00075 0.00000 0.00035
Au2 -0.02738 -0.03435 -0.02395
Au3 0.01223 0.12248 0.02216
Tl1 0.00025 0.00066 0.00061
Tl2 0.00017 -0.00030 -0.00008

Au3 moved by -0.00047 -0.00432 0.01436; energy -164297.031766
Cl1 0.00028 0.00026 -0.00007
Cl2 -0.00233 -0.00026 0.00360
Cl3 -0.00012 0.00037 -0.00111
Cl4 0.00048 0.00027 -0.00068
Cl5 0.00061 0.00011 -0.00183
Cl6 0.00061 -0.00066 -0.00022
Cl7 -0.00008 -0.00049 0.00017
Cl8 -0.00098 -0.00147 -0.00004
Cl9 0.00482 0.00065 0.00344
Cl10 -0.00036 -0.00015 -0.00062
Cl11 0.00128 -0.00053 -0.00136
Cl12 -0.00198 0.00029 0.00068
Cl13 -0.00063 -0.00046 0.00133
Cl14 0.00056 0.00097 0.00191
Cl15 0.00186 -0.00040 0.00090
Cl16 -0.00027 0.00022 -0.00075
Cl17 0.01397 -0.00736 0.01083
Cl18 -0.00087 -0.00123 0.00235
Cl19 -0.00032 0.00457 0.00160
Cl20 0.00009 0.00051 -0.00003
Cl21 -0.00014 -0.00027 -0.00093
Cl22 -0.00098 0.00050 -0.00090
Cl23 -0.00038 -0.00029 -0.00024
Cl24 0.00021 0.00007 -0.00127
Cl25 -0.00037 -0.00147 -0.00079
Cl26 0.00041 -0.00117 0.00021
Cl27 -0.00121 -0.00028 -0.00100
K1 -0.00033 -0.00022 0.00056
K2 -0.00026 -0.00042 -0.00046
Ag1 0.00003 0.00066 0.00037
Ag2 -0.00047 -0.00011 -0.00015
Sn1 -0.00005 0.00072 0.00113
Sn2 -0.00339 0.00301 0.00016
Sn3 -0.00573 -0.00410 -0.00408
Sn4 0.02855 -0.00632 0.01068
Sn5 -0.00805 -0.01061 0.00204
Sn6 -0.00059 -0.00098 0.00371
Sn7 0.00080 -0.00109 0.00110
Sn8 0.00051 0.00196 0.00190
Sn9 0.00071 0.00324 -0.00109
Au1 0.00077 0.00020 0.00030
Au2 0.01061 0.01326 0.01258
Au3 -0.03734 0.00794 -0.04532
Tl1 -0.00001 0.00074 0.00058
Tl2 0.00011 -0.00016 0.00076

Au3 moved by 0.00047 0.00432 -0.01436; energy -164297.031782
Cl1 -0.00074 -0.00020 -0.00039
Cl2 0.00226 -0.00035 -0.00330
Cl3 -0.00045 -0.00052 0.00012
Cl4 -0.00020 -0.00052 0.00040
Cl5 -0.00091 -0.00047 0.00192
Cl6 -0.00090 0.00181 0.00033
Cl7 -0.00013 0.00011 -0.00010
Cl8 0.00184 0.00159 0.00026
Cl9 -0.00374 -0.00023 -0.00294
Cl10 0.00040 -0.00009 0.00078
Cl11 -0.00158 0.00067 0.00157
Cl12 0.00228 -0.00038 -0.00091
Cl13 0.00022 0.00063 -0.00049
Cl14 -0.00073 -0.00132 -0.00127
Cl15 -0.00143 0.00028 -0.00030
Cl16 -0.00055 0.00049 0.00008
Cl17 -0.01310 0.00628 -0.00922
Cl18 0.00126 0.00142 -0.00320
Cl19 0.00126 -0.00454 -0.00165
Cl20 0.00107 -0.00035 -0.00011
Cl21 0.00030 0.00018 0.00033
Cl22 0.00075 0.00022 0.00054
Cl23 0.00045 0.00055 0.00034
Cl24 -0.00015 0.00015 0.00003
Cl25 0.00010 -0.00057 0.00006
Cl26 -0.00008 0.00029 0.00025
Cl27 0.00088 -0.00035 0.00154
K1 -0.00019 0.00048 -0.00038
K2 0.00025 0.00076 -0.00021
Ag1 0.00006 0.00002 -0.00046
Ag2 -0.00035 -0.00011 -0.00066
Sn1 0.00074 0.00038 -0.00047
Sn2 0.00266 -0.00226 -0.00002
Sn3 0.00330 0.00378 0.00288
Sn4 -0.02846 0.00604 -0.01159
Sn5 0.00801 0.01009 -0.00352
Sn6 0.00049 -0.00011 -0.00100
Sn7 -0.00138 0.00116 -0.00081
Sn8 -0.00092 -0.00069 0.00047
Sn9 -0.00073 -0.00212 0.00016
Au1 -0.00010 -0.00046 0.00000
Au2 -0.01079 -0.01327 -0.01236
Au3 0.03797 -0.00726 0.04374
Tl1 0.00089 -0.00095 0.00036
Tl2 0.00020 -0.00027 -0.00079

Tl1 moved by 0.01500 -0.00002 -0.00002; energy -164297.031921
Cl1 0.00173 -0.00023 -0.00032
Cl2 0.00483 -0.00192 -0.00315
Cl3 0.00035 -0.00049 0.00008
Cl4 0.00065 0.00059 -0.00027
Cl5 -0.00045 -0.00005 -0.00040
Cl6 -0.00035 0.00052 0.00002
Cl7 -0.00053 -0.00034 -0.00004
Cl8 -0.00022 -0.00021 0.00036
Cl9 -0.00189 0.00056 -0.00174
Cl10 0.00048 -0.00011 0.00010
Cl11 0.00011 0.00040 0.00002
Cl12 0.00204 -0.00033 0.00043
Cl13 0.00010 0.00024 0.00049
Cl14 -0.00033 0.00024 0.00086
Cl15 -0.00103 -0.00150 -0.00304
Cl16 -0.00064 0.00047 0.00066
Cl17 -0.00073 -0.00052 0.00078
Cl18 -0.00017 0.00018 -0.00077
Cl19 -0.00030 -0.00016 0.00025
Cl20 0.00078 -0.00054 0.00009
Cl21 -0.00107 -0.00176 -0.00023
Cl22 0.00191 -0.00005 0.00515
Cl23 0.00199 -0.00282 -0.00711
Cl24 -0.00105 -0.00027 0.00072
Cl25 -0.00235 0.00046 -0.00068
Cl26 0.00043 -0.00022 0.00051
Cl27 0.00007 -0.00018 0.00095
K1 0.00006 0.00033 -0.00038
K2 -0.00041 -0.00022 -0.00016
Ag1 0.00055 0.00010 -0.00037
Ag2 -0.00140 -0.00237 -0.00047
Sn1 0.00041 0.00809 0.00268
Sn2 0.00009 0.00050 0.00035
Sn3 0.00288 0.00027 -0.00009
Sn4 -0.00137 -0.00024 -0.00087
Sn5 0.00414 -0.00287 -0.00101
Sn6 0.00236 -0.00417 0.00306
Sn7 0.00300 0.00616 -0.00251
Sn8 0.00897 0.00053 0.00148
Sn9 -0.00080 0.00022 -0.00125
Au1 0.00146 0.00051 0.00033
Au2 0.00000 0.00011 -0.00004
Au3 0.00012 -0.00024 -0.00091
Tl1 -0.02452 0.00140 0.00509
Tl2 0.00014 -0.00005 0.00137

Tl1 moved by -0.01500 0.00002 0.00002; energy -164297.031908
Cl1 -0.00215 0.00033 -0.00012
Cl2 -0.00452 0.00142 0.00332
Cl3 -0.00088 0.00039 -0.00104
Cl4 -0.00037 -0.00084 -0.00001
Cl5 0.00015 -0.00031 0.00048
Cl6 0.00007 0.00061 0.00009
Cl7 0.00031 -0.00005 0.00012
Cl8 0.00095 0.00027 -0.00004
Cl9 0.00299 -0.00014 0.00225
Cl10 -0.00040 -0.00015 0.00008
Cl11 -0.00043 -0.00028 0.00017
Cl12 -0.00167 0.00023 -0.00073
Cl13 -0.00049 -0.00007 0.00034
Cl14 0.00016 -0.00059 -0.00023
Cl15 0.00154 0.00128 0.00358
Cl16 -0.00012 0.00015 -0.00125
Cl17 0.00105 0.00046 0.00001
Cl18 0.00052 -0.00006 -0.00002
Cl19 0.00126 0.00008 -0.00036
Cl20 0.00038 0.00070 -0.00023
Cl21 0.00122 0.00168 -0.00037
Cl22 -0.00231 0.00057 -0.00564
Cl23 -0.00214 0.00321 0.00748
Cl24 0.00112 0.00049 -0.00198
Cl25 0.00208 -0.00252 -0.00006
Cl26 -0.00011 -0.00065 -0.00003
Cl27 -0.00042 -0.00047 -0.00042
K1 -0.00059 -0.00008 0.00057
K2 0.00042 0.00056 -0.00049
Ag1 -0.00047 0.00059 0.00028
Ag2 0.00061 0.00217 -0.00035
Sn1 0.00019 -0.00694 -0.00198
Sn2 -0.00086 0.00029 -0.00022
Sn3 -0.00499 -0.00017 -0.00095
Sn4 0.00202 -0.00001 -0.00012
Sn5 -0.00424 0.00242 -0.00054
Sn6 -0.00245 0.00311 -0.00028
Sn7 -0.00359 -0.00612 0.00281
Sn8 -0.00944 0.00076 0.00093
Sn9 0.00079 0.00092 0.00026
Au1 -0.00079 -0.00076 -0.00002
Au2 -0.00002 0.00013 0.00046
Au3 0.00005 -0.00065 -0.00009
Tl1 0.02538 -0.00160 -0.00425
Tl2 0.00017 -0.00038 -0.00140

Tl1 moved by -0.00268 0.01476 0.00002; energy -164297.031920
Cl1 -0.00360 0.00266 -0.00266
Cl2 0.00031 -0.00005 0.00001
Cl3 -0.00198 -0.00091 0.00002
Cl4 -0.00076 -0.00166 -0.00006
Cl5 0.00002 -0.00080 0.00018
Cl6 0.00003 0.00040 -0.00006
Cl7 -0.00017 -0.00017 -0.00007
Cl8 0.00041 -0.00002 0.00046
Cl9 0.00232 0.00014 0.00174
Cl10 0.00004 -0.00007 0.00034
Cl11 -0.00027 0.00033 0.00044
Cl12 -0.00076 0.00065 -0.00038
Cl13 0.00000 0.00002 -0.00019
Cl14 0.00026 -0.00139 -0.00058
Cl15 0.00199 0.00313 0.00735
Cl16 0.00024 0.00009 -0.00106
Cl17 0.00061 0.00048 0.00011
Cl18 0.00044 0.00006 0.00003
Cl19 0.00064 -0.00050 0.00006
Cl20 0.00167 -0.00176 0.00005
Cl21 -0.00117 -0.00052 0.00008
Cl22 0.00091 0.00010 0.00379
Cl23 -0.00042 0.00278 0.00496
Cl24 0.00077 0.00077 -0.00139
Cl25 0.00003 -0.00112 -0.00042
Cl26 0.00015 -0.00082 -0.00019
Cl27 -0.00045 -0.00046 -0.00039
K1 -0.00013 -0.00013 -0.00027
K2 -0.00039 0.00112 -0.00150
Ag1 -0.00008 0.00050 0.00054
Ag2 -0.00205 0.00289 0.00097
Sn1 0.00917 0.00549 0.00129
Sn2 -0.00047 0.00073 0.00051
Sn3 -0.00243 0.00056 -0.00246
Sn4 0.00119 -0.00082 -0.00134
Sn5 -0.00705 0.00544 -0.00161
Sn6 -0.00267 0.00425 -0.00072
Sn7 0.00142 0.00487 -0.00138
Sn8 -0.00423 -0.00206 0.00011
Sn9 0.00004 0.00100 0.00108
Au1 -0.00012 0.00127 -0.00051
Au2 0.00001 -0.00004 0.00056
Au3 0.00011 -0.00124 0.00021
Tl1 0.00624 -0.02325 -0.00728
Tl2 0.00021 -0.00193 -0.00037

Tl1 moved by 0.00268 -0.01476 -0.00002; energy -164297.031925
Cl1 0.00310 -0.00224 0.00211
Cl2 -0.00036 -0.00050 0.00030
Cl3 0.00141 0.00081 -0.00099
Cl4 0.00103 0.00141 -0.00023
Cl5 -0.00032 0.00045 -0.00010
Cl6 -0.00031 0.00073 0.00017
Cl7 -0.00005 -0.00022 0.00014
Cl8 0.00032 0.00008 -0.00015
Cl9 -0.00123 0.00030 -0.00125
Cl10 0.00005 -0.00020 -0.00016
Cl11 -0.00006 -0.00021 -0.00025
Cl12 0.00112 -0.00074 0.00008
Cl13 -0.00039 0.00015 0.00102
Cl14 -0.00044 0.00103 0.00122
Cl15 -0.00137 -0.00353 -0.00708
Cl16 -0.00092 0.00049 0.00051
Cl17 -0.00031 -0.00056 0.00069
Cl18 -0.00009 0.00006 -0.00083
Cl19 0.00032 0.00044 -0.00017
Cl20 -0.00048 0.00191 -0.00019
Cl21 0.00133 0.00041 -0.00068
Cl22 -0.00126 0.00052 -0.00418
Cl23 0.00035 -0.00247 -0.00473
Cl24 -0.00071 -0.00055 0.00016
Cl25 -0.00032 -0.00090 -0.00031
Cl26 0.00017 -0.00005 0.00066
Cl27 0.00011 -0.00018 0.00093
K1 -0.00040 0.00038 0.00046
K2 0.00038 -0.00078 0.00083
Ag1 0.00016 0.00018 -0.00064
Ag2 0.00120 -0.00310 -0.00175
Sn1 -0.00831 -0.00447 -0.00061
Sn2 -0.00029 0.00007 -0.00039
Sn3 0.00032 -0.00047 0.00146
Sn4 -0.00054 0.00056 0.00035
Sn5 0.00706 -0.00591 0.00007
Sn6 0.00258 -0.00530 0.00351
Sn7 -0.00203 -0.00476 0.00165
Sn8 0.00384 0.00332 0.00225
Sn9 -0.00005 0.00013 -0.00209
Au1 0.00079 -0.00154 0.00083
Au2 -0.00002 0.00029 -0.00014
Au3 0.00005 0.00036 -0.00121
Tl1 -0.00555 0.02309 0.00837
Tl2 0.00010 0.00150 0.00034

Tl1 moved by -0.00047 -0.00432 0.01436; energy -164297.031981
Cl1 0.00085 -0.00241 0.00254
Cl2 -0.00213 0.00053 0.00277
Cl3 -0.00112 -0.00131 0.00273
Cl4 0.00009 0.00014 -0.00031
Cl5 -0.00002 0.00004 -0.00122
Cl6 0.00016 -0.00028 -0.00039
Cl7 -0.00032 -0.00042 -0.00030
Cl8 0.00039 0.00023 -0.00028
Cl9 -0.00025 0.00005 0.00049
Cl10 0.00002 0.00029 -0.00168
Cl11 0.00067 0.00075 -0.00104
Cl12 0.00458 -0.00048 -0.00035
Cl13 -0.00012 0.00004 -0.00004
Cl14 0.00035 -0.00024 0.00056
Cl15 0.00130 0.00141 0.00381
Cl16 -0.00072 0.00065 0.00147
Cl17 0.00043 -0.00012 0.00058
Cl18 -0.00012 0.00049 -0.00093
Cl19 0.00031 0.00058 0.00020
Cl20 0.00043 0.00030 0.00040
Cl21 0.00194 0.00198 0.00132
Cl22 0.00098 0.00059 0.00235
Cl23 -0.00213 0.00293 0.00611
Cl24 0.00012 0.00002 -0.00083
Cl25 0.00122 -0.00191 0.00023
Cl26 0.00033 -0.00123 -0.00042
Cl27 -0.00058 -0.00040 -0.00069
K1 -0.00019 -0.00005 0.00113
K2 0.00041 -0.00089 0.00010
Ag1 -0.00009 0.00068 0.00047
Ag2 0.00023 0.00139 -0.00140
Sn1 -0.00070 0.00007 -0.00587
Sn2 -0.00071 0.00088 0.00142
Sn3 -0.00102 -0.00072 0.00030
Sn4 -0.00507 -0.00056 0.00551
Sn5 -0.00329 0.00162 -0.00240
Sn6 0.00386 -0.00502 0.00352
Sn7 -0.00147 -0.00076 -0.00377
Sn8 -0.00453 0.00048 -0.00205
Sn9 0.00034 0.00135 0.00120
Au1 0.00011 -0.00014 -0.00068
Au2 0.00006 0.00028 0.00029
Au3 -0.00016 -0.00040 -0.00062
Tl1 0.00519 -0.00023 -0.01719
Tl2 0.00037 -0.00019 0.00297

Tl1 moved by 0.00047 0.00432 -0.01436; energy -164297.031967
Cl1 -0.00130 0.00258 -0.00300
Cl2 0.00212 -0.00110 -0.00247
Cl3 0.00056 0.00120 -0.00366
Cl4 0.00018 -0.00039 0.00003
Cl5 -0.00028 -0.00040 0.00132
Cl6 -0.00044 0.00142 0.00051
Cl7 0.00011 0.00003 0.00037
Cl8 0.00035 -0.00017 0.00059
Cl9 0.00133 0.00038 -0.00001
Cl10 0.00005 -0.00055 0.00187
Cl11 -0.00102 -0.00065 0.00124
Cl12 -0.00436 0.00042 -0.00011
Cl13 -0.00027 0.00013 0.00087
Cl14 -0.00053 -0.00012 0.00006
Cl15 -0.00080 -0.00161 -0.00322
Cl16 0.00006 -0.00010 -0.00200
Cl17 -0.00011 0.00006 0.00020
Cl18 0.00047 -0.00037 0.00015
Cl19 0.00065 -0.00065 -0.00031
Cl20 0.00074 -0.00015 -0.00053
Cl21 -0.00177 -0.00205 -0.00187
Cl22 -0.00124 0.00007 -0.00266
Cl23 0.00205 -0.00257 -0.00591
Cl24 -0.00006 0.00019 -0.00039
Cl25 -0.00150 -0.00012 -0.00096
Cl26 -0.00001 0.00035 0.00090
Cl27 0.00024 -0.00024 0.00123
K1 -0.00035 0.00031 -0.00096
K2 -0.00041 0.00126 -0.00075
Ag1 0.00018 0.00000 -0.00057
Ag2 -0.00104 -0.00161 0.00058
Sn1 0.00137 0.00096 0.00650
Sn2 -0.00006 -0.00009 -0.00130
Sn3 -0.00109 0.00081 -0.00129
Sn4 0.00587 0.00030 -0.00661
Sn5 0.00319 -0.00204 0.00086
Sn6 -0.00394 0.00394 -0.00074
Sn7 0.00089 0.00086 0.00398
Sn8 0.00412 0.00079 0.00440
Sn9 -0.00036 -0.00021 -0.00220
Au1 0.00056 -0.00012 0.00099
Au2 -0.00008 -0.00005 0.00013
Au3 0.00033 -0.00048 -0.00037
Tl1 -0.00439 -0.00001 0.01813
Tl2 -0.00004 -0.00023 -0.00299

Tl2 moved by 0.01500 -0.00002 -0.00002; energy -164297.032014
Cl1 0.00001 0.00007 0.00005
Cl2 0.00028 -0.00029 0.00022
Cl3 -0.00002 -0.00079 -0.00011
Cl4 0.00088 0.00049 -0.00024
Cl5 0.00006 -0.00025 -0.00020
Cl6 0.00350 0.00072 0.00236
Cl7 -0.00010 -0.00044 -0.00011
Cl8 -0.00008 0.00027 -0.00060
Cl9 0.00061 -0.00015 0.00110
Cl10 0.00262 -0.00028 0.00264
Cl11 0.00051 -0.00050 -0.00088
Cl12 0.00020 -0.00038 0.00041
Cl13 -0.00104 0.00055 0.00123
Cl14 0.00029 0.00026 0.00112
Cl15 0.00041 -0.00023 0.00051
Cl16 0.00050 0.00046 0.00068
Cl17 0.00028 -0.00006 0.00060
Cl18 0.00264 -0.00219 0.00216
Cl19 0.00057 0.00026 0.00001
Cl20 0.00051 0.00003 -0.00003
Cl21 -0.00043 -0.00020 -0.00076
Cl22 -0.00026 0.00038 -0.00010
Cl23 -0.00171 -0.00041 -0.00046
Cl24 0.00041 -0.00107 0.00209
Cl25 0.00001 -0.00171 0.00017
Cl26 0.00292 0.00356 0.00081
Cl27 -0.00120 0.00007 -0.00055
K1 0.00162 -0.00014 0.00049
K2 0.00048 0.00035 -0.00129
Ag1 0.00136 0.00255 0.00002
Ag2 -0.00035 -0.00013 -0.00035
Sn1 -0.00069 0.00006 0.00088
Sn2 -0.00199 0.00300 0.00070
Sn3 -0.00180 -0.00038 -0.00007
Sn4 -0.00213 0.00240 -0.00422
Sn5 -0.00038 -0.00026 -0.00138
Sn6 -0.00146 -0.00286 -0.00264
Sn7 0.00007 0.00035 0.00049
Sn8 0.00239 0.00267 -0.00312
Sn9 0.00240 -0.00620 -0.00197
Au1 0.00047 -0.00036 -0.00028
Au2 -0.00073 0.00010 0.00064
Au3 -0.00019 -0.00051 -0.00057
Tl1 0.00044 -0.00005 0.00070
Tl2 -0.01186 0.00128 -0.00017

Tl2 moved by -0.01500 0.00002 0.00002; energy -164297.032009
Cl1 -0.00048 -0.00001 -0.00051
Cl2 -0.00033 -0.00031 0.00007
Cl3 -0.00051 0.00066 -0.00090
Cl4 -0.00061 -0.00074 -0.00003
Cl5 -0.00035 -0.00011 0.00029
Cl6 -0.00374 0.00052 -0.00217
Cl7 -0.00011 0.00005 0.00018
Cl8 0.00082 -0.00021 0.00089
Cl9 0.00048 0.00057 -0.00060
Cl10 -0.00262 -0.00006 -0.00244
Cl11 -0.00083 0.00059 0.00105
Cl12 0.00013 0.00029 -0.00066
Cl13 0.00066 -0.00038 -0.00041
Cl14 -0.00047 -0.00061 -0.00049
Cl15 0.00004 0.00010 0.00006
Cl16 -0.00128 0.00022 -0.00134
Cl17 0.00004 0.00000 0.00018
Cl18 -0.00222 0.00217 -0.00293
Cl19 0.00039 -0.00033 -0.00013
Cl20 0.00066 0.00013 -0.00010
Cl21 0.00059 0.00013 0.00018
Cl22 0.00003 0.00034 -0.00025
Cl23 0.00178 0.00066 0.00057
Cl24 -0.00016 0.00126 -0.00336
Cl25 -0.00028 -0.00034 -0.00090
Cl26 -0.00286 -0.00440 -0.00027
Cl27 0.00086 -0.00072 0.00108
K1 -0.00215 0.00038 -0.00030
K2 -0.00047 0.00000 0.00064
Ag1 -0.00128 -0.00183 -0.00011
Ag2 -0.00045 -0.00007 -0.00047
Sn1 0.00135 0.00098 -0.00018
Sn2 0.00123 -0.00221 -0.00058
Sn3 -0.00033 0.00047 -0.00093
Sn4 0.00285 -0.00261 0.00321
Sn5 0.00031 -0.00017 -0.00014
Sn6 0.00131 0.00184 0.00538
Sn7 -0.00066 -0.00028 -0.00021
Sn8 -0.00280 -0.00137 0.00543
Sn9 -0.00243 0.00742 0.00100
Au1 0.00020 0.00009 0.00059
Au2 0.00072 0.00015 -0.00023
Au3 0.00036 -0.00038 -0.00043
Tl1 0.00048 -0.00016 0.00025
Tl2 0.01216 -0.00170 0.00000

Tl2 moved by -0.00268 0.01476 0.00002; energy -164297.031917
Cl1 0.00006 -0.00027 0.00044
Cl2 -0.00039 -0.00029 0.00093
Cl3 -0.00348 0.00234 -0.00145
Cl4 -0.00067 -0.00204 -0.00030
Cl5 0.00052 -0.00225 0.00029
Cl6 0.00238 -0.00165 0.00183
Cl7 -0.00051 -0.00117 -0.00001
Cl8 0.00066 0.00032 0.00040
Cl9 0.00070 0.00033 0.00037
Cl10 0.00126 -0.00001 0.00305
Cl11 0.00005 0.00040 -0.00057
Cl12 0.00010 -0.00025 0.00057
Cl13 -0.00013 -0.00032 -0.00003
Cl14 -0.00034 -0.00062 -0.00099
Cl15 0.00021 -0.00013 0.00010
Cl16 0.00168 0.00178 0.00377
Cl17 0.00034 -0.00009 0.00041
Cl18 -0.00203 0.00297 -0.00509
Cl19 0.00043 0.00025 0.00007
Cl20 0.00075 -0.00014 -0.00017
Cl21 -0.00030 -0.00029 -0.00093
Cl22 -0.00002 0.00054 -0.00027
Cl23 0.00067 0.00059 0.00048
Cl24 -0.00012 0.00190 -0.00105
Cl25 -0.00043 -0.00073 -0.00005
Cl26 -0.00027 -0.00278 -0.00067
Cl27 -0.00030 -0.00096 0.00052
K1 -0.00061 0.00003 0.00010
K2 0.00013 -0.00035 0.00002
Ag1 0.00134 0.00004 -0.00121
Ag2 -0.00048 0.00048 -0.00037
Sn1 0.00317 0.00472 -0.00621
Sn2 -0.00169 0.00763 -0.00003
Sn3 -0.00125 -0.00034 -0.00123
Sn4 -0.00029 0.00334 -0.00730
Sn5 -0.00009 0.00011 0.00030
Sn6 -0.00305 0.00717 0.00737
Sn7 -0.00032 0.00005 0.00066
Sn8 -0.00072 -0.00054 0.00173
Sn9 -0.00095 0.00554 0.00070
Au1 0.00022 0.00107 0.00125
Au2 0.00012 0.00000 0.00035
Au3 -0.00059 -0.00048 -0.00046
Tl1 0.00061 -0.00180 -0.00004
Tl2 0.00366 -0.02411 0.00273

Tl2 moved by 0.00268 -0.01476 -0.00002; energy -164297.031922
Cl1 -0.00052 0.00034 -0.00089
Cl2 0.00032 -0.00031 -0.00062
Cl3 0.00288 -0.00228 0.00017
Cl4 0.00095 0.00180 0.00002
Cl5 -0.00082 0.00190 -0.00021
Cl6 -0.00260 0.00289 -0.00165
Cl7 0.00028 0.00078 0.00008
Cl8 0.00008 -0.00026 -0.00008
Cl9 0.00039 0.00010 0.00012
Cl10 -0.00125 -0.00036 -0.00286
Cl11 -0.00041 -0.00037 0.00081
Cl12 0.00023 0.00014 -0.00082
Cl13 -0.00026 0.00049 0.00086
Cl14 0.00017 0.00027 0.00164
Cl15 0.00025 0.00000 0.00048
Cl16 -0.00249 -0.00118 -0.00461
Cl17 -0.00003 0.00001 0.00038
Cl18 0.00262 -0.00320 0.00439
Cl19 0.00053 -0.00031 -0.00017
Cl20 0.00041 0.00030 0.00003
Cl21 0.00046 0.00020 0.00033
Cl22 -0.00021 0.00017 -0.00008
Cl23 -0.00060 -0.00033 -0.00038
Cl24 0.00021 -0.00169 -0.00022
Cl25 0.00014 -0.00129 -0.00068
Cl26 0.00051 0.00197 0.00117
Cl27 -0.00005 0.00033 0.00002
K1 0.00009 0.00024 0.00008
K2 -0.00012 0.00069 -0.00068
Ag1 -0.00126 0.00063 0.00111
Ag2 -0.00034 -0.00070 -0.00045
Sn1 -0.00246 -0.00364 0.00683
Sn2 0.00094 -0.00684 0.00019
Sn3 -0.00085 0.00044 0.00022
Sn4 0.00098 -0.00352 0.00635
Sn5 0.00003 -0.00054 -0.00184
Sn6 0.00296 -0.00829 -0.00473
Sn7 -0.00025 0.00003 -0.00037
Sn8 0.00029 0.00179 0.00066
Sn9 0.00092 -0.00443 -0.00169
Au1 0.00045 -0.00134 -0.00094
Au2 -0.00014 0.00024 0.00006
Au3 0.00076 -0.00041 -0.00053
Tl1 0.00028 0.00159 0.00099
Tl2 -0.00349 0.02396 -0.00248

Tl2 moved by -0.00047 -0.00432 0.01436; energy -164297.031890
Cl1 -0.00102 0.00058 -0.00185
Cl2 0.00066 -0.00067 -0.00176
Cl3 0.00338 -0.00307 0.00062
Cl4 -0.00003 -0.00025 0.00084
Cl5 -0.00035 -0.00022 0.00225
Cl6 0.00068 0.00025 0.00217
Cl7 -0.00019 -0.00037 0.00018
Cl8 0.00021 0.00015 -0.00038
Cl9 -0.00030 0.00055 -0.00151
Cl10 0.00030 0.00091 0.00011
Cl11 -0.00094 0.00454 0.00814
Cl12 0.00146 0.00117 -0.00179
Cl13 0.00000 0.00002 0.00020
Cl14 -0.00041 -0.00112 -0.00189
Cl15 0.00048 -0.00030 -0.00088
Cl16 0.00323 -0.00083 0.00607
Cl17 0.00019 0.00124 -0.00127
Cl18 0.00137 -0.00107 0.00411
Cl19 0.00048 -0.00065 -0.00120
Cl20 0.00069 -0.00001 -0.00027
Cl21 0.00003 -0.00028 -0.00011
Cl22 -0.00012 0.00042 -0.00071
Cl23 -0.00012 0.00027 -0.00020
Cl24 0.00106 0.00029 -0.00059
Cl25 0.00028 -0.00067 -0.00061
Cl26 0.00007 -0.00152 0.00062
Cl27 0.00052 -0.00053 0.00146
K1 -0.00082 0.00044 -0.00103
K2 -0.00104 0.00068 0.00096
Ag1 -0.00011 -0.00082 -0.00201
Ag2 0.00009 -0.00054 -0.00049
Sn1 -0.00278 -0.00351 0.00883
Sn2 -0.00031 0.00208 -0.00196
Sn3 0.00067 -0.00006 0.00264
Sn4 -0.00118 -0.01182 0.00286
Sn5 -0.00060 0.00037 0.00291
Sn6 -0.00506 0.00477 -0.00559
Sn7 -0.00061 0.00018 0.00072
Sn8 -0.00124 0.00011 0.00384
Sn9 -0.00122 0.00204 -0.00109
Au1 0.00061 -0.00132 0.00041
Au2 0.00000 -0.00056 0.00015
Au3 0.00017 -0.00040 0.00028
Tl1 0.00172 0.00027 0.00358
Tl2 0.00009 0.00925 -0.02676

Tl2 moved by 0.00047 0.00432 -0.01436; energy -164297.031888
Cl1 0.00056 -0.00052 0.00138
Cl2 -0.00073 0.00007 0.00206
Cl3 -0.00404 0.00334 -0.00199
Cl4 0.00030 -0.00001 -0.00112
Cl5 0.00005 -0.00015 -0.00217
Cl6 -0.00094 0.00097 -0.00204
Cl7 -0.00003 -0.00002 -0.00010
Cl8 0.00051 -0.00010 0.00071
Cl9 0.00139 -0.00012 0.00199
Cl10 -0.00024 -0.00121 0.00014
Cl11 0.00050 -0.00445 -0.00737
Cl12 -0.00113 -0.00125 0.00156
Cl13 -0.00038 0.00016 0.00063
Cl14 0.00023 0.00076 0.00252
Cl15 -0.00003 0.00017 0.00146
Cl16 -0.00407 0.00136 -0.00702
Cl17 0.00012 -0.00130 0.00205
Cl18 -0.00097 0.00110 -0.00494
Cl19 0.00046 0.00058 0.00109
Cl20 0.00047 0.00016 0.00013
Cl21 0.00013 0.00019 -0.00049
Cl22 -0.00011 0.00030 0.00036
Cl23 0.00020 -0.00001 0.00030
Cl24 -0.00096 -0.00007 -0.00071
Cl25 -0.00057 -0.00135 -0.00013
Cl26 0.00023 0.00069 -0.00013
Cl27 -0.00086 -0.00011 -0.00092
K1 0.00028 -0.00018 0.00121
K2 0.00102 -0.00033 -0.00162
Ag1 0.00018 0.00150 0.00194
Ag2 -0.00091 0.00033 -0.00032
Sn1 0.00350 0.00463 -0.00826
Sn2 -0.00044 -0.00133 0.00209
Sn3 -0.00274 0.00015 -0.00366
Sn4 0.00183 0.01137 -0.00391
Sn5 0.00054 -0.00080 -0.00444
Sn6 0.00498 -0.00582 0.00845
Sn7 0.00003 -0.00011 -0.00042
Sn8 0.00082 0.00114 -0.00144
Sn9 0.00121 -0.00095 0.00009
Au1 0.00006 0.00107 -0.00009
Au2 -0.00002 0.00080 0.00026
Au3 -0.00001 -0.00048 -0.00127
Tl1 -0.00084 -0.00049 -0.00266
Tl2 0.00039 -0.00969 0.02680
```

The force constants are Φ(iα, jβ) = −ΔF(jβ)/Δu(iα), with the forces at rest taken off. In the first cell the force on Cl1 changes by -0.07466 eV/Å along its shift, so its spring that way is 0.07466/0.015 = 4.977 eV/Å² from this one sense. The two senses are averaged, and symmetry supplies the other atoms.

An exact Φ is symmetric, and each row sums to zero over the atoms, since moving the whole crystal costs nothing. The raw one is asymmetric by 0.00023 eV/Å² in root mean square and 0.0035 at most, and its sums miss zero by up to 0.0014. Both faults were taken out. That repair, weighted by the masses and applied to a mode's eigenvector, measures the mode's noise, which is taken as no less than the root-mean-square asymmetry divided by the mode's mean mass, weighted by the squared displacements. For the lowest mode its size is 1.04e-05 eV/Å²/amu, which is worth 521.47 × √1.04e-05 = 1.7 cm⁻¹. A mode whose frequency is under its own noise can't be told from zero.

Each site's own block of Φ gives the springs that hold it when all other atoms stand still, and the frequencies at which it would rattle alone:

| Site | Atoms | Principal springs (eV/Å²) | Lone frequencies (cm⁻¹) |
| --- | --- | --- | --- |
| Cl1 | 1 | 1.31 2.14 5.75 | 100 128 210 |
| Cl2 | 1 | 1.33 2.08 7.60 | 101 126 241 |
| Cl3 | 1 | 1.25 1.29 8.03 | 98 99 248 |
| Cl4 | 1 | 0.94 2.24 8.72 | 85 131 259 |
| Cl5 | 1 | 1.39 2.27 8.33 | 103 132 253 |
| Cl6 | 1 | 1.20 3.41 7.76 | 96 162 244 |
| Cl7 | 1 | 1.07 1.99 9.94 | 91 123 276 |
| Cl8 | 1 | 1.20 2.25 8.59 | 96 131 257 |
| Cl9 | 1 | 1.22 2.01 7.81 | 97 124 245 |
| Cl10 | 1 | 1.24 1.52 9.65 | 98 108 272 |
| Cl11 | 1 | 1.69 1.89 10.62 | 114 120 285 |
| Cl12 | 1 | 1.19 1.48 10.86 | 95 106 289 |
| Cl13 | 1 | 1.10 1.63 11.44 | 92 112 296 |
| Cl14 | 1 | 1.50 1.85 9.23 | 107 119 266 |
| Cl15 | 1 | 0.77 1.78 10.10 | 77 117 278 |
| Cl16 | 1 | 0.68 1.66 7.75 | 72 113 244 |
| Cl17 | 1 | 0.76 3.98 7.97 | 76 175 247 |
| Cl18 | 1 | 1.92 2.32 6.59 | 121 133 225 |
| Cl19 | 1 | 1.17 1.28 10.14 | 95 99 279 |
| Cl20 | 1 | 0.89 2.42 9.16 | 83 136 265 |
| Cl21 | 1 | 0.72 1.73 9.44 | 74 115 269 |
| Cl22 | 1 | 1.02 2.26 10.24 | 89 132 280 |
| Cl23 | 1 | 1.85 3.69 6.40 | 119 168 222 |
| Cl24 | 1 | 0.99 3.51 5.10 | 87 164 198 |
| Cl25 | 1 | 1.75 2.85 6.12 | 116 148 217 |
| Cl26 | 1 | 1.14 1.20 9.16 | 93 96 265 |
| Cl27 | 1 | 1.06 3.59 8.86 | 90 166 261 |
| K1 | 1 | 1.04 1.25 2.42 | 85 93 130 |
| K2 | 1 | 0.76 1.70 2.16 | 73 109 122 |
| Ag1 | 1 | 0.52 3.26 4.18 | 36 91 103 |
| Ag2 | 1 | 0.61 1.86 4.18 | 39 68 103 |
| Sn1 | 1 | 5.00 8.06 13.93 | 107 136 179 |
| Sn2 | 1 | 8.25 10.14 15.26 | 137 152 187 |
| Sn3 | 1 | 9.19 9.94 17.83 | 145 151 202 |
| Sn4 | 1 | 11.25 11.80 17.14 | 161 164 198 |
| Sn5 | 1 | 8.15 9.19 15.46 | 137 145 188 |
| Sn6 | 1 | 8.05 8.66 13.48 | 136 141 176 |
| Sn7 | 1 | 9.79 10.27 16.28 | 150 153 193 |
| Sn8 | 1 | 4.38 5.05 8.29 | 100 108 138 |
| Sn9 | 1 | 10.38 11.75 17.74 | 154 164 202 |
| Au1 | 1 | 4.34 4.55 7.40 | 77 79 101 |
| Au2 | 1 | 2.13 7.53 13.55 | 54 102 137 |
| Au3 | 1 | 1.54 6.09 11.99 | 46 92 129 |
| Tl1 | 1 | 0.93 1.54 2.11 | 35 45 53 |
| Tl2 | 1 | 0.79 1.52 1.92 | 32 45 51 |

### The modes

Dividing Φ by the square roots of the two masses gives the dynamical matrix, whose eigenvalues are the squared frequencies. Three are the crystal's rigid translations, which leaves 132 optical modes. The matrix was first split by the point group's representations, so that each mode has a label however close two frequencies lie. By symmetry the optical modes are 132A, allowed in both Raman and infrared spectra.

For the highest mode the eigenvalue is 0.4302 eV/Å²/amu, and 521.47 × √0.4302 = 342.0 cm⁻¹. These are transverse frequencies, without the field of a long polar wave. The number of atoms that take part is the inverse of the sum of the squares of their shares of the kinetic energy.

| Mode | cm⁻¹ | THz | Symmetry | Allowed in | Atoms taking part | Kinetic energy and motion |
| --- | --- | --- | --- | --- | --- | --- |
| 1 | 15.7 | 0.47 | A | Raman and infrared | 3.2 | Ag 62%, Cl 16% |
| 2 | 18.3 | 0.55 | A | Raman and infrared | 13.3 | Cl 36%, Tl 31%, Sn 20% |
| 3 | 19.3 | 0.58 | A | Raman and infrared | 9.8 | Cl 32%, Tl 31%, Sn 25% |
| 4 | 22.4 | 0.67 | A | Raman and infrared | 5.3 | Ag 57%, Cl 19% |
| 5 | 23.4 | 0.70 | A | Raman and infrared | 13.4 | Ag 25%, Sn 22%, Au 18% |
| 6 | 24.6 | 0.74 | A | Raman and infrared | 16.6 | Cl 29%, Tl 22%, Sn 18% |
| 7 | 25.9 | 0.78 | A | Raman and infrared | 5.9 | Tl 40%, Cl 25%, Sn 16% |
| 8 | 26.4 | 0.79 | A | Raman and infrared | 13.6 | Sn 30%, Cl 27%, Tl 21% |
| 9 | 28.1 | 0.84 | A | Raman and infrared | 15.9 | Cl 47%, Sn 24%, Ag 17% |
| 10 | 29.1 | 0.87 | A | Raman and infrared | 13.4 | Tl 29%, Cl 27%, Sn 23% |
| 11 | 29.7 | 0.89 | A | Raman and infrared | 12.3 | Cl 24%, Tl 24%, Ag 21% |
| 12 | 32.4 | 0.97 | A | Raman and infrared | 14.8 | Cl 33%, Au 20%, Sn 20% |
| 13 | 33.3 | 1.00 | A | Raman and infrared | 18.4 | Sn 38%, Cl 34% |
| 14 | 34.6 | 1.04 | A | Raman and infrared | 9.4 | Tl 41%, Cl 25%, Sn 22% |
| 15 | 35.8 | 1.07 | A | Raman and infrared | 15.4 | Cl 31%, Tl 28%, Sn 22% |
| 16 | 36.4 | 1.09 | A | Raman and infrared | 21.3 | Cl 34%, Sn 27%, Au 15% |
| 17 | 37.4 | 1.12 | A | Raman and infrared | 11.4 | Cl 35%, Ag 24%, Sn 22% |
| 18 | 38.9 | 1.17 | A | Raman and infrared | 20.0 | Cl 38%, Sn 24%, Ag 22% |
| 19 | 40.2 | 1.21 | A | Raman and infrared | 19.7 | Cl 44%, Sn 29% |
| 20 | 41.4 | 1.24 | A | Raman and infrared | 20.3 | Cl 36%, Sn 36% |
| 21 | 42.5 | 1.27 | A | Raman and infrared | 17.1 | Cl 28%, Sn 26%, Au 25% |
| 22 | 44.3 | 1.33 | A | Raman and infrared | 24.3 | Cl 41%, Sn 27%, Tl 16% |
| 23 | 44.6 | 1.34 | A | Raman and infrared | 15.7 | Sn 34%, Cl 33%, Tl 21% |
| 24 | 46.8 | 1.40 | A | Raman and infrared | 20.5 | Cl 30%, Sn 27%, Au 23% |
| 25 | 48.1 | 1.44 | A | Raman and infrared | 23.2 | Cl 41%, Sn 29% |
| 26 | 49.0 | 1.47 | A | Raman and infrared | 26.1 | Cl 46%, Sn 19% |
| 27 | 50.3 | 1.51 | A | Raman and infrared | 20.8 | Cl 35%, Sn 30%, Au 18% |
| 28 | 51.5 | 1.54 | A | Raman and infrared | 18.5 | Cl 36%, Sn 29%, Tl 18% |
| 29 | 52.4 | 1.57 | A | Raman and infrared | 20.0 | Cl 44%, Sn 29% |
| 30 | 54.4 | 1.63 | A | Raman and infrared | 20.6 | Cl 43%, Sn 38% |
| 31 | 54.6 | 1.64 | A | Raman and infrared | 21.9 | Cl 43%, Au 22%, Sn 21% |
| 32 | 55.6 | 1.67 | A | Raman and infrared | 19.1 | Cl 37%, Sn 27%, Au 19% |
| 33 | 56.9 | 1.71 | A | Raman and infrared | 24.5 | Cl 35%, Sn 29%, Au 16% |
| 34 | 57.9 | 1.74 | A | Raman and infrared | 23.1 | Cl 47%, Sn 31% |
| 35 | 59.8 | 1.79 | A | Raman and infrared | 25.3 | Cl 47%, Sn 26% |
| 36 | 61.4 | 1.84 | A | Raman and infrared | 25.0 | Cl 38%, Sn 31% |
| 37 | 64.3 | 1.93 | A | Raman and infrared | 21.4 | Cl 42%, Sn 29%, K 15% |
| 38 | 65.8 | 1.97 | A | Raman and infrared | 15.8 | Sn 40%, Cl 38% |
| 39 | 66.7 | 2.00 | A | Raman and infrared | 15.3 | Cl 68%, Sn 19% |
| 40 | 67.3 | 2.02 | A | Raman and infrared | 20.5 | Cl 56%, Sn 21% |
| 41 | 69.1 | 2.07 | A | Raman and infrared | 18.0 | Cl 59%, Sn 28% |
| 42 | 70.2 | 2.10 | A | Raman and infrared | 16.3 | Cl 59%, Sn 29% |
| 43 | 71.2 | 2.13 | A | Raman and infrared | 7.6 | Cl 69%, Sn 21% |
| 44 | 71.8 | 2.15 | A | Raman and infrared | 25.4 | Cl 73%, Sn 16% |
| 45 | 73.6 | 2.21 | A | Raman and infrared | 25.6 | Cl 62%, Sn 23% |
| 46 | 75.3 | 2.26 | A | Raman and infrared | 22.2 | Cl 68%, Sn 16% |
| 47 | 76.7 | 2.30 | A | Raman and infrared | 20.0 | Cl 70%, Sn 16% |
| 48 | 77.6 | 2.33 | A | Raman and infrared | 10.3 | Cl 72% |
| 49 | 80.3 | 2.41 | A | Raman and infrared | 16.2 | Cl 56%, Sn 20% |
| 50 | 82.0 | 2.46 | A | Raman and infrared | 6.2 | Cl 74% |
| 51 | 83.7 | 2.51 | A | Raman and infrared | 16.3 | Cl 51%, K 25% |
| 52 | 84.6 | 2.54 | A | Raman and infrared | 21.3 | Cl 48%, Sn 28% |
| 53 | 86.4 | 2.59 | A | Raman and infrared | 18.4 | Cl 66%, Sn 17% |
| 54 | 86.7 | 2.60 | A | Raman and infrared | 9.8 | Cl 80% |
| 55 | 89.2 | 2.67 | A | Raman and infrared | 16.2 | Cl 73%, Sn 15% |
| 56 | 89.5 | 2.68 | A | Raman and infrared | 16.5 | Cl 61%, Au 18% |
| 57 | 92.2 | 2.76 | A | Raman and infrared | 20.5 | Cl 53%, Sn 19%, K 18% |
| 58 | 93.1 | 2.79 | A | Raman and infrared | 15.9 | Cl 66%, Sn 16% |
| 59 | 94.5 | 2.83 | A | Raman and infrared | 19.9 | Cl 71% |
| 60 | 95.3 | 2.86 | A | Raman and infrared | 23.5 | Cl 69% |
| 61 | 97.9 | 2.93 | A | Raman and infrared | 21.3 | Cl 71% |
| 62 | 100.1 | 3.00 | A | Raman and infrared | 19.0 | Cl 74% |
| 63 | 102.8 | 3.08 | A | Raman and infrared | 21.9 | Cl 81% |
| 64 | 104.4 | 3.13 | A | Raman and infrared | 19.1 | Cl 70% |
| 65 | 105.2 | 3.15 | A | Raman and infrared | 20.4 | Cl 58%, Sn 19%, K 17% |
| 66 | 106.0 | 3.18 | A | Raman and infrared | 19.4 | Cl 67%, K 17% |
| 67 | 107.1 | 3.21 | A | Raman and infrared | 13.8 | Cl 71%, Sn 16% |
| 68 | 109.3 | 3.28 | A | Raman and infrared | 18.9 | Cl 58%, Sn 19%, Au 15% |
| 69 | 111.6 | 3.35 | A | Raman and infrared | 14.7 | Cl 72%, Sn 16% |
| 70 | 112.7 | 3.38 | A | Raman and infrared | 11.8 | Cl 81% |
| 71 | 115.0 | 3.45 | A | Raman and infrared | 19.4 | Cl 72% |
| 72 | 116.3 | 3.49 | A | Raman and infrared | 12.0 | Cl 76% |
| 73 | 118.0 | 3.54 | A | Raman and infrared | 14.5 | Cl 65%, Sn 23% |
| 74 | 118.9 | 3.56 | A | Raman and infrared | 18.6 | Cl 76% |
| 75 | 121.1 | 3.63 | A | Raman and infrared | 14.8 | Cl 69% |
| 76 | 122.3 | 3.67 | A | Raman and infrared | 9.3 | Cl 76% |
| 77 | 124.7 | 3.74 | A | Raman and infrared | 21.8 | Cl 69% |
| 78 | 126.6 | 3.80 | A | Raman and infrared | 15.9 | Cl 77% |
| 79 | 127.5 | 3.82 | A | Raman and infrared | 21.5 | Cl 73% |
| 80 | 128.2 | 3.84 | A | Raman and infrared | 16.6 | Cl 76% |
| 81 | 130.0 | 3.90 | A | Raman and infrared | 22.5 | Cl 69%, Sn 16% |
| 82 | 132.9 | 3.99 | A | Raman and infrared | 14.1 | Cl 75% |
| 83 | 133.6 | 4.00 | A | Raman and infrared | 17.1 | Cl 72% |
| 84 | 134.5 | 4.03 | A | Raman and infrared | 16.6 | Cl 72% |
| 85 | 138.5 | 4.15 | A | Raman and infrared | 10.3 | Cl 79% |
| 86 | 140.0 | 4.20 | A | Raman and infrared | 13.8 | Cl 65%, K 24% |
| 87 | 141.0 | 4.23 | A | Raman and infrared | 19.2 | Cl 81% |
| 88 | 143.4 | 4.30 | A | Raman and infrared | 11.3 | Cl 70% |
| 89 | 149.2 | 4.47 | A | Raman and infrared | 20.3 | Cl 68% |
| 90 | 150.7 | 4.52 | A | Raman and infrared | 14.0 | Cl 76% |
| 91 | 152.6 | 4.58 | A | Raman and infrared | 13.5 | Cl 79% |
| 92 | 156.1 | 4.68 | A | Raman and infrared | 8.1 | Cl 74%, Sn 20% |
| 93 | 157.4 | 4.72 | A | Raman and infrared | 7.6 | Cl 63%, Sn 25% |
| 94 | 157.9 | 4.74 | A | Raman and infrared | 12.9 | Cl 71%, Sn 19% |
| 95 | 161.4 | 4.84 | A | Raman and infrared | 8.9 | Cl 62%, Sn 24% |
| 96 | 165.9 | 4.97 | A | Raman and infrared | 13.6 | Cl 72%, Sn 17% |
| 97 | 170.3 | 5.10 | A | Raman and infrared | 9.8 | Sn 46%, Cl 40% |
| 98 | 172.8 | 5.18 | A | Raman and infrared | 9.0 | Cl 54%, Sn 33% |
| 99 | 175.8 | 5.27 | A | Raman and infrared | 8.5 | Cl 54%, Sn 30% |
| 100 | 178.2 | 5.34 | A | Raman and infrared | 7.0 | Cl 76% |
| 101 | 185.4 | 5.56 | A | Raman and infrared | 3.9 | Cl 74% |
| 102 | 187.8 | 5.63 | A | Raman and infrared | 8.7 | Au 39%, Cl 32%, Sn 25% |
| 103 | 188.4 | 5.65 | A | Raman and infrared | 6.8 | Cl 90% |
| 104 | 188.7 | 5.66 | A | Raman and infrared | 2.9 | Cl 90% |
| 105 | 193.4 | 5.80 | A | Raman and infrared | 4.6 | Cl 87% |
| 106 | 208.5 | 6.25 | A | Raman and infrared | 4.1 | Cl 87%; stretches Sn–Cl |
| 107 | 212.4 | 6.37 | A | Raman and infrared | 4.7 | Cl 87%; stretches Sn–Cl |
| 108 | 232.8 | 6.98 | A | Raman and infrared | 4.5 | Cl 83%, Sn 16%; stretches Sn–Cl |
| 109 | 252.3 | 7.56 | A | Raman and infrared | 2.5 | Cl 74%, Sn 25%; stretches Sn–Cl |
| 110 | 256.4 | 7.69 | A | Raman and infrared | 6.3 | Cl 80%, Sn 20%; stretches Sn–Cl |
| 111 | 264.9 | 7.94 | A | Raman and infrared | 6.0 | Cl 78%, Sn 21%; stretches Sn–Cl |
| 112 | 265.4 | 7.96 | A | Raman and infrared | 6.4 | Cl 79%, Sn 21%; stretches Sn–Cl |
| 113 | 271.2 | 8.13 | A | Raman and infrared | 3.5 | Cl 79%, Sn 21%; stretches Sn–Cl |
| 114 | 273.9 | 8.21 | A | Raman and infrared | 4.4 | Cl 77%, Sn 22%; stretches Sn–Cl |
| 115 | 276.5 | 8.29 | A | Raman and infrared | 3.7 | Cl 77%, Sn 23%; stretches Sn–Cl |
| 116 | 281.8 | 8.45 | A | Raman and infrared | 10.6 | Cl 78%, Sn 21%; stretches Sn–Cl |
| 117 | 282.3 | 8.46 | A | Raman and infrared | 9.0 | Cl 76%, Sn 23%; stretches Sn–Cl |
| 118 | 285.6 | 8.56 | A | Raman and infrared | 8.9 | Cl 77%, Sn 22%; stretches Sn–Cl |
| 119 | 287.7 | 8.63 | A | Raman and infrared | 11.1 | Cl 78%, Sn 22%; stretches Sn–Cl |
| 120 | 289.0 | 8.66 | A | Raman and infrared | 9.2 | Cl 77%, Sn 23%; stretches Sn–Cl |
| 121 | 292.2 | 8.76 | A | Raman and infrared | 4.1 | Cl 78%, Sn 22%; stretches Sn–Cl |
| 122 | 295.6 | 8.86 | A | Raman and infrared | 11.8 | Cl 77%, Sn 22%; stretches Sn–Cl |
| 123 | 300.1 | 9.00 | A | Raman and infrared | 7.8 | Cl 79%, Sn 21%; stretches Sn–Cl |
| 124 | 300.9 | 9.02 | A | Raman and infrared | 5.6 | Cl 75%, Sn 24%; stretches Sn–Cl |
| 125 | 307.6 | 9.22 | A | Raman and infrared | 12.4 | Cl 76%, Sn 23%; stretches Sn–Cl |
| 126 | 310.4 | 9.31 | A | Raman and infrared | 5.6 | Cl 76%, Sn 23%; stretches Sn–Cl |
| 127 | 315.7 | 9.46 | A | Raman and infrared | 14.1 | Cl 77%, Sn 23%; stretches Sn–Cl |
| 128 | 319.9 | 9.59 | A | Raman and infrared | 6.3 | Cl 76%, Sn 24%; stretches Sn–Cl |
| 129 | 321.7 | 9.64 | A | Raman and infrared | 8.8 | Cl 76%, Sn 23%; stretches Sn–Cl |
| 130 | 329.3 | 9.87 | A | Raman and infrared | 5.2 | Cl 77%, Sn 23%; stretches Sn–Cl |
| 131 | 336.9 | 10.10 | A | Raman and infrared | 9.6 | Cl 75%, Sn 25%; stretches Sn–Cl |
| 132 | 342.0 | 10.25 | A | Raman and infrared | 4.6 | Cl 75%, Sn 25%; stretches Sn–Cl |

The eigenvectors of the lowest and highest modes follow, weighted by mass and of unit length, with one partner of any degenerate set:

| Atom | 16 cm⁻¹ (A) | 18 cm⁻¹ (A) | 19 cm⁻¹ (A) | 337 cm⁻¹ (A) | 342 cm⁻¹ (A) |
| --- | --- | --- | --- | --- | --- |
| Cl1 | 0.116 0.050 -0.164 | 0.055 0.041 0.019 | 0.003 -0.027 -0.031 | 0.081 0.016 0.026 | 0.008 0.002 0.007 |
| Cl2 | 0.044 -0.053 0.047 | 0.077 0.049 0.002 | -0.019 -0.027 0.072 | -0.022 0.113 0.072 | 0.012 -0.016 -0.018 |
| Cl3 | -0.110 0.078 -0.044 | 0.095 0.001 0.009 | -0.098 0.030 0.056 | 0.052 0.086 -0.098 | -0.003 -0.004 0.010 |
| Cl4 | -0.108 0.096 0.008 | -0.013 -0.043 -0.020 | -0.038 0.122 -0.069 | 0.107 0.092 -0.033 | -0.028 -0.028 0.018 |
| Cl5 | -0.056 -0.015 0.021 | 0.004 0.030 -0.050 | 0.035 0.024 -0.041 | 0.025 0.017 -0.098 | -0.034 -0.007 0.084 |
| Cl6 | -0.044 -0.032 0.009 | -0.015 -0.012 -0.067 | 0.063 0.114 0.074 | 0.013 -0.019 -0.005 | -0.049 0.090 -0.007 |
| Cl7 | -0.039 -0.033 0.026 | 0.006 -0.003 -0.067 | 0.016 0.130 -0.061 | -0.014 -0.010 -0.015 | -0.164 -0.081 -0.070 |
| Cl8 | -0.045 -0.029 -0.016 | -0.059 0.051 0.003 | -0.119 0.039 0.039 | 0.016 0.011 -0.023 | -0.071 -0.050 0.078 |
| Cl9 | -0.002 0.006 0.000 | -0.032 0.019 -0.030 | -0.069 -0.040 0.005 | 0.007 -0.002 0.016 | -0.081 0.008 -0.050 |
| Cl10 | -0.019 0.020 -0.004 | -0.055 -0.064 0.057 | 0.003 0.035 0.004 | -0.009 0.005 -0.017 | 0.062 -0.018 0.102 |
| Cl11 | 0.021 0.011 -0.039 | -0.036 -0.043 0.029 | -0.056 -0.034 0.078 | -0.006 -0.025 -0.006 | -0.021 -0.201 -0.024 |
| Cl12 | -0.002 0.017 -0.021 | 0.001 -0.050 0.063 | -0.043 -0.052 0.012 | 0.069 0.015 -0.058 | 0.255 0.011 -0.180 |
| Cl13 | -0.049 -0.021 0.029 | -0.004 0.033 0.069 | 0.025 0.041 -0.082 | 0.030 0.008 -0.036 | 0.447 0.145 -0.447 |
| Cl14 | -0.009 0.000 0.013 | -0.027 -0.025 -0.026 | -0.065 -0.009 -0.085 | 0.018 0.107 0.201 | -0.003 0.017 -0.025 |
| Cl15 | -0.031 -0.027 0.017 | 0.107 0.044 0.037 | 0.045 -0.038 0.059 | 0.341 -0.224 0.047 | 0.018 -0.004 -0.006 |
| Cl16 | 0.061 0.065 -0.053 | -0.104 -0.028 0.043 | 0.075 0.170 0.075 | 0.090 -0.101 0.027 | 0.005 -0.007 0.003 |
| Cl17 | -0.035 -0.005 0.046 | 0.115 -0.068 -0.134 | 0.045 -0.076 -0.108 | -0.073 -0.115 0.065 | 0.017 0.045 -0.036 |
| Cl18 | -0.046 0.022 0.005 | -0.056 0.002 -0.007 | 0.034 0.001 0.003 | 0.000 -0.033 -0.110 | 0.000 0.000 0.038 |
| Cl19 | -0.032 -0.032 0.021 | -0.058 0.011 -0.002 | -0.095 -0.025 0.056 | -0.075 0.239 0.092 | 0.050 -0.176 -0.059 |
| Cl20 | -0.023 -0.025 -0.007 | -0.004 -0.024 -0.071 | -0.039 -0.116 -0.064 | -0.172 0.126 0.020 | -0.013 0.009 0.008 |
| Cl21 | 0.037 0.022 0.008 | 0.160 -0.204 0.162 | 0.110 -0.147 0.018 | -0.084 -0.105 -0.182 | -0.001 -0.001 -0.001 |
| Cl22 | -0.013 0.008 0.008 | 0.044 0.121 0.219 | 0.003 -0.048 0.038 | -0.139 -0.315 0.300 | -0.022 -0.041 0.047 |
| Cl23 | 0.006 0.054 -0.005 | 0.010 -0.048 -0.044 | -0.046 -0.043 -0.069 | -0.019 0.007 0.003 | -0.004 0.000 0.000 |
| Cl24 | 0.043 -0.027 0.019 | -0.058 -0.048 -0.119 | 0.026 0.018 0.027 | -0.005 -0.006 0.008 | 0.000 -0.002 -0.002 |
| Cl25 | -0.050 -0.023 0.072 | 0.071 0.040 -0.024 | -0.047 -0.019 0.023 | -0.034 0.050 0.002 | -0.001 -0.001 -0.003 |
| Cl26 | -0.055 0.015 0.005 | -0.082 -0.047 0.050 | -0.002 -0.052 -0.045 | 0.001 -0.014 -0.007 | -0.033 0.168 0.050 |
| Cl27 | -0.053 0.029 0.049 | -0.030 -0.061 0.016 | 0.049 -0.033 -0.104 | -0.041 0.004 -0.032 | 0.086 -0.011 0.078 |
| K1 | -0.021 -0.074 -0.003 | -0.078 0.074 0.011 | 0.026 0.156 -0.018 | 0.000 0.004 0.020 | 0.001 0.001 0.001 |
| K2 | -0.014 -0.016 -0.084 | -0.033 -0.016 0.032 | -0.088 0.002 0.014 | -0.004 -0.003 -0.007 | -0.011 0.006 -0.003 |
| Ag1 | 0.141 -0.135 0.192 | -0.062 -0.117 -0.126 | 0.000 0.016 0.077 | 0.003 -0.001 0.006 | -0.004 -0.006 0.002 |
| Ag2 | 0.643 -0.077 -0.350 | -0.079 -0.042 -0.057 | 0.146 -0.072 -0.035 | 0.000 -0.013 0.005 | -0.003 -0.001 -0.004 |
| Sn1 | 0.198 0.003 -0.016 | 0.119 0.102 0.041 | -0.054 -0.011 0.103 | -0.040 -0.126 0.004 | -0.002 0.015 -0.001 |
| Sn2 | -0.075 -0.051 0.035 | 0.003 -0.007 -0.114 | 0.049 0.188 -0.076 | -0.017 0.012 0.052 | 0.140 -0.003 -0.009 |
| Sn3 | -0.030 -0.047 0.014 | -0.109 0.025 -0.022 | -0.173 -0.035 0.064 | 0.013 -0.151 -0.050 | 0.056 0.136 0.028 |
| Sn4 | 0.009 0.024 -0.033 | -0.035 -0.097 0.069 | -0.088 -0.056 0.021 | -0.028 0.003 0.042 | -0.174 0.131 0.052 |
| Sn5 | -0.053 -0.049 0.054 | 0.165 -0.015 -0.093 | 0.093 -0.122 -0.135 | -0.160 0.129 -0.188 | -0.020 -0.011 0.019 |
| Sn6 | -0.045 0.021 0.022 | -0.104 0.017 -0.010 | 0.011 0.164 -0.045 | -0.101 0.029 0.080 | 0.012 0.013 -0.026 |
| Sn7 | 0.031 0.020 0.046 | 0.100 0.017 0.198 | 0.025 -0.128 0.045 | 0.246 0.182 -0.089 | 0.023 0.018 -0.025 |
| Sn8 | 0.016 0.013 0.029 | -0.004 0.042 -0.178 | -0.137 -0.009 -0.053 | 0.017 -0.017 -0.013 | 0.004 0.001 0.001 |
| Sn9 | -0.111 0.022 0.053 | -0.060 -0.036 0.042 | 0.069 -0.052 -0.174 | -0.001 -0.004 0.040 | -0.298 -0.196 0.155 |
| Au1 | 0.035 0.072 0.095 | 0.062 0.196 0.077 | -0.034 0.011 -0.006 | -0.013 -0.017 0.015 | -0.004 -0.001 0.001 |
| Au2 | -0.090 -0.046 0.070 | 0.008 -0.083 -0.055 | -0.006 0.003 -0.174 | 0.001 -0.005 -0.001 | 0.030 0.011 0.017 |
| Au3 | -0.064 -0.071 0.080 | 0.018 -0.067 -0.058 | -0.125 -0.085 0.024 | 0.005 0.022 0.000 | 0.007 -0.024 0.008 |
| Tl1 | -0.034 0.095 -0.138 | 0.332 0.218 0.070 | -0.031 -0.117 0.035 | -0.003 -0.003 -0.004 | -0.003 -0.001 -0.003 |
| Tl2 | -0.153 0.105 -0.125 | -0.372 -0.074 0.081 | 0.356 0.230 0.331 | -0.001 -0.001 0.003 | -0.001 0.001 0.000 |

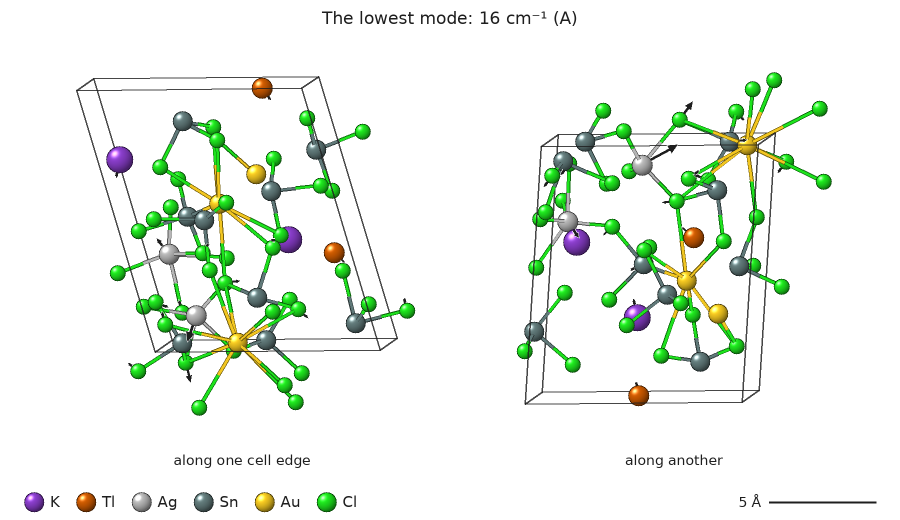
The lowest mode of polymorph S6 of K2Tl2Ag2Sn9Au3Cl27, at 16 cm⁻¹ (A). Its kinetic energy and motion: Ag 62%, Cl 16%. The arrows give the atoms' displacements, much enlarged and seen along two edges of the cell. Those under 15% of the largest are left out.

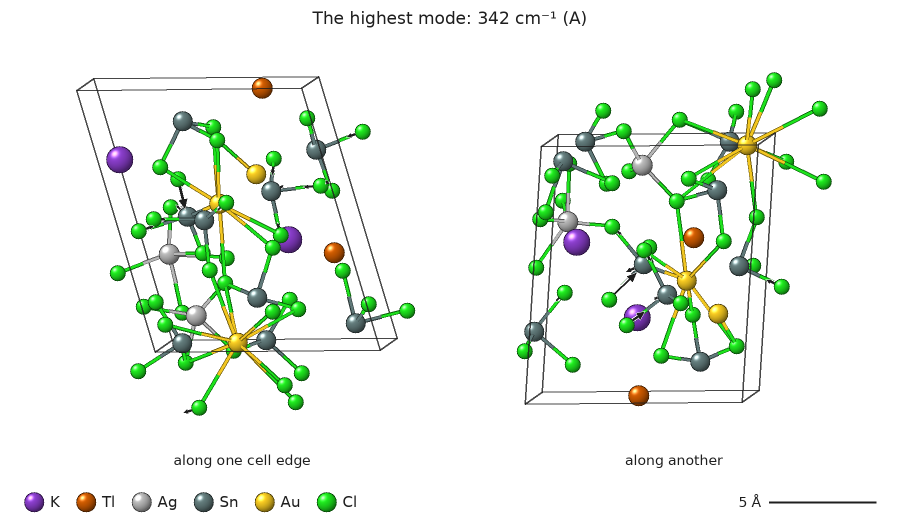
The highest mode of polymorph S6 of K2Tl2Ag2Sn9Au3Cl27, at 342 cm⁻¹ (A). Its kinetic energy and motion: Cl 75%, Sn 25%; stretches Sn–Cl. The arrows give the atoms' displacements, much enlarged and seen along two edges of the cell. Those under 15% of the largest are left out.

### Convergence and error bars

To test the settings, a mode was frozen in, by 0.03 Å for the atom that moves most, in both senses. The table has its normal coordinate Q in Å √amu, and the returned forces projected on it, in eV/(Å √amu). The frequency is 521.47 times the root of (F₋ − F₊)/2Q.

| Mode | k-mesh | Cutoff (eV) | Q | F₊ | F₋ | cm⁻¹ |
| --- | --- | --- | --- | --- | --- | --- |
| 16 cm⁻¹ (A) | 3×3×2 | 500 | 0.42346 | -0.000380 | 0.000390 | 15.72 |
| 16 cm⁻¹ (A) | 4×4×3 | 500 | 0.42346 | -0.000379 | 0.000391 | 15.72 |
| 16 cm⁻¹ (A) | 3×3×2 | 650 | 0.42346 | -0.000370 | 0.000401 | 15.73 |
| 342 cm⁻¹ (A) | 3×3×2 | 500 | 0.27531 | -0.112081 | 0.125311 | 342.40 |
| 342 cm⁻¹ (A) | 4×4×3 | 500 | 0.27531 | -0.112073 | 0.125318 | 342.40 |
| 342 cm⁻¹ (A) | 3×3×2 | 650 | 0.27531 | -0.112132 | 0.125253 | 342.40 |

So the mode at 16 cm⁻¹ (A) moves by 0.00 for the finer mesh, 0.02 for the higher cutoff, 0.06 for freezing the mode in place of single atoms and 0.09 for the noise in the force constants, which add in quadrature to ±0.2 cm⁻¹.

So the mode at 342 cm⁻¹ (A) moves by 0.00 for the finer mesh, 0.01 for the higher cutoff, 0.37 for freezing the mode in place of single atoms and 0.01 for the noise in the force constants, which add in quadrature to ±0.4 cm⁻¹.

The error bars are numerical, and rounded up. They leave out the functional's own error, which is usually the larger, and all effects of temperature.

### Against the learned potential

The search for structures calculated the same modes in its learned interatomic potential, which is neither PET-MAD nor PET-OMat, and returned the frequencies in the last column.

| Place | DFT (cm⁻¹) | Potential (cm⁻¹) |
| --- | --- | --- |
| 1 | 16 | 12 |
| 2 | 18 | 19 |
| 3 | 19 | 21 |
| 4 | 22 | 22 |
| 5 | 23 | 23 |
| 6 | 25 | 25 |
| 7 | 26 | 26 |
| 8 | 26 | 27 |
| 9 | 28 | 27 |
| 10 | 29 | 30 |
| 11 | 30 | 30 |
| 12 | 32 | 32 |
| 13 | 33 | 34 |
| 14 | 35 | 34 |
| 15 | 36 | 35 |
| 16 | 36 | 37 |
| 17 | 37 | 38 |
| 18 | 39 | 40 |
| 19 | 40 | 41 |
| 20 | 41 | 42 |
| 21 | 42 | 43 |
| 22 | 44 | 44 |
| 23 | 45 | 46 |
| 24 | 47 | 48 |
| 25 | 48 | 48 |
| 26 | 49 | 49 |
| 27 | 50 | 50 |
| 28 | 52 | 51 |
| 29 | 52 | 54 |
| 30 | 54 | 54 |
| 31 | 55 | 55 |
| 32 | 56 | 56 |
| 33 | 57 | 58 |
| 34 | 58 | 58 |
| 35 | 60 | 60 |
| 36 | 61 | 62 |
| 37 | 64 | 65 |
| 38 | 66 | 66 |
| 39 | 67 | 68 |
| 40 | 67 | 68 |
| 41 | 69 | 70 |
| 42 | 70 | 70 |
| 43 | 71 | 72 |
| 44 | 72 | 73 |
| 45 | 74 | 74 |
| 46 | 75 | 75 |
| 47 | 77 | 77 |
| 48 | 78 | 79 |
| 49 | 80 | 81 |
| 50 | 82 | 81 |
| 51 | 84 | 84 |
| 52 | 85 | 85 |
| 53 | 86 | 87 |
| 54 | 87 | 87 |
| 55 | 89 | 91 |
| 56 | 90 | 91 |
| 57 | 92 | 94 |
| 58 | 93 | 95 |
| 59 | 95 | 96 |
| 60 | 95 | 96 |
| 61 | 98 | 99 |
| 62 | 100 | 101 |
| 63 | 103 | 104 |
| 64 | 104 | 105 |
| 65 | 105 | 106 |
| 66 | 106 | 107 |
| 67 | 107 | 109 |
| 68 | 109 | 111 |
| 69 | 112 | 113 |
| 70 | 113 | 114 |
| 71 | 115 | 117 |
| 72 | 116 | 119 |
| 73 | 118 | 120 |
| 74 | 119 | 121 |
| 75 | 121 | 123 |
| 76 | 122 | 125 |
| 77 | 125 | 127 |
| 78 | 127 | 129 |
| 79 | 128 | 130 |
| 80 | 128 | 131 |
| 81 | 130 | 133 |
| 82 | 133 | 136 |
| 83 | 134 | 137 |
| 84 | 135 | 138 |
| 85 | 139 | 141 |
| 86 | 140 | 142 |
| 87 | 141 | 142 |
| 88 | 143 | 147 |
| 89 | 149 | 152 |
| 90 | 151 | 155 |
| 91 | 153 | 155 |
| 92 | 156 | 161 |
| 93 | 157 | 162 |
| 94 | 158 | 164 |
| 95 | 161 | 167 |
| 96 | 166 | 172 |
| 97 | 170 | 175 |
| 98 | 173 | 179 |
| 99 | 176 | 179 |
| 100 | 178 | 181 |
| 101 | 185 | 185 |
| 102 | 188 | 187 |
| 103 | 188 | 191 |
| 104 | 189 | 193 |
| 105 | 193 | 195 |
| 106 | 209 | 213 |
| 107 | 212 | 220 |
| 108 | 233 | 240 |
| 109 | 252 | 265 |
| 110 | 256 | 269 |
| 111 | 265 | 277 |
| 112 | 265 | 280 |
| 113 | 271 | 285 |
| 114 | 274 | 289 |
| 115 | 277 | 292 |
| 116 | 282 | 295 |
| 117 | 282 | 299 |
| 118 | 286 | 299 |
| 119 | 288 | 301 |
| 120 | 289 | 303 |
| 121 | 292 | 308 |
| 122 | 296 | 310 |
| 123 | 300 | 312 |
| 124 | 301 | 316 |
| 125 | 308 | 320 |
| 126 | 310 | 325 |
| 127 | 316 | 331 |
| 128 | 320 | 336 |
| 129 | 322 | 341 |
| 130 | 329 | 344 |
| 131 | 337 | 354 |
| 132 | 342 | 358 |

Paired in order of frequency, the learned potential's 132 optical modes differ from DFT's by 7 cm⁻¹ in root mean square, and by 19 at most. Above 100 cm⁻¹ the potential is 2.6% higher at the median. Its lowest is 12 cm⁻¹ and its highest 358. Each method is on its own relaxed cell.

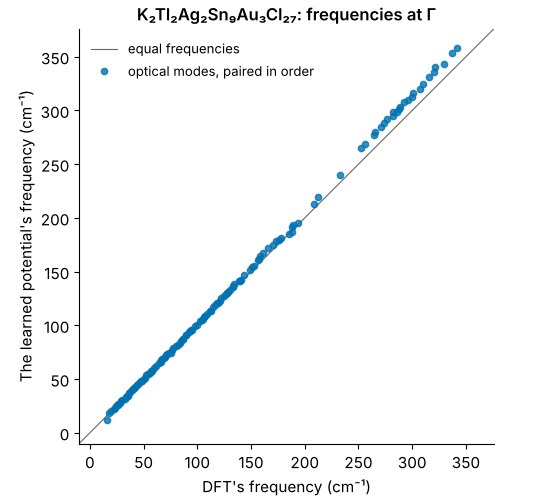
The optical frequencies at Γ of polymorph S6 of K2Tl2Ag2Sn9Au3Cl27, in the learned potential against DFT, paired in order of frequency and not by symmetry. An imaginary frequency is drawn as negative.


```
Our DFT code, r²SCAN+rVV10, a relaxation of the cell and the atoms: 45 atoms (P1 at rest), 3×3×2 k-points, 500 eV, 17 s on one NVIDIA H100 GPU
Our DFT code, r²SCAN+rVV10, the forces and stress at rest: 45 atoms (P1 at rest), 3×3×2 k-points, 500 eV, 5 s on one NVIDIA H100 GPU
Our DFT code, r²SCAN+rVV10, the forces of a displaced cell: 45 atoms (P1 at rest), 3×3×2 k-points, 500 eV, 5 s (median of 270 runs) on one NVIDIA H100 GPU
Our DFT code, r²SCAN+rVV10, the forces of a frozen mode: 45 atoms (P1 at rest), 3×3×2 k-points, 500 eV, 5 s (median of 4 runs) on one NVIDIA H100 GPU
Our DFT code, r²SCAN+rVV10, the forces of a frozen mode: 45 atoms (P1 at rest), 4×4×3 k-points, 500 eV, 7 s (median of 4 runs) on one NVIDIA H100 GPU
Our DFT code, r²SCAN+rVV10, the forces of a frozen mode: 45 atoms (P1 at rest), 3×3×2 k-points, 650 eV, 6 s (median of 4 runs) on one NVIDIA H100 GPU
```

### Limits

Only Γ was calculated, so these modes say nothing of distortions that enlarge the cell. They are harmonic, at 0 K.

## Permittivity and Born charges: polymorph S6 of K2Tl2Ag2Sn9Au3Cl27

### The electrons' response

A steady field polarises the electrons while the nuclei stay where they are. Density-functional perturbation theory gives that response, local fields included, here in r²SCAN in our DFT code, starting from a mesh of 2×2×2 k-points. The cell is the one that was relaxed for the vibrations, in r²SCAN+rVV10, and the axes are its Cartesian ones. The gap in this run is 2.34 eV.

It returned the following, as our script lays it out, with the sites numbered from 0 in the order Cl1, Cl2, Cl3, Cl4, Cl5, Cl6, Cl7, Cl8, Cl9, Cl10, Cl11, Cl12, Cl13, Cl14, Cl15, Cl16, Cl17, Cl18, Cl19, Cl20, Cl21, Cl22, Cl23, Cl24, Cl25, Cl26, Cl27, K1, K2, Ag1, Ag2, Sn1, Sn2, Sn3, Sn4, Sn5, Sn6, Sn7, Sn8, Sn9, Au1, Au2, Au3, Tl1, Tl2.

```
  ε∞ (high-frequency dielectric tensor):
        3.980992     0.007089     0.008352
        0.007089     4.130824     0.105744
        0.008352     0.105744     3.872621
  Born effective charges Z* (e; rows j = field, columns β = displacement):
    site 0:
         -2.231368    -0.090604    -0.427024
         -0.457080    -1.182699    -0.130105
         -0.416058    -0.014779    -0.923844
    site 1:
         -1.215992     0.269020     0.250802
          0.213737    -2.168147    -0.940351
          0.335390    -0.682997    -1.264674
    site 2:
         -0.776684    -0.301736     0.217087
         -0.642184    -1.803162     1.188557
          0.304011     0.774728    -1.732320
    site 3:
         -1.503087    -0.968615     0.289417
         -0.673383    -1.068036     0.176510
          0.513210     0.475367    -0.869716
    site 4:
         -1.028378     0.190921     0.526087
          0.319709    -0.810415     0.094047
          0.417518     0.511910    -2.311157
    site 5:
         -1.065682     0.959340     0.235541
          0.532361    -2.180006    -0.251935
          0.358291    -0.560531    -0.714618
    site 6:
         -1.722111    -0.625704    -0.215801
         -0.263551    -0.711254    -0.073278
         -0.137021    -0.217794    -0.726870
    site 7:
         -1.377877    -0.437988     0.798702
         -0.642779    -0.976389     0.663693
          0.494721     0.158097    -1.385717
    site 8:
         -1.802169    -0.018547    -0.755464
         -0.371784    -0.647911    -0.059980
         -0.770014     0.397807    -1.892479
    site 9:
         -1.287309     0.279533    -0.779415
          0.120171    -0.953246     0.472358
         -0.448359     0.342232    -1.393661
    site 10:
         -0.746898     0.143412     0.033406
          0.025247    -2.048917     0.225591
          0.027043     0.109088    -0.973371
    site 11:
         -1.719010     0.303452     0.844791
          0.202074    -0.659251    -0.000159
          0.729801     0.000769    -1.296850
    site 12:
         -1.407688    -0.453968     0.797093
         -0.488224    -0.790133     0.546633
          0.341552     0.277679    -0.988377
    site 13:
         -0.574183    -0.093362    -0.370236
         -0.062864    -1.019305    -0.091426
         -0.353124    -0.259805    -2.601705
    site 14:
         -1.603979     1.110684    -0.217553
          1.030087    -1.399671     0.213733
         -0.269940     0.323361    -0.947173
    site 15:
         -1.267638     1.008348    -0.216041
          1.223585    -1.963410     0.079855
          0.042596    -0.197812    -0.934229
    site 16:
         -0.576109    -0.192523    -0.093382
         -0.524905    -2.032702     0.956339
          0.187436     1.273007    -1.594836
    site 17:
         -0.712269     0.238847     0.298253
          0.243981    -1.321705    -0.446600
          0.080498    -0.423204    -2.837871
    site 18:
         -0.626529     0.036083     0.163073
          0.364564    -2.271877    -0.765497
          0.308375    -0.913317    -1.042485
    site 19:
         -2.220952     0.983555     0.172029
          0.709706    -0.991459    -0.079952
          0.048734     0.002514    -0.500042
    site 20:
         -1.093522    -0.558430    -0.693701
         -0.305012    -1.050934    -0.599327
         -0.328721    -0.467455    -1.419448
    site 21:
         -1.308376    -0.975982     0.458213
         -0.583562    -1.690971     0.465247
          0.229401     0.519858    -0.879698
    site 22:
         -2.188902    -0.449974    -0.269805
         -0.198980    -1.019622    -0.385932
         -0.032927    -0.267346    -0.714276
    site 23:
         -0.813053    -0.059136     0.566584
         -0.127447    -1.169188     0.210930
          0.471888     0.086294    -1.920513
    site 24:
         -1.509785     0.904238    -0.246799
          0.893729    -1.950761    -0.188058
         -0.267107    -0.099765    -0.892819
    site 25:
         -0.862396    -0.025875     0.057311
          0.304711    -2.332844    -0.411654
          0.164129    -0.667553    -0.810552
    site 26:
         -1.870586    -0.050764    -1.089078
         -0.383984    -0.507610    -0.212274
         -0.896275     0.156341    -1.630311
    site 27:
          1.399427     0.041309    -0.051792
         -0.013647     1.185358    -0.103600
          0.147608    -0.037871     1.292934
    site 28:
          1.459945     0.064412    -0.040339
          0.060287     1.392809    -0.097482
          0.057581    -0.008623     1.159488
    site 29:
          1.297367     0.068338    -0.141248
         -0.040679     1.196022     0.237694
         -0.039927     0.326233     1.324801
    site 30:
          1.516503     0.143279     0.150960
          0.078514     1.254343     0.043241
         -0.047458     0.090753     1.088846
    site 31:
          3.260763    -0.285626     0.374746
          0.026601     3.073343    -0.077940
          0.107728     0.156913     2.451527
    site 32:
          2.491735    -0.348519    -0.256211
         -0.476267     2.617203    -0.076140
         -0.601510     0.129769     2.888418
    site 33:
          2.801295     0.101270    -0.177151
          0.251734     2.858593     0.086120
          0.075441     0.375364     3.092736
    site 34:
          2.797915    -0.644204    -0.081089
         -0.333114     3.038695    -0.271749
         -0.133130    -0.164223     2.790666
    site 35:
          1.862409    -0.419884     0.629547
          0.010891     2.569873    -0.586174
         -0.223110    -0.588660     2.982785
    site 36:
          2.257739    -0.153657    -0.294019
         -0.599289     2.879414    -0.009968
         -0.373206    -0.197658     2.991479
    site 37:
          3.285005     0.405846    -0.194239
          0.208800     2.794690     0.218785
          0.033877     0.032725     2.016459
    site 38:
          2.622135    -0.155884     0.090575
         -0.054615     2.560065     0.181507
         -0.342485    -0.280439     2.886968
    site 39:
          3.019755     0.151814     0.374819
          0.585950     2.627038    -0.111472
          0.555793    -0.184387     2.916688
    site 40:
          0.698151    -0.037431    -0.142885
         -0.105427     0.815503    -0.083121
          0.165284     0.087430     0.691959
    site 41:
          0.523513     0.038263    -0.157355
          0.060740     0.284420    -0.000032
         -0.238172    -0.213019     0.245494
    site 42:
          0.358501     0.161534     0.213416
         -0.172561     0.985886    -0.319345
          0.236246    -0.299243     0.780273
    site 43:
          2.177841    -0.072325    -0.353086
          0.108669     2.251527     0.441440
         -0.088910     0.151407     1.459346
    site 44:
          1.282534    -0.182761    -0.278741
         -0.054512     2.336843    -0.128725
         -0.426698    -0.013166     2.138746
  Z* charge neutrality: 0.00586030 e pre-enforcement
  ε∞ is read to err by 0.002774, Z* by 0.004057 e
```

This build chooses its own k-points for the field. Its relative estimates, times the values, put the error of ε∞ at 0.00277 and that of the charges at 0.00406 e.

The principal values of the electronic permittivity ε∞ are 3.835, 3.981 and 4.169, with a mean of 3.995. Their square roots, 1.958, 1.995 and 2.042, are the refractive indices well below the gap and above the vibrations.

### Born charges

A Born charge Z*(αβ) is the dipole along α that appears for each Å that the atom moves along β, which is also the force along β in a field along α. The charges have to sum to zero over the cell. Our DFT code's raw ones missed that by 0.0059 e, which it took off itself. The printed tensors come to the following in e, for one atom of each site:

| Site | Atoms | Mean | Principal values of the symmetric part |
| --- | --- | --- | --- |
| Cl1 | 1 | -1.446 | -2.42 -1.12 -0.80 |
| Cl2 | 1 | -1.550 | -2.73 -1.17 -0.75 |
| Cl3 | 1 | -1.437 | -2.88 -0.87 -0.56 |
| Cl4 | 1 | -1.147 | -2.32 -0.69 -0.44 |
| Cl5 | 1 | -1.383 | -2.49 -1.17 -0.49 |
| Cl6 | 1 | -1.320 | -2.68 -0.74 -0.54 |
| Cl7 | 1 | -1.053 | -1.93 -0.72 -0.51 |
| Cl8 | 1 | -1.247 | -2.36 -0.79 -0.60 |
| Cl9 | 1 | -1.448 | -2.61 -1.20 -0.53 |
| Cl10 | 1 | -1.211 | -2.12 -0.88 -0.63 |
| Cl11 | 1 | -1.256 | -2.08 -0.96 -0.73 |
| Cl12 | 1 | -1.225 | -2.35 -0.82 -0.51 |
| Cl13 | 1 | -1.062 | -2.10 -0.62 -0.46 |
| Cl14 | 1 | -1.398 | -2.69 -1.00 -0.51 |
| Cl15 | 1 | -1.317 | -2.65 -0.87 -0.42 |
| Cl16 | 1 | -1.388 | -2.78 -0.96 -0.43 |
| Cl17 | 1 | -1.401 | -2.99 -0.81 -0.40 |
| Cl18 | 1 | -1.624 | -2.98 -1.26 -0.63 |
| Cl19 | 1 | -1.314 | -2.74 -0.72 -0.48 |
| Cl20 | 1 | -1.237 | -2.66 -0.56 -0.49 |
| Cl21 | 1 | -1.188 | -2.20 -0.73 -0.63 |
| Cl22 | 1 | -1.293 | -2.52 -0.71 -0.64 |
| Cl23 | 1 | -1.308 | -2.31 -1.11 -0.50 |
| Cl24 | 1 | -1.301 | -2.16 -1.14 -0.61 |
| Cl25 | 1 | -1.451 | -2.66 -1.14 -0.55 |
| Cl26 | 1 | -1.335 | -2.52 -0.86 -0.62 |
| Cl27 | 1 | -1.336 | -2.76 -0.80 -0.44 |
| K1 | 1 | 1.293 | 1.15 1.31 1.42 |
| K2 | 1 | 1.337 | 1.15 1.37 1.50 |
| Ag1 | 1 | 1.273 | 0.96 1.30 1.56 |
| Ag2 | 1 | 1.287 | 1.06 1.23 1.57 |
| Sn1 | 1 | 2.929 | 2.38 3.04 3.37 |
| Sn2 | 1 | 2.666 | 2.02 2.71 3.27 |
| Sn3 | 1 | 2.918 | 2.58 2.94 3.24 |
| Sn4 | 1 | 2.876 | 2.31 2.87 3.44 |
| Sn5 | 1 | 2.472 | 1.80 2.16 3.45 |
| Sn6 | 1 | 2.710 | 1.96 3.03 3.13 |
| Sn7 | 1 | 2.699 | 1.98 2.68 3.43 |
| Sn8 | 1 | 2.690 | 2.45 2.68 2.94 |
| Sn9 | 1 | 2.854 | 2.19 2.89 3.48 |
| Au1 | 1 | 0.735 | 0.66 0.70 0.85 |
| Au2 | 1 | 0.351 | 0.11 0.29 0.65 |
| Au3 | 1 | 0.708 | 0.24 0.65 1.23 |
| Tl1 | 1 | 1.963 | 1.31 2.21 2.37 |
| Tl2 | 1 | 1.919 | 1.14 2.26 2.36 |

The mean Born charges are -1.32 on Cl (nominally -1), +1.31 on K (nominally +1), +1.28 on Ag (nominally +1), +2.76 on Sn (nominally +2), +0.60 on Au (nominally +1) and +1.94 on Tl (nominally +1). A Born charge differs from the ion's own charge because electrons shift along the bonds as their lengths change. The nominal charges are only those assumed for the formula, and needn't be the ions' own.

### The lattice's part

In a slow field the ions move too, along the modes that were calculated for the vibrations at Γ. A mode with the mass-weighted eigenvector e has the dipole p(α) = Σ Z*(αβ) e(β)/√m, summed over the atoms, and adds 4π(e²/4πε₀) p(α) p(β)/(V ω²) to the permittivity, where e²/4πε₀ = 14.400 eV Å.

For the mode that adds most, at 16 cm⁻¹ (A), |p|² is 0.02199 e²/amu, ω² is 0.00090 eV/Å²/amu and V is 1304.67 Å³. So it adds 4π × 14.400 × 0.02199/(1304.67 × 0.00090) = 3.383 to the trace, or 1.128 to the mean. All the real modes that carry a dipole follow.

| cm⁻¹ | Symmetry | Dipole p (e/√amu) | Δε xx | yy | zz | yz | xz | xy | Mean |
| --- | --- | --- | --- | --- | --- | --- | --- | --- | --- |
| 15.7 | A | 0.1390 -0.0455 -0.0241 | 2.975 | 0.319 | 0.089 | 0.169 | -0.516 | -0.974 | 1.128 |
| 18.3 | A | -0.0481 0.0628 -0.0094 | 0.262 | 0.446 | 0.010 | -0.067 | 0.051 | -0.342 | 0.240 |
| 19.3 | A | 0.0213 0.0592 0.0001 | 0.046 | 0.354 | 0.000 | 0.001 | 0.000 | 0.127 | 0.133 |
| 22.4 | A | 0.0130 0.0101 0.0126 | 0.013 | 0.008 | 0.012 | 0.010 | 0.012 | 0.010 | 0.011 |
| 23.4 | A | 0.0217 -0.0012 0.0182 | 0.033 | 0.000 | 0.023 | -0.001 | 0.027 | -0.002 | 0.019 |
| 24.6 | A | 0.0381 0.0006 -0.0204 | 0.090 | 0.000 | 0.026 | -0.001 | -0.049 | 0.001 | 0.039 |
| 25.9 | A | -0.0949 0.0484 -0.0020 | 0.508 | 0.132 | 0.000 | -0.005 | 0.011 | -0.259 | 0.213 |
| 26.4 | A | -0.0253 -0.0163 0.1043 | 0.035 | 0.014 | 0.588 | -0.092 | -0.142 | 0.022 | 0.212 |
| 28.1 | A | 0.0392 -0.0040 -0.0244 | 0.073 | 0.001 | 0.028 | 0.005 | -0.046 | -0.007 | 0.034 |
| 29.1 | A | -0.0327 -0.0267 0.0169 | 0.048 | 0.032 | 0.013 | -0.020 | -0.025 | 0.039 | 0.031 |
| 29.7 | A | -0.0593 -0.0464 -0.0209 | 0.150 | 0.092 | 0.019 | 0.042 | 0.053 | 0.118 | 0.087 |
| 32.4 | A | -0.0175 0.0237 0.0508 | 0.011 | 0.020 | 0.093 | 0.043 | -0.032 | -0.015 | 0.041 |
| 33.3 | A | -0.0462 -0.0075 0.0127 | 0.073 | 0.002 | 0.006 | -0.003 | -0.020 | 0.012 | 0.027 |
| 34.6 | A | 0.0283 0.0289 0.0616 | 0.025 | 0.026 | 0.120 | 0.056 | 0.055 | 0.026 | 0.057 |
| 35.8 | A | 0.0141 0.0064 0.0587 | 0.006 | 0.001 | 0.102 | 0.011 | 0.025 | 0.003 | 0.036 |
| 36.4 | A | -0.0797 -0.0197 0.0189 | 0.181 | 0.011 | 0.010 | -0.011 | -0.043 | 0.045 | 0.067 |
| 37.4 | A | 0.0095 -0.0280 -0.0822 | 0.002 | 0.021 | 0.183 | 0.062 | -0.021 | -0.007 | 0.069 |
| 38.9 | A | -0.0059 -0.0860 -0.0642 | 0.001 | 0.184 | 0.103 | 0.138 | 0.009 | 0.013 | 0.096 |
| 40.2 | A | -0.0413 0.1212 0.0094 | 0.040 | 0.342 | 0.002 | 0.026 | -0.009 | -0.117 | 0.128 |
| 41.4 | A | -0.0185 0.0080 0.0626 | 0.008 | 0.001 | 0.086 | 0.011 | -0.025 | -0.003 | 0.032 |
| 42.5 | A | 0.0885 -0.0238 0.0586 | 0.164 | 0.012 | 0.072 | -0.029 | 0.108 | -0.044 | 0.082 |
| 44.3 | A | 0.0210 -0.0447 0.0616 | 0.009 | 0.038 | 0.073 | -0.053 | 0.025 | -0.018 | 0.040 |
| 44.6 | A | 0.0085 0.0759 0.0328 | 0.001 | 0.109 | 0.020 | 0.047 | 0.005 | 0.012 | 0.044 |
| 46.8 | A | 0.0204 -0.0236 -0.0411 | 0.007 | 0.010 | 0.029 | 0.017 | -0.014 | -0.008 | 0.015 |
| 48.1 | A | -0.1057 -0.0494 -0.0382 | 0.182 | 0.040 | 0.024 | 0.031 | 0.066 | 0.085 | 0.082 |
| 49.0 | A | 0.1214 -0.0316 -0.1010 | 0.232 | 0.016 | 0.160 | 0.050 | -0.193 | -0.060 | 0.136 |
| 50.3 | A | -0.0359 -0.0368 0.0453 | 0.019 | 0.020 | 0.031 | -0.025 | -0.024 | 0.020 | 0.023 |
| 51.5 | A | -0.0442 0.1410 -0.0356 | 0.028 | 0.283 | 0.018 | -0.071 | 0.022 | -0.089 | 0.109 |
| 52.4 | A | 0.0075 -0.0788 0.0585 | 0.001 | 0.085 | 0.047 | -0.063 | 0.006 | -0.008 | 0.044 |
| 54.4 | A | 0.0430 0.1447 -0.0885 | 0.024 | 0.267 | 0.100 | -0.163 | -0.048 | 0.079 | 0.130 |
| 54.6 | A | 0.0683 -0.0414 -0.0493 | 0.059 | 0.022 | 0.031 | 0.026 | -0.043 | -0.036 | 0.037 |
| 55.6 | A | 0.0542 0.0535 0.0840 | 0.036 | 0.035 | 0.086 | 0.055 | 0.056 | 0.035 | 0.052 |
| 56.9 | A | -0.0083 0.0303 -0.0220 | 0.001 | 0.011 | 0.006 | -0.008 | 0.002 | -0.003 | 0.006 |
| 57.9 | A | 0.0131 0.0047 -0.0136 | 0.002 | 0.000 | 0.002 | -0.001 | -0.002 | 0.001 | 0.001 |
| 59.8 | A | 0.0567 0.0246 -0.0488 | 0.034 | 0.006 | 0.025 | -0.013 | -0.029 | 0.015 | 0.022 |
| 61.4 | A | -0.0870 -0.0058 -0.0426 | 0.076 | 0.000 | 0.018 | 0.002 | 0.037 | 0.005 | 0.031 |
| 64.3 | A | 0.0141 0.0981 0.1228 | 0.002 | 0.088 | 0.138 | 0.110 | 0.016 | 0.013 | 0.076 |
| 65.8 | A | -0.0515 0.0961 -0.0637 | 0.023 | 0.080 | 0.035 | -0.053 | 0.029 | -0.043 | 0.046 |
| 66.7 | A | -0.0534 -0.0096 0.0613 | 0.024 | 0.001 | 0.032 | -0.005 | -0.028 | 0.004 | 0.019 |
| 67.3 | A | 0.0786 -0.0626 0.0033 | 0.051 | 0.033 | 0.000 | -0.002 | 0.002 | -0.041 | 0.028 |
| 69.1 | A | -0.0750 -0.0051 0.0260 | 0.044 | 0.000 | 0.005 | -0.001 | -0.015 | 0.003 | 0.017 |
| 70.2 | A | -0.0041 -0.0733 0.0467 | 0.000 | 0.041 | 0.017 | -0.026 | -0.001 | 0.002 | 0.019 |
| 71.2 | A | -0.0837 -0.0430 -0.1115 | 0.052 | 0.014 | 0.093 | 0.036 | 0.069 | 0.027 | 0.053 |
| 71.8 | A | -0.0456 0.1644 -0.0216 | 0.015 | 0.198 | 0.003 | -0.026 | 0.007 | -0.055 | 0.072 |
| 73.6 | A | 0.0881 -0.0064 -0.0510 | 0.054 | 0.000 | 0.018 | 0.002 | -0.031 | -0.004 | 0.024 |
| 75.3 | A | 0.0665 -0.0511 0.0409 | 0.029 | 0.017 | 0.011 | -0.014 | 0.018 | -0.023 | 0.019 |
| 76.7 | A | -0.1526 0.1485 0.1124 | 0.149 | 0.141 | 0.081 | 0.107 | -0.110 | -0.145 | 0.124 |
| 77.6 | A | 0.0388 0.0317 0.0336 | 0.009 | 0.006 | 0.007 | 0.007 | 0.008 | 0.008 | 0.008 |
| 80.3 | A | 0.1215 0.0356 0.0259 | 0.086 | 0.007 | 0.004 | 0.005 | 0.018 | 0.025 | 0.033 |
| 82.0 | A | -0.2094 -0.0332 -0.0606 | 0.246 | 0.006 | 0.021 | 0.011 | 0.071 | 0.039 | 0.091 |
| 83.7 | A | -0.0834 -0.0625 -0.0098 | 0.037 | 0.021 | 0.001 | 0.003 | 0.004 | 0.028 | 0.020 |
| 84.6 | A | 0.1137 -0.0393 0.0874 | 0.068 | 0.008 | 0.040 | -0.018 | 0.052 | -0.024 | 0.039 |
| 86.4 | A | -0.0125 -0.0444 -0.1602 | 0.001 | 0.010 | 0.130 | 0.036 | 0.010 | 0.003 | 0.047 |
| 86.7 | A | 0.0729 0.1481 -0.0372 | 0.027 | 0.110 | 0.007 | -0.028 | -0.014 | 0.054 | 0.048 |
| 89.2 | A | -0.0195 0.0278 0.0415 | 0.002 | 0.004 | 0.008 | 0.005 | -0.004 | -0.003 | 0.005 |
| 89.5 | A | 0.0552 -0.0656 0.0107 | 0.014 | 0.020 | 0.001 | -0.003 | 0.003 | -0.017 | 0.012 |
| 92.2 | A | 0.0983 0.0256 -0.0126 | 0.043 | 0.003 | 0.001 | -0.001 | -0.005 | 0.011 | 0.015 |
| 93.1 | A | -0.0367 0.2210 0.0727 | 0.006 | 0.212 | 0.023 | 0.070 | -0.012 | -0.035 | 0.080 |
| 94.5 | A | -0.0911 0.1140 0.1315 | 0.035 | 0.055 | 0.073 | 0.063 | -0.051 | -0.044 | 0.054 |
| 95.3 | A | -0.0356 -0.0412 0.0518 | 0.005 | 0.007 | 0.011 | -0.009 | -0.008 | 0.006 | 0.008 |
| 97.9 | A | -0.0588 -0.0299 0.0465 | 0.014 | 0.004 | 0.009 | -0.005 | -0.011 | 0.007 | 0.009 |
| 100.1 | A | -0.0055 -0.1427 0.0967 | 0.000 | 0.077 | 0.035 | -0.052 | -0.002 | 0.003 | 0.037 |
| 102.8 | A | -0.1522 0.0934 0.0213 | 0.083 | 0.031 | 0.002 | 0.007 | -0.012 | -0.051 | 0.039 |
| 104.4 | A | 0.2257 -0.0119 0.0742 | 0.176 | 0.000 | 0.019 | -0.003 | 0.058 | -0.009 | 0.065 |
| 105.2 | A | -0.1454 0.0128 0.0972 | 0.072 | 0.001 | 0.032 | 0.004 | -0.048 | -0.006 | 0.035 |
| 106.0 | A | -0.0286 0.0953 -0.0763 | 0.003 | 0.031 | 0.020 | -0.024 | 0.007 | -0.009 | 0.018 |
| 107.1 | A | -0.0326 -0.1714 0.1093 | 0.004 | 0.097 | 0.039 | -0.062 | -0.012 | 0.018 | 0.046 |
| 109.3 | A | -0.1622 0.0551 -0.0926 | 0.083 | 0.010 | 0.027 | -0.016 | 0.047 | -0.028 | 0.040 |
| 111.6 | A | 0.1130 0.0323 0.0707 | 0.039 | 0.003 | 0.015 | 0.007 | 0.024 | 0.011 | 0.019 |
| 112.7 | A | -0.0624 -0.0099 0.1413 | 0.012 | 0.000 | 0.059 | -0.004 | -0.026 | 0.002 | 0.024 |
| 115.0 | A | 0.0347 -0.0103 -0.0599 | 0.003 | 0.000 | 0.010 | 0.002 | -0.006 | -0.001 | 0.005 |
| 116.3 | A | 0.0652 0.1428 0.0024 | 0.012 | 0.057 | 0.000 | 0.001 | 0.000 | 0.026 | 0.023 |
| 118.0 | A | 0.0629 -0.0586 0.0517 | 0.011 | 0.009 | 0.007 | -0.008 | 0.009 | -0.010 | 0.009 |
| 118.9 | A | 0.2592 -0.0907 0.2053 | 0.179 | 0.022 | 0.113 | -0.050 | 0.142 | -0.063 | 0.105 |
| 121.1 | A | -0.1510 0.0828 0.0397 | 0.059 | 0.018 | 0.004 | 0.008 | -0.015 | -0.032 | 0.027 |
| 122.3 | A | -0.1348 -0.1756 -0.1635 | 0.046 | 0.078 | 0.067 | 0.072 | 0.056 | 0.060 | 0.064 |
| 124.7 | A | 0.1688 -0.0719 0.0087 | 0.069 | 0.013 | 0.000 | -0.002 | 0.004 | -0.029 | 0.027 |
| 126.6 | A | -0.0631 -0.0561 -0.0828 | 0.009 | 0.007 | 0.016 | 0.011 | 0.012 | 0.008 | 0.011 |
| 127.5 | A | -0.0218 -0.0287 -0.1001 | 0.001 | 0.002 | 0.023 | 0.007 | 0.005 | 0.001 | 0.009 |
| 128.2 | A | -0.1803 0.1065 0.0979 | 0.075 | 0.026 | 0.022 | 0.024 | -0.040 | -0.044 | 0.041 |
| 130.0 | A | -0.0500 -0.0131 0.1036 | 0.006 | 0.000 | 0.024 | -0.003 | -0.012 | 0.001 | 0.010 |
| 132.9 | A | 0.0157 -0.2516 0.2157 | 0.001 | 0.135 | 0.099 | -0.116 | 0.007 | -0.008 | 0.078 |
| 133.6 | A | 0.0042 0.0235 -0.0109 | 0.000 | 0.001 | 0.000 | -0.001 | 0.000 | 0.000 | 0.000 |
| 134.5 | A | -0.0870 -0.2406 0.0772 | 0.016 | 0.121 | 0.012 | -0.039 | -0.014 | 0.044 | 0.050 |
| 138.5 | A | -0.1538 -0.0832 0.2370 | 0.046 | 0.014 | 0.110 | -0.039 | -0.072 | 0.025 | 0.057 |
| 140.0 | A | -0.2017 0.0508 0.0831 | 0.078 | 0.005 | 0.013 | 0.008 | -0.032 | -0.020 | 0.032 |
| 141.0 | A | -0.0253 -0.0660 0.0591 | 0.001 | 0.008 | 0.007 | -0.007 | -0.003 | 0.003 | 0.005 |
| 143.4 | A | 0.0661 0.0822 -0.1486 | 0.008 | 0.012 | 0.040 | -0.022 | -0.018 | 0.010 | 0.020 |
| 149.2 | A | 0.1744 -0.0325 0.0995 | 0.051 | 0.002 | 0.017 | -0.005 | 0.029 | -0.010 | 0.023 |
| 150.7 | A | -0.1155 -0.2410 -0.0624 | 0.022 | 0.096 | 0.006 | 0.025 | 0.012 | 0.046 | 0.042 |
| 152.6 | A | -0.0647 0.0622 -0.0291 | 0.007 | 0.006 | 0.001 | -0.003 | 0.003 | -0.007 | 0.005 |
| 156.1 | A | -0.0331 -0.0011 0.0015 | 0.002 | 0.000 | 0.000 | 0.000 | 0.000 | 0.000 | 0.001 |
| 157.4 | A | 0.0458 0.0867 -0.0384 | 0.003 | 0.011 | 0.002 | -0.005 | -0.003 | 0.006 | 0.006 |
| 157.9 | A | 0.0403 -0.0209 0.1110 | 0.002 | 0.001 | 0.019 | -0.004 | 0.007 | -0.001 | 0.007 |
| 161.4 | A | -0.1396 -0.0336 0.1390 | 0.028 | 0.002 | 0.028 | -0.007 | -0.028 | 0.007 | 0.019 |
| 165.9 | A | 0.0692 0.0804 -0.0354 | 0.007 | 0.009 | 0.002 | -0.004 | -0.003 | 0.008 | 0.006 |
| 170.3 | A | 0.1102 -0.1530 0.1109 | 0.016 | 0.030 | 0.016 | -0.022 | 0.016 | -0.022 | 0.021 |
| 172.8 | A | -0.0142 0.0660 -0.0420 | 0.000 | 0.006 | 0.002 | -0.004 | 0.001 | -0.001 | 0.003 |
| 175.8 | A | 0.0289 0.0187 0.0104 | 0.001 | 0.000 | 0.000 | 0.000 | 0.000 | 0.001 | 0.001 |
| 178.2 | A | -0.1539 -0.0152 0.2484 | 0.028 | 0.000 | 0.073 | -0.004 | -0.045 | 0.003 | 0.034 |
| 185.4 | A | -0.0341 -0.1297 -0.0543 | 0.001 | 0.018 | 0.003 | 0.008 | 0.002 | 0.005 | 0.008 |
| 187.8 | A | 0.0067 -0.0556 -0.0509 | 0.000 | 0.003 | 0.003 | 0.003 | 0.000 | 0.000 | 0.002 |
| 188.4 | A | 0.0647 -0.1325 0.1848 | 0.004 | 0.019 | 0.036 | -0.026 | 0.013 | -0.009 | 0.020 |
| 188.7 | A | -0.0605 -0.1268 0.2696 | 0.004 | 0.017 | 0.077 | -0.036 | -0.017 | 0.008 | 0.033 |
| 193.4 | A | -0.1003 -0.1797 -0.1528 | 0.010 | 0.033 | 0.024 | 0.028 | 0.015 | 0.018 | 0.022 |
| 208.5 | A | 0.2971 -0.3171 0.1792 | 0.077 | 0.087 | 0.028 | -0.049 | 0.046 | -0.082 | 0.064 |
| 212.4 | A | -0.5448 -0.0006 0.0602 | 0.248 | 0.000 | 0.003 | 0.000 | -0.027 | 0.000 | 0.084 |
| 232.8 | A | -0.0520 0.0506 0.1819 | 0.002 | 0.002 | 0.023 | 0.006 | -0.007 | -0.002 | 0.009 |
| 252.3 | A | 0.0480 0.0365 0.6723 | 0.001 | 0.001 | 0.268 | 0.015 | 0.019 | 0.001 | 0.090 |
| 256.4 | A | 0.3510 0.2844 0.0250 | 0.071 | 0.046 | 0.000 | 0.004 | 0.005 | 0.057 | 0.039 |
| 264.9 | A | -0.1615 0.4514 -0.3914 | 0.014 | 0.110 | 0.082 | -0.095 | 0.034 | -0.039 | 0.069 |
| 265.4 | A | 0.0286 -0.5874 -0.3461 | 0.000 | 0.185 | 0.064 | 0.109 | -0.005 | -0.009 | 0.083 |
| 271.2 | A | 0.2104 0.1801 -0.2741 | 0.023 | 0.017 | 0.039 | -0.025 | -0.030 | 0.019 | 0.026 |
| 273.9 | A | -0.0188 0.1484 0.0277 | 0.000 | 0.011 | 0.000 | 0.002 | 0.000 | -0.001 | 0.004 |
| 276.5 | A | 0.1958 -0.1634 0.1072 | 0.019 | 0.013 | 0.006 | -0.009 | 0.010 | -0.016 | 0.013 |
| 281.8 | A | 0.1461 0.0527 -0.1502 | 0.010 | 0.001 | 0.011 | -0.004 | -0.010 | 0.004 | 0.007 |
| 282.3 | A | -0.2945 0.5327 0.2486 | 0.041 | 0.134 | 0.029 | 0.063 | -0.035 | -0.074 | 0.068 |
| 285.6 | A | 0.0645 0.2205 0.5194 | 0.002 | 0.022 | 0.125 | 0.053 | 0.015 | 0.007 | 0.050 |
| 287.7 | A | -0.2405 0.1096 -0.2744 | 0.026 | 0.005 | 0.034 | -0.014 | 0.030 | -0.012 | 0.022 |
| 289.0 | A | -0.5117 -0.0512 0.2687 | 0.118 | 0.001 | 0.033 | -0.006 | -0.062 | 0.012 | 0.051 |
| 292.2 | A | -0.3000 -0.2609 -0.1786 | 0.040 | 0.030 | 0.014 | 0.021 | 0.024 | 0.035 | 0.028 |
| 295.6 | A | 0.2174 -0.1742 0.2111 | 0.020 | 0.013 | 0.019 | -0.016 | 0.020 | -0.016 | 0.018 |
| 300.1 | A | -0.1404 0.4090 -0.3509 | 0.008 | 0.070 | 0.052 | -0.060 | 0.021 | -0.024 | 0.043 |
| 300.9 | A | -0.0807 0.3798 0.2397 | 0.003 | 0.060 | 0.024 | 0.038 | -0.008 | -0.013 | 0.029 |
| 307.6 | A | -0.4935 -0.3139 0.0327 | 0.097 | 0.039 | 0.000 | -0.004 | -0.006 | 0.062 | 0.046 |
| 310.4 | A | 0.0196 -0.1633 0.1229 | 0.000 | 0.010 | 0.006 | -0.008 | 0.001 | -0.001 | 0.005 |
| 315.7 | A | -0.5640 -0.0142 0.1464 | 0.120 | 0.000 | 0.008 | -0.001 | -0.031 | 0.003 | 0.043 |
| 319.9 | A | 0.0809 0.3017 0.2589 | 0.002 | 0.034 | 0.025 | 0.029 | 0.008 | 0.009 | 0.020 |
| 321.7 | A | -0.0492 0.3104 -0.1674 | 0.001 | 0.035 | 0.010 | -0.019 | 0.003 | -0.006 | 0.015 |
| 329.3 | A | 0.0433 0.3651 -0.0035 | 0.001 | 0.046 | 0.000 | 0.000 | 0.000 | 0.006 | 0.016 |
| 336.9 | A | -0.0309 0.1038 -0.1064 | 0.000 | 0.004 | 0.004 | -0.004 | 0.001 | -0.001 | 0.003 |
| 342.0 | A | -0.2499 0.0291 0.1310 | 0.020 | 0.000 | 0.006 | 0.001 | -0.011 | -0.002 | 0.009 |

With ε∞, the static permittivity is:

```
12.714  -1.652  -0.616
-1.652  10.189   0.219
-0.616   0.219   8.932
```

Its principal values are 8.83, 9.38 and 13.62, with a mean of 10.61, of which the lattice gives 62%. It is the value at fixed cell shape, harmonic and at 0 K.

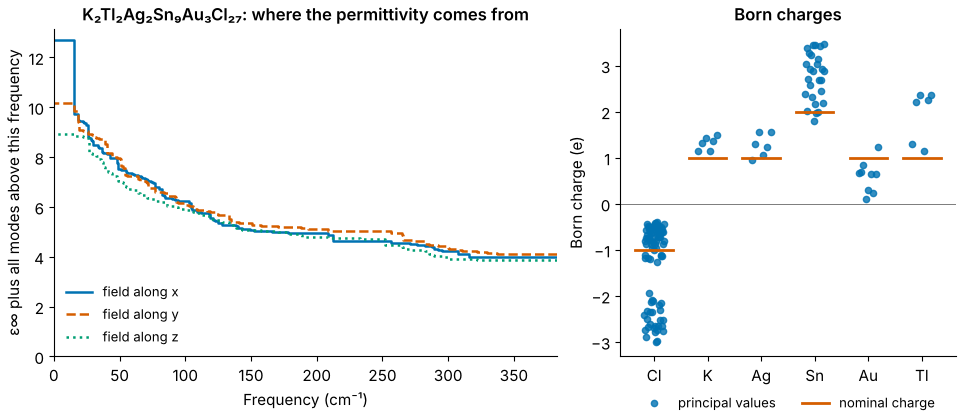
Left: the diagonal entries of the permittivity of polymorph S6 of K2Tl2Ag2Sn9Au3Cl27, as ε∞ plus what each real polar mode adds, summed from the highest mode down, so that they reach the static values at zero frequency. Right: the three principal values of the Born charge of each site, by element.

### Longitudinal modes

A long longitudinal wave of polarisation carries its own field, which stiffens it. For a wave along the unit vector q, the dynamical matrix gains 4π(e²/4πε₀) (q·p)(q·p)′/(V q·ε∞·q) between any two polar modes. The table has the polar modes' frequencies in cm⁻¹, in order, without that field and for waves along each axis. A row needn't be one mode throughout, since the field mixes them.

| No field | q along x | q along y | q along z |
| --- | --- | --- | --- |
| 15.7 | 17.3 | 15.9 | 15.7 |
| 18.3 | 18.8 | 18.6 | 18.3 |
| 19.3 | 19.4 | 19.8 | 19.3 |
| 22.4 | 22.4 | 22.4 | 22.4 |
| 23.4 | 23.4 | 23.4 | 23.4 |
| 24.6 | 24.7 | 24.6 | 24.6 |
| 25.9 | 26.3 | 26.0 | 25.9 |
| 26.4 | 26.7 | 26.5 | 27.2 |
| 28.1 | 28.3 | 28.1 | 28.2 |
| 29.1 | 29.2 | 29.2 | 29.1 |
| 29.7 | 30.1 | 29.8 | 29.7 |
| 32.4 | 32.4 | 32.4 | 32.6 |
| 33.3 | 33.5 | 33.3 | 33.3 |
| 34.6 | 34.6 | 34.6 | 34.8 |
| 35.8 | 35.8 | 35.8 | 35.9 |
| 36.4 | 36.8 | 36.4 | 36.4 |
| 37.4 | 37.4 | 37.4 | 37.7 |
| 38.9 | 38.9 | 39.1 | 39.2 |
| 40.2 | 40.3 | 41.0 | 40.3 |
| 41.4 | 41.4 | 41.4 | 41.6 |
| 42.5 | 42.9 | 42.5 | 42.7 |
| 44.3 | 44.3 | 44.3 | 44.4 |
| 44.6 | 44.6 | 44.9 | 44.7 |
| 46.8 | 46.9 | 46.9 | 46.9 |
| 48.1 | 48.3 | 48.2 | 48.1 |
| 49.0 | 49.8 | 49.0 | 49.5 |
| 50.3 | 50.5 | 50.3 | 50.4 |
| 51.5 | 51.6 | 52.0 | 51.6 |
| 52.4 | 52.4 | 52.7 | 52.5 |
| 54.4 | 54.4 | 54.6 | 54.5 |
| 54.6 | 54.8 | 55.3 | 54.9 |
| 55.6 | 55.8 | 56.2 | 56.1 |
| 56.9 | 56.9 | 57.0 | 56.9 |
| 57.9 | 57.9 | 57.9 | 57.9 |
| 59.8 | 59.9 | 59.8 | 59.9 |
| 61.4 | 61.7 | 61.4 | 61.5 |
| 64.3 | 64.3 | 64.6 | 64.9 |
| 65.8 | 65.8 | 66.1 | 66.0 |
| 66.7 | 66.8 | 66.7 | 66.9 |
| 67.3 | 67.6 | 67.5 | 67.3 |
| 69.1 | 69.3 | 69.1 | 69.1 |
| 70.2 | 70.2 | 70.3 | 70.2 |
| 71.2 | 71.4 | 71.2 | 71.6 |
| 71.8 | 71.9 | 72.8 | 71.9 |
| 73.6 | 73.8 | 73.6 | 73.8 |
| 75.3 | 75.4 | 75.4 | 75.3 |
| 76.7 | 77.3 | 77.4 | 77.2 |
| 77.6 | 77.7 | 77.8 | 77.7 |
| 80.3 | 80.6 | 80.4 | 80.4 |
| 82.0 | 83.1 | 82.1 | 82.1 |
| 83.7 | 84.0 | 83.8 | 83.7 |
| 84.6 | 85.5 | 84.6 | 84.7 |
| 86.4 | 86.4 | 86.4 | 86.7 |
| 86.7 | 87.1 | 87.3 | 87.4 |
| 89.2 | 89.2 | 89.2 | 89.3 |
| 89.5 | 89.7 | 89.7 | 89.6 |
| 92.2 | 92.5 | 92.2 | 92.2 |
| 93.1 | 93.2 | 94.0 | 93.2 |
| 94.5 | 94.8 | 95.2 | 95.0 |
| 95.3 | 95.4 | 95.8 | 95.5 |
| 97.9 | 98.0 | 97.9 | 97.9 |
| 100.1 | 100.1 | 100.7 | 100.4 |
| 102.8 | 103.1 | 103.1 | 102.8 |
| 104.4 | 104.9 | 104.4 | 104.5 |
| 105.2 | 105.9 | 105.2 | 105.4 |
| 106.0 | 106.5 | 106.1 | 106.1 |
| 107.1 | 107.2 | 108.2 | 107.5 |
| 109.3 | 110.1 | 109.5 | 109.5 |
| 111.6 | 112.0 | 111.7 | 111.7 |
| 112.7 | 112.9 | 112.7 | 113.3 |
| 115.0 | 115.1 | 115.0 | 115.1 |
| 116.3 | 116.4 | 116.8 | 116.3 |
| 118.0 | 118.0 | 118.1 | 118.0 |
| 118.9 | 120.0 | 119.1 | 119.8 |
| 121.1 | 121.7 | 121.2 | 121.1 |
| 122.3 | 123.1 | 123.2 | 123.2 |
| 124.7 | 125.8 | 124.9 | 124.7 |
| 126.6 | 126.8 | 126.7 | 126.8 |
| 127.5 | 127.5 | 127.6 | 127.7 |
| 128.2 | 129.7 | 128.5 | 128.5 |
| 130.0 | 130.5 | 130.0 | 130.3 |
| 132.9 | 133.0 | 133.5 | 133.6 |
| 133.6 | 133.6 | 133.7 | 133.9 |
| 134.5 | 134.8 | 137.0 | 134.9 |
| 138.5 | 138.9 | 139.0 | 139.6 |
| 140.0 | 141.0 | 140.1 | 140.5 |
| 141.0 | 141.8 | 141.2 | 141.3 |
| 143.4 | 143.7 | 143.6 | 144.5 |
| 149.2 | 149.9 | 149.3 | 149.6 |
| 150.7 | 151.5 | 152.2 | 150.9 |
| 152.6 | 152.9 | 153.1 | 152.7 |
| 156.1 | 156.1 | 156.1 | 156.1 |
| 157.4 | 157.5 | 157.7 | 157.5 |
| 157.9 | 158.0 | 158.0 | 158.3 |
| 161.4 | 162.0 | 161.4 | 161.9 |
| 165.9 | 166.1 | 166.1 | 166.0 |
| 170.3 | 170.6 | 170.8 | 170.5 |
| 172.8 | 172.8 | 173.0 | 172.9 |
| 175.8 | 175.8 | 175.8 | 175.8 |
| 178.2 | 178.7 | 178.2 | 179.4 |
| 185.4 | 185.4 | 185.6 | 185.4 |
| 187.8 | 187.8 | 187.9 | 187.9 |
| 188.4 | 188.5 | 188.5 | 188.5 |
| 188.7 | 188.8 | 189.2 | 190.8 |
| 193.4 | 193.6 | 194.1 | 194.3 |
| 208.5 | 209.2 | 210.4 | 209.1 |
| 212.4 | 219.2 | 212.4 | 212.5 |
| 232.8 | 232.8 | 232.8 | 233.2 |
| 252.3 | 252.3 | 252.3 | 256.3 |
| 256.4 | 258.0 | 256.9 | 256.8 |
| 264.9 | 265.2 | 265.1 | 265.2 |
| 265.4 | 265.4 | 269.7 | 268.4 |
| 271.2 | 271.7 | 272.1 | 272.9 |
| 273.9 | 273.9 | 274.4 | 274.0 |
| 276.5 | 276.9 | 276.9 | 276.7 |
| 281.8 | 281.9 | 281.8 | 281.9 |
| 282.3 | 283.1 | 284.7 | 282.8 |
| 285.6 | 285.6 | 287.1 | 287.1 |
| 287.7 | 287.9 | 288.3 | 288.5 |
| 289.0 | 291.0 | 289.1 | 291.5 |
| 292.2 | 294.2 | 293.2 | 293.9 |
| 295.6 | 297.2 | 296.0 | 296.9 |
| 300.1 | 300.4 | 300.5 | 300.6 |
| 300.9 | 301.1 | 304.9 | 307.4 |
| 307.6 | 310.4 | 309.7 | 308.1 |
| 310.4 | 310.6 | 312.6 | 311.5 |
| 315.7 | 319.8 | 315.7 | 316.3 |
| 319.9 | 321.6 | 320.7 | 321.0 |
| 321.7 | 327.0 | 324.9 | 325.2 |
| 329.3 | 329.5 | 335.0 | 329.3 |
| 336.9 | 336.9 | 338.2 | 337.3 |
| 342.0 | 344.2 | 342.1 | 342.6 |

The Lyddane–Sachs–Teller relation checks the bookkeeping: the product of the squared frequencies with the field, over that without it, has to equal ε(0)/ε∞ along q. Along x the product is 3.194, and 12.714/3.981 = 3.194. Along y the product is 2.467, and 10.189/4.131 = 2.467. Along z the product is 2.306, and 8.932/3.873 = 2.306.

Over all directions the highest polar vibration reaches 345 cm⁻¹, against 342 without the field.

### Error bars

The mean of ε∞ is 3.99 ± 0.01. Worked out again, it changes by 0.003 with ε∞ raised by the program's estimate of its error.

The mean static permittivity is 10.61 ± 0.08. Worked out again, it changes by 0.074 with every frequency raised by 0.41%, as the tests moved the first frozen mode, with its noise added in quadrature; by 0.016 with the Born charges raised by the program's estimate of their error; by 0.003 with ε∞ raised by the program's estimate of its error. In quadrature those give 0.076.

The error bars are numerical, and rounded up. They leave out the functional's own error, which is usually the larger, and all effects of temperature.


```
Our DFT code, r²SCAN, ε∞ and the Born charges: 45 atoms (P1 at rest), 2×2×2 k-points, 500 eV, 8 s on one NVIDIA H100 GPU
```

### Limits

The static value is harmonic, at 0 K and fixed cell shape, and leaves out any conduction by ions or electrons.

## Raman spectrum: polymorph S6 of K2Tl2Ag2Sn9Au3Cl27

### The Raman tensors

A vibration scatters light if it changes the polarisability. The modes are from r²SCAN+rVV10. Third-order perturbation theory in r²SCAN, in our DFT code, gives how a shift of each atom changes the cell's polarisability. It also gives an estimate of its own error.

It returned these slopes of the polarisability in Å², for a shift of each atom along each axis, and 0.244 Å² as its estimate of any one's error. They were then made to sum to zero over the atoms, and averaged over the symmetry.

| Atom | Shift | xx | yy | zz | yz | xz | xy |
| --- | --- | --- | --- | --- | --- | --- | --- |
| Cl1 | x | -13.4047 | -2.1657 | -2.5801 | -0.6028 | -0.1856 | -1.3453 |
| Cl1 | y | 2.7188 | -0.5720 | 1.1560 | -0.9439 | -0.7393 | -0.7494 |
| Cl1 | z | 0.6445 | -2.2256 | -3.9279 | 0.3923 | -2.3453 | -1.6990 |
| Cl2 | x | 2.2982 | 3.9547 | 5.3581 | 2.7238 | -0.2834 | -2.5058 |
| Cl2 | y | -7.6871 | -17.9300 | -7.6416 | -3.6307 | 0.3200 | 0.7488 |
| Cl2 | z | -3.2280 | -15.1164 | -14.5408 | -7.9328 | 4.1639 | 2.0782 |
| Cl3 | x | -4.2376 | -2.9584 | -0.9592 | -0.4770 | 0.3906 | -0.2962 |
| Cl3 | y | -1.9686 | -10.6955 | -6.8172 | 8.1506 | -0.8678 | -1.6654 |
| Cl3 | z | 3.4391 | 15.2547 | 11.0151 | -9.8471 | -0.6063 | 0.5933 |
| Cl4 | x | -12.5370 | -4.3061 | -4.7482 | 1.5179 | 2.4518 | -4.6074 |
| Cl4 | y | -11.0249 | -6.2609 | -6.5773 | 0.9479 | 2.4296 | -3.3231 |
| Cl4 | z | -2.1388 | -1.1627 | 5.2243 | -2.2547 | -2.4689 | -2.0286 |
| Cl5 | x | 5.4637 | 1.4205 | 0.4902 | 0.5903 | -3.0636 | -1.3887 |
| Cl5 | y | 0.1228 | 0.1205 | 5.9961 | -3.7515 | 0.6418 | 0.5233 |
| Cl5 | z | -8.1794 | -6.0477 | -24.7097 | 2.7961 | 3.3713 | 3.9747 |
| Cl6 | x | 6.5473 | 2.1593 | 2.8064 | -0.1319 | -1.2874 | -4.8468 |
| Cl6 | y | -8.1865 | -15.7717 | -8.1104 | -1.1588 | 1.5469 | 5.0430 |
| Cl6 | z | -0.7519 | 0.7751 | 1.2166 | -4.6244 | 2.1277 | 0.2924 |
| Cl7 | x | 18.4607 | 2.6000 | 5.1717 | -0.8588 | 2.0536 | 2.3209 |
| Cl7 | y | 8.2090 | 2.1757 | 2.5047 | 0.2699 | -0.7589 | 1.4390 |
| Cl7 | z | 7.3467 | 0.5150 | 5.0678 | 0.1836 | 1.0121 | 0.2561 |
| Cl8 | x | 7.4189 | 6.0147 | 0.4241 | -0.5382 | -3.1840 | 4.3625 |
| Cl8 | y | 3.5811 | 6.1213 | 0.7993 | -3.9435 | -1.2694 | 3.1727 |
| Cl8 | z | -5.2863 | -10.0647 | -6.9426 | 1.6177 | 1.6827 | -4.1135 |
| Cl9 | x | 18.0677 | 6.8843 | 5.1818 | 4.0142 | 3.9198 | 3.7168 |
| Cl9 | y | -2.4943 | -2.2432 | -4.3312 | 0.7931 | 0.1297 | 1.2813 |
| Cl9 | z | 4.8781 | 5.7677 | 11.3928 | 1.8424 | 4.6618 | 4.3016 |
| Cl10 | x | -10.1230 | -3.4431 | -5.8118 | 0.4541 | -5.1619 | 2.3054 |
| Cl10 | y | 2.5760 | 5.3512 | 1.9861 | -2.3435 | 0.1275 | -0.1928 |
| Cl10 | z | -13.3663 | -8.1449 | -13.2092 | 1.1918 | -5.4489 | 2.7624 |
| Cl11 | x | 0.6576 | -0.2594 | 1.2520 | -2.1216 | 0.4301 | 0.1696 |
| Cl11 | y | 5.4909 | 28.3135 | 10.0127 | 4.4236 | -0.4109 | -4.3501 |
| Cl11 | z | 1.3006 | 4.4371 | -0.1844 | 4.7778 | 0.4454 | -1.8581 |
| Cl12 | x | -23.1265 | -6.1788 | -6.9189 | -2.0666 | 6.5251 | 4.8677 |
| Cl12 | y | -0.1628 | -0.4702 | -1.6820 | 2.6969 | -0.3581 | -3.5235 |
| Cl12 | z | 10.6177 | 4.8134 | 12.9477 | 0.3228 | -5.9817 | -3.9547 |
| Cl13 | x | -12.6417 | -4.6953 | -3.0421 | 1.4284 | 2.1191 | -4.3322 |
| Cl13 | y | -2.7874 | -2.9891 | -0.6185 | 2.7042 | -0.0697 | -3.9763 |
| Cl13 | z | 9.0762 | 6.3307 | 8.3141 | -1.0561 | -2.0614 | 5.1631 |
| Cl14 | x | -0.3145 | 0.2785 | -1.2180 | 0.8980 | -3.0579 | -1.3568 |
| Cl14 | y | -3.1067 | -11.3349 | -3.4982 | -8.0403 | 0.0858 | 1.2934 |
| Cl14 | z | -5.5652 | -12.1179 | -15.3887 | -0.1471 | -2.1121 | 1.6937 |
| Cl15 | x | -17.4188 | -8.2753 | -4.9475 | 1.2866 | -2.5312 | 6.7125 |
| Cl15 | y | 8.1695 | 8.5664 | 3.9983 | -0.5038 | 1.0787 | -7.1221 |
| Cl15 | z | 1.6704 | 1.4381 | -2.2881 | 2.5889 | -2.3448 | -2.2464 |
| Cl16 | x | -7.9301 | -8.4492 | -3.5672 | 0.8534 | -2.6072 | 5.8595 |
| Cl16 | y | 6.3380 | 12.8709 | 4.6897 | 0.1535 | 1.1153 | -6.3881 |
| Cl16 | z | -6.7249 | -6.2192 | -4.2694 | 3.3639 | -1.4680 | 5.4820 |
| Cl17 | x | 7.4893 | -0.0220 | 1.5495 | 4.2534 | 1.9661 | 0.4263 |
| Cl17 | y | -0.4791 | 5.6601 | 2.6457 | -1.7315 | 2.3912 | 0.6719 |
| Cl17 | z | 2.1437 | 2.2152 | 0.1921 | 3.8147 | 0.4456 | -0.2951 |
| Cl18 | x | 2.1824 | -0.0266 | -1.4941 | 0.6897 | 1.3700 | 0.8012 |
| Cl18 | y | 1.8414 | 5.2920 | 0.8962 | 2.2323 | -0.1571 | -1.1402 |
| Cl18 | z | 6.4527 | 11.6228 | 37.6531 | 0.3213 | -5.6920 | -2.1349 |
| Cl19 | x | -2.7545 | -9.2408 | -5.7097 | -4.3566 | 0.8719 | 1.5421 |
| Cl19 | y | 5.8195 | 28.7951 | 13.4305 | 11.5213 | -0.8606 | 2.2516 |
| Cl19 | z | 2.5038 | 14.0110 | 10.4697 | 10.7946 | -2.8175 | -0.3347 |
| Cl20 | x | 23.1889 | 4.7654 | 4.0408 | -1.0357 | -1.4222 | -4.4371 |
| Cl20 | y | -16.1643 | -6.2878 | -2.8499 | 0.0957 | -0.6073 | 5.4139 |
| Cl20 | z | 1.4749 | 0.8402 | -1.9098 | -1.7808 | 2.5768 | -2.6784 |
| Cl21 | x | 6.7448 | 2.0732 | 2.4062 | -0.2199 | 3.7986 | 2.5518 |
| Cl21 | y | 4.8927 | 6.6285 | 0.6584 | 1.1048 | 1.2184 | 1.3749 |
| Cl21 | z | 9.6801 | 4.1713 | 8.5259 | 1.3032 | 6.0513 | 1.9951 |
| Cl22 | x | 8.2960 | 5.3003 | 0.6850 | -0.8779 | -3.5482 | 6.6511 |
| Cl22 | y | 15.5265 | 11.4659 | 3.5693 | -2.0078 | -2.7794 | 5.6117 |
| Cl22 | z | -9.2863 | -4.7010 | -7.3575 | 3.4187 | 2.9179 | -2.9396 |
| Cl23 | x | 8.3540 | 4.1134 | 2.6722 | 0.6813 | -0.4734 | -1.6615 |
| Cl23 | y | 1.4702 | 3.6657 | -0.4204 | 0.4965 | 1.7200 | 3.7896 |
| Cl23 | z | 0.6354 | 0.8604 | 3.5149 | 0.1236 | 2.8776 | 1.6566 |
| Cl24 | x | -2.6200 | -1.4409 | -0.3688 | -0.0907 | 2.0375 | -1.9917 |
| Cl24 | y | -0.2544 | -3.4452 | 0.2734 | 3.4032 | -0.3909 | -2.0370 |
| Cl24 | z | 1.8015 | 2.9434 | 5.3190 | -0.4668 | -0.9643 | -0.2649 |
| Cl25 | x | -2.7770 | -3.3547 | -0.5908 | 1.4190 | -1.7525 | 3.7123 |
| Cl25 | y | 7.3658 | 9.8054 | 2.6611 | -0.3883 | 1.5477 | -2.6947 |
| Cl25 | z | -0.8095 | -0.0353 | 4.8350 | 2.2155 | -0.2435 | 0.9622 |
| Cl26 | x | 3.0347 | 5.1795 | 2.1226 | 3.4040 | -1.0823 | -3.8952 |
| Cl26 | y | -8.6056 | -20.0871 | -6.0511 | -5.5362 | -1.9860 | -3.9315 |
| Cl26 | z | -2.3105 | -2.8490 | -3.2300 | -3.7715 | -0.0370 | -0.2603 |
| Cl27 | x | -16.7733 | -4.3800 | -5.6651 | -3.5270 | -8.4898 | -3.6174 |
| Cl27 | y | -0.2177 | 3.4973 | 0.5881 | -0.8786 | -1.5731 | -1.5578 |
| Cl27 | z | -10.5659 | -4.0240 | -13.4435 | -2.0196 | -4.4707 | -4.3681 |
| K1 | x | 1.6809 | -0.1359 | 0.3540 | 0.3098 | -0.3494 | -0.1921 |
| K1 | y | -0.3102 | 0.6911 | 0.2312 | 0.3842 | 0.3572 | -0.3286 |
| K1 | z | 0.4066 | -0.0758 | -0.1803 | 0.4431 | -0.0057 | -0.0363 |
| K2 | x | -0.2368 | -0.6434 | 0.2258 | 0.7004 | -0.3224 | -0.6697 |
| K2 | y | -0.3669 | -0.6956 | 0.2694 | -0.6697 | 0.3775 | 0.6850 |
| K2 | z | -0.7368 | -0.8585 | 0.2094 | 0.4982 | -0.4734 | 0.1428 |
| Ag1 | x | 1.6620 | -0.5184 | -0.3011 | -0.0195 | 3.1470 | 3.0191 |
| Ag1 | y | 4.5281 | -1.4258 | -0.5086 | -1.2470 | 2.2140 | 1.2673 |
| Ag1 | z | 2.5325 | -0.1412 | -0.6348 | -0.6899 | -2.5155 | -1.4375 |
| Ag2 | x | 2.5546 | -0.4634 | -1.7693 | 1.2196 | -0.7885 | -0.1995 |
| Ag2 | y | 3.2010 | -1.0322 | 1.1330 | -0.5181 | 1.7950 | -2.5020 |
| Ag2 | z | -3.5722 | 0.5512 | 2.5909 | 0.7824 | 0.2741 | 4.4380 |
| Sn1 | x | 9.8808 | 5.2426 | 3.2374 | -3.3487 | 2.3556 | -1.9596 |
| Sn1 | y | 1.1635 | 17.9695 | 5.8860 | 0.5567 | -1.1761 | -0.1800 |
| Sn1 | z | 2.7409 | 0.5589 | 0.7900 | 3.6631 | 0.9127 | -3.2090 |
| Sn2 | x | -8.5588 | -2.1148 | -8.7113 | 3.4016 | 1.7345 | 1.5781 |
| Sn2 | y | 0.0127 | 6.2640 | 3.7847 | 1.3586 | -1.3453 | -2.8622 |
| Sn2 | z | 2.4455 | 2.6607 | 6.2194 | 0.5585 | -1.7744 | -4.4563 |
| Sn3 | x | -5.3912 | -1.6770 | -5.8566 | 0.0308 | 0.8276 | 0.0682 |
| Sn3 | y | -1.1336 | -7.6938 | -7.1404 | -3.0967 | 3.9164 | 2.6017 |
| Sn3 | z | -1.9790 | -4.8515 | -0.9805 | -1.5679 | -1.9728 | 0.0443 |
| Sn4 | x | 8.3428 | 3.2922 | 8.5546 | 0.5543 | 1.2940 | 2.5450 |
| Sn4 | y | -0.3382 | -13.9188 | -4.1399 | -0.6762 | -3.1475 | -2.8737 |
| Sn4 | z | 0.3608 | -2.9413 | -3.9090 | 1.8737 | 3.0276 | -0.0344 |
| Sn5 | x | 2.5363 | 4.5150 | 4.9601 | -4.2940 | 3.9775 | -6.8024 |
| Sn5 | y | -4.8993 | -6.3228 | -1.9249 | 3.7843 | -3.2306 | 1.7617 |
| Sn5 | z | 4.2832 | 7.6353 | 11.7600 | -3.5215 | 2.9690 | -2.5355 |
| Sn6 | x | 6.7473 | 9.7611 | 10.5832 | 0.5169 | 0.4851 | -1.7367 |
| Sn6 | y | 2.1855 | 2.2768 | -5.7082 | 0.8066 | -1.3230 | 7.0263 |
| Sn6 | z | 1.0919 | -2.5109 | -14.1277 | -1.8107 | 6.7175 | 1.0923 |
| Sn7 | x | -11.6321 | -3.0819 | 0.7439 | -0.4148 | -0.2904 | -0.0049 |
| Sn7 | y | -2.1232 | -2.6422 | -2.2606 | -1.5225 | -0.3145 | -5.2730 |
| Sn7 | z | 0.9444 | -1.6174 | -4.0214 | -3.5704 | -3.9512 | 1.6795 |
| Sn8 | x | -3.7358 | 0.8487 | 1.0235 | 0.5698 | -3.0221 | -2.0488 |
| Sn8 | y | -7.1734 | -18.3271 | -1.1973 | -3.4978 | -1.1308 | 2.0454 |
| Sn8 | z | -5.2815 | -5.7991 | -12.0533 | -2.7821 | -0.3952 | 1.6727 |
| Sn9 | x | 4.8273 | -0.9576 | 7.0456 | -4.1908 | 0.0121 | -0.3438 |
| Sn9 | y | 3.1589 | 2.2215 | 3.6537 | -0.3068 | 0.5607 | 1.5208 |
| Sn9 | z | 0.3915 | 0.8383 | -1.0538 | -1.1900 | 2.5678 | -0.5271 |
| Au1 | x | 0.4448 | -3.7747 | -7.3669 | 0.8292 | -0.7866 | 1.6457 |
| Au1 | y | 1.4913 | -10.4294 | 2.5280 | -2.2920 | 0.8873 | 1.1837 |
| Au1 | z | -0.9314 | -1.6568 | 2.7814 | 3.0764 | -2.3503 | 2.0245 |
| Au2 | x | 3.5081 | -4.1318 | 0.2112 | -1.2833 | 0.8487 | -1.1436 |
| Au2 | y | -4.7591 | 0.7803 | -3.6843 | 4.0115 | -2.0128 | 1.2601 |
| Au2 | z | -1.7834 | -0.5602 | 4.5572 | -0.7679 | -1.3705 | -3.5622 |
| Au3 | x | 0.7876 | 7.0703 | 4.5215 | -2.2111 | -2.1705 | -4.5605 |
| Au3 | y | -1.1536 | -6.7274 | -1.5292 | 0.9402 | 1.7849 | 2.1106 |
| Au3 | z | 1.6930 | 7.7186 | -4.3067 | -1.1827 | 4.8179 | 5.4755 |
| Tl1 | x | -3.7591 | 1.9940 | -0.8392 | -1.8114 | 2.0269 | -0.7551 |
| Tl1 | y | -5.0426 | -0.0204 | 0.6309 | 0.6358 | -0.9305 | 2.3909 |
| Tl1 | z | 1.6228 | 0.7161 | -2.4172 | -1.3889 | 0.9056 | -3.4695 |
| Tl2 | x | -1.2039 | -0.7724 | -3.1554 | 2.1320 | 1.2174 | 1.8430 |
| Tl2 | y | 0.5763 | -1.2095 | 2.7087 | -2.7862 | 1.1939 | 0.2027 |
| Tl2 | z | 0.3187 | -2.9539 | 0.4903 | 0.4086 | -0.6553 | 0.6630 |

Summing over the atoms with a mode's eigenvector, over the roots of the masses, gives its Raman tensor, in Å²/√amu. A degenerate mode has one for each partner.

| cm⁻¹ | Symmetry | xx | yy | zz | yz | xz | xy |
| --- | --- | --- | --- | --- | --- | --- | --- |
| 15.7 | A | 0.290 | 0.077 | -0.208 | -0.002 | 0.103 | -0.083 |
| 18.3 | A | 0.056 | -0.033 | 0.298 | -0.026 | 0.066 | 0.139 |
| 19.3 | A | -0.052 | -0.169 | 0.145 | 0.266 | 0.119 | -0.066 |
| 22.4 | A | -0.180 | -0.149 | -0.017 | -0.008 | 0.168 | 0.241 |
| 23.4 | A | -0.101 | -0.158 | 0.087 | 0.042 | -0.100 | -0.136 |
| 24.6 | A | -0.115 | 0.121 | 0.187 | -0.001 | 0.054 | 0.166 |
| 25.9 | A | -0.088 | -0.056 | 0.150 | 0.165 | -0.016 | 0.062 |
| 26.4 | A | -0.018 | 0.251 | 0.093 | -0.127 | -0.130 | 0.030 |
| 28.1 | A | -0.124 | 0.320 | 0.376 | 0.035 | 0.033 | 0.129 |
| 29.1 | A | 0.221 | -0.058 | 0.190 | 0.134 | 0.284 | -0.017 |
| 29.7 | A | 0.211 | -0.080 | -0.275 | -0.053 | 0.059 | -0.001 |
| 32.4 | A | -0.028 | -0.199 | -0.184 | -0.175 | -0.077 | -0.052 |
| 33.3 | A | -0.028 | 0.109 | -0.046 | -0.154 | -0.122 | 0.338 |
| 34.6 | A | 0.163 | 0.001 | 0.001 | 0.325 | -0.111 | -0.060 |
| 35.8 | A | -0.046 | 0.113 | 0.182 | 0.070 | 0.115 | -0.022 |
| 36.4 | A | 0.198 | -0.117 | -0.134 | -0.059 | -0.260 | 0.108 |
| 37.4 | A | 0.115 | 0.661 | 0.289 | 0.166 | -0.031 | -0.263 |
| 38.9 | A | 0.058 | 0.311 | -0.357 | -0.102 | 0.013 | 0.055 |
| 40.2 | A | 0.347 | -0.313 | 0.318 | -0.149 | -0.006 | -0.016 |
| 41.4 | A | -0.315 | 0.045 | -0.062 | 0.311 | 0.284 | -0.112 |
| 42.5 | A | -0.368 | 0.528 | -0.071 | -0.044 | -0.140 | -0.027 |
| 44.3 | A | 0.010 | 0.736 | 0.267 | 0.114 | -0.043 | 0.029 |
| 44.6 | A | -0.122 | 0.429 | 0.027 | 0.096 | -0.158 | 0.112 |
| 46.8 | A | 0.255 | 0.107 | -0.698 | -0.278 | 0.139 | 0.084 |
| 48.1 | A | 0.110 | -0.087 | -0.272 | -0.001 | 0.157 | 0.017 |
| 49.0 | A | -0.076 | -0.263 | 0.196 | 0.047 | -0.125 | -0.279 |
| 50.3 | A | -0.322 | -0.039 | -0.113 | -0.065 | -0.121 | -0.103 |
| 51.5 | A | 0.080 | 0.191 | 0.422 | 0.329 | -0.125 | -0.359 |
| 52.4 | A | 0.321 | -0.053 | -0.109 | 0.225 | -0.285 | -0.084 |
| 54.4 | A | -0.062 | -0.544 | -0.017 | 0.461 | -0.252 | 0.176 |
| 54.6 | A | -0.231 | 0.307 | 0.455 | 0.110 | -0.133 | -0.141 |
| 55.6 | A | -0.234 | 0.485 | -0.045 | 0.107 | -0.130 | -0.252 |
| 56.9 | A | -0.628 | 0.458 | -0.368 | -0.238 | -0.230 | -0.032 |
| 57.9 | A | -0.306 | 0.315 | 0.454 | 0.037 | -0.048 | -0.246 |
| 59.8 | A | 0.304 | -0.715 | -0.384 | -0.055 | 0.056 | 0.185 |
| 61.4 | A | 0.001 | 0.362 | 0.400 | 0.577 | -0.228 | -0.087 |
| 64.3 | A | 0.125 | -0.595 | -0.468 | 0.112 | 0.115 | 0.063 |
| 65.8 | A | -0.163 | -0.826 | -0.049 | -0.364 | 0.078 | 0.183 |
| 66.7 | A | -0.435 | 0.342 | 0.551 | 0.364 | 0.163 | 0.021 |
| 67.3 | A | 0.356 | 0.336 | -0.466 | 0.189 | -0.009 | -0.026 |
| 69.1 | A | 0.355 | -0.093 | 0.039 | 0.337 | -0.097 | -0.203 |
| 70.2 | A | 0.166 | -0.613 | 0.376 | -0.185 | -0.119 | 0.332 |
| 71.2 | A | -0.980 | -0.042 | 0.068 | 0.019 | 0.005 | -0.048 |
| 71.8 | A | -0.409 | 0.031 | 0.470 | 0.069 | 0.104 | -0.187 |
| 73.6 | A | -0.236 | 0.191 | 0.601 | 0.091 | -0.223 | 0.215 |
| 75.3 | A | -0.352 | -0.391 | -0.508 | 0.357 | -0.249 | -0.235 |
| 76.7 | A | -0.313 | 0.207 | 0.376 | 0.031 | -0.032 | -0.109 |
| 77.6 | A | 0.107 | -0.685 | -0.813 | 0.011 | -0.358 | -0.451 |
| 80.3 | A | -0.195 | -0.188 | -0.068 | -0.335 | 0.214 | 0.122 |
| 82.0 | A | -0.444 | -0.638 | -0.368 | -0.118 | -0.245 | -0.463 |
| 83.7 | A | -0.476 | -0.199 | 0.720 | -0.334 | -0.025 | -0.395 |
| 84.6 | A | 0.149 | 0.033 | -0.388 | -0.225 | 0.228 | -0.178 |
| 86.4 | A | -0.179 | -0.571 | 0.548 | -0.279 | -0.264 | -0.804 |
| 86.7 | A | 0.133 | 0.794 | 0.010 | -0.055 | -0.050 | 0.360 |
| 89.2 | A | -0.008 | 0.916 | 0.877 | 0.076 | 0.366 | 0.611 |
| 89.5 | A | 0.305 | 0.265 | 0.531 | -0.164 | -0.074 | -0.118 |
| 92.2 | A | -0.035 | -0.084 | 0.191 | 0.435 | -0.122 | 0.407 |
| 93.1 | A | 0.071 | -0.257 | -0.526 | -0.177 | -0.197 | -0.137 |
| 94.5 | A | -0.957 | -0.907 | -0.260 | -0.408 | -0.110 | -0.129 |
| 95.3 | A | -0.372 | 0.063 | 0.036 | 0.042 | -0.326 | -0.462 |
| 97.9 | A | 0.407 | 0.370 | -0.205 | 0.059 | -0.124 | 0.164 |
| 100.1 | A | 0.412 | 0.188 | 1.398 | -0.084 | 0.191 | -0.224 |
| 102.8 | A | 0.648 | 0.035 | 0.863 | 0.218 | -0.590 | 0.224 |
| 104.4 | A | 0.361 | 0.447 | 0.630 | -0.429 | -0.160 | -0.280 |
| 105.2 | A | 0.479 | 0.162 | -0.078 | -0.450 | 0.147 | 0.060 |
| 106.0 | A | -0.341 | 0.585 | -0.342 | 0.330 | 0.096 | 0.170 |
| 107.1 | A | -0.502 | 0.143 | 0.035 | 0.532 | -0.009 | 0.077 |
| 109.3 | A | -0.611 | 0.112 | -0.123 | 0.504 | -0.205 | 0.211 |
| 111.6 | A | 0.748 | 0.571 | -0.220 | -0.219 | 0.426 | 0.160 |
| 112.7 | A | 0.044 | -0.519 | -0.492 | 0.198 | 0.097 | -0.153 |
| 115.0 | A | -1.338 | -0.527 | -0.419 | 0.317 | -0.374 | -0.196 |
| 116.3 | A | 0.197 | 0.173 | 1.190 | -0.444 | -0.201 | 0.302 |
| 118.0 | A | -0.061 | -0.804 | 0.377 | -0.161 | -0.013 | 0.345 |
| 118.9 | A | 0.028 | -0.351 | 0.448 | 0.119 | -0.008 | -0.184 |
| 121.1 | A | 0.753 | -0.293 | -0.097 | 0.139 | -0.315 | 0.460 |
| 122.3 | A | 1.253 | 1.981 | 1.078 | 0.551 | -0.429 | 0.335 |
| 124.7 | A | 0.176 | 0.348 | -0.055 | 0.493 | -0.473 | -0.506 |
| 126.6 | A | 0.063 | 0.000 | 0.737 | -0.397 | -0.409 | -0.273 |
| 127.5 | A | 0.609 | 0.514 | 0.160 | -0.471 | 0.273 | 0.196 |
| 128.2 | A | 0.895 | 0.091 | -0.831 | 0.195 | -0.267 | 0.070 |
| 130.0 | A | -0.186 | -0.471 | -0.740 | 0.007 | -0.028 | 0.532 |
| 132.9 | A | 1.402 | 0.940 | -0.628 | 0.732 | -0.288 | -0.605 |
| 133.6 | A | -0.166 | 0.116 | 0.012 | 0.463 | -0.014 | 0.135 |
| 134.5 | A | -0.295 | -0.346 | -1.094 | -0.071 | 0.372 | 0.125 |
| 138.5 | A | -0.022 | 0.459 | 0.575 | -0.961 | -0.152 | -0.012 |
| 140.0 | A | 0.576 | 0.281 | 0.456 | 0.648 | -0.413 | -0.443 |
| 141.0 | A | -0.609 | -1.028 | -0.149 | -0.110 | -0.465 | 0.141 |
| 143.4 | A | -0.186 | -0.673 | -0.455 | -0.022 | 0.166 | -0.744 |
| 149.2 | A | -0.486 | -0.533 | -1.242 | 0.236 | 0.134 | -0.016 |
| 150.7 | A | -0.124 | -0.248 | -1.679 | 0.038 | -0.353 | 0.209 |
| 152.6 | A | -2.094 | -0.593 | -0.499 | 0.036 | -0.003 | 0.262 |
| 156.1 | A | -0.332 | -0.441 | -0.165 | -0.572 | -0.035 | -0.381 |
| 157.4 | A | -0.114 | -0.496 | -1.501 | -0.511 | 0.135 | 0.475 |
| 157.9 | A | 0.686 | 0.080 | 0.961 | -0.273 | 0.382 | 0.298 |
| 161.4 | A | -0.770 | -1.197 | -0.375 | -0.695 | 0.350 | 0.319 |
| 165.9 | A | -0.530 | -0.306 | 1.322 | -0.116 | -0.121 | -0.114 |
| 170.3 | A | -1.629 | -0.758 | -0.567 | -0.662 | 0.202 | 0.133 |
| 172.8 | A | 1.369 | 1.750 | 1.641 | 0.364 | 0.073 | -0.233 |
| 175.8 | A | 0.996 | 0.564 | 0.619 | -0.555 | 0.118 | -0.695 |
| 178.2 | A | -0.194 | 0.366 | -0.749 | 0.214 | -0.828 | -0.651 |
| 185.4 | A | -0.367 | 0.906 | 1.129 | 0.009 | -0.344 | -0.106 |
| 187.8 | A | -0.758 | -1.009 | 0.243 | -0.897 | -0.367 | -0.874 |
| 188.4 | A | -0.740 | 0.852 | 0.256 | -1.254 | 0.129 | 0.596 |
| 188.7 | A | -0.465 | -0.229 | -0.473 | -0.708 | -0.083 | 0.148 |
| 193.4 | A | -1.206 | -0.459 | -0.245 | 0.428 | -0.344 | 0.718 |
| 208.5 | A | 0.290 | 0.374 | 0.364 | 0.108 | 0.302 | -0.179 |
| 212.4 | A | -1.052 | -0.284 | 0.045 | 0.146 | -0.196 | -0.252 |
| 232.8 | A | 0.247 | -1.258 | 0.095 | 0.301 | 0.111 | 0.566 |
| 252.3 | A | -0.050 | -0.440 | -4.278 | -0.458 | 0.882 | 0.283 |
| 256.4 | A | -2.094 | -2.784 | -0.955 | -1.179 | -0.511 | 0.144 |
| 264.9 | A | -0.513 | -1.076 | -2.748 | -0.599 | 0.421 | 1.693 |
| 265.4 | A | 0.412 | -0.488 | -0.012 | -1.347 | 0.896 | -0.362 |
| 271.2 | A | -0.072 | 0.263 | -0.387 | -0.426 | 0.354 | 0.062 |
| 273.9 | A | 0.364 | -0.181 | -1.624 | 0.265 | 0.599 | -1.393 |
| 276.5 | A | -0.436 | 0.470 | -0.879 | -0.346 | -0.597 | -0.794 |
| 281.8 | A | -0.227 | 0.499 | 1.333 | -0.315 | -1.420 | -0.547 |
| 282.3 | A | 0.274 | 2.713 | 2.917 | -0.783 | -0.731 | -1.218 |
| 285.6 | A | 0.582 | -1.647 | 0.384 | 1.142 | 0.881 | -0.087 |
| 287.7 | A | -0.260 | -0.806 | -2.795 | 0.668 | 0.288 | -1.421 |
| 289.0 | A | 0.564 | -2.499 | -1.842 | -0.985 | -0.587 | -0.003 |
| 292.2 | A | -0.832 | -0.644 | -0.396 | 0.682 | 0.710 | -0.078 |
| 295.6 | A | 1.742 | -1.334 | -0.186 | -0.516 | 0.449 | -0.947 |
| 300.1 | A | 3.015 | 1.660 | 1.841 | 0.317 | -0.703 | -0.138 |
| 300.9 | A | 0.571 | 1.828 | 0.110 | 0.443 | -0.204 | 0.392 |
| 307.6 | A | -2.238 | -0.168 | -1.607 | 0.286 | -1.124 | 0.719 |
| 310.4 | A | 1.660 | 0.850 | 1.660 | -0.012 | 0.721 | -1.030 |
| 315.7 | A | 3.333 | 0.680 | 1.666 | -0.265 | 0.989 | 1.458 |
| 319.9 | A | -0.916 | -0.085 | 0.162 | -0.779 | 0.950 | -0.620 |
| 321.7 | A | -0.202 | -6.715 | -2.853 | -1.643 | -0.834 | 0.410 |
| 329.3 | A | -3.809 | -3.971 | -3.089 | -1.106 | 0.186 | 1.196 |
| 336.9 | A | -6.057 | -3.658 | -3.224 | 1.271 | -0.021 | 0.441 |
| 342.0 | A | -6.606 | -5.386 | -4.527 | -0.599 | 0.517 | -0.714 |

### The lines of a powder

A powder sees only a tensor's mean a and its anisotropy γ, summed in squares over any partners. The activity, here for each primitive cell, is 45a² + 7γ², and the depolarisation ratio is 3γ²/(45a² + 4γ²), which is 0.75 unless the mode keeps the whole symmetry. For the strongest line, at 342 cm⁻¹ (A), a² = 30.3194 and γ² = 6.6870 Å⁴/amu, so 45a² + 7γ² = 1411.18. A line's area is the activity times (ν₀ − ν)⁴ (n + 1)/ν, where ν₀ is the laser's 18,797 cm⁻¹ and n is the mode's occupation, here 0.241 at 300 K. These modes include polar ones. Light that is sent straight back makes a wave along its own path, whose field mixes those modes and moves some of their scattering to other frequencies. So the waves were found for 300 directions, and each one's scattering was shared among the modes that it is made of, with a weight of 1/(1 + (Δ/15 cm⁻¹)⁴) for its distance Δ from each. That usually lowers a polar line's activity, and mixing can raise it. The depolarisation ratios are those of the plain tensors. For this line the activity that is seen becomes 1260.16. As the share of the light that is sent straight back, this line's is 237 × 10⁻⁹ per cm and steradian.

| cm⁻¹ | Symmetry | a² | γ² | Activity (Å⁴/amu) | Activity seen | Depolarisation | Area (strongest = 100) | Kinetic energy and motion |
| --- | --- | --- | --- | --- | --- | --- | --- | --- |
| 15.7 | A | 0.0028 | 0.239 | 1.80 | 1.85 | 0.66 | 38.3 | Ag 62%, Cl 16% |
| 18.3 | A | 0.0115 | 0.162 | 1.65 | 1.69 | 0.42 | 25.9 | Cl 36%, Tl 31%, Sn 20% |
| 19.3 | A | 0.0006 | 0.343 | 2.43 | 2.27 | 0.73 | 31.1 | Cl 32%, Tl 31%, Sn 25% |
| 22.4 | A | 0.0133 | 0.282 | 2.57 | 2.57 | 0.49 | 26.3 | Ag 57%, Cl 19% |
| 23.4 | A | 0.0033 | 0.140 | 1.13 | 1.17 | 0.59 | 11.1 | Ag 25%, Sn 22%, Au 18% |
| 24.6 | A | 0.0041 | 0.167 | 1.36 | 1.34 | 0.59 | 11.4 | Cl 29%, Tl 22%, Sn 18% |
| 25.9 | A | 0 | 0.145 | 1.01 | 1.40 | 0.75 | 10.8 | Tl 40%, Cl 25%, Sn 16% |
| 26.4 | A | 0.0118 | 0.156 | 1.62 | 1.78 | 0.41 | 13.2 | Sn 30%, Cl 27%, Tl 21% |
| 28.1 | A | 0.0364 | 0.282 | 3.61 | 3.17 | 0.31 | 20.9 | Cl 47%, Sn 24%, Ag 17% |
| 29.1 | A | 0.0138 | 0.368 | 3.19 | 3.02 | 0.53 | 18.6 | Tl 29%, Cl 27%, Sn 23% |
| 29.7 | A | 0.0023 | 0.198 | 1.49 | 1.52 | 0.66 | 9.0 | Cl 24%, Tl 24%, Ag 21% |
| 32.4 | A | 0.0187 | 0.144 | 1.85 | 1.89 | 0.30 | 9.5 | Cl 33%, Au 20%, Sn 20% |
| 33.3 | A | 0.0001 | 0.480 | 3.37 | 3.22 | 0.75 | 15.3 | Sn 38%, Cl 34% |
| 34.6 | A | 0.0030 | 0.391 | 2.88 | 2.93 | 0.69 | 13.0 | Tl 41%, Cl 25%, Sn 22% |
| 35.8 | A | 0.0069 | 0.0963 | 0.985 | 1.24 | 0.41 | 5.1 | Cl 31%, Tl 28%, Sn 22% |
| 36.4 | A | 0.0003 | 0.352 | 2.48 | 2.69 | 0.74 | 10.8 | Cl 34%, Sn 27%, Au 15% |
| 37.4 | A | 0.126 | 0.527 | 9.36 | 8.85 | 0.20 | 33.7 | Cl 35%, Ag 24%, Sn 22% |
| 38.9 | A | 0 | 0.383 | 2.68 | 3.12 | 0.75 | 11.0 | Cl 38%, Sn 24%, Ag 22% |
| 40.2 | A | 0.0138 | 0.485 | 4.02 | 4.20 | 0.57 | 13.9 | Cl 44%, Sn 29% |
| 41.4 | A | 0.0122 | 0.672 | 5.26 | 4.90 | 0.62 | 15.3 | Cl 36%, Sn 36% |
| 42.5 | A | 0.0009 | 0.691 | 4.88 | 4.57 | 0.74 | 13.6 | Cl 28%, Sn 26%, Au 25% |
| 44.3 | A | 0.114 | 0.453 | 8.32 | 7.38 | 0.20 | 20.3 | Cl 41%, Sn 27%, Tl 16% |
| 44.6 | A | 0.0124 | 0.384 | 3.25 | 4.11 | 0.55 | 11.2 | Sn 34%, Cl 33%, Tl 21% |
| 46.8 | A | 0.0126 | 1.10 | 8.26 | 8.44 | 0.66 | 20.9 | Cl 30%, Sn 27%, Au 23% |
| 48.1 | A | 0.0069 | 0.184 | 1.60 | 1.79 | 0.53 | 4.2 | Cl 41%, Sn 29% |
| 49.0 | A | 0.0023 | 0.448 | 3.24 | 3.70 | 0.71 | 8.4 | Cl 46%, Sn 19% |
| 50.3 | A | 0.0250 | 0.154 | 2.20 | 2.33 | 0.27 | 5.0 | Cl 35%, Sn 30%, Au 18% |
| 51.5 | A | 0.0533 | 0.850 | 8.35 | 8.25 | 0.44 | 17.1 | Cl 36%, Sn 29%, Tl 18% |
| 52.4 | A | 0.0028 | 0.581 | 4.19 | 4.52 | 0.71 | 9.0 | Cl 44%, Sn 29% |
| 54.4 | A | 0.0432 | 1.18 | 10.2 | 9.21 | 0.53 | 17.2 | Cl 43%, Sn 38% |
| 54.6 | A | 0.0313 | 0.540 | 5.19 | 6.30 | 0.45 | 11.7 | Cl 43%, Au 22%, Sn 21% |
| 55.6 | A | 0.0047 | 0.691 | 5.05 | 6.00 | 0.70 | 10.7 | Cl 37%, Sn 27%, Au 19% |
| 56.9 | A | 0.0320 | 1.30 | 10.5 | 9.82 | 0.59 | 16.8 | Cl 35%, Sn 29%, Au 16% |
| 57.9 | A | 0.0237 | 0.684 | 5.86 | 6.27 | 0.54 | 10.4 | Cl 47%, Sn 31% |
| 59.8 | A | 0.0701 | 0.931 | 9.67 | 9.06 | 0.41 | 14.1 | Cl 47%, Sn 26% |
| 61.4 | A | 0.0647 | 1.32 | 12.2 | 11.5 | 0.48 | 17.0 | Cl 38%, Sn 31% |
| 64.3 | A | 0.0979 | 0.532 | 8.13 | 8.93 | 0.24 | 12.1 | Cl 42%, Sn 29%, K 15% |
| 65.8 | A | 0.120 | 1.04 | 12.7 | 10.3 | 0.33 | 13.5 | Sn 40%, Cl 38% |
| 66.7 | A | 0.0233 | 1.29 | 10.1 | 11.0 | 0.62 | 14.0 | Cl 68%, Sn 19% |
| 67.3 | A | 0.0057 | 0.771 | 5.65 | 6.03 | 0.69 | 7.5 | Cl 56%, Sn 21% |
| 69.1 | A | 0.0101 | 0.653 | 5.02 | 5.32 | 0.64 | 6.3 | Cl 59%, Sn 28% |
| 70.2 | A | 0.0006 | 1.29 | 9.05 | 8.25 | 0.75 | 9.5 | Cl 59%, Sn 29% |
| 71.2 | A | 0.101 | 1.00 | 11.6 | 10.3 | 0.35 | 11.6 | Cl 69%, Sn 21% |
| 71.8 | A | 0.0009 | 0.731 | 5.16 | 6.28 | 0.74 | 7.0 | Cl 73%, Sn 16% |
| 73.6 | A | 0.0343 | 0.837 | 7.40 | 8.10 | 0.51 | 8.6 | Cl 62%, Sn 23% |
| 75.3 | A | 0.174 | 0.753 | 13.1 | 12.3 | 0.21 | 12.5 | Cl 68%, Sn 16% |
| 76.7 | A | 0.0081 | 0.428 | 3.36 | 6.64 | 0.62 | 6.5 | Cl 70%, Sn 16% |
| 77.6 | A | 0.215 | 1.74 | 21.9 | 20.8 | 0.31 | 20.0 | Cl 72% |
| 80.3 | A | 0.0227 | 0.533 | 4.75 | 5.68 | 0.51 | 5.1 | Cl 56%, Sn 20% |
| 82.0 | A | 0.234 | 0.922 | 17.0 | 15.0 | 0.19 | 13.0 | Cl 74% |
| 83.7 | A | 0.0002 | 1.98 | 13.9 | 13.0 | 0.75 | 10.8 | Cl 51%, K 25% |
| 84.6 | A | 0.0047 | 0.642 | 4.71 | 5.93 | 0.69 | 4.9 | Cl 48%, Sn 28% |
| 86.4 | A | 0.0045 | 3.35 | 23.7 | 20.1 | 0.74 | 15.8 | Cl 66%, Sn 17% |
| 86.7 | A | 0.0974 | 0.938 | 10.9 | 13.9 | 0.35 | 10.9 | Cl 80% |
| 89.2 | A | 0.354 | 2.36 | 32.4 | 35.2 | 0.28 | 26.2 | Cl 73%, Sn 15% |
| 89.5 | A | 0.135 | 0.201 | 7.46 | 6.62 | 0.09 | 4.9 | Cl 61%, Au 18% |
| 92.2 | A | 0.0006 | 1.17 | 8.25 | 7.59 | 0.75 | 5.3 | Cl 53%, Sn 19%, K 18% |
| 93.1 | A | 0.0562 | 0.534 | 6.27 | 7.54 | 0.34 | 5.2 | Cl 66%, Sn 16% |
| 94.5 | A | 0.501 | 1.04 | 29.8 | 25.5 | 0.12 | 17.1 | Cl 71% |
| 95.3 | A | 0.0083 | 1.14 | 8.39 | 10.8 | 0.69 | 7.1 | Cl 69% |
| 97.9 | A | 0.0363 | 0.490 | 5.07 | 4.54 | 0.41 | 2.9 | Cl 71% |
| 100.1 | A | 0.443 | 1.52 | 30.6 | 32.4 | 0.18 | 19.6 | Cl 74% |
| 102.8 | A | 0.265 | 1.89 | 25.2 | 24.6 | 0.29 | 14.1 | Cl 81% |
| 104.4 | A | 0.230 | 0.922 | 16.8 | 13.6 | 0.20 | 7.6 | Cl 70% |
| 105.2 | A | 0.0352 | 0.916 | 8.00 | 9.68 | 0.52 | 5.3 | Cl 58%, Sn 19%, K 17% |
| 106.0 | A | 0.0011 | 1.30 | 9.14 | 10.1 | 0.74 | 5.5 | Cl 67%, K 17% |
| 107.1 | A | 0.0117 | 1.23 | 9.11 | 8.12 | 0.68 | 4.3 | Cl 71%, Sn 16% |
| 109.3 | A | 0.0432 | 1.43 | 12.0 | 10.6 | 0.56 | 5.5 | Cl 58%, Sn 19%, Au 15% |
| 111.6 | A | 0.134 | 1.56 | 17.0 | 19.0 | 0.38 | 9.5 | Cl 72%, Sn 16% |
| 112.7 | A | 0.104 | 0.519 | 8.31 | 9.01 | 0.23 | 4.4 | Cl 81% |
| 115.0 | A | 0.580 | 1.59 | 37.2 | 36.7 | 0.15 | 17.3 | Cl 72% |
| 116.3 | A | 0.270 | 2.00 | 26.1 | 27.3 | 0.30 | 12.6 | Cl 76% |
| 118.0 | A | 0.0264 | 1.51 | 11.7 | 11.0 | 0.63 | 5.0 | Cl 65%, Sn 23% |
| 118.9 | A | 0.0017 | 0.623 | 4.44 | 13.2 | 0.73 | 5.9 | Cl 76% |
| 121.1 | A | 0.0147 | 1.92 | 14.1 | 26.4 | 0.69 | 11.3 | Cl 69% |
| 122.3 | A | 2.07 | 2.49 | 110 | 75.2 | 0.07 | 31.8 | Cl 76% |
| 124.7 | A | 0.0244 | 2.29 | 17.1 | 21.7 | 0.67 | 8.9 | Cl 69% |
| 126.6 | A | 0.0711 | 1.70 | 15.1 | 15.6 | 0.51 | 6.2 | Cl 77% |
| 127.5 | A | 0.183 | 1.17 | 16.4 | 19.7 | 0.27 | 7.7 | Cl 73% |
| 128.2 | A | 0.0027 | 2.58 | 18.2 | 21.3 | 0.74 | 8.3 | Cl 76% |
| 130.0 | A | 0.217 | 1.08 | 17.3 | 24.2 | 0.23 | 9.2 | Cl 69%, Sn 16% |
| 132.9 | A | 0.326 | 6.35 | 59.1 | 43.5 | 0.48 | 15.9 | Cl 75% |
| 133.6 | A | 0.0002 | 0.759 | 5.32 | 9.74 | 0.75 | 3.5 | Cl 72% |
| 134.5 | A | 0.334 | 1.08 | 22.6 | 25.9 | 0.17 | 9.2 | Cl 72% |
| 138.5 | A | 0.114 | 3.14 | 27.1 | 28.7 | 0.53 | 9.7 | Cl 79% |
| 140.0 | A | 0.191 | 2.43 | 25.6 | 23.5 | 0.40 | 7.8 | Cl 65%, K 24% |
| 141.0 | A | 0.354 | 1.32 | 25.2 | 24.6 | 0.19 | 8.1 | Cl 81% |
| 143.4 | A | 0.192 | 1.92 | 22.1 | 21.0 | 0.35 | 6.7 | Cl 70% |
| 149.2 | A | 0.569 | 0.760 | 30.9 | 36.9 | 0.08 | 11.0 | Cl 68% |
| 150.7 | A | 0.467 | 2.75 | 40.3 | 42.6 | 0.26 | 12.5 | Cl 76% |
| 152.6 | A | 1.13 | 2.61 | 69.1 | 60.7 | 0.13 | 17.5 | Cl 79% |
| 156.1 | A | 0.0978 | 1.48 | 14.8 | 15.1 | 0.43 | 4.2 | Cl 74%, Sn 20% |
| 157.4 | A | 0.495 | 3.05 | 43.6 | 42.4 | 0.27 | 11.6 | Cl 63%, Sn 25% |
| 157.9 | A | 0.331 | 1.54 | 25.7 | 31.4 | 0.22 | 8.5 | Cl 71%, Sn 19% |
| 161.4 | A | 0.610 | 2.63 | 45.8 | 38.9 | 0.21 | 10.2 | Cl 62%, Sn 24% |
| 165.9 | A | 0.0263 | 3.19 | 23.5 | 24.1 | 0.69 | 6.0 | Cl 72%, Sn 17% |
| 170.3 | A | 0.970 | 2.45 | 60.8 | 49.5 | 0.14 | 11.8 | Sn 46%, Cl 40% |
| 172.8 | A | 2.52 | 0.691 | 118 | 127 | 0.02 | 29.5 | Cl 54%, Sn 33% |
| 175.8 | A | 0.527 | 2.58 | 41.8 | 41.6 | 0.23 | 9.4 | Cl 54%, Sn 30% |
| 178.2 | A | 0.0369 | 4.40 | 32.4 | 30.8 | 0.69 | 6.8 | Cl 76% |
| 185.4 | A | 0.309 | 2.34 | 30.3 | 30.9 | 0.30 | 6.4 | Cl 74% |
| 187.8 | A | 0.258 | 6.43 | 56.6 | 56.7 | 0.52 | 11.5 | Au 39%, Cl 32%, Sn 25% |
| 188.4 | A | 0.0150 | 7.78 | 55.1 | 45.6 | 0.73 | 9.2 | Cl 90% |
| 188.7 | A | 0.151 | 1.65 | 18.3 | 30.7 | 0.37 | 6.2 | Cl 90% |
| 193.4 | A | 0.405 | 3.22 | 40.8 | 40.3 | 0.31 | 7.8 | Cl 87% |
| 208.5 | A | 0.118 | 0.411 | 8.17 | 7.84 | 0.18 | 1.3 | Cl 87%; stretches Sn–Cl |
| 212.4 | A | 0.185 | 1.32 | 17.6 | 18.3 | 0.29 | 3.0 | Cl 87%; stretches Sn–Cl |
| 232.8 | A | 0.0933 | 3.33 | 27.5 | 26.7 | 0.57 | 3.8 | Cl 83%, Sn 16%; stretches Sn–Cl |
| 252.3 | A | 2.53 | 19.6 | 251 | 280 | 0.31 | 35.3 | Cl 74%, Sn 25%; stretches Sn–Cl |
| 256.4 | A | 3.78 | 7.58 | 223 | 199 | 0.11 | 24.4 | Cl 80%, Sn 20%; stretches Sn–Cl |
| 264.9 | A | 2.09 | 14.3 | 194 | 127 | 0.28 | 14.8 | Cl 78%, Sn 21%; stretches Sn–Cl |
| 265.4 | A | 0.0008 | 8.85 | 62.0 | 107 | 0.75 | 12.4 | Cl 79%, Sn 21%; stretches Sn–Cl |
| 271.2 | A | 0.0043 | 1.25 | 8.94 | 39.0 | 0.72 | 4.4 | Cl 79%, Sn 21%; stretches Sn–Cl |
| 273.9 | A | 0.231 | 10.3 | 82.3 | 95.8 | 0.60 | 10.6 | Cl 77%, Sn 22%; stretches Sn–Cl |
| 276.5 | A | 0.0793 | 4.74 | 36.7 | 45.4 | 0.63 | 5.0 | Cl 77%, Sn 23%; stretches Sn–Cl |
| 281.8 | A | 0.286 | 9.07 | 76.4 | 96.1 | 0.55 | 10.2 | Cl 78%, Sn 21%; stretches Sn–Cl |
| 282.3 | A | 3.87 | 14.4 | 275 | 216 | 0.19 | 22.8 | Cl 76%, Sn 23%; stretches Sn–Cl |
| 285.6 | A | 0.0514 | 10.8 | 78.1 | 115 | 0.71 | 11.9 | Cl 77%, Sn 22%; stretches Sn–Cl |
| 287.7 | A | 1.66 | 13.0 | 165 | 135 | 0.31 | 13.8 | Cl 78%, Sn 22%; stretches Sn–Cl |
| 289.0 | A | 1.58 | 11.7 | 154 | 101 | 0.30 | 10.3 | Cl 77%, Sn 23%; stretches Sn–Cl |
| 292.2 | A | 0.389 | 3.07 | 39.0 | 58.2 | 0.31 | 5.8 | Cl 78%, Sn 22%; stretches Sn–Cl |
| 295.6 | A | 0.0055 | 11.3 | 79.7 | 98.9 | 0.75 | 9.8 | Cl 77%, Sn 22%; stretches Sn–Cl |
| 300.1 | A | 4.72 | 3.47 | 237 | 154 | 0.05 | 14.9 | Cl 79%, Sn 21%; stretches Sn–Cl |
| 300.9 | A | 0.699 | 3.55 | 56.3 | 93.7 | 0.23 | 9.0 | Cl 75%, Sn 24%; stretches Sn–Cl |
| 307.6 | A | 1.79 | 8.96 | 143 | 189 | 0.23 | 17.5 | Cl 76%, Sn 23%; stretches Sn–Cl |
| 310.4 | A | 1.93 | 5.40 | 125 | 216 | 0.15 | 19.8 | Cl 76%, Sn 23%; stretches Sn–Cl |
| 315.7 | A | 3.58 | 14.9 | 266 | 290 | 0.20 | 25.9 | Cl 77%, Sn 23%; stretches Sn–Cl |
| 319.9 | A | 0.0782 | 6.64 | 50.0 | 224 | 0.66 | 19.7 | Cl 76%, Sn 24%; stretches Sn–Cl |
| 321.7 | A | 10.6 | 42.9 | 777 | 523 | 0.20 | 45.4 | Cl 76%, Sn 23%; stretches Sn–Cl |
| 329.3 | A | 13.1 | 8.73 | 652 | 470 | 0.04 | 39.4 | Cl 77%, Sn 23%; stretches Sn–Cl |
| 336.9 | A | 18.6 | 12.4 | 924 | 992 | 0.04 | 80.5 | Cl 75%, Sn 25%; stretches Sn–Cl |
| 342.0 | A | 30.3 | 6.69 | 1411 | 1260 | 0.01 | 100.0 | Cl 75%, Sn 25%; stretches Sn–Cl |

The Raman tensors are static ones, which hold for a laser well below the crystal's electronic transitions. On its k-mesh, r²SCAN+rVV10 gives a gap of 2.35 eV and a smallest direct gap of 2.36 eV. The r²SCAN run for the field gives a gap of 2.34 eV on its own mesh. The laser's 2.33 eV is 0.01 eV below the smallest calculated gap, where the approach to resonance can already strengthen some lines more than others.

These gaps are only a guide to where absorption starts, since semilocal functionals tend to make gaps too small, a k-mesh can miss the band edges, and excitons are left out. The modes' frequencies and symmetries don't depend on the laser, but the strengths are those of scattering far from resonance, and a spectrum measured with this laser may have different ones.

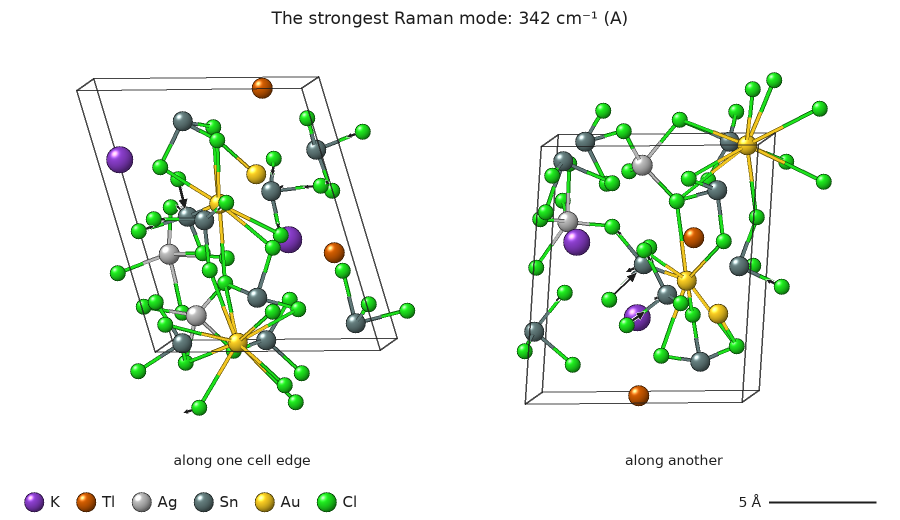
The strongest Raman mode of polymorph S6 of K2Tl2Ag2Sn9Au3Cl27, at 342 cm⁻¹ (A). Its kinetic energy and motion: Cl 75%, Sn 25%; stretches Sn–Cl. The arrows give the atoms' displacements, much enlarged and seen along two edges of the cell. Those under 15% of the largest are left out.

With each line a Lorentzian of 6 cm⁻¹, an assumed width, the spectrum's peaks are as follows, in % of the tallest.

| cm⁻¹ | Height |
| --- | --- |
| 19 | 82.6 |
| 23 | 81.3 |
| 28 | 83.4 |
| 37 | 88.6 |
| 55 | 77.3 |
| 66 | 63.1 |
| 76 | 55.1 |
| 88 | 60.3 |
| 93 | 48.6 |
| 102 | 43.8 |
| 116 | 48.0 |
| 122 | 57.0 |
| 133 | 40.9 |
| 140 | 33.4 |
| 152 | 37.8 |
| 157 | 33.5 |
| 173 | 39.2 |
| 188 | 29.1 |
| 212 | 5.0 |
| 233 | 5.6 |
| 253 | 38.3 |
| 265 | 29.3 |
| 274 | 22.3 |
| 283 | 40.6 |
| 286 | 37.8 |
| 300 | 30.7 |
| 310 | 37.7 |
| 321 | 63.6 |
| 330 | 52.9 |
| 337 | 92.2 |
| 342 | 100.0 |

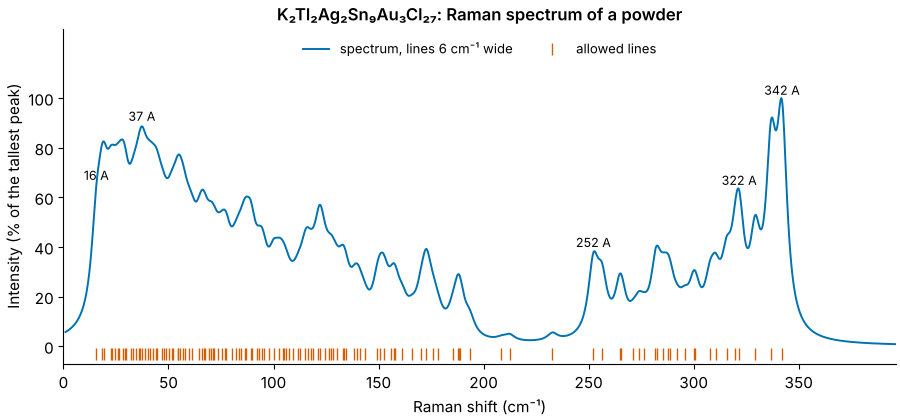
The Stokes Raman spectrum of a powder of polymorph S6 of K2Tl2Ag2Sn9Au3Cl27, for a laser at 532 nm and 300 K, with resonance left out, with an assumed width of 6 cm⁻¹. The ticks mark every real line that symmetry allows.

### Error bars

The program's estimate of 0.244 Å² is 1% of the largest slope, 37.7 Å². An area goes as a slope's square, so the strongest lines' areas are within about 2%, and weak lines' less well.

The error bars are numerical, and rounded up. They leave out the functional's own error, which is usually the larger, and all effects of temperature.


```
Our DFT code, r²SCAN, the Raman tensors by third-order perturbation theory: 45 atoms (P1 at rest), 3×3×2 k-points, 500 eV, 57 s on one NVIDIA H100 GPU
```

### Limits

The polarisability is the static one. Widths are assumed, and overtones and longitudinal lines are left out.

## The vibrations under pressure: polymorph S6 of K2Tl2Ag2Sn9Au3Cl27

The modes are from r²SCAN+rVV10, in our DFT code.

Pressure shortens bonds and usually raises their frequencies, and a mode that falls instead may point to a coming distortion. The elastic constants and the atoms' shifts under strain, from strained cells, gave the cell and the atoms for a small pressure of each sign. Each of those cells then had its force constants calculated as the relaxed one had, by displacements of 0.015 Å in r²SCAN+rVV10, in our DFT code.

### The squeezed cell

Its vectors, as rows in Å, are:

```
10.1843  -0.0138  -0.0131
-1.8866  10.3902   0.0149
-0.3990  -3.6709  12.1812
```

It returned this stress in GPa, positive in tension:

```
-0.1817  -0.0001   0.0001
-0.0001  -0.1806   0.0006
 0.0001   0.0006  -0.1815
```

So its pressure is +0.1817 GPa from the relaxed cell's -0.0005, at a volume -1.20% from it. The largest force left on an atom is 2.4 meV/Å. Its displaced cells returned these forces in eV/Å, with the shifts in Å:

```
at rest
Cl1 0.00023 -0.00020 0.00001
Cl2 -0.00054 0.00014 0.00072
Cl3 0.00007 0.00067 -0.00150
Cl4 0.00035 0.00001 -0.00052
Cl5 -0.00069 -0.00036 -0.00007
Cl6 -0.00058 0.00134 -0.00032
Cl7 -0.00097 -0.00014 -0.00090
Cl8 0.00041 -0.00055 0.00063
Cl9 0.00013 0.00034 0.00030
Cl10 0.00025 -0.00043 0.00109
Cl11 -0.00033 -0.00126 0.00019
Cl12 0.00181 0.00079 -0.00141
Cl13 0.00061 -0.00016 -0.00017
Cl14 0.00025 0.00064 0.00113
Cl15 0.00228 -0.00063 0.00065
Cl16 0.00020 -0.00016 -0.00033
Cl17 0.00003 -0.00103 0.00049
Cl18 0.00044 -0.00011 -0.00145
Cl19 0.00052 -0.00032 0.00000
Cl20 0.00064 0.00011 0.00045
Cl21 -0.00071 -0.00056 -0.00058
Cl22 -0.00130 -0.00017 0.00104
Cl23 -0.00104 0.00062 -0.00053
Cl24 0.00019 0.00066 -0.00083
Cl25 0.00030 -0.00111 0.00019
Cl26 0.00060 0.00053 0.00064
Cl27 -0.00009 -0.00122 0.00089
K1 -0.00008 0.00019 0.00012
K2 0.00008 0.00018 -0.00037
Ag1 0.00085 0.00083 -0.00027
Ag2 -0.00049 -0.00036 -0.00028
Sn1 -0.00046 0.00010 0.00043
Sn2 -0.00032 0.00024 0.00015
Sn3 -0.00137 -0.00030 -0.00111
Sn4 -0.00033 0.00018 -0.00058
Sn5 -0.00202 -0.00069 -0.00022
Sn6 -0.00082 0.00036 0.00134
Sn7 -0.00034 0.00015 0.00030
Sn8 0.00038 0.00084 0.00192
Sn9 -0.00063 0.00037 -0.00132
Au1 0.00139 0.00040 0.00023
Au2 -0.00002 0.00015 -0.00014
Au3 0.00027 0.00008 -0.00018
Tl1 0.00061 -0.00004 0.00035
Tl2 0.00025 -0.00014 -0.00019

Cl1 moved by 0.01500 -0.00002 -0.00002
Cl1 -0.07433 0.00439 -0.02398
Cl2 0.00727 -0.00445 0.00100
Cl3 -0.00045 -0.00157 0.00231
Cl4 -0.00191 -0.00234 -0.00194
Cl5 -0.00107 -0.00044 0.00110
Cl6 -0.00064 0.00148 -0.00014
Cl7 -0.00081 -0.00005 -0.00072
Cl8 0.00119 -0.00028 0.00057
Cl9 0.00421 0.00109 0.00203
Cl10 0.00012 -0.00054 0.00131
Cl11 -0.00067 -0.00122 0.00046
Cl12 0.00097 0.00141 -0.00058
Cl13 0.00054 -0.00051 0.00018
Cl14 -0.00043 0.00014 0.00030
Cl15 0.00076 0.00030 0.00042
Cl16 -0.00166 0.00106 -0.00069
Cl17 0.00006 -0.00057 -0.00037
Cl18 -0.00003 -0.00007 -0.00003
Cl19 0.00110 -0.00083 -0.00064
Cl20 0.01234 -0.00830 0.00003
Cl21 0.00072 -0.00001 0.00025
Cl22 0.00051 0.00038 0.00020
Cl23 0.00428 0.00606 -0.00163
Cl24 0.00063 0.00057 -0.00094
Cl25 0.00857 -0.00704 0.00223
Cl26 0.00043 0.00039 0.00084
Cl27 0.00010 -0.00117 0.00113
K1 -0.00035 0.00001 -0.00014
K2 0.00130 -0.00007 0.00159
Ag1 0.00038 0.00098 -0.00103
Ag2 -0.00035 -0.00106 -0.00195
Sn1 0.04139 0.01024 0.01722
Sn2 0.00010 0.00034 -0.00096
Sn3 -0.00421 0.00060 -0.00158
Sn4 0.00098 0.00022 -0.00130
Sn5 0.00136 0.00046 0.00255
Sn6 0.00363 0.00183 -0.00128
Sn7 -0.00725 0.00379 0.00165
Sn8 -0.00410 0.00260 0.00199
Sn9 -0.00031 0.00080 -0.00167
Au1 0.00215 -0.00548 0.00233
Au2 0.00009 0.00013 -0.00007
Au3 0.00040 -0.00038 0.00023
Tl1 0.00248 -0.00307 0.00061
Tl2 0.00051 0.00019 -0.00089

Cl1 moved by -0.01500 0.00002 0.00002
Cl1 0.07183 -0.00490 0.02192
Cl2 -0.00811 0.00455 0.00045
Cl3 0.00056 0.00290 -0.00529
Cl4 0.00259 0.00233 0.00089
Cl5 -0.00031 -0.00028 -0.00123
Cl6 -0.00052 0.00120 -0.00050
Cl7 -0.00112 -0.00023 -0.00107
Cl8 -0.00037 -0.00081 0.00068
Cl9 -0.00404 -0.00045 -0.00148
Cl10 0.00037 -0.00032 0.00088
Cl11 0.00000 -0.00129 -0.00007
Cl12 0.00265 0.00019 -0.00222
Cl13 0.00067 0.00019 -0.00052
Cl14 0.00093 0.00113 0.00197
Cl15 0.00377 -0.00155 0.00087
Cl16 0.00203 -0.00135 0.00002
Cl17 -0.00001 -0.00150 0.00134
Cl18 0.00090 -0.00015 -0.00284
Cl19 -0.00008 0.00019 0.00065
Cl20 -0.01125 0.00868 0.00086
Cl21 -0.00213 -0.00109 -0.00138
Cl22 -0.00310 -0.00067 0.00186
Cl23 -0.00636 -0.00488 0.00060
Cl24 -0.00026 0.00076 -0.00072
Cl25 -0.00792 0.00479 -0.00183
Cl26 0.00078 0.00066 0.00043
Cl27 -0.00028 -0.00126 0.00065
K1 0.00018 0.00038 0.00037
K2 -0.00120 0.00044 -0.00246
Ag1 0.00133 0.00067 0.00047
Ag2 -0.00090 0.00040 0.00183
Sn1 -0.03903 -0.00989 -0.01466
Sn2 -0.00073 0.00015 0.00126
Sn3 0.00148 -0.00121 -0.00061
Sn4 -0.00164 0.00012 0.00013
Sn5 -0.00537 -0.00177 -0.00297
Sn6 -0.00523 -0.00110 0.00394
Sn7 0.00658 -0.00351 -0.00107
Sn8 0.00486 -0.00091 0.00184
Sn9 -0.00094 -0.00006 -0.00097
Au1 0.00066 0.00623 -0.00182
Au2 -0.00013 0.00018 -0.00022
Au3 0.00014 0.00054 -0.00058
Tl1 -0.00129 0.00296 0.00009
Tl2 0.00000 -0.00047 0.00051

Cl1 moved by -0.00268 0.01476 0.00002
Cl1 0.01778 -0.02099 0.00558
Cl2 -0.00893 0.00266 0.00005
Cl3 -0.00311 0.00113 -0.00603
Cl4 0.00118 0.00122 0.00122
Cl5 -0.00065 -0.00045 -0.00009
Cl6 -0.00058 0.00124 -0.00043
Cl7 -0.00092 -0.00010 -0.00092
Cl8 0.00013 -0.00072 0.00071
Cl9 0.00004 0.00017 0.00045
Cl10 0.00024 -0.00035 0.00117
Cl11 -0.00037 -0.00120 0.00021
Cl12 0.00163 0.00128 -0.00046
Cl13 0.00063 -0.00007 -0.00030
Cl14 0.00050 0.00174 0.00074
Cl15 0.00050 0.00089 0.00128
Cl16 -0.00119 0.00150 -0.00118
Cl17 0.00076 0.00052 -0.00035
Cl18 0.00033 0.00032 -0.00110
Cl19 0.00042 -0.00057 0.00001
Cl20 -0.00529 0.00442 0.00057
Cl21 -0.00020 0.00037 -0.00008
Cl22 0.00002 0.00204 0.00093
Cl23 -0.00074 0.00040 -0.00086
Cl24 0.00021 0.00070 -0.00098
Cl25 0.00058 -0.00160 0.00028
Cl26 0.00068 0.00044 0.00046
Cl27 -0.00010 -0.00129 0.00086
K1 -0.00009 0.00016 0.00010
K2 -0.00070 0.00056 -0.00210
Ag1 0.00096 0.00095 -0.00018
Ag2 -0.00143 -0.00088 0.00114
Sn1 -0.00357 0.00718 -0.00102
Sn2 -0.00047 0.00029 0.00034
Sn3 -0.00073 0.00023 -0.00165
Sn4 0.00038 0.00001 -0.00128
Sn5 -0.00202 -0.00453 0.00114
Sn6 -0.00088 -0.00195 0.00113
Sn7 0.00100 -0.00295 0.00003
Sn8 0.00076 0.00097 0.00229
Sn9 -0.00070 0.00043 -0.00112
Au1 0.00334 0.00332 0.00079
Au2 -0.00007 0.00009 -0.00012
Au3 0.00040 -0.00011 -0.00007
Tl1 0.00000 0.00305 -0.00160
Tl2 0.00025 -0.00050 0.00043

Cl1 moved by 0.00268 -0.01476 -0.00002
Cl1 -0.01734 0.02105 -0.00565
Cl2 0.00805 -0.00247 0.00138
Cl3 0.00326 0.00023 0.00307
Cl4 -0.00049 -0.00121 -0.00226
Cl5 -0.00073 -0.00027 -0.00006
Cl6 -0.00058 0.00144 -0.00022
Cl7 -0.00102 -0.00018 -0.00087
Cl8 0.00069 -0.00036 0.00055
Cl9 0.00024 0.00050 0.00017
Cl10 0.00025 -0.00051 0.00102
Cl11 -0.00029 -0.00132 0.00017
Cl12 0.00199 0.00029 -0.00237
Cl13 0.00058 -0.00025 -0.00005
Cl14 0.00002 -0.00045 0.00151
Cl15 0.00408 -0.00219 0.00000
Cl16 0.00163 -0.00185 0.00055
Cl17 -0.00068 -0.00254 0.00130
Cl18 0.00055 -0.00054 -0.00180
Cl19 0.00061 -0.00006 0.00000
Cl20 0.00644 -0.00414 0.00034
Cl21 -0.00122 -0.00148 -0.00107
Cl22 -0.00266 -0.00240 0.00116
Cl23 -0.00133 0.00088 -0.00020
Cl24 0.00017 0.00062 -0.00069
Cl25 -0.00004 -0.00057 0.00009
Cl26 0.00053 0.00061 0.00081
Cl27 -0.00009 -0.00115 0.00091
K1 -0.00007 0.00023 0.00014
K2 0.00086 -0.00023 0.00139
Ag1 0.00075 0.00071 -0.00036
Ag2 0.00044 0.00010 -0.00169
Sn1 0.00264 -0.00701 0.00185
Sn2 -0.00017 0.00020 -0.00001
Sn3 -0.00201 -0.00084 -0.00058
Sn4 -0.00105 0.00034 0.00013
Sn5 -0.00206 0.00315 -0.00158
Sn6 -0.00078 0.00269 0.00154
Sn7 -0.00166 0.00325 0.00056
Sn8 0.00000 0.00068 0.00152
Sn9 -0.00055 0.00031 -0.00150
Au1 -0.00056 -0.00244 -0.00034
Au2 0.00002 0.00022 -0.00016
Au3 0.00014 0.00026 -0.00027
Tl1 0.00120 -0.00350 0.00239
Tl2 0.00025 0.00022 -0.00081

Cl1 moved by -0.00047 -0.00433 0.01435
Cl1 -0.02071 0.00709 -0.04363
Cl2 -0.00068 0.00019 -0.00116
Cl3 0.00681 -0.00220 0.00619
Cl4 0.00180 0.00246 0.00206
Cl5 -0.00090 -0.00032 0.00072
Cl6 -0.00074 0.00160 -0.00003
Cl7 -0.00093 -0.00006 -0.00073
Cl8 0.00096 -0.00035 0.00077
Cl9 0.00138 0.00081 0.00024
Cl10 0.00031 -0.00050 0.00173
Cl11 -0.00087 -0.00064 0.00148
Cl12 0.00132 0.00186 -0.00040
Cl13 0.00057 -0.00057 0.00035
Cl14 -0.00058 -0.00157 0.00131
Cl15 0.00277 -0.00112 0.00005
Cl16 0.00043 -0.00038 -0.00011
Cl17 -0.00043 -0.00166 0.00056
Cl18 0.00068 -0.00027 -0.00127
Cl19 0.00087 -0.00059 -0.00061
Cl20 0.00024 0.00077 -0.00065
Cl21 -0.00057 -0.00083 -0.00053
Cl22 -0.00137 -0.00007 0.00052
Cl23 -0.00363 -0.00356 0.00036
Cl24 0.00005 0.00050 -0.00067
Cl25 0.00241 -0.00252 0.00076
Cl26 0.00052 0.00056 0.00114
Cl27 0.00039 -0.00128 0.00131
K1 -0.00017 0.00018 -0.00029
K2 0.00322 -0.00104 0.00740
Ag1 0.00075 0.00075 -0.00085
Ag2 -0.00655 0.00119 0.00806
Sn1 0.01478 0.00039 0.01530
Sn2 0.00002 0.00020 -0.00092
Sn3 -0.00195 -0.00009 -0.00114
Sn4 0.00032 -0.00093 -0.00210
Sn5 -0.00083 0.00303 0.00135
Sn6 -0.00164 -0.00030 0.00100
Sn7 -0.00112 0.00129 0.00021
Sn8 0.00127 0.00151 0.00366
Sn9 -0.00080 0.00074 -0.00259
Au1 0.00124 -0.00197 0.00037
Au2 0.00006 0.00025 -0.00034
Au3 0.00030 0.00000 -0.00013
Tl1 0.00051 -0.00322 0.00299
Tl2 0.00050 0.00065 -0.00172

Cl1 moved by 0.00047 0.00433 -0.01435
Cl1 0.02137 -0.00751 0.04355
Cl2 -0.00046 0.00012 0.00261
Cl3 -0.00647 0.00341 -0.00891
Cl4 -0.00109 -0.00241 -0.00306
Cl5 -0.00047 -0.00040 -0.00087
Cl6 -0.00042 0.00109 -0.00061
Cl7 -0.00101 -0.00022 -0.00107
Cl8 -0.00016 -0.00075 0.00049
Cl9 -0.00112 -0.00015 0.00038
Cl10 0.00018 -0.00037 0.00046
Cl11 0.00022 -0.00190 -0.00112
Cl12 0.00231 -0.00030 -0.00243
Cl13 0.00064 0.00026 -0.00070
Cl14 0.00111 0.00292 0.00093
Cl15 0.00178 -0.00015 0.00125
Cl16 -0.00002 0.00005 -0.00055
Cl17 0.00050 -0.00039 0.00042
Cl18 0.00020 0.00004 -0.00164
Cl19 0.00017 -0.00004 0.00063
Cl20 0.00105 -0.00056 0.00155
Cl21 -0.00085 -0.00028 -0.00063
Cl22 -0.00124 -0.00028 0.00157
Cl23 0.00150 0.00473 -0.00140
Cl24 0.00033 0.00082 -0.00100
Cl25 -0.00185 0.00035 -0.00038
Cl26 0.00069 0.00050 0.00013
Cl27 -0.00057 -0.00115 0.00044
K1 0.00000 0.00021 0.00053
K2 -0.00335 0.00147 -0.00865
Ag1 0.00096 0.00090 0.00031
Ag2 0.00512 -0.00176 -0.00825
Sn1 -0.01521 -0.00017 -0.01443
Sn2 -0.00066 0.00028 0.00124
Sn3 -0.00078 -0.00050 -0.00109
Sn4 -0.00100 0.00131 0.00095
Sn5 -0.00325 -0.00447 -0.00185
Sn6 -0.00001 0.00102 0.00170
Sn7 0.00045 -0.00099 0.00040
Sn8 -0.00049 0.00015 0.00017
Sn9 -0.00044 -0.00001 -0.00002
Au1 0.00151 0.00280 0.00007
Au2 -0.00011 0.00006 0.00006
Au3 0.00024 0.00015 -0.00022
Tl1 0.00070 0.00305 -0.00231
Tl2 0.00000 -0.00092 0.00136

Cl2 moved by 0.01500 -0.00002 -0.00002
Cl1 0.00781 -0.00734 -0.00202
Cl2 -0.03536 0.01301 0.01500
Cl3 0.00104 -0.00082 -0.00675
Cl4 0.00036 -0.00004 -0.00079
Cl5 -0.00082 -0.00017 -0.00048
Cl6 -0.00067 0.00138 -0.00043
Cl7 -0.00088 -0.00036 -0.00107
Cl8 0.00237 0.00079 -0.00109
Cl9 0.00107 0.00037 0.00021
Cl10 0.00013 -0.00028 0.00091
Cl11 -0.00052 -0.00108 0.00049
Cl12 0.00144 0.00096 -0.00080
Cl13 0.00058 -0.00018 -0.00005
Cl14 0.00017 0.00064 0.00160
Cl15 0.00207 -0.00069 0.00085
Cl16 -0.00007 0.00004 -0.00065
Cl17 0.00014 -0.00218 0.00077
Cl18 0.00024 -0.00027 -0.00226
Cl19 0.00121 0.00195 -0.00143
Cl20 0.00107 0.00003 0.00038
Cl21 -0.00046 -0.00065 -0.00108
Cl22 0.00019 0.00113 0.00139
Cl23 0.00381 0.00164 -0.00011
Cl24 -0.00064 0.00038 0.00047
Cl25 0.00520 0.00237 0.00684
Cl26 0.00078 0.00032 0.00055
Cl27 0.00013 -0.00112 0.00096
K1 -0.00024 0.00045 0.00045
K2 -0.00062 0.00013 -0.00114
Ag1 0.00092 0.00074 -0.00091
Ag2 -0.00171 -0.00046 0.00071
Sn1 0.01130 -0.01185 -0.00678
Sn2 -0.00030 0.00037 0.00077
Sn3 -0.00263 -0.00166 0.00056
Sn4 0.00090 -0.00064 -0.00091
Sn5 -0.00153 0.00009 -0.00134
Sn6 -0.00062 0.00029 0.00258
Sn7 -0.00019 -0.00050 0.00077
Sn8 -0.00237 0.00029 -0.00134
Sn9 -0.00077 0.00054 -0.00140
Au1 0.00118 0.00150 0.00027
Au2 -0.00032 -0.00017 -0.00024
Au3 0.00070 0.00034 -0.00261
Tl1 0.00539 0.00116 -0.00133
Tl2 0.00055 -0.00046 0.00047

Cl2 moved by -0.01500 0.00002 0.00002
Cl1 -0.00757 0.00713 0.00207
Cl2 0.03451 -0.01284 -0.01385
Cl3 -0.00086 0.00218 0.00377
Cl4 0.00035 0.00006 -0.00026
Cl5 -0.00056 -0.00054 0.00032
Cl6 -0.00049 0.00130 -0.00021
Cl7 -0.00105 0.00008 -0.00073
Cl8 -0.00153 -0.00186 0.00233
Cl9 -0.00076 0.00031 0.00036
Cl10 0.00037 -0.00059 0.00128
Cl11 -0.00015 -0.00143 -0.00011
Cl12 0.00219 0.00062 -0.00202
Cl13 0.00063 -0.00014 -0.00029
Cl14 0.00034 0.00065 0.00068
Cl15 0.00250 -0.00059 0.00045
Cl16 0.00050 -0.00038 -0.00001
Cl17 -0.00008 0.00008 0.00021
Cl18 0.00063 0.00005 -0.00066
Cl19 -0.00020 -0.00255 0.00143
Cl20 0.00019 0.00020 0.00052
Cl21 -0.00096 -0.00048 -0.00008
Cl22 -0.00283 -0.00152 0.00069
Cl23 -0.00585 -0.00034 -0.00091
Cl24 0.00100 0.00093 -0.00209
Cl25 -0.00454 -0.00451 -0.00632
Cl26 0.00043 0.00073 0.00073
Cl27 -0.00031 -0.00131 0.00082
K1 0.00007 -0.00005 -0.00021
K2 0.00077 0.00023 0.00040
Ag1 0.00080 0.00091 0.00035
Ag2 0.00072 -0.00028 -0.00127
Sn1 -0.01206 0.01206 0.00767
Sn2 -0.00034 0.00011 -0.00044
Sn3 -0.00009 0.00103 -0.00276
Sn4 -0.00157 0.00099 -0.00025
Sn5 -0.00252 -0.00145 0.00084
Sn6 -0.00105 0.00042 0.00012
Sn7 -0.00043 0.00083 -0.00019
Sn8 0.00320 0.00133 0.00514
Sn9 -0.00049 0.00020 -0.00124
Au1 0.00159 -0.00061 0.00020
Au2 0.00027 0.00047 -0.00005
Au3 -0.00016 -0.00017 0.00225
Tl1 -0.00456 -0.00141 0.00216
Tl2 -0.00005 0.00018 -0.00083

Cl2 moved by -0.00268 0.01476 0.00002
Cl1 -0.00566 0.00289 0.00081
Cl2 0.01884 -0.08194 -0.04487
Cl3 -0.00055 -0.00180 0.00052
Cl4 -0.00036 -0.00048 -0.00009
Cl5 -0.00104 -0.00068 0.00152
Cl6 -0.00074 0.00161 -0.00018
Cl7 -0.00107 0.00023 -0.00047
Cl8 -0.00103 -0.00168 0.00189
Cl9 -0.00025 0.00000 0.00029
Cl10 0.00039 -0.00060 0.00159
Cl11 -0.00025 -0.00149 0.00026
Cl12 0.00181 0.00083 -0.00116
Cl13 0.00064 -0.00017 -0.00022
Cl14 0.00006 0.00063 0.00004
Cl15 0.00106 0.00256 -0.00009
Cl16 -0.00232 0.00284 -0.00091
Cl17 -0.00010 0.00261 -0.00026
Cl18 0.00015 0.00071 0.00152
Cl19 0.00284 0.00102 -0.00252
Cl20 0.00093 0.00012 0.00028
Cl21 0.00024 0.00052 0.00036
Cl22 0.00019 0.00255 0.00028
Cl23 -0.00327 -0.00217 -0.00278
Cl24 0.00113 0.00101 -0.00226
Cl25 0.00208 -0.00167 0.00163
Cl26 0.00048 0.00055 0.00062
Cl27 0.00012 -0.00138 0.00114
K1 -0.00021 -0.00014 -0.00037
K2 0.00046 0.00047 0.00019
Ag1 0.00061 0.00123 -0.00023
Ag2 0.00042 0.00062 -0.00080
Sn1 -0.01657 0.07682 0.04067
Sn2 0.00022 -0.00003 -0.00174
Sn3 0.00013 0.00391 -0.00245
Sn4 -0.00098 0.00057 -0.00232
Sn5 -0.00022 -0.00373 0.00404
Sn6 0.00276 -0.00038 -0.00167
Sn7 -0.00493 -0.00099 0.00111
Sn8 0.00354 0.00305 0.00676
Sn9 -0.00082 0.00046 -0.00155
Au1 0.00137 -0.00803 0.00042
Au2 0.00013 0.00009 -0.00004
Au3 0.00136 -0.00015 0.00030
Tl1 -0.00180 -0.00032 0.00140
Tl2 0.00021 -0.00005 -0.00067

Cl2 moved by 0.00268 -0.01476 -0.00002
Cl1 0.00594 -0.00321 -0.00075
Cl2 -0.01881 0.07821 0.04337
Cl3 0.00071 0.00311 -0.00355
Cl4 0.00105 0.00049 -0.00095
Cl5 -0.00035 -0.00004 -0.00165
Cl6 -0.00042 0.00108 -0.00047
Cl7 -0.00086 -0.00050 -0.00132
Cl8 0.00182 0.00057 -0.00061
Cl9 0.00051 0.00068 0.00031
Cl10 0.00010 -0.00027 0.00060
Cl11 -0.00041 -0.00102 0.00013
Cl12 0.00182 0.00076 -0.00166
Cl13 0.00057 -0.00015 -0.00012
Cl14 0.00045 0.00065 0.00222
Cl15 0.00347 -0.00389 0.00136
Cl16 0.00270 -0.00316 0.00027
Cl17 0.00021 -0.00474 0.00118
Cl18 0.00072 -0.00092 -0.00439
Cl19 -0.00176 -0.00157 0.00248
Cl20 0.00034 0.00011 0.00061
Cl21 -0.00164 -0.00163 -0.00151
Cl22 -0.00278 -0.00286 0.00180
Cl23 0.00124 0.00342 0.00173
Cl24 -0.00076 0.00032 0.00060
Cl25 -0.00148 -0.00056 -0.00125
Cl26 0.00072 0.00050 0.00065
Cl27 -0.00030 -0.00106 0.00064
K1 0.00004 0.00053 0.00060
K2 -0.00031 -0.00011 -0.00093
Ag1 0.00109 0.00042 -0.00032
Ag2 -0.00140 -0.00134 0.00025
Sn1 0.01461 -0.07249 -0.03682
Sn2 -0.00085 0.00052 0.00205
Sn3 -0.00277 -0.00447 0.00015
Sn4 0.00031 -0.00024 0.00114
Sn5 -0.00383 0.00238 -0.00449
Sn6 -0.00440 0.00110 0.00433
Sn7 0.00424 0.00130 -0.00051
Sn8 -0.00280 -0.00145 -0.00296
Sn9 -0.00043 0.00029 -0.00108
Au1 0.00137 0.00874 0.00007
Au2 -0.00016 0.00022 -0.00025
Au3 -0.00086 0.00030 -0.00057
Tl1 0.00304 0.00022 -0.00070
Tl2 0.00030 -0.00023 0.00029

Cl2 moved by -0.00047 -0.00433 0.01435
Cl1 0.00157 -0.00110 -0.00210
Cl2 0.01052 -0.01798 -0.03803
Cl3 -0.00393 0.00515 0.00695
Cl4 0.00037 0.00017 -0.00036
Cl5 -0.00089 -0.00037 0.00090
Cl6 -0.00077 0.00174 0.00001
Cl7 -0.00114 0.00032 -0.00049
Cl8 -0.00226 -0.00244 0.00308
Cl9 -0.00075 0.00069 -0.00118
Cl10 0.00049 -0.00060 0.00169
Cl11 -0.00019 -0.00128 0.00127
Cl12 0.00215 0.00092 -0.00164
Cl13 0.00059 -0.00020 -0.00006
Cl14 0.00024 0.00044 0.00051
Cl15 0.00223 -0.00007 0.00027
Cl16 0.00023 -0.00059 0.00016
Cl17 0.00008 0.00034 0.00000
Cl18 0.00054 -0.00006 -0.00051
Cl19 -0.00163 -0.00355 0.00180
Cl20 0.00093 -0.00006 0.00018
Cl21 -0.00062 -0.00073 -0.00037
Cl22 -0.00161 -0.00090 0.00054
Cl23 -0.00022 0.00157 0.00030
Cl24 -0.00006 0.00055 -0.00041
Cl25 0.00488 0.00198 0.00377
Cl26 0.00040 0.00085 0.00104
Cl27 0.00048 -0.00126 0.00171
K1 -0.00004 0.00007 -0.00058
K2 0.00025 0.00044 -0.00013
Ag1 0.00077 0.00079 -0.00117
Ag2 -0.00066 -0.00074 0.00010
Sn1 -0.00512 0.01473 0.01887
Sn2 -0.00007 -0.00031 -0.00127
Sn3 0.00073 0.00049 -0.00034
Sn4 -0.00140 -0.00023 -0.00192
Sn5 -0.00219 -0.00101 0.00141
Sn6 -0.00099 0.00057 -0.00004
Sn7 -0.00114 0.00108 0.00088
Sn8 0.00000 0.00041 0.00284
Sn9 -0.00097 0.00024 -0.00226
Au1 0.00159 -0.00116 0.00020
Au2 0.00036 0.00034 -0.00003
Au3 -0.00078 0.00091 0.00371
Tl1 -0.00228 -0.00078 0.00246
Tl2 0.00030 0.00065 -0.00179

Cl2 moved by 0.00047 0.00433 -0.01435
Cl1 -0.00107 0.00066 0.00213
Cl2 -0.01168 0.01791 0.03961
Cl3 0.00393 -0.00370 -0.00971
Cl4 0.00033 -0.00014 -0.00069
Cl5 -0.00048 -0.00034 -0.00107
Cl6 -0.00039 0.00094 -0.00065
Cl7 -0.00080 -0.00061 -0.00131
Cl8 0.00314 0.00140 -0.00188
Cl9 0.00103 -0.00003 0.00180
Cl10 0.00000 -0.00026 0.00049
Cl11 -0.00048 -0.00124 -0.00093
Cl12 0.00146 0.00066 -0.00118
Cl13 0.00062 -0.00012 -0.00028
Cl14 0.00027 0.00085 0.00177
Cl15 0.00233 -0.00121 0.00104
Cl16 0.00018 0.00025 -0.00081
Cl17 -0.00002 -0.00244 0.00099
Cl18 0.00033 -0.00017 -0.00242
Cl19 0.00272 0.00301 -0.00183
Cl20 0.00034 0.00029 0.00071
Cl21 -0.00080 -0.00039 -0.00080
Cl22 -0.00100 0.00056 0.00155
Cl23 -0.00185 -0.00033 -0.00136
Cl24 0.00044 0.00077 -0.00127
Cl25 -0.00419 -0.00414 -0.00337
Cl26 0.00081 0.00020 0.00023
Cl27 -0.00067 -0.00118 0.00006
K1 -0.00013 0.00032 0.00083
K2 -0.00010 -0.00009 -0.00062
Ag1 0.00094 0.00086 0.00063
Ag2 -0.00033 0.00002 -0.00064
Sn1 0.00416 -0.01432 -0.01815
Sn2 -0.00058 0.00080 0.00160
Sn3 -0.00344 -0.00111 -0.00193
Sn4 0.00074 0.00059 0.00077
Sn5 -0.00185 -0.00035 -0.00192
Sn6 -0.00067 0.00014 0.00275
Sn7 0.00050 -0.00078 -0.00029
Sn8 0.00080 0.00126 0.00101
Sn9 -0.00028 0.00050 -0.00037
Au1 0.00117 0.00201 0.00026
Au2 -0.00041 -0.00004 -0.00027
Au3 0.00135 -0.00081 -0.00415
Tl1 0.00345 0.00069 -0.00178
Tl2 0.00019 -0.00092 0.00143

Cl3 moved by 0.01500 -0.00002 -0.00002
Cl1 -0.00027 -0.00353 0.00590
Cl2 0.00040 -0.00032 -0.00353
Cl3 -0.02874 -0.01621 0.02393
Cl4 -0.00002 -0.00385 -0.00091
Cl5 0.00008 0.00161 0.00133
Cl6 -0.00075 0.00101 -0.00028
Cl7 -0.00100 -0.00023 -0.00087
Cl8 0.00076 -0.00046 0.00030
Cl9 0.00044 0.00026 0.00032
Cl10 0.00026 -0.00025 0.00087
Cl11 -0.00030 -0.00091 -0.00037
Cl12 0.00162 0.00089 -0.00095
Cl13 0.00073 -0.00019 -0.00031
Cl14 -0.00001 0.00046 0.00056
Cl15 0.00084 0.00060 0.00036
Cl16 -0.00089 0.00049 -0.00010
Cl17 0.00023 -0.00031 -0.00028
Cl18 -0.00023 0.00063 -0.00081
Cl19 0.00114 -0.00081 -0.00087
Cl20 0.00123 -0.00004 0.00032
Cl21 -0.00012 -0.00018 -0.00010
Cl22 -0.00016 0.00114 0.00067
Cl23 0.00346 0.00223 0.00092
Cl24 0.00047 0.00027 -0.00069
Cl25 0.00491 -0.00052 -0.00157
Cl26 0.00089 0.00026 0.00023
Cl27 0.00007 -0.00125 0.00089
K1 -0.00022 0.00011 0.00001
K2 -0.00016 0.00025 -0.00051
Ag1 0.00035 0.00101 -0.00104
Ag2 -0.00196 0.00024 -0.00055
Sn1 0.02023 0.02203 -0.02584
Sn2 0.00016 0.00067 -0.00016
Sn3 -0.00211 0.00018 -0.00056
Sn4 0.00030 -0.00030 -0.00031
Sn5 -0.00115 -0.00042 0.00135
Sn6 0.00221 0.00088 -0.00049
Sn7 -0.00243 0.00005 0.00079
Sn8 -0.00242 0.00179 0.00140
Sn9 -0.00112 0.00100 -0.00069
Au1 0.00122 -0.00319 -0.00007
Au2 0.00004 0.00001 -0.00010
Au3 0.00040 -0.00004 -0.00003
Tl1 0.00123 -0.00164 -0.00098
Tl2 0.00038 -0.00343 0.00283

Cl3 moved by -0.01500 0.00002 0.00002
Cl1 0.00075 0.00313 -0.00593
Cl2 -0.00150 0.00061 0.00494
Cl3 0.02902 0.01702 -0.02624
Cl4 0.00074 0.00393 -0.00012
Cl5 -0.00145 -0.00229 -0.00145
Cl6 -0.00042 0.00167 -0.00036
Cl7 -0.00094 -0.00005 -0.00092
Cl8 0.00005 -0.00063 0.00097
Cl9 -0.00017 0.00041 0.00028
Cl10 0.00023 -0.00061 0.00132
Cl11 -0.00036 -0.00161 0.00074
Cl12 0.00201 0.00069 -0.00187
Cl13 0.00048 -0.00013 -0.00003
Cl14 0.00053 0.00083 0.00171
Cl15 0.00372 -0.00188 0.00094
Cl16 0.00130 -0.00080 -0.00055
Cl17 -0.00017 -0.00175 0.00126
Cl18 0.00110 -0.00085 -0.00209
Cl19 -0.00011 0.00018 0.00089
Cl20 0.00004 0.00028 0.00057
Cl21 -0.00130 -0.00094 -0.00106
Cl22 -0.00246 -0.00148 0.00141
Cl23 -0.00569 -0.00107 -0.00202
Cl24 -0.00009 0.00104 -0.00096
Cl25 -0.00411 -0.00165 0.00189
Cl26 0.00031 0.00079 0.00106
Cl27 -0.00025 -0.00119 0.00090
K1 0.00005 0.00028 0.00022
K2 0.00031 0.00011 -0.00023
Ag1 0.00137 0.00064 0.00049
Ag2 0.00096 -0.00097 0.00000
Sn1 -0.02128 -0.02146 0.02615
Sn2 -0.00080 -0.00018 0.00048
Sn3 -0.00061 -0.00078 -0.00167
Sn4 -0.00098 0.00065 -0.00085
Sn5 -0.00291 -0.00096 -0.00183
Sn6 -0.00388 -0.00017 0.00319
Sn7 0.00177 0.00025 -0.00019
Sn8 0.00321 -0.00008 0.00246
Sn9 -0.00013 -0.00027 -0.00196
Au1 0.00156 0.00402 0.00053
Au2 -0.00008 0.00030 -0.00018
Au3 0.00014 0.00020 -0.00032
Tl1 -0.00003 0.00156 0.00170
Tl2 0.00006 0.00321 -0.00326

Cl3 moved by -0.00268 0.01476 0.00002
Cl1 -0.00188 0.00044 -0.00400
Cl2 -0.00219 -0.00251 0.00517
Cl3 -0.01135 -0.04385 0.03601
Cl4 -0.00192 0.00470 0.00086
Cl5 0.00066 0.00148 0.00165
Cl6 -0.00055 0.00045 -0.00055
Cl7 -0.00102 -0.00023 -0.00087
Cl8 0.00057 -0.00067 0.00025
Cl9 0.00009 0.00013 0.00031
Cl10 0.00065 0.00057 0.00063
Cl11 0.00018 -0.00007 -0.00209
Cl12 0.00185 0.00091 -0.00116
Cl13 0.00075 -0.00021 -0.00048
Cl14 0.00003 0.00053 0.00008
Cl15 0.00057 0.00090 0.00012
Cl16 -0.00217 0.00421 -0.00028
Cl17 0.00047 0.00033 -0.00081
Cl18 -0.00050 0.00190 0.00026
Cl19 0.00166 -0.00144 -0.00174
Cl20 0.00108 -0.00004 0.00041
Cl21 0.00018 0.00026 0.00053
Cl22 0.00023 0.00195 0.00033
Cl23 -0.00057 0.00026 -0.00011
Cl24 -0.00057 0.00094 -0.00022
Cl25 0.00000 -0.00240 0.00104
Cl26 0.00116 -0.00028 0.00000
Cl27 -0.00003 -0.00140 0.00101
K1 -0.00013 -0.00006 -0.00009
K2 0.00011 0.00033 0.00032
Ag1 0.00115 0.00134 -0.00026
Ag2 0.00009 0.00038 -0.00084
Sn1 0.01426 0.03459 -0.03152
Sn2 -0.00018 0.00120 -0.00037
Sn3 -0.00159 0.00118 -0.00032
Sn4 0.00004 -0.00137 0.00004
Sn5 -0.00112 -0.00132 0.00239
Sn6 0.00176 -0.00292 -0.00106
Sn7 -0.00275 -0.00029 0.00071
Sn8 0.00074 0.00074 0.00073
Sn9 -0.00103 0.00151 -0.00074
Au1 0.00122 -0.00429 -0.00072
Au2 0.00002 -0.00006 -0.00014
Au3 0.00050 -0.00018 0.00017
Tl1 0.00011 -0.00065 -0.00091
Tl2 -0.00058 0.00299 -0.00373

Cl3 moved by 0.00268 -0.01476 -0.00002
Cl1 0.00233 -0.00085 0.00397
Cl2 0.00110 0.00278 -0.00371
Cl3 0.01099 0.04492 -0.03816
Cl4 0.00251 -0.00454 -0.00185
Cl5 -0.00200 -0.00217 -0.00177
Cl6 -0.00061 0.00225 -0.00010
Cl7 -0.00092 -0.00005 -0.00092
Cl8 0.00025 -0.00043 0.00101
Cl9 0.00017 0.00054 0.00030
Cl10 -0.00016 -0.00144 0.00157
Cl11 -0.00085 -0.00248 0.00251
Cl12 0.00178 0.00067 -0.00167
Cl13 0.00046 -0.00011 0.00014
Cl14 0.00048 0.00076 0.00219
Cl15 0.00398 -0.00218 0.00118
Cl16 0.00261 -0.00467 -0.00038
Cl17 -0.00041 -0.00239 0.00179
Cl18 0.00138 -0.00214 -0.00317
Cl19 -0.00062 0.00080 0.00175
Cl20 0.00020 0.00027 0.00048
Cl21 -0.00160 -0.00138 -0.00169
Cl22 -0.00284 -0.00229 0.00175
Cl23 -0.00149 0.00099 -0.00095
Cl24 0.00096 0.00038 -0.00144
Cl25 0.00058 0.00018 -0.00064
Cl26 0.00004 0.00135 0.00128
Cl27 -0.00015 -0.00104 0.00076
K1 -0.00003 0.00045 0.00032
K2 0.00005 0.00002 -0.00106
Ag1 0.00056 0.00031 -0.00028
Ag2 -0.00109 -0.00109 0.00028
Sn1 -0.01458 -0.03401 0.03126
Sn2 -0.00045 -0.00071 0.00069
Sn3 -0.00115 -0.00177 -0.00192
Sn4 -0.00072 0.00175 -0.00121
Sn5 -0.00293 -0.00006 -0.00286
Sn6 -0.00343 0.00367 0.00374
Sn7 0.00209 0.00059 -0.00011
Sn8 0.00002 0.00092 0.00312
Sn9 -0.00022 -0.00078 -0.00189
Au1 0.00156 0.00513 0.00116
Au2 -0.00007 0.00037 -0.00015
Au3 0.00005 0.00033 -0.00052
Tl1 0.00109 0.00055 0.00160
Tl2 0.00109 -0.00340 0.00356

Cl3 moved by -0.00047 -0.00433 0.01435
Cl1 0.00445 -0.00382 0.00708
Cl2 -0.00509 0.00198 0.00815
Cl3 0.02852 0.05412 -0.09166
Cl4 0.00148 0.00116 -0.00188
Cl5 0.00013 0.00140 0.00051
Cl6 -0.00077 0.00292 0.00043
Cl7 -0.00071 0.00030 -0.00040
Cl8 -0.00039 -0.00079 0.00188
Cl9 0.00032 0.00060 0.00042
Cl10 -0.00047 -0.00210 0.00237
Cl11 -0.00115 -0.00312 0.00402
Cl12 0.00120 0.00058 -0.00052
Cl13 0.00025 -0.00021 0.00058
Cl14 0.00045 0.00084 0.00306
Cl15 0.00339 -0.00157 0.00159
Cl16 0.00257 -0.00317 -0.00143
Cl17 -0.00041 -0.00295 0.00270
Cl18 0.00216 -0.00339 -0.00427
Cl19 -0.00087 0.00094 0.00226
Cl20 0.00000 0.00038 0.00038
Cl21 -0.00190 -0.00160 -0.00251
Cl22 -0.00207 -0.00115 0.00186
Cl23 -0.00234 0.00021 -0.00190
Cl24 0.00135 0.00032 -0.00242
Cl25 -0.00064 -0.00022 -0.00112
Cl26 -0.00044 0.00182 0.00199
Cl27 0.00000 -0.00110 0.00090
K1 -0.00012 0.00013 0.00035
K2 0.00002 0.00011 -0.00170
Ag1 -0.00027 0.00065 -0.00002
Ag2 -0.00037 -0.00103 0.00165
Sn1 -0.02844 -0.04908 0.06530
Sn2 -0.00040 -0.00199 -0.00221
Sn3 -0.00004 -0.00131 -0.00362
Sn4 -0.00063 0.00246 -0.00302
Sn5 -0.00272 -0.00063 -0.00409
Sn6 -0.00525 0.00131 0.00692
Sn7 0.00335 -0.00022 0.00067
Sn8 0.00117 0.00085 0.00477
Sn9 0.00041 -0.00140 -0.00325
Au1 0.00181 0.00799 0.00091
Au2 0.00016 0.00060 -0.00026
Au3 0.00008 0.00039 -0.00085
Tl1 0.00125 0.00084 0.00421
Tl2 0.00098 -0.00207 0.00217

Cl3 moved by 0.00047 0.00433 -0.01435
Cl1 -0.00415 0.00356 -0.00734
Cl2 0.00415 -0.00176 -0.00693
Cl3 -0.03084 -0.05587 0.09338
Cl4 -0.00078 -0.00121 0.00082
Cl5 -0.00151 -0.00213 -0.00069
Cl6 -0.00039 -0.00021 -0.00106
Cl7 -0.00122 -0.00058 -0.00139
Cl8 0.00121 -0.00030 -0.00061
Cl9 -0.00004 0.00007 0.00020
Cl10 0.00095 0.00120 -0.00017
Cl11 0.00047 0.00057 -0.00357
Cl12 0.00241 0.00099 -0.00228
Cl13 0.00096 -0.00011 -0.00092
Cl14 0.00006 0.00046 -0.00077
Cl15 0.00115 0.00032 -0.00028
Cl16 -0.00219 0.00287 0.00074
Cl17 0.00047 0.00089 -0.00171
Cl18 -0.00126 0.00310 0.00134
Cl19 0.00191 -0.00157 -0.00225
Cl20 0.00127 -0.00016 0.00052
Cl21 0.00049 0.00049 0.00136
Cl22 -0.00052 0.00085 0.00022
Cl23 0.00031 0.00105 0.00085
Cl24 -0.00096 0.00101 0.00073
Cl25 0.00122 -0.00200 0.00152
Cl26 0.00162 -0.00076 -0.00069
Cl27 -0.00019 -0.00134 0.00086
K1 -0.00005 0.00026 -0.00011
K2 0.00014 0.00024 0.00095
Ag1 0.00197 0.00100 -0.00051
Ag2 -0.00065 0.00033 -0.00221
Sn1 0.03004 0.05282 -0.06886
Sn2 -0.00024 0.00243 0.00253
Sn3 -0.00271 0.00072 0.00137
Sn4 -0.00003 -0.00205 0.00183
Sn5 -0.00132 -0.00076 0.00361
Sn6 0.00365 -0.00055 -0.00420
Sn7 -0.00403 0.00052 -0.00007
Sn8 -0.00041 0.00080 -0.00095
Sn9 -0.00163 0.00211 0.00061
Au1 0.00096 -0.00724 -0.00047
Au2 -0.00020 -0.00028 -0.00003
Au3 0.00046 -0.00024 0.00050
Tl1 -0.00010 -0.00104 -0.00363
Tl2 -0.00043 0.00150 -0.00225

Cl4 moved by 0.01500 -0.00002 -0.00002
Cl1 -0.00202 0.00023 0.00158
Cl2 -0.00053 -0.00058 0.00053
Cl3 -0.00032 -0.00166 -0.00103
Cl4 -0.07592 -0.05812 0.01283
Cl5 0.00125 -0.00105 0.00127
Cl6 -0.00032 0.00129 -0.00034
Cl7 -0.00089 -0.00026 -0.00084
Cl8 0.00066 -0.00049 0.00070
Cl9 0.00033 0.00037 0.00035
Cl10 0.00045 -0.00177 -0.00093
Cl11 -0.00064 -0.00152 0.00012
Cl12 0.00179 0.00092 -0.00165
Cl13 0.00119 0.00038 -0.00121
Cl14 -0.00047 0.00027 -0.00116
Cl15 0.00130 0.00021 0.00026
Cl16 -0.00377 0.00013 -0.00011
Cl17 0.00035 -0.00006 0.00003
Cl18 0.00251 0.00347 0.00153
Cl19 0.00093 -0.00114 -0.00050
Cl20 0.00686 -0.00322 0.00347
Cl21 0.00017 -0.00012 0.00021
Cl22 -0.00026 0.00081 0.00058
Cl23 0.00100 0.00240 0.00128
Cl24 0.00065 0.00202 -0.00092
Cl25 0.00095 -0.00118 0.00046
Cl26 0.00029 0.00093 0.00047
Cl27 0.00671 0.00292 -0.00524
K1 -0.00120 0.00017 -0.00033
K2 0.00017 0.00013 -0.00040
Ag1 -0.00038 -0.00004 -0.00062
Ag2 0.00073 0.00407 0.00150
Sn1 0.00184 0.00312 -0.00004
Sn2 0.00012 0.00079 -0.00105
Sn3 -0.00188 0.00015 -0.00129
Sn4 0.00074 0.00041 0.00057
Sn5 -0.00050 -0.00219 0.00132
Sn6 0.06148 0.04753 -0.01867
Sn7 -0.00527 0.00011 -0.00059
Sn8 -0.00150 -0.00009 0.00187
Sn9 0.00016 -0.00139 0.00249
Au1 0.00053 0.00372 0.00373
Au2 0.00023 0.00017 0.00012
Au3 0.00036 -0.00017 0.00010
Tl1 0.00111 -0.00086 0.00006
Tl2 0.00101 -0.00081 -0.00053

Cl4 moved by -0.01500 0.00002 0.00002
Cl1 0.00247 -0.00063 -0.00154
Cl2 -0.00054 0.00086 0.00092
Cl3 0.00044 0.00299 -0.00196
Cl4 0.07476 0.05573 -0.01274
Cl5 -0.00254 0.00033 -0.00140
Cl6 -0.00085 0.00140 -0.00030
Cl7 -0.00105 -0.00003 -0.00095
Cl8 0.00015 -0.00060 0.00056
Cl9 -0.00006 0.00030 0.00025
Cl10 0.00004 0.00093 0.00313
Cl11 -0.00002 -0.00101 0.00026
Cl12 0.00184 0.00066 -0.00117
Cl13 0.00003 -0.00070 0.00087
Cl14 0.00098 0.00101 0.00341
Cl15 0.00325 -0.00147 0.00103
Cl16 0.00413 -0.00048 -0.00053
Cl17 -0.00029 -0.00199 0.00095
Cl18 -0.00160 -0.00358 -0.00437
Cl19 0.00011 0.00050 0.00051
Cl20 -0.00560 0.00347 -0.00262
Cl21 -0.00159 -0.00099 -0.00137
Cl22 -0.00235 -0.00113 0.00150
Cl23 -0.00308 -0.00118 -0.00236
Cl24 -0.00028 -0.00069 -0.00074
Cl25 -0.00035 -0.00104 -0.00008
Cl26 0.00093 0.00012 0.00080
Cl27 -0.00713 -0.00550 0.00719
K1 0.00103 0.00022 0.00056
K2 -0.00002 0.00023 -0.00033
Ag1 0.00210 0.00171 0.00008
Ag2 -0.00192 -0.00516 -0.00239
Sn1 -0.00271 -0.00292 0.00086
Sn2 -0.00072 -0.00031 0.00137
Sn3 -0.00085 -0.00074 -0.00094
Sn4 -0.00142 -0.00005 -0.00172
Sn5 -0.00355 0.00081 -0.00177
Sn6 -0.06092 -0.04405 0.02036
Sn7 0.00461 0.00019 0.00119
Sn8 0.00227 0.00176 0.00197
Sn9 -0.00144 0.00215 -0.00517
Au1 0.00226 -0.00288 -0.00327
Au2 -0.00028 0.00013 -0.00040
Au3 0.00019 0.00032 -0.00045
Tl1 0.00010 0.00077 0.00064
Tl2 -0.00051 0.00052 0.00017

Cl4 moved by -0.00268 0.01476 0.00002
Cl1 -0.00166 0.00052 0.00239
Cl2 -0.00059 -0.00022 0.00077
Cl3 -0.00362 0.00494 0.00065
Cl4 -0.04296 -0.05794 0.00472
Cl5 -0.00148 -0.00116 0.00036
Cl6 -0.00036 0.00150 -0.00031
Cl7 -0.00111 -0.00039 -0.00098
Cl8 0.00056 -0.00048 0.00079
Cl9 0.00024 0.00035 0.00034
Cl10 -0.00094 0.00094 0.00311
Cl11 -0.00039 -0.00145 0.00033
Cl12 0.00185 0.00079 -0.00142
Cl13 0.00124 0.00037 -0.00103
Cl14 -0.00025 0.00055 -0.00049
Cl15 0.00186 -0.00027 0.00027
Cl16 0.00210 0.00803 -0.00306
Cl17 0.00020 -0.00040 0.00011
Cl18 0.00445 0.00327 0.00134
Cl19 0.00081 -0.00096 -0.00041
Cl20 0.00320 -0.00113 0.00129
Cl21 -0.00047 -0.00042 -0.00038
Cl22 -0.00079 0.00035 0.00081
Cl23 0.00078 0.00276 0.00085
Cl24 0.00059 0.00163 -0.00098
Cl25 0.00053 -0.00102 0.00046
Cl26 0.00027 0.00091 0.00067
Cl27 0.00292 0.00032 -0.00237
K1 -0.00069 0.00036 -0.00014
K2 0.00006 0.00009 -0.00047
Ag1 0.00019 0.00005 -0.00045
Ag2 0.00272 0.00282 0.00249
Sn1 0.00236 0.00217 -0.00192
Sn2 0.00020 0.00068 0.00053
Sn3 -0.00163 0.00011 -0.00137
Sn4 -0.00043 0.00090 -0.00106
Sn5 -0.00121 -0.00138 0.00117
Sn6 0.03315 0.03554 -0.01224
Sn7 -0.00280 -0.00003 -0.00008
Sn8 -0.00100 -0.00003 0.00182
Sn9 -0.00018 -0.00111 0.00115
Au1 -0.00001 0.00170 0.00367
Au2 0.00023 0.00003 -0.00052
Au3 0.00014 -0.00016 0.00009
Tl1 0.00122 -0.00130 0.00027
Tl2 0.00072 -0.00182 -0.00075

Cl4 moved by 0.00268 -0.01476 -0.00002
Cl1 0.00213 -0.00092 -0.00239
Cl2 -0.00048 0.00051 0.00068
Cl3 0.00388 -0.00374 -0.00373
Cl4 0.04222 0.05703 -0.00512
Cl5 0.00010 0.00045 -0.00051
Cl6 -0.00081 0.00118 -0.00033
Cl7 -0.00083 0.00011 -0.00081
Cl8 0.00026 -0.00061 0.00047
Cl9 0.00003 0.00033 0.00026
Cl10 0.00138 -0.00176 -0.00087
Cl11 -0.00027 -0.00108 0.00005
Cl12 0.00177 0.00079 -0.00140
Cl13 -0.00004 -0.00069 0.00070
Cl14 0.00076 0.00074 0.00278
Cl15 0.00270 -0.00101 0.00103
Cl16 -0.00164 -0.00807 0.00228
Cl17 -0.00014 -0.00166 0.00087
Cl18 -0.00347 -0.00343 -0.00417
Cl19 0.00023 0.00034 0.00042
Cl20 -0.00192 0.00134 -0.00038
Cl21 -0.00095 -0.00070 -0.00077
Cl22 -0.00183 -0.00070 0.00128
Cl23 -0.00288 -0.00158 -0.00192
Cl24 -0.00021 -0.00032 -0.00069
Cl25 0.00008 -0.00119 -0.00007
Cl26 0.00094 0.00014 0.00061
Cl27 -0.00313 -0.00275 0.00417
K1 0.00052 0.00004 0.00038
K2 0.00009 0.00026 -0.00027
Ag1 0.00152 0.00160 -0.00010
Ag2 -0.00393 -0.00359 -0.00323
Sn1 -0.00330 -0.00201 0.00280
Sn2 -0.00084 -0.00020 -0.00022
Sn3 -0.00110 -0.00071 -0.00086
Sn4 -0.00023 -0.00054 -0.00009
Sn5 -0.00284 0.00002 -0.00163
Sn6 -0.03332 -0.03402 0.01449
Sn7 0.00212 0.00036 0.00069
Sn8 0.00178 0.00171 0.00203
Sn9 -0.00105 0.00187 -0.00384
Au1 0.00278 -0.00093 -0.00322
Au2 -0.00028 0.00028 0.00024
Au3 0.00040 0.00031 -0.00044
Tl1 0.00000 0.00123 0.00045
Tl2 -0.00022 0.00155 0.00036

Cl4 moved by -0.00047 -0.00433 0.01435
Cl1 -0.00038 0.00099 0.00213
Cl2 -0.00077 0.00068 0.00100
Cl3 0.00082 0.00086 -0.00318
Cl4 0.03101 0.02840 -0.03743
Cl5 0.00036 0.00031 -0.00091
Cl6 -0.00049 0.00082 -0.00048
Cl7 -0.00059 0.00012 -0.00077
Cl8 0.00030 -0.00055 0.00088
Cl9 0.00034 0.00033 0.00066
Cl10 -0.00060 0.00109 0.00238
Cl11 -0.00019 -0.00085 0.00024
Cl12 0.00153 0.00085 -0.00086
Cl13 -0.00082 -0.00109 0.00111
Cl14 0.00078 0.00038 0.00337
Cl15 0.00260 -0.00104 0.00132
Cl16 -0.00002 -0.00543 0.00029
Cl17 -0.00011 -0.00177 0.00120
Cl18 0.00423 0.00336 -0.00320
Cl19 0.00030 0.00049 0.00055
Cl20 0.00071 -0.00020 0.00204
Cl21 -0.00110 -0.00112 -0.00145
Cl22 -0.00201 -0.00149 0.00168
Cl23 -0.00158 -0.00092 -0.00090
Cl24 0.00003 -0.00006 -0.00132
Cl25 -0.00020 -0.00101 -0.00017
Cl26 0.00084 -0.00026 0.00035
Cl27 -0.00401 -0.00327 0.00226
K1 0.00024 0.00008 0.00078
K2 -0.00003 0.00028 -0.00094
Ag1 0.00135 0.00152 0.00021
Ag2 0.00734 0.00889 0.00849
Sn1 -0.00026 -0.00229 0.00160
Sn2 -0.00171 0.00044 -0.00002
Sn3 -0.00119 -0.00092 -0.00190
Sn4 -0.00034 -0.00080 -0.00213
Sn5 -0.00247 0.00029 -0.00312
Sn6 -0.03672 -0.03211 0.02417
Sn7 0.00065 0.00167 0.00132
Sn8 0.00123 0.00152 0.00210
Sn9 -0.00008 0.00134 -0.00121
Au1 0.00068 -0.00165 -0.00114
Au2 -0.00008 0.00114 0.00060
Au3 0.00021 0.00032 -0.00078
Tl1 0.00026 0.00046 0.00023
Tl2 -0.00006 0.00021 0.00095

Cl4 moved by 0.00047 0.00433 -0.01435
Cl1 0.00084 -0.00141 -0.00211
Cl2 -0.00030 -0.00039 0.00046
Cl3 -0.00069 0.00052 0.00016
Cl4 -0.03097 -0.02894 0.03603
Cl5 -0.00173 -0.00102 0.00075
Cl6 -0.00067 0.00185 -0.00017
Cl7 -0.00134 -0.00039 -0.00102
Cl8 0.00051 -0.00055 0.00038
Cl9 -0.00007 0.00034 -0.00004
Cl10 0.00107 -0.00193 -0.00018
Cl11 -0.00047 -0.00167 0.00014
Cl12 0.00209 0.00073 -0.00196
Cl13 0.00199 0.00074 -0.00142
Cl14 -0.00026 0.00090 -0.00106
Cl15 0.00196 -0.00023 -0.00001
Cl16 0.00044 0.00520 -0.00094
Cl17 0.00017 -0.00030 -0.00021
Cl18 -0.00335 -0.00354 0.00033
Cl19 0.00073 -0.00111 -0.00053
Cl20 0.00058 0.00041 -0.00115
Cl21 -0.00031 0.00001 0.00030
Cl22 -0.00060 0.00115 0.00040
Cl23 -0.00048 0.00216 -0.00015
Cl24 0.00035 0.00138 -0.00036
Cl25 0.00080 -0.00120 0.00055
Cl26 0.00037 0.00129 0.00092
Cl27 0.00374 0.00080 -0.00048
K1 -0.00040 0.00031 -0.00054
K2 0.00019 0.00008 0.00019
Ag1 0.00037 0.00015 -0.00075
Ag2 -0.00855 -0.00987 -0.00905
Sn1 -0.00064 0.00245 -0.00075
Sn2 0.00106 0.00004 0.00034
Sn3 -0.00155 0.00031 -0.00034
Sn4 -0.00033 0.00114 0.00096
Sn5 -0.00159 -0.00165 0.00264
Sn6 0.03601 0.03357 -0.02125
Sn7 -0.00133 -0.00133 -0.00071
Sn8 -0.00048 0.00016 0.00173
Sn9 -0.00116 -0.00060 -0.00138
Au1 0.00215 0.00244 0.00154
Au2 0.00004 -0.00080 -0.00084
Au3 0.00033 -0.00017 0.00042
Tl1 0.00096 -0.00053 0.00046
Tl2 0.00055 -0.00049 -0.00131

Cl5 moved by 0.01500 -0.00002 -0.00002
Cl1 -0.00015 -0.00023 -0.00024
Cl2 -0.00066 -0.00023 0.00039
Cl3 0.00083 0.00214 -0.00019
Cl4 0.00219 -0.00044 0.00047
Cl5 -0.03577 0.00343 0.02659
Cl6 -0.00328 0.00037 0.00325
Cl7 -0.00289 0.00075 0.00630
Cl8 0.00006 -0.00066 0.00110
Cl9 0.00004 0.00034 -0.00016
Cl10 0.00121 -0.00114 0.00230
Cl11 -0.00025 -0.00175 0.00027
Cl12 0.00306 0.00030 -0.00222
Cl13 0.00106 0.00003 -0.00023
Cl14 0.00085 0.00157 0.00001
Cl15 0.00229 -0.00061 0.00052
Cl16 0.00135 -0.00145 -0.00029
Cl17 -0.00014 -0.00069 -0.00114
Cl18 0.00255 -0.00453 -0.00178
Cl19 0.00049 -0.00047 -0.00007
Cl20 0.00064 0.00014 0.00038
Cl21 -0.00060 -0.00054 -0.00113
Cl22 -0.00128 -0.00015 0.00086
Cl23 -0.00077 0.00049 -0.00066
Cl24 0.00016 0.00084 -0.00074
Cl25 0.00138 -0.00361 -0.00379
Cl26 0.00100 0.00057 0.00093
Cl27 0.00890 -0.00256 0.00441
K1 0.00015 -0.00043 -0.00009
K2 -0.00020 0.00019 -0.00037
Ag1 0.00082 -0.00015 -0.00107
Ag2 -0.00103 -0.00057 -0.00011
Sn1 0.00119 0.00059 0.00165
Sn2 0.02363 0.00433 -0.03548
Sn3 -0.00034 0.00063 -0.00095
Sn4 -0.00048 0.00145 -0.00058
Sn5 -0.00229 -0.00084 0.00105
Sn6 0.00086 0.00008 0.00134
Sn7 -0.00008 0.00036 0.00140
Sn8 -0.00007 0.00193 0.00245
Sn9 -0.00335 0.00002 -0.00440
Au1 0.00152 -0.00037 0.00040
Au2 -0.00314 0.00026 -0.00132
Au3 -0.00021 0.00000 0.00060
Tl1 0.00030 0.00008 0.00051
Tl2 0.00045 0.00056 -0.00017

Cl5 moved by -0.01500 0.00002 0.00002
Cl1 0.00061 -0.00017 0.00026
Cl2 -0.00041 0.00052 0.00106
Cl3 -0.00070 -0.00082 -0.00284
Cl4 -0.00160 0.00048 -0.00156
Cl5 0.03412 -0.00415 -0.02718
Cl6 0.00211 0.00236 -0.00392
Cl7 0.00094 -0.00102 -0.00811
Cl8 0.00075 -0.00043 0.00016
Cl9 0.00023 0.00033 0.00076
Cl10 -0.00072 0.00027 -0.00010
Cl11 -0.00041 -0.00077 0.00012
Cl12 0.00056 0.00127 -0.00060
Cl13 0.00015 -0.00035 -0.00011
Cl14 -0.00033 -0.00028 0.00225
Cl15 0.00226 -0.00066 0.00077
Cl16 -0.00095 0.00113 -0.00036
Cl17 0.00020 -0.00136 0.00211
Cl18 -0.00170 0.00441 -0.00108
Cl19 0.00055 -0.00016 0.00007
Cl20 0.00063 0.00009 0.00051
Cl21 -0.00081 -0.00057 -0.00003
Cl22 -0.00132 -0.00017 0.00121
Cl23 -0.00130 0.00075 -0.00040
Cl24 0.00022 0.00049 -0.00092
Cl25 -0.00077 0.00134 0.00412
Cl26 0.00021 0.00048 0.00035
Cl27 -0.00878 0.00006 -0.00254
K1 -0.00030 0.00085 0.00032
K2 0.00035 0.00016 -0.00036
Ag1 0.00090 0.00173 0.00051
Ag2 0.00005 -0.00014 -0.00043
Sn1 -0.00209 -0.00039 -0.00081
Sn2 -0.02408 -0.00391 0.03632
Sn3 -0.00239 -0.00122 -0.00126
Sn4 -0.00019 -0.00107 -0.00059
Sn5 -0.00175 -0.00054 -0.00149
Sn6 -0.00257 0.00071 0.00129
Sn7 -0.00061 -0.00006 -0.00078
Sn8 0.00083 -0.00024 0.00139
Sn9 0.00209 0.00072 0.00170
Au1 0.00125 0.00115 0.00009
Au2 0.00305 0.00004 0.00109
Au3 0.00075 0.00014 -0.00096
Tl1 0.00091 -0.00015 0.00019
Tl2 0.00005 -0.00085 -0.00020

Cl5 moved by -0.00268 0.01476 0.00002
Cl1 0.00022 -0.00030 0.00006
Cl2 -0.00033 -0.00009 0.00068
Cl3 0.00184 0.00256 0.00077
Cl4 -0.00067 -0.00084 -0.00032
Cl5 0.00924 -0.03023 0.00407
Cl6 0.00289 0.00634 -0.01088
Cl7 -0.00098 -0.00174 0.00218
Cl8 0.00028 -0.00034 0.00081
Cl9 0.00004 0.00037 0.00038
Cl10 0.00047 -0.00058 0.00157
Cl11 -0.00036 -0.00125 0.00037
Cl12 0.00215 0.00071 -0.00167
Cl13 0.00046 -0.00013 -0.00023
Cl14 0.00007 0.00032 -0.00056
Cl15 0.00169 -0.00004 0.00032
Cl16 -0.00274 0.00317 -0.00051
Cl17 0.00043 -0.00041 0.00006
Cl18 -0.00591 0.00783 -0.00037
Cl19 0.00053 -0.00022 -0.00028
Cl20 0.00089 -0.00012 0.00037
Cl21 -0.00074 -0.00052 -0.00085
Cl22 -0.00122 0.00009 0.00092
Cl23 -0.00116 0.00077 -0.00043
Cl24 -0.00007 0.00103 -0.00097
Cl25 -0.00137 0.00088 0.00556
Cl26 0.00038 0.00076 0.00063
Cl27 -0.00532 -0.00153 -0.00045
K1 -0.00005 0.00137 0.00062
K2 0.00016 0.00018 -0.00026
Ag1 0.00081 0.00402 -0.00037
Ag2 -0.00021 -0.00009 -0.00039
Sn1 -0.00075 0.00153 -0.00055
Sn2 -0.00022 0.00990 -0.00164
Sn3 -0.00128 -0.00051 -0.00120
Sn4 -0.00012 0.00064 -0.00142
Sn5 -0.00228 -0.00120 0.00068
Sn6 0.00112 0.00031 0.00217
Sn7 -0.00088 0.00008 0.00073
Sn8 0.00069 -0.00028 0.00181
Sn9 0.00001 -0.00038 -0.00040
Au1 0.00147 0.00128 -0.00052
Au2 -0.00034 0.00000 0.00012
Au3 0.00024 -0.00036 -0.00014
Tl1 0.00079 -0.00068 0.00038
Tl2 0.00014 -0.00234 -0.00085

Cl5 moved by 0.00268 -0.01476 -0.00002
Cl1 0.00024 -0.00011 -0.00004
Cl2 -0.00074 0.00036 0.00076
Cl3 -0.00174 -0.00125 -0.00382
Cl4 0.00137 0.00085 -0.00072
Cl5 -0.01072 0.02943 -0.00400
Cl6 -0.00410 -0.00380 0.01053
Cl7 -0.00095 0.00143 -0.00402
Cl8 0.00053 -0.00075 0.00045
Cl9 0.00023 0.00029 0.00022
Cl10 0.00003 -0.00029 0.00065
Cl11 -0.00031 -0.00129 0.00002
Cl12 0.00149 0.00086 -0.00117
Cl13 0.00075 -0.00019 -0.00011
Cl14 0.00044 0.00098 0.00279
Cl15 0.00286 -0.00122 0.00096
Cl16 0.00309 -0.00344 -0.00015
Cl17 -0.00037 -0.00162 0.00087
Cl18 0.00656 -0.00778 -0.00243
Cl19 0.00051 -0.00043 0.00029
Cl20 0.00039 0.00035 0.00052
Cl21 -0.00067 -0.00059 -0.00030
Cl22 -0.00138 -0.00041 0.00116
Cl23 -0.00091 0.00046 -0.00063
Cl24 0.00046 0.00031 -0.00068
Cl25 0.00202 -0.00312 -0.00530
Cl26 0.00082 0.00030 0.00065
Cl27 0.00524 -0.00088 0.00226
K1 -0.00004 -0.00083 -0.00034
K2 -0.00001 0.00018 -0.00047
Ag1 0.00103 -0.00266 -0.00018
Ag2 -0.00077 -0.00063 -0.00016
Sn1 -0.00016 -0.00132 0.00140
Sn2 -0.00025 -0.00938 0.00160
Sn3 -0.00145 -0.00006 -0.00101
Sn4 -0.00054 -0.00024 0.00025
Sn5 -0.00177 -0.00020 -0.00110
Sn6 -0.00279 0.00045 0.00044
Sn7 0.00018 0.00021 -0.00013
Sn8 0.00007 0.00197 0.00204
Sn9 -0.00128 0.00110 -0.00226
Au1 0.00130 -0.00048 0.00098
Au2 0.00024 0.00031 -0.00041
Au3 0.00029 0.00050 -0.00020
Tl1 0.00042 0.00060 0.00034
Tl2 0.00038 0.00205 0.00047

Cl5 moved by -0.00047 -0.00433 0.01435
Cl1 0.00137 0.00001 0.00090
Cl2 -0.00096 0.00169 0.00217
Cl3 0.00082 0.00190 -0.00105
Cl4 0.00176 0.00093 -0.00125
Cl5 0.02616 0.01730 -0.11908
Cl6 -0.00189 -0.00523 0.00455
Cl7 0.00204 0.00383 0.00851
Cl8 0.00061 -0.00045 0.00041
Cl9 0.00058 0.00030 0.00162
Cl10 -0.00097 0.00101 -0.00119
Cl11 -0.00029 -0.00026 -0.00033
Cl12 0.00006 0.00177 0.00040
Cl13 0.00022 -0.00080 0.00010
Cl14 -0.00029 0.00000 0.00674
Cl15 0.00364 -0.00214 0.00184
Cl16 0.00487 -0.00523 -0.00009
Cl17 -0.00091 -0.00325 0.00418
Cl18 0.00096 -0.00054 -0.00340
Cl19 0.00031 0.00041 0.00093
Cl20 0.00024 0.00026 0.00078
Cl21 -0.00091 -0.00085 -0.00016
Cl22 -0.00169 -0.00097 0.00199
Cl23 -0.00118 0.00064 -0.00054
Cl24 0.00029 0.00022 -0.00141
Cl25 -0.00170 0.00280 0.00261
Cl26 0.00064 -0.00032 0.00011
Cl27 0.00005 -0.00090 -0.00161
K1 0.00085 0.00158 0.00270
K2 0.00013 0.00003 -0.00094
Ag1 0.00225 -0.00287 0.00183
Ag2 -0.00066 -0.00056 -0.00037
Sn1 -0.00148 -0.00152 -0.00223
Sn2 -0.03608 -0.01229 0.09247
Sn3 -0.00232 -0.00210 -0.00278
Sn4 -0.00076 -0.00372 0.00040
Sn5 -0.00051 0.00120 -0.00476
Sn6 -0.00618 0.00421 0.00256
Sn7 0.00070 0.00103 -0.00171
Sn8 0.00111 -0.00032 0.00121
Sn9 0.00124 0.00303 0.00172
Au1 0.00012 -0.00127 0.00320
Au2 0.00609 -0.00014 -0.00041
Au3 0.00149 0.00075 -0.00197
Tl1 0.00014 0.00020 -0.00094
Tl2 0.00005 0.00062 0.00228

Cl5 moved by 0.00047 0.00433 -0.01435
Cl1 -0.00093 -0.00042 -0.00088
Cl2 -0.00010 -0.00144 -0.00074
Cl3 -0.00067 -0.00055 -0.00192
Cl4 -0.00107 -0.00095 0.00023
Cl5 -0.02511 -0.01705 0.11228
Cl6 0.00074 0.00762 -0.00499
Cl7 -0.00386 -0.00398 -0.01002
Cl8 0.00021 -0.00064 0.00084
Cl9 -0.00031 0.00037 -0.00102
Cl10 0.00146 -0.00188 0.00337
Cl11 -0.00038 -0.00227 0.00071
Cl12 0.00357 -0.00020 -0.00323
Cl13 0.00100 0.00049 -0.00045
Cl14 0.00080 0.00128 -0.00451
Cl15 0.00088 0.00089 -0.00056
Cl16 -0.00455 0.00500 -0.00058
Cl17 0.00098 0.00120 -0.00320
Cl18 -0.00004 0.00028 0.00053
Cl19 0.00073 -0.00105 -0.00093
Cl20 0.00104 -0.00004 0.00011
Cl21 -0.00049 -0.00025 -0.00099
Cl22 -0.00092 0.00065 0.00008
Cl23 -0.00089 0.00060 -0.00052
Cl24 0.00008 0.00110 -0.00024
Cl25 0.00233 -0.00507 -0.00220
Cl26 0.00056 0.00138 0.00116
Cl27 -0.00031 -0.00152 0.00334
K1 -0.00100 -0.00116 -0.00247
K2 0.00002 0.00032 0.00021
Ag1 -0.00050 0.00444 -0.00238
Ag2 -0.00032 -0.00016 -0.00020
Sn1 0.00057 0.00174 0.00304
Sn2 0.03285 0.01203 -0.08579
Sn3 -0.00043 0.00152 0.00057
Sn4 0.00009 0.00411 -0.00153
Sn5 -0.00353 -0.00259 0.00435
Sn6 0.00457 -0.00347 0.00002
Sn7 -0.00140 -0.00073 0.00231
Sn8 -0.00035 0.00200 0.00259
Sn9 -0.00247 -0.00231 -0.00431
Au1 0.00268 0.00211 -0.00285
Au2 -0.00611 0.00042 0.00016
Au3 -0.00093 -0.00063 0.00161
Tl1 0.00109 -0.00029 0.00164
Tl2 0.00044 -0.00091 -0.00266

Cl6 moved by 0.01500 -0.00002 -0.00002
Cl1 0.00017 -0.00021 -0.00016
Cl2 -0.00063 -0.00004 0.00047
Cl3 -0.00010 0.00067 -0.00171
Cl4 0.00062 0.00029 -0.00034
Cl5 -0.00338 0.00269 -0.00059
Cl6 -0.04213 0.03169 0.01106
Cl7 -0.00388 0.00409 -0.00065
Cl8 0.00083 -0.00202 0.00169
Cl9 0.00007 0.00039 -0.00019
Cl10 0.00116 -0.00085 0.00205
Cl11 -0.00022 -0.00217 0.00037
Cl12 0.00349 0.00007 -0.00245
Cl13 0.00522 0.00095 0.00072
Cl14 0.00232 0.00029 -0.00142
Cl15 0.00228 -0.00061 0.00045
Cl16 -0.00021 0.00048 0.00038
Cl17 0.00000 -0.00050 -0.00039
Cl18 0.00023 -0.00076 -0.00016
Cl19 0.00047 -0.00101 0.00034
Cl20 0.00058 0.00018 0.00042
Cl21 -0.00062 -0.00065 -0.00069
Cl22 -0.00130 -0.00014 0.00097
Cl23 -0.00072 0.00059 -0.00064
Cl24 0.00139 -0.00288 -0.00509
Cl25 0.00017 -0.00100 0.00099
Cl26 0.00079 0.00071 0.00079
Cl27 0.00549 0.00140 0.00088
K1 -0.00030 0.00032 -0.00003
K2 -0.00032 0.00041 -0.00045
Ag1 0.00825 -0.00040 -0.01222
Ag2 -0.00079 -0.00044 0.00004
Sn1 -0.00006 0.00013 0.00079
Sn2 0.02565 -0.03529 0.00011
Sn3 -0.00020 0.00160 -0.00147
Sn4 -0.00008 0.00159 -0.00110
Sn5 -0.00186 -0.00070 0.00059
Sn6 -0.00006 -0.00036 0.00078
Sn7 -0.00016 0.00013 0.00043
Sn8 -0.00021 -0.00001 0.00361
Sn9 -0.00488 -0.00098 -0.00288
Au1 0.00151 0.00036 0.00026
Au2 -0.00286 -0.00114 0.00135
Au3 -0.00014 -0.00017 0.00054
Tl1 0.00039 0.00010 0.00069
Tl2 0.00404 0.00319 0.00187

Cl6 moved by -0.01500 0.00002 0.00002
Cl1 0.00029 -0.00020 0.00018
Cl2 -0.00044 0.00032 0.00098
Cl3 0.00024 0.00067 -0.00130
Cl4 0.00008 -0.00027 -0.00071
Cl5 0.00200 -0.00345 0.00047
Cl6 0.04043 -0.02952 -0.01107
Cl7 0.00196 -0.00437 -0.00112
Cl8 0.00002 0.00088 -0.00041
Cl9 0.00020 0.00028 0.00080
Cl10 -0.00066 -0.00002 0.00014
Cl11 -0.00045 -0.00035 0.00002
Cl12 0.00013 0.00150 -0.00037
Cl13 -0.00387 -0.00124 -0.00100
Cl14 -0.00189 0.00101 0.00379
Cl15 0.00227 -0.00066 0.00084
Cl16 0.00061 -0.00080 -0.00104
Cl17 0.00006 -0.00156 0.00136
Cl18 0.00064 0.00054 -0.00273
Cl19 0.00057 0.00038 -0.00034
Cl20 0.00070 0.00004 0.00047
Cl21 -0.00080 -0.00046 -0.00047
Cl22 -0.00130 -0.00019 0.00111
Cl23 -0.00135 0.00065 -0.00042
Cl24 -0.00101 0.00418 0.00339
Cl25 0.00044 -0.00122 -0.00058
Cl26 0.00042 0.00034 0.00048
Cl27 -0.00559 -0.00377 0.00089
K1 0.00013 0.00007 0.00027
K2 0.00048 -0.00006 -0.00029
Ag1 -0.00627 0.00200 0.01093
Ag2 -0.00020 -0.00028 -0.00059
Sn1 -0.00086 0.00007 0.00006
Sn2 -0.02615 0.03640 0.00019
Sn3 -0.00253 -0.00218 -0.00077
Sn4 -0.00058 -0.00121 -0.00005
Sn5 -0.00219 -0.00069 -0.00104
Sn6 -0.00158 0.00108 0.00189
Sn7 -0.00053 0.00017 0.00017
Sn8 0.00097 0.00167 0.00023
Sn9 0.00361 0.00171 0.00024
Au1 0.00126 0.00044 0.00021
Au2 0.00278 0.00148 -0.00162
Au3 0.00069 0.00031 -0.00090
Tl1 0.00082 -0.00017 0.00001
Tl2 -0.00355 -0.00356 -0.00232

Cl6 moved by -0.00268 0.01476 0.00002
Cl1 0.00038 -0.00028 0.00029
Cl2 -0.00048 0.00045 0.00127
Cl3 -0.00022 -0.00028 -0.00016
Cl4 0.00024 0.00010 -0.00104
Cl5 -0.00118 0.00404 -0.00523
Cl6 0.03824 -0.10950 0.01155
Cl7 0.00137 0.00558 0.00002
Cl8 -0.00059 0.00254 -0.00136
Cl9 0.00017 0.00040 0.00109
Cl10 -0.00043 0.00232 -0.00180
Cl11 0.00015 0.00229 -0.00049
Cl12 -0.00029 0.00245 0.00010
Cl13 -0.00114 -0.00173 0.00061
Cl14 -0.00016 -0.00015 0.00152
Cl15 0.00234 -0.00089 0.00103
Cl16 -0.00104 0.00241 0.00134
Cl17 -0.00011 -0.00222 0.00220
Cl18 -0.00055 0.00264 -0.00399
Cl19 0.00025 0.00167 -0.00126
Cl20 0.00068 0.00000 0.00046
Cl21 -0.00078 -0.00033 -0.00049
Cl22 -0.00137 -0.00030 0.00131
Cl23 -0.00147 0.00051 -0.00036
Cl24 -0.00133 0.00576 0.00449
Cl25 0.00062 -0.00165 0.00007
Cl26 0.00090 -0.00144 -0.00010
Cl27 -0.00183 -0.00185 0.00014
K1 -0.00002 -0.00122 0.00092
K2 0.00036 -0.00009 -0.00019
Ag1 0.00226 -0.00034 -0.00528
Ag2 -0.00029 -0.00004 -0.00034
Sn1 -0.00063 0.00059 -0.00057
Sn2 -0.04219 0.09340 -0.00196
Sn3 -0.00278 -0.00494 -0.00034
Sn4 -0.00062 -0.00587 0.00131
Sn5 -0.00166 0.00039 -0.00057
Sn6 0.00050 -0.00175 0.00337
Sn7 -0.00049 0.00039 0.00002
Sn8 0.00140 0.00191 -0.00098
Sn9 0.00289 0.00546 0.00100
Au1 0.00135 0.00072 0.00008
Au2 0.00590 0.00124 -0.00421
Au3 0.00127 0.00069 -0.00140
Tl1 0.00060 -0.00024 -0.00065
Tl2 -0.00022 -0.00285 -0.00142

Cl6 moved by 0.00268 -0.01476 -0.00002
Cl1 0.00008 -0.00013 -0.00026
Cl2 -0.00059 -0.00016 0.00019
Cl3 0.00037 0.00164 -0.00285
Cl4 0.00045 -0.00010 0.00000
Cl5 -0.00019 -0.00463 0.00489
Cl6 -0.03657 0.10528 -0.01180
Cl7 -0.00326 -0.00563 -0.00177
Cl8 0.00148 -0.00372 0.00266
Cl9 0.00010 0.00027 -0.00047
Cl10 0.00092 -0.00320 0.00399
Cl11 -0.00083 -0.00484 0.00088
Cl12 0.00390 -0.00087 -0.00291
Cl13 0.00230 0.00141 -0.00095
Cl14 0.00067 0.00143 0.00073
Cl15 0.00221 -0.00038 0.00025
Cl16 0.00145 -0.00275 -0.00201
Cl17 0.00017 0.00016 -0.00122
Cl18 0.00142 -0.00285 0.00108
Cl19 0.00078 -0.00230 0.00129
Cl20 0.00060 0.00022 0.00043
Cl21 -0.00063 -0.00078 -0.00066
Cl22 -0.00124 -0.00003 0.00077
Cl23 -0.00061 0.00073 -0.00070
Cl24 0.00170 -0.00443 -0.00615
Cl25 -0.00002 -0.00056 0.00032
Cl26 0.00029 0.00250 0.00137
Cl27 0.00158 -0.00061 0.00164
K1 -0.00014 0.00161 -0.00067
K2 -0.00020 0.00044 -0.00055
Ag1 -0.00055 0.00202 0.00477
Ag2 -0.00069 -0.00068 -0.00022
Sn1 -0.00029 -0.00039 0.00141
Sn2 0.03869 -0.08627 0.00200
Sn3 0.00005 0.00436 -0.00193
Sn4 -0.00006 0.00629 -0.00246
Sn5 -0.00238 -0.00177 0.00014
Sn6 -0.00214 0.00249 -0.00070
Sn7 -0.00020 -0.00008 0.00058
Sn8 -0.00064 -0.00024 0.00480
Sn9 -0.00411 -0.00474 -0.00363
Au1 0.00142 0.00008 0.00038
Au2 -0.00591 -0.00092 0.00390
Au3 -0.00071 -0.00056 0.00102
Tl1 0.00062 0.00016 0.00135
Tl2 0.00071 0.00254 0.00106

Cl6 moved by -0.00047 -0.00433 0.01435
Cl1 0.00037 -0.00025 0.00022
Cl2 -0.00065 0.00019 0.00095
Cl3 0.00021 0.00074 -0.00121
Cl4 0.00033 -0.00004 -0.00054
Cl5 0.00309 -0.01152 0.00328
Cl6 0.00199 0.04348 -0.04574
Cl7 -0.00178 0.00081 -0.00196
Cl8 0.00092 -0.00145 0.00101
Cl9 0.00028 0.00008 0.00061
Cl10 0.00033 -0.00055 0.00098
Cl11 -0.00063 -0.00246 0.00005
Cl12 0.00198 0.00048 -0.00149
Cl13 0.00226 0.00035 -0.00070
Cl14 -0.00200 0.00161 0.00412
Cl15 0.00230 -0.00047 0.00092
Cl16 0.00060 -0.00063 -0.00026
Cl17 -0.00011 -0.00093 0.00035
Cl18 0.00066 -0.00032 -0.00137
Cl19 0.00090 -0.00232 0.00250
Cl20 0.00060 0.00014 0.00057
Cl21 -0.00071 -0.00046 -0.00031
Cl22 -0.00136 -0.00024 0.00123
Cl23 -0.00113 0.00063 -0.00052
Cl24 -0.00135 0.00346 0.00192
Cl25 -0.00003 -0.00109 -0.00030
Cl26 0.00052 0.00059 0.00046
Cl27 -0.00321 -0.00217 0.00122
K1 0.00012 0.00057 0.00059
K2 0.00009 0.00041 -0.00050
Ag1 -0.01396 0.00050 0.02272
Ag2 -0.00050 -0.00039 -0.00050
Sn1 -0.00035 0.00018 -0.00049
Sn2 0.01218 -0.03452 0.01066
Sn3 -0.00159 0.00112 -0.00133
Sn4 -0.00010 0.00135 -0.00011
Sn5 -0.00211 -0.00140 -0.00203
Sn6 -0.00190 0.00121 0.00080
Sn7 -0.00026 0.00005 -0.00030
Sn8 0.00066 0.00140 0.00116
Sn9 -0.00064 -0.00074 0.00069
Au1 0.00126 0.00038 0.00016
Au2 -0.00080 0.00020 -0.00031
Au3 0.00052 -0.00046 -0.00025
Tl1 0.00059 -0.00011 0.00013
Tl2 0.00243 0.00259 0.00295

Cl6 moved by 0.00047 0.00433 -0.01435
Cl1 0.00010 -0.00016 -0.00019
Cl2 -0.00042 0.00009 0.00050
Cl3 -0.00007 0.00060 -0.00181
Cl4 0.00036 0.00005 -0.00050
Cl5 -0.00450 0.01113 -0.00364
Cl6 -0.00414 -0.04097 0.04594
Cl7 -0.00017 -0.00110 0.00016
Cl8 -0.00009 0.00033 0.00027
Cl9 0.00000 0.00058 0.00000
Cl10 0.00017 -0.00032 0.00121
Cl11 -0.00005 -0.00010 0.00033
Cl12 0.00166 0.00108 -0.00134
Cl13 -0.00103 -0.00065 0.00034
Cl14 0.00243 -0.00030 -0.00179
Cl15 0.00225 -0.00079 0.00037
Cl16 -0.00021 0.00032 -0.00039
Cl17 0.00017 -0.00111 0.00062
Cl18 0.00021 0.00009 -0.00151
Cl19 0.00016 0.00160 -0.00237
Cl20 0.00067 0.00009 0.00032
Cl21 -0.00070 -0.00065 -0.00083
Cl22 -0.00124 -0.00009 0.00085
Cl23 -0.00095 0.00061 -0.00053
Cl24 0.00175 -0.00215 -0.00359
Cl25 0.00065 -0.00114 0.00070
Cl26 0.00068 0.00047 0.00081
Cl27 0.00307 -0.00025 0.00054
K1 -0.00029 -0.00019 -0.00035
K2 0.00006 -0.00005 -0.00024
Ag1 0.01673 0.00104 -0.02450
Ag2 -0.00048 -0.00033 -0.00006
Sn1 -0.00057 0.00003 0.00133
Sn2 -0.01287 0.03510 -0.00994
Sn3 -0.00114 -0.00167 -0.00091
Sn4 -0.00056 -0.00094 -0.00104
Sn5 -0.00193 0.00000 0.00155
Sn6 0.00029 -0.00051 0.00187
Sn7 -0.00043 0.00025 0.00089
Sn8 0.00011 0.00027 0.00264
Sn9 -0.00061 0.00146 -0.00329
Au1 0.00151 0.00041 0.00030
Au2 0.00072 0.00010 0.00005
Au3 0.00002 0.00060 -0.00010
Tl1 0.00063 0.00003 0.00057
Tl2 -0.00193 -0.00288 -0.00328

Cl7 moved by 0.01500 -0.00002 -0.00002
Cl1 0.00039 -0.00012 0.00008
Cl2 -0.00045 0.00005 0.00052
Cl3 0.00004 0.00062 -0.00126
Cl4 0.00043 -0.00012 -0.00017
Cl5 -0.00258 -0.00072 0.00281
Cl6 -0.00349 0.00315 -0.00071
Cl7 -0.09965 -0.04744 -0.04096
Cl8 -0.00084 0.00016 0.00160
Cl9 -0.00053 0.00051 0.00026
Cl10 0.00224 -0.00114 0.00263
Cl11 0.00016 -0.00151 0.00021
Cl12 0.00751 0.00173 -0.00115
Cl13 0.00484 -0.00095 -0.00151
Cl14 0.00059 0.00118 -0.00028
Cl15 0.00236 -0.00076 0.00046
Cl16 0.00032 -0.00026 -0.00019
Cl17 0.00189 -0.00007 -0.00291
Cl18 0.00033 -0.00058 -0.00092
Cl19 0.00031 -0.00055 -0.00001
Cl20 0.00068 -0.00007 0.00051
Cl21 -0.00075 -0.00074 -0.00084
Cl22 -0.00171 -0.00095 0.00185
Cl23 -0.00104 0.00059 -0.00056
Cl24 -0.00008 0.00091 -0.00080
Cl25 0.00013 -0.00085 0.00032
Cl26 0.00096 0.00134 0.00072
Cl27 0.00248 -0.00209 0.00161
K1 0.00015 -0.00119 0.00226
K2 -0.00039 -0.00020 -0.00050
Ag1 0.00138 0.00097 -0.00027
Ag2 -0.00074 -0.00041 -0.00030
Sn1 -0.00048 0.00022 0.00018
Sn2 0.09349 0.04730 0.03703
Sn3 0.00222 -0.00112 -0.00267
Sn4 -0.00430 0.00449 -0.00035
Sn5 -0.00197 -0.00029 0.00044
Sn6 -0.00079 0.00076 0.00085
Sn7 0.00043 0.00146 -0.00012
Sn8 0.00065 0.00064 0.00168
Sn9 -0.00473 -0.00187 -0.00190
Au1 0.00159 0.00036 0.00029
Au2 -0.00438 0.00049 0.00320
Au3 0.00295 -0.00219 -0.00080
Tl1 0.00017 -0.00018 0.00006
Tl2 0.00024 -0.00055 -0.00040

Cl7 moved by -0.01500 0.00002 0.00002
Cl1 0.00008 -0.00028 -0.00006
Cl2 -0.00062 0.00023 0.00093
Cl3 0.00010 0.00073 -0.00175
Cl4 0.00027 0.00014 -0.00088
Cl5 0.00125 0.00002 -0.00296
Cl6 0.00236 -0.00047 0.00007
Cl7 0.10169 0.05036 0.04141
Cl8 0.00166 -0.00127 -0.00035
Cl9 0.00080 0.00016 0.00034
Cl10 -0.00172 0.00028 -0.00044
Cl11 -0.00082 -0.00101 0.00017
Cl12 -0.00376 -0.00008 -0.00160
Cl13 -0.00359 0.00056 0.00120
Cl14 -0.00007 0.00011 0.00256
Cl15 0.00220 -0.00051 0.00083
Cl16 0.00009 -0.00007 -0.00047
Cl17 -0.00185 -0.00199 0.00397
Cl18 0.00054 0.00037 -0.00197
Cl19 0.00073 -0.00009 0.00001
Cl20 0.00059 0.00030 0.00038
Cl21 -0.00066 -0.00038 -0.00031
Cl22 -0.00090 0.00061 0.00023
Cl23 -0.00104 0.00064 -0.00050
Cl24 0.00046 0.00041 -0.00087
Cl25 0.00048 -0.00137 0.00007
Cl26 0.00025 -0.00030 0.00055
Cl27 -0.00266 -0.00037 0.00013
K1 -0.00029 0.00156 -0.00200
K2 0.00055 0.00056 -0.00024
Ag1 0.00034 0.00069 -0.00028
Ag2 -0.00024 -0.00031 -0.00024
Sn1 -0.00044 -0.00002 0.00067
Sn2 -0.09813 -0.05003 -0.03919
Sn3 -0.00497 0.00058 0.00049
Sn4 0.00357 -0.00412 -0.00079
Sn5 -0.00209 -0.00111 -0.00088
Sn6 -0.00086 -0.00004 0.00181
Sn7 -0.00112 -0.00115 0.00073
Sn8 0.00012 0.00104 0.00216
Sn9 0.00344 0.00262 -0.00074
Au1 0.00119 0.00043 0.00018
Au2 0.00434 -0.00022 -0.00352
Au3 -0.00254 0.00242 0.00049
Tl1 0.00105 0.00010 0.00064
Tl2 0.00025 0.00027 0.00002

Cl7 moved by -0.00268 0.01476 0.00002
Cl1 0.00029 -0.00016 0.00010
Cl2 -0.00077 0.00049 0.00133
Cl3 -0.00001 0.00058 -0.00113
Cl4 0.00022 -0.00024 -0.00041
Cl5 0.00054 -0.00170 0.00305
Cl6 0.00407 0.00726 0.00273
Cl7 -0.03097 -0.03716 -0.01267
Cl8 -0.00005 0.00075 0.00118
Cl9 0.00037 0.00022 0.00057
Cl10 0.00104 -0.00057 0.00154
Cl11 -0.00044 -0.00097 -0.00007
Cl12 0.00452 0.00106 -0.00129
Cl13 -0.00102 0.00197 -0.00075
Cl14 0.00024 0.00075 0.00061
Cl15 0.00235 -0.00074 0.00059
Cl16 0.00026 -0.00011 -0.00018
Cl17 0.00029 -0.00150 -0.00030
Cl18 -0.00035 -0.00053 -0.00218
Cl19 0.00032 0.00088 0.00049
Cl20 0.00068 0.00004 0.00046
Cl21 -0.00069 -0.00071 -0.00108
Cl22 -0.00148 -0.00029 0.00090
Cl23 -0.00101 0.00073 -0.00043
Cl24 -0.00008 0.00109 -0.00068
Cl25 0.00032 -0.00096 0.00039
Cl26 0.00061 0.00081 0.00070
Cl27 -0.00046 -0.00098 0.00151
K1 0.00029 0.00488 -0.00449
K2 -0.00015 -0.00025 -0.00041
Ag1 0.00143 0.00018 -0.00137
Ag2 -0.00048 -0.00040 -0.00047
Sn1 -0.00038 -0.00014 -0.00020
Sn2 0.02600 0.02396 0.01091
Sn3 -0.00069 -0.00107 -0.00240
Sn4 0.00006 0.00138 0.00055
Sn5 -0.00193 -0.00051 0.00018
Sn6 -0.00092 0.00112 0.00186
Sn7 -0.00014 0.00053 0.00045
Sn8 0.00045 0.00074 0.00155
Sn9 -0.00035 -0.00045 -0.00201
Au1 0.00138 0.00031 0.00038
Au2 -0.00229 -0.00036 0.00117
Au3 -0.00161 0.00118 -0.00021
Tl1 0.00054 -0.00001 0.00016
Tl2 0.00000 -0.00109 -0.00064

Cl7 moved by 0.00268 -0.01476 -0.00002
Cl1 0.00017 -0.00025 -0.00008
Cl2 -0.00031 -0.00020 0.00013
Cl3 0.00015 0.00077 -0.00188
Cl4 0.00048 0.00025 -0.00064
Cl5 -0.00191 0.00101 -0.00317
Cl6 -0.00533 -0.00481 -0.00347
Cl7 0.02948 0.03677 0.01138
Cl8 0.00086 -0.00179 0.00009
Cl9 -0.00010 0.00045 0.00004
Cl10 -0.00053 -0.00031 0.00066
Cl11 -0.00022 -0.00155 0.00044
Cl12 -0.00083 0.00051 -0.00154
Cl13 0.00232 -0.00234 0.00042
Cl14 0.00027 0.00055 0.00164
Cl15 0.00220 -0.00053 0.00070
Cl16 0.00014 -0.00021 -0.00047
Cl17 -0.00021 -0.00053 0.00125
Cl18 0.00121 0.00030 -0.00073
Cl19 0.00071 -0.00150 -0.00047
Cl20 0.00060 0.00019 0.00043
Cl21 -0.00073 -0.00040 -0.00008
Cl22 -0.00113 -0.00005 0.00118
Cl23 -0.00106 0.00051 -0.00063
Cl24 0.00045 0.00023 -0.00098
Cl25 0.00028 -0.00126 0.00000
Cl26 0.00060 0.00026 0.00058
Cl27 0.00030 -0.00146 0.00028
K1 -0.00041 -0.00431 0.00449
K2 0.00030 0.00059 -0.00032
Ag1 0.00027 0.00147 0.00083
Ag2 -0.00051 -0.00032 -0.00009
Sn1 -0.00053 0.00033 0.00104
Sn2 -0.02715 -0.02338 -0.01082
Sn3 -0.00204 0.00048 0.00016
Sn4 -0.00074 -0.00096 -0.00168
Sn5 -0.00211 -0.00087 -0.00062
Sn6 -0.00072 -0.00038 0.00081
Sn7 -0.00055 -0.00022 0.00015
Sn8 0.00031 0.00093 0.00228
Sn9 -0.00089 0.00114 -0.00064
Au1 0.00139 0.00048 0.00008
Au2 0.00220 0.00067 -0.00143
Au3 0.00214 -0.00102 -0.00016
Tl1 0.00067 -0.00006 0.00054
Tl2 0.00051 0.00081 0.00027

Cl7 moved by -0.00047 -0.00433 0.01435
Cl1 0.00037 -0.00021 0.00016
Cl2 -0.00063 0.00043 0.00108
Cl3 0.00012 0.00073 -0.00113
Cl4 0.00043 0.00001 -0.00048
Cl5 0.00597 0.00426 0.00941
Cl6 -0.00149 0.00035 -0.00198
Cl7 -0.02322 -0.00419 -0.04167
Cl8 0.00067 -0.00064 0.00010
Cl9 0.00024 0.00027 0.00046
Cl10 0.00001 -0.00037 0.00063
Cl11 -0.00048 -0.00112 -0.00003
Cl12 0.00290 0.00129 -0.00106
Cl13 0.00176 -0.00099 -0.00051
Cl14 0.00040 0.00090 0.00086
Cl15 0.00219 -0.00080 0.00078
Cl16 0.00048 -0.00049 -0.00020
Cl17 -0.00503 -0.00303 0.00510
Cl18 0.00119 -0.00009 -0.00087
Cl19 0.00051 0.00008 0.00017
Cl20 0.00063 0.00008 0.00057
Cl21 -0.00069 -0.00041 0.00023
Cl22 -0.00131 -0.00066 0.00216
Cl23 -0.00101 0.00070 -0.00040
Cl24 0.00025 0.00035 -0.00054
Cl25 0.00026 -0.00087 0.00050
Cl26 0.00065 0.00033 0.00042
Cl27 -0.00088 -0.00072 0.00079
K1 -0.00048 -0.00671 0.00861
K2 0.00004 0.00023 -0.00037
Ag1 0.00101 0.00030 -0.00002
Ag2 -0.00049 -0.00039 -0.00046
Sn1 -0.00064 -0.00021 -0.00050
Sn2 0.01913 0.00867 0.01853
Sn3 -0.00177 -0.00089 -0.00079
Sn4 0.00035 0.00015 0.00074
Sn5 -0.00075 0.00120 -0.00048
Sn6 -0.00168 0.00105 0.00019
Sn7 -0.00033 0.00044 -0.00074
Sn8 0.00048 0.00064 0.00118
Sn9 -0.00071 0.00003 0.00013
Au1 0.00126 0.00027 0.00017
Au2 -0.00072 0.00018 -0.00085
Au3 0.00026 -0.00010 -0.00001
Tl1 0.00058 -0.00015 0.00005
Tl2 0.00019 0.00010 0.00007

Cl7 moved by 0.00047 0.00433 -0.01435
Cl1 0.00009 -0.00019 -0.00014
Cl2 -0.00044 -0.00015 0.00036
Cl3 0.00002 0.00061 -0.00188
Cl4 0.00026 0.00000 -0.00056
Cl5 -0.00747 -0.00511 -0.00983
Cl6 0.00033 0.00237 0.00133
Cl7 0.02118 0.00355 0.03999
Cl8 0.00014 -0.00045 0.00116
Cl9 0.00003 0.00041 0.00014
Cl10 0.00049 -0.00050 0.00157
Cl11 -0.00018 -0.00140 0.00041
Cl12 0.00077 0.00029 -0.00178
Cl13 -0.00053 0.00067 0.00014
Cl14 0.00011 0.00039 0.00138
Cl15 0.00236 -0.00047 0.00051
Cl16 -0.00008 0.00018 -0.00045
Cl17 0.00493 0.00093 -0.00397
Cl18 -0.00034 -0.00012 -0.00202
Cl19 0.00052 -0.00072 -0.00016
Cl20 0.00064 0.00014 0.00032
Cl21 -0.00073 -0.00071 -0.00138
Cl22 -0.00129 0.00032 -0.00003
Cl23 -0.00106 0.00054 -0.00066
Cl24 0.00012 0.00098 -0.00112
Cl25 0.00035 -0.00135 -0.00011
Cl26 0.00056 0.00073 0.00086
Cl27 0.00073 -0.00172 0.00100
K1 0.00038 0.00758 -0.00882
K2 0.00011 0.00012 -0.00036
Ag1 0.00070 0.00135 -0.00054
Ag2 -0.00049 -0.00033 -0.00010
Sn1 -0.00027 0.00042 0.00135
Sn2 -0.01953 -0.00817 -0.01781
Sn3 -0.00094 0.00029 -0.00143
Sn4 -0.00104 0.00025 -0.00187
Sn5 -0.00327 -0.00255 0.00005
Sn6 0.00006 -0.00033 0.00248
Sn7 -0.00035 -0.00013 0.00134
Sn8 0.00028 0.00103 0.00265
Sn9 -0.00055 0.00068 -0.00277
Au1 0.00151 0.00053 0.00029
Au2 0.00063 0.00013 0.00059
Au3 0.00030 0.00023 -0.00034
Tl1 0.00064 0.00007 0.00064
Tl2 0.00031 -0.00039 -0.00046

Cl8 moved by 0.01500 -0.00002 -0.00002
Cl1 0.00102 -0.00034 0.00059
Cl2 0.00141 -0.00095 -0.00237
Cl3 0.00043 0.00090 -0.00227
Cl4 0.00060 0.00021 -0.00056
Cl5 -0.00104 -0.00055 0.00007
Cl6 -0.00018 0.00037 -0.00008
Cl7 -0.00222 -0.00083 -0.00087
Cl8 -0.05244 -0.02423 0.04335
Cl9 -0.00360 -0.00141 0.00280
Cl10 0.00167 -0.00107 0.00216
Cl11 0.00057 -0.00175 0.00044
Cl12 0.00387 -0.00014 -0.00180
Cl13 0.00194 0.00276 -0.00089
Cl14 0.00077 0.00114 0.00154
Cl15 0.00269 -0.00073 0.00076
Cl16 0.00035 -0.00037 -0.00038
Cl17 0.00027 0.00216 -0.00077
Cl18 0.00068 0.00027 -0.00085
Cl19 0.00317 -0.00184 -0.00459
Cl20 0.00036 0.00020 0.00048
Cl21 -0.00084 -0.00084 -0.00134
Cl22 -0.00144 -0.00024 0.00103
Cl23 -0.00107 0.00057 -0.00072
Cl24 -0.00005 0.00091 -0.00181
Cl25 -0.00004 -0.00089 -0.00003
Cl26 0.00274 0.00405 -0.00020
Cl27 0.00052 -0.00101 0.00113
K1 0.00037 -0.00038 -0.00058
K2 0.00574 0.00187 0.00354
Ag1 0.00132 0.00024 0.00006
Ag2 -0.00060 -0.00046 -0.00025
Sn1 -0.00146 0.00122 0.00174
Sn2 0.00129 0.00030 -0.00004
Sn3 0.04125 0.02432 -0.03966
Sn4 -0.00488 0.00160 -0.00106
Sn5 -0.00348 -0.00160 -0.00050
Sn6 -0.00097 0.00039 0.00137
Sn7 0.00057 0.00061 0.00102
Sn8 0.00078 0.00060 0.00281
Sn9 -0.00230 -0.00217 -0.00052
Au1 0.00151 0.00053 0.00000
Au2 -0.00003 -0.00018 -0.00037
Au3 0.00101 -0.00323 -0.00244
Tl1 0.00001 -0.00010 0.00034
Tl2 -0.00023 0.00008 -0.00029

Cl8 moved by -0.01500 0.00002 0.00002
Cl1 -0.00055 -0.00006 -0.00055
Cl2 -0.00247 0.00123 0.00381
Cl3 -0.00028 0.00044 -0.00075
Cl4 0.00009 -0.00019 -0.00048
Cl5 -0.00035 -0.00017 -0.00021
Cl6 -0.00100 0.00234 -0.00057
Cl7 0.00028 0.00056 -0.00092
Cl8 0.05364 0.02377 -0.04434
Cl9 0.00390 0.00211 -0.00222
Cl10 -0.00117 0.00020 0.00003
Cl11 -0.00122 -0.00078 -0.00006
Cl12 -0.00022 0.00170 -0.00102
Cl13 -0.00074 -0.00307 0.00055
Cl14 -0.00025 0.00015 0.00073
Cl15 0.00187 -0.00054 0.00054
Cl16 0.00005 0.00005 -0.00028
Cl17 -0.00020 -0.00421 0.00174
Cl18 0.00018 -0.00051 -0.00206
Cl19 -0.00216 0.00124 0.00470
Cl20 0.00092 0.00003 0.00041
Cl21 -0.00057 -0.00027 0.00019
Cl22 -0.00117 -0.00009 0.00105
Cl23 -0.00100 0.00067 -0.00034
Cl24 0.00042 0.00041 0.00016
Cl25 0.00064 -0.00134 0.00042
Cl26 -0.00148 -0.00293 0.00144
Cl27 -0.00070 -0.00143 0.00065
K1 -0.00054 0.00078 0.00082
K2 -0.00520 -0.00136 -0.00397
Ag1 0.00039 0.00142 -0.00061
Ag2 -0.00039 -0.00026 -0.00030
Sn1 0.00053 -0.00102 -0.00089
Sn2 -0.00193 0.00019 0.00035
Sn3 -0.04476 -0.02576 0.03930
Sn4 0.00419 -0.00123 -0.00010
Sn5 -0.00057 0.00022 0.00004
Sn6 -0.00067 0.00033 0.00129
Sn7 -0.00125 -0.00030 -0.00042
Sn8 -0.00001 0.00108 0.00103
Sn9 0.00106 0.00287 -0.00212
Au1 0.00126 0.00026 0.00046
Au2 -0.00002 0.00048 0.00007
Au3 -0.00049 0.00332 0.00213
Tl1 0.00120 0.00002 0.00036
Tl2 0.00072 -0.00036 -0.00008

Cl8 moved by -0.00268 0.01476 0.00002
Cl1 0.00035 -0.00031 0.00008
Cl2 0.00042 -0.00055 -0.00093
Cl3 0.00009 0.00053 -0.00165
Cl4 0.00036 0.00005 -0.00049
Cl5 -0.00074 -0.00014 0.00005
Cl6 -0.00210 0.00443 -0.00047
Cl7 -0.00004 0.00135 -0.00056
Cl8 -0.01366 -0.03595 0.01419
Cl9 0.00048 0.00033 -0.00203
Cl10 0.00040 -0.00074 0.00141
Cl11 0.00011 -0.00189 0.00043
Cl12 0.00149 0.00079 -0.00157
Cl13 0.00335 0.00538 -0.00063
Cl14 0.00034 0.00086 0.00125
Cl15 0.00231 -0.00050 0.00066
Cl16 0.00014 -0.00015 -0.00040
Cl17 0.00017 0.00002 0.00016
Cl18 0.00074 0.00024 -0.00078
Cl19 -0.00417 -0.00121 0.00586
Cl20 0.00059 0.00018 0.00056
Cl21 -0.00068 -0.00046 -0.00025
Cl22 -0.00126 -0.00005 0.00104
Cl23 -0.00103 0.00059 -0.00064
Cl24 0.00025 0.00063 -0.00204
Cl25 0.00030 -0.00118 0.00005
Cl26 0.00142 0.00143 0.00027
Cl27 0.00015 -0.00108 0.00088
K1 -0.00248 0.00736 0.00719
K2 0.00003 0.00055 -0.00029
Ag1 0.00093 0.00037 0.00048
Ag2 -0.00054 -0.00032 -0.00027
Sn1 -0.00036 0.00117 0.00049
Sn2 -0.00071 -0.00205 -0.00040
Sn3 0.01531 0.02131 -0.02341
Sn4 -0.00082 0.00090 -0.00096
Sn5 -0.00235 -0.00133 -0.00032
Sn6 -0.00078 0.00027 0.00099
Sn7 -0.00034 -0.00033 0.00000
Sn8 0.00019 0.00051 0.00298
Sn9 -0.00209 -0.00041 0.00024
Au1 0.00144 0.00054 0.00025
Au2 -0.00004 0.00006 -0.00023
Au3 0.00180 -0.00123 -0.00177
Tl1 0.00047 -0.00012 0.00052
Tl2 0.00057 0.00016 0.00007

Cl8 moved by 0.00268 -0.01476 -0.00002
Cl1 0.00011 -0.00010 -0.00006
Cl2 -0.00148 0.00083 0.00236
Cl3 0.00005 0.00082 -0.00137
Cl4 0.00034 -0.00003 -0.00056
Cl5 -0.00064 -0.00057 -0.00020
Cl6 0.00088 -0.00166 -0.00019
Cl7 -0.00190 -0.00169 -0.00124
Cl8 0.01454 0.03446 -0.01263
Cl9 -0.00022 0.00037 0.00263
Cl10 0.00010 -0.00013 0.00079
Cl11 -0.00078 -0.00064 -0.00005
Cl12 0.00214 0.00079 -0.00125
Cl13 -0.00205 -0.00551 0.00031
Cl14 0.00017 0.00043 0.00102
Cl15 0.00224 -0.00077 0.00064
Cl16 0.00026 -0.00017 -0.00026
Cl17 -0.00010 -0.00205 0.00080
Cl18 0.00013 -0.00047 -0.00212
Cl19 0.00518 0.00060 -0.00579
Cl20 0.00068 0.00005 0.00033
Cl21 -0.00074 -0.00065 -0.00091
Cl22 -0.00134 -0.00028 0.00103
Cl23 -0.00105 0.00065 -0.00042
Cl24 0.00013 0.00069 0.00035
Cl25 0.00031 -0.00104 0.00033
Cl26 -0.00020 -0.00036 0.00100
Cl27 -0.00032 -0.00135 0.00090
K1 0.00240 -0.00713 -0.00727
K2 0.00008 -0.00021 -0.00049
Ag1 0.00078 0.00128 -0.00102
Ag2 -0.00045 -0.00040 -0.00028
Sn1 -0.00056 -0.00096 0.00037
Sn2 0.00009 0.00251 0.00071
Sn3 -0.01811 -0.02154 0.02120
Sn4 0.00013 -0.00053 -0.00020
Sn5 -0.00170 -0.00006 -0.00013
Sn6 -0.00086 0.00045 0.00169
Sn7 -0.00034 0.00064 0.00061
Sn8 0.00057 0.00116 0.00089
Sn9 0.00083 0.00114 -0.00286
Au1 0.00134 0.00026 0.00021
Au2 0.00000 0.00024 -0.00007
Au3 -0.00128 0.00133 0.00143
Tl1 0.00074 0.00004 0.00018
Tl2 -0.00007 -0.00044 -0.00044

Cl8 moved by -0.00047 -0.00433 0.01435
Cl1 0.00008 -0.00009 0.00009
Cl2 -0.00261 0.00135 0.00416
Cl3 -0.00029 0.00026 -0.00030
Cl4 0.00039 0.00015 -0.00023
Cl5 -0.00020 -0.00015 -0.00024
Cl6 0.00081 -0.00123 -0.00043
Cl7 -0.00019 0.00018 -0.00128
Cl8 0.05262 0.03361 -0.09493
Cl9 -0.00005 -0.00364 0.00946
Cl10 -0.00130 0.00036 -0.00047
Cl11 -0.00127 -0.00059 -0.00053
Cl12 0.00117 0.00124 -0.00137
Cl13 -0.00078 -0.00224 -0.00015
Cl14 0.00006 0.00058 0.00082
Cl15 0.00208 -0.00067 0.00058
Cl16 0.00015 0.00002 0.00006
Cl17 -0.00046 -0.00372 0.00132
Cl18 0.00130 0.00087 0.00075
Cl19 -0.00364 0.00210 0.00377
Cl20 0.00059 0.00028 0.00063
Cl21 -0.00059 -0.00018 0.00071
Cl22 -0.00132 -0.00028 0.00125
Cl23 -0.00107 0.00054 -0.00003
Cl24 0.00007 -0.00019 0.00447
Cl25 0.00048 -0.00133 0.00089
Cl26 -0.00161 -0.00349 0.00109
Cl27 -0.00092 -0.00147 0.00051
K1 -0.00087 0.00228 0.00227
K2 0.00617 0.00179 0.00527
Ag1 0.00047 0.00224 -0.00165
Ag2 -0.00049 -0.00040 -0.00072
Sn1 0.00011 -0.00120 -0.00155
Sn2 -0.00210 0.00179 0.00084
Sn3 -0.05112 -0.03833 0.06905
Sn4 0.00250 -0.00150 0.00121
Sn5 -0.00087 0.00007 -0.00019
Sn6 -0.00086 -0.00014 -0.00084
Sn7 -0.00081 -0.00050 -0.00097
Sn8 0.00156 0.00260 -0.00314
Sn9 0.00110 0.00325 -0.00160
Au1 0.00137 0.00012 0.00021
Au2 -0.00014 0.00034 0.00041
Au3 0.00009 0.00515 0.00160
Tl1 0.00090 0.00033 -0.00003
Tl2 -0.00051 -0.00015 -0.00079

Cl8 moved by 0.00047 0.00433 -0.01435
Cl1 0.00038 -0.00031 -0.00008
Cl2 0.00154 -0.00107 -0.00272
Cl3 0.00043 0.00108 -0.00272
Cl4 0.00031 -0.00013 -0.00082
Cl5 -0.00118 -0.00057 0.00011
Cl6 -0.00199 0.00394 -0.00021
Cl7 -0.00173 -0.00044 -0.00050
Cl8 -0.04837 -0.03264 0.09205
Cl9 0.00033 0.00418 -0.00852
Cl10 0.00179 -0.00123 0.00267
Cl11 0.00060 -0.00193 0.00092
Cl12 0.00244 0.00035 -0.00145
Cl13 0.00197 0.00188 -0.00016
Cl14 0.00044 0.00070 0.00145
Cl15 0.00247 -0.00060 0.00071
Cl16 0.00025 -0.00034 -0.00072
Cl17 0.00052 0.00169 -0.00036
Cl18 -0.00043 -0.00109 -0.00364
Cl19 0.00457 -0.00267 -0.00368
Cl20 0.00069 -0.00006 0.00025
Cl21 -0.00083 -0.00094 -0.00187
Cl22 -0.00128 -0.00005 0.00082
Cl23 -0.00100 0.00070 -0.00103
Cl24 0.00029 0.00152 -0.00625
Cl25 0.00011 -0.00088 -0.00050
Cl26 0.00287 0.00459 0.00018
Cl27 0.00075 -0.00097 0.00127
K1 0.00076 -0.00203 -0.00217
K2 -0.00587 -0.00136 -0.00598
Ag1 0.00125 -0.00061 0.00112
Ag2 -0.00050 -0.00033 0.00017
Sn1 -0.00101 0.00140 0.00241
Sn2 0.00145 -0.00132 -0.00054
Sn3 0.04484 0.03583 -0.06738
Sn4 -0.00316 0.00186 -0.00239
Sn5 -0.00317 -0.00145 -0.00025
Sn6 -0.00077 0.00086 0.00351
Sn7 0.00012 0.00081 0.00158
Sn8 -0.00079 -0.00093 0.00698
Sn9 -0.00235 -0.00254 -0.00107
Au1 0.00140 0.00067 0.00025
Au2 0.00009 -0.00004 -0.00071
Au3 0.00044 -0.00501 -0.00192
Tl1 0.00031 -0.00040 0.00074
Tl2 0.00102 -0.00013 0.00041

Cl9 moved by 0.01500 -0.00002 -0.00002
Cl1 0.00442 0.00046 0.00167
Cl2 0.00036 -0.00008 -0.00024
Cl3 0.00038 0.00069 -0.00130
Cl4 0.00054 0.00015 -0.00026
Cl5 -0.00078 -0.00047 0.00035
Cl6 -0.00064 0.00136 -0.00017
Cl7 -0.00163 -0.00002 -0.00077
Cl8 -0.00333 -0.00086 0.00021
Cl9 -0.08117 0.00593 -0.03933
Cl10 0.00133 -0.00091 0.00190
Cl11 0.00190 -0.00159 0.00054
Cl12 0.00928 -0.00114 -0.00685
Cl13 0.00130 0.00040 -0.00098
Cl14 0.00070 0.00069 0.00066
Cl15 0.00280 -0.00089 0.00022
Cl16 0.00055 -0.00045 0.00011
Cl17 0.00053 0.00000 -0.00024
Cl18 0.00053 0.00007 -0.00058
Cl19 0.00570 -0.00558 0.00131
Cl20 -0.00079 0.00134 0.00099
Cl21 -0.00092 -0.00048 -0.00015
Cl22 -0.00180 -0.00109 0.00158
Cl23 -0.00145 -0.00073 0.00153
Cl24 0.00024 0.00053 -0.00083
Cl25 0.00049 -0.00098 -0.00077
Cl26 0.00075 0.00196 0.00096
Cl27 0.00091 -0.00125 0.00199
K1 0.00001 0.00021 -0.00015
K2 0.00086 0.00073 -0.00049
Ag1 0.00090 0.00076 -0.00065
Ag2 -0.00086 -0.00115 -0.00174
Sn1 -0.00302 0.00094 0.00043
Sn2 0.00101 -0.00016 -0.00080
Sn3 0.06418 -0.00096 0.04511
Sn4 -0.00562 0.00043 0.00118
Sn5 -0.00315 -0.00105 0.00064
Sn6 -0.00128 0.00021 0.00033
Sn7 0.00175 0.00024 -0.00029
Sn8 0.00668 0.00618 -0.00502
Sn9 -0.00202 -0.00011 -0.00116
Au1 0.00174 0.00033 0.00018
Au2 0.00038 0.00089 -0.00046
Au3 -0.00019 -0.00591 0.00250
Tl1 -0.00185 0.00135 -0.00015
Tl2 0.00029 0.00003 -0.00102

Cl9 moved by -0.01500 0.00002 0.00002
Cl1 -0.00383 -0.00083 -0.00160
Cl2 -0.00146 0.00036 0.00169
Cl3 -0.00023 0.00066 -0.00170
Cl4 0.00016 -0.00014 -0.00079
Cl5 -0.00059 -0.00024 -0.00050
Cl6 -0.00051 0.00131 -0.00047
Cl7 -0.00030 -0.00025 -0.00102
Cl8 0.00418 -0.00022 0.00107
Cl9 0.08413 -0.00585 0.04312
Cl10 -0.00084 0.00005 0.00027
Cl11 -0.00257 -0.00093 -0.00017
Cl12 -0.00552 0.00267 0.00392
Cl13 -0.00009 -0.00072 0.00064
Cl14 -0.00019 0.00060 0.00161
Cl15 0.00176 -0.00039 0.00107
Cl16 -0.00014 0.00013 -0.00076
Cl17 -0.00047 -0.00205 0.00121
Cl18 0.00034 -0.00029 -0.00232
Cl19 -0.00477 0.00511 -0.00137
Cl20 0.00206 -0.00113 -0.00010
Cl21 -0.00050 -0.00063 -0.00100
Cl22 -0.00081 0.00076 0.00050
Cl23 -0.00065 0.00195 -0.00255
Cl24 0.00016 0.00080 -0.00093
Cl25 0.00014 -0.00126 0.00116
Cl26 0.00046 -0.00091 0.00031
Cl27 -0.00109 -0.00119 -0.00021
K1 -0.00017 0.00017 0.00038
K2 -0.00061 -0.00027 -0.00033
Ag1 0.00080 0.00091 0.00012
Ag2 -0.00012 0.00042 0.00118
Sn1 0.00204 -0.00073 0.00039
Sn2 -0.00165 0.00065 0.00111
Sn3 -0.06978 0.00083 -0.05044
Sn4 0.00492 -0.00008 -0.00232
Sn5 -0.00090 -0.00034 -0.00109
Sn6 -0.00036 0.00050 0.00234
Sn7 -0.00244 0.00007 0.00088
Sn8 -0.00588 -0.00457 0.00911
Sn9 0.00078 0.00085 -0.00147
Au1 0.00103 0.00046 0.00029
Au2 -0.00043 -0.00060 0.00016
Au3 0.00071 0.00607 -0.00289
Tl1 0.00304 -0.00140 0.00084
Tl2 0.00020 -0.00032 0.00065

Cl9 moved by -0.00268 0.01476 0.00002
Cl1 0.00026 -0.00034 0.00023
Cl2 -0.00067 -0.00016 0.00116
Cl3 -0.00006 0.00045 -0.00134
Cl4 0.00035 0.00000 -0.00057
Cl5 -0.00067 -0.00030 -0.00016
Cl6 -0.00052 0.00142 -0.00058
Cl7 -0.00068 -0.00024 -0.00101
Cl8 -0.00066 -0.00083 -0.00347
Cl9 0.02061 -0.02243 0.01783
Cl10 0.00013 -0.00043 0.00101
Cl11 -0.00043 -0.00160 0.00006
Cl12 -0.00113 0.00138 0.00079
Cl13 0.00074 0.00002 -0.00050
Cl14 0.00017 0.00108 0.00138
Cl15 0.00215 -0.00039 0.00072
Cl16 0.00010 0.00011 -0.00045
Cl17 0.00011 -0.00171 0.00089
Cl18 0.00048 0.00008 -0.00155
Cl19 -0.00873 0.00474 -0.00304
Cl20 0.00020 0.00295 0.00192
Cl21 -0.00083 0.00000 -0.00039
Cl22 -0.00109 0.00138 0.00034
Cl23 -0.00193 0.00024 -0.00112
Cl24 0.00161 0.00090 -0.00674
Cl25 0.00002 -0.00244 0.00163
Cl26 0.00068 0.00038 0.00035
Cl27 -0.00033 -0.00121 0.00048
K1 -0.00005 0.00024 0.00062
K2 0.00126 0.00205 -0.00247
Ag1 0.00070 0.00155 0.00025
Ag2 -0.00054 0.00033 -0.00038
Sn1 -0.00019 0.00060 -0.00037
Sn2 -0.00059 0.00004 0.00041
Sn3 -0.01279 0.00855 -0.01150
Sn4 0.00061 0.00062 -0.00096
Sn5 -0.00195 -0.00157 -0.00067
Sn6 -0.00080 -0.00010 0.00143
Sn7 0.00014 -0.00187 0.00010
Sn8 0.00085 0.00465 0.00549
Sn9 -0.00060 0.00013 -0.00064
Au1 0.00139 0.00052 0.00025
Au2 -0.00009 0.00024 0.00010
Au3 0.00153 0.00137 -0.00010
Tl1 0.00135 -0.00028 0.00025
Tl2 -0.00012 -0.00012 0.00031

Cl9 moved by 0.00268 -0.01476 -0.00002
Cl1 0.00021 -0.00006 -0.00021
Cl2 -0.00040 0.00044 0.00028
Cl3 0.00020 0.00089 -0.00167
Cl4 0.00035 0.00002 -0.00048
Cl5 -0.00071 -0.00042 0.00003
Cl6 -0.00065 0.00127 -0.00006
Cl7 -0.00126 -0.00004 -0.00078
Cl8 0.00147 -0.00028 0.00470
Cl9 -0.02036 0.02312 -0.01717
Cl10 0.00037 -0.00043 0.00119
Cl11 -0.00022 -0.00093 0.00033
Cl12 0.00482 0.00019 -0.00366
Cl13 0.00048 -0.00034 0.00015
Cl14 0.00033 0.00020 0.00088
Cl15 0.00240 -0.00088 0.00057
Cl16 0.00030 -0.00043 -0.00020
Cl17 -0.00005 -0.00034 0.00008
Cl18 0.00039 -0.00030 -0.00134
Cl19 0.00954 -0.00522 0.00299
Cl20 0.00109 -0.00264 -0.00097
Cl21 -0.00058 -0.00111 -0.00076
Cl22 -0.00151 -0.00177 0.00175
Cl23 -0.00014 0.00100 0.00007
Cl24 -0.00124 0.00042 0.00514
Cl25 0.00059 0.00024 -0.00124
Cl26 0.00053 0.00068 0.00093
Cl27 0.00016 -0.00122 0.00131
K1 -0.00012 0.00015 -0.00039
K2 -0.00103 -0.00168 0.00169
Ag1 0.00101 0.00010 -0.00080
Ag2 -0.00045 -0.00106 -0.00018
Sn1 -0.00073 -0.00040 0.00122
Sn2 -0.00003 0.00044 -0.00011
Sn3 0.01015 -0.00930 0.00929
Sn4 -0.00131 -0.00024 -0.00020
Sn5 -0.00209 0.00018 0.00022
Sn6 -0.00084 0.00083 0.00123
Sn7 -0.00081 0.00219 0.00049
Sn8 -0.00006 -0.00298 -0.00170
Sn9 -0.00067 0.00061 -0.00199
Au1 0.00138 0.00027 0.00021
Au2 0.00005 0.00008 -0.00039
Au3 -0.00100 -0.00129 -0.00023
Tl1 -0.00016 0.00022 0.00045
Tl2 0.00063 -0.00016 -0.00069

Cl9 moved by -0.00047 -0.00433 0.01435
Cl1 0.00155 0.00023 -0.00008
Cl2 -0.00065 0.00022 -0.00083
Cl3 0.00010 0.00074 -0.00146
Cl4 0.00038 0.00005 -0.00017
Cl5 -0.00113 -0.00037 0.00123
Cl6 -0.00108 0.00200 0.00024
Cl7 -0.00104 0.00013 -0.00064
Cl8 0.00339 -0.00223 0.01020
Cl9 -0.03724 0.01631 -0.06004
Cl10 0.00095 -0.00092 0.00227
Cl11 0.00093 -0.00147 0.00093
Cl12 0.00057 0.00158 -0.00123
Cl13 0.00085 -0.00023 -0.00013
Cl14 0.00015 0.00007 0.00011
Cl15 0.00250 -0.00084 0.00006
Cl16 0.00035 -0.00059 0.00017
Cl17 0.00018 0.00054 -0.00075
Cl18 0.00030 -0.00027 -0.00014
Cl19 0.00503 -0.00399 -0.00133
Cl20 0.00032 0.00076 0.00022
Cl21 -0.00056 -0.00126 -0.00039
Cl22 -0.00150 -0.00113 0.00117
Cl23 0.00092 0.00078 0.00182
Cl24 -0.00268 -0.00017 0.01123
Cl25 -0.00274 0.00117 0.00358
Cl26 0.00053 0.00161 0.00142
Cl27 0.00126 -0.00122 0.00260
K1 -0.00020 0.00014 -0.00154
K2 -0.00176 -0.00238 0.00382
Ag1 0.00095 -0.00050 -0.00246
Ag2 -0.00110 -0.00158 -0.00097
Sn1 0.00030 -0.00039 0.00140
Sn2 0.00064 -0.00032 -0.00147
Sn3 0.03442 -0.00431 0.04050
Sn4 -0.00252 0.00103 -0.00127
Sn5 -0.00257 -0.00040 0.00149
Sn6 -0.00090 0.00106 0.00003
Sn7 0.00042 0.00151 0.00081
Sn8 0.00059 -0.00228 -0.00791
Sn9 -0.00184 0.00046 -0.00274
Au1 0.00163 0.00002 0.00018
Au2 0.00007 0.00022 -0.00032
Au3 0.00038 -0.00494 0.00135
Tl1 -0.00134 0.00103 0.00097
Tl2 0.00118 0.00012 -0.00194

Cl9 moved by 0.00047 0.00433 -0.01435
Cl1 -0.00110 -0.00063 0.00008
Cl2 -0.00042 0.00006 0.00226
Cl3 0.00004 0.00061 -0.00155
Cl4 0.00031 -0.00003 -0.00088
Cl5 -0.00026 -0.00035 -0.00135
Cl6 -0.00010 0.00071 -0.00087
Cl7 -0.00090 -0.00041 -0.00115
Cl8 -0.00268 0.00124 -0.00930
Cl9 0.03996 -0.01594 0.06217
Cl10 -0.00045 0.00005 -0.00005
Cl11 -0.00159 -0.00107 -0.00053
Cl12 0.00306 -0.00001 -0.00157
Cl13 0.00037 -0.00009 -0.00021
Cl14 0.00036 0.00121 0.00214
Cl15 0.00206 -0.00043 0.00122
Cl16 0.00005 0.00026 -0.00082
Cl17 -0.00011 -0.00258 0.00171
Cl18 0.00057 0.00004 -0.00274
Cl19 -0.00400 0.00336 0.00137
Cl20 0.00097 -0.00055 0.00065
Cl21 -0.00085 0.00013 -0.00077
Cl22 -0.00110 0.00079 0.00090
Cl23 -0.00295 0.00044 -0.00277
Cl24 0.00300 0.00149 -0.01263
Cl25 0.00325 -0.00332 -0.00310
Cl26 0.00068 -0.00053 -0.00013
Cl27 -0.00141 -0.00122 -0.00080
K1 0.00002 0.00027 0.00177
K2 0.00211 0.00292 -0.00469
Ag1 0.00076 0.00212 0.00189
Ag2 0.00011 0.00084 0.00043
Sn1 -0.00118 0.00058 -0.00052
Sn2 -0.00125 0.00078 0.00175
Sn3 -0.03955 0.00393 -0.04421
Sn4 0.00186 -0.00065 0.00007
Sn5 -0.00148 -0.00099 -0.00192
Sn6 -0.00073 -0.00032 0.00263
Sn7 -0.00112 -0.00117 -0.00019
Sn8 0.00013 0.00379 0.01169
Sn9 0.00056 0.00027 0.00008
Au1 0.00114 0.00077 0.00029
Au2 -0.00011 0.00009 0.00002
Au3 0.00015 0.00504 -0.00166
Tl1 0.00253 -0.00110 -0.00024
Tl2 -0.00066 -0.00040 0.00154

Cl10 moved by 0.01500 -0.00002 -0.00002
Cl1 0.00011 -0.00023 0.00006
Cl2 -0.00065 0.00026 0.00101
Cl3 0.00009 0.00109 -0.00212
Cl4 0.00055 -0.00115 -0.00174
Cl5 0.00026 0.00003 -0.00118
Cl6 0.00032 0.00083 -0.00036
Cl7 0.00099 0.00101 -0.00074
Cl8 0.00182 -0.00013 -0.00080
Cl9 0.00121 0.00041 0.00109
Cl10 -0.05135 0.00438 -0.05035
Cl11 0.00107 0.00237 0.00565
Cl12 -0.00056 0.00138 -0.00664
Cl13 0.00040 -0.00035 -0.00024
Cl14 0.00017 0.00086 0.00150
Cl15 0.00207 -0.00103 0.00162
Cl16 -0.00026 0.00007 -0.00053
Cl17 0.00053 -0.00118 0.00090
Cl18 0.00500 -0.00045 -0.00265
Cl19 0.00081 0.00030 0.00027
Cl20 0.00059 0.00030 0.00065
Cl21 0.00088 0.00030 0.00273
Cl22 -0.00120 -0.00021 0.00143
Cl23 -0.00086 0.00061 -0.00030
Cl24 0.00066 0.00038 -0.00078
Cl25 0.00051 -0.00127 0.00030
Cl26 0.00061 -0.00134 0.00009
Cl27 -0.00049 -0.00014 0.00040
K1 0.00589 0.00006 0.00075
K2 0.00038 0.00074 0.00024
Ag1 0.00025 0.00075 -0.00010
Ag2 -0.00028 -0.00041 -0.00049
Sn1 -0.00053 -0.00013 0.00030
Sn2 -0.00257 -0.00077 -0.00030
Sn3 -0.00301 -0.00157 -0.00070
Sn4 0.03612 -0.00850 0.04561
Sn5 -0.00203 -0.00030 -0.00121
Sn6 0.00001 0.00044 0.00251
Sn7 -0.00121 -0.00119 -0.00168
Sn8 0.00001 0.00110 0.00139
Sn9 0.00125 0.00146 0.00052
Au1 0.00112 0.00038 0.00030
Au2 0.00053 -0.00132 0.00322
Au3 -0.00340 0.00018 -0.00069
Tl1 0.00106 0.00004 0.00038
Tl2 0.00312 0.00191 0.00067

Cl10 moved by -0.01500 0.00002 0.00002
Cl1 0.00035 -0.00017 -0.00004
Cl2 -0.00042 0.00002 0.00044
Cl3 0.00005 0.00026 -0.00089
Cl4 0.00014 0.00115 0.00068
Cl5 -0.00166 -0.00076 0.00106
Cl6 -0.00150 0.00187 -0.00028
Cl7 -0.00297 -0.00131 -0.00106
Cl8 -0.00102 -0.00096 0.00208
Cl9 -0.00095 0.00026 -0.00049
Cl10 0.05203 -0.00510 0.05119
Cl11 -0.00178 -0.00485 -0.00522
Cl12 0.00418 0.00021 0.00379
Cl13 0.00082 0.00003 -0.00010
Cl14 0.00034 0.00042 0.00076
Cl15 0.00248 -0.00023 -0.00033
Cl16 0.00065 -0.00038 -0.00011
Cl17 -0.00047 -0.00088 0.00008
Cl18 -0.00396 0.00022 -0.00028
Cl19 0.00022 -0.00094 -0.00027
Cl20 0.00068 -0.00008 0.00024
Cl21 -0.00232 -0.00143 -0.00396
Cl22 -0.00141 -0.00012 0.00064
Cl23 -0.00121 0.00063 -0.00076
Cl24 -0.00029 0.00095 -0.00088
Cl25 0.00009 -0.00095 0.00009
Cl26 0.00060 0.00240 0.00119
Cl27 0.00032 -0.00231 0.00139
K1 -0.00664 0.00035 -0.00062
K2 -0.00023 -0.00038 -0.00098
Ag1 0.00146 0.00090 -0.00046
Ag2 -0.00071 -0.00032 -0.00006
Sn1 -0.00039 0.00033 0.00056
Sn2 0.00196 0.00127 0.00061
Sn3 0.00029 0.00099 -0.00153
Sn4 -0.03655 0.00860 -0.04526
Sn5 -0.00201 -0.00108 0.00077
Sn6 -0.00161 0.00028 0.00017
Sn7 0.00054 0.00152 0.00232
Sn8 0.00076 0.00057 0.00246
Sn9 -0.00252 -0.00074 -0.00317
Au1 0.00166 0.00041 0.00016
Au2 -0.00056 0.00159 -0.00351
Au3 0.00395 -0.00004 0.00035
Tl1 0.00015 -0.00012 0.00033
Tl2 -0.00255 -0.00208 -0.00108

Cl10 moved by -0.00268 0.01476 0.00002
Cl1 0.00014 -0.00014 -0.00005
Cl2 -0.00036 -0.00002 0.00046
Cl3 0.00025 0.00164 -0.00278
Cl4 -0.00100 0.00130 0.00151
Cl5 -0.00155 -0.00070 0.00151
Cl6 -0.00115 0.00413 0.00037
Cl7 -0.00202 -0.00060 -0.00095
Cl8 -0.00047 -0.00104 0.00156
Cl9 -0.00054 0.00024 -0.00038
Cl10 0.01399 -0.02131 0.02011
Cl11 0.00496 0.00074 0.00738
Cl12 0.00210 -0.00037 -0.00128
Cl13 0.00098 0.00037 -0.00032
Cl14 0.00014 0.00129 0.00081
Cl15 0.00224 -0.00014 -0.00023
Cl16 0.00079 -0.00065 -0.00076
Cl17 -0.00005 -0.00113 0.00042
Cl18 -0.00020 -0.00070 -0.00133
Cl19 0.00081 -0.00105 -0.00017
Cl20 0.00070 0.00001 0.00034
Cl21 -0.00149 -0.00106 -0.00215
Cl22 -0.00132 -0.00008 0.00072
Cl23 -0.00103 0.00070 -0.00064
Cl24 0.00076 0.00082 -0.00141
Cl25 0.00028 -0.00092 0.00020
Cl26 -0.00005 0.00396 0.00152
Cl27 0.00042 0.00009 0.00152
K1 -0.00081 0.00037 -0.00038
K2 0.00052 -0.00024 -0.00106
Ag1 0.00069 0.00036 -0.00041
Ag2 -0.00052 -0.00049 -0.00039
Sn1 -0.00095 -0.00013 0.00099
Sn2 0.00100 -0.00080 0.00014
Sn3 -0.00152 0.00139 -0.00142
Sn4 -0.01472 0.01255 -0.02437
Sn5 -0.00185 -0.00129 0.00033
Sn6 -0.00128 0.00158 0.00098
Sn7 -0.00005 0.00079 0.00139
Sn8 0.00035 0.00042 0.00273
Sn9 -0.00095 -0.00350 -0.00287
Au1 0.00149 0.00024 0.00028
Au2 -0.00253 0.00334 -0.00346
Au3 0.00334 0.00007 -0.00001
Tl1 0.00055 0.00002 0.00082
Tl2 -0.00007 -0.00005 0.00073

Cl10 moved by 0.00268 -0.01476 -0.00002
Cl1 0.00032 -0.00027 0.00007
Cl2 -0.00071 0.00030 0.00099
Cl3 -0.00010 -0.00029 -0.00025
Cl4 0.00173 -0.00133 -0.00261
Cl5 0.00017 -0.00002 -0.00165
Cl6 -0.00002 -0.00142 -0.00100
Cl7 0.00008 0.00032 -0.00083
Cl8 0.00128 -0.00006 -0.00029
Cl9 0.00080 0.00043 0.00098
Cl10 -0.01366 0.02018 -0.01784
Cl11 -0.00558 -0.00326 -0.00696
Cl12 0.00152 0.00196 -0.00159
Cl13 0.00022 -0.00069 -0.00001
Cl14 0.00038 -0.00001 0.00146
Cl15 0.00230 -0.00113 0.00151
Cl16 -0.00038 0.00033 0.00010
Cl17 0.00011 -0.00092 0.00055
Cl18 0.00106 0.00049 -0.00156
Cl19 0.00023 0.00041 0.00017
Cl20 0.00057 0.00021 0.00055
Cl21 0.00007 -0.00007 0.00097
Cl22 -0.00129 -0.00024 0.00135
Cl23 -0.00104 0.00054 -0.00043
Cl24 -0.00037 0.00050 -0.00026
Cl25 0.00033 -0.00129 0.00018
Cl26 0.00124 -0.00283 -0.00023
Cl27 -0.00062 -0.00256 0.00025
K1 0.00068 0.00001 0.00061
K2 -0.00036 0.00060 0.00032
Ag1 0.00102 0.00130 -0.00014
Ag2 -0.00047 -0.00024 -0.00016
Sn1 0.00003 0.00033 -0.00013
Sn2 -0.00163 0.00128 0.00017
Sn3 -0.00121 -0.00197 -0.00080
Sn4 0.01401 -0.01188 0.02322
Sn5 -0.00219 -0.00010 -0.00078
Sn6 -0.00036 -0.00086 0.00168
Sn7 -0.00063 -0.00047 -0.00077
Sn8 0.00041 0.00125 0.00112
Sn9 -0.00029 0.00419 0.00023
Au1 0.00128 0.00055 0.00018
Au2 0.00256 -0.00310 0.00318
Au3 -0.00278 0.00008 -0.00033
Tl1 0.00067 -0.00010 -0.00011
Tl2 0.00063 -0.00017 -0.00113

Cl10 moved by -0.00047 -0.00433 0.01435
Cl1 0.00047 -0.00011 0.00070
Cl2 -0.00075 0.00062 0.00150
Cl3 -0.00019 -0.00015 0.00003
Cl4 -0.00120 0.00129 0.00067
Cl5 0.00063 0.00037 -0.00249
Cl6 0.00042 -0.00207 -0.00140
Cl7 0.00065 0.00060 -0.00110
Cl8 0.00157 0.00005 -0.00092
Cl9 0.00102 0.00041 0.00163
Cl10 -0.05003 0.01546 -0.11445
Cl11 0.00379 0.00377 0.00304
Cl12 0.00163 -0.00060 0.00760
Cl13 0.00043 -0.00051 -0.00041
Cl14 0.00027 0.00100 0.00184
Cl15 0.00257 -0.00147 0.00202
Cl16 -0.00113 -0.00005 0.00108
Cl17 0.00011 -0.00112 0.00081
Cl18 -0.00098 0.00062 -0.00128
Cl19 0.00062 0.00094 0.00071
Cl20 0.00053 0.00034 0.00084
Cl21 0.00173 0.00062 0.00443
Cl22 -0.00143 -0.00076 0.00206
Cl23 -0.00108 0.00066 -0.00009
Cl24 -0.00036 0.00019 0.00010
Cl25 0.00045 -0.00137 0.00040
Cl26 0.00097 -0.00203 -0.00033
Cl27 -0.00075 -0.00087 -0.00016
K1 -0.00300 -0.00004 0.00080
K2 0.00030 -0.00038 -0.00017
Ag1 0.00053 0.00119 0.00000
Ag2 -0.00067 -0.00066 -0.00082
Sn1 0.00001 -0.00008 -0.00107
Sn2 -0.00218 0.00055 0.00076
Sn3 -0.00225 -0.00231 -0.00101
Sn4 0.04613 -0.01943 0.09538
Sn5 -0.00234 0.00018 -0.00186
Sn6 0.00189 -0.00053 0.00036
Sn7 -0.00107 -0.00115 -0.00269
Sn8 0.00036 0.00160 0.00012
Sn9 0.00096 0.00314 0.00159
Au1 0.00113 0.00039 -0.00004
Au2 0.00126 -0.00204 0.00363
Au3 -0.00414 0.00057 -0.00086
Tl1 0.00060 0.00018 -0.00152
Tl2 0.00253 0.00298 0.00053

Cl10 moved by 0.00047 0.00433 -0.01435
Cl1 -0.00001 -0.00030 -0.00068
Cl2 -0.00032 -0.00034 -0.00006
Cl3 0.00034 0.00149 -0.00304
Cl4 0.00191 -0.00129 -0.00171
Cl5 -0.00201 -0.00108 0.00234
Cl6 -0.00158 0.00477 0.00076
Cl7 -0.00257 -0.00086 -0.00068
Cl8 -0.00074 -0.00114 0.00216
Cl9 -0.00076 0.00026 -0.00103
Cl10 0.04695 -0.01547 0.11086
Cl11 -0.00441 -0.00619 -0.00264
Cl12 0.00193 0.00216 -0.01004
Cl13 0.00078 0.00019 0.00006
Cl14 0.00024 0.00028 0.00042
Cl15 0.00199 0.00019 -0.00073
Cl16 0.00158 -0.00027 -0.00179
Cl17 -0.00005 -0.00093 0.00016
Cl18 0.00183 -0.00085 -0.00160
Cl19 0.00042 -0.00158 -0.00071
Cl20 0.00074 -0.00012 0.00005
Cl21 -0.00323 -0.00175 -0.00571
Cl22 -0.00118 0.00043 0.00001
Cl23 -0.00100 0.00058 -0.00097
Cl24 0.00074 0.00113 -0.00176
Cl25 0.00015 -0.00085 -0.00001
Cl26 0.00023 0.00308 0.00160
Cl27 0.00058 -0.00154 0.00195
K1 0.00285 0.00045 -0.00060
K2 -0.00015 0.00073 -0.00055
Ag1 0.00117 0.00046 -0.00055
Ag2 -0.00032 -0.00006 0.00026
Sn1 -0.00093 0.00028 0.00192
Sn2 0.00155 -0.00008 -0.00046
Sn3 -0.00048 0.00173 -0.00119
Sn4 -0.04318 0.01894 -0.09096
Sn5 -0.00170 -0.00155 0.00142
Sn6 -0.00355 0.00128 0.00229
Sn7 0.00039 0.00148 0.00331
Sn8 0.00040 0.00007 0.00371
Sn9 -0.00221 -0.00243 -0.00421
Au1 0.00165 0.00040 0.00050
Au2 -0.00125 0.00226 -0.00390
Au3 0.00463 -0.00042 0.00052
Tl1 0.00062 -0.00026 0.00221
Tl2 -0.00205 -0.00328 -0.00094

Cl11 moved by 0.01500 -0.00002 -0.00002
Cl1 -0.00011 -0.00031 -0.00060
Cl2 -0.00072 0.00019 0.00088
Cl3 0.00010 0.00120 -0.00219
Cl4 0.00004 -0.00011 -0.00042
Cl5 -0.00062 -0.00037 -0.00002
Cl6 -0.00047 0.00187 -0.00047
Cl7 -0.00048 -0.00017 -0.00104
Cl8 0.00130 0.00007 -0.00014
Cl9 0.00240 0.00063 0.00181
Cl10 0.00169 0.00515 0.00708
Cl11 -0.03037 -0.01798 -0.00416
Cl12 0.00709 0.01061 -0.00524
Cl13 0.00052 -0.00034 0.00002
Cl14 -0.00044 -0.00107 0.00075
Cl15 0.00176 -0.00033 0.00066
Cl16 0.00015 -0.00051 -0.00069
Cl17 0.00020 -0.00374 0.00295
Cl18 0.00037 -0.00038 -0.00197
Cl19 0.00257 0.00108 0.00186
Cl20 0.00078 0.00013 0.00046
Cl21 -0.00043 -0.00038 -0.00017
Cl22 -0.00108 0.00017 0.00085
Cl23 -0.00078 0.00065 -0.00042
Cl24 0.00028 0.00065 -0.00079
Cl25 0.00034 -0.00109 0.00024
Cl26 0.00161 -0.00175 0.00155
Cl27 -0.00010 -0.00125 0.00085
K1 -0.00092 0.00025 -0.00002
K2 0.00425 -0.00016 -0.00172
Ag1 0.00067 0.00073 -0.00029
Ag2 -0.00056 -0.00039 -0.00027
Sn1 0.00005 -0.00006 0.00068
Sn2 -0.00065 0.00028 0.00046
Sn3 -0.00324 -0.00211 -0.00203
Sn4 0.01049 0.01116 -0.00054
Sn5 -0.00081 -0.00014 -0.00042
Sn6 -0.00041 0.00079 0.00154
Sn7 -0.00085 -0.00041 0.00001
Sn8 0.00015 0.00086 0.00161
Sn9 -0.00038 0.00111 -0.00101
Au1 0.00126 0.00030 0.00034
Au2 -0.00003 0.00041 -0.00016
Au3 0.00361 -0.00541 -0.00019
Tl1 0.00088 -0.00010 0.00123
Tl2 0.00091 0.00024 -0.00088

Cl11 moved by -0.01500 0.00002 0.00002
Cl1 0.00057 -0.00010 0.00063
Cl2 -0.00035 0.00009 0.00057
Cl3 0.00004 0.00013 -0.00081
Cl4 0.00066 0.00012 -0.00062
Cl5 -0.00077 -0.00035 -0.00012
Cl6 -0.00070 0.00084 -0.00019
Cl7 -0.00146 -0.00012 -0.00075
Cl8 -0.00049 -0.00116 0.00138
Cl9 -0.00208 0.00004 -0.00115
Cl10 -0.00116 -0.00604 -0.00493
Cl11 0.02980 0.01533 0.00417
Cl12 -0.00355 -0.00919 0.00250
Cl13 0.00070 0.00003 -0.00037
Cl14 0.00095 0.00234 0.00152
Cl15 0.00279 -0.00093 0.00063
Cl16 0.00025 0.00019 0.00004
Cl17 -0.00015 0.00169 -0.00199
Cl18 0.00050 0.00015 -0.00093
Cl19 -0.00147 -0.00168 -0.00180
Cl20 0.00049 0.00010 0.00043
Cl21 -0.00098 -0.00073 -0.00098
Cl22 -0.00153 -0.00050 0.00123
Cl23 -0.00129 0.00058 -0.00064
Cl24 0.00009 0.00067 -0.00087
Cl25 0.00026 -0.00113 0.00015
Cl26 -0.00042 0.00285 -0.00030
Cl27 -0.00007 -0.00119 0.00093
K1 0.00075 0.00014 0.00026
K2 -0.00445 0.00063 0.00114
Ag1 0.00104 0.00093 -0.00026
Ag2 -0.00043 -0.00033 -0.00029
Sn1 -0.00096 0.00027 0.00016
Sn2 0.00005 0.00020 -0.00014
Sn3 0.00054 0.00148 -0.00019
Sn4 -0.01095 -0.01056 -0.00057
Sn5 -0.00324 -0.00125 -0.00004
Sn6 -0.00121 -0.00007 0.00113
Sn7 0.00016 0.00070 0.00058
Sn8 0.00062 0.00083 0.00221
Sn9 -0.00090 -0.00038 -0.00161
Au1 0.00151 0.00049 0.00013
Au2 -0.00001 -0.00014 -0.00014
Au3 -0.00307 0.00550 -0.00014
Tl1 0.00033 0.00002 -0.00053
Tl2 -0.00042 -0.00052 0.00056

Cl11 moved by -0.00268 0.01476 0.00002
Cl1 0.00033 -0.00012 0.00078
Cl2 -0.00033 -0.00007 0.00062
Cl3 0.00041 0.00183 -0.00287
Cl4 0.00015 -0.00020 -0.00019
Cl5 -0.00118 -0.00042 0.00091
Cl6 -0.00147 0.00466 -0.00052
Cl7 -0.00130 0.00011 -0.00066
Cl8 -0.00023 -0.00136 0.00122
Cl9 -0.00060 -0.00011 -0.00030
Cl10 0.00352 0.00122 0.00601
Cl11 -0.01074 -0.14731 -0.01917
Cl12 0.00648 0.00392 -0.00402
Cl13 0.00130 0.00065 -0.00089
Cl14 -0.00113 0.01639 0.00773
Cl15 0.00183 0.00036 0.00022
Cl16 0.00059 -0.00171 -0.00152
Cl17 -0.00022 0.00343 -0.00384
Cl18 0.00051 -0.00053 -0.00053
Cl19 0.00295 -0.00105 0.00114
Cl20 0.00052 0.00030 0.00055
Cl21 -0.00053 -0.00047 -0.00026
Cl22 -0.00132 0.00013 0.00069
Cl23 -0.00113 0.00055 -0.00064
Cl24 0.00081 0.00065 -0.00127
Cl25 0.00045 -0.00116 0.00026
Cl26 -0.00124 0.00606 0.00010
Cl27 0.00077 -0.00081 0.00162
K1 -0.00045 0.00058 -0.00005
K2 0.00079 0.00041 -0.00046
Ag1 0.00056 0.00044 -0.00023
Ag2 -0.00025 -0.00048 -0.00061
Sn1 -0.00156 0.00005 0.00017
Sn2 0.00316 -0.00169 -0.00092
Sn3 -0.00474 0.00536 -0.00174
Sn4 0.01475 0.11124 0.01248
Sn5 -0.00342 -0.00321 -0.00220
Sn6 -0.00122 0.00130 0.00057
Sn7 -0.00039 -0.00070 0.00033
Sn8 0.00024 0.00085 0.00266
Sn9 -0.00284 -0.00279 -0.00157
Au1 0.00133 0.00030 0.00005
Au2 -0.00001 -0.00484 -0.00036
Au3 -0.00571 0.00791 0.00112
Tl1 0.00090 0.00031 0.00103
Tl2 -0.00034 0.00002 0.00457

Cl11 moved by 0.00268 -0.01476 -0.00002
Cl1 0.00013 -0.00029 -0.00077
Cl2 -0.00074 0.00035 0.00082
Cl3 -0.00027 -0.00051 -0.00012
Cl4 0.00054 0.00022 -0.00086
Cl5 -0.00020 -0.00029 -0.00107
Cl6 0.00034 -0.00196 -0.00014
Cl7 -0.00063 -0.00039 -0.00113
Cl8 0.00105 0.00028 0.00003
Cl9 0.00086 0.00078 0.00090
Cl10 -0.00311 -0.00207 -0.00392
Cl11 0.01180 0.15199 0.02042
Cl12 -0.00298 -0.00237 0.00125
Cl13 -0.00010 -0.00097 0.00056
Cl14 0.00156 -0.01452 -0.00522
Cl15 0.00271 -0.00161 0.00110
Cl16 -0.00020 0.00140 0.00087
Cl17 0.00028 -0.00550 0.00485
Cl18 0.00036 0.00031 -0.00236
Cl19 -0.00193 0.00041 -0.00114
Cl20 0.00076 -0.00008 0.00034
Cl21 -0.00088 -0.00065 -0.00090
Cl22 -0.00129 -0.00046 0.00139
Cl23 -0.00095 0.00069 -0.00043
Cl24 -0.00043 0.00067 -0.00039
Cl25 0.00015 -0.00106 0.00012
Cl26 0.00241 -0.00501 0.00114
Cl27 -0.00096 -0.00162 0.00015
K1 0.00028 -0.00020 0.00029
K2 -0.00070 -0.00003 -0.00026
Ag1 0.00114 0.00122 -0.00031
Ag2 -0.00074 -0.00024 0.00006
Sn1 0.00066 0.00017 0.00069
Sn2 -0.00382 0.00217 0.00123
Sn3 0.00216 -0.00598 -0.00043
Sn4 -0.01709 -0.11857 -0.01485
Sn5 -0.00062 0.00186 0.00171
Sn6 -0.00041 -0.00059 0.00210
Sn7 -0.00029 0.00101 0.00028
Sn8 0.00052 0.00083 0.00118
Sn9 0.00161 0.00352 -0.00107
Au1 0.00143 0.00050 0.00041
Au2 -0.00008 0.00523 0.00011
Au3 0.00653 -0.00796 -0.00142
Tl1 0.00031 -0.00039 -0.00033
Tl2 0.00083 -0.00027 -0.00491

Cl11 moved by -0.00047 -0.00433 0.01435
Cl1 0.00048 -0.00015 0.00117
Cl2 -0.00028 0.00031 0.00190
Cl3 -0.00055 -0.00202 0.00199
Cl4 0.00037 0.00020 -0.00054
Cl5 -0.00048 -0.00016 -0.00082
Cl6 -0.00016 -0.00029 -0.00058
Cl7 -0.00089 -0.00046 -0.00124
Cl8 0.00076 -0.00008 -0.00011
Cl9 0.00050 0.00037 0.00107
Cl10 0.00435 0.00651 0.00454
Cl11 0.00143 0.02387 -0.02244
Cl12 -0.00386 -0.00632 -0.00057
Cl13 0.00051 -0.00030 -0.00029
Cl14 0.00043 0.00064 0.00019
Cl15 0.00253 -0.00093 0.00094
Cl16 -0.00057 0.00206 0.00141
Cl17 -0.00029 -0.00234 0.00200
Cl18 0.00015 0.00061 -0.00138
Cl19 0.00138 0.00086 0.00079
Cl20 0.00052 0.00019 0.00058
Cl21 -0.00055 -0.00038 -0.00008
Cl22 -0.00143 -0.00052 0.00146
Cl23 -0.00105 0.00061 -0.00027
Cl24 -0.00084 0.00056 0.00003
Cl25 0.00034 -0.00118 0.00040
Cl26 0.00217 -0.00258 0.00084
Cl27 -0.00046 -0.00128 0.00043
K1 -0.00042 0.00011 0.00047
K2 -0.00135 -0.00004 0.00055
Ag1 0.00094 0.00117 -0.00015
Ag2 -0.00051 -0.00037 -0.00057
Sn1 0.00009 0.00008 -0.00217
Sn2 -0.00153 0.00110 0.00131
Sn3 -0.00113 -0.00221 -0.00067
Sn4 -0.00464 -0.01792 0.00660
Sn5 -0.00162 -0.00007 -0.00055
Sn6 0.00021 -0.00099 0.00137
Sn7 -0.00025 0.00017 -0.00052
Sn8 0.00053 0.00122 0.00049
Sn9 0.00011 0.00177 -0.00017
Au1 0.00138 0.00053 0.00012
Au2 0.00008 0.00159 -0.00042
Au3 0.00376 -0.00306 -0.00233
Tl1 0.00043 0.00020 -0.00097
Tl2 -0.00057 -0.00107 0.00621

Cl11 moved by 0.00047 0.00433 -0.01435
Cl1 -0.00003 -0.00025 -0.00114
Cl2 -0.00077 -0.00004 -0.00043
Cl3 0.00071 0.00343 -0.00508
Cl4 0.00033 -0.00019 -0.00050
Cl5 -0.00090 -0.00056 0.00069
Cl6 -0.00101 0.00301 -0.00006
Cl7 -0.00105 0.00017 -0.00055
Cl8 0.00006 -0.00101 0.00137
Cl9 -0.00023 0.00030 -0.00048
Cl10 -0.00390 -0.00742 -0.00234
Cl11 -0.00209 -0.02675 0.02364
Cl12 0.00738 0.00784 -0.00229
Cl13 0.00071 -0.00001 -0.00005
Cl14 0.00009 0.00061 0.00209
Cl15 0.00202 -0.00033 0.00035
Cl16 0.00099 -0.00243 -0.00210
Cl17 0.00034 0.00034 -0.00108
Cl18 0.00073 -0.00084 -0.00152
Cl19 -0.00033 -0.00150 -0.00079
Cl20 0.00075 0.00003 0.00031
Cl21 -0.00086 -0.00073 -0.00106
Cl22 -0.00117 0.00020 0.00062
Cl23 -0.00102 0.00063 -0.00079
Cl24 0.00124 0.00076 -0.00170
Cl25 0.00026 -0.00104 -0.00002
Cl26 -0.00101 0.00369 0.00042
Cl27 0.00029 -0.00116 0.00136
K1 0.00024 0.00029 -0.00024
K2 0.00149 0.00042 -0.00129
Ag1 0.00076 0.00047 -0.00040
Ag2 -0.00047 -0.00036 0.00002
Sn1 -0.00102 0.00011 0.00306
Sn2 0.00093 -0.00062 -0.00101
Sn3 -0.00157 0.00164 -0.00154
Sn4 0.00401 0.01855 -0.00789
Sn5 -0.00244 -0.00133 0.00010
Sn6 -0.00187 0.00174 0.00129
Sn7 -0.00044 0.00013 0.00112
Sn8 0.00023 0.00045 0.00337
Sn9 -0.00139 -0.00104 -0.00247
Au1 0.00139 0.00026 0.00034
Au2 -0.00012 -0.00133 0.00012
Au3 -0.00321 0.00323 0.00198
Tl1 0.00079 -0.00027 0.00169
Tl2 0.00118 0.00090 -0.00711

Cl12 moved by 0.01500 -0.00002 -0.00002
Cl1 -0.00062 -0.00055 -0.00065
Cl2 -0.00091 0.00007 0.00105
Cl3 -0.00013 0.00067 -0.00215
Cl4 0.00032 0.00004 -0.00081
Cl5 0.00056 0.00021 -0.00171
Cl6 0.00109 -0.00049 -0.00065
Cl7 0.00463 0.00357 0.00150
Cl8 0.00245 -0.00050 0.00005
Cl9 0.00746 -0.00130 -0.00121
Cl10 -0.00214 -0.00056 0.00080
Cl11 0.00503 0.00460 -0.00381
Cl12 -0.11416 -0.00483 0.06995
Cl13 0.00002 -0.00046 0.00059
Cl14 -0.00004 0.00074 0.00195
Cl15 0.00289 -0.00182 0.00179
Cl16 -0.00036 0.00030 -0.00101
Cl17 0.00015 -0.00118 0.00103
Cl18 0.00100 -0.00020 -0.00349
Cl19 0.00094 0.00025 0.00049
Cl20 0.00074 0.00023 0.00029
Cl21 -0.00062 -0.00044 -0.00094
Cl22 -0.00025 0.00204 -0.00078
Cl23 -0.00065 0.00050 -0.00070
Cl24 0.00049 0.00068 -0.00155
Cl25 0.00041 -0.00126 -0.00014
Cl26 0.00028 -0.00050 0.00056
Cl27 -0.00048 -0.00115 0.00053
K1 -0.00074 0.00010 -0.00094
K2 0.00048 0.00254 -0.00071
Ag1 0.00060 0.00098 0.00018
Ag2 -0.00050 -0.00020 0.00016
Sn1 0.00056 0.00002 0.00078
Sn2 -0.00405 -0.00254 -0.00097
Sn3 -0.00539 -0.00086 -0.00204
Sn4 0.10073 -0.00169 -0.06531
Sn5 -0.00149 -0.00084 -0.00110
Sn6 -0.00017 0.00017 0.00283
Sn7 -0.00090 -0.00124 0.00142
Sn8 -0.00029 0.00060 0.00301
Sn9 0.00245 0.00149 -0.00163
Au1 0.00100 0.00052 0.00027
Au2 -0.00104 0.00340 -0.00057
Au3 -0.00213 -0.00023 -0.00255
Tl1 0.00246 -0.00067 0.00500
Tl2 0.00030 -0.00021 0.00117

Cl12 moved by -0.01500 0.00002 0.00002
Cl1 0.00107 0.00013 0.00065
Cl2 -0.00016 0.00022 0.00040
Cl3 0.00027 0.00067 -0.00087
Cl4 0.00037 -0.00003 -0.00024
Cl5 -0.00194 -0.00093 0.00154
Cl6 -0.00226 0.00316 0.00000
Cl7 -0.00666 -0.00392 -0.00335
Cl8 -0.00165 -0.00059 0.00121
Cl9 -0.00735 0.00205 0.00193
Cl10 0.00259 -0.00030 0.00137
Cl11 -0.00560 -0.00695 0.00410
Cl12 0.11319 0.00632 -0.06833
Cl13 0.00119 0.00014 -0.00093
Cl14 0.00055 0.00055 0.00032
Cl15 0.00165 0.00053 -0.00048
Cl16 0.00074 -0.00060 0.00035
Cl17 -0.00009 -0.00088 -0.00004
Cl18 -0.00013 -0.00002 0.00057
Cl19 0.00009 -0.00087 -0.00049
Cl20 0.00054 -0.00001 0.00060
Cl21 -0.00079 -0.00067 -0.00020
Cl22 -0.00236 -0.00240 0.00288
Cl23 -0.00140 0.00073 -0.00037
Cl24 -0.00012 0.00064 -0.00011
Cl25 0.00019 -0.00096 0.00053
Cl26 0.00093 0.00154 0.00071
Cl27 0.00030 -0.00128 0.00124
K1 0.00057 0.00029 0.00119
K2 -0.00035 -0.00218 -0.00003
Ag1 0.00110 0.00067 -0.00072
Ag2 -0.00049 -0.00052 -0.00071
Sn1 -0.00145 0.00018 0.00008
Sn2 0.00344 0.00304 0.00129
Sn3 0.00268 0.00026 -0.00018
Sn4 -0.09666 0.00201 0.05977
Sn5 -0.00253 -0.00055 0.00065
Sn6 -0.00145 0.00055 -0.00014
Sn7 0.00021 0.00155 -0.00083
Sn8 0.00105 0.00108 0.00081
Sn9 -0.00370 -0.00075 -0.00100
Au1 0.00178 0.00027 0.00020
Au2 0.00103 -0.00310 0.00026
Au3 0.00274 0.00037 0.00215
Tl1 -0.00129 0.00059 -0.00425
Tl2 0.00021 -0.00007 -0.00153

Cl12 moved by -0.00268 0.01476 0.00002
Cl1 0.00099 0.00047 0.00146
Cl2 -0.00030 0.00022 0.00082
Cl3 0.00020 0.00081 -0.00156
Cl4 0.00048 0.00003 -0.00040
Cl5 -0.00140 -0.00063 0.00117
Cl6 -0.00159 0.00321 -0.00013
Cl7 -0.00109 -0.00037 -0.00066
Cl8 -0.00088 -0.00072 0.00111
Cl9 -0.00310 0.00090 0.00143
Cl10 0.00123 -0.00147 -0.00055
Cl11 0.00850 0.00265 -0.00460
Cl12 0.01691 -0.02104 -0.00829
Cl13 0.00067 0.00038 -0.00050
Cl14 0.00052 0.00108 0.00128
Cl15 -0.00055 0.00206 -0.00059
Cl16 0.00039 -0.00044 -0.00038
Cl17 0.00009 -0.00119 0.00057
Cl18 0.00031 -0.00026 -0.00081
Cl19 0.00063 -0.00081 -0.00005
Cl20 0.00044 0.00019 0.00054
Cl21 -0.00082 -0.00066 -0.00062
Cl22 -0.00084 0.00068 0.00025
Cl23 -0.00102 0.00056 -0.00056
Cl24 0.00017 0.00069 -0.00067
Cl25 0.00031 -0.00103 0.00034
Cl26 0.00052 0.00142 0.00068
Cl27 0.00003 -0.00116 0.00106
K1 0.00033 0.00053 0.00052
K2 0.00017 0.00362 -0.00057
Ag1 0.00098 0.00065 -0.00046
Ag2 -0.00030 -0.00042 -0.00059
Sn1 -0.00160 0.00001 -0.00015
Sn2 0.00065 0.00046 0.00027
Sn3 -0.00080 0.00061 -0.00165
Sn4 -0.01951 0.00956 0.01036
Sn5 -0.00132 -0.00145 -0.00061
Sn6 -0.00133 0.00059 0.00093
Sn7 0.00014 0.00040 0.00001
Sn8 0.00049 0.00088 0.00164
Sn9 -0.00122 -0.00171 -0.00207
Au1 0.00164 0.00018 0.00048
Au2 -0.00086 -0.00001 0.00097
Au3 0.00184 0.00026 0.00065
Tl1 -0.00002 0.00072 -0.00081
Tl2 -0.00009 -0.00039 0.00073

Cl12 moved by 0.00268 -0.01476 -0.00002
Cl1 -0.00051 -0.00086 -0.00141
Cl2 -0.00077 0.00006 0.00062
Cl3 -0.00006 0.00053 -0.00145
Cl4 0.00022 -0.00001 -0.00065
Cl5 0.00001 -0.00009 -0.00131
Cl6 0.00042 -0.00051 -0.00051
Cl7 -0.00086 0.00009 -0.00114
Cl8 0.00167 -0.00037 0.00015
Cl9 0.00330 -0.00021 -0.00080
Cl10 -0.00074 0.00060 0.00277
Cl11 -0.00907 -0.00512 0.00494
Cl12 -0.01284 0.02203 0.00506
Cl13 0.00055 -0.00069 0.00015
Cl14 0.00000 0.00021 0.00098
Cl15 0.00520 -0.00343 0.00193
Cl16 0.00001 0.00012 -0.00027
Cl17 -0.00003 -0.00086 0.00040
Cl18 0.00056 0.00004 -0.00208
Cl19 0.00040 0.00017 0.00006
Cl20 0.00083 0.00004 0.00035
Cl21 -0.00059 -0.00045 -0.00053
Cl22 -0.00179 -0.00102 0.00185
Cl23 -0.00105 0.00067 -0.00050
Cl24 0.00021 0.00064 -0.00098
Cl25 0.00029 -0.00119 0.00006
Cl26 0.00069 -0.00036 0.00060
Cl27 -0.00021 -0.00128 0.00072
K1 -0.00049 -0.00014 -0.00028
K2 -0.00009 -0.00288 -0.00016
Ag1 0.00073 0.00101 -0.00009
Ag2 -0.00069 -0.00030 0.00003
Sn1 0.00067 0.00020 0.00099
Sn2 -0.00126 0.00004 0.00004
Sn3 -0.00190 -0.00119 -0.00057
Sn4 0.01835 -0.00896 -0.01122
Sn5 -0.00274 0.00007 0.00017
Sn6 -0.00030 0.00013 0.00173
Sn7 -0.00083 -0.00011 0.00059
Sn8 0.00027 0.00081 0.00219
Sn9 -0.00005 0.00243 -0.00056
Au1 0.00112 0.00062 -0.00002
Au2 0.00085 0.00027 -0.00128
Au3 -0.00127 -0.00011 -0.00099
Tl1 0.00122 -0.00078 0.00149
Tl2 0.00059 0.00011 -0.00111

Cl12 moved by -0.00047 -0.00433 0.01435
Cl1 0.00087 0.00071 0.00101
Cl2 0.00002 0.00048 0.00055
Cl3 0.00050 0.00097 -0.00043
Cl4 0.00008 -0.00005 -0.00001
Cl5 -0.00137 -0.00072 0.00139
Cl6 -0.00143 0.00225 -0.00007
Cl7 -0.00119 -0.00023 -0.00075
Cl8 0.00024 -0.00072 0.00049
Cl9 -0.00474 0.00156 0.00047
Cl10 -0.00477 -0.00087 0.00985
Cl11 -0.00702 -0.00608 0.00169
Cl12 0.07148 0.01327 -0.07107
Cl13 0.00102 -0.00002 -0.00067
Cl14 0.00034 0.00034 0.00003
Cl15 0.00560 -0.00343 0.00110
Cl16 0.00121 -0.00132 0.00103
Cl17 0.00004 -0.00063 -0.00020
Cl18 0.00009 0.00008 0.00009
Cl19 0.00026 -0.00078 -0.00071
Cl20 0.00065 0.00000 0.00053
Cl21 -0.00066 -0.00055 0.00036
Cl22 -0.00268 -0.00276 0.00308
Cl23 -0.00236 0.00118 0.00002
Cl24 -0.00012 0.00056 0.00002
Cl25 0.00031 -0.00100 0.00056
Cl26 0.00079 0.00058 0.00065
Cl27 0.00016 -0.00114 0.00128
K1 -0.00088 0.00028 -0.00050
K2 0.00015 -0.00253 0.00091
Ag1 0.00096 0.00068 -0.00084
Ag2 -0.00039 -0.00076 -0.00083
Sn1 -0.00144 -0.00029 -0.00007
Sn2 0.00123 0.00130 0.00013
Sn3 0.00052 -0.00036 0.00128
Sn4 -0.05794 -0.00233 0.05084
Sn5 -0.00377 0.00000 0.00123
Sn6 -0.00096 0.00095 -0.00064
Sn7 -0.00030 0.00106 -0.00073
Sn8 0.00112 0.00118 0.00114
Sn9 -0.00222 -0.00044 -0.00114
Au1 0.00142 0.00034 -0.00006
Au2 0.00034 -0.00089 -0.00019
Au3 0.00271 -0.00016 0.00060
Tl1 0.00128 -0.00040 0.00054
Tl2 0.00086 0.00074 -0.00201

Cl12 moved by 0.00047 0.00433 -0.01435
Cl1 -0.00040 -0.00110 -0.00098
Cl2 -0.00108 -0.00019 0.00088
Cl3 -0.00034 0.00039 -0.00256
Cl4 0.00061 0.00006 -0.00103
Cl5 -0.00003 -0.00001 -0.00150
Cl6 0.00025 0.00047 -0.00056
Cl7 -0.00075 -0.00006 -0.00103
Cl8 0.00058 -0.00037 0.00076
Cl9 0.00492 -0.00085 0.00011
Cl10 0.00538 0.00004 -0.00802
Cl11 0.00643 0.00364 -0.00129
Cl12 -0.07099 -0.01148 0.06956
Cl13 0.00020 -0.00029 0.00033
Cl14 0.00017 0.00094 0.00222
Cl15 -0.00100 0.00211 0.00020
Cl16 -0.00077 0.00097 -0.00166
Cl17 0.00002 -0.00141 0.00115
Cl18 0.00078 -0.00031 -0.00295
Cl19 0.00078 0.00013 0.00070
Cl20 0.00063 0.00022 0.00036
Cl21 -0.00077 -0.00057 -0.00151
Cl22 0.00002 0.00235 -0.00094
Cl23 0.00025 0.00007 -0.00108
Cl24 0.00049 0.00076 -0.00167
Cl25 0.00029 -0.00122 -0.00017
Cl26 0.00042 0.00048 0.00063
Cl27 -0.00034 -0.00130 0.00051
K1 0.00072 0.00012 0.00071
K2 0.00000 0.00292 -0.00161
Ag1 0.00075 0.00098 0.00028
Ag2 -0.00059 0.00003 0.00027
Sn1 0.00051 0.00049 0.00093
Sn2 -0.00185 -0.00081 0.00015
Sn3 -0.00325 -0.00023 -0.00345
Sn4 0.06026 0.00246 -0.05332
Sn5 -0.00029 -0.00137 -0.00165
Sn6 -0.00070 -0.00021 0.00328
Sn7 -0.00038 -0.00073 0.00132
Sn8 -0.00034 0.00050 0.00269
Sn9 0.00094 0.00116 -0.00151
Au1 0.00135 0.00046 0.00052
Au2 -0.00037 0.00116 -0.00009
Au3 -0.00214 0.00031 -0.00093
Tl1 -0.00003 0.00029 0.00033
Tl2 -0.00036 -0.00103 0.00160

Cl13 moved by 0.01500 -0.00002 -0.00002
Cl1 0.00016 -0.00019 -0.00003
Cl2 -0.00056 0.00017 0.00072
Cl3 0.00020 0.00084 -0.00183
Cl4 0.00092 0.00076 -0.00175
Cl5 -0.00024 -0.00042 -0.00049
Cl6 0.00389 0.00041 0.00123
Cl7 0.00323 -0.00105 0.00015
Cl8 0.00176 0.00244 0.00013
Cl9 0.00083 0.00060 0.00066
Cl10 0.00004 -0.00008 0.00101
Cl11 -0.00043 -0.00057 0.00030
Cl12 0.00122 0.00074 -0.00101
Cl13 -0.09215 -0.01921 0.07567
Cl14 0.00147 0.00094 0.00208
Cl15 0.00267 0.00020 0.00177
Cl16 0.00022 -0.00009 -0.00041
Cl17 0.00025 -0.00110 0.00112
Cl18 0.00060 -0.00021 -0.00159
Cl19 0.00103 0.00102 0.00004
Cl20 0.00096 0.00014 -0.00024
Cl21 -0.00073 -0.00063 -0.00097
Cl22 -0.00069 -0.00031 -0.00044
Cl23 -0.00123 0.00063 -0.00067
Cl24 0.00026 0.00082 -0.00079
Cl25 0.00039 -0.00114 0.00016
Cl26 0.00352 -0.00300 -0.00388
Cl27 -0.00360 -0.00203 0.00269
K1 0.00012 0.00027 -0.00012
K2 0.00437 -0.00488 0.00062
Ag1 0.00074 0.00079 -0.00150
Ag2 0.00001 -0.00052 0.00003
Sn1 -0.00068 -0.00003 0.00072
Sn2 -0.00412 0.00188 0.00065
Sn3 -0.00290 -0.00209 -0.00011
Sn4 0.00164 -0.00192 -0.00146
Sn5 -0.00171 -0.00112 -0.00122
Sn6 -0.00154 -0.00020 0.00164
Sn7 -0.00143 -0.00023 0.00179
Sn8 0.00047 0.00098 0.00206
Sn9 0.08146 0.02678 -0.07232
Au1 0.00119 0.00042 0.00027
Au2 -0.00174 0.00075 -0.00434
Au3 -0.00016 -0.00054 -0.00080
Tl1 0.00091 0.00021 0.00051
Tl2 -0.00061 -0.00024 -0.00005

Cl13 moved by -0.01500 0.00002 0.00002
Cl1 0.00029 -0.00021 0.00005
Cl2 -0.00051 0.00011 0.00073
Cl3 -0.00006 0.00050 -0.00119
Cl4 -0.00023 -0.00075 0.00070
Cl5 -0.00114 -0.00029 0.00034
Cl6 -0.00520 0.00226 -0.00195
Cl7 -0.00521 0.00082 -0.00196
Cl8 -0.00092 -0.00353 0.00112
Cl9 -0.00056 0.00007 -0.00005
Cl10 0.00045 -0.00078 0.00118
Cl11 -0.00024 -0.00195 0.00008
Cl12 0.00240 0.00084 -0.00181
Cl13 0.09109 0.01781 -0.07222
Cl14 -0.00092 0.00034 0.00020
Cl15 0.00187 -0.00145 -0.00046
Cl16 0.00018 -0.00023 -0.00024
Cl17 -0.00019 -0.00096 -0.00015
Cl18 0.00027 -0.00001 -0.00130
Cl19 -0.00001 -0.00168 -0.00002
Cl20 0.00032 0.00008 0.00113
Cl21 -0.00068 -0.00048 -0.00017
Cl22 -0.00192 -0.00001 0.00254
Cl23 -0.00084 0.00061 -0.00039
Cl24 0.00012 0.00050 -0.00087
Cl25 0.00022 -0.00108 0.00023
Cl26 -0.00228 0.00399 0.00506
Cl27 0.00340 -0.00042 -0.00088
K1 -0.00029 0.00012 0.00036
K2 -0.00418 0.00509 -0.00131
Ag1 0.00095 0.00087 0.00096
Ag2 -0.00099 -0.00020 -0.00058
Sn1 -0.00022 0.00023 0.00013
Sn2 0.00351 -0.00143 -0.00034
Sn3 0.00015 0.00152 -0.00211
Sn4 -0.00230 0.00228 0.00030
Sn5 -0.00230 -0.00027 0.00078
Sn6 -0.00010 0.00092 0.00103
Sn7 0.00074 0.00054 -0.00121
Sn8 0.00029 0.00069 0.00178
Sn9 -0.08043 -0.02482 0.06599
Au1 0.00159 0.00038 0.00020
Au2 0.00176 -0.00039 0.00398
Au3 0.00070 0.00070 0.00047
Tl1 0.00030 -0.00029 0.00019
Tl2 0.00112 -0.00003 -0.00032

Cl13 moved by -0.00268 0.01476 0.00002
Cl1 -0.00010 -0.00017 -0.00040
Cl2 -0.00055 0.00012 0.00068
Cl3 0.00002 0.00059 -0.00151
Cl4 0.00077 0.00049 -0.00103
Cl5 -0.00059 -0.00028 -0.00064
Cl6 -0.00031 0.00014 -0.00047
Cl7 -0.00251 0.00208 -0.00137
Cl8 0.00300 0.00479 0.00048
Cl9 0.00056 0.00056 0.00027
Cl10 0.00010 0.00000 0.00089
Cl11 -0.00049 -0.00061 0.00025
Cl12 0.00163 0.00128 -0.00121
Cl13 -0.00102 -0.02621 0.00875
Cl14 -0.00061 0.00001 0.00086
Cl15 0.00300 -0.00061 0.00134
Cl16 0.00015 0.00002 -0.00029
Cl17 0.00003 -0.00123 0.00077
Cl18 0.00036 0.00014 -0.00156
Cl19 0.00065 -0.00003 -0.00002
Cl20 0.00081 0.00011 0.00017
Cl21 -0.00070 -0.00056 -0.00067
Cl22 -0.00148 0.00004 0.00132
Cl23 -0.00097 0.00044 -0.00051
Cl24 0.00016 0.00064 -0.00079
Cl25 0.00025 -0.00124 0.00003
Cl26 -0.00600 0.00073 0.00737
Cl27 0.00070 -0.00118 -0.00247
K1 -0.00003 -0.00038 0.00007
K2 -0.00318 0.00501 -0.00138
Ag1 0.00103 0.00147 -0.00022
Ag2 -0.00058 -0.00022 0.00021
Sn1 -0.00007 0.00014 0.00064
Sn2 -0.00012 0.00147 0.00098
Sn3 -0.00273 -0.00100 0.00030
Sn4 -0.00018 -0.00214 -0.00085
Sn5 -0.00197 0.00005 0.00035
Sn6 -0.00104 -0.00019 0.00157
Sn7 -0.00067 0.00021 0.00068
Sn8 0.00027 0.00092 0.00203
Sn9 0.00845 0.01475 -0.01228
Au1 0.00135 0.00045 0.00026
Au2 0.00073 0.00022 -0.00176
Au3 0.00034 -0.00025 -0.00074
Tl1 0.00071 -0.00012 0.00027
Tl2 0.00086 -0.00043 -0.00036

Cl13 moved by 0.00268 -0.01476 -0.00002
Cl1 0.00056 -0.00023 0.00043
Cl2 -0.00052 0.00016 0.00077
Cl3 0.00012 0.00075 -0.00149
Cl4 -0.00008 -0.00049 0.00000
Cl5 -0.00080 -0.00043 0.00049
Cl6 -0.00084 0.00255 -0.00017
Cl7 0.00048 -0.00230 -0.00045
Cl8 -0.00227 -0.00607 0.00076
Cl9 -0.00030 0.00010 0.00033
Cl10 0.00039 -0.00087 0.00130
Cl11 -0.00017 -0.00192 0.00013
Cl12 0.00201 0.00030 -0.00162
Cl13 0.00249 0.02674 -0.00962
Cl14 0.00112 0.00129 0.00141
Cl15 0.00156 -0.00066 -0.00004
Cl16 0.00025 -0.00034 -0.00036
Cl17 0.00003 -0.00082 0.00020
Cl18 0.00051 -0.00036 -0.00133
Cl19 0.00039 -0.00062 0.00002
Cl20 0.00047 0.00012 0.00073
Cl21 -0.00071 -0.00055 -0.00048
Cl22 -0.00114 -0.00036 0.00078
Cl23 -0.00110 0.00079 -0.00055
Cl24 0.00022 0.00069 -0.00087
Cl25 0.00036 -0.00098 0.00036
Cl26 0.00728 0.00029 -0.00620
Cl27 -0.00087 -0.00128 0.00424
K1 -0.00014 0.00078 0.00017
K2 0.00359 -0.00502 0.00080
Ag1 0.00067 0.00018 -0.00033
Ag2 -0.00040 -0.00050 -0.00077
Sn1 -0.00085 0.00007 0.00021
Sn2 -0.00050 -0.00099 -0.00068
Sn3 0.00000 0.00041 -0.00253
Sn4 -0.00051 0.00252 -0.00029
Sn5 -0.00207 -0.00143 -0.00080
Sn6 -0.00058 0.00092 0.00109
Sn7 0.00000 0.00009 -0.00009
Sn8 0.00050 0.00076 0.00180
Sn9 -0.01017 -0.01433 0.01013
Au1 0.00142 0.00034 0.00020
Au2 -0.00073 0.00010 0.00151
Au3 0.00021 0.00042 0.00040
Tl1 0.00050 0.00005 0.00043
Tl2 -0.00036 0.00015 -0.00001

Cl13 moved by -0.00047 -0.00433 0.01435
Cl1 0.00068 -0.00027 0.00066
Cl2 -0.00041 0.00012 0.00084
Cl3 -0.00006 0.00036 -0.00082
Cl4 -0.00082 -0.00123 0.00066
Cl5 -0.00082 -0.00045 0.00039
Cl6 -0.00021 0.00268 -0.00062
Cl7 -0.00218 -0.00151 -0.00145
Cl8 -0.00116 -0.00296 0.00051
Cl9 -0.00083 -0.00021 0.00016
Cl10 0.00024 -0.00075 0.00088
Cl11 -0.00009 -0.00219 -0.00015
Cl12 0.00264 0.00047 -0.00204
Cl13 0.07709 0.03041 -0.09601
Cl14 0.00144 0.00136 0.00080
Cl15 0.00433 -0.00010 0.00195
Cl16 0.00023 -0.00023 0.00002
Cl17 0.00009 -0.00056 -0.00026
Cl18 0.00033 -0.00001 -0.00097
Cl19 -0.00005 -0.00216 0.00001
Cl20 0.00023 0.00005 0.00154
Cl21 -0.00058 -0.00035 0.00021
Cl22 -0.00212 0.00012 0.00306
Cl23 -0.00092 0.00107 -0.00007
Cl24 0.00010 0.00071 -0.00043
Cl25 0.00057 -0.00097 0.00069
Cl26 -0.00340 0.00521 0.00288
Cl27 -0.00122 -0.00407 0.00944
K1 -0.00035 0.00051 0.00034
K2 0.00011 -0.00033 0.00047
Ag1 -0.00050 -0.00010 -0.00034
Ag2 -0.00042 -0.00026 -0.00166
Sn1 -0.00085 0.00050 -0.00056
Sn2 0.00178 -0.00131 -0.00008
Sn3 0.00029 0.00233 -0.00183
Sn4 -0.00217 0.00264 0.00090
Sn5 -0.00391 -0.00044 -0.00083
Sn6 0.00004 0.00132 0.00045
Sn7 0.00076 0.00036 -0.00172
Sn8 0.00035 0.00051 0.00094
Sn9 -0.07397 -0.03118 0.07925
Au1 0.00144 0.00046 -0.00013
Au2 0.00216 0.00083 0.00256
Au3 0.00062 0.00059 0.00108
Tl1 0.00062 -0.00062 -0.00027
Tl2 0.00093 -0.00033 -0.00042

Cl13 moved by 0.00047 0.00433 -0.01435
Cl1 -0.00021 -0.00014 -0.00063
Cl2 -0.00066 0.00016 0.00061
Cl3 0.00020 0.00098 -0.00218
Cl4 0.00152 0.00124 -0.00170
Cl5 -0.00057 -0.00027 -0.00052
Cl6 -0.00094 0.00000 0.00000
Cl7 0.00025 0.00123 -0.00033
Cl8 0.00199 0.00189 0.00073
Cl9 0.00109 0.00088 0.00044
Cl10 0.00025 -0.00011 0.00132
Cl11 -0.00057 -0.00034 0.00053
Cl12 0.00099 0.00111 -0.00079
Cl13 -0.08073 -0.03203 0.09974
Cl14 -0.00094 -0.00007 0.00145
Cl15 0.00024 -0.00115 -0.00064
Cl16 0.00017 -0.00009 -0.00067
Cl17 -0.00003 -0.00149 0.00122
Cl18 0.00055 -0.00021 -0.00192
Cl19 0.00107 0.00149 0.00000
Cl20 0.00104 0.00017 -0.00062
Cl21 -0.00083 -0.00075 -0.00135
Cl22 -0.00051 -0.00043 -0.00094
Cl23 -0.00115 0.00016 -0.00100
Cl24 0.00028 0.00061 -0.00123
Cl25 0.00003 -0.00125 -0.00030
Cl26 0.00467 -0.00423 -0.00163
Cl27 0.00108 0.00175 -0.00803
K1 0.00019 -0.00011 -0.00011
K2 0.00010 0.00059 -0.00117
Ag1 0.00222 0.00177 -0.00023
Ag2 -0.00058 -0.00045 0.00111
Sn1 -0.00007 -0.00029 0.00141
Sn2 -0.00243 0.00179 0.00036
Sn3 -0.00303 -0.00289 -0.00036
Sn4 0.00150 -0.00226 -0.00205
Sn5 -0.00015 -0.00094 0.00040
Sn6 -0.00168 -0.00060 0.00221
Sn7 -0.00142 -0.00006 0.00229
Sn8 0.00042 0.00117 0.00289
Sn9 0.07739 0.03321 -0.08565
Au1 0.00134 0.00033 0.00059
Au2 -0.00217 -0.00053 -0.00285
Au3 -0.00007 -0.00043 -0.00141
Tl1 0.00059 0.00054 0.00097
Tl2 -0.00044 0.00005 0.00004

Cl14 moved by 0.01500 -0.00002 -0.00002
Cl1 -0.00044 -0.00008 -0.00085
Cl2 -0.00062 -0.00007 0.00065
Cl3 -0.00020 0.00040 -0.00139
Cl4 -0.00037 -0.00063 -0.00020
Cl5 -0.00010 -0.00043 -0.00066
Cl6 0.00156 0.00130 -0.00263
Cl7 -0.00064 -0.00010 -0.00072
Cl8 0.00091 -0.00036 0.00050
Cl9 0.00058 0.00033 0.00022
Cl10 0.00016 -0.00057 0.00106
Cl11 -0.00104 -0.00277 -0.00011
Cl12 0.00151 0.00100 -0.00127
Cl13 0.00177 -0.00081 0.00090
Cl14 -0.02259 -0.00155 -0.00226
Cl15 0.00360 -0.00711 -0.00671
Cl16 -0.00030 0.00035 -0.00032
Cl17 0.00175 0.00423 0.00379
Cl18 0.00015 0.00031 -0.00041
Cl19 0.00245 -0.00239 -0.00002
Cl20 0.00108 -0.00011 0.00033
Cl21 -0.00055 -0.00043 -0.00045
Cl22 -0.00104 -0.00005 0.00100
Cl23 -0.00049 0.00072 -0.00050
Cl24 0.00024 0.00066 -0.00079
Cl25 0.00044 -0.00107 0.00032
Cl26 0.00077 0.00078 0.00157
Cl27 0.00120 -0.00127 0.00220
K1 -0.00028 0.00007 0.00001
K2 0.00523 0.00432 -0.00099
Ag1 0.00033 0.00076 -0.00009
Ag2 -0.00047 -0.00029 -0.00022
Sn1 0.00046 0.00078 0.00043
Sn2 -0.00035 0.00021 0.00054
Sn3 -0.00204 0.00041 -0.00032
Sn4 -0.00003 0.00032 -0.00063
Sn5 0.00635 0.00231 0.00737
Sn6 0.00014 0.00052 0.00095
Sn7 -0.00146 0.00004 0.00022
Sn8 -0.00006 0.00046 0.00158
Sn9 -0.00052 0.00075 -0.00297
Au1 0.00127 0.00081 -0.00002
Au2 0.00011 -0.00120 0.00024
Au3 0.00053 -0.00050 0.00032
Tl1 0.00036 0.00028 0.00089
Tl2 0.00062 -0.00031 -0.00054

Cl14 moved by -0.01500 0.00002 0.00002
Cl1 0.00091 -0.00033 0.00088
Cl2 -0.00045 0.00036 0.00081
Cl3 0.00034 0.00095 -0.00162
Cl4 0.00108 0.00066 -0.00085
Cl5 -0.00128 -0.00027 0.00050
Cl6 -0.00265 0.00138 0.00190
Cl7 -0.00130 -0.00019 -0.00107
Cl8 -0.00010 -0.00073 0.00075
Cl9 -0.00031 0.00033 0.00040
Cl10 0.00033 -0.00029 0.00112
Cl11 0.00035 0.00027 0.00049
Cl12 0.00211 0.00058 -0.00155
Cl13 -0.00062 0.00051 -0.00127
Cl14 0.02343 0.00320 0.00496
Cl15 0.00094 0.00596 0.00806
Cl16 0.00071 -0.00068 -0.00034
Cl17 -0.00169 -0.00621 -0.00275
Cl18 0.00073 -0.00055 -0.00251
Cl19 -0.00135 0.00170 0.00005
Cl20 0.00019 0.00034 0.00057
Cl21 -0.00087 -0.00069 -0.00071
Cl22 -0.00157 -0.00029 0.00109
Cl23 -0.00158 0.00052 -0.00056
Cl24 0.00014 0.00066 -0.00087
Cl25 0.00016 -0.00114 0.00007
Cl26 0.00043 0.00027 -0.00032
Cl27 -0.00139 -0.00117 -0.00044
K1 0.00012 0.00032 0.00024
K2 -0.00531 -0.00423 0.00027
Ag1 0.00138 0.00090 -0.00045
Ag2 -0.00052 -0.00043 -0.00033
Sn1 -0.00139 -0.00061 0.00041
Sn2 -0.00032 0.00026 -0.00018
Sn3 -0.00069 -0.00099 -0.00190
Sn4 -0.00064 0.00006 -0.00052
Sn5 -0.01052 -0.00392 -0.00832
Sn6 -0.00180 0.00020 0.00174
Sn7 0.00080 0.00029 0.00036
Sn8 0.00082 0.00122 0.00225
Sn9 -0.00073 -0.00002 0.00037
Au1 0.00153 -0.00004 0.00055
Au2 -0.00014 0.00152 -0.00055
Au3 0.00002 0.00065 -0.00068
Tl1 0.00085 -0.00035 -0.00020
Tl2 -0.00013 0.00004 0.00018

Cl14 moved by -0.00268 0.01476 0.00002
Cl1 -0.00013 0.00077 -0.00184
Cl2 -0.00053 0.00018 0.00053
Cl3 -0.00006 0.00058 -0.00138
Cl4 0.00012 -0.00003 -0.00091
Cl5 0.00011 -0.00050 -0.00065
Cl6 -0.00131 0.00049 0.00080
Cl7 -0.00050 0.00005 -0.00058
Cl8 0.00080 -0.00028 0.00070
Cl9 0.00010 0.00078 -0.00013
Cl10 0.00047 0.00028 0.00168
Cl11 -0.00182 0.01388 0.00467
Cl12 0.00196 0.00120 -0.00161
Cl13 0.00069 -0.00063 0.00020
Cl14 0.00184 -0.06018 -0.04810
Cl15 -0.00314 0.00686 0.00985
Cl16 0.00017 0.00001 -0.00001
Cl17 0.00263 0.00395 0.00386
Cl18 0.00051 0.00057 -0.00147
Cl19 -0.00086 0.00116 -0.00010
Cl20 0.00098 -0.00018 0.00028
Cl21 -0.00060 -0.00045 -0.00044
Cl22 -0.00129 -0.00031 0.00117
Cl23 -0.00113 0.00091 -0.00025
Cl24 0.00013 0.00078 -0.00060
Cl25 0.00031 -0.00114 0.00015
Cl26 0.00137 0.00010 0.00191
Cl27 -0.00061 -0.00146 0.00069
K1 -0.00024 -0.00005 -0.00009
K2 0.00235 0.00220 -0.00076
Ag1 0.00096 0.00097 -0.00068
Ag2 -0.00067 -0.00028 0.00005
Sn1 0.00093 0.00022 0.00170
Sn2 0.00023 0.00334 -0.00272
Sn3 -0.00131 -0.00178 -0.00116
Sn4 -0.00053 -0.00402 -0.00135
Sn5 0.00167 0.02441 0.04060
Sn6 -0.00043 0.00009 0.00130
Sn7 -0.00097 0.00036 0.00059
Sn8 0.00028 0.00058 0.00182
Sn9 -0.00341 0.00418 -0.00512
Au1 0.00086 0.00063 -0.00110
Au2 -0.00179 0.00372 -0.00093
Au3 0.00019 -0.00026 0.00077
Tl1 0.00105 -0.00124 -0.00015
Tl2 0.00061 -0.00047 -0.00119

Cl14 moved by 0.00268 -0.01476 -0.00002
Cl1 0.00060 -0.00119 0.00189
Cl2 -0.00055 0.00011 0.00093
Cl3 0.00021 0.00077 -0.00164
Cl4 0.00059 0.00006 -0.00014
Cl5 -0.00149 -0.00021 0.00048
Cl6 0.00016 0.00220 -0.00144
Cl7 -0.00143 -0.00033 -0.00120
Cl8 0.00001 -0.00081 0.00056
Cl9 0.00017 -0.00012 0.00074
Cl10 0.00000 -0.00115 0.00049
Cl11 0.00123 -0.01697 -0.00449
Cl12 0.00167 0.00037 -0.00121
Cl13 0.00053 0.00031 -0.00054
Cl14 -0.00141 0.06170 0.04950
Cl15 0.00750 -0.00793 -0.00831
Cl16 0.00024 -0.00034 -0.00064
Cl17 -0.00247 -0.00591 -0.00278
Cl18 0.00037 -0.00079 -0.00147
Cl19 0.00193 -0.00181 0.00012
Cl20 0.00029 0.00041 0.00061
Cl21 -0.00082 -0.00067 -0.00072
Cl22 -0.00132 -0.00003 0.00091
Cl23 -0.00095 0.00033 -0.00081
Cl24 0.00025 0.00054 -0.00106
Cl25 0.00028 -0.00108 0.00023
Cl26 -0.00018 0.00094 -0.00065
Cl27 0.00043 -0.00097 0.00109
K1 0.00008 0.00044 0.00033
K2 -0.00232 -0.00191 0.00003
Ag1 0.00074 0.00068 0.00013
Ag2 -0.00032 -0.00045 -0.00061
Sn1 -0.00186 -0.00004 -0.00086
Sn2 -0.00084 -0.00284 0.00298
Sn3 -0.00142 0.00118 -0.00107
Sn4 -0.00011 0.00438 0.00015
Sn5 -0.00550 -0.02581 -0.04007
Sn6 -0.00123 0.00063 0.00140
Sn7 0.00031 -0.00004 -0.00001
Sn8 0.00049 0.00110 0.00201
Sn9 0.00211 -0.00345 0.00239
Au1 0.00194 0.00014 0.00161
Au2 0.00169 -0.00325 0.00056
Au3 0.00037 0.00043 -0.00111
Tl1 0.00016 0.00115 0.00084
Tl2 -0.00011 0.00019 0.00083

Cl14 moved by -0.00047 -0.00433 0.01435
Cl1 -0.00042 -0.00104 0.00065
Cl2 -0.00010 -0.00083 -0.00012
Cl3 -0.00042 -0.00040 0.00000
Cl4 -0.00171 -0.00191 0.00110
Cl5 -0.00202 -0.00213 0.00514
Cl6 -0.00300 0.00152 0.00237
Cl7 -0.00247 -0.00093 -0.00152
Cl8 0.00064 -0.00045 0.00038
Cl9 -0.00035 0.00037 -0.00054
Cl10 0.00054 -0.00088 0.00157
Cl11 -0.00019 0.00065 -0.00019
Cl12 0.00257 0.00094 -0.00234
Cl13 0.00138 -0.00008 -0.00068
Cl14 -0.00219 -0.03060 -0.08665
Cl15 -0.00025 0.00296 -0.00004
Cl16 -0.00079 0.00105 0.00055
Cl17 0.00101 0.00184 -0.00499
Cl18 -0.00028 0.00047 0.00384
Cl19 0.00151 -0.00151 -0.00049
Cl20 0.00191 -0.00040 0.00005
Cl21 0.00020 0.00056 0.00066
Cl22 -0.00094 0.00050 0.00049
Cl23 -0.00107 0.00080 -0.00006
Cl24 0.00003 0.00111 0.00006
Cl25 0.00117 -0.00169 0.00083
Cl26 0.00151 0.00146 0.00258
Cl27 0.00241 -0.00138 0.00386
K1 -0.00044 0.00032 -0.00067
K2 -0.00340 -0.00309 0.00138
Ag1 0.00091 0.00030 -0.00169
Ag2 -0.00021 -0.00020 -0.00097
Sn1 -0.00015 0.00364 0.00009
Sn2 0.00237 0.00077 -0.00058
Sn3 -0.00118 0.00038 0.00033
Sn4 -0.00268 0.00208 0.00039
Sn5 0.00720 0.02926 0.08386
Sn6 0.00245 0.00089 -0.00273
Sn7 -0.00309 -0.00203 0.00199
Sn8 0.00020 0.00057 0.00164
Sn9 -0.00372 -0.00011 -0.00243
Au1 -0.00201 0.00314 -0.00534
Au2 0.00277 -0.00360 -0.00072
Au3 0.00041 -0.00068 0.00088
Tl1 0.00102 -0.00048 0.00050
Tl2 0.00088 -0.00117 -0.00243

Cl14 moved by 0.00047 0.00433 -0.01435
Cl1 0.00086 0.00059 -0.00060
Cl2 -0.00098 0.00112 0.00157
Cl3 0.00056 0.00175 -0.00302
Cl4 0.00241 0.00193 -0.00216
Cl5 0.00068 0.00143 -0.00537
Cl6 0.00191 0.00115 -0.00305
Cl7 0.00058 0.00067 -0.00025
Cl8 0.00019 -0.00063 0.00089
Cl9 0.00063 0.00031 0.00115
Cl10 -0.00005 0.00003 0.00063
Cl11 -0.00048 -0.00303 0.00061
Cl12 0.00105 0.00064 -0.00047
Cl13 -0.00017 -0.00026 0.00037
Cl14 0.00223 0.02930 0.08559
Cl15 0.00482 -0.00423 0.00129
Cl16 0.00119 -0.00136 -0.00120
Cl17 -0.00097 -0.00396 0.00592
Cl18 0.00115 -0.00068 -0.00673
Cl19 -0.00047 0.00089 0.00050
Cl20 -0.00062 0.00062 0.00083
Cl21 -0.00161 -0.00167 -0.00181
Cl22 -0.00166 -0.00083 0.00158
Cl23 -0.00100 0.00044 -0.00101
Cl24 0.00035 0.00022 -0.00173
Cl25 -0.00057 -0.00053 -0.00045
Cl26 -0.00035 -0.00044 -0.00136
Cl27 -0.00264 -0.00106 -0.00213
K1 0.00027 0.00006 0.00090
K2 0.00349 0.00342 -0.00216
Ag1 0.00080 0.00136 0.00116
Ag2 -0.00078 -0.00052 0.00043
Sn1 -0.00075 -0.00346 0.00078
Sn2 -0.00300 -0.00023 0.00083
Sn3 -0.00155 -0.00100 -0.00257
Sn4 0.00203 -0.00183 -0.00157
Sn5 -0.01068 -0.02828 -0.08062
Sn6 -0.00410 -0.00017 0.00541
Sn7 0.00242 0.00234 -0.00139
Sn8 0.00056 0.00111 0.00221
Sn9 0.00249 0.00089 -0.00027
Au1 0.00476 -0.00230 0.00582
Au2 -0.00290 0.00404 0.00042
Au3 0.00013 0.00085 -0.00124
Tl1 0.00019 0.00041 0.00021
Tl2 -0.00039 0.00090 0.00206

Cl15 moved by 0.01500 -0.00002 -0.00002
Cl1 -0.00128 -0.00229 -0.00015
Cl2 -0.00075 -0.00113 0.00027
Cl3 -0.00137 -0.00132 -0.00098
Cl4 -0.00063 -0.00060 -0.00040
Cl5 -0.00068 -0.00095 0.00119
Cl6 -0.00058 0.00141 -0.00027
Cl7 -0.00089 -0.00005 -0.00096
Cl8 0.00082 -0.00044 0.00047
Cl9 0.00065 0.00030 0.00054
Cl10 0.00005 -0.00050 0.00137
Cl11 -0.00084 -0.00181 0.00027
Cl12 0.00243 -0.00199 0.00119
Cl13 0.00100 0.00063 0.00220
Cl14 0.00160 -0.00459 -0.00308
Cl15 -0.11285 0.06301 -0.01073
Cl16 -0.00144 0.00109 -0.00093
Cl17 0.00947 0.00084 -0.00139
Cl18 0.00006 0.00055 -0.00005
Cl19 0.00077 -0.00097 -0.00019
Cl20 0.00330 0.00032 -0.00075
Cl21 0.00052 0.00069 0.00004
Cl22 0.00638 0.00092 -0.00088
Cl23 0.00203 -0.00015 -0.00181
Cl24 0.00034 0.00082 -0.00098
Cl25 0.00156 -0.00235 0.00037
Cl26 0.00037 0.00071 0.00069
Cl27 -0.00001 -0.00137 0.00112
K1 -0.00034 0.00004 -0.00015
K2 0.00040 0.00007 -0.00061
Ag1 0.00056 0.00093 -0.00036
Ag2 -0.00029 0.00007 0.00000
Sn1 0.00179 0.00365 0.00121
Sn2 -0.00011 0.00023 -0.00031
Sn3 -0.00227 0.00013 -0.00129
Sn4 0.00244 0.00224 -0.00400
Sn5 0.09186 -0.05811 0.02024
Sn6 0.00320 -0.00157 0.00009
Sn7 -0.00503 -0.00284 0.00347
Sn8 -0.00124 0.00072 0.00165
Sn9 0.00078 0.00039 -0.00308
Au1 -0.00295 0.00339 -0.00541
Au2 0.00010 -0.00021 -0.00065
Au3 0.00127 -0.00101 0.00119
Tl1 -0.00063 0.00124 0.00174
Tl2 0.00044 -0.00013 0.00009

Cl15 moved by -0.01500 0.00002 0.00002
Cl1 0.00175 0.00190 0.00017
Cl2 -0.00031 0.00140 0.00116
Cl3 0.00152 0.00267 -0.00202
Cl4 0.00133 0.00062 -0.00064
Cl5 -0.00071 0.00024 -0.00134
Cl6 -0.00059 0.00128 -0.00037
Cl7 -0.00105 -0.00023 -0.00084
Cl8 0.00000 -0.00066 0.00079
Cl9 -0.00039 0.00037 0.00006
Cl10 0.00045 -0.00037 0.00082
Cl11 0.00018 -0.00073 0.00010
Cl12 0.00118 0.00364 -0.00406
Cl13 0.00020 -0.00097 -0.00258
Cl14 -0.00108 0.00576 0.00526
Cl15 0.11263 -0.06046 0.01101
Cl16 0.00183 -0.00141 0.00025
Cl17 -0.00897 -0.00285 0.00231
Cl18 0.00081 -0.00077 -0.00284
Cl19 0.00027 0.00033 0.00019
Cl20 -0.00202 -0.00011 0.00165
Cl21 -0.00194 -0.00180 -0.00119
Cl22 -0.00929 -0.00125 0.00302
Cl23 -0.00412 0.00139 0.00075
Cl24 0.00004 0.00050 -0.00068
Cl25 -0.00096 0.00013 0.00001
Cl26 0.00084 0.00035 0.00058
Cl27 -0.00017 -0.00107 0.00067
K1 0.00018 0.00035 0.00038
K2 -0.00025 0.00028 -0.00013
Ag1 0.00115 0.00072 -0.00019
Ag2 -0.00069 -0.00080 -0.00055
Sn1 -0.00273 -0.00345 -0.00035
Sn2 -0.00051 0.00025 0.00063
Sn3 -0.00045 -0.00072 -0.00092
Sn4 -0.00316 -0.00186 0.00286
Sn5 -0.09122 0.05293 -0.01941
Sn6 -0.00484 0.00229 0.00259
Sn7 0.00436 0.00319 -0.00291
Sn8 0.00202 0.00095 0.00218
Sn9 -0.00205 0.00035 0.00045
Au1 0.00571 -0.00259 0.00583
Au2 -0.00015 0.00052 0.00034
Au3 -0.00070 0.00116 -0.00154
Tl1 0.00183 -0.00132 -0.00104
Tl2 0.00006 -0.00014 -0.00046

Cl15 moved by -0.00268 0.01476 0.00002
Cl1 0.00142 0.00189 0.00009
Cl2 -0.00053 0.00361 0.00237
Cl3 0.00156 0.00280 -0.00199
Cl4 0.00135 0.00064 -0.00078
Cl5 -0.00067 0.00035 -0.00168
Cl6 -0.00055 0.00108 -0.00024
Cl7 -0.00110 -0.00029 -0.00110
Cl8 0.00024 -0.00045 0.00065
Cl9 -0.00021 0.00054 0.00010
Cl10 -0.00011 0.00000 0.00031
Cl11 0.00006 -0.00013 0.00019
Cl12 0.00051 0.00389 -0.00405
Cl13 0.00134 -0.00013 0.00003
Cl14 -0.00628 0.00770 0.00713
Cl15 0.08129 -0.06406 0.00184
Cl16 0.00162 -0.00171 0.00081
Cl17 0.00120 -0.00576 0.00219
Cl18 0.00096 -0.00091 -0.00358
Cl19 0.00028 0.00081 0.00029
Cl20 -0.00005 0.00099 0.00042
Cl21 -0.00213 -0.00225 -0.00145
Cl22 -0.00499 -0.00258 0.00305
Cl23 -0.00473 0.00187 0.00137
Cl24 -0.00003 0.00047 -0.00051
Cl25 -0.00090 0.00048 0.00013
Cl26 0.00074 0.00036 0.00069
Cl27 -0.00017 -0.00111 0.00081
K1 0.00020 0.00036 0.00051
K2 -0.00030 -0.00076 -0.00052
Ag1 0.00113 0.00066 -0.00033
Ag2 -0.00039 -0.00138 -0.00028
Sn1 -0.00224 -0.00490 -0.00097
Sn2 -0.00069 0.00085 0.00117
Sn3 -0.00103 -0.00185 -0.00097
Sn4 -0.00218 -0.00173 0.00175
Sn5 -0.06902 0.04976 -0.01604
Sn6 -0.00512 0.00278 0.00305
Sn7 0.00299 0.00482 -0.00331
Sn8 0.00196 0.00081 0.00177
Sn9 -0.00119 0.00075 -0.00085
Au1 0.00646 -0.00313 0.00692
Au2 0.00007 0.00069 -0.00076
Au3 -0.00006 0.00121 -0.00057
Tl1 -0.00073 0.00318 0.00284
Tl2 0.00004 -0.00024 -0.00052

Cl15 moved by 0.00268 -0.01476 -0.00002
Cl1 -0.00094 -0.00227 -0.00007
Cl2 -0.00053 -0.00327 -0.00090
Cl3 -0.00140 -0.00143 -0.00101
Cl4 -0.00065 -0.00062 -0.00027
Cl5 -0.00071 -0.00106 0.00152
Cl6 -0.00061 0.00161 -0.00040
Cl7 -0.00083 0.00000 -0.00069
Cl8 0.00058 -0.00064 0.00061
Cl9 0.00047 0.00013 0.00050
Cl10 0.00060 -0.00087 0.00188
Cl11 -0.00072 -0.00240 0.00019
Cl12 0.00304 -0.00219 0.00113
Cl13 -0.00014 -0.00018 -0.00035
Cl14 0.00704 -0.00662 -0.00509
Cl15 -0.08024 0.06421 -0.00130
Cl16 -0.00123 0.00139 -0.00149
Cl17 -0.00120 0.00371 -0.00121
Cl18 -0.00009 0.00068 0.00068
Cl19 0.00076 -0.00144 -0.00029
Cl20 0.00132 -0.00077 0.00047
Cl21 0.00071 0.00113 0.00030
Cl22 0.00237 0.00221 -0.00097
Cl23 0.00259 -0.00061 -0.00240
Cl24 0.00041 0.00085 -0.00115
Cl25 0.00150 -0.00268 0.00026
Cl26 0.00047 0.00069 0.00059
Cl27 -0.00001 -0.00133 0.00098
K1 -0.00036 0.00004 -0.00027
K2 0.00046 0.00110 -0.00022
Ag1 0.00058 0.00099 -0.00022
Ag2 -0.00059 0.00064 -0.00027
Sn1 0.00131 0.00506 0.00180
Sn2 0.00006 -0.00037 -0.00086
Sn3 -0.00170 0.00125 -0.00125
Sn4 0.00147 0.00209 -0.00287
Sn5 0.06859 -0.05277 0.01645
Sn6 0.00347 -0.00206 -0.00037
Sn7 -0.00367 -0.00449 0.00390
Sn8 -0.00116 0.00088 0.00208
Sn9 -0.00005 -0.00002 -0.00182
Au1 -0.00370 0.00391 -0.00649
Au2 -0.00012 -0.00037 0.00046
Au3 0.00059 -0.00105 0.00022
Tl1 0.00180 -0.00304 -0.00192
Tl2 0.00046 -0.00004 0.00014

Cl15 moved by -0.00047 -0.00433 0.01435
Cl1 -0.00020 -0.00006 -0.00042
Cl2 -0.00033 -0.00143 -0.00029
Cl3 -0.00052 -0.00035 -0.00066
Cl4 -0.00022 -0.00056 0.00006
Cl5 -0.00082 -0.00085 0.00138
Cl6 -0.00078 0.00176 0.00002
Cl7 -0.00111 -0.00019 -0.00073
Cl8 0.00053 -0.00055 0.00058
Cl9 -0.00021 0.00028 -0.00024
Cl10 0.00128 -0.00122 0.00248
Cl11 -0.00039 -0.00196 0.00035
Cl12 0.00320 -0.00087 -0.00070
Cl13 0.00142 0.00061 0.00115
Cl14 -0.00496 0.00651 0.00109
Cl15 -0.02250 0.01264 -0.02289
Cl16 0.00074 0.00044 0.00340
Cl17 -0.00358 0.00164 -0.00186
Cl18 0.00023 0.00006 0.00081
Cl19 0.00063 -0.00108 -0.00044
Cl20 0.00080 -0.00089 0.00050
Cl21 0.00011 0.00040 0.00012
Cl22 -0.00108 0.00127 -0.00041
Cl23 -0.00101 0.00056 -0.00039
Cl24 0.00021 0.00075 -0.00066
Cl25 0.00108 -0.00202 0.00040
Cl26 0.00050 0.00101 0.00092
Cl27 0.00041 -0.00126 0.00167
K1 -0.00033 0.00019 -0.00037
K2 -0.00015 0.00001 0.00003
Ag1 0.00074 0.00074 -0.00073
Ag2 -0.00050 -0.00020 -0.00055
Sn1 0.00018 0.00241 0.00122
Sn2 0.00119 0.00001 -0.00143
Sn3 -0.00104 0.00098 -0.00035
Sn4 -0.00076 0.00102 -0.00049
Sn5 0.03393 -0.02614 0.01679
Sn6 0.00019 0.00058 -0.00136
Sn7 -0.00177 -0.00251 0.00257
Sn8 0.00027 0.00113 0.00240
Sn9 -0.00105 -0.00020 -0.00297
Au1 -0.00184 0.00245 -0.00418
Au2 -0.00047 0.00033 0.00012
Au3 -0.00033 -0.00090 0.00028
Tl1 -0.00220 0.00572 0.00510
Tl2 0.00052 -0.00024 -0.00134

Cl15 moved by 0.00047 0.00433 -0.01435
Cl1 0.00066 -0.00036 0.00045
Cl2 -0.00075 0.00171 0.00175
Cl3 0.00066 0.00170 -0.00237
Cl4 0.00093 0.00058 -0.00112
Cl5 -0.00056 0.00014 -0.00154
Cl6 -0.00038 0.00092 -0.00067
Cl7 -0.00082 -0.00009 -0.00106
Cl8 0.00029 -0.00054 0.00068
Cl9 0.00049 0.00039 0.00086
Cl10 -0.00082 0.00038 -0.00033
Cl11 -0.00027 -0.00053 0.00003
Cl12 0.00038 0.00250 -0.00214
Cl13 -0.00022 -0.00095 -0.00151
Cl14 0.00547 -0.00526 0.00122
Cl15 0.02682 -0.01397 0.02456
Cl16 -0.00031 -0.00074 -0.00391
Cl17 0.00361 -0.00372 0.00288
Cl18 0.00065 -0.00029 -0.00374
Cl19 0.00040 0.00046 0.00045
Cl20 0.00045 0.00110 0.00039
Cl21 -0.00152 -0.00152 -0.00128
Cl22 -0.00150 -0.00161 0.00249
Cl23 -0.00105 0.00067 -0.00068
Cl24 0.00017 0.00058 -0.00101
Cl25 -0.00048 -0.00020 -0.00001
Cl26 0.00071 0.00003 0.00035
Cl27 -0.00060 -0.00118 0.00010
K1 0.00017 0.00020 0.00062
K2 0.00030 0.00034 -0.00078
Ag1 0.00097 0.00091 0.00019
Ag2 -0.00048 -0.00051 0.00001
Sn1 -0.00111 -0.00222 -0.00038
Sn2 -0.00186 0.00049 0.00176
Sn3 -0.00170 -0.00159 -0.00189
Sn4 0.00009 -0.00065 -0.00071
Sn5 -0.03767 0.02469 -0.01761
Sn6 -0.00186 0.00016 0.00406
Sn7 0.00110 0.00283 -0.00199
Sn8 0.00049 0.00055 0.00143
Sn9 -0.00019 0.00096 0.00034
Au1 0.00464 -0.00168 0.00468
Au2 0.00045 -0.00003 -0.00044
Au3 0.00090 0.00110 -0.00066
Tl1 0.00338 -0.00571 -0.00444
Tl2 -0.00002 -0.00005 0.00097

Cl16 moved by 0.01500 -0.00002 -0.00002
Cl1 -0.00161 -0.00196 -0.00034
Cl2 -0.00082 -0.00247 -0.00004
Cl3 -0.00102 -0.00197 0.00016
Cl4 -0.00362 0.00121 -0.00054
Cl5 0.00047 -0.00312 0.00407
Cl6 -0.00100 -0.00001 -0.00032
Cl7 -0.00085 -0.00006 -0.00058
Cl8 0.00056 -0.00058 0.00057
Cl9 0.00047 0.00030 0.00045
Cl10 -0.00021 0.00008 -0.00018
Cl11 -0.00038 -0.00086 -0.00052
Cl12 0.00127 0.00088 -0.00038
Cl13 0.00062 -0.00021 -0.00015
Cl14 -0.00025 0.00052 0.00004
Cl15 0.00065 0.00052 0.00150
Cl16 -0.05396 0.04865 -0.02278
Cl17 0.00005 -0.00048 0.00029
Cl18 0.00137 -0.00080 0.00029
Cl19 0.00096 -0.00116 -0.00064
Cl20 0.00209 -0.00016 0.00044
Cl21 0.00337 0.00114 0.00067
Cl22 -0.00015 0.00168 0.00060
Cl23 0.00006 0.00043 -0.00088
Cl24 0.00195 0.00184 0.00008
Cl25 0.00120 -0.00186 0.00027
Cl26 0.00077 0.00016 0.00051
Cl27 0.00007 -0.00132 0.00104
K1 -0.00092 -0.00011 0.00001
K2 0.00000 0.00039 -0.00032
Ag1 0.00079 0.00098 -0.00047
Ag2 -0.00053 -0.00009 -0.00019
Sn1 0.00182 0.00344 -0.00123
Sn2 0.00033 0.00112 -0.00208
Sn3 -0.00180 0.00025 -0.00120
Sn4 0.00159 -0.00055 -0.00009
Sn5 0.00133 -0.00309 0.00085
Sn6 0.04856 -0.04637 0.01180
Sn7 -0.00422 -0.00256 -0.00188
Sn8 -0.00099 0.00079 0.00217
Sn9 -0.00076 0.00084 -0.00135
Au1 0.00071 0.00209 0.00598
Au2 0.00008 0.00008 -0.00020
Au3 0.00046 0.00001 -0.00004
Tl1 0.00044 0.00032 0.00028
Tl2 0.00105 0.00207 0.00430

Cl16 moved by -0.01500 0.00002 0.00002
Cl1 0.00208 0.00158 0.00037
Cl2 -0.00024 0.00273 0.00149
Cl3 0.00117 0.00330 -0.00316
Cl4 0.00428 -0.00114 -0.00051
Cl5 -0.00185 0.00240 -0.00421
Cl6 -0.00017 0.00268 -0.00033
Cl7 -0.00109 -0.00022 -0.00122
Cl8 0.00026 -0.00051 0.00069
Cl9 -0.00021 0.00037 0.00015
Cl10 0.00070 -0.00095 0.00238
Cl11 -0.00028 -0.00165 0.00089
Cl12 0.00237 0.00070 -0.00247
Cl13 0.00059 -0.00011 -0.00020
Cl14 0.00076 0.00077 0.00222
Cl15 0.00392 -0.00179 -0.00018
Cl16 0.05313 -0.04661 0.02133
Cl17 0.00001 -0.00157 0.00068
Cl18 -0.00049 0.00056 -0.00315
Cl19 0.00007 0.00053 0.00065
Cl20 -0.00081 0.00039 0.00045
Cl21 -0.00492 -0.00229 -0.00183
Cl22 -0.00246 -0.00202 0.00148
Cl23 -0.00214 0.00080 -0.00018
Cl24 -0.00152 -0.00048 -0.00170
Cl25 -0.00059 -0.00036 0.00012
Cl26 0.00045 0.00089 0.00076
Cl27 -0.00025 -0.00112 0.00074
K1 0.00076 0.00050 0.00022
K2 0.00016 -0.00004 -0.00042
Ag1 0.00092 0.00067 -0.00008
Ag2 -0.00046 -0.00064 -0.00037
Sn1 -0.00275 -0.00324 0.00208
Sn2 -0.00096 -0.00063 0.00239
Sn3 -0.00093 -0.00085 -0.00102
Sn4 -0.00229 0.00090 -0.00106
Sn5 -0.00537 0.00169 -0.00133
Sn6 -0.04888 0.04476 -0.00836
Sn7 0.00354 0.00289 0.00250
Sn8 0.00179 0.00090 0.00166
Sn9 -0.00049 -0.00010 -0.00128
Au1 0.00209 -0.00134 -0.00550
Au2 -0.00012 0.00023 -0.00008
Au3 0.00008 0.00014 -0.00031
Tl1 0.00075 -0.00038 0.00041
Tl2 -0.00061 -0.00237 -0.00470

Cl16 moved by -0.00268 0.01476 0.00002
Cl1 0.00176 0.00202 0.00047
Cl2 -0.00027 0.00365 0.00135
Cl3 0.00091 0.00577 -0.00352
Cl4 0.00137 0.00777 -0.00348
Cl5 -0.00217 0.00322 -0.00518
Cl6 0.00013 0.00428 0.00002
Cl7 -0.00108 -0.00012 -0.00129
Cl8 0.00018 -0.00057 0.00081
Cl9 -0.00021 0.00056 -0.00011
Cl10 0.00055 -0.00097 0.00130
Cl11 -0.00067 -0.00296 0.00213
Cl12 0.00236 0.00058 -0.00283
Cl13 0.00067 0.00004 -0.00018
Cl14 0.00086 0.00093 0.00267
Cl15 0.00380 -0.00217 0.00077
Cl16 0.05476 -0.07355 0.01991
Cl17 -0.00020 -0.00200 0.00089
Cl18 -0.00015 -0.00118 -0.00391
Cl19 0.00005 0.00088 0.00083
Cl20 -0.00097 0.00055 0.00062
Cl21 -0.00224 -0.00219 -0.00188
Cl22 -0.00292 -0.00302 0.00176
Cl23 -0.00163 0.00132 0.00011
Cl24 0.00179 0.00091 -0.00076
Cl25 -0.00074 0.00013 0.00003
Cl26 -0.00026 0.00174 0.00108
Cl27 -0.00020 -0.00085 0.00052
K1 0.00067 0.00087 0.00046
K2 0.00025 -0.00017 -0.00061
Ag1 0.00079 -0.00018 -0.00012
Ag2 -0.00095 -0.00185 -0.00082
Sn1 -0.00262 -0.00526 0.00248
Sn2 -0.00069 -0.00172 0.00313
Sn3 -0.00090 -0.00099 -0.00102
Sn4 -0.00193 0.00200 -0.00011
Sn5 -0.00498 0.00266 -0.00226
Sn6 -0.05067 0.05820 -0.00933
Sn7 0.00311 0.00363 0.00210
Sn8 0.00006 -0.00011 0.00273
Sn9 -0.00055 -0.00125 -0.00102
Au1 0.00217 -0.00202 -0.00638
Au2 -0.00013 0.00025 -0.00009
Au3 0.00012 0.00017 -0.00031
Tl1 0.00059 -0.00011 0.00049
Tl2 0.00021 0.00111 -0.00147

Cl16 moved by 0.00268 -0.01476 -0.00002
Cl1 -0.00128 -0.00240 -0.00044
Cl2 -0.00079 -0.00336 0.00009
Cl3 -0.00076 -0.00429 0.00050
Cl4 -0.00065 -0.00802 0.00254
Cl5 0.00079 -0.00394 0.00504
Cl6 -0.00129 -0.00159 -0.00067
Cl7 -0.00085 -0.00016 -0.00050
Cl8 0.00064 -0.00052 0.00045
Cl9 0.00047 0.00011 0.00071
Cl10 -0.00006 0.00011 0.00087
Cl11 0.00000 0.00042 -0.00174
Cl12 0.00128 0.00100 -0.00002
Cl13 0.00054 -0.00036 -0.00015
Cl14 -0.00035 0.00036 -0.00040
Cl15 0.00075 0.00090 0.00057
Cl16 -0.05793 0.07674 -0.02222
Cl17 0.00026 -0.00005 0.00009
Cl18 0.00102 0.00098 0.00103
Cl19 0.00098 -0.00151 -0.00081
Cl20 0.00226 -0.00033 0.00028
Cl21 0.00086 0.00108 0.00074
Cl22 0.00031 0.00268 0.00032
Cl23 -0.00046 -0.00008 -0.00117
Cl24 -0.00142 0.00040 -0.00090
Cl25 0.00134 -0.00235 0.00035
Cl26 0.00147 -0.00069 0.00019
Cl27 0.00002 -0.00159 0.00126
K1 -0.00083 -0.00049 -0.00022
K2 -0.00009 0.00052 -0.00012
Ag1 0.00091 0.00184 -0.00043
Ag2 -0.00002 0.00112 0.00028
Sn1 0.00167 0.00543 -0.00159
Sn2 0.00006 0.00220 -0.00282
Sn3 -0.00184 0.00038 -0.00120
Sn4 0.00125 -0.00163 -0.00102
Sn5 0.00098 -0.00407 0.00175
Sn6 0.05257 -0.06097 0.01347
Sn7 -0.00380 -0.00331 -0.00153
Sn8 0.00073 0.00181 0.00109
Sn9 -0.00070 0.00199 -0.00162
Au1 0.00063 0.00277 0.00687
Au2 0.00009 0.00006 -0.00020
Au3 0.00042 -0.00002 -0.00004
Tl1 0.00055 0.00012 0.00015
Tl2 0.00029 -0.00131 0.00119

Cl16 moved by -0.00047 -0.00433 0.01435
Cl1 -0.00039 -0.00159 -0.00015
Cl2 -0.00089 -0.00127 0.00089
Cl3 0.00014 -0.00049 -0.00211
Cl4 0.00059 -0.00501 0.00020
Cl5 -0.00033 -0.00133 0.00125
Cl6 -0.00007 0.00235 0.00019
Cl7 -0.00081 0.00001 -0.00063
Cl8 0.00042 -0.00061 0.00095
Cl9 0.00062 0.00022 0.00090
Cl10 -0.00002 -0.00078 0.00244
Cl11 -0.00058 -0.00203 0.00105
Cl12 0.00106 0.00067 0.00017
Cl13 0.00050 -0.00020 0.00018
Cl14 0.00013 0.00088 0.00174
Cl15 0.00141 0.00071 0.00441
Cl16 -0.03337 0.03489 -0.03551
Cl17 -0.00006 -0.00123 0.00091
Cl18 0.00550 -0.00386 0.00179
Cl19 0.00076 -0.00080 -0.00014
Cl20 0.00097 0.00021 0.00042
Cl21 -0.00023 -0.00019 -0.00072
Cl22 -0.00063 0.00100 0.00081
Cl23 -0.00065 0.00009 -0.00130
Cl24 0.00059 0.00091 -0.00168
Cl25 0.00046 -0.00150 -0.00007
Cl26 0.00002 0.00086 0.00080
Cl27 -0.00009 -0.00126 0.00084
K1 -0.00059 -0.00005 0.00034
K2 0.00006 0.00021 -0.00074
Ag1 0.00059 0.00106 0.00023
Ag2 -0.00022 0.00020 0.00040
Sn1 0.00030 0.00211 0.00038
Sn2 0.00004 0.00010 -0.00086
Sn3 -0.00166 0.00009 -0.00230
Sn4 0.00049 0.00089 -0.00212
Sn5 0.00125 -0.00378 -0.00290
Sn6 0.02400 -0.02844 0.01691
Sn7 -0.00223 -0.00125 -0.00030
Sn8 0.00070 0.00143 0.00257
Sn9 -0.00032 0.00030 -0.00193
Au1 -0.00050 0.00278 0.00361
Au2 0.00008 0.00034 -0.00039
Au3 0.00022 0.00024 -0.00051
Tl1 0.00161 -0.00073 0.00195
Tl2 0.00112 0.00384 0.00804

Cl16 moved by 0.00047 0.00433 -0.01435
Cl1 0.00087 0.00121 0.00018
Cl2 -0.00018 0.00161 0.00056
Cl3 0.00001 0.00185 -0.00090
Cl4 0.00012 0.00493 -0.00126
Cl5 -0.00107 0.00064 -0.00145
Cl6 -0.00109 0.00034 -0.00084
Cl7 -0.00113 -0.00030 -0.00117
Cl8 0.00040 -0.00048 0.00031
Cl9 -0.00036 0.00045 -0.00029
Cl10 0.00049 -0.00009 -0.00023
Cl11 -0.00008 -0.00050 -0.00067
Cl12 0.00258 0.00091 -0.00301
Cl13 0.00071 -0.00012 -0.00052
Cl14 0.00038 0.00041 0.00052
Cl15 0.00314 -0.00202 -0.00327
Cl16 0.03295 -0.03457 0.03466
Cl17 0.00012 -0.00083 0.00006
Cl18 -0.00447 0.00355 -0.00448
Cl19 0.00027 0.00018 0.00016
Cl20 0.00029 0.00002 0.00048
Cl21 -0.00117 -0.00092 -0.00042
Cl22 -0.00200 -0.00136 0.00128
Cl23 -0.00144 0.00116 0.00026
Cl24 -0.00023 0.00040 0.00001
Cl25 0.00014 -0.00071 0.00046
Cl26 0.00119 0.00019 0.00047
Cl27 -0.00009 -0.00118 0.00093
K1 0.00043 0.00044 -0.00009
K2 0.00009 0.00015 0.00001
Ag1 0.00112 0.00060 -0.00077
Ag2 -0.00077 -0.00093 -0.00096
Sn1 -0.00124 -0.00195 0.00047
Sn2 -0.00069 0.00039 0.00120
Sn3 -0.00108 -0.00070 0.00008
Sn4 -0.00118 -0.00053 0.00099
Sn5 -0.00534 0.00245 0.00246
Sn6 -0.02483 0.02833 -0.01424
Sn7 0.00158 0.00157 0.00088
Sn8 0.00008 0.00025 0.00125
Sn9 -0.00093 0.00044 -0.00069
Au1 0.00328 -0.00201 -0.00321
Au2 -0.00012 -0.00003 0.00010
Au3 0.00032 -0.00009 0.00016
Tl1 -0.00050 0.00074 -0.00132
Tl2 -0.00060 -0.00389 -0.00815

Cl17 moved by 0.01500 -0.00002 -0.00002
Cl1 0.00027 0.00054 -0.00025
Cl2 -0.00043 0.00001 0.00074
Cl3 0.00028 0.00116 -0.00182
Cl4 0.00067 0.00024 -0.00059
Cl5 -0.00087 0.00002 -0.00095
Cl6 -0.00062 0.00120 -0.00051
Cl7 0.00092 0.00047 -0.00592
Cl8 0.00064 -0.00037 0.00018
Cl9 0.00063 0.00052 0.00051
Cl10 0.00074 -0.00042 0.00119
Cl11 -0.00014 -0.00150 -0.00019
Cl12 0.00194 0.00088 -0.00137
Cl13 0.00083 -0.00012 -0.00010
Cl14 0.00197 0.00349 0.00308
Cl15 0.01128 0.00222 -0.00189
Cl16 0.00022 -0.00039 -0.00049
Cl17 -0.07988 -0.03396 0.00161
Cl18 0.00026 -0.00044 -0.00159
Cl19 0.00030 0.00087 0.00037
Cl20 0.00078 -0.00002 0.00054
Cl21 -0.00078 -0.00084 -0.00050
Cl22 0.01172 -0.00148 0.00584
Cl23 0.00005 0.00116 -0.00016
Cl24 -0.00017 0.00042 0.00010
Cl25 -0.00053 0.00029 0.00034
Cl26 0.00071 0.00046 0.00076
Cl27 -0.00001 -0.00125 0.00087
K1 -0.00009 0.00006 0.00042
K2 -0.00046 -0.00023 -0.00048
Ag1 0.00083 0.00075 -0.00022
Ag2 -0.00076 -0.00059 -0.00015
Sn1 0.00013 -0.00110 0.00022
Sn2 0.00083 0.00102 0.00452
Sn3 -0.00136 -0.00143 0.00066
Sn4 0.00116 -0.00144 0.00163
Sn5 0.03907 0.04106 -0.02032
Sn6 -0.00147 0.00056 0.00209
Sn7 0.00058 0.00210 -0.00155
Sn8 0.00013 -0.00042 -0.00022
Sn9 -0.00119 0.00063 -0.00186
Au1 0.00249 -0.00124 0.00309
Au2 0.00144 0.00124 0.00171
Au3 0.00787 -0.01441 0.01004
Tl1 -0.00030 0.00022 0.00068
Tl2 0.00037 0.00007 -0.00010

Cl17 moved by -0.01500 0.00002 0.00002
Cl1 0.00020 -0.00094 0.00027
Cl2 -0.00065 0.00029 0.00072
Cl3 -0.00013 0.00019 -0.00120
Cl4 0.00003 -0.00022 -0.00046
Cl5 -0.00053 -0.00074 0.00081
Cl6 -0.00055 0.00150 -0.00013
Cl7 -0.00281 -0.00073 0.00400
Cl8 0.00016 -0.00073 0.00109
Cl9 -0.00037 0.00018 0.00007
Cl10 -0.00026 -0.00043 0.00099
Cl11 -0.00049 -0.00105 0.00058
Cl12 0.00169 0.00070 -0.00145
Cl13 0.00039 -0.00020 -0.00025
Cl14 -0.00147 -0.00229 -0.00084
Cl15 -0.00716 -0.00358 0.00327
Cl16 0.00018 0.00007 -0.00016
Cl17 0.08083 0.03383 -0.00130
Cl18 0.00062 0.00022 -0.00131
Cl19 0.00073 -0.00154 -0.00037
Cl20 0.00050 0.00024 0.00036
Cl21 -0.00063 -0.00027 -0.00064
Cl22 -0.01382 0.00110 -0.00357
Cl23 -0.00212 0.00008 -0.00090
Cl24 0.00054 0.00090 -0.00175
Cl25 0.00112 -0.00249 0.00005
Cl26 0.00050 0.00059 0.00051
Cl27 -0.00016 -0.00119 0.00091
K1 -0.00007 0.00032 -0.00018
K2 0.00061 0.00059 -0.00025
Ag1 0.00088 0.00090 -0.00033
Ag2 -0.00023 -0.00013 -0.00040
Sn1 -0.00105 0.00130 0.00063
Sn2 -0.00141 -0.00052 -0.00417
Sn3 -0.00133 0.00079 -0.00285
Sn4 -0.00194 0.00178 -0.00282
Sn5 -0.04422 -0.04444 0.02074
Sn6 -0.00017 0.00016 0.00058
Sn7 -0.00124 -0.00176 0.00212
Sn8 0.00064 0.00208 0.00402
Sn9 -0.00007 0.00011 -0.00077
Au1 0.00028 0.00203 -0.00263
Au2 -0.00148 -0.00093 -0.00203
Au3 -0.00718 0.01491 -0.01068
Tl1 0.00151 -0.00033 0.00000
Tl2 0.00013 -0.00035 -0.00028

Cl17 moved by -0.00268 0.01476 0.00002
Cl1 0.00068 0.00128 -0.00009
Cl2 -0.00167 0.00367 0.00318
Cl3 0.00074 0.00207 -0.00295
Cl4 0.00124 0.00076 -0.00099
Cl5 -0.00034 0.00024 -0.00199
Cl6 -0.00006 0.00028 -0.00051
Cl7 -0.00037 -0.00057 -0.00210
Cl8 0.00352 0.00104 -0.00150
Cl9 0.00106 -0.00021 0.00175
Cl10 0.00000 -0.00057 0.00093
Cl11 -0.00302 0.00276 0.00000
Cl12 0.00164 0.00058 -0.00108
Cl13 0.00050 -0.00038 0.00023
Cl14 0.00504 0.00593 0.00567
Cl15 0.00247 -0.00553 0.00257
Cl16 0.00073 -0.00099 -0.00075
Cl17 -0.01782 -0.06630 0.03563
Cl18 0.00086 -0.00116 -0.00574
Cl19 -0.00003 0.00435 0.00258
Cl20 0.00016 0.00023 0.00066
Cl21 -0.00111 -0.00118 -0.00122
Cl22 -0.00478 -0.00204 0.00076
Cl23 0.00002 0.00119 -0.00015
Cl24 -0.00010 0.00047 -0.00036
Cl25 -0.00101 0.00041 0.00006
Cl26 0.00082 0.00034 0.00062
Cl27 -0.00029 -0.00115 0.00042
K1 -0.00004 0.00036 0.00088
K2 -0.00079 -0.00070 -0.00113
Ag1 0.00091 0.00074 0.00004
Ag2 -0.00085 -0.00070 0.00008
Sn1 0.00055 -0.00270 -0.00018
Sn2 -0.00019 0.00085 -0.00036
Sn3 -0.00390 0.00292 -0.00611
Sn4 0.00508 0.00205 -0.00126
Sn5 0.02364 0.03917 -0.02047
Sn6 -0.00203 0.00073 0.00440
Sn7 0.00142 0.00166 -0.00050
Sn8 0.00026 0.00019 0.00050
Sn9 -0.00006 0.00140 -0.00113
Au1 0.00293 0.00140 -0.00028
Au2 -0.00191 -0.00187 -0.00251
Au3 -0.01437 0.00887 -0.00900
Tl1 0.00028 0.00034 0.00034
Tl2 0.00021 -0.00024 0.00106

Cl17 moved by 0.00268 -0.01476 -0.00002
Cl1 -0.00022 -0.00169 0.00012
Cl2 0.00057 -0.00332 -0.00169
Cl3 -0.00060 -0.00072 -0.00006
Cl4 -0.00055 -0.00075 -0.00006
Cl5 -0.00104 -0.00095 0.00184
Cl6 -0.00111 0.00241 -0.00013
Cl7 -0.00157 0.00027 0.00032
Cl8 -0.00265 -0.00211 0.00272
Cl9 -0.00078 0.00087 -0.00113
Cl10 0.00048 -0.00030 0.00125
Cl11 0.00236 -0.00526 0.00039
Cl12 0.00199 0.00100 -0.00174
Cl13 0.00071 0.00006 -0.00057
Cl14 -0.00465 -0.00476 -0.00344
Cl15 0.00215 0.00431 -0.00132
Cl16 -0.00033 0.00068 0.00009
Cl17 0.02024 0.06466 -0.03448
Cl18 0.00001 0.00095 0.00287
Cl19 0.00105 -0.00490 -0.00253
Cl20 0.00112 0.00000 0.00023
Cl21 -0.00030 0.00007 0.00007
Cl22 0.00212 0.00174 0.00129
Cl23 -0.00210 0.00004 -0.00092
Cl24 0.00048 0.00086 -0.00130
Cl25 0.00161 -0.00263 0.00033
Cl26 0.00039 0.00072 0.00065
Cl27 0.00011 -0.00129 0.00136
K1 -0.00012 0.00003 -0.00064
K2 0.00094 0.00106 0.00039
Ag1 0.00080 0.00091 -0.00058
Ag2 -0.00013 -0.00002 -0.00064
Sn1 -0.00147 0.00290 0.00101
Sn2 -0.00044 -0.00038 0.00065
Sn3 0.00120 -0.00333 0.00387
Sn4 -0.00579 -0.00167 0.00005
Sn5 -0.02928 -0.04188 0.02085
Sn6 0.00039 -0.00001 -0.00174
Sn7 -0.00208 -0.00139 0.00113
Sn8 0.00051 0.00150 0.00334
Sn9 -0.00118 -0.00066 -0.00150
Au1 -0.00018 -0.00067 0.00083
Au2 0.00188 0.00215 0.00224
Au3 0.01425 -0.00806 0.00767
Tl1 0.00094 -0.00040 0.00037
Tl2 0.00029 -0.00004 -0.00143

Cl17 moved by -0.00047 -0.00433 0.01435
Cl1 -0.00073 -0.00165 -0.00018
Cl2 0.00006 -0.00154 -0.00069
Cl3 -0.00088 -0.00118 0.00071
Cl4 -0.00038 -0.00068 0.00017
Cl5 -0.00231 -0.00124 0.00396
Cl6 -0.00156 0.00317 0.00004
Cl7 -0.00452 -0.00141 0.00381
Cl8 -0.00171 -0.00155 0.00192
Cl9 -0.00088 0.00075 -0.00131
Cl10 0.00066 -0.00038 0.00148
Cl11 0.00279 -0.00618 0.00075
Cl12 0.00236 0.00102 -0.00212
Cl13 0.00122 0.00029 -0.00089
Cl14 0.00184 0.00266 -0.00458
Cl15 -0.00030 0.00192 -0.00176
Cl16 -0.00014 0.00046 0.00034
Cl17 0.01469 0.05547 -0.04744
Cl18 0.00007 0.00049 0.00271
Cl19 0.00089 -0.00390 -0.00215
Cl20 0.00118 -0.00002 0.00023
Cl21 -0.00019 0.00004 0.00035
Cl22 0.00248 0.00094 0.00058
Cl23 -0.00031 0.00102 0.00002
Cl24 -0.00011 0.00061 0.00025
Cl25 0.00124 -0.00114 0.00099
Cl26 0.00047 0.00112 0.00104
Cl27 0.00038 -0.00125 0.00189
K1 -0.00019 0.00045 -0.00087
K2 0.00038 0.00068 0.00074
Ag1 0.00102 0.00050 -0.00124
Ag2 -0.00019 -0.00036 -0.00084
Sn1 -0.00078 0.00198 0.00018
Sn2 0.00094 0.00056 0.00001
Sn3 0.00195 -0.00207 0.00383
Sn4 -0.00617 -0.00222 -0.00006
Sn5 -0.02849 -0.03663 0.02737
Sn6 0.00020 0.00056 -0.00298
Sn7 -0.00219 -0.00116 0.00104
Sn8 0.00044 0.00119 0.00271
Sn9 -0.00180 -0.00098 -0.00255
Au1 -0.00004 -0.00168 0.00140
Au2 0.00307 0.00293 0.00394
Au3 0.01393 -0.01114 0.00891
Tl1 0.00114 -0.00034 0.00048
Tl2 0.00045 -0.00006 -0.00220

Cl17 moved by 0.00047 0.00433 -0.01435
Cl1 0.00119 0.00124 0.00020
Cl2 -0.00112 0.00179 0.00211
Cl3 0.00101 0.00252 -0.00371
Cl4 0.00108 0.00070 -0.00123
Cl5 0.00096 0.00054 -0.00418
Cl6 0.00041 -0.00051 -0.00068
Cl7 0.00273 0.00117 -0.00576
Cl8 0.00254 0.00046 -0.00068
Cl9 0.00114 -0.00008 0.00192
Cl10 -0.00019 -0.00048 0.00071
Cl11 -0.00348 0.00374 -0.00037
Cl12 0.00126 0.00056 -0.00070
Cl13 -0.00002 -0.00061 0.00056
Cl14 -0.00129 -0.00133 0.00684
Cl15 0.00489 -0.00316 0.00301
Cl16 0.00054 -0.00078 -0.00100
Cl17 -0.01269 -0.05744 0.04932
Cl18 0.00081 -0.00071 -0.00557
Cl19 0.00013 0.00332 0.00218
Cl20 0.00010 0.00025 0.00065
Cl21 -0.00122 -0.00114 -0.00150
Cl22 -0.00514 -0.00125 0.00144
Cl23 -0.00177 0.00021 -0.00109
Cl24 0.00050 0.00071 -0.00194
Cl25 -0.00064 -0.00108 -0.00060
Cl26 0.00074 -0.00007 0.00024
Cl27 -0.00056 -0.00118 -0.00012
K1 0.00003 -0.00007 0.00111
K2 -0.00022 -0.00032 -0.00148
Ag1 0.00068 0.00116 0.00070
Ag2 -0.00079 -0.00036 0.00029
Sn1 -0.00015 -0.00176 0.00067
Sn2 -0.00158 -0.00012 0.00022
Sn3 -0.00469 0.00158 -0.00605
Sn4 0.00543 0.00264 -0.00114
Sn5 0.02316 0.03388 -0.02753
Sn6 -0.00184 0.00015 0.00564
Sn7 0.00155 0.00141 -0.00039
Sn8 0.00034 0.00054 0.00118
Sn9 0.00055 0.00173 -0.00008
Au1 0.00280 0.00237 -0.00083
Au2 -0.00317 -0.00269 -0.00428
Au3 -0.01417 0.01239 -0.01015
Tl1 0.00008 0.00028 0.00023
Tl2 0.00005 -0.00022 0.00184

Cl18 moved by 0.01500 -0.00002 -0.00002
Cl1 -0.00023 -0.00040 0.00019
Cl2 -0.00073 -0.00017 0.00073
Cl3 -0.00059 -0.00040 -0.00007
Cl4 0.00239 0.00435 0.00479
Cl5 0.00144 -0.00638 -0.00129
Cl6 -0.00079 0.00031 -0.00041
Cl7 -0.00107 -0.00096 -0.00034
Cl8 0.00066 -0.00019 0.00165
Cl9 0.00023 0.00040 0.00019
Cl10 0.00463 -0.00026 -0.00016
Cl11 -0.00040 -0.00119 -0.00009
Cl12 0.00238 0.00076 -0.00176
Cl13 0.00077 -0.00020 -0.00029
Cl14 -0.00003 0.00066 0.00040
Cl15 0.00191 -0.00017 0.00056
Cl16 0.00113 -0.00057 0.00475
Cl17 -0.00015 -0.00064 0.00022
Cl18 -0.02948 -0.00168 -0.00722
Cl19 0.00045 -0.00030 0.00005
Cl20 0.00106 -0.00008 0.00055
Cl21 -0.00049 -0.00057 -0.00090
Cl22 -0.00119 -0.00009 0.00100
Cl23 -0.00035 0.00091 -0.00044
Cl24 0.00191 0.00558 -0.00450
Cl25 0.00031 -0.00091 -0.00028
Cl26 0.00132 -0.00006 0.00027
Cl27 0.00028 -0.00121 0.00086
K1 0.00532 0.00028 -0.00025
K2 -0.00014 0.00022 -0.00036
Ag1 0.00056 0.00075 -0.00057
Ag2 -0.00119 -0.00082 -0.00084
Sn1 0.00079 0.00073 -0.00008
Sn2 0.00037 0.00315 -0.00197
Sn3 -0.00085 -0.00006 -0.00169
Sn4 0.00018 -0.00030 0.00094
Sn5 -0.00155 -0.00124 -0.00022
Sn6 0.00857 -0.00071 0.00425
Sn7 -0.00097 0.00020 0.00059
Sn8 -0.00038 0.00064 0.00313
Sn9 -0.00128 0.00071 -0.00117
Au1 0.00089 0.00079 0.00107
Au2 0.00087 0.00093 -0.00059
Au3 0.00043 0.00020 -0.00133
Tl1 0.00027 0.00015 0.00010
Tl2 0.00275 -0.00215 0.00053

Cl18 moved by -0.01500 0.00002 0.00002
Cl1 0.00070 0.00000 -0.00017
Cl2 -0.00034 0.00048 0.00073
Cl3 0.00074 0.00176 -0.00297
Cl4 -0.00173 -0.00441 -0.00590
Cl5 -0.00280 0.00555 0.00111
Cl6 -0.00037 0.00238 -0.00023
Cl7 -0.00086 0.00066 -0.00144
Cl8 0.00016 -0.00089 -0.00037
Cl9 0.00004 0.00028 0.00043
Cl10 -0.00433 -0.00060 0.00238
Cl11 -0.00027 -0.00132 0.00048
Cl12 0.00124 0.00082 -0.00105
Cl13 0.00044 -0.00012 -0.00005
Cl14 0.00055 0.00063 0.00191
Cl15 0.00266 -0.00111 0.00075
Cl16 -0.00074 0.00028 -0.00547
Cl17 0.00021 -0.00145 0.00077
Cl18 0.02998 0.00130 0.00414
Cl19 0.00058 -0.00031 -0.00002
Cl20 0.00020 0.00031 0.00035
Cl21 -0.00093 -0.00055 -0.00027
Cl22 -0.00143 -0.00025 0.00109
Cl23 -0.00172 0.00033 -0.00062
Cl24 -0.00154 -0.00419 0.00280
Cl25 0.00029 -0.00130 0.00066
Cl26 -0.00011 0.00112 0.00101
Cl27 -0.00045 -0.00123 0.00091
K1 -0.00499 0.00014 0.00048
K2 0.00029 0.00013 -0.00038
Ag1 0.00114 0.00091 0.00002
Ag2 0.00020 0.00010 0.00030
Sn1 -0.00172 -0.00057 0.00096
Sn2 -0.00099 -0.00262 0.00226
Sn3 -0.00188 -0.00055 -0.00057
Sn4 -0.00088 0.00066 -0.00210
Sn5 -0.00251 -0.00010 -0.00025
Sn6 -0.01010 0.00155 -0.00123
Sn7 0.00033 0.00014 0.00003
Sn8 0.00114 0.00104 0.00072
Sn9 0.00003 0.00003 -0.00147
Au1 0.00189 -0.00004 -0.00068
Au2 -0.00090 -0.00064 0.00030
Au3 0.00011 -0.00005 0.00096
Tl1 0.00094 -0.00023 0.00060
Tl2 -0.00227 0.00196 -0.00090

Cl18 moved by -0.00268 0.01476 0.00002
Cl1 0.00036 0.00027 -0.00004
Cl2 -0.00066 0.00100 0.00102
Cl3 0.00093 0.00305 -0.00446
Cl4 0.00343 0.00319 0.00334
Cl5 -0.00535 0.00758 0.00164
Cl6 -0.00116 0.00414 0.00026
Cl7 -0.00141 -0.00049 -0.00114
Cl8 0.00075 -0.00018 0.00161
Cl9 0.00030 0.00055 0.00024
Cl10 -0.00089 -0.00112 0.00187
Cl11 -0.00059 -0.00174 0.00085
Cl12 0.00162 0.00062 -0.00120
Cl13 0.00048 0.00008 0.00002
Cl14 0.00074 0.00140 0.00213
Cl15 0.00300 -0.00140 0.00067
Cl16 -0.00065 -0.00129 -0.00544
Cl17 -0.00027 -0.00223 0.00082
Cl18 0.00423 -0.03954 -0.01692
Cl19 0.00025 0.00044 0.00050
Cl20 0.00049 0.00010 0.00059
Cl21 -0.00096 -0.00098 -0.00102
Cl22 -0.00152 -0.00073 0.00112
Cl23 -0.00057 0.00103 -0.00060
Cl24 0.00466 0.00696 -0.00666
Cl25 -0.00017 -0.00012 0.00011
Cl26 -0.00092 0.00220 0.00152
Cl27 -0.00026 -0.00092 0.00060
K1 -0.00126 0.00095 0.00034
K2 -0.00003 -0.00006 -0.00073
Ag1 0.00128 -0.00068 -0.00048
Ag2 -0.00091 -0.00102 -0.00069
Sn1 -0.00138 -0.00223 0.00184
Sn2 0.00034 -0.00040 0.00144
Sn3 -0.00106 -0.00065 -0.00208
Sn4 0.00096 0.00198 -0.00287
Sn5 -0.00259 0.00089 -0.00029
Sn6 -0.00286 0.01521 0.02383
Sn7 0.00105 0.00143 0.00078
Sn8 -0.00017 0.00005 0.00419
Sn9 -0.00067 -0.00184 -0.00170
Au1 0.00205 -0.00101 -0.00237
Au2 0.00132 0.00201 -0.00139
Au3 -0.00004 0.00028 -0.00140
Tl1 0.00078 -0.00003 0.00086
Tl2 -0.00264 0.00327 -0.00070

Cl18 moved by 0.00268 -0.01476 -0.00002
Cl1 0.00011 -0.00067 0.00007
Cl2 -0.00042 -0.00070 0.00044
Cl3 -0.00077 -0.00165 0.00138
Cl4 -0.00280 -0.00320 -0.00447
Cl5 0.00418 -0.00856 -0.00188
Cl6 0.00003 -0.00148 -0.00090
Cl7 -0.00052 0.00022 -0.00065
Cl8 0.00007 -0.00091 -0.00033
Cl9 -0.00002 0.00012 0.00037
Cl10 0.00138 0.00025 0.00032
Cl11 -0.00009 -0.00079 -0.00045
Cl12 0.00201 0.00096 -0.00162
Cl13 0.00073 -0.00040 -0.00036
Cl14 -0.00022 -0.00011 0.00019
Cl15 0.00156 0.00012 0.00063
Cl16 0.00103 0.00095 0.00476
Cl17 0.00032 0.00015 0.00018
Cl18 -0.00331 0.03919 0.01454
Cl19 0.00078 -0.00105 -0.00048
Cl20 0.00078 0.00013 0.00030
Cl21 -0.00045 -0.00014 -0.00014
Cl22 -0.00109 0.00039 0.00096
Cl23 -0.00150 0.00022 -0.00047
Cl24 -0.00417 -0.00554 0.00487
Cl25 0.00076 -0.00209 0.00026
Cl26 0.00210 -0.00111 -0.00022
Cl27 0.00009 -0.00151 0.00118
K1 0.00109 -0.00055 -0.00010
K2 0.00018 0.00042 -0.00001
Ag1 0.00041 0.00234 -0.00006
Ag2 -0.00007 0.00030 0.00015
Sn1 0.00044 0.00238 -0.00094
Sn2 -0.00096 0.00075 -0.00109
Sn3 -0.00167 0.00005 -0.00017
Sn4 -0.00160 -0.00160 0.00169
Sn5 -0.00147 -0.00224 -0.00019
Sn6 0.00114 -0.01434 -0.02144
Sn7 -0.00169 -0.00110 -0.00017
Sn8 0.00094 0.00163 -0.00033
Sn9 -0.00058 0.00255 -0.00094
Au1 0.00073 0.00177 0.00277
Au2 -0.00140 -0.00174 0.00114
Au3 0.00058 -0.00013 0.00104
Tl1 0.00043 -0.00004 -0.00015
Tl2 0.00292 -0.00324 0.00030

Cl18 moved by -0.00047 -0.00433 0.01435
Cl1 0.00158 0.00026 0.00042
Cl2 -0.00125 0.00266 0.00240
Cl3 0.00049 0.00184 -0.00299
Cl4 0.00209 0.00190 -0.00281
Cl5 0.00019 -0.00125 -0.00218
Cl6 0.00085 -0.00168 -0.00106
Cl7 -0.00031 -0.00058 -0.00046
Cl8 0.00088 0.00008 0.00269
Cl9 0.00092 0.00031 0.00168
Cl10 -0.00092 -0.00034 0.00105
Cl11 -0.00075 -0.00032 0.00032
Cl12 -0.00014 0.00111 0.00010
Cl13 0.00049 -0.00037 0.00021
Cl14 0.00115 0.00059 0.00628
Cl15 0.00343 -0.00229 0.00243
Cl16 0.00195 -0.00187 0.00320
Cl17 0.00000 -0.00493 0.00328
Cl18 -0.00345 -0.00390 -0.08543
Cl19 -0.00043 0.00221 0.00195
Cl20 -0.00036 0.00049 0.00057
Cl21 -0.00114 -0.00116 -0.00176
Cl22 -0.00182 -0.00130 0.00165
Cl23 -0.00108 0.00063 -0.00061
Cl24 -0.00320 -0.00521 0.00167
Cl25 -0.00046 -0.00077 -0.00033
Cl26 0.00084 -0.00011 0.00046
Cl27 -0.00070 -0.00122 -0.00017
K1 -0.00295 -0.00011 0.00162
K2 -0.00021 -0.00032 -0.00118
Ag1 0.00048 0.00135 0.00079
Ag2 -0.00076 -0.00054 0.00010
Sn1 -0.00144 -0.00398 0.00218
Sn2 -0.00233 0.00371 0.00115
Sn3 -0.00105 -0.00209 -0.00457
Sn4 0.00259 -0.00034 -0.00170
Sn5 -0.00300 0.00315 -0.00377
Sn6 0.00206 0.01876 0.07071
Sn7 0.00409 0.00280 0.00106
Sn8 0.00050 0.00079 0.00136
Sn9 0.00045 0.00184 -0.00079
Au1 0.00279 -0.00319 -0.00698
Au2 -0.00218 -0.00246 0.00075
Au3 -0.00139 0.00069 0.00372
Tl1 0.00024 0.00028 -0.00023
Tl2 0.00328 -0.00510 0.00325

Cl18 moved by 0.00047 0.00433 -0.01435
Cl1 -0.00112 -0.00066 -0.00039
Cl2 0.00017 -0.00238 -0.00094
Cl3 -0.00036 -0.00053 0.00003
Cl4 -0.00140 -0.00188 0.00180
Cl5 -0.00159 0.00060 0.00203
Cl6 -0.00198 0.00429 0.00040
Cl7 -0.00160 0.00030 -0.00133
Cl8 -0.00005 -0.00116 -0.00146
Cl9 -0.00064 0.00035 -0.00106
Cl10 0.00143 -0.00052 0.00110
Cl11 0.00008 -0.00218 0.00007
Cl12 0.00372 0.00048 -0.00291
Cl13 0.00072 0.00005 -0.00055
Cl14 -0.00065 0.00068 -0.00402
Cl15 0.00112 0.00101 -0.00112
Cl16 -0.00168 0.00162 -0.00405
Cl17 0.00007 0.00288 -0.00231
Cl18 0.00496 0.00518 0.08643
Cl19 0.00146 -0.00282 -0.00193
Cl20 0.00164 -0.00027 0.00033
Cl21 -0.00027 0.00005 0.00062
Cl22 -0.00079 0.00097 0.00044
Cl23 -0.00100 0.00061 -0.00045
Cl24 0.00367 0.00668 -0.00333
Cl25 0.00107 -0.00146 0.00072
Cl26 0.00039 0.00113 0.00080
Cl27 0.00050 -0.00121 0.00194
K1 0.00279 0.00048 -0.00135
K2 0.00037 0.00068 0.00045
Ag1 0.00123 0.00032 -0.00133
Ag2 -0.00023 -0.00018 -0.00066
Sn1 0.00053 0.00418 -0.00135
Sn2 0.00166 -0.00323 -0.00077
Sn3 -0.00170 0.00148 0.00237
Sn4 -0.00326 0.00067 0.00063
Sn5 -0.00105 -0.00451 0.00331
Sn6 -0.00410 -0.01975 -0.07218
Sn7 -0.00478 -0.00250 -0.00048
Sn8 0.00028 0.00091 0.00243
Sn9 -0.00168 -0.00106 -0.00182
Au1 -0.00008 0.00401 0.00749
Au2 0.00206 0.00266 -0.00101
Au3 0.00194 -0.00054 -0.00391
Tl1 0.00098 -0.00036 0.00092
Tl2 -0.00286 0.00493 -0.00359

Cl19 moved by 0.01500 -0.00002 -0.00002
Cl1 0.00082 -0.00019 0.00040
Cl2 0.00018 0.00259 -0.00078
Cl3 0.00069 0.00194 -0.00255
Cl4 0.00076 0.00038 -0.00062
Cl5 -0.00072 -0.00035 -0.00029
Cl6 -0.00063 0.00106 -0.00001
Cl7 -0.00118 -0.00038 -0.00098
Cl8 0.00308 -0.00484 -0.00492
Cl9 0.00542 -0.00809 0.00272
Cl10 0.00054 -0.00009 0.00131
Cl11 0.00166 0.00155 0.00197
Cl12 0.00224 0.00099 -0.00161
Cl13 0.00113 0.00007 -0.00068
Cl14 0.00212 -0.00041 0.00189
Cl15 0.00252 -0.00084 0.00071
Cl16 0.00064 -0.00055 -0.00017
Cl17 -0.00018 -0.00160 0.00070
Cl18 0.00037 -0.00039 -0.00252
Cl19 -0.02906 0.03537 0.01208
Cl20 0.00155 0.00089 0.00203
Cl21 -0.00099 -0.00079 -0.00091
Cl22 -0.00148 -0.00045 0.00122
Cl23 -0.00094 0.00061 -0.00047
Cl24 -0.00005 0.00065 -0.00051
Cl25 -0.00017 -0.00082 0.00037
Cl26 0.00080 0.00043 0.00056
Cl27 -0.00017 -0.00117 0.00072
K1 -0.00019 0.00065 0.00065
K2 -0.00157 -0.00008 -0.00029
Ag1 0.00106 0.00067 -0.00026
Ag2 -0.00088 -0.00033 -0.00047
Sn1 -0.00130 -0.00098 0.00217
Sn2 -0.00032 0.00065 0.00051
Sn3 0.01454 -0.02812 -0.01215
Sn4 -0.00041 -0.00203 -0.00027
Sn5 -0.00204 0.00010 -0.00016
Sn6 -0.00127 0.00027 0.00188
Sn7 0.00137 0.00040 0.00070
Sn8 0.00119 0.00114 0.00043
Sn9 -0.00098 0.00031 -0.00101
Au1 0.00142 -0.00007 -0.00078
Au2 0.00005 0.00031 -0.00004
Au3 0.00022 0.00170 -0.00053
Tl1 -0.00018 -0.00001 0.00015
Tl2 0.00034 -0.00018 -0.00018

Cl19 moved by -0.01500 0.00002 0.00002
Cl1 -0.00036 -0.00021 -0.00038
Cl2 -0.00124 -0.00235 0.00224
Cl3 -0.00056 -0.00062 -0.00044
Cl4 -0.00007 -0.00037 -0.00042
Cl5 -0.00066 -0.00037 0.00015
Cl6 -0.00053 0.00162 -0.00062
Cl7 -0.00076 0.00010 -0.00081
Cl8 -0.00224 0.00370 0.00607
Cl9 -0.00504 0.00858 -0.00205
Cl10 -0.00005 -0.00079 0.00088
Cl11 -0.00238 -0.00414 -0.00165
Cl12 0.00139 0.00059 -0.00122
Cl13 0.00009 -0.00038 0.00032
Cl14 -0.00169 0.00174 0.00034
Cl15 0.00202 -0.00043 0.00058
Cl16 -0.00025 0.00024 -0.00048
Cl17 0.00025 -0.00041 0.00026
Cl18 0.00050 0.00017 -0.00035
Cl19 0.03040 -0.03564 -0.01195
Cl20 -0.00023 -0.00065 -0.00111
Cl21 -0.00042 -0.00032 -0.00024
Cl22 -0.00113 0.00012 0.00085
Cl23 -0.00114 0.00063 -0.00060
Cl24 0.00042 0.00068 -0.00115
Cl25 0.00078 -0.00140 0.00002
Cl26 0.00041 0.00064 0.00072
Cl27 -0.00001 -0.00127 0.00107
K1 0.00002 -0.00026 -0.00042
K2 0.00173 0.00043 -0.00044
Ag1 0.00065 0.00098 -0.00029
Ag2 -0.00010 -0.00039 -0.00008
Sn1 0.00039 0.00122 -0.00135
Sn2 -0.00030 -0.00018 -0.00021
Sn3 -0.01760 0.02740 0.00987
Sn4 -0.00029 0.00243 -0.00090
Sn5 -0.00201 -0.00149 -0.00029
Sn6 -0.00035 0.00044 0.00078
Sn7 -0.00208 -0.00008 -0.00008
Sn8 -0.00042 0.00054 0.00340
Sn9 -0.00028 0.00043 -0.00163
Au1 0.00136 0.00086 0.00126
Au2 -0.00008 0.00000 -0.00025
Au3 0.00029 -0.00162 0.00020
Tl1 0.00139 -0.00006 0.00056
Tl2 0.00016 -0.00010 -0.00019

Cl19 moved by -0.00268 0.01476 0.00002
Cl1 -0.00038 -0.00055 -0.00046
Cl2 0.00153 0.00136 -0.00178
Cl3 -0.00053 -0.00076 -0.00041
Cl4 -0.00054 -0.00086 0.00006
Cl5 -0.00084 -0.00028 0.00074
Cl6 -0.00125 0.00325 -0.00186
Cl7 -0.00115 0.00105 -0.00013
Cl8 -0.00157 -0.00095 0.00364
Cl9 -0.00594 0.00577 -0.00283
Cl10 0.00080 -0.00111 0.00218
Cl11 0.00067 -0.00224 0.00098
Cl12 0.00229 0.00037 -0.00195
Cl13 0.00184 0.00034 -0.00175
Cl14 -0.00213 0.00196 0.00002
Cl15 0.00159 0.00042 0.00012
Cl16 -0.00071 0.00096 -0.00057
Cl17 0.00126 0.00394 -0.00177
Cl18 0.00046 0.00069 0.00157
Cl19 0.03926 -0.12659 -0.03892
Cl20 0.00162 0.00010 0.00143
Cl21 0.00049 0.00087 0.00130
Cl22 -0.00096 0.00090 0.00065
Cl23 -0.00115 0.00049 -0.00073
Cl24 0.00040 0.00061 -0.00114
Cl25 0.00079 -0.00176 0.00015
Cl26 0.00067 0.00188 0.00088
Cl27 0.00104 -0.00125 0.00191
K1 -0.00002 -0.00006 -0.00091
K2 0.00041 0.00119 0.00014
Ag1 0.00032 0.00090 -0.00016
Ag2 -0.00057 0.00021 -0.00060
Sn1 0.00086 0.00412 -0.00102
Sn2 0.00090 -0.00283 -0.00127
Sn3 -0.02915 0.11932 0.04076
Sn4 -0.00345 0.00324 -0.00205
Sn5 -0.00197 -0.00446 -0.00007
Sn6 -0.00004 -0.00011 -0.00050
Sn7 -0.00210 -0.00403 -0.00283
Sn8 0.00009 0.00056 0.00394
Sn9 -0.00244 -0.00005 -0.00011
Au1 0.00149 0.00158 0.00155
Au2 0.00078 0.00019 -0.00059
Au3 -0.00383 -0.00806 0.00224
Tl1 0.00062 -0.00054 0.00088
Tl2 0.00053 0.00021 -0.00072

Cl19 moved by 0.00268 -0.01476 -0.00002
Cl1 0.00085 0.00015 0.00049
Cl2 -0.00264 -0.00115 0.00325
Cl3 0.00068 0.00212 -0.00262
Cl4 0.00122 0.00086 -0.00110
Cl5 -0.00054 -0.00044 -0.00088
Cl6 0.00009 -0.00057 0.00119
Cl7 -0.00078 -0.00134 -0.00167
Cl8 0.00242 -0.00012 -0.00243
Cl9 0.00643 -0.00526 0.00350
Cl10 -0.00031 0.00026 0.00001
Cl11 -0.00133 -0.00025 -0.00059
Cl12 0.00134 0.00122 -0.00088
Cl13 -0.00063 -0.00066 0.00141
Cl14 0.00258 -0.00066 0.00222
Cl15 0.00295 -0.00167 0.00116
Cl16 0.00110 -0.00127 -0.00008
Cl17 -0.00120 -0.00597 0.00274
Cl18 0.00041 -0.00090 -0.00444
Cl19 -0.04087 0.13401 0.04244
Cl20 -0.00033 0.00010 -0.00055
Cl21 -0.00187 -0.00196 -0.00242
Cl22 -0.00164 -0.00123 0.00144
Cl23 -0.00093 0.00075 -0.00033
Cl24 -0.00002 0.00072 -0.00052
Cl25 -0.00018 -0.00045 0.00023
Cl26 0.00054 -0.00084 0.00039
Cl27 -0.00122 -0.00118 -0.00013
K1 -0.00014 0.00044 0.00114
K2 -0.00024 -0.00083 -0.00088
Ag1 0.00139 0.00075 -0.00038
Ag2 -0.00042 -0.00093 0.00006
Sn1 -0.00186 -0.00394 0.00197
Sn2 -0.00153 0.00332 0.00159
Sn3 0.02887 -0.12770 -0.04651
Sn4 0.00278 -0.00292 0.00088
Sn5 -0.00204 0.00306 -0.00039
Sn6 -0.00159 0.00083 0.00316
Sn7 0.00135 0.00431 0.00336
Sn8 0.00069 0.00110 -0.00011
Sn9 0.00119 0.00079 -0.00252
Au1 0.00129 -0.00080 -0.00108
Au2 -0.00084 0.00010 0.00027
Au3 0.00445 0.00819 -0.00258
Tl1 0.00058 0.00045 -0.00018
Tl2 -0.00003 -0.00050 0.00034

Cl19 moved by -0.00047 -0.00433 0.01435
Cl1 -0.00026 -0.00021 -0.00056
Cl2 -0.00261 -0.00316 0.00257
Cl3 -0.00066 -0.00089 -0.00005
Cl4 0.00009 -0.00026 -0.00031
Cl5 -0.00071 -0.00067 0.00056
Cl6 -0.00006 -0.00034 0.00213
Cl7 -0.00090 0.00000 -0.00081
Cl8 -0.00361 0.00475 0.00520
Cl9 0.00280 -0.00328 -0.00111
Cl10 0.00032 -0.00038 0.00145
Cl11 0.00095 0.00020 0.00109
Cl12 0.00211 0.00093 -0.00192
Cl13 0.00024 -0.00034 0.00033
Cl14 0.00075 0.00024 0.00086
Cl15 0.00227 -0.00067 0.00041
Cl16 -0.00019 0.00024 -0.00023
Cl17 0.00005 0.00014 -0.00026
Cl18 0.00047 0.00016 -0.00014
Cl19 0.00277 -0.00278 -0.02145
Cl20 0.00135 0.00058 0.00103
Cl21 -0.00049 -0.00031 -0.00008
Cl22 -0.00132 -0.00017 0.00084
Cl23 -0.00100 0.00065 -0.00038
Cl24 0.00012 0.00057 -0.00020
Cl25 0.00040 -0.00147 0.00064
Cl26 0.00049 0.00050 0.00080
Cl27 0.00010 -0.00129 0.00132
K1 -0.00006 -0.00017 -0.00057
K2 0.00059 0.00017 0.00031
Ag1 0.00098 0.00088 -0.00105
Ag2 -0.00048 -0.00036 -0.00049
Sn1 0.00118 0.00037 -0.00022
Sn2 -0.00058 0.00117 -0.00030
Sn3 -0.00272 0.00295 0.00891
Sn4 -0.00080 -0.00042 -0.00055
Sn5 -0.00227 -0.00088 0.00062
Sn6 -0.00062 0.00051 0.00066
Sn7 -0.00014 0.00002 0.00087
Sn8 0.00013 0.00153 0.00131
Sn9 -0.00058 0.00059 -0.00202
Au1 0.00067 0.00156 0.00155
Au2 -0.00008 -0.00010 -0.00010
Au3 0.00015 -0.00070 -0.00005
Tl1 0.00096 0.00027 0.00054
Tl2 0.00023 -0.00010 -0.00116

Cl19 moved by 0.00047 0.00433 -0.01435
Cl1 0.00071 -0.00020 0.00057
Cl2 0.00148 0.00336 -0.00109
Cl3 0.00078 0.00220 -0.00292
Cl4 0.00060 0.00027 -0.00074
Cl5 -0.00067 -0.00004 -0.00069
Cl6 -0.00112 0.00310 -0.00289
Cl7 -0.00103 -0.00028 -0.00098
Cl8 0.00453 -0.00592 -0.00402
Cl9 -0.00251 0.00395 0.00168
Cl10 0.00017 -0.00048 0.00075
Cl11 -0.00163 -0.00275 -0.00070
Cl12 0.00152 0.00065 -0.00091
Cl13 0.00099 0.00002 -0.00068
Cl14 -0.00025 0.00105 0.00140
Cl15 0.00228 -0.00059 0.00087
Cl16 0.00059 -0.00055 -0.00042
Cl17 0.00002 -0.00216 0.00122
Cl18 0.00040 -0.00038 -0.00273
Cl19 -0.00155 0.00163 0.02124
Cl20 -0.00006 -0.00035 -0.00014
Cl21 -0.00092 -0.00079 -0.00106
Cl22 -0.00128 -0.00016 0.00123
Cl23 -0.00107 0.00059 -0.00068
Cl24 0.00026 0.00075 -0.00146
Cl25 0.00020 -0.00076 -0.00023
Cl26 0.00072 0.00057 0.00048
Cl27 -0.00027 -0.00115 0.00047
K1 -0.00011 0.00056 0.00080
K2 -0.00043 0.00019 -0.00105
Ag1 0.00073 0.00078 0.00050
Ag2 -0.00050 -0.00036 -0.00006
Sn1 -0.00210 -0.00015 0.00110
Sn2 -0.00005 -0.00070 0.00059
Sn3 -0.00018 -0.00293 -0.01084
Sn4 0.00010 0.00080 -0.00062
Sn5 -0.00177 -0.00052 -0.00105
Sn6 -0.00100 0.00021 0.00200
Sn7 -0.00056 0.00029 -0.00028
Sn8 0.00062 0.00016 0.00254
Sn9 -0.00068 0.00015 -0.00061
Au1 0.00209 -0.00074 -0.00105
Au2 0.00004 0.00040 -0.00019
Au3 0.00037 0.00079 -0.00028
Tl1 0.00026 -0.00034 0.00016
Tl2 0.00028 -0.00017 0.00077

Cl20 moved by 0.01500 -0.00002 -0.00002
Cl1 0.01214 -0.00410 -0.00119
Cl2 -0.00008 0.00052 0.00116
Cl3 0.00067 0.00122 -0.00198
Cl4 0.00659 0.00374 0.00089
Cl5 -0.00068 -0.00010 -0.00041
Cl6 -0.00064 0.00137 -0.00035
Cl7 -0.00093 -0.00009 -0.00088
Cl8 0.00013 -0.00064 0.00054
Cl9 -0.00129 -0.00036 -0.00029
Cl10 0.00020 -0.00037 0.00100
Cl11 -0.00018 -0.00136 0.00005
Cl12 0.00191 0.00061 -0.00146
Cl13 0.00092 0.00007 -0.00051
Cl14 0.00070 0.00108 0.00259
Cl15 0.00494 -0.00083 0.00084
Cl16 0.00165 -0.00153 -0.00034
Cl17 0.00017 -0.00148 0.00091
Cl18 0.00087 -0.00017 -0.00249
Cl19 0.00139 0.00082 0.00109
Cl20 -0.08584 0.05809 0.01071
Cl21 -0.00244 -0.00206 -0.00313
Cl22 -0.00155 -0.00420 0.00277
Cl23 -0.00114 0.00020 -0.00017
Cl24 0.00010 0.00044 -0.00072
Cl25 0.00033 -0.00066 -0.00053
Cl26 0.00076 0.00048 0.00061
Cl27 0.00028 -0.00137 0.00150
K1 -0.00008 0.00026 0.00063
K2 -0.00068 0.00101 0.00170
Ag1 0.00115 0.00096 -0.00029
Ag2 -0.00272 -0.00553 0.00224
Sn1 -0.00419 -0.00328 -0.00148
Sn2 -0.00053 0.00012 0.00039
Sn3 0.00025 -0.00100 -0.00043
Sn4 -0.00055 0.00016 -0.00040
Sn5 -0.00444 0.00043 -0.00316
Sn6 -0.00381 -0.00020 0.00420
Sn7 0.08010 -0.04344 -0.01500
Sn8 0.00129 0.00266 0.00208
Sn9 -0.00154 0.00036 -0.00146
Au1 -0.00427 -0.00359 0.00107
Au2 -0.00010 0.00019 -0.00021
Au3 0.00017 0.00050 -0.00056
Tl1 0.00083 0.00109 0.00050
Tl2 0.00017 0.00002 -0.00002

Cl20 moved by -0.01500 0.00002 0.00002
Cl1 -0.01146 0.00355 0.00118
Cl2 -0.00097 -0.00024 0.00029
Cl3 -0.00052 0.00011 -0.00102
Cl4 -0.00589 -0.00372 -0.00190
Cl5 -0.00069 -0.00062 0.00027
Cl6 -0.00052 0.00131 -0.00029
Cl7 -0.00101 -0.00019 -0.00091
Cl8 0.00069 -0.00045 0.00072
Cl9 0.00157 0.00107 0.00092
Cl10 0.00029 -0.00049 0.00119
Cl11 -0.00048 -0.00117 0.00033
Cl12 0.00171 0.00097 -0.00137
Cl13 0.00028 -0.00039 0.00018
Cl14 -0.00019 0.00021 -0.00034
Cl15 -0.00039 -0.00040 0.00043
Cl16 -0.00125 0.00123 -0.00031
Cl17 -0.00011 -0.00056 0.00005
Cl18 0.00001 -0.00004 -0.00038
Cl19 -0.00039 -0.00147 -0.00112
Cl20 0.09079 -0.06102 -0.01097
Cl21 0.00107 0.00095 0.00200
Cl22 -0.00104 0.00394 -0.00072
Cl23 -0.00094 0.00107 -0.00088
Cl24 0.00028 0.00088 -0.00094
Cl25 0.00029 -0.00158 0.00094
Cl26 0.00045 0.00057 0.00066
Cl27 -0.00046 -0.00107 0.00027
K1 -0.00009 0.00013 -0.00039
K2 0.00086 -0.00065 -0.00243
Ag1 0.00056 0.00070 -0.00026
Ag2 0.00181 0.00454 -0.00259
Sn1 0.00323 0.00349 0.00231
Sn2 -0.00011 0.00036 -0.00008
Sn3 -0.00302 0.00040 -0.00182
Sn4 -0.00012 0.00020 -0.00076
Sn5 0.00037 -0.00183 0.00274
Sn6 0.00218 0.00092 -0.00153
Sn7 -0.08472 0.04714 0.01658
Sn8 -0.00054 -0.00101 0.00175
Sn9 0.00031 0.00038 -0.00117
Au1 0.00703 0.00444 -0.00061
Au2 0.00006 0.00012 -0.00007
Au3 0.00038 -0.00035 0.00022
Tl1 0.00039 -0.00116 0.00019
Tl2 0.00033 -0.00030 -0.00036

Cl20 moved by -0.00268 0.01476 0.00002
Cl1 -0.01011 0.00321 0.00145
Cl2 -0.00070 0.00006 0.00046
Cl3 -0.00019 0.00039 -0.00120
Cl4 -0.00406 -0.00249 -0.00174
Cl5 -0.00067 -0.00063 0.00007
Cl6 -0.00050 0.00124 -0.00032
Cl7 -0.00116 -0.00026 -0.00097
Cl8 0.00054 -0.00045 0.00084
Cl9 0.00159 0.00343 0.00201
Cl10 0.00044 -0.00051 0.00133
Cl11 -0.00035 -0.00105 0.00036
Cl12 0.00191 0.00091 -0.00149
Cl13 0.00057 -0.00020 -0.00017
Cl14 -0.00005 0.00023 0.00024
Cl15 0.00201 0.00032 -0.00013
Cl16 -0.00033 0.00047 -0.00012
Cl17 -0.00013 -0.00085 0.00029
Cl18 0.00017 -0.00015 -0.00089
Cl19 0.00112 -0.00037 0.00035
Cl20 0.07637 -0.07742 -0.00028
Cl21 -0.00373 0.00457 0.00562
Cl22 -0.00671 0.01067 -0.00223
Cl23 -0.00157 0.00262 -0.00139
Cl24 0.00013 0.00123 -0.00101
Cl25 0.00282 0.00183 -0.00035
Cl26 0.00050 0.00058 0.00062
Cl27 -0.00057 -0.00100 -0.00002
K1 0.00020 0.00020 -0.00066
K2 0.00065 -0.00028 -0.00189
Ag1 0.00069 0.00063 0.00012
Ag2 -0.00276 0.00987 -0.01068
Sn1 0.00152 0.00232 0.00186
Sn2 -0.00006 0.00049 0.00020
Sn3 -0.00271 -0.00042 -0.00237
Sn4 -0.00055 0.00012 -0.00078
Sn5 -0.00111 -0.00049 0.00158
Sn6 0.00082 0.00125 -0.00092
Sn7 -0.06051 0.04256 0.01217
Sn8 0.00037 -0.00243 0.00149
Sn9 0.00006 0.00024 -0.00074
Au1 0.00549 0.00240 -0.00042
Au2 0.00006 0.00015 -0.00008
Au3 0.00030 -0.00042 0.00021
Tl1 -0.00006 -0.00219 -0.00004
Tl2 0.00022 -0.00039 -0.00038

Cl20 moved by 0.00268 -0.01476 -0.00002
Cl1 0.01079 -0.00369 -0.00146
Cl2 -0.00036 0.00022 0.00099
Cl3 0.00033 0.00096 -0.00180
Cl4 0.00475 0.00250 0.00070
Cl5 -0.00071 -0.00008 -0.00022
Cl6 -0.00066 0.00145 -0.00033
Cl7 -0.00078 -0.00002 -0.00082
Cl8 0.00027 -0.00064 0.00041
Cl9 -0.00136 -0.00286 -0.00146
Cl10 0.00005 -0.00036 0.00086
Cl11 -0.00032 -0.00147 0.00002
Cl12 0.00172 0.00066 -0.00134
Cl13 0.00063 -0.00012 -0.00017
Cl14 0.00056 0.00106 0.00203
Cl15 0.00254 -0.00159 0.00142
Cl16 0.00073 -0.00080 -0.00054
Cl17 0.00018 -0.00121 0.00068
Cl18 0.00070 -0.00008 -0.00201
Cl19 -0.00008 -0.00024 -0.00034
Cl20 -0.07218 0.07642 -0.00036
Cl21 0.00224 -0.00555 -0.00659
Cl22 0.00392 -0.01061 0.00417
Cl23 -0.00050 -0.00144 0.00036
Cl24 0.00024 0.00009 -0.00064
Cl25 -0.00225 -0.00406 0.00075
Cl26 0.00070 0.00047 0.00065
Cl27 0.00040 -0.00144 0.00180
K1 -0.00036 0.00019 0.00089
K2 -0.00049 0.00062 0.00116
Ag1 0.00102 0.00103 -0.00067
Ag2 0.00224 -0.01122 0.01100
Sn1 -0.00246 -0.00214 -0.00104
Sn2 -0.00057 -0.00001 0.00012
Sn3 0.00000 -0.00020 0.00016
Sn4 -0.00013 0.00024 -0.00037
Sn5 -0.00290 -0.00088 -0.00205
Sn6 -0.00244 -0.00051 0.00362
Sn7 0.05650 -0.04065 -0.01088
Sn8 0.00041 0.00411 0.00233
Sn9 -0.00130 0.00050 -0.00189
Au1 -0.00272 -0.00162 0.00089
Au2 -0.00010 0.00016 -0.00021
Au3 0.00024 0.00057 -0.00056
Tl1 0.00125 0.00212 0.00074
Tl2 0.00028 0.00011 0.00001

Cl20 moved by -0.00047 -0.00433 0.01435
Cl1 0.00192 -0.00086 -0.00140
Cl2 -0.00059 -0.00003 0.00045
Cl3 -0.00002 0.00066 -0.00164
Cl4 0.00407 0.00178 0.00183
Cl5 -0.00076 -0.00038 0.00022
Cl6 -0.00062 0.00138 -0.00020
Cl7 -0.00085 -0.00008 -0.00074
Cl8 0.00042 -0.00045 0.00080
Cl9 0.00034 0.00097 0.00010
Cl10 0.00039 -0.00048 0.00141
Cl11 -0.00033 -0.00121 0.00032
Cl12 0.00163 0.00083 -0.00129
Cl13 -0.00006 -0.00055 0.00078
Cl14 0.00019 0.00055 0.00083
Cl15 0.00099 -0.00112 0.00080
Cl16 0.00024 -0.00007 -0.00037
Cl17 0.00015 -0.00082 0.00037
Cl18 0.00057 0.00006 -0.00136
Cl19 0.00176 0.00083 0.00081
Cl20 -0.00399 0.02027 -0.03305
Cl21 -0.00383 0.00332 0.00077
Cl22 0.00355 -0.00735 0.00087
Cl23 0.00019 0.00043 -0.00005
Cl24 0.00017 0.00064 -0.00095
Cl25 -0.00208 -0.00364 0.00055
Cl26 0.00053 0.00063 0.00083
Cl27 0.00036 -0.00161 0.00235
K1 0.00006 0.00020 -0.00033
K2 0.00068 -0.00031 -0.00064
Ag1 0.00096 0.00092 -0.00065
Ag2 0.00564 -0.01822 0.01675
Sn1 -0.00008 0.00018 0.00090
Sn2 -0.00043 0.00024 -0.00041
Sn3 -0.00139 -0.00127 -0.00161
Sn4 -0.00029 0.00019 -0.00116
Sn5 -0.00148 -0.00133 0.00034
Sn6 -0.00161 -0.00091 0.00171
Sn7 -0.00843 0.00241 0.01131
Sn8 -0.00007 0.00192 0.00313
Sn9 -0.00047 0.00085 -0.00289
Au1 0.00117 0.00073 0.00023
Au2 -0.00001 0.00017 -0.00012
Au3 0.00021 0.00005 -0.00025
Tl1 0.00092 0.00063 0.00099
Tl2 0.00030 -0.00017 -0.00038

Cl20 moved by 0.00047 0.00433 -0.01435
Cl1 -0.00144 0.00045 0.00145
Cl2 -0.00048 0.00032 0.00100
Cl3 0.00016 0.00069 -0.00137
Cl4 -0.00331 -0.00174 -0.00284
Cl5 -0.00062 -0.00034 -0.00037
Cl6 -0.00054 0.00131 -0.00045
Cl7 -0.00109 -0.00020 -0.00105
Cl8 0.00039 -0.00064 0.00046
Cl9 -0.00008 -0.00030 0.00051
Cl10 0.00010 -0.00038 0.00077
Cl11 -0.00034 -0.00132 0.00005
Cl12 0.00200 0.00075 -0.00154
Cl13 0.00129 0.00024 -0.00115
Cl14 0.00032 0.00074 0.00145
Cl15 0.00359 -0.00013 0.00049
Cl16 0.00017 -0.00026 -0.00029
Cl17 -0.00009 -0.00124 0.00061
Cl18 0.00030 -0.00029 -0.00154
Cl19 -0.00075 -0.00148 -0.00081
Cl20 0.00413 -0.01880 0.03332
Cl21 0.00241 -0.00437 -0.00192
Cl22 -0.00620 0.00718 0.00121
Cl23 -0.00223 0.00079 -0.00099
Cl24 0.00021 0.00068 -0.00071
Cl25 0.00264 0.00137 -0.00015
Cl26 0.00068 0.00042 0.00044
Cl27 -0.00054 -0.00083 -0.00056
K1 -0.00022 0.00019 0.00057
K2 -0.00053 0.00066 -0.00010
Ag1 0.00075 0.00074 0.00010
Ag2 -0.00595 0.01642 -0.01651
Sn1 -0.00083 -0.00001 -0.00007
Sn2 -0.00021 0.00024 0.00072
Sn3 -0.00134 0.00069 -0.00060
Sn4 -0.00038 0.00017 0.00001
Sn5 -0.00257 -0.00003 -0.00082
Sn6 -0.00002 0.00164 0.00099
Sn7 0.00826 -0.00243 -0.01095
Sn8 0.00081 -0.00023 0.00069
Sn9 -0.00080 -0.00011 0.00028
Au1 0.00155 0.00004 0.00024
Au2 -0.00004 0.00014 -0.00017
Au3 0.00033 0.00010 -0.00010
Tl1 0.00029 -0.00072 -0.00030
Tl2 0.00020 -0.00011 0.00001

Cl21 moved by 0.01500 -0.00002 -0.00002
Cl1 0.00166 0.00058 0.00044
Cl2 -0.00028 0.00114 0.00113
Cl3 0.00066 0.00169 -0.00243
Cl4 0.00123 0.00041 -0.00078
Cl5 -0.00058 -0.00037 -0.00029
Cl6 -0.00049 0.00128 -0.00034
Cl7 -0.00101 -0.00013 -0.00087
Cl8 0.00027 -0.00054 0.00075
Cl9 -0.00007 0.00017 0.00040
Cl10 0.00185 -0.00094 0.00360
Cl11 -0.00006 -0.00103 0.00044
Cl12 0.00190 0.00069 -0.00138
Cl13 0.00058 -0.00016 -0.00004
Cl14 0.00042 0.00078 0.00213
Cl15 0.00350 -0.00185 0.00117
Cl16 0.00441 -0.00097 0.00005
Cl17 -0.00004 -0.00145 0.00089
Cl18 0.00066 -0.00033 -0.00196
Cl19 0.00024 0.00082 0.00056
Cl20 -0.00113 -0.00325 -0.00389
Cl21 -0.03625 -0.02393 -0.03111
Cl22 -0.00366 -0.00132 0.00002
Cl23 -0.00185 0.00120 -0.00104
Cl24 0.00091 -0.00019 -0.00137
Cl25 -0.00006 -0.00146 -0.00008
Cl26 0.00062 0.00078 0.00075
Cl27 0.00009 -0.00130 0.00114
K1 0.00449 0.00097 -0.00814
K2 -0.00002 0.00016 -0.00036
Ag1 0.00109 0.00100 -0.00009
Ag2 -0.00100 -0.00001 -0.00022
Sn1 -0.00102 -0.00116 0.00030
Sn2 -0.00039 0.00029 0.00029
Sn3 -0.00079 -0.00094 -0.00133
Sn4 -0.00136 0.00048 -0.00200
Sn5 -0.00232 0.00035 -0.00181
Sn6 -0.00374 0.00176 0.00240
Sn7 0.03088 0.02524 0.03855
Sn8 0.00176 0.00175 0.00235
Sn9 -0.00081 0.00028 -0.00181
Au1 0.00057 0.00134 0.00309
Au2 -0.00003 0.00016 -0.00010
Au3 -0.00001 0.00017 -0.00039
Tl1 -0.00054 -0.00156 0.00182
Tl2 -0.00027 -0.00064 -0.00041

Cl21 moved by -0.01500 0.00002 0.00002
Cl1 -0.00119 -0.00097 -0.00042
Cl2 -0.00079 -0.00085 0.00032
Cl3 -0.00052 -0.00034 -0.00058
Cl4 -0.00053 -0.00040 -0.00027
Cl5 -0.00079 -0.00034 0.00015
Cl6 -0.00067 0.00140 -0.00030
Cl7 -0.00092 -0.00015 -0.00092
Cl8 0.00055 -0.00055 0.00051
Cl9 0.00035 0.00050 0.00020
Cl10 -0.00134 0.00007 -0.00137
Cl11 -0.00060 -0.00149 -0.00005
Cl12 0.00172 0.00089 -0.00144
Cl13 0.00063 -0.00016 -0.00030
Cl14 0.00009 0.00051 0.00014
Cl15 0.00105 0.00058 0.00012
Cl16 -0.00387 0.00066 -0.00070
Cl17 0.00010 -0.00060 0.00008
Cl18 0.00022 0.00011 -0.00094
Cl19 0.00080 -0.00146 -0.00056
Cl20 0.00240 0.00348 0.00479
Cl21 0.03457 0.02329 0.03048
Cl22 0.00106 0.00098 0.00213
Cl23 -0.00024 0.00002 -0.00002
Cl24 -0.00054 0.00153 -0.00028
Cl25 0.00066 -0.00076 0.00048
Cl26 0.00059 0.00028 0.00053
Cl27 -0.00027 -0.00114 0.00064
K1 -0.00464 -0.00058 0.00856
K2 0.00018 0.00019 -0.00038
Ag1 0.00062 0.00065 -0.00046
Ag2 0.00002 -0.00071 -0.00033
Sn1 0.00011 0.00134 0.00055
Sn2 -0.00025 0.00019 0.00002
Sn3 -0.00196 0.00034 -0.00089
Sn4 0.00068 -0.00012 0.00082
Sn5 -0.00173 -0.00172 0.00136
Sn6 0.00207 -0.00101 0.00028
Sn7 -0.03135 -0.02539 -0.03874
Sn8 -0.00102 -0.00004 0.00147
Sn9 -0.00043 0.00046 -0.00083
Au1 0.00214 -0.00060 -0.00266
Au2 -0.00001 0.00015 -0.00018
Au3 0.00055 -0.00001 0.00004
Tl1 0.00175 0.00146 -0.00110
Tl2 0.00077 0.00035 0.00003

Cl21 moved by -0.00268 0.01476 0.00002
Cl1 0.00052 0.00068 -0.00002
Cl2 -0.00066 0.00103 0.00079
Cl3 0.00034 0.00139 -0.00214
Cl4 0.00062 0.00015 -0.00099
Cl5 -0.00070 -0.00032 -0.00033
Cl6 -0.00069 0.00157 -0.00016
Cl7 -0.00114 -0.00033 -0.00080
Cl8 0.00015 -0.00050 0.00100
Cl9 0.00025 0.00094 -0.00026
Cl10 0.00081 -0.00068 0.00179
Cl11 -0.00020 -0.00118 0.00037
Cl12 0.00191 0.00073 -0.00143
Cl13 0.00053 -0.00017 0.00001
Cl14 0.00036 0.00075 0.00215
Cl15 0.00329 -0.00189 0.00114
Cl16 0.00114 -0.00135 -0.00036
Cl17 -0.00024 -0.00163 0.00081
Cl18 0.00039 -0.00050 -0.00211
Cl19 0.00034 0.00086 0.00056
Cl20 -0.00050 0.00545 0.00648
Cl21 -0.01754 -0.03374 -0.03848
Cl22 -0.00257 -0.00358 -0.00233
Cl23 -0.00101 0.00624 -0.00124
Cl24 -0.00124 0.00199 -0.00030
Cl25 -0.00067 0.00108 0.00048
Cl26 0.00050 0.00097 0.00080
Cl27 -0.00016 -0.00107 0.00099
K1 0.00065 0.00038 -0.00080
K2 0.00016 -0.00016 -0.00085
Ag1 0.00092 0.00011 -0.00065
Ag2 -0.00020 -0.00243 0.00042
Sn1 0.00016 -0.00190 0.00072
Sn2 -0.00012 0.00019 0.00036
Sn3 -0.00060 -0.00104 -0.00140
Sn4 -0.00109 0.00034 -0.00162
Sn5 -0.00145 0.00052 -0.00187
Sn6 -0.00148 0.00212 0.00291
Sn7 0.01819 0.02918 0.03185
Sn8 0.00282 -0.00309 0.00353
Sn9 -0.00041 -0.00004 -0.00160
Au1 -0.00070 -0.00055 0.00169
Au2 0.00002 0.00020 -0.00015
Au3 0.00006 0.00020 -0.00034
Tl1 -0.00090 -0.00054 0.00188
Tl2 0.00016 -0.00034 -0.00049

Cl21 moved by 0.00268 -0.01476 -0.00002
Cl1 -0.00004 -0.00108 0.00005
Cl2 -0.00041 -0.00073 0.00066
Cl3 -0.00019 -0.00003 -0.00088
Cl4 0.00008 -0.00013 -0.00007
Cl5 -0.00069 -0.00040 0.00018
Cl6 -0.00047 0.00112 -0.00048
Cl7 -0.00080 0.00005 -0.00099
Cl8 0.00066 -0.00059 0.00026
Cl9 0.00002 -0.00026 0.00085
Cl10 -0.00033 -0.00017 0.00039
Cl11 -0.00046 -0.00135 0.00001
Cl12 0.00172 0.00085 -0.00139
Cl13 0.00068 -0.00014 -0.00035
Cl14 0.00016 0.00054 0.00013
Cl15 0.00127 0.00061 0.00016
Cl16 -0.00075 0.00102 -0.00029
Cl17 0.00030 -0.00043 0.00016
Cl18 0.00048 0.00027 -0.00079
Cl19 0.00070 -0.00148 -0.00055
Cl20 0.00182 -0.00533 -0.00577
Cl21 0.01654 0.03255 0.03837
Cl22 -0.00001 0.00322 0.00445
Cl23 -0.00106 -0.00479 0.00016
Cl24 0.00158 -0.00065 -0.00134
Cl25 0.00125 -0.00325 -0.00009
Cl26 0.00070 0.00009 0.00048
Cl27 -0.00001 -0.00137 0.00080
K1 -0.00078 0.00003 0.00096
K2 0.00000 0.00052 0.00012
Ag1 0.00079 0.00154 0.00010
Ag2 -0.00080 0.00169 -0.00097
Sn1 -0.00106 0.00208 0.00013
Sn2 -0.00052 0.00029 -0.00005
Sn3 -0.00213 0.00044 -0.00081
Sn4 0.00042 0.00002 0.00047
Sn5 -0.00260 -0.00189 0.00140
Sn6 -0.00016 -0.00139 -0.00021
Sn7 -0.01934 -0.02893 -0.03212
Sn8 -0.00202 0.00471 0.00033
Sn9 -0.00084 0.00078 -0.00104
Au1 0.00344 0.00135 -0.00122
Au2 -0.00007 0.00011 -0.00014
Au3 0.00048 -0.00004 -0.00001
Tl1 0.00210 0.00048 -0.00116
Tl2 0.00034 0.00006 0.00011

Cl21 moved by -0.00047 -0.00433 0.01435
Cl1 0.00082 0.00010 0.00025
Cl2 -0.00100 0.00063 0.00112
Cl3 0.00041 0.00155 -0.00282
Cl4 0.00095 0.00026 -0.00112
Cl5 -0.00123 -0.00073 0.00031
Cl6 -0.00066 0.00134 -0.00009
Cl7 -0.00118 -0.00063 -0.00029
Cl8 -0.00024 -0.00037 0.00184
Cl9 0.00053 0.00043 0.00074
Cl10 0.00320 -0.00127 0.00564
Cl11 0.00000 -0.00092 0.00074
Cl12 0.00143 0.00071 -0.00051
Cl13 0.00025 -0.00032 0.00048
Cl14 0.00034 0.00076 0.00205
Cl15 0.00247 -0.00092 0.00096
Cl16 0.00076 -0.00080 -0.00078
Cl17 0.00018 -0.00144 0.00111
Cl18 0.00012 -0.00046 -0.00256
Cl19 0.00028 0.00100 0.00081
Cl20 -0.00132 0.00429 0.00193
Cl21 -0.02162 -0.03062 -0.08815
Cl22 0.00125 -0.00101 0.01441
Cl23 -0.00122 0.00000 -0.00137
Cl24 -0.00057 0.00204 -0.00191
Cl25 -0.00002 -0.00117 -0.00050
Cl26 0.00055 0.00106 0.00092
Cl27 0.00040 -0.00142 0.00141
K1 -0.00542 -0.00046 0.01006
K2 0.00010 -0.00003 -0.00106
Ag1 0.00107 0.00062 -0.00015
Ag2 -0.00050 -0.00061 0.00079
Sn1 0.00005 -0.00099 0.00109
Sn2 0.00004 0.00049 -0.00076
Sn3 -0.00067 -0.00082 -0.00286
Sn4 -0.00132 0.00065 -0.00397
Sn5 -0.00190 -0.00036 -0.00181
Sn6 -0.00148 0.00143 0.00395
Sn7 0.02586 0.02693 0.05618
Sn8 0.00055 0.00077 0.00497
Sn9 -0.00069 0.00035 -0.00277
Au1 -0.00155 -0.00032 0.00099
Au2 0.00011 0.00016 -0.00004
Au3 -0.00015 0.00034 -0.00067
Tl1 0.00119 0.00055 0.00156
Tl2 -0.00016 -0.00076 -0.00012

Cl21 moved by 0.00047 0.00433 -0.01435
Cl1 -0.00034 -0.00050 -0.00022
Cl2 -0.00008 -0.00033 0.00034
Cl3 -0.00026 -0.00020 -0.00021
Cl4 -0.00025 -0.00024 0.00007
Cl5 -0.00016 0.00001 -0.00046
Cl6 -0.00050 0.00133 -0.00055
Cl7 -0.00077 0.00033 -0.00150
Cl8 0.00105 -0.00071 -0.00056
Cl9 -0.00025 0.00024 -0.00012
Cl10 -0.00262 0.00039 -0.00332
Cl11 -0.00066 -0.00160 -0.00035
Cl12 0.00220 0.00087 -0.00230
Cl13 0.00097 0.00000 -0.00082
Cl14 0.00017 0.00053 0.00024
Cl15 0.00209 -0.00037 0.00035
Cl16 -0.00038 0.00048 0.00012
Cl17 -0.00012 -0.00063 -0.00012
Cl18 0.00074 0.00024 -0.00035
Cl19 0.00076 -0.00162 -0.00079
Cl20 0.00260 -0.00410 -0.00103
Cl21 0.02181 0.03126 0.08868
Cl22 -0.00392 0.00072 -0.01285
Cl23 -0.00085 0.00122 0.00032
Cl24 0.00095 -0.00072 0.00023
Cl25 0.00063 -0.00105 0.00089
Cl26 0.00066 0.00000 0.00035
Cl27 -0.00057 -0.00102 0.00037
K1 0.00488 0.00084 -0.00918
K2 0.00005 0.00038 0.00031
Ag1 0.00064 0.00104 -0.00039
Ag2 -0.00048 -0.00010 -0.00134
Sn1 -0.00096 0.00116 -0.00024
Sn2 -0.00066 0.00000 0.00107
Sn3 -0.00205 0.00022 0.00061
Sn4 0.00062 -0.00028 0.00276
Sn5 -0.00213 -0.00100 0.00133
Sn6 -0.00016 -0.00071 -0.00123
Sn7 -0.02778 -0.02840 -0.05749
Sn8 0.00018 0.00095 -0.00114
Sn9 -0.00056 0.00040 0.00014
Au1 0.00431 0.00111 -0.00050
Au2 -0.00015 0.00015 -0.00024
Au3 0.00068 -0.00019 0.00031
Tl1 0.00006 -0.00059 -0.00090
Tl2 0.00065 0.00048 -0.00024

Cl22 moved by 0.01500 -0.00002 -0.00002
Cl1 0.00204 0.00150 0.00052
Cl2 0.00099 0.00193 0.00099
Cl3 0.00123 0.00245 -0.00174
Cl4 0.00140 0.00073 -0.00101
Cl5 -0.00067 -0.00027 -0.00045
Cl6 -0.00058 0.00127 -0.00041
Cl7 -0.00137 -0.00039 -0.00099
Cl8 0.00027 -0.00053 0.00061
Cl9 -0.00036 0.00045 0.00012
Cl10 0.00035 -0.00042 0.00096
Cl11 -0.00010 -0.00123 0.00007
Cl12 0.00288 0.00148 -0.00260
Cl13 0.00122 -0.00022 -0.00101
Cl14 0.00052 0.00070 0.00154
Cl15 0.01026 -0.00298 0.00041
Cl16 0.00136 -0.00159 0.00000
Cl17 0.01255 -0.00218 0.00443
Cl18 0.00056 -0.00031 -0.00205
Cl19 0.00034 0.00000 0.00007
Cl20 0.00038 -0.00535 0.00388
Cl21 -0.00307 -0.00227 0.00148
Cl22 -0.04363 -0.02601 0.01933
Cl23 -0.00210 0.00050 -0.00048
Cl24 0.00019 0.00079 -0.00144
Cl25 0.00017 -0.00176 -0.00011
Cl26 0.00072 0.00047 0.00055
Cl27 -0.00011 -0.00115 0.00072
K1 0.00005 0.00021 0.00034
K2 -0.00002 0.00016 -0.00028
Ag1 0.00091 0.00085 -0.00006
Ag2 -0.00082 -0.00034 -0.00089
Sn1 -0.00161 -0.00204 0.00013
Sn2 0.00009 0.00047 0.00065
Sn3 -0.00067 -0.00068 -0.00064
Sn4 -0.00128 0.00014 0.00012
Sn5 -0.00478 0.00082 -0.00204
Sn6 -0.00176 0.00123 0.00246
Sn7 0.02157 0.02924 -0.02456
Sn8 0.00223 0.00114 0.00208
Sn9 -0.00111 0.00010 -0.00071
Au1 -0.00143 0.00055 -0.00103
Au2 0.00000 0.00021 -0.00011
Au3 0.00020 0.00070 -0.00090
Tl1 0.00293 0.00170 0.00221
Tl2 0.00010 -0.00007 -0.00018

Cl22 moved by -0.01500 0.00002 0.00002
Cl1 -0.00158 -0.00188 -0.00049
Cl2 -0.00204 -0.00163 0.00046
Cl3 -0.00107 -0.00108 -0.00126
Cl4 -0.00069 -0.00071 -0.00005
Cl5 -0.00071 -0.00044 0.00030
Cl6 -0.00058 0.00141 -0.00024
Cl7 -0.00056 0.00011 -0.00080
Cl8 0.00055 -0.00056 0.00065
Cl9 0.00063 0.00021 0.00049
Cl10 0.00014 -0.00044 0.00121
Cl11 -0.00056 -0.00128 0.00031
Cl12 0.00077 0.00012 -0.00026
Cl13 -0.00001 -0.00010 0.00067
Cl14 -0.00001 0.00058 0.00073
Cl15 -0.00541 0.00165 0.00086
Cl16 -0.00095 0.00126 -0.00065
Cl17 -0.01299 0.00020 -0.00366
Cl18 0.00032 0.00009 -0.00086
Cl19 0.00069 -0.00063 -0.00006
Cl20 0.00089 0.00558 -0.00301
Cl21 0.00164 0.00117 -0.00270
Cl22 0.04088 0.02565 -0.01721
Cl23 0.00002 0.00073 -0.00058
Cl24 0.00019 0.00053 -0.00023
Cl25 0.00044 -0.00045 0.00050
Cl26 0.00048 0.00058 0.00072
Cl27 -0.00007 -0.00129 0.00105
K1 -0.00022 0.00018 -0.00009
K2 0.00018 0.00019 -0.00046
Ag1 0.00080 0.00080 -0.00048
Ag2 -0.00015 -0.00039 0.00034
Sn1 0.00069 0.00221 0.00072
Sn2 -0.00073 0.00002 -0.00034
Sn3 -0.00208 0.00008 -0.00159
Sn4 0.00059 0.00022 -0.00126
Sn5 0.00070 -0.00216 0.00156
Sn6 0.00013 -0.00049 0.00022
Sn7 -0.02190 -0.02913 0.02534
Sn8 -0.00149 0.00057 0.00178
Sn9 -0.00014 0.00064 -0.00192
Au1 0.00414 0.00020 0.00151
Au2 -0.00004 0.00010 -0.00017
Au3 0.00034 -0.00057 0.00056
Tl1 -0.00162 -0.00165 -0.00143
Tl2 0.00040 -0.00021 -0.00019

Cl22 moved by -0.00268 0.01476 0.00002
Cl1 0.00044 0.00181 0.00074
Cl2 0.00050 0.00278 0.00085
Cl3 0.00116 0.00272 -0.00174
Cl4 0.00112 0.00058 -0.00155
Cl5 -0.00069 -0.00012 -0.00076
Cl6 -0.00056 0.00123 -0.00042
Cl7 -0.00167 -0.00036 -0.00149
Cl8 0.00036 -0.00045 0.00054
Cl9 -0.00070 0.00175 -0.00027
Cl10 0.00018 -0.00036 0.00052
Cl11 -0.00004 -0.00091 -0.00004
Cl12 0.00384 0.00193 -0.00341
Cl13 0.00035 0.00002 0.00031
Cl14 0.00033 0.00051 0.00172
Cl15 0.00192 -0.00241 0.00153
Cl16 0.00182 -0.00243 0.00013
Cl17 -0.00349 -0.00295 0.00022
Cl18 0.00049 -0.00062 -0.00267
Cl19 0.00027 0.00064 0.00028
Cl20 -0.00324 0.01083 -0.00468
Cl21 -0.00142 -0.00384 -0.00297
Cl22 -0.01857 -0.07350 0.05979
Cl23 -0.00103 0.00113 -0.00040
Cl24 -0.00013 0.00009 0.00121
Cl25 -0.00065 0.00229 0.00093
Cl26 0.00060 0.00051 0.00062
Cl27 -0.00015 -0.00103 0.00053
K1 -0.00018 0.00029 0.00072
K2 0.00014 -0.00028 -0.00075
Ag1 0.00082 0.00055 -0.00035
Ag2 0.00055 -0.00192 0.00062
Sn1 0.00013 -0.00366 0.00041
Sn2 0.00019 0.00059 0.00112
Sn3 -0.00039 -0.00145 -0.00045
Sn4 -0.00178 0.00022 0.00096
Sn5 -0.00290 0.00258 -0.00358
Sn6 -0.00112 0.00243 0.00310
Sn7 0.02556 0.06378 -0.04817
Sn8 0.00121 -0.00193 -0.00220
Sn9 -0.00055 0.00032 -0.00066
Au1 -0.00351 -0.00100 -0.00040
Au2 0.00004 0.00018 -0.00018
Au3 0.00032 -0.00018 0.00003
Tl1 0.00012 -0.00043 0.00032
Tl2 0.00030 0.00003 -0.00007

Cl22 moved by 0.00268 -0.01476 -0.00002
Cl1 0.00005 -0.00221 -0.00072
Cl2 -0.00157 -0.00247 0.00059
Cl3 -0.00101 -0.00136 -0.00127
Cl4 -0.00041 -0.00056 0.00050
Cl5 -0.00070 -0.00060 0.00062
Cl6 -0.00060 0.00146 -0.00022
Cl7 -0.00028 0.00007 -0.00031
Cl8 0.00045 -0.00064 0.00072
Cl9 0.00093 -0.00102 0.00085
Cl10 0.00031 -0.00050 0.00166
Cl11 -0.00061 -0.00161 0.00042
Cl12 -0.00015 -0.00032 0.00053
Cl13 0.00086 -0.00035 -0.00065
Cl14 0.00018 0.00078 0.00055
Cl15 0.00260 0.00116 -0.00024
Cl16 -0.00140 0.00210 -0.00078
Cl17 0.00360 0.00086 0.00078
Cl18 0.00038 0.00040 -0.00023
Cl19 0.00076 -0.00127 -0.00027
Cl20 0.00467 -0.01095 0.00578
Cl21 0.00002 0.00276 0.00177
Cl22 0.01719 0.07564 -0.06065
Cl23 -0.00105 0.00011 -0.00066
Cl24 0.00050 0.00122 -0.00283
Cl25 0.00124 -0.00446 -0.00053
Cl26 0.00060 0.00055 0.00066
Cl27 -0.00003 -0.00141 0.00126
K1 0.00001 0.00010 -0.00048
K2 0.00002 0.00062 0.00002
Ag1 0.00089 0.00110 -0.00020
Ag2 -0.00155 0.00121 -0.00120
Sn1 -0.00104 0.00382 0.00044
Sn2 -0.00082 -0.00011 -0.00082
Sn3 -0.00232 0.00085 -0.00174
Sn4 0.00108 0.00015 -0.00210
Sn5 -0.00114 -0.00398 0.00312
Sn6 -0.00053 -0.00169 -0.00040
Sn7 -0.02772 -0.06577 0.05160
Sn8 -0.00043 0.00358 0.00598
Sn9 -0.00069 0.00042 -0.00200
Au1 0.00627 0.00178 0.00088
Au2 -0.00008 0.00013 -0.00010
Au3 0.00022 0.00034 -0.00040
Tl1 0.00111 0.00039 0.00040
Tl2 0.00020 -0.00032 -0.00031

Cl22 moved by -0.00047 -0.00433 0.01435
Cl1 -0.00077 -0.00120 -0.00087
Cl2 -0.00064 -0.00146 -0.00003
Cl3 -0.00071 -0.00083 -0.00084
Cl4 -0.00040 -0.00053 0.00035
Cl5 -0.00086 -0.00058 0.00106
Cl6 -0.00066 0.00163 -0.00003
Cl7 0.00003 -0.00005 0.00038
Cl8 0.00042 -0.00057 0.00087
Cl9 0.00093 -0.00067 0.00046
Cl10 0.00064 -0.00069 0.00224
Cl11 -0.00061 -0.00174 0.00057
Cl12 -0.00057 -0.00066 0.00085
Cl13 -0.00079 -0.00021 0.00170
Cl14 0.00017 0.00080 0.00042
Cl15 -0.00017 0.00170 -0.00061
Cl16 -0.00079 0.00125 -0.00056
Cl17 0.00452 0.00018 0.00014
Cl18 0.00037 0.00012 -0.00042
Cl19 0.00078 -0.00098 -0.00038
Cl20 0.00351 -0.00548 0.00073
Cl21 -0.00129 -0.00298 0.01275
Cl22 0.02600 0.08838 -0.10067
Cl23 -0.00066 0.00020 -0.00096
Cl24 0.00019 0.00095 -0.00112
Cl25 0.00068 -0.00169 0.00025
Cl26 0.00027 0.00101 0.00107
Cl27 0.00021 -0.00147 0.00172
K1 0.00035 0.00024 -0.00124
K2 0.00025 0.00027 0.00001
Ag1 0.00086 0.00079 -0.00074
Ag2 -0.00085 0.00027 -0.00063
Sn1 -0.00074 0.00231 0.00077
Sn2 -0.00103 -0.00025 -0.00165
Sn3 -0.00224 0.00046 -0.00152
Sn4 0.00090 0.00045 -0.00268
Sn5 -0.00116 -0.00519 0.00387
Sn6 -0.00052 -0.00101 -0.00071
Sn7 -0.03703 -0.08231 0.08059
Sn8 -0.00120 0.00194 0.00481
Sn9 0.00023 0.00082 -0.00353
Au1 0.00610 0.00132 0.00064
Au2 -0.00001 0.00018 0.00001
Au3 0.00011 0.00066 -0.00072
Tl1 0.00588 0.00489 0.00444
Tl2 0.00032 -0.00027 -0.00079

Cl22 moved by 0.00047 0.00433 -0.01435
Cl1 0.00124 0.00077 0.00090
Cl2 -0.00045 0.00173 0.00149
Cl3 0.00084 0.00217 -0.00217
Cl4 0.00110 0.00054 -0.00140
Cl5 -0.00052 -0.00013 -0.00122
Cl6 -0.00051 0.00105 -0.00062
Cl7 -0.00200 -0.00023 -0.00223
Cl8 0.00039 -0.00052 0.00039
Cl9 -0.00067 0.00135 0.00016
Cl10 -0.00014 -0.00018 -0.00005
Cl11 -0.00004 -0.00078 -0.00019
Cl12 0.00428 0.00231 -0.00375
Cl13 0.00202 -0.00012 -0.00207
Cl14 0.00034 0.00049 0.00185
Cl15 0.00467 -0.00297 0.00192
Cl16 0.00118 -0.00156 -0.00011
Cl17 -0.00443 -0.00226 0.00088
Cl18 0.00050 -0.00034 -0.00248
Cl19 0.00025 0.00035 0.00039
Cl20 -0.00218 0.00560 0.00016
Cl21 -0.00010 0.00179 -0.01338
Cl22 -0.02655 -0.08348 0.09873
Cl23 -0.00141 0.00103 -0.00011
Cl24 0.00019 0.00038 -0.00056
Cl25 -0.00007 -0.00055 0.00013
Cl26 0.00095 0.00003 0.00020
Cl27 -0.00039 -0.00097 0.00005
K1 -0.00051 0.00014 0.00148
K2 -0.00009 0.00008 -0.00076
Ag1 0.00084 0.00087 0.00020
Ag2 -0.00013 -0.00098 0.00008
Sn1 -0.00016 -0.00211 0.00008
Sn2 0.00042 0.00075 0.00197
Sn3 -0.00048 -0.00106 -0.00071
Sn4 -0.00162 -0.00009 0.00154
Sn5 -0.00287 0.00381 -0.00433
Sn6 -0.00111 0.00173 0.00340
Sn7 0.03416 0.07748 -0.07635
Sn8 0.00193 -0.00020 -0.00093
Sn9 -0.00149 -0.00008 0.00092
Au1 -0.00333 -0.00054 -0.00017
Au2 -0.00003 0.00014 -0.00030
Au3 0.00043 -0.00051 0.00036
Tl1 -0.00464 -0.00491 -0.00380
Tl2 0.00018 -0.00001 0.00043

Cl23 moved by 0.01500 -0.00002 -0.00002
Cl1 0.00553 0.00107 -0.00211
Cl2 0.00429 -0.00126 0.00131
Cl3 0.00472 0.00200 -0.00235
Cl4 0.00239 0.00223 -0.00034
Cl5 -0.00043 -0.00044 -0.00024
Cl6 -0.00026 0.00096 -0.00052
Cl7 -0.00097 -0.00012 -0.00086
Cl8 0.00038 -0.00054 0.00059
Cl9 -0.00026 -0.00065 0.00202
Cl10 0.00042 -0.00039 0.00107
Cl11 -0.00008 -0.00131 0.00017
Cl12 0.00219 0.00087 -0.00275
Cl13 0.00041 -0.00013 -0.00005
Cl14 0.00080 0.00065 0.00111
Cl15 0.00536 -0.00382 -0.00019
Cl16 0.00130 -0.00055 0.00000
Cl17 0.00112 0.00025 0.00166
Cl18 0.00112 0.00048 -0.00129
Cl19 0.00062 -0.00041 0.00001
Cl20 0.00055 -0.00046 0.00154
Cl21 -0.00151 -0.00068 -0.00083
Cl22 -0.00236 -0.00036 0.00134
Cl23 -0.08034 -0.01426 -0.01927
Cl24 0.00559 0.00331 -0.00713
Cl25 0.01423 -0.00977 0.00207
Cl26 0.00062 0.00116 0.00263
Cl27 -0.00080 -0.00174 0.00092
K1 0.00047 -0.00018 0.00033
K2 0.00050 0.00028 -0.00030
Ag1 0.00127 0.00212 0.00101
Ag2 -0.00101 0.00075 -0.00055
Sn1 -0.00768 0.00060 0.00032
Sn2 -0.00064 0.00043 0.00013
Sn3 -0.00217 0.00003 -0.00204
Sn4 -0.00151 0.00020 -0.00019
Sn5 -0.00492 -0.00136 -0.00068
Sn6 -0.00316 -0.00128 0.00156
Sn7 0.00097 -0.00029 0.00022
Sn8 0.05043 0.02212 0.02675
Sn9 -0.00023 -0.00086 -0.00211
Au1 0.00150 0.00087 0.00021
Au2 -0.00017 0.00021 -0.00005
Au3 0.00011 0.00030 -0.00057
Tl1 0.00307 -0.00024 -0.00221
Tl2 -0.00146 0.00020 -0.00035

Cl23 moved by -0.01500 0.00002 0.00002
Cl1 -0.00510 -0.00147 0.00213
Cl2 -0.00536 0.00156 0.00014
Cl3 -0.00443 -0.00060 -0.00066
Cl4 -0.00170 -0.00222 -0.00068
Cl5 -0.00095 -0.00028 0.00010
Cl6 -0.00090 0.00172 -0.00012
Cl7 -0.00097 -0.00016 -0.00093
Cl8 0.00045 -0.00055 0.00067
Cl9 0.00055 0.00132 -0.00140
Cl10 0.00007 -0.00047 0.00111
Cl11 -0.00059 -0.00122 0.00021
Cl12 0.00144 0.00071 -0.00010
Cl13 0.00080 -0.00019 -0.00030
Cl14 -0.00029 0.00063 0.00115
Cl15 -0.00078 0.00251 0.00148
Cl16 -0.00090 0.00023 -0.00065
Cl17 -0.00106 -0.00230 -0.00070
Cl18 -0.00025 -0.00071 -0.00160
Cl19 0.00042 -0.00022 -0.00001
Cl20 0.00074 0.00066 -0.00064
Cl21 0.00010 -0.00042 -0.00031
Cl22 -0.00025 0.00001 0.00074
Cl23 0.08169 0.01688 0.02017
Cl24 -0.00538 -0.00207 0.00553
Cl25 -0.01401 0.00777 -0.00177
Cl26 0.00057 -0.00012 -0.00136
Cl27 0.00062 -0.00071 0.00080
K1 -0.00064 0.00057 -0.00009
K2 -0.00034 0.00007 -0.00043
Ag1 0.00039 -0.00046 -0.00153
Ag2 0.00002 -0.00151 -0.00001
Sn1 0.00681 -0.00041 0.00057
Sn2 0.00000 0.00006 0.00018
Sn3 -0.00059 -0.00062 -0.00019
Sn4 0.00083 0.00016 -0.00096
Sn5 0.00086 0.00000 0.00024
Sn6 0.00154 0.00202 0.00110
Sn7 -0.00169 0.00061 0.00037
Sn8 -0.05281 -0.02182 -0.02466
Sn9 -0.00099 0.00160 -0.00048
Au1 0.00126 -0.00008 0.00025
Au2 0.00013 0.00010 -0.00024
Au3 0.00043 -0.00016 0.00023
Tl1 -0.00170 0.00008 0.00272
Tl2 0.00196 -0.00048 -0.00004

Cl23 moved by -0.00268 0.01476 0.00002
Cl1 0.00468 0.00032 -0.00349
Cl2 -0.00042 -0.00223 0.00084
Cl3 0.00088 0.00037 -0.00176
Cl4 0.00175 0.00211 -0.00133
Cl5 -0.00087 -0.00021 0.00001
Cl6 -0.00067 0.00129 -0.00032
Cl7 -0.00099 -0.00004 -0.00079
Cl8 0.00036 -0.00059 0.00054
Cl9 -0.00111 -0.00011 -0.00006
Cl10 0.00021 -0.00036 0.00116
Cl11 -0.00034 -0.00132 0.00017
Cl12 0.00164 0.00070 -0.00064
Cl13 0.00065 -0.00034 0.00022
Cl14 0.00026 0.00096 0.00142
Cl15 0.00097 0.00103 0.00105
Cl16 -0.00018 0.00058 -0.00074
Cl17 0.00037 -0.00058 0.00092
Cl18 0.00060 0.00024 -0.00132
Cl19 0.00049 -0.00043 -0.00001
Cl20 0.00024 0.00218 0.00062
Cl21 0.00002 0.00497 0.00055
Cl22 -0.00123 0.00035 0.00070
Cl23 -0.00230 -0.06065 0.00025
Cl24 0.00254 0.00080 -0.00312
Cl25 -0.01215 -0.00202 -0.00329
Cl26 0.00078 -0.00011 0.00044
Cl27 -0.00096 0.00051 0.00650
K1 -0.00014 -0.00025 0.00053
K2 0.00016 0.00027 -0.00011
Ag1 0.00138 0.00199 -0.00046
Ag2 0.00330 0.03617 -0.00702
Sn1 -0.00040 0.00156 0.00190
Sn2 -0.00022 0.00023 -0.00016
Sn3 -0.00087 -0.00014 -0.00136
Sn4 0.00009 0.00006 -0.00101
Sn5 -0.00157 -0.00201 0.00001
Sn6 -0.00147 -0.00149 0.00192
Sn7 -0.00002 -0.00191 -0.00141
Sn8 0.00819 0.01384 0.00775
Sn9 -0.00233 0.00130 -0.00335
Au1 0.00138 0.00031 0.00050
Au2 -0.00007 0.00007 -0.00015
Au3 0.00029 0.00028 -0.00049
Tl1 -0.00294 0.00209 0.00430
Tl2 0.00003 0.00018 0.00006

Cl23 moved by 0.00268 -0.01476 -0.00002
Cl1 -0.00418 -0.00071 0.00347
Cl2 -0.00063 0.00251 0.00061
Cl3 -0.00073 0.00097 -0.00126
Cl4 -0.00105 -0.00208 0.00027
Cl5 -0.00052 -0.00051 -0.00016
Cl6 -0.00049 0.00139 -0.00033
Cl7 -0.00094 -0.00024 -0.00100
Cl8 0.00045 -0.00050 0.00072
Cl9 0.00138 0.00078 0.00067
Cl10 0.00029 -0.00050 0.00103
Cl11 -0.00032 -0.00121 0.00021
Cl12 0.00199 0.00088 -0.00219
Cl13 0.00056 0.00002 -0.00056
Cl14 0.00025 0.00033 0.00085
Cl15 0.00358 -0.00230 0.00025
Cl16 0.00058 -0.00090 0.00009
Cl17 -0.00030 -0.00147 0.00007
Cl18 0.00027 -0.00046 -0.00158
Cl19 0.00054 -0.00021 0.00001
Cl20 0.00105 -0.00192 0.00023
Cl21 -0.00145 -0.00632 -0.00171
Cl22 -0.00138 -0.00069 0.00138
Cl23 -0.00039 0.05896 -0.00077
Cl24 -0.00216 0.00054 0.00143
Cl25 0.01255 -0.00014 0.00365
Cl26 0.00043 0.00117 0.00083
Cl27 0.00075 -0.00290 -0.00461
K1 -0.00002 0.00063 -0.00030
K2 -0.00001 0.00009 -0.00063
Ag1 0.00033 -0.00033 -0.00009
Ag2 -0.00376 -0.03412 0.00591
Sn1 -0.00049 -0.00137 -0.00103
Sn2 -0.00041 0.00026 0.00046
Sn3 -0.00188 -0.00045 -0.00086
Sn4 -0.00076 0.00030 -0.00015
Sn5 -0.00249 0.00062 -0.00046
Sn6 -0.00015 0.00221 0.00075
Sn7 -0.00066 0.00223 0.00205
Sn8 -0.00726 -0.01201 -0.00382
Sn9 0.00107 -0.00055 0.00071
Au1 0.00140 0.00048 -0.00004
Au2 0.00003 0.00024 -0.00013
Au3 0.00025 -0.00013 0.00013
Tl1 0.00421 -0.00215 -0.00368
Tl2 0.00046 -0.00046 -0.00044

Cl23 moved by -0.00047 -0.00433 0.01435
Cl1 -0.00256 -0.00097 0.00189
Cl2 -0.00058 -0.00118 0.00085
Cl3 0.00086 0.00132 -0.00250
Cl4 0.00150 0.00086 -0.00012
Cl5 -0.00078 -0.00032 -0.00007
Cl6 -0.00069 0.00154 -0.00026
Cl7 -0.00099 -0.00008 -0.00078
Cl8 0.00024 -0.00068 0.00111
Cl9 0.00246 0.00033 0.00251
Cl10 0.00046 -0.00052 0.00151
Cl11 -0.00024 -0.00133 0.00044
Cl12 0.00168 0.00075 -0.00100
Cl13 0.00047 -0.00011 0.00016
Cl14 0.00024 0.00083 0.00162
Cl15 0.00118 0.00075 0.00119
Cl16 -0.00011 0.00022 -0.00085
Cl17 0.00020 -0.00082 0.00096
Cl18 0.00042 -0.00031 -0.00159
Cl19 0.00058 -0.00046 0.00010
Cl20 0.00110 -0.00122 0.00053
Cl21 -0.00135 -0.00298 -0.00199
Cl22 -0.00119 -0.00016 0.00073
Cl23 -0.01295 0.01644 -0.03460
Cl24 -0.00572 -0.00179 -0.00327
Cl25 0.00319 -0.00197 -0.00081
Cl26 0.00174 0.00164 0.00508
Cl27 -0.00005 0.00025 0.00209
K1 0.00015 0.00055 -0.00028
K2 0.00009 0.00040 -0.00089
Ag1 0.00164 0.00045 -0.00024
Ag2 -0.00306 -0.02200 0.00261
Sn1 -0.00053 0.00049 0.00216
Sn2 -0.00024 0.00002 -0.00009
Sn3 -0.00224 0.00023 -0.00252
Sn4 -0.00033 0.00023 -0.00143
Sn5 -0.00155 -0.00142 -0.00025
Sn6 -0.00108 -0.00023 0.00211
Sn7 0.00009 0.00044 0.00199
Sn8 0.02305 0.00800 0.02089
Sn9 -0.00083 -0.00100 -0.00281
Au1 0.00147 0.00062 0.00028
Au2 -0.00011 0.00021 -0.00021
Au3 0.00026 0.00003 -0.00036
Tl1 -0.00584 0.00288 0.00654
Tl2 -0.00006 0.00008 -0.00042

Cl23 moved by 0.00047 0.00433 -0.01435
Cl1 0.00306 0.00058 -0.00188
Cl2 -0.00047 0.00145 0.00061
Cl3 -0.00071 0.00004 -0.00053
Cl4 -0.00082 -0.00086 -0.00093
Cl5 -0.00060 -0.00040 -0.00007
Cl6 -0.00048 0.00115 -0.00038
Cl7 -0.00095 -0.00020 -0.00101
Cl8 0.00057 -0.00041 0.00015
Cl9 -0.00226 0.00035 -0.00200
Cl10 0.00003 -0.00035 0.00069
Cl11 -0.00042 -0.00120 -0.00005
Cl12 0.00195 0.00083 -0.00182
Cl13 0.00073 -0.00020 -0.00050
Cl14 0.00027 0.00046 0.00065
Cl15 0.00338 -0.00202 0.00010
Cl16 0.00052 -0.00055 0.00020
Cl17 -0.00013 -0.00122 0.00002
Cl18 0.00046 0.00009 -0.00131
Cl19 0.00045 -0.00017 -0.00009
Cl20 0.00016 0.00147 0.00034
Cl21 -0.00007 0.00185 0.00081
Cl22 -0.00141 -0.00016 0.00135
Cl23 0.01074 -0.01544 0.03311
Cl24 0.00599 0.00307 0.00161
Cl25 -0.00254 -0.00028 0.00121
Cl26 -0.00048 -0.00057 -0.00364
Cl27 -0.00014 -0.00265 -0.00031
K1 -0.00031 -0.00015 0.00051
K2 0.00006 -0.00005 0.00014
Ag1 0.00007 0.00120 -0.00030
Ag2 0.00217 0.02176 -0.00295
Sn1 -0.00040 -0.00029 -0.00130
Sn2 -0.00040 0.00046 0.00040
Sn3 -0.00047 -0.00083 0.00029
Sn4 -0.00034 0.00013 0.00026
Sn5 -0.00250 0.00003 -0.00020
Sn6 -0.00055 0.00097 0.00056
Sn7 -0.00077 -0.00013 -0.00137
Sn8 -0.02239 -0.00642 -0.01681
Sn9 -0.00042 0.00171 0.00017
Au1 0.00130 0.00017 0.00018
Au2 0.00006 0.00010 -0.00007
Au3 0.00028 0.00013 0.00000
Tl1 0.00722 -0.00308 -0.00589
Tl2 0.00055 -0.00036 0.00005

Cl24 moved by 0.01500 -0.00002 -0.00002
Cl1 0.00068 -0.00010 -0.00009
Cl2 -0.00135 0.00096 0.00068
Cl3 0.00035 -0.00005 -0.00052
Cl4 0.00081 0.00050 -0.00053
Cl5 -0.00072 -0.00063 -0.00004
Cl6 0.00063 0.00000 -0.00232
Cl7 -0.00124 -0.00046 -0.00093
Cl8 0.00018 -0.00052 0.00050
Cl9 0.00017 0.00178 -0.00220
Cl10 0.00072 0.00022 0.00074
Cl11 -0.00024 -0.00062 -0.00069
Cl12 0.00212 0.00083 -0.00171
Cl13 0.00068 -0.00018 -0.00027
Cl14 0.00030 0.00060 0.00096
Cl15 0.00243 -0.00083 0.00061
Cl16 0.00191 0.00176 0.00072
Cl17 -0.00032 -0.00138 0.00005
Cl18 0.00216 0.00465 -0.00352
Cl19 0.00029 -0.00015 -0.00002
Cl20 0.00055 0.00004 0.00040
Cl21 0.00003 -0.00187 -0.00175
Cl22 -0.00130 -0.00048 0.00094
Cl23 0.00452 0.00407 -0.00552
Cl24 -0.02091 -0.00638 0.01610
Cl25 -0.00152 -0.00061 0.00260
Cl26 0.00162 -0.00007 0.00040
Cl27 0.00123 0.00000 0.00137
K1 0.00184 -0.00148 0.00084
K2 -0.00018 0.00006 -0.00013
Ag1 -0.00064 0.00081 0.00116
Ag2 -0.00081 -0.00136 -0.00040
Sn1 -0.00013 0.00018 -0.00081
Sn2 -0.00032 0.00141 0.00032
Sn3 0.00006 -0.00064 0.00017
Sn4 -0.00053 -0.00051 0.00004
Sn5 -0.00186 -0.00032 -0.00029
Sn6 -0.00048 -0.00209 0.00073
Sn7 0.00044 0.00099 0.00111
Sn8 0.00831 0.00051 -0.00837
Sn9 -0.00107 0.00069 -0.00168
Au1 0.00152 0.00032 -0.00007
Au2 -0.00012 -0.00001 -0.00005
Au3 0.00031 0.00012 0.00003
Tl1 -0.00048 0.00053 0.00058
Tl2 0.00040 -0.00027 0.00087

Cl24 moved by -0.01500 0.00002 0.00002
Cl1 -0.00021 -0.00031 0.00011
Cl2 0.00029 -0.00068 0.00077
Cl3 -0.00021 0.00141 -0.00252
Cl4 -0.00012 -0.00048 -0.00052
Cl5 -0.00066 -0.00008 -0.00010
Cl6 -0.00178 0.00267 0.00166
Cl7 -0.00070 0.00018 -0.00086
Cl8 0.00064 -0.00057 0.00076
Cl9 0.00010 -0.00115 0.00288
Cl10 -0.00023 -0.00111 0.00146
Cl11 -0.00042 -0.00192 0.00109
Cl12 0.00150 0.00075 -0.00111
Cl13 0.00053 -0.00014 -0.00007
Cl14 0.00021 0.00069 0.00131
Cl15 0.00213 -0.00044 0.00069
Cl16 -0.00156 -0.00213 -0.00141
Cl17 0.00039 -0.00066 0.00093
Cl18 -0.00129 -0.00495 0.00065
Cl19 0.00076 -0.00049 0.00003
Cl20 0.00072 0.00018 0.00049
Cl21 -0.00142 0.00074 0.00058
Cl22 -0.00131 0.00017 0.00114
Cl23 -0.00645 -0.00272 0.00430
Cl24 0.02140 0.00802 -0.01756
Cl25 0.00216 -0.00167 -0.00216
Cl26 -0.00043 0.00115 0.00088
Cl27 -0.00141 -0.00245 0.00040
K1 -0.00198 0.00179 -0.00055
K2 0.00035 0.00030 -0.00061
Ag1 0.00231 0.00062 -0.00181
Ag2 -0.00017 0.00063 -0.00015
Sn1 -0.00082 0.00001 0.00167
Sn2 -0.00032 -0.00092 -0.00002
Sn3 -0.00283 0.00004 -0.00242
Sn4 -0.00014 0.00089 -0.00122
Sn5 -0.00219 -0.00106 -0.00015
Sn6 -0.00117 0.00283 0.00195
Sn7 -0.00113 -0.00070 -0.00049
Sn8 -0.00762 0.00128 0.01209
Sn9 -0.00017 0.00004 -0.00096
Au1 0.00125 0.00047 0.00054
Au2 0.00008 0.00033 -0.00023
Au3 0.00023 0.00003 -0.00038
Tl1 0.00170 -0.00060 0.00013
Tl2 -0.00002 -0.00001 -0.00121

Cl24 moved by -0.00268 0.01476 0.00002
Cl1 0.00005 -0.00020 -0.00013
Cl2 -0.00065 0.00028 0.00069
Cl3 -0.00037 0.00102 -0.00199
Cl4 0.00158 0.00112 -0.00085
Cl5 -0.00050 0.00007 -0.00040
Cl6 -0.00427 0.00607 0.00419
Cl7 -0.00068 0.00039 -0.00106
Cl8 0.00069 -0.00054 -0.00020
Cl9 0.00000 0.00027 0.00001
Cl10 -0.00012 -0.00044 0.00071
Cl11 -0.00036 -0.00139 0.00025
Cl12 0.00178 0.00081 -0.00145
Cl13 0.00075 -0.00015 -0.00010
Cl14 0.00025 0.00077 0.00166
Cl15 0.00241 -0.00076 0.00070
Cl16 0.00103 -0.00004 -0.00008
Cl17 -0.00014 -0.00119 0.00043
Cl18 0.00487 0.00608 -0.00482
Cl19 0.00055 -0.00041 -0.00011
Cl20 0.00044 0.00065 0.00059
Cl21 -0.00166 0.00083 0.00136
Cl22 -0.00118 -0.00064 0.00119
Cl23 0.00060 0.00061 -0.00189
Cl24 -0.00324 -0.05861 0.00436
Cl25 0.00047 0.00532 -0.01319
Cl26 0.00081 0.00039 0.00072
Cl27 -0.00011 0.00009 0.00179
K1 -0.00124 0.00177 -0.00017
K2 0.00012 0.00026 -0.00033
Ag1 0.00383 0.03366 0.01514
Ag2 -0.00100 -0.00077 -0.00026
Sn1 0.00181 -0.00076 0.00174
Sn2 0.00005 -0.00288 0.00108
Sn3 -0.00165 -0.00033 -0.00021
Sn4 -0.00054 0.00015 0.00014
Sn5 -0.00210 -0.00050 -0.00079
Sn6 -0.00304 -0.00282 0.00026
Sn7 -0.00037 -0.00080 -0.00167
Sn8 0.00129 0.01001 -0.00558
Sn9 -0.00165 0.00037 -0.00190
Au1 0.00139 0.00016 -0.00002
Au2 0.00013 0.00011 -0.00019
Au3 0.00046 0.00002 -0.00026
Tl1 0.00041 0.00046 0.00040
Tl2 -0.00088 0.00146 0.00023

Cl24 moved by 0.00268 -0.01476 -0.00002
Cl1 0.00040 -0.00021 0.00015
Cl2 -0.00041 -0.00002 0.00075
Cl3 0.00050 0.00033 -0.00102
Cl4 -0.00092 -0.00114 -0.00018
Cl5 -0.00086 -0.00081 0.00026
Cl6 0.00309 -0.00334 -0.00476
Cl7 -0.00127 -0.00068 -0.00073
Cl8 0.00012 -0.00055 0.00147
Cl9 0.00027 0.00037 0.00066
Cl10 0.00061 -0.00042 0.00149
Cl11 -0.00031 -0.00114 0.00013
Cl12 0.00185 0.00077 -0.00137
Cl13 0.00046 -0.00017 -0.00025
Cl14 0.00026 0.00052 0.00060
Cl15 0.00214 -0.00051 0.00059
Cl16 -0.00064 -0.00027 -0.00058
Cl17 0.00021 -0.00085 0.00054
Cl18 -0.00413 -0.00644 0.00204
Cl19 0.00049 -0.00023 0.00011
Cl20 0.00084 -0.00043 0.00030
Cl21 0.00029 -0.00197 -0.00254
Cl22 -0.00143 0.00033 0.00089
Cl23 -0.00271 0.00060 0.00081
Cl24 0.00347 0.05763 -0.00732
Cl25 0.00016 -0.00732 0.01331
Cl26 0.00040 0.00066 0.00055
Cl27 -0.00009 -0.00249 0.00000
K1 0.00120 -0.00153 0.00051
K2 0.00004 0.00010 -0.00041
Ag1 -0.00200 -0.02958 -0.01458
Ag2 0.00002 0.00007 -0.00030
Sn1 -0.00271 0.00098 -0.00088
Sn2 -0.00070 0.00338 -0.00075
Sn3 -0.00111 -0.00026 -0.00204
Sn4 -0.00013 0.00021 -0.00131
Sn5 -0.00194 -0.00089 0.00036
Sn6 0.00147 0.00359 0.00241
Sn7 -0.00032 0.00110 0.00231
Sn8 -0.00050 -0.00841 0.00950
Sn9 0.00042 0.00037 -0.00071
Au1 0.00138 0.00063 0.00048
Au2 -0.00017 0.00021 -0.00010
Au3 0.00008 0.00013 -0.00009
Tl1 0.00082 -0.00055 0.00030
Tl2 0.00138 -0.00176 -0.00060

Cl24 moved by -0.00047 -0.00433 0.01435
Cl1 0.00014 -0.00037 0.00018
Cl2 0.00079 -0.00114 0.00086
Cl3 0.00030 0.00125 -0.00283
Cl4 -0.00014 -0.00052 -0.00096
Cl5 -0.00066 -0.00059 -0.00060
Cl6 -0.00365 0.00449 0.00248
Cl7 -0.00100 -0.00012 -0.00051
Cl8 -0.00059 -0.00190 0.00585
Cl9 0.00023 -0.00553 0.01076
Cl10 0.00036 -0.00104 0.00200
Cl11 -0.00029 -0.00170 0.00098
Cl12 0.00111 0.00080 -0.00054
Cl13 0.00060 -0.00011 0.00023
Cl14 0.00029 0.00084 0.00196
Cl15 0.00208 -0.00030 0.00089
Cl16 0.00067 -0.00012 -0.00124
Cl17 0.00099 -0.00033 0.00185
Cl18 -0.00458 -0.00868 0.00026
Cl19 0.00083 -0.00055 0.00061
Cl20 0.00081 -0.00020 0.00025
Cl21 -0.00101 -0.00044 -0.00200
Cl22 -0.00191 0.00185 0.00127
Cl23 -0.00801 -0.00296 -0.00334
Cl24 0.01836 0.02670 -0.06436
Cl25 0.00211 -0.00905 0.00056
Cl26 0.00013 0.00181 0.00102
Cl27 -0.00011 -0.00081 0.00043
K1 0.00004 0.00005 0.00104
K2 0.00040 0.00059 -0.00145
Ag1 0.00363 -0.00244 -0.00090
Ag2 0.00011 0.00098 0.00032
Sn1 -0.00255 0.00118 0.00122
Sn2 0.00020 -0.00187 0.00021
Sn3 -0.00401 0.00149 -0.00825
Sn4 0.00003 0.00066 -0.00254
Sn5 -0.00253 -0.00193 -0.00071
Sn6 0.00036 0.00267 0.00545
Sn7 -0.00064 -0.00099 0.00198
Sn8 -0.00873 -0.00141 0.05035
Sn9 -0.00077 -0.00055 -0.00190
Au1 0.00118 0.00080 0.00062
Au2 0.00019 0.00050 -0.00045
Au3 0.00011 0.00025 -0.00079
Tl1 0.00205 -0.00073 0.00000
Tl2 0.00310 -0.00054 -0.00022

Cl24 moved by 0.00047 0.00433 -0.01435
Cl1 0.00033 -0.00003 -0.00015
Cl2 -0.00187 0.00143 0.00060
Cl3 -0.00016 0.00009 -0.00017
Cl4 0.00084 0.00054 -0.00010
Cl5 -0.00072 -0.00012 0.00045
Cl6 0.00250 -0.00184 -0.00315
Cl7 -0.00094 -0.00016 -0.00129
Cl8 0.00142 0.00079 -0.00451
Cl9 0.00005 0.00625 -0.01024
Cl10 0.00013 0.00017 0.00019
Cl11 -0.00037 -0.00082 -0.00061
Cl12 0.00252 0.00078 -0.00228
Cl13 0.00061 -0.00020 -0.00057
Cl14 0.00022 0.00045 0.00031
Cl15 0.00247 -0.00098 0.00041
Cl16 -0.00026 -0.00018 0.00059
Cl17 -0.00094 -0.00173 -0.00088
Cl18 0.00535 0.00828 -0.00311
Cl19 0.00020 -0.00008 -0.00060
Cl20 0.00047 0.00043 0.00065
Cl21 -0.00041 -0.00066 0.00087
Cl22 -0.00069 -0.00221 0.00081
Cl23 0.00601 0.00424 0.00232
Cl24 -0.01927 -0.02599 0.06606
Cl25 -0.00151 0.00699 -0.00017
Cl26 0.00108 -0.00076 0.00025
Cl27 -0.00007 -0.00163 0.00134
K1 -0.00012 0.00022 -0.00072
K2 -0.00026 -0.00024 0.00072
Ag1 -0.00193 0.00399 0.00025
Ag2 -0.00110 -0.00170 -0.00087
Sn1 0.00163 -0.00098 -0.00039
Sn2 -0.00084 0.00239 0.00011
Sn3 0.00134 -0.00209 0.00604
Sn4 -0.00069 -0.00031 0.00139
Sn5 -0.00150 0.00056 0.00025
Sn6 -0.00201 -0.00201 -0.00277
Sn7 -0.00004 0.00130 -0.00141
Sn8 0.01068 0.00393 -0.04995
Sn9 -0.00047 0.00129 -0.00071
Au1 0.00159 0.00000 -0.00016
Au2 -0.00023 -0.00019 0.00016
Au3 0.00043 -0.00010 0.00045
Tl1 -0.00086 0.00066 0.00069
Tl2 -0.00262 0.00025 -0.00011

Cl25 moved by 0.01500 -0.00002 -0.00002
Cl1 0.00842 0.00159 0.00303
Cl2 0.00430 0.00279 0.00635
Cl3 0.00449 0.00119 -0.00215
Cl4 0.00100 0.00035 -0.00092
Cl5 0.00039 -0.00189 -0.00259
Cl6 -0.00072 0.00164 -0.00059
Cl7 -0.00114 -0.00015 -0.00095
Cl8 0.00007 -0.00061 0.00079
Cl9 0.00031 0.00007 -0.00291
Cl10 0.00045 -0.00042 0.00126
Cl11 -0.00029 -0.00110 0.00028
Cl12 0.00193 0.00082 -0.00140
Cl13 0.00069 -0.00020 0.00010
Cl14 0.00040 0.00068 0.00205
Cl15 0.00352 -0.00162 0.00120
Cl16 0.00109 -0.00105 -0.00039
Cl17 -0.00079 -0.00250 0.00099
Cl18 0.00045 -0.00058 -0.00238
Cl19 0.00005 0.00009 0.00021
Cl20 0.00066 0.00272 -0.00126
Cl21 -0.00107 -0.00159 -0.00123
Cl22 -0.00144 -0.00114 0.00113
Cl23 0.01327 -0.00956 -0.00006
Cl24 -0.00165 0.00054 0.00095
Cl25 -0.04157 0.01840 -0.00463
Cl26 0.00079 0.00068 0.00089
Cl27 0.00291 -0.00002 0.00500
K1 0.00003 0.00055 -0.00008
K2 -0.00042 0.00018 -0.00077
Ag1 0.00090 0.00043 -0.00028
Ag2 -0.00258 -0.00127 0.00104
Sn1 -0.00144 -0.00395 -0.00122
Sn2 -0.00018 -0.00017 0.00096
Sn3 0.00079 -0.00068 -0.00065
Sn4 -0.00059 -0.00014 -0.00099
Sn5 -0.00177 0.00004 -0.00204
Sn6 -0.00226 0.00061 0.00296
Sn7 0.00284 0.00099 0.00032
Sn8 0.00867 -0.00859 -0.00100
Sn9 -0.00189 0.00086 -0.00276
Au1 0.00256 0.00233 0.00043
Au2 -0.00015 0.00004 -0.00021
Au3 0.00027 0.00028 -0.00036
Tl1 -0.00166 -0.00025 0.00168
Tl2 0.00037 -0.00040 0.00019

Cl25 moved by -0.01500 0.00002 0.00002
Cl1 -0.00810 -0.00203 -0.00306
Cl2 -0.00544 -0.00258 -0.00505
Cl3 -0.00453 0.00013 -0.00083
Cl4 -0.00031 -0.00034 -0.00012
Cl5 -0.00176 0.00117 0.00249
Cl6 -0.00044 0.00104 -0.00006
Cl7 -0.00079 -0.00013 -0.00084
Cl8 0.00075 -0.00048 0.00047
Cl9 -0.00004 0.00058 0.00350
Cl10 0.00004 -0.00045 0.00093
Cl11 -0.00037 -0.00142 0.00010
Cl12 0.00170 0.00076 -0.00143
Cl13 0.00052 -0.00012 -0.00045
Cl14 0.00011 0.00060 0.00020
Cl15 0.00101 0.00036 0.00008
Cl16 -0.00070 0.00074 -0.00026
Cl17 0.00087 0.00048 -0.00002
Cl18 0.00043 0.00036 -0.00050
Cl19 0.00099 -0.00073 -0.00021
Cl20 0.00061 -0.00243 0.00211
Cl21 -0.00034 0.00049 0.00009
Cl22 -0.00117 0.00084 0.00095
Cl23 -0.01496 0.01041 -0.00095
Cl24 0.00203 0.00088 -0.00264
Cl25 0.04266 -0.02030 0.00540
Cl26 0.00041 0.00038 0.00038
Cl27 -0.00312 -0.00242 -0.00319
K1 -0.00019 -0.00016 0.00032
K2 0.00058 0.00018 0.00004
Ag1 0.00083 0.00123 -0.00030
Ag2 0.00167 0.00057 -0.00159
Sn1 0.00000 0.00441 0.00189
Sn2 -0.00046 0.00067 -0.00065
Sn3 -0.00355 0.00008 -0.00158
Sn4 -0.00008 0.00050 -0.00016
Sn5 -0.00229 -0.00144 0.00162
Sn6 0.00063 0.00010 -0.00033
Sn7 -0.00355 -0.00071 0.00028
Sn8 -0.00787 0.01002 0.00480
Sn9 0.00066 -0.00013 0.00015
Au1 0.00018 -0.00158 0.00002
Au2 0.00011 0.00027 -0.00008
Au3 0.00027 -0.00013 0.00001
Tl1 0.00287 0.00019 -0.00096
Tl2 0.00012 0.00012 -0.00057

Cl25 moved by -0.00268 0.01476 0.00002
Cl1 -0.00708 -0.00210 -0.00268
Cl2 0.00201 -0.00028 0.00299
Cl3 -0.00016 -0.00062 -0.00080
Cl4 0.00016 0.00001 -0.00033
Cl5 -0.00333 0.00147 0.00488
Cl6 -0.00045 0.00076 -0.00040
Cl7 -0.00068 0.00006 -0.00057
Cl8 0.00069 -0.00056 0.00037
Cl9 0.00024 -0.00093 0.00279
Cl10 0.00005 -0.00028 0.00084
Cl11 -0.00032 -0.00133 0.00009
Cl12 0.00165 0.00084 -0.00129
Cl13 0.00056 -0.00028 -0.00012
Cl14 0.00026 0.00061 0.00036
Cl15 0.00082 0.00091 -0.00002
Cl16 -0.00070 0.00111 -0.00041
Cl17 0.00155 0.00101 0.00094
Cl18 0.00062 0.00099 -0.00061
Cl19 0.00089 -0.00099 -0.00057
Cl20 0.00111 0.00268 -0.00091
Cl21 -0.00098 0.00172 0.00011
Cl22 -0.00191 0.00327 0.00139
Cl23 -0.01209 -0.00011 -0.00251
Cl24 0.00104 0.00703 -0.00736
Cl25 0.02597 -0.08320 -0.01045
Cl26 0.00065 0.00000 0.00028
Cl27 0.00083 -0.00209 0.00175
K1 0.00013 -0.00087 0.00069
K2 0.00044 0.00037 0.00015
Ag1 0.00065 0.00299 -0.00631
Ag2 -0.00093 0.00154 -0.00104
Sn1 0.00864 0.00735 0.00456
Sn2 -0.00028 0.00112 -0.00210
Sn3 -0.00313 0.00080 -0.00126
Sn4 -0.00017 -0.00001 -0.00047
Sn5 -0.00322 -0.00276 0.00153
Sn6 0.00019 -0.00182 0.00014
Sn7 -0.00132 -0.00678 0.00022
Sn8 -0.01364 0.06514 0.01876
Sn9 -0.00094 0.00145 -0.00143
Au1 -0.00041 0.00132 -0.00006
Au2 0.00016 0.00003 0.00005
Au3 0.00037 0.00023 -0.00057
Tl1 0.00248 0.00018 -0.00071
Tl2 -0.00042 0.00005 0.00010

Cl25 moved by 0.00268 -0.01476 -0.00002
Cl1 0.00751 0.00169 0.00269
Cl2 -0.00304 0.00057 -0.00153
Cl3 0.00035 0.00195 -0.00218
Cl4 0.00053 -0.00001 -0.00071
Cl5 0.00191 -0.00220 -0.00491
Cl6 -0.00072 0.00192 -0.00024
Cl7 -0.00126 -0.00034 -0.00122
Cl8 0.00013 -0.00053 0.00089
Cl9 0.00003 0.00161 -0.00219
Cl10 0.00044 -0.00059 0.00135
Cl11 -0.00035 -0.00119 0.00029
Cl12 0.00198 0.00075 -0.00153
Cl13 0.00065 -0.00003 -0.00023
Cl14 0.00024 0.00067 0.00189
Cl15 0.00371 -0.00216 0.00131
Cl16 0.00110 -0.00143 -0.00024
Cl17 -0.00149 -0.00306 0.00003
Cl18 0.00025 -0.00121 -0.00228
Cl19 0.00015 0.00035 0.00057
Cl20 0.00021 -0.00246 0.00179
Cl21 -0.00042 -0.00285 -0.00125
Cl22 -0.00067 -0.00360 0.00067
Cl23 0.01021 0.00133 0.00147
Cl24 -0.00066 -0.00584 0.00586
Cl25 -0.02692 0.08542 0.01183
Cl26 0.00055 0.00106 0.00099
Cl27 -0.00108 -0.00037 -0.00003
K1 -0.00029 0.00126 -0.00046
K2 -0.00028 -0.00002 -0.00089
Ag1 0.00108 -0.00134 0.00583
Ag2 -0.00004 -0.00227 0.00048
Sn1 -0.00971 -0.00701 -0.00378
Sn2 -0.00037 -0.00060 0.00241
Sn3 0.00039 -0.00139 -0.00098
Sn4 -0.00050 0.00037 -0.00069
Sn5 -0.00082 0.00138 -0.00197
Sn6 -0.00182 0.00254 0.00252
Sn7 0.00062 0.00713 0.00039
Sn8 0.01594 -0.06793 -0.01611
Sn9 -0.00029 -0.00072 -0.00116
Au1 0.00314 -0.00043 0.00050
Au2 -0.00020 0.00028 -0.00033
Au3 0.00018 -0.00008 0.00022
Tl1 -0.00128 -0.00027 0.00141
Tl2 0.00091 -0.00035 -0.00047

Cl25 moved by -0.00047 -0.00433 0.01435
Cl1 0.00362 0.00064 0.00131
Cl2 0.00458 0.00254 0.00411
Cl3 -0.00189 0.00152 -0.00287
Cl4 0.00061 0.00028 -0.00081
Cl5 -0.00382 0.00387 0.00238
Cl6 0.00016 0.00149 -0.00075
Cl7 -0.00092 0.00001 -0.00061
Cl8 0.00014 -0.00071 0.00132
Cl9 -0.00080 0.00194 0.00347
Cl10 0.00038 -0.00045 0.00137
Cl11 -0.00030 -0.00118 0.00045
Cl12 0.00154 0.00085 -0.00107
Cl13 0.00058 -0.00029 0.00023
Cl14 0.00036 0.00063 0.00192
Cl15 0.00277 -0.00103 0.00100
Cl16 0.00046 -0.00059 -0.00060
Cl17 -0.00020 -0.00160 0.00108
Cl18 -0.00007 -0.00055 -0.00220
Cl19 0.00061 -0.00016 0.00058
Cl20 -0.00018 -0.00151 0.00110
Cl21 -0.00086 -0.00090 -0.00136
Cl22 -0.00141 -0.00042 0.00118
Cl23 0.00287 -0.00137 -0.00187
Cl24 0.00236 -0.01387 -0.00236
Cl25 -0.00875 0.01035 -0.03324
Cl26 0.00071 0.00056 0.00083
Cl27 0.00662 0.00165 0.00645
K1 -0.00046 0.00043 -0.00021
K2 0.00009 0.00038 -0.00094
Ag1 -0.00279 -0.00041 0.01292
Ag2 -0.00075 -0.00078 0.00079
Sn1 -0.00235 -0.00280 0.00305
Sn2 0.00017 0.00001 -0.00117
Sn3 -0.00156 -0.00043 -0.00344
Sn4 -0.00029 -0.00010 -0.00143
Sn5 -0.00187 -0.00059 -0.00129
Sn6 -0.00075 0.00069 0.00305
Sn7 0.00010 0.00107 0.00089
Sn8 -0.00018 -0.00178 0.00970
Sn9 -0.00186 0.00165 -0.00345
Au1 0.00211 0.00086 0.00033
Au2 0.00003 0.00002 -0.00011
Au3 0.00032 0.00004 -0.00047
Tl1 -0.00005 -0.00018 0.00113
Tl2 0.00094 0.00023 -0.00041

Cl25 moved by 0.00047 0.00433 -0.01435
Cl1 -0.00316 -0.00105 -0.00129
Cl2 -0.00574 -0.00234 -0.00269
Cl3 0.00203 -0.00018 -0.00014
Cl4 0.00009 -0.00027 -0.00024
Cl5 0.00238 -0.00450 -0.00250
Cl6 -0.00128 0.00117 0.00009
Cl7 -0.00102 -0.00029 -0.00118
Cl8 0.00068 -0.00038 -0.00007
Cl9 0.00113 -0.00130 -0.00296
Cl10 0.00011 -0.00041 0.00082
Cl11 -0.00036 -0.00134 -0.00007
Cl12 0.00209 0.00073 -0.00176
Cl13 0.00063 -0.00003 -0.00057
Cl14 0.00015 0.00066 0.00035
Cl15 0.00178 -0.00024 0.00030
Cl16 -0.00007 0.00028 -0.00005
Cl17 0.00027 -0.00045 -0.00010
Cl18 0.00094 0.00032 -0.00069
Cl19 0.00042 -0.00046 -0.00060
Cl20 0.00149 0.00176 -0.00022
Cl21 -0.00055 -0.00020 0.00020
Cl22 -0.00121 0.00011 0.00090
Cl23 -0.00497 0.00261 0.00077
Cl24 -0.00196 0.01483 0.00069
Cl25 0.00941 -0.01253 0.03254
Cl26 0.00050 0.00049 0.00044
Cl27 -0.00664 -0.00399 -0.00456
K1 0.00029 -0.00004 0.00044
K2 0.00006 -0.00003 0.00020
Ag1 0.00439 0.00188 -0.01241
Ag2 -0.00024 0.00007 -0.00134
Sn1 0.00141 0.00302 -0.00218
Sn2 -0.00080 0.00049 0.00146
Sn3 -0.00117 -0.00016 0.00123
Sn4 -0.00038 0.00046 0.00027
Sn5 -0.00218 -0.00080 0.00084
Sn6 -0.00087 0.00003 -0.00037
Sn7 -0.00078 -0.00079 -0.00028
Sn8 0.00087 0.00378 -0.00575
Sn9 0.00061 -0.00088 0.00080
Au1 0.00065 -0.00005 0.00014
Au2 -0.00007 0.00029 -0.00018
Au3 0.00023 0.00012 0.00012
Tl1 0.00128 0.00010 -0.00044
Tl2 -0.00044 -0.00051 0.00003

Cl26 moved by 0.01500 -0.00002 -0.00002
Cl1 0.00006 -0.00015 -0.00007
Cl2 -0.00036 0.00005 0.00049
Cl3 0.00036 0.00130 -0.00240
Cl4 0.00003 -0.00040 -0.00040
Cl5 -0.00030 -0.00051 -0.00006
Cl6 -0.00040 0.00170 -0.00029
Cl7 -0.00062 -0.00007 -0.00081
Cl8 0.00249 0.00065 -0.00125
Cl9 0.00027 0.00044 0.00025
Cl10 0.00026 -0.00111 0.00130
Cl11 0.00070 -0.00297 0.00141
Cl12 0.00149 0.00065 -0.00127
Cl13 0.00348 -0.00634 -0.00612
Cl14 0.00042 0.00147 0.00236
Cl15 0.00204 -0.00054 0.00055
Cl16 0.00036 -0.00102 -0.00120
Cl17 0.00013 -0.00078 0.00041
Cl18 0.00115 -0.00153 -0.00161
Cl19 0.00072 -0.00023 -0.00008
Cl20 0.00079 0.00004 0.00035
Cl21 -0.00069 -0.00066 -0.00067
Cl22 -0.00118 -0.00014 0.00069
Cl23 -0.00101 0.00080 0.00067
Cl24 0.00122 0.00105 -0.00119
Cl25 0.00049 -0.00102 0.00034
Cl26 -0.02340 0.02501 0.00943
Cl27 0.00175 -0.00688 0.00214
K1 -0.00007 0.00029 -0.00001
K2 0.00118 -0.00032 -0.00041
Ag1 -0.00067 0.00045 -0.00085
Ag2 -0.00009 -0.00041 -0.00059
Sn1 -0.00089 -0.00021 0.00111
Sn2 -0.00119 -0.00048 -0.00026
Sn3 -0.00227 -0.00050 -0.00015
Sn4 0.00004 0.00171 -0.00082
Sn5 -0.00184 -0.00124 -0.00062
Sn6 -0.00108 0.00133 0.00167
Sn7 -0.00078 0.00008 0.00066
Sn8 0.00012 0.00055 0.00216
Sn9 0.01136 -0.01195 -0.00611
Au1 0.00128 0.00035 0.00025
Au2 -0.00022 0.00167 0.00060
Au3 0.00041 0.00004 0.00008
Tl1 0.00089 0.00000 0.00055
Tl2 0.00356 -0.00013 -0.00024

Cl26 moved by -0.01500 0.00002 0.00002
Cl1 0.00040 -0.00025 0.00009
Cl2 -0.00071 0.00023 0.00095
Cl3 -0.00021 0.00005 -0.00063
Cl4 0.00067 0.00041 -0.00064
Cl5 -0.00109 -0.00021 -0.00008
Cl6 -0.00077 0.00100 -0.00035
Cl7 -0.00133 -0.00021 -0.00098
Cl8 -0.00172 -0.00177 0.00256
Cl9 -0.00001 0.00023 0.00034
Cl10 0.00024 0.00022 0.00091
Cl11 -0.00133 0.00038 -0.00098
Cl12 0.00214 0.00093 -0.00155
Cl13 -0.00230 0.00610 0.00590
Cl14 0.00009 -0.00017 -0.00008
Cl15 0.00251 -0.00073 0.00074
Cl16 0.00004 0.00068 0.00053
Cl17 -0.00007 -0.00127 0.00055
Cl18 -0.00027 0.00128 -0.00128
Cl19 0.00032 -0.00042 0.00008
Cl20 0.00048 0.00019 0.00054
Cl21 -0.00072 -0.00046 -0.00049
Cl22 -0.00142 -0.00019 0.00138
Cl23 -0.00106 0.00044 -0.00174
Cl24 -0.00083 0.00027 -0.00049
Cl25 0.00011 -0.00119 0.00005
Cl26 0.02421 -0.02373 -0.00817
Cl27 -0.00194 0.00454 -0.00039
K1 -0.00010 0.00010 0.00024
K2 -0.00102 0.00067 -0.00033
Ag1 0.00238 0.00120 0.00031
Ag2 -0.00090 -0.00031 0.00004
Sn1 -0.00003 0.00040 -0.00024
Sn2 0.00058 0.00094 0.00054
Sn3 -0.00047 -0.00009 -0.00208
Sn4 -0.00074 -0.00131 -0.00036
Sn5 -0.00221 -0.00014 0.00018
Sn6 -0.00056 -0.00059 0.00101
Sn7 0.00009 0.00023 -0.00005
Sn8 0.00064 0.00112 0.00170
Sn9 -0.01242 0.01251 0.00338
Au1 0.00150 0.00044 0.00021
Au2 0.00022 -0.00134 -0.00087
Au3 0.00014 0.00011 -0.00042
Tl1 0.00033 -0.00007 0.00016
Tl2 -0.00286 -0.00022 -0.00019

Cl26 moved by -0.00268 0.01476 0.00002
Cl1 0.00013 -0.00032 0.00002
Cl2 -0.00077 0.00015 0.00109
Cl3 -0.00025 -0.00030 -0.00028
Cl4 0.00080 0.00053 -0.00119
Cl5 -0.00072 -0.00009 -0.00087
Cl6 -0.00044 -0.00065 -0.00084
Cl7 -0.00023 0.00027 -0.00096
Cl8 0.00346 0.00077 -0.00261
Cl9 0.00152 0.00042 0.00149
Cl10 -0.00157 0.00271 -0.00069
Cl11 -0.00275 0.00416 -0.00175
Cl12 0.00087 0.00152 -0.00120
Cl13 -0.00339 0.00055 0.00558
Cl14 0.00047 0.00012 0.00177
Cl15 0.00250 -0.00079 0.00114
Cl16 -0.00019 0.00114 0.00050
Cl17 -0.00005 -0.00128 0.00105
Cl18 -0.00027 0.00169 -0.00161
Cl19 0.00038 0.00101 0.00039
Cl20 0.00057 0.00017 0.00058
Cl21 -0.00046 -0.00006 0.00013
Cl22 -0.00138 -0.00020 0.00160
Cl23 -0.00040 0.00006 0.00028
Cl24 -0.00059 0.00035 0.00045
Cl25 0.00041 -0.00163 0.00006
Cl26 0.02954 -0.12614 -0.03564
Cl27 -0.00400 0.00351 -0.00220
K1 -0.00112 -0.00235 0.00007
K2 -0.00064 0.00075 0.00220
Ag1 0.00166 0.00249 0.00013
Ag2 -0.00073 0.00037 0.00025
Sn1 0.00022 0.00064 -0.00065
Sn2 -0.00341 0.00236 0.00191
Sn3 -0.00288 -0.00181 0.00085
Sn4 0.00336 -0.00607 0.00179
Sn5 -0.00207 0.00009 -0.00082
Sn6 -0.00055 -0.00152 0.00133
Sn7 -0.00038 -0.00017 -0.00089
Sn8 -0.00029 0.00131 0.00009
Sn9 -0.01731 0.11769 0.03185
Au1 0.00136 0.00063 0.00014
Au2 -0.00520 -0.00007 -0.00135
Au3 0.00046 0.00015 -0.00090
Tl1 0.00078 -0.00040 -0.00061
Tl2 0.00355 -0.00177 -0.00163

Cl26 moved by 0.00268 -0.01476 -0.00002
Cl1 0.00033 -0.00009 0.00000
Cl2 -0.00030 0.00013 0.00036
Cl3 0.00038 0.00165 -0.00272
Cl4 -0.00011 -0.00052 0.00015
Cl5 -0.00067 -0.00063 0.00073
Cl6 -0.00073 0.00334 0.00020
Cl7 -0.00171 -0.00055 -0.00083
Cl8 -0.00264 -0.00185 0.00387
Cl9 -0.00125 0.00025 -0.00088
Cl10 0.00211 -0.00366 0.00290
Cl11 0.00214 -0.00669 0.00218
Cl12 0.00276 0.00005 -0.00161
Cl13 0.00452 -0.00086 -0.00580
Cl14 0.00003 0.00115 0.00046
Cl15 0.00206 -0.00049 0.00016
Cl16 0.00059 -0.00146 -0.00116
Cl17 0.00011 -0.00078 -0.00007
Cl18 0.00114 -0.00191 -0.00129
Cl19 0.00065 -0.00164 -0.00037
Cl20 0.00071 0.00005 0.00031
Cl21 -0.00095 -0.00106 -0.00130
Cl22 -0.00123 -0.00013 0.00048
Cl23 -0.00165 0.00118 -0.00130
Cl24 0.00098 0.00098 -0.00213
Cl25 0.00019 -0.00059 0.00033
Cl26 -0.02657 0.11922 0.03414
Cl27 0.00366 -0.00576 0.00390
K1 0.00098 0.00275 0.00018
K2 0.00080 -0.00043 -0.00290
Ag1 0.00005 -0.00083 -0.00068
Ag2 -0.00026 -0.00108 -0.00080
Sn1 -0.00113 -0.00043 0.00149
Sn2 0.00279 -0.00187 -0.00160
Sn3 0.00013 0.00122 -0.00308
Sn4 -0.00407 0.00642 -0.00300
Sn5 -0.00198 -0.00146 0.00039
Sn6 -0.00108 0.00224 0.00135
Sn7 -0.00030 0.00048 0.00150
Sn8 0.00103 0.00036 0.00375
Sn9 0.01448 -0.10912 -0.03186
Au1 0.00142 0.00017 0.00033
Au2 0.00513 0.00042 0.00107
Au3 0.00010 0.00002 0.00058
Tl1 0.00044 0.00032 0.00131
Tl2 -0.00306 0.00145 0.00126

Cl26 moved by -0.00047 -0.00433 0.01435
Cl1 0.00048 -0.00030 0.00049
Cl2 -0.00057 0.00012 0.00103
Cl3 -0.00025 0.00021 -0.00068
Cl4 0.00009 -0.00011 -0.00062
Cl5 -0.00044 -0.00038 -0.00033
Cl6 -0.00050 0.00122 -0.00055
Cl7 -0.00114 -0.00019 -0.00108
Cl8 -0.00147 -0.00154 0.00203
Cl9 0.00002 0.00007 0.00067
Cl10 0.00027 -0.00056 0.00086
Cl11 0.00121 -0.00309 0.00082
Cl12 0.00205 0.00061 -0.00147
Cl13 -0.00277 0.00601 0.00254
Cl14 0.00109 0.00214 0.00328
Cl15 0.00229 -0.00054 0.00082
Cl16 0.00018 -0.00006 -0.00021
Cl17 0.00017 -0.00096 0.00073
Cl18 0.00023 0.00026 -0.00133
Cl19 0.00046 -0.00050 0.00012
Cl20 0.00062 0.00008 0.00060
Cl21 -0.00067 -0.00052 -0.00044
Cl22 -0.00137 -0.00019 0.00132
Cl23 0.00066 0.00092 0.00353
Cl24 0.00010 0.00076 -0.00079
Cl25 0.00050 -0.00127 0.00033
Cl26 0.00275 0.00239 -0.01838
Cl27 0.00205 -0.00586 0.00028
K1 -0.00006 0.00043 0.00045
K2 -0.00029 0.00066 0.00066
Ag1 0.00019 0.00066 -0.00008
Ag2 -0.00040 0.00012 -0.00098
Sn1 -0.00062 0.00064 -0.00051
Sn2 0.00001 0.00021 0.00081
Sn3 -0.00104 0.00011 -0.00229
Sn4 -0.00051 0.00105 -0.00004
Sn5 -0.00197 -0.00129 -0.00154
Sn6 -0.00050 0.00047 0.00109
Sn7 -0.00030 0.00015 -0.00010
Sn8 -0.00047 0.00063 0.00139
Sn9 -0.00228 -0.00269 0.00830
Au1 0.00131 0.00055 0.00003
Au2 0.00050 0.00044 -0.00100
Au3 0.00016 -0.00012 -0.00005
Tl1 0.00080 -0.00031 -0.00016
Tl2 -0.00057 -0.00044 0.00043

Cl26 moved by 0.00047 0.00433 -0.01435
Cl1 -0.00001 -0.00010 -0.00046
Cl2 -0.00050 0.00017 0.00042
Cl3 0.00041 0.00114 -0.00235
Cl4 0.00061 0.00013 -0.00042
Cl5 -0.00094 -0.00034 0.00020
Cl6 -0.00067 0.00148 -0.00009
Cl7 -0.00080 -0.00009 -0.00071
Cl8 0.00224 0.00043 -0.00074
Cl9 0.00024 0.00060 -0.00008
Cl10 0.00024 -0.00032 0.00135
Cl11 -0.00183 0.00051 -0.00041
Cl12 0.00159 0.00096 -0.00136
Cl13 0.00392 -0.00626 -0.00287
Cl14 -0.00056 -0.00083 -0.00097
Cl15 0.00226 -0.00073 0.00047
Cl16 0.00022 -0.00026 -0.00044
Cl17 -0.00011 -0.00109 0.00024
Cl18 0.00064 -0.00049 -0.00156
Cl19 0.00057 -0.00015 -0.00012
Cl20 0.00065 0.00015 0.00029
Cl21 -0.00074 -0.00059 -0.00071
Cl22 -0.00123 -0.00014 0.00075
Cl23 -0.00279 0.00031 -0.00475
Cl24 0.00027 0.00056 -0.00087
Cl25 0.00011 -0.00095 0.00006
Cl26 -0.00148 -0.00070 0.01966
Cl27 -0.00229 0.00347 0.00151
K1 -0.00010 -0.00003 -0.00021
K2 0.00041 -0.00036 -0.00117
Ag1 0.00152 0.00099 -0.00047
Ag2 -0.00058 -0.00085 0.00043
Sn1 -0.00031 -0.00044 0.00136
Sn2 -0.00061 0.00026 -0.00052
Sn3 -0.00169 -0.00070 0.00006
Sn4 -0.00019 -0.00066 -0.00113
Sn5 -0.00207 -0.00010 0.00109
Sn6 -0.00114 0.00026 0.00158
Sn7 -0.00039 0.00016 0.00070
Sn8 0.00124 0.00105 0.00245
Sn9 0.00112 0.00276 -0.01112
Au1 0.00146 0.00024 0.00043
Au2 -0.00051 -0.00013 0.00072
Au3 0.00038 0.00027 -0.00029
Tl1 0.00041 0.00024 0.00086
Tl2 0.00102 0.00017 -0.00079

Cl27 moved by 0.01500 -0.00002 -0.00002
Cl1 0.00042 -0.00018 0.00053
Cl2 -0.00032 0.00039 0.00140
Cl3 0.00023 0.00076 -0.00138
Cl4 0.00738 0.00441 -0.00310
Cl5 0.00801 -0.00406 -0.00074
Cl6 0.00491 0.00061 -0.00360
Cl7 0.00160 -0.00006 -0.00162
Cl8 0.00102 -0.00020 -0.00012
Cl9 0.00114 0.00027 0.00171
Cl10 -0.00016 0.00002 0.00052
Cl11 -0.00035 -0.00039 0.00006
Cl12 0.00142 0.00084 -0.00115
Cl13 -0.00292 0.00001 -0.00146
Cl14 0.00155 0.00035 0.00373
Cl15 0.00235 -0.00070 0.00116
Cl16 0.00036 -0.00024 -0.00034
Cl17 0.00011 -0.00122 0.00092
Cl18 0.00080 -0.00022 -0.00210
Cl19 0.00044 0.00081 0.00053
Cl20 0.00101 -0.00032 0.00080
Cl21 -0.00053 -0.00060 -0.00008
Cl22 -0.00133 -0.00023 0.00133
Cl23 -0.00175 -0.00038 -0.00081
Cl24 0.00149 0.00090 -0.00073
Cl25 0.00331 0.00038 0.00760
Cl26 0.00247 -0.00308 0.00192
Cl27 -0.08600 -0.00362 -0.05096
K1 -0.00029 0.00120 0.00065
K2 0.00035 0.00037 -0.00090
Ag1 0.01211 0.01950 -0.00027
Ag2 0.00136 -0.00024 -0.00300
Sn1 -0.00239 0.00043 -0.00068
Sn2 -0.00510 0.00314 0.00378
Sn3 -0.00228 -0.00106 -0.00146
Sn4 0.00218 -0.00228 -0.00024
Sn5 -0.00193 -0.00110 -0.00188
Sn6 -0.00191 0.00018 0.00114
Sn7 -0.00102 0.00034 -0.00073
Sn8 0.00135 -0.00089 0.00020
Sn9 0.05288 -0.01069 0.04829
Au1 0.00115 0.00080 0.00026
Au2 -0.00343 -0.00376 0.00166
Au3 0.00024 0.00053 -0.00110
Tl1 0.00085 -0.00028 -0.00014
Tl2 -0.00076 -0.00047 0.00038

Cl27 moved by -0.01500 0.00002 0.00002
Cl1 0.00004 -0.00023 -0.00050
Cl2 -0.00076 -0.00011 0.00004
Cl3 -0.00009 0.00058 -0.00163
Cl4 -0.00647 -0.00426 0.00194
Cl5 -0.00965 0.00346 0.00056
Cl6 -0.00615 0.00206 0.00304
Cl7 -0.00354 -0.00021 -0.00015
Cl8 -0.00020 -0.00089 0.00138
Cl9 -0.00086 0.00040 -0.00110
Cl10 0.00065 -0.00089 0.00166
Cl11 -0.00032 -0.00213 0.00031
Cl12 0.00220 0.00074 -0.00167
Cl13 0.00409 -0.00032 0.00109
Cl14 -0.00104 0.00093 -0.00145
Cl15 0.00219 -0.00056 0.00014
Cl16 0.00004 -0.00007 -0.00031
Cl17 -0.00005 -0.00083 0.00005
Cl18 0.00007 0.00000 -0.00080
Cl19 0.00060 -0.00145 -0.00052
Cl20 0.00028 0.00053 0.00010
Cl21 -0.00088 -0.00051 -0.00107
Cl22 -0.00128 -0.00010 0.00075
Cl23 -0.00033 0.00164 -0.00024
Cl24 -0.00113 0.00045 -0.00090
Cl25 -0.00273 -0.00263 -0.00733
Cl26 -0.00123 0.00404 -0.00061
Cl27 0.08541 0.00306 0.05061
K1 0.00013 -0.00081 -0.00042
K2 -0.00019 -0.00002 0.00016
Ag1 -0.01129 -0.01910 -0.00042
Ag2 -0.00232 -0.00050 0.00235
Sn1 0.00149 -0.00022 0.00153
Sn2 0.00448 -0.00267 -0.00350
Sn3 -0.00046 0.00047 -0.00077
Sn4 -0.00284 0.00263 -0.00091
Sn5 -0.00211 -0.00029 0.00143
Sn6 0.00030 0.00052 0.00153
Sn7 0.00031 -0.00004 0.00133
Sn8 -0.00060 0.00259 0.00362
Sn9 -0.05272 0.01067 -0.04850
Au1 0.00162 -0.00001 0.00020
Au2 0.00341 0.00405 -0.00189
Au3 0.00031 -0.00036 0.00077
Tl1 0.00037 0.00020 0.00084
Tl2 0.00125 0.00018 -0.00075

Cl27 moved by -0.00268 0.01476 0.00002
Cl1 0.00024 -0.00027 -0.00017
Cl2 -0.00048 -0.00005 0.00052
Cl3 0.00002 0.00047 -0.00146
Cl4 0.00325 0.00151 -0.00134
Cl5 -0.00358 -0.00026 0.00016
Cl6 0.00097 0.00131 -0.00068
Cl7 -0.00230 -0.00007 -0.00025
Cl8 0.00050 -0.00044 0.00057
Cl9 -0.00007 0.00035 0.00005
Cl10 0.00141 0.00103 0.00205
Cl11 -0.00036 -0.00102 0.00027
Cl12 0.00195 0.00085 -0.00135
Cl13 0.00043 -0.00027 -0.00297
Cl14 -0.00003 0.00045 0.00042
Cl15 0.00212 -0.00054 0.00053
Cl16 0.00008 0.00021 -0.00026
Cl17 -0.00001 -0.00092 0.00039
Cl18 0.00038 0.00021 -0.00125
Cl19 0.00058 -0.00055 -0.00017
Cl20 0.00042 0.00039 0.00003
Cl21 -0.00082 -0.00041 -0.00084
Cl22 -0.00123 0.00005 0.00079
Cl23 -0.00140 0.00240 0.00146
Cl24 0.00116 0.00211 0.00006
Cl25 0.00096 -0.00202 0.00163
Cl26 -0.00526 0.00468 -0.00343
Cl27 0.01199 -0.04278 0.03130
K1 0.00055 -0.00119 -0.00005
K2 0.00012 -0.00014 0.00024
Ag1 0.01553 0.01742 -0.00161
Ag2 -0.00160 0.00024 0.00175
Sn1 -0.00044 0.00038 0.00071
Sn2 0.00116 0.00113 -0.00094
Sn3 -0.00141 -0.00033 -0.00080
Sn4 -0.00158 0.00000 -0.00186
Sn5 -0.00193 -0.00067 0.00047
Sn6 -0.00120 -0.00133 0.00147
Sn7 -0.00002 -0.00018 0.00091
Sn8 -0.00013 0.00113 0.00158
Sn9 -0.02499 0.01680 -0.02829
Au1 0.00150 0.00056 0.00039
Au2 0.00170 0.00056 0.00025
Au3 0.00029 0.00002 0.00005
Tl1 0.00071 -0.00012 0.00032
Tl2 0.00081 -0.00067 -0.00067

Cl27 moved by 0.00268 -0.01476 -0.00002
Cl1 0.00022 -0.00014 0.00019
Cl2 -0.00059 0.00033 0.00092
Cl3 0.00013 0.00087 -0.00155
Cl4 -0.00255 -0.00151 0.00029
Cl5 0.00214 -0.00049 -0.00029
Cl6 -0.00213 0.00136 0.00003
Cl7 0.00032 -0.00022 -0.00153
Cl8 0.00031 -0.00066 0.00070
Cl9 0.00034 0.00032 0.00055
Cl10 -0.00087 -0.00184 0.00018
Cl11 -0.00030 -0.00151 0.00011
Cl12 0.00168 0.00073 -0.00147
Cl13 0.00077 -0.00003 0.00265
Cl14 0.00053 0.00084 0.00182
Cl15 0.00243 -0.00073 0.00076
Cl16 0.00032 -0.00052 -0.00039
Cl17 0.00007 -0.00113 0.00058
Cl18 0.00049 -0.00043 -0.00164
Cl19 0.00045 -0.00010 0.00017
Cl20 0.00085 -0.00016 0.00085
Cl21 -0.00060 -0.00069 -0.00033
Cl22 -0.00137 -0.00038 0.00128
Cl23 -0.00066 -0.00120 -0.00257
Cl24 -0.00079 -0.00083 -0.00174
Cl25 -0.00034 -0.00019 -0.00120
Cl26 0.00663 -0.00383 0.00480
Cl27 -0.01188 0.04050 -0.03003
K1 -0.00070 0.00156 0.00028
K2 0.00004 0.00049 -0.00098
Ag1 -0.01451 -0.01602 0.00104
Ag2 0.00061 -0.00093 -0.00228
Sn1 -0.00049 -0.00017 0.00014
Sn2 -0.00177 -0.00062 0.00121
Sn3 -0.00133 -0.00026 -0.00143
Sn4 0.00087 0.00038 0.00067
Sn5 -0.00211 -0.00071 -0.00090
Sn6 -0.00045 0.00203 0.00121
Sn7 -0.00065 0.00049 -0.00029
Sn8 0.00090 0.00054 0.00225
Sn9 0.02398 -0.01575 0.02611
Au1 0.00128 0.00024 0.00007
Au2 -0.00170 -0.00022 -0.00054
Au3 0.00025 0.00013 -0.00039
Tl1 0.00050 0.00004 0.00038
Tl2 -0.00033 0.00038 0.00030

Cl27 moved by -0.00047 -0.00433 0.01435
Cl1 0.00044 -0.00017 0.00047
Cl2 -0.00050 0.00042 0.00162
Cl3 0.00007 0.00084 -0.00147
Cl4 -0.00697 -0.00502 -0.00018
Cl5 0.00275 -0.00081 -0.00264
Cl6 -0.00149 0.00068 0.00018
Cl7 -0.00009 0.00056 -0.00088
Cl8 0.00056 -0.00058 0.00035
Cl9 0.00116 0.00012 0.00192
Cl10 -0.00053 -0.00037 -0.00004
Cl11 -0.00036 -0.00070 -0.00008
Cl12 0.00147 0.00087 -0.00105
Cl13 0.00268 -0.00316 0.00885
Cl14 0.00149 0.00076 0.00416
Cl15 0.00253 -0.00070 0.00142
Cl16 0.00037 -0.00059 -0.00048
Cl17 0.00002 -0.00150 0.00134
Cl18 0.00040 -0.00047 -0.00258
Cl19 0.00034 0.00061 0.00071
Cl20 0.00125 -0.00069 0.00176
Cl21 -0.00045 -0.00046 0.00002
Cl22 -0.00148 -0.00060 0.00180
Cl23 -0.00081 0.00553 0.00172
Cl24 0.00026 0.00117 -0.00125
Cl25 0.00375 0.00057 0.00524
Cl26 0.00343 -0.00320 0.00033
Cl27 -0.04683 0.03294 -0.07867
K1 -0.00043 0.00112 0.00117
K2 -0.00020 0.00110 -0.00129
Ag1 -0.00661 -0.00786 -0.00176
Ag2 0.00186 -0.00142 -0.00243
Sn1 -0.00177 0.00013 -0.00074
Sn2 -0.00259 0.00085 0.00421
Sn3 -0.00198 -0.00066 -0.00229
Sn4 0.00192 -0.00231 0.00040
Sn5 -0.00212 -0.00075 -0.00276
Sn6 0.00031 0.00303 0.00124
Sn7 -0.00119 0.00096 -0.00121
Sn8 -0.00041 -0.00052 0.00022
Sn9 0.05073 -0.01700 0.06366
Au1 0.00112 0.00035 -0.00026
Au2 -0.00296 -0.00290 0.00024
Au3 0.00024 0.00020 -0.00136
Tl1 0.00121 -0.00052 -0.00070
Tl2 -0.00059 0.00014 0.00108

Cl27 moved by 0.00047 0.00433 -0.01435
Cl1 0.00002 -0.00023 -0.00044
Cl2 -0.00057 -0.00014 -0.00019
Cl3 0.00007 0.00050 -0.00153
Cl4 0.00780 0.00512 -0.00085
Cl5 -0.00409 0.00005 0.00254
Cl6 0.00036 0.00200 -0.00083
Cl7 -0.00185 -0.00084 -0.00090
Cl8 0.00026 -0.00052 0.00091
Cl9 -0.00090 0.00055 -0.00133
Cl10 0.00102 -0.00051 0.00224
Cl11 -0.00030 -0.00183 0.00046
Cl12 0.00216 0.00071 -0.00178
Cl13 -0.00143 0.00272 -0.00882
Cl14 -0.00099 0.00053 -0.00191
Cl15 0.00202 -0.00057 -0.00013
Cl16 0.00003 0.00027 -0.00017
Cl17 0.00005 -0.00055 -0.00038
Cl18 0.00048 0.00026 -0.00029
Cl19 0.00069 -0.00126 -0.00071
Cl20 0.00001 0.00095 -0.00091
Cl21 -0.00097 -0.00065 -0.00118
Cl22 -0.00113 0.00028 0.00027
Cl23 -0.00128 -0.00440 -0.00280
Cl24 0.00012 0.00016 -0.00040
Cl25 -0.00323 -0.00286 -0.00489
Cl26 -0.00217 0.00419 0.00093
Cl27 0.04321 -0.03425 0.07742
K1 0.00027 -0.00073 -0.00095
K2 0.00034 -0.00073 0.00056
Ag1 0.00833 0.00963 0.00104
Ag2 -0.00286 0.00072 0.00184
Sn1 0.00086 0.00007 0.00159
Sn2 0.00193 -0.00036 -0.00392
Sn3 -0.00074 0.00007 0.00008
Sn4 -0.00260 0.00268 -0.00156
Sn5 -0.00193 -0.00063 0.00233
Sn6 -0.00197 -0.00235 0.00143
Sn7 0.00053 -0.00067 0.00182
Sn8 0.00119 0.00221 0.00361
Sn9 -0.04873 0.01675 -0.06338
Au1 0.00165 0.00045 0.00072
Au2 0.00294 0.00322 -0.00053
Au3 0.00030 -0.00005 0.00103
Tl1 0.00000 0.00045 0.00141
Tl2 0.00109 -0.00043 -0.00147

K1 moved by 0.01500 -0.00002 -0.00002
Cl1 -0.00003 -0.00026 -0.00010
Cl2 -0.00069 -0.00001 0.00072
Cl3 -0.00007 0.00060 -0.00157
Cl4 -0.00077 -0.00081 -0.00047
Cl5 -0.00048 -0.00035 0.00091
Cl6 -0.00080 0.00136 -0.00011
Cl7 -0.00076 0.00026 -0.00124
Cl8 0.00086 -0.00296 -0.00092
Cl9 0.00023 0.00038 0.00021
Cl10 0.00682 -0.00006 -0.00160
Cl11 -0.00117 -0.00179 -0.00034
Cl12 0.00116 0.00109 -0.00219
Cl13 0.00081 -0.00007 -0.00042
Cl14 0.00005 0.00045 0.00070
Cl15 0.00202 -0.00040 0.00045
Cl16 -0.00064 0.00045 -0.00070
Cl17 0.00002 -0.00099 0.00039
Cl18 0.00533 -0.00038 -0.00434
Cl19 0.00041 -0.00028 0.00004
Cl20 0.00064 0.00040 0.00068
Cl21 0.00387 0.00101 -0.00543
Cl22 -0.00117 -0.00024 0.00147
Cl23 -0.00048 0.00066 -0.00026
Cl24 0.00208 -0.00019 -0.00098
Cl25 0.00041 -0.00087 -0.00012
Cl26 0.00062 -0.00054 0.00033
Cl27 -0.00030 -0.00062 0.00070
K1 -0.02467 0.00048 0.00813
K2 -0.00022 0.00047 0.00005
Ag1 0.00033 0.00009 -0.00060
Ag2 -0.00026 -0.00038 -0.00030
Sn1 0.00000 0.00028 0.00059
Sn2 0.00093 0.00271 -0.00200
Sn3 -0.00031 -0.00018 -0.00278
Sn4 0.00407 -0.00094 0.00438
Sn5 -0.00162 -0.00089 0.00001
Sn6 0.00259 0.00190 0.00612
Sn7 -0.00200 -0.00165 -0.00246
Sn8 -0.00108 0.00040 0.00353
Sn9 -0.00064 0.00079 -0.00035
Au1 0.00098 0.00049 0.00085
Au2 0.00016 0.00034 -0.00057
Au3 0.00068 0.00019 -0.00020
Tl1 0.00094 0.00017 0.00050
Tl2 0.00214 -0.00010 -0.00070

K1 moved by -0.01500 0.00002 0.00002
Cl1 0.00049 -0.00014 0.00013
Cl2 -0.00038 0.00029 0.00073
Cl3 0.00021 0.00075 -0.00144
Cl4 0.00147 0.00083 -0.00057
Cl5 -0.00093 -0.00040 -0.00105
Cl6 -0.00037 0.00132 -0.00053
Cl7 -0.00120 -0.00053 -0.00059
Cl8 -0.00004 0.00186 0.00221
Cl9 0.00004 0.00029 0.00040
Cl10 -0.00570 -0.00082 0.00387
Cl11 0.00051 -0.00074 0.00072
Cl12 0.00247 0.00050 -0.00065
Cl13 0.00040 -0.00025 0.00008
Cl14 0.00046 0.00084 0.00157
Cl15 0.00253 -0.00087 0.00084
Cl16 0.00104 -0.00077 0.00005
Cl17 0.00004 -0.00107 0.00059
Cl18 -0.00498 0.00014 0.00148
Cl19 0.00062 -0.00036 -0.00003
Cl20 0.00063 -0.00018 0.00021
Cl21 -0.00527 -0.00212 0.00411
Cl22 -0.00144 -0.00010 0.00060
Cl23 -0.00159 0.00058 -0.00080
Cl24 -0.00174 0.00159 -0.00072
Cl25 0.00019 -0.00134 0.00051
Cl26 0.00059 0.00158 0.00094
Cl27 0.00012 -0.00182 0.00108
K1 0.02437 -0.00009 -0.00775
K2 0.00037 -0.00011 -0.00079
Ag1 0.00138 0.00157 0.00005
Ag2 -0.00072 -0.00034 -0.00025
Sn1 -0.00091 -0.00009 0.00026
Sn2 -0.00153 -0.00223 0.00232
Sn3 -0.00240 -0.00040 0.00054
Sn4 -0.00471 0.00129 -0.00550
Sn5 -0.00242 -0.00048 -0.00046
Sn6 -0.00425 -0.00120 -0.00350
Sn7 0.00133 0.00197 0.00308
Sn8 0.00184 0.00128 0.00031
Sn9 -0.00062 -0.00005 -0.00228
Au1 0.00179 0.00030 -0.00040
Au2 -0.00020 -0.00003 0.00028
Au3 -0.00013 -0.00004 -0.00015
Tl1 0.00027 -0.00024 0.00020
Tl2 -0.00163 -0.00017 0.00032

K1 moved by -0.00268 0.01476 0.00002
Cl1 0.00010 -0.00026 -0.00001
Cl2 -0.00026 -0.00012 0.00051
Cl3 0.00001 0.00041 -0.00164
Cl4 0.00052 0.00031 -0.00060
Cl5 -0.00139 0.00055 0.00142
Cl6 -0.00042 -0.00005 -0.00039
Cl7 -0.00239 0.00405 -0.00678
Cl8 -0.00028 0.00713 0.00543
Cl9 0.00013 0.00037 0.00027
Cl10 -0.00101 -0.00034 0.00139
Cl11 -0.00013 -0.00077 0.00032
Cl12 0.00184 0.00106 -0.00110
Cl13 0.00064 -0.00074 0.00002
Cl14 0.00017 0.00041 0.00126
Cl15 0.00217 -0.00054 0.00071
Cl16 0.00005 0.00036 -0.00033
Cl17 -0.00009 -0.00089 0.00081
Cl18 -0.00040 0.00070 -0.00100
Cl19 0.00098 -0.00050 -0.00042
Cl20 0.00070 0.00008 0.00041
Cl21 -0.00079 -0.00053 -0.00025
Cl22 -0.00131 -0.00005 0.00104
Cl23 -0.00151 0.00011 -0.00038
Cl24 -0.00183 0.00227 -0.00060
Cl25 0.00063 -0.00216 0.00020
Cl26 0.00069 -0.00182 0.00017
Cl27 0.00093 -0.00252 0.00154
K1 0.00478 -0.01613 -0.00034
K2 0.00071 0.00044 0.00022
Ag1 0.00053 0.00328 0.00025
Ag2 -0.00050 0.00010 0.00000
Sn1 -0.00064 0.00057 0.00088
Sn2 0.00392 0.00439 -0.00201
Sn3 -0.00429 -0.00192 0.00235
Sn4 -0.00157 -0.00027 -0.00168
Sn5 -0.00200 -0.00060 -0.00027
Sn6 -0.00014 -0.00166 0.00133
Sn7 -0.00053 0.00019 0.00083
Sn8 0.00129 0.00235 -0.00104
Sn9 -0.00231 0.00333 -0.00200
Au1 0.00141 0.00049 0.00007
Au2 0.00064 -0.00005 -0.00017
Au3 0.00055 -0.00045 -0.00066
Tl1 0.00075 -0.00029 0.00008
Tl2 -0.00032 -0.00029 0.00016

K1 moved by 0.00268 -0.01476 -0.00002
Cl1 0.00037 -0.00015 0.00003
Cl2 -0.00081 0.00041 0.00093
Cl3 0.00013 0.00093 -0.00136
Cl4 0.00017 -0.00030 -0.00044
Cl5 -0.00006 -0.00141 -0.00161
Cl6 -0.00074 0.00273 -0.00026
Cl7 0.00039 -0.00452 0.00524
Cl8 0.00099 -0.00802 -0.00384
Cl9 0.00013 0.00029 0.00034
Cl10 0.00150 -0.00051 0.00083
Cl11 -0.00053 -0.00175 0.00007
Cl12 0.00179 0.00052 -0.00172
Cl13 0.00057 0.00042 -0.00037
Cl14 0.00034 0.00087 0.00100
Cl15 0.00238 -0.00073 0.00058
Cl16 0.00035 -0.00067 -0.00032
Cl17 0.00015 -0.00116 0.00016
Cl18 0.00130 -0.00093 -0.00191
Cl19 0.00005 -0.00014 0.00043
Cl20 0.00058 0.00014 0.00048
Cl21 -0.00067 -0.00059 -0.00087
Cl22 -0.00130 -0.00028 0.00103
Cl23 -0.00057 0.00113 -0.00068
Cl24 0.00206 -0.00077 -0.00118
Cl25 -0.00002 -0.00006 0.00019
Cl26 0.00051 0.00286 0.00110
Cl27 -0.00113 0.00009 0.00023
K1 -0.00452 0.01645 0.00007
K2 -0.00055 -0.00009 -0.00095
Ag1 0.00117 -0.00163 -0.00080
Ag2 -0.00048 -0.00081 -0.00055
Sn1 -0.00028 -0.00036 -0.00004
Sn2 -0.00457 -0.00392 0.00235
Sn3 0.00155 0.00133 -0.00457
Sn4 0.00089 0.00064 0.00050
Sn5 -0.00205 -0.00078 -0.00017
Sn6 -0.00148 0.00239 0.00135
Sn7 -0.00014 0.00014 -0.00020
Sn8 -0.00052 -0.00067 0.00486
Sn9 0.00107 -0.00258 -0.00060
Au1 0.00137 0.00030 0.00039
Au2 -0.00068 0.00036 -0.00011
Au3 -0.00001 0.00060 0.00031
Tl1 0.00046 0.00021 0.00062
Tl2 0.00082 0.00000 -0.00054

K1 moved by -0.00047 -0.00433 0.01435
Cl1 0.00005 -0.00025 -0.00041
Cl2 -0.00029 -0.00018 -0.00004
Cl3 0.00000 0.00054 -0.00130
Cl4 -0.00003 -0.00034 0.00004
Cl5 -0.00071 -0.00022 0.00212
Cl6 -0.00075 0.00250 0.00037
Cl7 0.00143 -0.00568 0.00871
Cl8 -0.00013 0.00442 0.00375
Cl9 -0.00013 0.00076 -0.00121
Cl10 0.00073 -0.00085 0.00186
Cl11 -0.00045 -0.00155 0.00049
Cl12 0.00083 0.00089 -0.00202
Cl13 0.00035 -0.00008 -0.00002
Cl14 0.00019 0.00050 0.00028
Cl15 0.00208 -0.00035 0.00024
Cl16 0.00021 -0.00005 0.00001
Cl17 0.00035 -0.00027 -0.00034
Cl18 -0.00008 -0.00018 0.00017
Cl19 0.00089 -0.00117 -0.00082
Cl20 0.00110 -0.00056 -0.00020
Cl21 -0.00885 -0.00300 0.00806
Cl22 -0.00111 0.00043 -0.00016
Cl23 -0.00074 0.00121 -0.00085
Cl24 0.00122 0.00014 -0.00011
Cl25 0.00001 -0.00030 0.00004
Cl26 0.00046 0.00123 0.00110
Cl27 0.00014 -0.00096 0.00177
K1 0.00810 0.00626 -0.03072
K2 0.00058 0.00082 0.00046
Ag1 0.00107 -0.00051 -0.00135
Ag2 -0.00071 -0.00050 -0.00039
Sn1 -0.00019 0.00050 0.00082
Sn2 -0.00479 -0.00426 -0.00287
Sn3 -0.00333 0.00001 0.00334
Sn4 0.00103 0.00070 -0.00139
Sn5 -0.00238 -0.00126 0.00111
Sn6 0.00078 0.00100 -0.00021
Sn7 0.00099 0.00264 0.00648
Sn8 0.00027 -0.00116 0.00511
Sn9 -0.00028 -0.00051 -0.00241
Au1 0.00165 0.00022 -0.00021
Au2 -0.00047 0.00009 0.00032
Au3 0.00020 -0.00021 0.00033
Tl1 0.00008 -0.00043 0.00133
Tl2 0.00062 -0.00001 -0.00133

K1 moved by 0.00047 0.00433 -0.01435
Cl1 0.00041 -0.00016 0.00043
Cl2 -0.00078 0.00047 0.00149
Cl3 0.00014 0.00081 -0.00172
Cl4 0.00073 0.00036 -0.00109
Cl5 -0.00067 -0.00049 -0.00224
Cl6 -0.00041 0.00019 -0.00101
Cl7 -0.00344 0.00491 -0.01003
Cl8 0.00088 -0.00536 -0.00236
Cl9 0.00040 -0.00009 0.00182
Cl10 -0.00027 -0.00001 0.00034
Cl11 -0.00021 -0.00097 -0.00011
Cl12 0.00277 0.00069 -0.00080
Cl13 0.00086 -0.00023 -0.00033
Cl14 0.00032 0.00079 0.00199
Cl15 0.00248 -0.00092 0.00105
Cl16 0.00019 -0.00026 -0.00066
Cl17 -0.00029 -0.00178 0.00132
Cl18 0.00097 -0.00004 -0.00309
Cl19 0.00014 0.00053 0.00083
Cl20 0.00017 0.00079 0.00109
Cl21 0.00785 0.00190 -0.00989
Cl22 -0.00150 -0.00076 0.00224
Cl23 -0.00133 0.00003 -0.00021
Cl24 -0.00092 0.00130 -0.00163
Cl25 0.00060 -0.00192 0.00034
Cl26 0.00075 -0.00017 0.00017
Cl27 -0.00032 -0.00148 0.00001
K1 -0.00842 -0.00568 0.03116
K2 -0.00043 -0.00046 -0.00120
Ag1 0.00064 0.00217 0.00080
Ag2 -0.00027 -0.00022 -0.00016
Sn1 -0.00073 -0.00030 0.00004
Sn2 0.00413 0.00472 0.00315
Sn3 0.00059 -0.00058 -0.00557
Sn4 -0.00169 -0.00033 0.00018
Sn5 -0.00166 -0.00012 -0.00156
Sn6 -0.00242 -0.00028 0.00292
Sn7 -0.00167 -0.00234 -0.00592
Sn8 0.00048 0.00286 -0.00128
Sn9 -0.00096 0.00125 -0.00023
Au1 0.00112 0.00057 0.00068
Au2 0.00042 0.00022 -0.00061
Au3 0.00034 0.00036 -0.00068
Tl1 0.00113 0.00035 -0.00063
Tl2 -0.00012 -0.00028 0.00096

K2 moved by 0.01500 -0.00002 -0.00002
Cl1 0.00150 -0.00078 0.00336
Cl2 -0.00123 0.00041 0.00096
Cl3 -0.00016 0.00066 -0.00157
Cl4 0.00044 0.00001 -0.00063
Cl5 -0.00097 -0.00032 -0.00001
Cl6 -0.00098 0.00155 -0.00025
Cl7 -0.00144 -0.00045 -0.00104
Cl8 0.00568 0.00034 0.00723
Cl9 0.00082 0.00158 -0.00126
Cl10 0.00055 0.00007 0.00150
Cl11 0.00419 0.00024 -0.00075
Cl12 0.00223 0.00100 -0.00126
Cl13 0.00487 -0.00277 -0.00085
Cl14 0.00566 0.00411 -0.00130
Cl15 0.00261 -0.00096 0.00033
Cl16 0.00012 0.00000 -0.00030
Cl17 -0.00050 -0.00199 0.00048
Cl18 0.00022 -0.00026 -0.00180
Cl19 -0.00112 -0.00029 0.00049
Cl20 -0.00014 0.00056 0.00119
Cl21 -0.00081 -0.00049 -0.00053
Cl22 -0.00140 -0.00012 0.00122
Cl23 -0.00062 0.00078 -0.00045
Cl24 -0.00008 0.00065 -0.00049
Cl25 -0.00020 -0.00084 0.00027
Cl26 0.00170 0.00000 0.00015
Cl27 0.00018 -0.00113 0.00064
K1 -0.00037 0.00078 0.00081
K2 -0.02865 -0.00524 -0.00759
Ag1 0.00103 0.00064 -0.00017
Ag2 -0.00148 -0.00012 -0.00006
Sn1 0.00221 -0.00031 0.00132
Sn2 0.00063 0.00052 0.00023
Sn3 0.00699 0.00261 -0.00287
Sn4 0.00021 -0.00539 -0.00157
Sn5 -0.00116 0.00218 0.00310
Sn6 -0.00088 0.00036 0.00173
Sn7 0.00111 -0.00055 -0.00021
Sn8 0.00072 0.00118 0.00033
Sn9 -0.00418 0.00055 0.00079
Au1 0.00169 0.00039 0.00053
Au2 0.00005 0.00015 -0.00095
Au3 0.00007 0.00111 -0.00015
Tl1 0.00019 -0.00052 0.00063
Tl2 0.00072 0.00009 -0.00121

K2 moved by -0.01500 0.00002 0.00002
Cl1 -0.00100 0.00036 -0.00322
Cl2 0.00016 -0.00012 0.00048
Cl3 0.00031 0.00068 -0.00144
Cl4 0.00025 0.00001 -0.00041
Cl5 -0.00042 -0.00040 -0.00013
Cl6 -0.00018 0.00113 -0.00039
Cl7 -0.00050 0.00017 -0.00075
Cl8 -0.00526 -0.00158 -0.00628
Cl9 -0.00065 -0.00102 0.00195
Cl10 -0.00005 -0.00093 0.00070
Cl11 -0.00451 -0.00285 0.00100
Cl12 0.00141 0.00059 -0.00157
Cl13 -0.00369 0.00257 0.00046
Cl14 -0.00489 -0.00255 0.00354
Cl15 0.00195 -0.00031 0.00097
Cl16 0.00028 -0.00032 -0.00035
Cl17 0.00056 -0.00005 0.00048
Cl18 0.00065 0.00003 -0.00109
Cl19 0.00217 -0.00034 -0.00049
Cl20 0.00140 -0.00033 -0.00030
Cl21 -0.00061 -0.00062 -0.00062
Cl22 -0.00120 -0.00021 0.00085
Cl23 -0.00145 0.00046 -0.00061
Cl24 0.00045 0.00067 -0.00117
Cl25 0.00080 -0.00138 0.00012
Cl26 -0.00049 0.00107 0.00113
Cl27 -0.00036 -0.00131 0.00114
K1 0.00021 -0.00039 -0.00058
K2 0.02878 0.00564 0.00716
Ag1 0.00068 0.00102 -0.00038
Ag2 0.00050 -0.00060 -0.00050
Sn1 -0.00315 0.00051 -0.00046
Sn2 -0.00127 -0.00003 0.00008
Sn3 -0.00979 -0.00327 0.00066
Sn4 -0.00092 0.00570 0.00041
Sn5 -0.00289 -0.00354 -0.00353
Sn6 -0.00076 0.00036 0.00094
Sn7 -0.00179 0.00085 0.00081
Sn8 0.00005 0.00050 0.00350
Sn9 0.00293 0.00016 -0.00341
Au1 0.00109 0.00040 -0.00007
Au2 -0.00009 0.00016 0.00066
Au3 0.00047 -0.00096 -0.00020
Tl1 0.00103 0.00045 0.00007
Tl2 -0.00022 -0.00037 0.00083

K2 moved by -0.00268 0.01476 0.00002
Cl1 -0.00024 0.00025 -0.00176
Cl2 -0.00046 0.00038 0.00103
Cl3 0.00019 0.00084 -0.00151
Cl4 0.00028 -0.00009 -0.00043
Cl5 -0.00063 -0.00036 -0.00023
Cl6 -0.00028 0.00109 -0.00016
Cl7 -0.00126 -0.00057 -0.00097
Cl8 0.00104 -0.00004 0.00132
Cl9 0.00046 0.00204 -0.00150
Cl10 0.00074 -0.00084 0.00038
Cl11 -0.00147 -0.00140 0.00013
Cl12 0.00409 0.00423 -0.00305
Cl13 -0.00519 0.00464 0.00048
Cl14 0.00359 0.00291 -0.00080
Cl15 0.00210 -0.00153 0.00024
Cl16 0.00042 -0.00050 -0.00039
Cl17 -0.00028 -0.00181 0.00070
Cl18 0.00052 -0.00032 -0.00197
Cl19 0.00056 0.00064 0.00019
Cl20 0.00159 -0.00026 -0.00025
Cl21 -0.00070 -0.00091 -0.00090
Cl22 -0.00130 -0.00062 0.00097
Cl23 -0.00101 0.00070 -0.00028
Cl24 0.00011 0.00072 -0.00045
Cl25 0.00039 -0.00096 0.00045
Cl26 -0.00008 0.00113 0.00139
Cl27 0.00006 -0.00152 0.00180
K1 0.00025 0.00041 0.00076
K2 -0.00019 -0.02098 0.00613
Ag1 0.00060 0.00062 -0.00060
Ag2 0.00010 -0.00086 -0.00046
Sn1 -0.00161 -0.00022 -0.00025
Sn2 -0.00007 0.00073 -0.00009
Sn3 0.00093 -0.00167 -0.00048
Sn4 -0.00593 0.00374 0.00317
Sn5 -0.00024 0.00126 0.00250
Sn6 -0.00090 0.00074 0.00170
Sn7 -0.00151 0.00154 0.00050
Sn8 0.00055 0.00122 0.00075
Sn9 0.00233 0.00432 -0.00784
Au1 0.00153 -0.00002 0.00065
Au2 0.00030 0.00063 -0.00007
Au3 0.00000 0.00047 -0.00062
Tl1 0.00029 0.00093 -0.00057
Tl2 0.00034 -0.00068 0.00038

K2 moved by 0.00268 -0.01476 -0.00002
Cl1 0.00071 -0.00064 0.00178
Cl2 -0.00061 -0.00009 0.00042
Cl3 -0.00004 0.00050 -0.00150
Cl4 0.00042 0.00010 -0.00061
Cl5 -0.00076 -0.00036 0.00009
Cl6 -0.00088 0.00160 -0.00049
Cl7 -0.00068 0.00029 -0.00082
Cl8 -0.00020 -0.00103 -0.00002
Cl9 -0.00026 -0.00141 0.00215
Cl10 -0.00025 -0.00002 0.00182
Cl11 0.00086 -0.00114 0.00023
Cl12 -0.00041 -0.00305 0.00024
Cl13 0.00614 -0.00457 -0.00098
Cl14 -0.00294 -0.00154 0.00305
Cl15 0.00244 0.00025 0.00105
Cl16 -0.00002 0.00018 -0.00026
Cl17 0.00034 -0.00024 0.00027
Cl18 0.00035 0.00009 -0.00093
Cl19 0.00047 -0.00128 -0.00018
Cl20 -0.00032 0.00050 0.00114
Cl21 -0.00071 -0.00020 -0.00025
Cl22 -0.00131 0.00029 0.00110
Cl23 -0.00107 0.00054 -0.00079
Cl24 0.00026 0.00060 -0.00121
Cl25 0.00021 -0.00126 -0.00006
Cl26 0.00128 -0.00006 -0.00011
Cl27 -0.00023 -0.00092 -0.00001
K1 -0.00042 -0.00001 -0.00052
K2 0.00031 0.02123 -0.00666
Ag1 0.00110 0.00104 0.00005
Ag2 -0.00108 0.00014 -0.00010
Sn1 0.00067 0.00042 0.00109
Sn2 -0.00057 -0.00025 0.00039
Sn3 -0.00365 0.00109 -0.00176
Sn4 0.00533 -0.00338 -0.00437
Sn5 -0.00377 -0.00265 -0.00295
Sn6 -0.00073 -0.00002 0.00097
Sn7 0.00083 -0.00124 0.00010
Sn8 0.00021 0.00046 0.00308
Sn9 -0.00356 -0.00356 0.00513
Au1 0.00124 0.00081 -0.00018
Au2 -0.00034 -0.00032 -0.00021
Au3 0.00055 -0.00032 0.00028
Tl1 0.00092 -0.00100 0.00128
Tl2 0.00016 0.00040 -0.00075

K2 moved by -0.00047 -0.00433 0.01435
Cl1 0.00237 -0.00168 0.00822
Cl2 -0.00124 0.00046 0.00096
Cl3 -0.00007 0.00127 -0.00263
Cl4 0.00032 -0.00007 -0.00114
Cl5 -0.00069 -0.00026 -0.00058
Cl6 -0.00071 0.00156 -0.00046
Cl7 -0.00097 -0.00006 -0.00089
Cl8 0.00331 -0.00006 0.00582
Cl9 -0.00018 -0.00240 0.00468
Cl10 0.00066 -0.00092 0.00131
Cl11 -0.00171 -0.00171 0.00105
Cl12 0.00080 -0.00056 0.00023
Cl13 0.00280 -0.00212 0.00023
Cl14 -0.00174 -0.00077 0.00352
Cl15 0.00207 -0.00053 0.00113
Cl16 0.00019 -0.00030 -0.00075
Cl17 0.00005 -0.00147 0.00130
Cl18 0.00044 -0.00039 -0.00219
Cl19 0.00072 -0.00009 0.00075
Cl20 0.00240 -0.00094 0.00005
Cl21 -0.00069 -0.00093 -0.00131
Cl22 -0.00121 -0.00039 0.00133
Cl23 -0.00102 0.00084 -0.00105
Cl24 0.00046 0.00073 -0.00202
Cl25 -0.00007 -0.00074 -0.00034
Cl26 0.00069 0.00289 0.00200
Cl27 -0.00066 -0.00064 -0.00015
K1 0.00024 0.00072 0.00091
K2 -0.00456 0.01181 -0.02297
Ag1 0.00117 0.00089 0.00045
Ag2 -0.00110 -0.00051 0.00158
Sn1 0.00413 -0.00074 0.00283
Sn2 -0.00053 -0.00013 0.00077
Sn3 -0.00320 0.00075 -0.00730
Sn4 0.00086 0.00167 -0.00251
Sn5 -0.00118 -0.00028 -0.00273
Sn6 -0.00077 0.00059 0.00242
Sn7 -0.00196 0.00170 0.00060
Sn8 -0.00002 0.00015 0.00367
Sn9 -0.00041 -0.00699 0.00178
Au1 0.00099 0.00070 0.00013
Au2 -0.00042 0.00028 -0.00028
Au3 0.00028 -0.00006 -0.00016
Tl1 0.00090 -0.00140 0.00071
Tl2 -0.00075 0.00016 0.00105

K2 moved by 0.00047 0.00433 -0.01435
Cl1 -0.00159 0.00120 -0.00764
Cl2 0.00016 -0.00018 0.00049
Cl3 0.00022 0.00007 -0.00038
Cl4 0.00037 0.00009 0.00009
Cl5 -0.00069 -0.00046 0.00043
Cl6 -0.00045 0.00113 -0.00018
Cl7 -0.00097 -0.00023 -0.00090
Cl8 -0.00261 -0.00109 -0.00459
Cl9 0.00030 0.00291 -0.00394
Cl10 -0.00017 0.00006 0.00088
Cl11 0.00107 -0.00083 -0.00067
Cl12 0.00284 0.00213 -0.00306
Cl13 -0.00164 0.00191 -0.00061
Cl14 0.00226 0.00208 -0.00122
Cl15 0.00248 -0.00073 0.00016
Cl16 0.00021 -0.00002 0.00010
Cl17 0.00001 -0.00058 -0.00033
Cl18 0.00043 0.00017 -0.00071
Cl19 0.00032 -0.00054 -0.00074
Cl20 -0.00112 0.00117 0.00086
Cl21 -0.00072 -0.00019 0.00016
Cl22 -0.00140 0.00006 0.00075
Cl23 -0.00105 0.00040 -0.00001
Cl24 -0.00008 0.00060 0.00037
Cl25 0.00067 -0.00148 0.00072
Cl26 0.00055 -0.00180 -0.00096
Cl27 0.00049 -0.00180 0.00193
K1 -0.00041 -0.00033 -0.00067
K2 0.00466 -0.01141 0.02180
Ag1 0.00054 0.00076 -0.00100
Ag2 0.00011 -0.00021 -0.00212
Sn1 -0.00503 0.00094 -0.00196
Sn2 -0.00010 0.00061 -0.00045
Sn3 0.00047 -0.00132 0.00504
Sn4 -0.00155 -0.00128 0.00138
Sn5 -0.00287 -0.00110 0.00225
Sn6 -0.00086 0.00014 0.00026
Sn7 0.00126 -0.00139 0.00000
Sn8 0.00078 0.00153 0.00016
Sn9 -0.00087 0.00783 -0.00441
Au1 0.00178 0.00009 0.00033
Au2 0.00038 0.00003 -0.00001
Au3 0.00026 0.00021 -0.00019
Tl1 0.00032 0.00131 -0.00001
Tl2 0.00126 -0.00045 -0.00142

Ag1 moved by 0.01500 -0.00002 -0.00002
Cl1 -0.00025 -0.00018 -0.00011
Cl2 -0.00048 -0.00009 0.00057
Cl3 -0.00044 0.00088 -0.00262
Cl4 -0.00089 -0.00089 -0.00033
Cl5 -0.00075 -0.00042 0.00131
Cl6 0.00652 0.00413 -0.01493
Cl7 -0.00045 0.00054 -0.00051
Cl8 0.00087 -0.00038 0.00028
Cl9 0.00019 0.00018 0.00036
Cl10 -0.00036 -0.00071 0.00065
Cl11 -0.00052 -0.00159 0.00018
Cl12 0.00156 0.00087 -0.00128
Cl13 0.00050 0.00000 -0.00154
Cl14 -0.00027 0.00066 0.00119
Cl15 0.00198 -0.00041 0.00059
Cl16 0.00014 -0.00023 -0.00063
Cl17 0.00001 -0.00098 0.00068
Cl18 0.00014 0.00028 -0.00173
Cl19 0.00072 -0.00083 -0.00001
Cl20 0.00094 0.00000 0.00053
Cl21 -0.00047 -0.00045 -0.00031
Cl22 -0.00125 -0.00019 0.00105
Cl23 -0.00059 0.00123 0.00049
Cl24 -0.00127 0.00347 0.00289
Cl25 0.00031 -0.00133 -0.00360
Cl26 -0.00092 0.00106 0.00005
Cl27 0.01203 0.01669 -0.00122
K1 -0.00061 -0.00023 0.00020
K2 0.00025 -0.00004 -0.00010
Ag1 -0.02739 -0.01622 0.01424
Ag2 0.00033 -0.00022 -0.00165
Sn1 -0.00002 -0.00032 0.00205
Sn2 0.00381 -0.00759 -0.00430
Sn3 -0.00206 0.00005 -0.00092
Sn4 -0.00026 0.00064 0.00000
Sn5 -0.00181 -0.00084 -0.00038
Sn6 0.00057 0.00013 0.00191
Sn7 -0.00098 0.00009 0.00005
Sn8 -0.00114 0.00174 0.00018
Sn9 0.00670 -0.00077 0.00679
Au1 0.00136 0.00021 0.00021
Au2 0.00100 0.00073 -0.00045
Au3 0.00048 -0.00003 -0.00023
Tl1 0.00112 -0.00008 0.00020
Tl2 0.00164 0.00144 0.00018

Ag1 moved by -0.01500 0.00002 0.00002
Cl1 0.00071 -0.00023 0.00013
Cl2 -0.00060 0.00037 0.00088
Cl3 0.00058 0.00046 -0.00037
Cl4 0.00159 0.00090 -0.00072
Cl5 -0.00068 -0.00017 -0.00150
Cl6 -0.00801 -0.00142 0.01504
Cl7 -0.00149 -0.00082 -0.00128
Cl8 -0.00005 -0.00071 0.00098
Cl9 0.00009 0.00049 0.00024
Cl10 0.00085 -0.00016 0.00154
Cl11 -0.00014 -0.00093 0.00020
Cl12 0.00206 0.00071 -0.00154
Cl13 0.00071 -0.00032 0.00120
Cl14 0.00078 0.00063 0.00109
Cl15 0.00257 -0.00086 0.00070
Cl16 0.00026 -0.00009 -0.00003
Cl17 0.00005 -0.00108 0.00029
Cl18 0.00073 -0.00050 -0.00116
Cl19 0.00032 0.00019 0.00002
Cl20 0.00034 0.00023 0.00036
Cl21 -0.00094 -0.00066 -0.00084
Cl22 -0.00136 -0.00014 0.00103
Cl23 -0.00146 0.00001 -0.00155
Cl24 0.00167 -0.00178 -0.00441
Cl25 0.00025 -0.00093 0.00405
Cl26 0.00213 -0.00002 0.00122
Cl27 -0.01135 -0.01806 0.00313
K1 0.00044 0.00062 0.00004
K2 -0.00010 0.00040 -0.00063
Ag1 0.02861 0.01628 -0.01592
Ag2 -0.00131 -0.00049 0.00109
Sn1 -0.00088 0.00053 -0.00122
Sn2 -0.00446 0.00809 0.00467
Sn3 -0.00067 -0.00064 -0.00131
Sn4 -0.00041 -0.00029 -0.00116
Sn5 -0.00224 -0.00054 -0.00007
Sn6 -0.00220 0.00058 0.00077
Sn7 0.00029 0.00022 0.00055
Sn8 0.00188 -0.00003 0.00366
Sn9 -0.00792 0.00156 -0.00939
Au1 0.00141 0.00059 0.00025
Au2 -0.00104 -0.00042 0.00016
Au3 0.00007 0.00019 -0.00012
Tl1 0.00009 0.00000 0.00050
Tl2 -0.00115 -0.00174 -0.00054

Ag1 moved by -0.00268 0.01476 0.00002
Cl1 0.00047 -0.00006 0.00000
Cl2 -0.00063 0.00058 0.00083
Cl3 0.00034 0.00119 -0.00131
Cl4 -0.00029 -0.00076 -0.00016
Cl5 -0.00171 0.00299 -0.00320
Cl6 -0.00304 -0.00055 0.00158
Cl7 -0.00093 -0.00089 -0.00169
Cl8 -0.00025 -0.00113 0.00196
Cl9 0.00005 0.00108 -0.00084
Cl10 0.00028 -0.00087 0.00140
Cl11 -0.00040 -0.00161 0.00043
Cl12 0.00201 0.00062 -0.00163
Cl13 0.00058 0.00045 -0.00069
Cl14 0.00028 0.00078 0.00062
Cl15 0.00243 -0.00082 0.00053
Cl16 0.00036 -0.00113 -0.00033
Cl17 -0.00004 -0.00113 0.00008
Cl18 0.00041 -0.00171 -0.00132
Cl19 0.00033 -0.00018 0.00006
Cl20 0.00071 -0.00004 0.00047
Cl21 -0.00057 -0.00126 -0.00104
Cl22 -0.00129 -0.00043 0.00092
Cl23 0.00017 0.00190 -0.00064
Cl24 0.00058 0.03065 0.00424
Cl25 -0.00010 0.00102 0.00029
Cl26 0.00051 0.00202 0.00104
Cl27 0.01718 0.01600 -0.00099
K1 -0.00071 0.00260 -0.00060
K2 -0.00014 -0.00003 -0.00043
Ag1 -0.01045 -0.04817 -0.01718
Ag2 -0.00018 -0.00101 -0.00087
Sn1 -0.00146 -0.00028 -0.00061
Sn2 -0.00415 0.00130 0.00658
Sn3 0.00022 -0.00001 -0.00177
Sn4 -0.00036 0.00099 -0.00064
Sn5 -0.00201 -0.00045 0.00018
Sn6 -0.00117 0.00416 0.00070
Sn7 -0.00022 0.00097 0.00070
Sn8 -0.00259 -0.00449 0.01172
Sn9 0.00225 -0.00293 0.00195
Au1 0.00136 0.00026 0.00030
Au2 -0.00030 0.00044 -0.00024
Au3 0.00008 0.00022 0.00020
Tl1 0.00027 0.00008 0.00075
Tl2 0.00211 -0.00035 -0.00133

Ag1 moved by 0.00268 -0.01476 -0.00002
Cl1 -0.00001 -0.00035 0.00002
Cl2 -0.00044 -0.00029 0.00062
Cl3 -0.00021 0.00016 -0.00170
Cl4 0.00099 0.00078 -0.00088
Cl5 0.00013 -0.00340 0.00295
Cl6 0.00195 0.00324 -0.00235
Cl7 -0.00101 0.00060 -0.00011
Cl8 0.00107 0.00004 -0.00071
Cl9 0.00022 -0.00041 0.00145
Cl10 0.00021 0.00000 0.00079
Cl11 -0.00027 -0.00092 -0.00005
Cl12 0.00162 0.00096 -0.00119
Cl13 0.00063 -0.00077 0.00035
Cl14 0.00023 0.00051 0.00165
Cl15 0.00212 -0.00045 0.00077
Cl16 0.00004 0.00081 -0.00033
Cl17 0.00010 -0.00092 0.00089
Cl18 0.00047 0.00148 -0.00156
Cl19 0.00071 -0.00046 -0.00006
Cl20 0.00056 0.00027 0.00042
Cl21 -0.00084 0.00014 -0.00011
Cl22 -0.00132 0.00010 0.00116
Cl23 -0.00223 -0.00067 -0.00043
Cl24 -0.00024 -0.03171 -0.00694
Cl25 0.00069 -0.00323 0.00001
Cl26 0.00070 -0.00097 0.00023
Cl27 -0.01665 -0.01813 0.00282
K1 0.00055 -0.00220 0.00084
K2 0.00030 0.00038 -0.00031
Ag1 0.01165 0.05155 0.01784
Ag2 -0.00081 0.00029 0.00032
Sn1 0.00057 0.00047 0.00146
Sn2 0.00345 -0.00085 -0.00613
Sn3 -0.00296 -0.00059 -0.00044
Sn4 -0.00031 -0.00063 -0.00052
Sn5 -0.00204 -0.00093 -0.00063
Sn6 -0.00048 -0.00343 0.00196
Sn7 -0.00047 -0.00067 -0.00010
Sn8 0.00335 0.00620 -0.00789
Sn9 -0.00350 0.00368 -0.00459
Au1 0.00141 0.00053 0.00016
Au2 0.00025 -0.00013 -0.00004
Au3 0.00047 -0.00007 -0.00055
Tl1 0.00094 -0.00015 -0.00005
Tl2 -0.00161 0.00008 0.00096

Ag1 moved by -0.00047 -0.00433 0.01435
Cl1 -0.00051 -0.00029 -0.00059
Cl2 -0.00111 -0.00003 -0.00023
Cl3 -0.00070 0.00038 -0.00129
Cl4 0.00030 0.00008 -0.00025
Cl5 -0.00119 -0.00148 0.00273
Cl6 -0.01204 -0.00523 0.02214
Cl7 -0.00102 -0.00105 -0.00076
Cl8 0.00089 0.00041 -0.00088
Cl9 -0.00021 0.00058 -0.00141
Cl10 0.00046 -0.00038 0.00130
Cl11 -0.00031 -0.00109 0.00026
Cl12 0.00220 0.00073 -0.00194
Cl13 -0.00057 -0.00052 -0.00004
Cl14 0.00046 0.00024 -0.00024
Cl15 0.00217 -0.00066 0.00021
Cl16 -0.00003 0.00025 0.00023
Cl17 0.00011 -0.00068 -0.00029
Cl18 0.00019 0.00007 -0.00049
Cl19 0.00057 -0.00020 -0.00075
Cl20 0.00058 0.00055 0.00017
Cl21 -0.00059 -0.00069 -0.00044
Cl22 -0.00111 -0.00012 0.00060
Cl23 -0.00021 0.00024 -0.00050
Cl24 0.00166 0.00604 0.00117
Cl25 0.00041 -0.00749 0.01083
Cl26 0.00020 0.00033 0.00083
Cl27 -0.00597 -0.00901 -0.00008
K1 -0.00017 -0.00002 -0.00063
K2 0.00023 -0.00004 0.00026
Ag1 0.02135 0.00228 -0.03469
Ag2 -0.00134 -0.00095 -0.00028
Sn1 0.00428 -0.00086 0.00278
Sn2 -0.00316 0.01116 -0.00321
Sn3 -0.00148 -0.00096 0.00182
Sn4 -0.00043 0.00020 -0.00059
Sn5 -0.00205 -0.00049 0.00142
Sn6 -0.00034 -0.00027 0.00070
Sn7 -0.00033 -0.00036 0.00084
Sn8 -0.00246 0.00848 0.00532
Sn9 0.00023 0.00207 -0.00358
Au1 0.00144 -0.00004 0.00027
Au2 -0.00054 -0.00024 0.00042
Au3 0.00015 -0.00005 0.00011
Tl1 0.00035 0.00044 0.00091
Tl2 -0.00038 -0.00132 -0.00220

Ag1 moved by 0.00047 0.00433 -0.01435
Cl1 0.00098 -0.00012 0.00062
Cl2 0.00005 0.00031 0.00169
Cl3 0.00084 0.00097 -0.00173
Cl4 0.00040 -0.00006 -0.00080
Cl5 -0.00024 0.00083 -0.00286
Cl6 0.00985 0.00797 -0.02155
Cl7 -0.00091 0.00077 -0.00102
Cl8 -0.00006 -0.00149 0.00213
Cl9 0.00048 0.00009 0.00203
Cl10 0.00003 -0.00048 0.00090
Cl11 -0.00035 -0.00143 0.00012
Cl12 0.00142 0.00085 -0.00088
Cl13 0.00176 0.00019 -0.00029
Cl14 0.00005 0.00104 0.00252
Cl15 0.00238 -0.00061 0.00109
Cl16 0.00043 -0.00057 -0.00088
Cl17 -0.00005 -0.00137 0.00126
Cl18 0.00068 -0.00029 -0.00241
Cl19 0.00047 -0.00043 0.00076
Cl20 0.00070 -0.00032 0.00072
Cl21 -0.00082 -0.00042 -0.00072
Cl22 -0.00149 -0.00021 0.00148
Cl23 -0.00187 0.00101 -0.00057
Cl24 -0.00125 -0.00466 -0.00275
Cl25 0.00016 0.00557 -0.01150
Cl26 0.00100 0.00072 0.00045
Cl27 0.00579 0.00645 0.00201
K1 0.00000 0.00040 0.00086
K2 -0.00007 0.00040 -0.00100
Ag1 -0.01857 -0.00094 0.03379
Ag2 0.00037 0.00024 -0.00027
Sn1 -0.00525 0.00107 -0.00194
Sn2 0.00252 -0.01065 0.00349
Sn3 -0.00127 0.00036 -0.00404
Sn4 -0.00024 0.00015 -0.00058
Sn5 -0.00200 -0.00089 -0.00188
Sn6 -0.00129 0.00098 0.00199
Sn7 -0.00036 0.00067 -0.00024
Sn8 0.00325 -0.00693 -0.00150
Sn9 -0.00149 -0.00128 0.00089
Au1 0.00133 0.00083 0.00019
Au2 0.00049 0.00054 -0.00070
Au3 0.00040 0.00020 -0.00047
Tl1 0.00087 -0.00052 -0.00021
Tl2 0.00090 0.00104 0.00182

Ag2 moved by 0.01500 -0.00002 -0.00002
Cl1 0.00060 -0.00114 -0.00653
Cl2 -0.00175 0.00085 0.00073
Cl3 -0.00138 0.00100 -0.00130
Cl4 0.00178 0.00380 0.00908
Cl5 -0.00123 -0.00018 -0.00021
Cl6 -0.00088 0.00149 -0.00030
Cl7 -0.00122 -0.00017 -0.00091
Cl8 0.00031 -0.00061 0.00061
Cl9 -0.00024 0.00022 -0.00037
Cl10 0.00046 -0.00042 0.00093
Cl11 -0.00040 -0.00102 0.00024
Cl12 0.00181 0.00099 -0.00125
Cl13 0.00110 -0.00016 -0.00007
Cl14 0.00028 0.00047 0.00138
Cl15 0.00248 -0.00050 0.00068
Cl16 0.00016 -0.00063 -0.00019
Cl17 -0.00024 -0.00144 0.00067
Cl18 -0.00026 -0.00066 -0.00191
Cl19 0.00013 -0.00047 -0.00004
Cl20 -0.00165 -0.00275 0.00546
Cl21 -0.00122 -0.00034 -0.00054
Cl22 -0.00164 0.00085 0.00096
Cl23 -0.00153 0.00413 -0.00223
Cl24 -0.00013 0.00009 -0.00039
Cl25 -0.00186 -0.00193 -0.00039
Cl26 0.00101 0.00036 0.00069
Cl27 0.00174 -0.00201 0.00318
K1 0.00015 0.00023 -0.00010
K2 -0.00092 0.00060 -0.00091
Ag1 0.00167 0.00130 -0.00098
Ag2 -0.01363 -0.00570 -0.00612
Sn1 0.00966 -0.00075 0.00187
Sn2 0.00027 0.00010 0.00054
Sn3 -0.00040 -0.00011 -0.00055
Sn4 -0.00023 -0.00031 -0.00045
Sn5 -0.00222 0.00031 -0.00071
Sn6 0.00391 0.00474 -0.00011
Sn7 0.00572 -0.00365 -0.00029
Sn8 0.00182 0.00396 0.00247
Sn9 -0.00366 0.00092 -0.00286
Au1 0.00148 0.00068 -0.00029
Au2 -0.00008 -0.00018 -0.00005
Au3 0.00033 0.00019 -0.00020
Tl1 -0.00041 -0.00192 0.00043
Tl2 0.00029 -0.00023 0.00033

Ag2 moved by -0.01500 0.00002 0.00002
Cl1 0.00006 0.00065 0.00620
Cl2 0.00069 -0.00057 0.00073
Cl3 0.00154 0.00033 -0.00169
Cl4 -0.00089 -0.00340 -0.00974
Cl5 -0.00015 -0.00055 0.00006
Cl6 -0.00029 0.00119 -0.00035
Cl7 -0.00072 -0.00011 -0.00088
Cl8 0.00051 -0.00048 0.00065
Cl9 0.00050 0.00045 0.00098
Cl10 0.00003 -0.00045 0.00126
Cl11 -0.00026 -0.00150 0.00014
Cl12 0.00181 0.00059 -0.00158
Cl13 0.00011 -0.00016 -0.00027
Cl14 0.00023 0.00082 0.00089
Cl15 0.00208 -0.00077 0.00061
Cl16 0.00024 0.00032 -0.00047
Cl17 0.00030 -0.00061 0.00030
Cl18 0.00113 0.00045 -0.00097
Cl19 0.00091 -0.00017 0.00005
Cl20 0.00287 0.00316 -0.00470
Cl21 -0.00020 -0.00077 -0.00061
Cl22 -0.00097 -0.00117 0.00112
Cl23 -0.00051 -0.00276 0.00113
Cl24 0.00050 0.00124 -0.00127
Cl25 0.00240 -0.00026 0.00079
Cl26 0.00020 0.00069 0.00058
Cl27 -0.00194 -0.00042 -0.00140
K1 -0.00031 0.00017 0.00033
K2 0.00107 -0.00024 0.00018
Ag1 0.00003 0.00035 0.00046
Ag2 0.01227 0.00443 0.00568
Sn1 -0.01056 0.00096 -0.00107
Sn2 -0.00091 0.00039 -0.00023
Sn3 -0.00234 -0.00049 -0.00168
Sn4 -0.00044 0.00067 -0.00072
Sn5 -0.00182 -0.00170 0.00026
Sn6 -0.00557 -0.00405 0.00280
Sn7 -0.00636 0.00394 0.00086
Sn8 -0.00099 -0.00235 0.00136
Sn9 0.00243 -0.00019 0.00023
Au1 0.00129 0.00011 0.00076
Au2 0.00004 0.00049 -0.00024
Au3 0.00021 -0.00004 -0.00015
Tl1 0.00161 0.00184 0.00028
Tl2 0.00021 -0.00006 -0.00070

Ag2 moved by -0.00268 0.01476 0.00002
Cl1 -0.00051 -0.00062 0.00245
Cl2 -0.00041 0.00098 0.00062
Cl3 0.00094 0.00145 -0.00196
Cl4 0.00478 0.00338 0.00893
Cl5 -0.00081 -0.00016 -0.00019
Cl6 -0.00061 0.00162 -0.00027
Cl7 -0.00098 -0.00019 -0.00094
Cl8 0.00033 -0.00051 0.00060
Cl9 -0.00058 0.00091 -0.00068
Cl10 0.00016 -0.00057 0.00077
Cl11 -0.00035 -0.00143 0.00014
Cl12 0.00197 0.00072 -0.00185
Cl13 0.00036 -0.00005 -0.00006
Cl14 0.00032 0.00078 0.00129
Cl15 0.00266 -0.00159 0.00054
Cl16 0.00047 -0.00151 -0.00019
Cl17 -0.00015 -0.00133 0.00033
Cl18 0.00010 -0.00076 -0.00179
Cl19 0.00062 0.00028 0.00018
Cl20 -0.00416 0.01056 -0.01594
Cl21 -0.00027 -0.00260 -0.00143
Cl22 -0.00122 -0.00191 0.00123
Cl23 -0.00010 0.03394 -0.01175
Cl24 -0.00073 0.00016 0.00026
Cl25 -0.00024 0.00078 0.00036
Cl26 0.00048 0.00127 0.00134
Cl27 -0.00029 -0.00046 -0.00042
K1 -0.00015 0.00064 0.00015
K2 0.00049 -0.00036 -0.00055
Ag1 0.00084 0.00012 -0.00095
Ag2 -0.00280 -0.05688 0.01188
Sn1 -0.00216 -0.00176 0.00056
Sn2 -0.00016 -0.00008 0.00041
Sn3 -0.00053 -0.00102 -0.00047
Sn4 -0.00048 0.00048 0.00013
Sn5 -0.00171 -0.00021 -0.00089
Sn6 0.00269 0.00476 0.00057
Sn7 -0.00691 0.00644 0.00178
Sn8 0.00881 0.00301 0.00496
Sn9 0.00047 -0.00122 -0.00112
Au1 0.00083 -0.00076 0.00013
Au2 -0.00003 0.00013 -0.00007
Au3 0.00025 0.00019 -0.00013
Tl1 -0.00145 0.00291 0.00262
Tl2 0.00020 0.00046 -0.00056

Ag2 moved by 0.00268 -0.01476 -0.00002
Cl1 0.00102 0.00030 -0.00245
Cl2 -0.00067 -0.00069 0.00083
Cl3 -0.00078 -0.00012 -0.00104
Cl4 -0.00386 -0.00337 -0.00974
Cl5 -0.00058 -0.00056 0.00005
Cl6 -0.00056 0.00107 -0.00037
Cl7 -0.00096 -0.00010 -0.00085
Cl8 0.00048 -0.00058 0.00066
Cl9 0.00084 -0.00024 0.00128
Cl10 0.00033 -0.00030 0.00142
Cl11 -0.00031 -0.00109 0.00024
Cl12 0.00166 0.00086 -0.00097
Cl13 0.00085 -0.00027 -0.00028
Cl14 0.00019 0.00051 0.00098
Cl15 0.00188 0.00032 0.00076
Cl16 -0.00008 0.00119 -0.00046
Cl17 0.00021 -0.00072 0.00064
Cl18 0.00076 0.00053 -0.00111
Cl19 0.00041 -0.00092 -0.00017
Cl20 0.00495 -0.00979 0.01594
Cl21 -0.00113 0.00147 0.00028
Cl22 -0.00139 0.00158 0.00085
Cl23 -0.00258 -0.03554 0.01127
Cl24 0.00111 0.00116 -0.00192
Cl25 0.00080 -0.00300 0.00003
Cl26 0.00073 -0.00022 -0.00007
Cl27 0.00011 -0.00197 0.00223
K1 -0.00002 -0.00025 0.00009
K2 -0.00033 0.00071 -0.00018
Ag1 0.00087 0.00154 0.00039
Ag2 0.00270 0.05839 -0.01233
Sn1 0.00125 0.00196 0.00028
Sn2 -0.00048 0.00056 -0.00010
Sn3 -0.00220 0.00042 -0.00174
Sn4 -0.00019 -0.00012 -0.00129
Sn5 -0.00232 -0.00117 0.00043
Sn6 -0.00430 -0.00402 0.00210
Sn7 0.00619 -0.00610 -0.00119
Sn8 -0.00805 -0.00134 -0.00111
Sn9 -0.00174 0.00197 -0.00152
Au1 0.00194 0.00154 0.00033
Au2 -0.00001 0.00018 -0.00022
Au3 0.00029 -0.00003 -0.00023
Tl1 0.00266 -0.00299 -0.00192
Tl2 0.00030 -0.00074 0.00019

Ag2 moved by -0.00047 -0.00433 0.01435
Cl1 -0.00115 0.00098 0.00805
Cl2 0.00048 -0.00050 0.00105
Cl3 -0.00032 -0.00019 0.00036
Cl4 0.00091 0.00191 0.00574
Cl5 -0.00045 -0.00052 -0.00013
Cl6 -0.00024 0.00125 -0.00055
Cl7 -0.00097 -0.00031 -0.00112
Cl8 0.00047 -0.00055 0.00019
Cl9 -0.00103 -0.00017 -0.00021
Cl10 0.00005 -0.00055 0.00061
Cl11 -0.00032 -0.00156 -0.00019
Cl12 0.00218 0.00057 -0.00190
Cl13 0.00092 0.00034 -0.00143
Cl14 0.00029 0.00095 0.00046
Cl15 0.00241 -0.00032 0.00042
Cl16 0.00020 -0.00024 0.00015
Cl17 0.00023 -0.00053 0.00007
Cl18 0.00004 -0.00038 -0.00109
Cl19 0.00033 -0.00084 -0.00038
Cl20 0.00409 -0.01221 0.01791
Cl21 -0.00074 0.00071 0.00095
Cl22 -0.00189 0.00105 0.00085
Cl23 -0.00166 -0.01642 0.00376
Cl24 0.00037 0.00085 -0.00059
Cl25 0.00188 -0.00211 0.00115
Cl26 0.00030 0.00078 -0.00015
Cl27 -0.00281 0.00015 -0.00063
K1 -0.00010 0.00033 0.00009
K2 0.00025 0.00016 0.00155
Ag1 -0.00053 0.00018 -0.00031
Ag2 -0.00407 0.02738 -0.03019
Sn1 -0.00712 0.00174 -0.00421
Sn2 -0.00034 0.00032 0.00065
Sn3 -0.00085 -0.00001 0.00033
Sn4 -0.00055 0.00076 0.00059
Sn5 -0.00290 -0.00160 0.00083
Sn6 0.00265 0.00399 -0.00173
Sn7 0.00701 -0.00571 -0.00244
Sn8 -0.00312 0.00027 -0.00094
Sn9 0.00186 -0.00092 0.00376
Au1 0.00226 0.00035 -0.00025
Au2 0.00014 0.00022 -0.00009
Au3 0.00030 0.00008 0.00008
Tl1 0.00124 0.00058 -0.00093
Tl2 0.00032 -0.00027 -0.00018

Ag2 moved by 0.00047 0.00433 -0.01435
Cl1 0.00203 -0.00153 -0.00840
Cl2 -0.00154 0.00078 0.00039
Cl3 0.00046 0.00152 -0.00336
Cl4 -0.00009 -0.00173 -0.00675
Cl5 -0.00092 -0.00020 -0.00001
Cl6 -0.00092 0.00144 -0.00009
Cl7 -0.00096 0.00003 -0.00067
Cl8 0.00035 -0.00054 0.00107
Cl9 0.00129 0.00085 0.00080
Cl10 0.00044 -0.00032 0.00158
Cl11 -0.00035 -0.00097 0.00057
Cl12 0.00145 0.00101 -0.00093
Cl13 0.00029 -0.00066 0.00108
Cl14 0.00022 0.00034 0.00179
Cl15 0.00214 -0.00094 0.00087
Cl16 0.00019 -0.00007 -0.00080
Cl17 -0.00017 -0.00152 0.00090
Cl18 0.00083 0.00016 -0.00179
Cl19 0.00070 0.00020 0.00038
Cl20 -0.00361 0.01356 -0.01790
Cl21 -0.00068 -0.00182 -0.00210
Cl22 -0.00072 -0.00135 0.00122
Cl23 -0.00049 0.01718 -0.00499
Cl24 0.00001 0.00047 -0.00106
Cl25 -0.00130 -0.00012 -0.00076
Cl26 0.00090 0.00028 0.00142
Cl27 0.00251 -0.00254 0.00252
K1 -0.00006 0.00007 0.00014
K2 -0.00009 0.00019 -0.00229
Ag1 0.00222 0.00146 -0.00024
Ag2 0.00349 -0.02881 0.03088
Sn1 0.00623 -0.00153 0.00507
Sn2 -0.00030 0.00017 -0.00034
Sn3 -0.00189 -0.00058 -0.00255
Sn4 -0.00012 -0.00040 -0.00175
Sn5 -0.00114 0.00023 -0.00127
Sn6 -0.00429 -0.00328 0.00439
Sn7 -0.00769 0.00600 0.00302
Sn8 0.00390 0.00141 0.00478
Sn9 -0.00307 0.00165 -0.00633
Au1 0.00052 0.00045 0.00071
Au2 -0.00017 0.00009 -0.00020
Au3 0.00025 0.00007 -0.00043
Tl1 -0.00004 -0.00066 0.00164
Tl2 0.00018 -0.00002 -0.00020

Sn1 moved by 0.01500 -0.00002 -0.00002
Cl1 0.03866 0.00384 0.01736
Cl2 0.01104 -0.01365 -0.00793
Cl3 0.02086 0.01889 -0.02551
Cl4 0.00261 0.00328 0.00073
Cl5 0.00095 -0.00036 -0.00109
Cl6 -0.00018 0.00124 -0.00022
Cl7 -0.00098 -0.00007 -0.00107
Cl8 -0.00058 -0.00062 0.00116
Cl9 -0.00239 0.00016 0.00095
Cl10 0.00017 -0.00095 0.00143
Cl11 0.00017 -0.00230 0.00048
Cl12 0.00281 -0.00017 -0.00269
Cl13 0.00037 0.00020 -0.00048
Cl14 0.00118 0.00222 0.00194
Cl15 0.00451 -0.00201 0.00097
Cl16 0.00247 -0.00191 0.00002
Cl17 0.00063 0.00012 0.00051
Cl18 0.00169 -0.00080 -0.00263
Cl19 -0.00032 0.00092 0.00208
Cl20 -0.00304 0.00144 0.00112
Cl21 -0.00127 -0.00003 0.00009
Cl22 -0.00245 0.00023 0.00081
Cl23 -0.00830 -0.00063 -0.00122
Cl24 0.00054 0.00304 -0.00231
Cl25 -0.00010 0.00809 0.00108
Cl26 0.00017 0.00114 0.00065
Cl27 -0.00205 -0.00154 -0.00066
K1 0.00037 0.00009 0.00039
K2 0.00276 -0.00050 0.00429
Ag1 0.00129 -0.00014 0.00447
Ag2 0.00960 -0.00024 -0.00687
Sn1 -0.08601 -0.02208 0.01850
Sn2 -0.00138 -0.00038 0.00108
Sn3 0.00162 -0.00380 -0.00473
Sn4 -0.00239 0.00196 -0.00040
Sn5 -0.00490 -0.00561 -0.00082
Sn6 -0.00680 -0.00311 0.00148
Sn7 0.00518 0.00120 -0.00119
Sn8 0.00973 -0.01386 -0.00002
Sn9 0.00075 -0.00094 -0.00043
Au1 0.00288 0.01598 0.00027
Au2 -0.00016 0.00041 -0.00007
Au3 0.00012 -0.00034 -0.00071
Tl1 0.00091 0.00896 0.00198
Tl2 -0.00077 0.00266 -0.00283

Sn1 moved by -0.01500 0.00002 0.00002
Cl1 -0.04176 -0.00437 -0.01909
Cl2 -0.01231 0.01406 0.00944
Cl3 -0.02065 -0.01802 0.02308
Cl4 -0.00195 -0.00330 -0.00179
Cl5 -0.00232 -0.00036 0.00094
Cl6 -0.00098 0.00144 -0.00042
Cl7 -0.00095 -0.00021 -0.00073
Cl8 0.00141 -0.00046 0.00009
Cl9 0.00267 0.00052 -0.00031
Cl10 0.00031 0.00008 0.00076
Cl11 -0.00084 -0.00023 -0.00009
Cl12 0.00080 0.00176 -0.00013
Cl13 0.00083 -0.00052 0.00014
Cl14 -0.00068 -0.00095 0.00030
Cl15 0.00001 0.00076 0.00031
Cl16 -0.00209 0.00161 -0.00068
Cl17 -0.00056 -0.00216 0.00045
Cl18 -0.00082 0.00058 -0.00024
Cl19 0.00137 -0.00154 -0.00204
Cl20 0.00436 -0.00126 -0.00023
Cl21 -0.00014 -0.00107 -0.00124
Cl22 -0.00016 -0.00055 0.00127
Cl23 0.00619 0.00191 0.00016
Cl24 -0.00015 -0.00167 0.00062
Cl25 0.00129 -0.01028 -0.00048
Cl26 0.00103 -0.00008 0.00063
Cl27 0.00183 -0.00090 0.00240
K1 -0.00054 0.00030 -0.00014
K2 -0.00261 0.00086 -0.00505
Ag1 0.00042 0.00178 -0.00494
Ag2 -0.01061 -0.00047 0.00634
Sn1 0.08839 0.02317 -0.01672
Sn2 0.00074 0.00088 -0.00077
Sn3 -0.00442 0.00314 0.00248
Sn4 0.00174 -0.00159 -0.00076
Sn5 0.00088 0.00422 0.00043
Sn6 0.00522 0.00384 0.00113
Sn7 -0.00596 -0.00085 0.00179
Sn8 -0.00891 0.01527 0.00378
Sn9 -0.00196 0.00167 -0.00218
Au1 -0.00028 -0.01542 0.00018
Au2 0.00012 -0.00010 -0.00022
Au3 0.00041 0.00049 0.00037
Tl1 0.00037 -0.00907 -0.00128
Tl2 0.00126 -0.00290 0.00240

Sn1 moved by -0.00268 0.01476 0.00002
Cl1 0.00301 0.00798 0.00009
Cl2 -0.01370 0.07290 0.03713
Cl3 0.01737 0.03530 -0.03657
Cl4 0.00294 0.00208 -0.00231
Cl5 -0.00051 0.00116 -0.00110
Cl6 -0.00063 0.00186 -0.00012
Cl7 -0.00084 -0.00037 -0.00125
Cl8 0.00169 0.00074 -0.00039
Cl9 0.00140 0.00101 -0.00009
Cl10 0.00003 -0.00062 0.00076
Cl11 -0.00059 -0.00118 0.00009
Cl12 0.00155 0.00085 -0.00162
Cl13 0.00052 -0.00021 0.00029
Cl14 0.00079 0.00062 0.00477
Cl15 0.00538 -0.00476 0.00178
Cl16 0.00309 -0.00462 0.00037
Cl17 -0.00126 -0.00427 0.00147
Cl18 0.00085 -0.00219 -0.00609
Cl19 -0.00040 0.00329 0.00101
Cl20 -0.00208 0.00152 0.00081
Cl21 -0.00185 -0.00287 -0.00252
Cl22 -0.00320 -0.00437 0.00205
Cl23 0.00076 0.00238 0.00047
Cl24 0.00021 -0.00063 0.00029
Cl25 -0.00356 0.00361 -0.00109
Cl26 0.00038 0.00090 0.00133
Cl27 0.00059 -0.00083 0.00131
K1 0.00002 0.00071 0.00065
K2 -0.00080 -0.00010 -0.00218
Ag1 0.00035 0.00055 -0.00227
Ag2 -0.00312 -0.00241 0.00192
Sn1 -0.00820 -0.19751 -0.00290
Sn2 -0.00073 -0.00061 0.00130
Sn3 -0.00560 -0.00572 0.00358
Sn4 0.00033 0.00055 0.00131
Sn5 -0.00540 0.01073 -0.01036
Sn6 -0.00705 0.00877 0.00997
Sn7 0.00846 0.00638 -0.00072
Sn8 -0.00751 0.00519 -0.00097
Sn9 -0.00065 -0.00031 -0.00244
Au1 0.01069 0.05495 0.00307
Au2 -0.00020 0.00033 -0.00033
Au3 -0.00054 0.00106 0.00047
Tl1 0.00803 0.00464 0.00176
Tl2 -0.00002 0.00352 -0.00275

Sn1 moved by 0.00268 -0.01476 -0.00002
Cl1 -0.00251 -0.00834 -0.00002
Cl2 0.01373 -0.07709 -0.03887
Cl3 -0.01794 -0.03448 0.03484
Cl4 -0.00218 -0.00200 0.00123
Cl5 -0.00089 -0.00186 0.00095
Cl6 -0.00054 0.00084 -0.00052
Cl7 -0.00109 0.00009 -0.00054
Cl8 -0.00088 -0.00183 0.00164
Cl9 -0.00114 -0.00035 0.00069
Cl10 0.00046 -0.00025 0.00143
Cl11 -0.00008 -0.00136 0.00030
Cl12 0.00207 0.00072 -0.00120
Cl13 0.00069 -0.00011 -0.00063
Cl14 -0.00026 0.00069 -0.00243
Cl15 -0.00079 0.00344 -0.00047
Cl16 -0.00265 0.00425 -0.00104
Cl17 0.00132 0.00216 -0.00047
Cl18 0.00004 0.00193 0.00314
Cl19 0.00145 -0.00392 -0.00103
Cl20 0.00326 -0.00125 0.00009
Cl21 0.00041 0.00173 0.00134
Cl22 0.00058 0.00401 0.00004
Cl23 -0.00283 -0.00118 -0.00155
Cl24 0.00017 0.00192 -0.00195
Cl25 0.00440 -0.00598 0.00155
Cl26 0.00082 0.00016 -0.00004
Cl27 -0.00075 -0.00161 0.00048
K1 -0.00018 -0.00032 -0.00040
K2 0.00096 0.00044 0.00147
Ag1 0.00135 0.00112 0.00169
Ag2 0.00217 0.00166 -0.00252
Sn1 0.00569 0.19897 0.00550
Sn2 0.00011 0.00108 -0.00100
Sn3 0.00287 0.00516 -0.00578
Sn4 -0.00101 -0.00017 -0.00246
Sn5 0.00127 -0.01196 0.00968
Sn6 0.00529 -0.00795 -0.00709
Sn7 -0.00892 -0.00602 0.00130
Sn8 0.00831 -0.00341 0.00484
Sn9 -0.00061 0.00104 -0.00021
Au1 -0.00704 -0.05067 -0.00251
Au2 0.00015 -0.00001 0.00004
Au3 0.00107 -0.00089 -0.00081
Tl1 -0.00685 -0.00467 -0.00105
Tl2 0.00050 -0.00373 0.00234

Sn1 moved by -0.00047 -0.00433 0.01435
Cl1 0.01112 -0.00160 0.01423
Cl2 -0.00432 0.01559 0.01967
Cl3 -0.03302 -0.04806 0.06892
Cl4 -0.00103 -0.00325 0.00034
Cl5 0.00029 -0.00154 -0.00251
Cl6 -0.00025 0.00030 -0.00156
Cl7 -0.00124 -0.00073 -0.00191
Cl8 0.00137 -0.00062 -0.00097
Cl9 -0.00001 -0.00061 0.00108
Cl10 0.00019 0.00019 -0.00018
Cl11 -0.00006 -0.00140 -0.00247
Cl12 0.00214 0.00036 -0.00189
Cl13 0.00093 0.00009 -0.00118
Cl14 0.00004 0.00176 0.00003
Cl15 0.00193 -0.00053 0.00075
Cl16 -0.00241 0.00298 -0.00015
Cl17 0.00016 -0.00079 -0.00024
Cl18 -0.00028 0.00181 0.00214
Cl19 0.00252 -0.00259 -0.00141
Cl20 -0.00008 0.00068 0.00104
Cl21 -0.00045 0.00034 0.00068
Cl22 -0.00094 0.00096 0.00108
Cl23 -0.00106 0.00161 0.00139
Cl24 -0.00103 0.00189 0.00006
Cl25 0.00008 0.00047 0.00425
Cl26 0.00135 -0.00055 -0.00076
Cl27 -0.00118 -0.00122 -0.00028
K1 0.00001 0.00053 0.00048
K2 0.00096 -0.00019 0.00206
Ag1 0.00254 0.00026 0.00210
Ag2 0.00084 0.00062 -0.00487
Sn1 0.02709 0.06120 -0.11035
Sn2 -0.00140 0.00143 0.00540
Sn3 -0.00600 0.00452 0.00432
Sn4 0.00051 0.00075 0.00196
Sn5 0.00012 -0.00625 0.00249
Sn6 0.00307 0.00303 -0.00182
Sn7 -0.00313 -0.00288 -0.00167
Sn8 0.00113 -0.00509 -0.00410
Sn9 -0.00068 0.00119 0.00168
Au1 -0.00128 -0.01646 -0.00018
Au2 -0.00045 -0.00012 -0.00008
Au3 0.00033 0.00056 0.00078
Tl1 0.00068 -0.00080 -0.00596
Tl2 0.00089 -0.00782 0.00758

Sn1 moved by 0.00047 0.00433 -0.01435
Cl1 -0.01106 0.00116 -0.01424
Cl2 0.00326 -0.01553 -0.01804
Cl3 0.03059 0.04582 -0.06749
Cl4 0.00173 0.00324 -0.00138
Cl5 -0.00167 0.00081 0.00235
Cl6 -0.00091 0.00238 0.00091
Cl7 -0.00070 0.00044 0.00011
Cl8 -0.00055 -0.00046 0.00223
Cl9 0.00026 0.00130 -0.00049
Cl10 0.00030 -0.00105 0.00237
Cl11 -0.00061 -0.00111 0.00286
Cl12 0.00149 0.00122 -0.00094
Cl13 0.00028 -0.00040 0.00083
Cl14 0.00047 -0.00049 0.00222
Cl15 0.00262 -0.00074 0.00054
Cl16 0.00282 -0.00329 -0.00050
Cl17 -0.00010 -0.00126 0.00120
Cl18 0.00116 -0.00203 -0.00502
Cl19 -0.00153 0.00202 0.00143
Cl20 0.00135 -0.00045 -0.00015
Cl21 -0.00097 -0.00145 -0.00183
Cl22 -0.00168 -0.00130 0.00100
Cl23 -0.00099 -0.00036 -0.00244
Cl24 0.00140 -0.00057 -0.00171
Cl25 0.00059 -0.00274 -0.00381
Cl26 -0.00014 0.00161 0.00203
Cl27 0.00101 -0.00122 0.00206
K1 -0.00017 -0.00014 -0.00025
K2 -0.00081 0.00054 -0.00278
Ag1 -0.00082 0.00139 -0.00266
Ag2 -0.00182 -0.00135 0.00428
Sn1 -0.02511 -0.05716 0.10640
Sn2 0.00075 -0.00093 -0.00505
Sn3 0.00330 -0.00525 -0.00654
Sn4 -0.00119 -0.00040 -0.00311
Sn5 -0.00420 0.00494 -0.00292
Sn6 -0.00469 -0.00233 0.00446
Sn7 0.00244 0.00318 0.00229
Sn8 -0.00040 0.00679 0.00790
Sn9 -0.00057 -0.00045 -0.00432
Au1 0.00407 0.01732 0.00080
Au2 0.00040 0.00043 -0.00021
Au3 0.00020 -0.00041 -0.00111
Tl1 0.00057 0.00077 0.00664
Tl2 -0.00040 0.00753 -0.00794

Sn2 moved by 0.01500 -0.00002 -0.00002
Cl1 0.00064 -0.00028 0.00035
Cl2 -0.00052 0.00069 0.00116
Cl3 0.00055 0.00090 -0.00151
Cl4 0.00075 0.00060 -0.00177
Cl5 0.02309 0.00409 -0.03436
Cl6 0.02531 -0.03558 0.00264
Cl7 0.09696 0.04583 0.03701
Cl8 0.00201 -0.00066 -0.00120
Cl9 0.00146 0.00029 0.00131
Cl10 -0.00202 0.00049 -0.00066
Cl11 -0.00068 0.00221 -0.00006
Cl12 -0.00192 0.00108 0.00017
Cl13 -0.00321 -0.00065 0.00175
Cl14 0.00024 0.00118 0.00407
Cl15 0.00247 -0.00098 0.00213
Cl16 0.00084 -0.00043 -0.00001
Cl17 0.00114 -0.00070 0.00195
Cl18 0.00110 0.00067 -0.00328
Cl19 0.00051 0.00091 0.00009
Cl20 0.00043 0.00033 0.00039
Cl21 -0.00078 -0.00036 -0.00015
Cl22 -0.00089 0.00043 0.00047
Cl23 -0.00135 0.00066 -0.00044
Cl24 0.00019 0.00104 -0.00018
Cl25 0.00045 -0.00104 0.00073
Cl26 -0.00029 -0.00276 -0.00006
Cl27 -0.00488 -0.00059 -0.00143
K1 0.00114 0.00473 -0.00313
K2 0.00103 0.00060 -0.00043
Ag1 0.00496 -0.00229 -0.00404
Ag2 0.00010 -0.00009 -0.00020
Sn1 -0.00151 -0.00051 -0.00091
Sn2 -0.22487 0.00076 0.02038
Sn3 -0.00502 -0.00214 0.00011
Sn4 0.00906 -0.00908 -0.00255
Sn5 -0.00286 -0.00165 -0.00442
Sn6 -0.00415 0.00121 0.00350
Sn7 -0.00085 -0.00110 0.00048
Sn8 0.00074 0.00078 0.00105
Sn9 0.01528 0.00638 0.00137
Au1 0.00069 0.00050 0.00028
Au2 0.06787 -0.00987 -0.01526
Au3 -0.00291 -0.00382 -0.00473
Tl1 0.00110 -0.00004 0.00003
Tl2 -0.00138 -0.00174 -0.00065

Sn2 moved by -0.01500 0.00002 0.00002
Cl1 -0.00019 -0.00013 -0.00034
Cl2 -0.00055 -0.00041 0.00029
Cl3 -0.00041 0.00045 -0.00152
Cl4 -0.00008 -0.00061 0.00074
Cl5 -0.02461 -0.00468 0.03359
Cl6 -0.02650 0.03739 -0.00332
Cl7 -0.09463 -0.04284 -0.03633
Cl8 -0.00120 -0.00045 0.00248
Cl9 -0.00121 0.00038 -0.00073
Cl10 0.00251 -0.00136 0.00284
Cl11 0.00002 -0.00476 0.00044
Cl12 0.00555 0.00050 -0.00298
Cl13 0.00442 0.00035 -0.00210
Cl14 0.00026 0.00011 -0.00186
Cl15 0.00207 -0.00028 -0.00087
Cl16 -0.00045 0.00011 -0.00065
Cl17 -0.00109 -0.00135 -0.00095
Cl18 -0.00026 -0.00090 0.00038
Cl19 0.00053 -0.00157 -0.00009
Cl20 0.00085 -0.00011 0.00050
Cl21 -0.00063 -0.00075 -0.00100
Cl22 -0.00171 -0.00075 0.00160
Cl23 -0.00071 0.00058 -0.00062
Cl24 0.00019 0.00027 -0.00150
Cl25 0.00017 -0.00119 -0.00035
Cl26 0.00150 0.00388 0.00135
Cl27 0.00472 -0.00183 0.00324
K1 -0.00133 -0.00435 0.00336
K2 -0.00087 -0.00025 -0.00030
Ag1 -0.00333 0.00394 0.00352
Ag2 -0.00108 -0.00063 -0.00036
Sn1 0.00061 0.00072 0.00179
Sn2 0.22475 -0.00382 -0.02326
Sn3 0.00228 0.00157 -0.00234
Sn4 -0.00986 0.00969 0.00147
Sn5 -0.00114 0.00029 0.00402
Sn6 0.00259 -0.00049 -0.00080
Sn7 0.00015 0.00140 0.00013
Sn8 0.00001 0.00089 0.00279
Sn9 -0.01676 -0.00579 -0.00407
Au1 0.00208 0.00028 0.00019
Au2 -0.07227 0.01113 0.01627
Au3 0.00358 0.00392 0.00434
Tl1 0.00012 -0.00003 0.00068
Tl2 0.00192 0.00149 0.00029

Sn2 moved by -0.00268 0.01476 0.00002
Cl1 0.00025 -0.00013 -0.00007
Cl2 -0.00041 -0.00022 0.00000
Cl3 0.00040 0.00166 -0.00345
Cl4 0.00082 0.00044 0.00008
Cl5 -0.00099 0.00917 -0.00294
Cl6 -0.03891 0.08787 -0.01249
Cl7 0.03019 0.02425 0.01267
Cl8 0.00017 -0.00280 0.00188
Cl9 -0.00051 0.00008 -0.00054
Cl10 -0.00035 -0.00181 0.00133
Cl11 -0.00022 -0.00379 0.00054
Cl12 -0.00026 0.00045 -0.00079
Cl13 0.00291 0.00145 -0.00159
Cl14 0.00024 0.00362 0.00204
Cl15 0.00223 0.00004 0.00031
Cl16 0.00094 -0.00190 -0.00104
Cl17 0.00059 -0.00034 0.00084
Cl18 0.00318 -0.00030 0.00259
Cl19 0.00093 -0.00354 0.00005
Cl20 0.00056 0.00030 0.00052
Cl21 -0.00064 -0.00063 -0.00041
Cl22 -0.00116 0.00012 0.00075
Cl23 -0.00080 0.00063 -0.00076
Cl24 0.00132 -0.00232 -0.00396
Cl25 -0.00013 -0.00035 0.00007
Cl26 0.00007 0.00310 0.00132
Cl27 0.00363 0.00005 0.00246
K1 0.00215 0.00397 -0.00246
K2 0.00018 0.00064 -0.00056
Ag1 -0.00757 0.00107 0.01121
Ag2 -0.00074 -0.00075 -0.00032
Sn1 -0.00088 -0.00074 0.00159
Sn2 0.04033 -0.13923 -0.01719
Sn3 -0.00041 0.00561 -0.00119
Sn4 -0.00548 0.00752 -0.00030
Sn5 -0.00268 -0.00345 -0.00230
Sn6 -0.00191 0.00088 -0.00601
Sn7 -0.00030 -0.00042 0.00046
Sn8 -0.00032 0.00026 0.00438
Sn9 -0.00416 -0.00495 -0.00246
Au1 0.00148 0.00003 -0.00061
Au2 -0.02867 0.00274 0.00695
Au3 0.00108 0.00353 0.00432
Tl1 0.00063 0.00032 0.00103
Tl2 0.00324 0.00790 0.00405

Sn2 moved by 0.00268 -0.01476 -0.00002
Cl1 0.00021 -0.00028 0.00009
Cl2 -0.00066 0.00049 0.00144
Cl3 -0.00026 -0.00033 0.00045
Cl4 -0.00012 -0.00041 -0.00113
Cl5 -0.00049 -0.01002 0.00317
Cl6 0.04074 -0.09206 0.01217
Cl7 -0.03152 -0.02463 -0.01423
Cl8 0.00064 0.00171 -0.00062
Cl9 0.00076 0.00060 0.00114
Cl10 0.00085 0.00096 0.00085
Cl11 -0.00043 0.00130 -0.00017
Cl12 0.00389 0.00113 -0.00203
Cl13 -0.00172 -0.00178 0.00125
Cl14 0.00027 -0.00235 0.00022
Cl15 0.00232 -0.00131 0.00098
Cl16 -0.00055 0.00160 0.00041
Cl17 -0.00055 -0.00172 0.00015
Cl18 -0.00226 0.00011 -0.00535
Cl19 0.00011 0.00292 -0.00005
Cl20 0.00072 -0.00008 0.00037
Cl21 -0.00077 -0.00048 -0.00074
Cl22 -0.00145 -0.00045 0.00133
Cl23 -0.00128 0.00061 -0.00030
Cl24 -0.00096 0.00365 0.00233
Cl25 0.00074 -0.00189 0.00031
Cl26 0.00115 -0.00206 -0.00005
Cl27 -0.00381 -0.00250 -0.00066
K1 -0.00227 -0.00360 0.00269
K2 -0.00002 -0.00029 -0.00017
Ag1 0.00932 0.00062 -0.01184
Ag2 -0.00024 0.00003 -0.00023
Sn1 -0.00003 0.00096 -0.00071
Sn2 -0.04420 0.14715 0.01646
Sn3 -0.00228 -0.00620 -0.00102
Sn4 0.00473 -0.00718 -0.00083
Sn5 -0.00135 0.00209 0.00186
Sn6 0.00031 -0.00028 0.00856
Sn7 -0.00038 0.00073 0.00015
Sn8 0.00109 0.00143 -0.00057
Sn9 0.00293 0.00572 -0.00018
Au1 0.00130 0.00076 0.00105
Au2 0.02820 -0.00270 -0.00713
Au3 -0.00050 -0.00339 -0.00463
Tl1 0.00058 -0.00039 -0.00034
Tl2 -0.00275 -0.00817 -0.00443

Sn2 moved by -0.00047 -0.00433 0.01435
Cl1 -0.00087 -0.00024 -0.00111
Cl2 0.00000 -0.00154 -0.00104
Cl3 -0.00037 -0.00020 -0.00348
Cl4 -0.00098 -0.00001 -0.00077
Cl5 -0.03557 -0.01110 0.08607
Cl6 0.00895 -0.02400 0.01257
Cl7 0.01838 0.00614 0.01642
Cl8 0.00015 -0.00046 0.00093
Cl9 -0.00071 0.00051 -0.00114
Cl10 0.00018 -0.00020 0.00174
Cl11 -0.00004 -0.00180 0.00098
Cl12 0.00167 0.00078 -0.00180
Cl13 0.00073 0.00030 0.00015
Cl14 0.00061 -0.00300 -0.00089
Cl15 0.00182 0.00010 -0.00071
Cl16 -0.00220 0.00288 -0.00049
Cl17 0.00397 -0.00101 0.00037
Cl18 -0.00243 0.00074 -0.00131
Cl19 0.00073 -0.00080 -0.00085
Cl20 0.00090 0.00012 -0.00010
Cl21 -0.00059 -0.00032 -0.00151
Cl22 -0.00091 0.00073 -0.00031
Cl23 -0.00110 0.00031 -0.00081
Cl24 0.00002 0.00242 0.00036
Cl25 0.00118 -0.00339 -0.00172
Cl26 0.00046 0.00168 0.00164
Cl27 0.00270 -0.00206 0.00467
K1 -0.00290 -0.00378 -0.00267
K2 0.00003 -0.00022 0.00024
Ag1 -0.00132 0.00642 -0.00517
Ag2 -0.00010 0.00004 0.00033
Sn1 0.00066 0.00167 0.00584
Sn2 0.02543 0.02929 -0.12402
Sn3 -0.00050 0.00050 0.00044
Sn4 -0.00312 0.00285 -0.00371
Sn5 -0.00451 -0.00334 0.00709
Sn6 0.00670 -0.00825 0.00898
Sn7 -0.00122 -0.00097 0.00308
Sn8 -0.00015 0.00269 0.00332
Sn9 -0.00208 -0.00002 -0.00763
Au1 0.00198 0.00070 0.00120
Au2 -0.01592 0.00316 0.00599
Au3 -0.00064 0.00460 0.00050
Tl1 0.00085 0.00035 0.00171
Tl2 0.00012 -0.00228 -0.00338

Sn2 moved by 0.00047 0.00433 -0.01435
Cl1 0.00133 -0.00016 0.00114
Cl2 -0.00108 0.00182 0.00249
Cl3 0.00052 0.00156 0.00048
Cl4 0.00169 0.00003 -0.00028
Cl5 0.03688 0.01112 -0.09271
Cl6 -0.00999 0.02649 -0.01360
Cl7 -0.02052 -0.00644 -0.01864
Cl8 0.00066 -0.00064 0.00034
Cl9 0.00098 0.00016 0.00176
Cl10 0.00032 -0.00066 0.00045
Cl11 -0.00062 -0.00072 -0.00060
Cl12 0.00199 0.00080 -0.00103
Cl13 0.00050 -0.00062 -0.00049
Cl14 -0.00007 0.00425 0.00317
Cl15 0.00274 -0.00138 0.00201
Cl16 0.00261 -0.00321 -0.00017
Cl17 -0.00384 -0.00108 0.00060
Cl18 0.00333 -0.00097 -0.00159
Cl19 0.00029 0.00018 0.00087
Cl20 0.00037 0.00011 0.00100
Cl21 -0.00083 -0.00079 0.00035
Cl22 -0.00170 -0.00107 0.00239
Cl23 -0.00097 0.00093 -0.00025
Cl24 0.00036 -0.00110 -0.00203
Cl25 -0.00058 0.00118 0.00212
Cl26 0.00075 -0.00064 -0.00037
Cl27 -0.00290 -0.00037 -0.00292
K1 0.00275 0.00418 0.00295
K2 0.00011 0.00057 -0.00098
Ag1 0.00300 -0.00478 0.00469
Ag2 -0.00089 -0.00077 -0.00089
Sn1 -0.00157 -0.00148 -0.00499
Sn2 -0.02892 -0.02943 0.13177
Sn3 -0.00221 -0.00110 -0.00270
Sn4 0.00246 -0.00252 0.00255
Sn5 0.00040 0.00193 -0.00747
Sn6 -0.00837 0.00902 -0.00637
Sn7 0.00055 0.00128 -0.00248
Sn8 0.00092 -0.00101 0.00053
Sn9 0.00086 0.00077 0.00501
Au1 0.00080 0.00009 -0.00074
Au2 0.01598 -0.00279 -0.00649
Au3 0.00114 -0.00438 -0.00090
Tl1 0.00036 -0.00043 -0.00101
Tl2 0.00040 0.00204 0.00305

Sn3 moved by 0.01500 -0.00002 -0.00002
Cl1 -0.00261 -0.00007 -0.00066
Cl2 -0.00179 0.00136 0.00320
Cl3 -0.00068 0.00030 -0.00024
Cl4 -0.00017 -0.00036 -0.00046
Cl5 0.00033 -0.00008 -0.00094
Cl6 0.00058 0.00013 -0.00089
Cl7 0.00264 0.00119 -0.00081
Cl8 0.04388 0.02479 -0.04160
Cl9 0.06865 0.00055 0.04284
Cl10 -0.00140 -0.00088 -0.00002
Cl11 -0.00220 -0.00507 -0.00078
Cl12 -0.00223 0.00063 0.00038
Cl13 -0.00092 -0.00183 0.00101
Cl14 -0.00042 0.00057 0.00128
Cl15 0.00136 -0.00045 0.00101
Cl16 -0.00024 0.00024 -0.00052
Cl17 0.00001 -0.00361 0.00316
Cl18 0.00095 0.00030 -0.00095
Cl19 0.01677 -0.02701 -0.00884
Cl20 0.00227 -0.00097 0.00015
Cl21 -0.00011 0.00033 0.00044
Cl22 -0.00060 0.00095 0.00047
Cl23 -0.00183 0.00099 -0.00136
Cl24 0.00163 0.00065 -0.00358
Cl25 0.00247 -0.00251 -0.00036
Cl26 -0.00029 -0.00117 0.00044
Cl27 -0.00100 -0.00142 0.00015
K1 0.00095 -0.00258 -0.00273
K2 0.00849 0.00405 -0.00084
Ag1 0.00016 0.00232 0.00004
Ag2 0.00048 0.00066 0.00061
Sn1 0.00256 -0.00360 -0.00546
Sn2 -0.00395 0.00052 0.00101
Sn3 -0.16598 -0.03997 -0.00902
Sn4 0.01174 0.00641 0.00189
Sn5 0.00011 -0.00001 -0.00097
Sn6 -0.00015 0.00015 0.00058
Sn7 -0.00426 -0.00195 -0.00147
Sn8 -0.00518 -0.00233 0.01223
Sn9 0.00264 0.00289 -0.00146
Au1 0.00102 -0.00022 0.00039
Au2 -0.00137 0.00087 0.00142
Au3 0.02363 0.04650 0.00941
Tl1 0.00457 -0.00076 0.00032
Tl2 -0.00046 -0.00050 0.00152

Sn3 moved by -0.01500 0.00002 0.00002
Cl1 0.00309 -0.00034 0.00067
Cl2 0.00074 -0.00111 -0.00182
Cl3 0.00082 0.00103 -0.00277
Cl4 0.00086 0.00037 -0.00059
Cl5 -0.00172 -0.00063 0.00080
Cl6 -0.00174 0.00256 0.00024
Cl7 -0.00456 -0.00149 -0.00099
Cl8 -0.04213 -0.02493 0.04090
Cl9 -0.06531 -0.00032 -0.03903
Cl10 0.00189 0.00004 0.00221
Cl11 0.00159 0.00265 0.00121
Cl12 0.00583 0.00098 -0.00319
Cl13 0.00213 0.00151 -0.00135
Cl14 0.00092 0.00071 0.00098
Cl15 0.00318 -0.00081 0.00028
Cl16 0.00063 -0.00055 -0.00013
Cl17 0.00004 0.00158 -0.00221
Cl18 -0.00008 -0.00051 -0.00193
Cl19 -0.01539 0.02648 0.00892
Cl20 -0.00099 0.00119 0.00074
Cl21 -0.00129 -0.00144 -0.00158
Cl22 -0.00201 -0.00127 0.00160
Cl23 -0.00024 0.00024 0.00031
Cl24 -0.00126 0.00067 0.00191
Cl25 -0.00187 0.00029 0.00074
Cl26 0.00152 0.00222 0.00083
Cl27 0.00082 -0.00101 0.00163
K1 -0.00113 0.00298 0.00298
K2 -0.00829 -0.00365 0.00010
Ag1 0.00155 -0.00067 -0.00058
Ag2 -0.00147 -0.00138 -0.00116
Sn1 -0.00347 0.00390 0.00635
Sn2 0.00334 -0.00004 -0.00070
Sn3 0.15899 0.04006 0.00601
Sn4 -0.01245 -0.00624 -0.00312
Sn5 -0.00413 -0.00139 0.00052
Sn6 -0.00148 0.00057 0.00210
Sn7 0.00356 0.00223 0.00205
Sn8 0.00597 0.00403 -0.00842
Sn9 -0.00391 -0.00215 -0.00116
Au1 0.00176 0.00102 0.00007
Au2 0.00132 -0.00059 -0.00173
Au3 -0.02325 -0.04768 -0.01015
Tl1 -0.00338 0.00068 0.00039
Tl2 0.00097 0.00023 -0.00193

Sn3 moved by -0.00268 0.01476 0.00002
Cl1 0.00164 0.00047 0.00058
Cl2 -0.00162 0.00386 0.00223
Cl3 0.00068 0.00230 -0.00229
Cl4 0.00088 0.00056 -0.00100
Cl5 0.00003 -0.00047 -0.00175
Cl6 0.00106 -0.00275 -0.00001
Cl7 -0.00244 -0.00130 -0.00181
Cl8 0.01738 0.02078 -0.02144
Cl9 -0.01268 0.00909 -0.00856
Cl10 -0.00071 0.00109 -0.00038
Cl11 -0.00177 0.00478 -0.00006
Cl12 0.00199 0.00161 -0.00158
Cl13 -0.00090 -0.00089 0.00194
Cl14 0.00107 -0.00070 0.00143
Cl15 0.00286 -0.00214 0.00146
Cl16 0.00082 -0.00082 -0.00005
Cl17 -0.00103 0.00231 -0.00099
Cl18 0.00058 -0.00049 -0.00346
Cl19 -0.03075 0.12704 0.04130
Cl20 -0.00035 0.00007 -0.00061
Cl21 -0.00144 -0.00157 -0.00157
Cl22 -0.00180 -0.00158 0.00154
Cl23 -0.00058 0.00076 0.00024
Cl24 -0.00040 0.00057 0.00146
Cl25 -0.00046 0.00017 0.00046
Cl26 0.00057 -0.00070 0.00061
Cl27 -0.00067 -0.00135 0.00057
K1 -0.00017 -0.00089 0.00047
K2 0.00145 -0.00139 0.00060
Ag1 0.00132 0.00090 -0.00090
Ag2 -0.00048 -0.00124 -0.00035
Sn1 -0.00442 -0.00530 0.00456
Sn2 -0.00148 0.00575 0.00243
Sn3 -0.00969 -0.23305 -0.03411
Sn4 0.00747 -0.00714 0.00379
Sn5 -0.00274 0.00453 -0.00080
Sn6 -0.00142 0.00074 0.00298
Sn7 0.00140 0.00524 0.00355
Sn8 0.00179 0.00191 -0.00458
Sn9 0.00209 0.00263 -0.00268
Au1 0.00091 0.00014 0.00019
Au2 0.00046 0.00044 0.00091
Au3 0.03150 0.06592 0.01670
Tl1 0.00013 0.00065 -0.00027
Tl2 -0.00006 -0.00057 -0.00076

Sn3 moved by 0.00268 -0.01476 -0.00002
Cl1 -0.00116 -0.00087 -0.00055
Cl2 0.00055 -0.00359 -0.00080
Cl3 -0.00054 -0.00095 -0.00072
Cl4 -0.00018 -0.00055 -0.00004
Cl5 -0.00142 -0.00025 0.00164
Cl6 -0.00223 0.00544 -0.00060
Cl7 0.00053 0.00103 0.00005
Cl8 -0.01641 -0.02213 0.02263
Cl9 0.01286 -0.00827 0.00920
Cl10 0.00122 -0.00197 0.00259
Cl11 0.00107 -0.00730 0.00043
Cl12 0.00166 -0.00004 -0.00126
Cl13 0.00210 0.00058 -0.00227
Cl14 -0.00054 0.00199 0.00083
Cl15 0.00170 0.00088 -0.00018
Cl16 -0.00042 0.00050 -0.00061
Cl17 0.00113 -0.00446 0.00202
Cl18 0.00029 0.00026 0.00057
Cl19 0.02927 -0.11964 -0.03767
Cl20 0.00162 0.00015 0.00149
Cl21 0.00003 0.00045 0.00042
Cl22 -0.00081 0.00125 0.00053
Cl23 -0.00150 0.00048 -0.00129
Cl24 0.00077 0.00076 -0.00311
Cl25 0.00106 -0.00238 -0.00006
Cl26 0.00065 0.00179 0.00066
Cl27 0.00050 -0.00108 0.00122
K1 0.00000 0.00132 -0.00021
K2 -0.00133 0.00171 -0.00135
Ag1 0.00039 0.00073 0.00033
Ag2 -0.00051 0.00050 -0.00021
Sn1 0.00350 0.00548 -0.00373
Sn2 0.00083 -0.00528 -0.00216
Sn3 0.01169 0.22724 0.02932
Sn4 -0.00828 0.00760 -0.00498
Sn5 -0.00132 -0.00595 0.00039
Sn6 -0.00021 -0.00001 -0.00031
Sn7 -0.00210 -0.00494 -0.00295
Sn8 -0.00099 -0.00020 0.00835
Sn9 -0.00335 -0.00194 0.00003
Au1 0.00187 0.00063 0.00026
Au2 -0.00053 -0.00016 -0.00124
Au3 -0.03311 -0.06836 -0.01802
Tl1 0.00107 -0.00071 0.00097
Tl2 0.00056 0.00028 0.00039

Sn3 moved by -0.00047 -0.00433 0.01435
Cl1 -0.00040 -0.00102 -0.00032
Cl2 0.00150 -0.00206 0.00063
Cl3 0.00048 0.00110 -0.00360
Cl4 0.00007 -0.00041 -0.00126
Cl5 -0.00084 -0.00041 -0.00120
Cl6 -0.00148 0.00333 -0.00037
Cl7 -0.00235 -0.00143 -0.00082
Cl8 -0.04414 -0.03659 0.06692
Cl9 0.04523 -0.00419 0.04350
Cl10 0.00106 -0.00107 0.00165
Cl11 -0.00064 -0.00350 0.00051
Cl12 0.00120 -0.00013 0.00062
Cl13 0.00213 0.00174 -0.00112
Cl14 0.00083 0.00114 0.00254
Cl15 0.00200 -0.00010 0.00117
Cl16 -0.00004 0.00008 -0.00157
Cl17 0.00203 -0.00636 0.00433
Cl18 -0.00019 -0.00105 -0.00468
Cl19 -0.00238 0.00600 0.01076
Cl20 0.00145 -0.00090 -0.00003
Cl21 -0.00075 -0.00065 -0.00220
Cl22 -0.00076 0.00087 0.00077
Cl23 -0.00200 0.00013 -0.00224
Cl24 0.00148 0.00182 -0.00804
Cl25 0.00078 -0.00142 -0.00218
Cl26 0.00162 0.00311 0.00014
Cl27 -0.00017 -0.00091 -0.00008
K1 -0.00172 0.00382 0.00558
K2 -0.00273 0.00064 -0.00674
Ag1 0.00097 0.00006 0.00264
Ag2 -0.00004 0.00052 0.00134
Sn1 -0.00300 0.00598 0.00622
Sn2 0.00149 -0.00126 0.00107
Sn3 0.00472 0.03768 -0.13367
Sn4 0.00178 0.00374 -0.00261
Sn5 -0.00186 -0.00129 -0.00171
Sn6 -0.00041 0.00072 0.00567
Sn7 -0.00134 0.00039 0.00198
Sn8 -0.00098 -0.00387 0.01616
Sn9 -0.00168 -0.00279 0.00046
Au1 0.00097 0.00179 0.00063
Au2 0.00104 0.00239 -0.00066
Au3 -0.00460 -0.00300 -0.00384
Tl1 0.00083 -0.00201 0.00080
Tl2 0.00083 -0.00064 0.00284

Sn3 moved by 0.00047 0.00433 -0.01435
Cl1 0.00088 0.00060 0.00035
Cl2 -0.00253 0.00228 0.00083
Cl3 -0.00034 0.00023 0.00058
Cl4 0.00063 0.00042 0.00021
Cl5 -0.00054 -0.00030 0.00104
Cl6 0.00034 -0.00069 -0.00028
Cl7 0.00042 0.00115 -0.00097
Cl8 0.04853 0.03747 -0.06965
Cl9 -0.04260 0.00470 -0.04147
Cl10 -0.00058 0.00021 0.00053
Cl11 -0.00002 0.00099 -0.00014
Cl12 0.00240 0.00172 -0.00343
Cl13 -0.00093 -0.00207 0.00078
Cl14 -0.00033 0.00016 -0.00027
Cl15 0.00254 -0.00116 0.00013
Cl16 0.00043 -0.00039 0.00091
Cl17 -0.00196 0.00430 -0.00335
Cl18 0.00107 0.00085 0.00181
Cl19 0.00364 -0.00716 -0.01107
Cl20 -0.00018 0.00112 0.00093
Cl21 -0.00066 -0.00045 0.00106
Cl22 -0.00184 -0.00119 0.00132
Cl23 -0.00009 0.00109 0.00118
Cl24 -0.00109 -0.00050 0.00638
Cl25 -0.00018 -0.00080 0.00255
Cl26 -0.00041 -0.00206 0.00113
Cl27 -0.00001 -0.00152 0.00185
K1 0.00157 -0.00344 -0.00536
K2 0.00288 -0.00028 0.00601
Ag1 0.00075 0.00160 -0.00317
Ag2 -0.00095 -0.00124 -0.00190
Sn1 0.00206 -0.00564 -0.00533
Sn2 -0.00214 0.00176 -0.00074
Sn3 -0.01399 -0.04009 0.13421
Sn4 -0.00241 -0.00338 0.00148
Sn5 -0.00217 -0.00012 0.00124
Sn6 -0.00122 -0.00001 -0.00301
Sn7 0.00065 -0.00012 -0.00142
Sn8 0.00181 0.00555 -0.01229
Sn9 0.00044 0.00354 -0.00308
Au1 0.00181 -0.00098 -0.00017
Au2 -0.00109 -0.00208 0.00037
Au3 0.00541 0.00366 0.00355
Tl1 0.00035 0.00193 -0.00011
Tl2 -0.00035 0.00036 -0.00321

Sn4 moved by 0.01500 -0.00002 -0.00002
Cl1 0.00155 0.00076 0.00104
Cl2 0.00071 -0.00029 -0.00049
Cl3 0.00072 0.00118 -0.00165
Cl4 0.00143 0.00011 -0.00046
Cl5 -0.00084 -0.00016 -0.00047
Cl6 -0.00033 0.00111 -0.00014
Cl7 -0.00488 -0.00043 -0.00038
Cl8 -0.00414 -0.00187 0.00305
Cl9 -0.00516 0.00035 -0.00216
Cl10 0.03641 -0.00832 0.04561
Cl11 0.01028 0.01641 0.00140
Cl12 0.09803 -0.00046 -0.05817
Cl13 0.00257 0.00037 -0.00186
Cl14 0.00056 0.00051 -0.00136
Cl15 0.00508 -0.00198 -0.00011
Cl16 0.00214 -0.00144 0.00022
Cl17 0.00159 0.00481 -0.00378
Cl18 0.00097 0.00130 0.00209
Cl19 0.00046 -0.00351 -0.00143
Cl20 0.00042 -0.00014 0.00041
Cl21 -0.00174 -0.00152 -0.00192
Cl22 -0.00224 -0.00179 0.00183
Cl23 -0.00221 0.00084 -0.00050
Cl24 -0.00001 0.00041 -0.00053
Cl25 0.00005 -0.00099 0.00027
Cl26 0.00100 0.00436 0.00163
Cl27 0.00241 -0.00201 0.00309
K1 0.00432 -0.00026 0.00153
K2 0.00065 -0.00544 -0.00078
Ag1 0.00093 0.00082 -0.00037
Ag2 -0.00039 -0.00049 -0.00054
Sn1 -0.00253 0.00041 0.00134
Sn2 0.00913 -0.00326 -0.00351
Sn3 0.01079 0.00998 0.00459
Sn4 -0.22471 0.04459 -0.00197
Sn5 -0.00667 -0.00178 0.00295
Sn6 -0.00404 -0.00021 -0.00255
Sn7 0.00161 0.00295 0.00108
Sn8 0.00164 0.00097 0.00220
Sn9 -0.00759 0.00075 -0.00180
Au1 0.00210 0.00030 -0.00041
Au2 0.01387 -0.03843 -0.00694
Au3 0.05952 -0.01780 0.02747
Tl1 -0.00114 0.00053 -0.00534
Tl2 -0.00233 -0.00125 -0.00219

Sn4 moved by -0.01500 0.00002 0.00002
Cl1 -0.00108 -0.00117 -0.00101
Cl2 -0.00176 0.00057 0.00193
Cl3 -0.00057 0.00017 -0.00138
Cl4 -0.00072 -0.00008 -0.00059
Cl5 -0.00054 -0.00054 0.00031
Cl6 -0.00083 0.00157 -0.00050
Cl7 0.00300 0.00020 -0.00138
Cl8 0.00494 0.00076 -0.00178
Cl9 0.00539 0.00032 0.00275
Cl10 -0.03626 0.00779 -0.04497
Cl11 -0.01118 -0.01943 -0.00109
Cl12 -0.09937 0.00207 0.05983
Cl13 -0.00138 -0.00070 0.00154
Cl14 -0.00005 0.00080 0.00365
Cl15 -0.00052 0.00071 0.00141
Cl16 -0.00173 0.00110 -0.00088
Cl17 -0.00151 -0.00681 0.00474
Cl18 -0.00010 -0.00149 -0.00490
Cl19 0.00058 0.00284 0.00143
Cl20 0.00085 0.00036 0.00048
Cl21 0.00031 0.00039 0.00074
Cl22 -0.00037 0.00146 0.00023
Cl23 0.00013 0.00040 -0.00057
Cl24 0.00039 0.00090 -0.00113
Cl25 0.00055 -0.00123 0.00012
Cl26 0.00021 -0.00334 -0.00037
Cl27 -0.00261 -0.00042 -0.00133
K1 -0.00446 0.00065 -0.00132
K2 -0.00048 0.00582 0.00005
Ag1 0.00078 0.00084 -0.00017
Ag2 -0.00060 -0.00023 -0.00001
Sn1 0.00160 -0.00020 -0.00048
Sn2 -0.00980 0.00368 0.00378
Sn3 -0.01342 -0.01041 -0.00672
Sn4 0.22563 -0.04248 -0.00375
Sn5 0.00257 0.00037 -0.00341
Sn6 0.00236 0.00091 0.00515
Sn7 -0.00228 -0.00263 -0.00045
Sn8 -0.00087 0.00071 0.00165
Sn9 0.00634 -0.00002 -0.00085
Au1 0.00067 0.00049 0.00086
Au2 -0.01394 0.03801 0.00649
Au3 -0.05501 0.01694 -0.02602
Tl1 0.00234 -0.00061 0.00602
Tl2 0.00278 0.00095 0.00187

Sn4 moved by -0.00268 0.01476 0.00002
Cl1 0.00004 -0.00053 -0.00138
Cl2 -0.00156 0.00048 0.00057
Cl3 -0.00051 -0.00107 0.00034
Cl4 0.00038 0.00075 -0.00129
Cl5 0.00057 0.00027 -0.00379
Cl6 0.00074 -0.00445 -0.00088
Cl7 0.00395 0.00184 -0.00032
Cl8 0.00263 0.00067 -0.00120
Cl9 0.00134 0.00081 0.00177
Cl10 -0.01455 0.01155 -0.02359
Cl11 0.00946 0.11632 0.01736
Cl12 -0.01744 0.00985 0.00918
Cl13 -0.00179 -0.00295 0.00176
Cl14 0.00032 -0.00349 0.00231
Cl15 0.00378 -0.00193 0.00124
Cl16 -0.00085 0.00175 0.00079
Cl17 -0.00183 -0.00050 -0.00082
Cl18 -0.00013 0.00133 -0.00211
Cl19 -0.00167 0.00296 0.00037
Cl20 0.00066 0.00009 0.00044
Cl21 -0.00024 -0.00018 0.00020
Cl22 -0.00117 0.00015 0.00118
Cl23 -0.00081 0.00047 -0.00052
Cl24 -0.00046 0.00056 -0.00045
Cl25 0.00003 -0.00138 -0.00019
Cl26 0.00202 -0.00613 -0.00040
Cl27 -0.00294 -0.00170 -0.00231
K1 -0.00194 -0.00038 0.00016
K2 -0.00549 0.00375 0.00183
Ag1 0.00129 0.00172 0.00005
Ag2 -0.00099 -0.00013 0.00042
Sn1 0.00167 0.00072 0.00112
Sn2 -0.01114 0.00653 0.00493
Sn3 0.00269 -0.00835 -0.00014
Sn4 0.08010 -0.20882 -0.00152
Sn5 -0.00284 0.00204 -0.00047
Sn6 0.00037 -0.00158 0.00228
Sn7 -0.00056 -0.00044 -0.00031
Sn8 0.00049 0.00126 0.00117
Sn9 0.00596 0.01406 0.00496
Au1 0.00110 0.00086 -0.00001
Au2 -0.02439 0.05606 0.00899
Au3 -0.03022 0.00394 -0.01175
Tl1 0.00081 -0.00089 0.00069
Tl2 0.00315 0.00412 -0.01066

Sn4 moved by 0.00268 -0.01476 -0.00002
Cl1 0.00042 0.00013 0.00139
Cl2 0.00048 -0.00019 0.00088
Cl3 0.00065 0.00240 -0.00333
Cl4 0.00031 -0.00075 0.00026
Cl5 -0.00195 -0.00099 0.00364
Cl6 -0.00190 0.00712 0.00025
Cl7 -0.00594 -0.00215 -0.00148
Cl8 -0.00178 -0.00174 0.00243
Cl9 -0.00106 -0.00013 -0.00114
Cl10 0.01515 -0.01270 0.02589
Cl11 -0.00848 -0.11096 -0.01584
Cl12 0.02157 -0.00846 -0.01234
Cl13 0.00304 0.00266 -0.00212
Cl14 0.00018 0.00481 -0.00010
Cl15 0.00075 0.00067 0.00004
Cl16 0.00126 -0.00207 -0.00144
Cl17 0.00189 -0.00157 0.00180
Cl18 0.00100 -0.00158 -0.00081
Cl19 0.00268 -0.00354 -0.00035
Cl20 0.00062 0.00013 0.00045
Cl21 -0.00119 -0.00094 -0.00137
Cl22 -0.00143 -0.00049 0.00090
Cl23 -0.00127 0.00078 -0.00054
Cl24 0.00084 0.00077 -0.00120
Cl25 0.00058 -0.00084 0.00059
Cl26 -0.00079 0.00719 0.00169
Cl27 0.00280 -0.00073 0.00414
K1 0.00180 0.00076 0.00008
K2 0.00560 -0.00340 -0.00253
Ag1 0.00040 -0.00007 -0.00061
Ag2 0.00001 -0.00059 -0.00097
Sn1 -0.00257 -0.00053 -0.00028
Sn2 0.01068 -0.00605 -0.00469
Sn3 -0.00542 0.00776 -0.00208
Sn4 -0.08540 0.20559 0.00048
Sn5 -0.00117 -0.00341 0.00006
Sn6 -0.00199 0.00232 0.00041
Sn7 -0.00013 0.00077 0.00092
Sn8 0.00028 0.00042 0.00265
Sn9 -0.00736 -0.01350 -0.00768
Au1 0.00168 -0.00007 0.00048
Au2 0.02648 -0.05976 -0.01026
Au3 0.03091 -0.00350 0.01150
Tl1 0.00040 0.00082 -0.00002
Tl2 -0.00264 -0.00442 0.01024

Sn4 moved by -0.00047 -0.00433 0.01435
Cl1 -0.00051 -0.00100 -0.00146
Cl2 -0.00067 -0.00167 -0.00101
Cl3 0.00044 0.00179 -0.00425
Cl4 0.00134 -0.00048 -0.00188
Cl5 -0.00104 -0.00137 0.00176
Cl6 -0.00149 0.00480 0.00080
Cl7 -0.00186 0.00043 0.00054
Cl8 -0.00031 -0.00124 0.00260
Cl9 0.00190 0.00013 -0.00054
Cl10 0.04339 -0.01824 0.09173
Cl11 -0.00383 -0.02300 0.00652
Cl12 -0.06193 -0.00209 0.05101
Cl13 0.00030 0.00019 0.00073
Cl14 0.00016 0.00114 0.00178
Cl15 -0.00172 0.00154 0.00103
Cl16 0.00081 -0.00008 -0.00208
Cl17 0.00257 -0.00194 0.00178
Cl18 0.00199 -0.00259 -0.00324
Cl19 0.00146 -0.00237 -0.00034
Cl20 0.00082 -0.00003 -0.00018
Cl21 -0.00212 -0.00185 -0.00448
Cl22 -0.00060 0.00149 -0.00067
Cl23 -0.00064 0.00029 -0.00148
Cl24 0.00100 0.00152 -0.00267
Cl25 0.00000 -0.00100 -0.00055
Cl26 -0.00005 0.00443 0.00208
Cl27 0.00085 -0.00218 0.00227
K1 0.00483 0.00020 -0.00070
K2 0.00073 0.00309 -0.00190
Ag1 0.00127 0.00061 -0.00033
Ag2 -0.00023 0.00029 0.00093
Sn1 -0.00073 0.00177 0.00325
Sn2 0.00014 -0.00139 -0.00415
Sn3 -0.00118 0.00591 -0.00243
Sn4 -0.00199 0.05603 -0.16697
Sn5 0.00048 -0.00370 -0.00051
Sn6 -0.00345 0.00127 0.00675
Sn7 0.00007 0.00046 0.00461
Sn8 0.00020 -0.00028 0.00522
Sn9 -0.00091 -0.00036 -0.00550
Au1 0.00159 0.00076 0.00119
Au2 0.00149 -0.00609 -0.00065
Au3 0.02115 -0.00572 0.01070
Tl1 0.00029 -0.00072 0.00658
Tl2 -0.00403 -0.00876 0.00412

Sn4 moved by 0.00047 0.00433 -0.01435
Cl1 0.00098 0.00058 0.00149
Cl2 -0.00041 0.00194 0.00245
Cl3 -0.00030 -0.00046 0.00125
Cl4 -0.00065 0.00051 0.00085
Cl5 -0.00034 0.00066 -0.00193
Cl6 0.00032 -0.00212 -0.00145
Cl7 -0.00005 -0.00069 -0.00233
Cl8 0.00114 0.00015 -0.00136
Cl9 -0.00163 0.00054 0.00117
Cl10 -0.04648 0.01828 -0.09519
Cl11 0.00311 0.02004 -0.00604
Cl12 0.06271 0.00391 -0.05258
Cl13 0.00089 -0.00051 -0.00106
Cl14 0.00035 0.00016 0.00055
Cl15 0.00620 -0.00276 0.00026
Cl16 -0.00042 -0.00024 0.00143
Cl17 -0.00253 -0.00015 -0.00078
Cl18 -0.00116 0.00240 0.00039
Cl19 -0.00042 0.00175 0.00036
Cl20 0.00045 0.00026 0.00107
Cl21 0.00071 0.00073 0.00333
Cl22 -0.00201 -0.00182 0.00275
Cl23 -0.00143 0.00094 0.00041
Cl24 -0.00063 -0.00021 0.00101
Cl25 0.00060 -0.00122 0.00094
Cl26 0.00127 -0.00341 -0.00082
Cl27 -0.00105 -0.00025 -0.00052
K1 -0.00500 0.00019 0.00094
K2 -0.00055 -0.00275 0.00115
Ag1 0.00043 0.00105 -0.00021
Ag2 -0.00077 -0.00102 -0.00149
Sn1 -0.00019 -0.00155 -0.00240
Sn2 -0.00082 0.00189 0.00450
Sn3 -0.00158 -0.00651 0.00019
Sn4 0.00766 -0.05695 0.17019
Sn5 -0.00445 0.00228 0.00002
Sn6 0.00183 -0.00057 -0.00415
Sn7 -0.00076 -0.00014 -0.00402
Sn8 0.00058 0.00196 -0.00140
Sn9 -0.00031 0.00115 0.00292
Au1 0.00119 0.00003 -0.00073
Au2 -0.00173 0.00676 0.00030
Au3 -0.02020 0.00595 -0.01112
Tl1 0.00089 0.00066 -0.00587
Tl2 0.00453 0.00855 -0.00448

Sn5 moved by 0.01500 -0.00002 -0.00002
Cl1 0.00360 0.00041 0.00158
Cl2 -0.00004 0.00207 0.00114
Cl3 0.00095 0.00175 -0.00188
Cl4 0.00189 0.00113 -0.00061
Cl5 -0.00096 -0.00066 0.00139
Cl6 -0.00042 0.00174 -0.00029
Cl7 -0.00090 -0.00004 0.00045
Cl8 -0.00105 -0.00114 0.00161
Cl9 -0.00099 0.00021 -0.00034
Cl10 0.00024 -0.00026 0.00081
Cl11 0.00089 -0.00247 0.00029
Cl12 0.00233 0.00161 -0.00297
Cl13 0.00090 -0.00005 -0.00209
Cl14 0.00876 0.00586 0.01230
Cl15 0.09143 -0.05204 0.02430
Cl16 0.00356 -0.00260 0.00251
Cl17 0.04227 0.03442 -0.01518
Cl18 0.00092 -0.00060 -0.00263
Cl19 0.00050 -0.00027 -0.00025
Cl20 -0.00174 0.00058 0.00107
Cl21 -0.00100 -0.00002 -0.00030
Cl22 -0.00405 -0.00157 0.00142
Cl23 -0.00393 0.00056 -0.00014
Cl24 0.00035 0.00061 -0.00138
Cl25 0.00056 -0.00228 0.00001
Cl26 0.00078 0.00051 0.00069
Cl27 0.00000 -0.00111 0.00082
K1 0.00032 0.00029 -0.00021
K2 0.00095 0.00212 0.00112
Ag1 0.00107 0.00088 -0.00028
Ag2 -0.00069 -0.00009 -0.00112
Sn1 -0.00337 -0.00383 0.00141
Sn2 -0.00119 -0.00058 -0.00268
Sn3 0.00076 -0.00066 -0.00099
Sn4 -0.00497 -0.00151 0.00134
Sn5 -0.16119 0.02339 -0.04239
Sn6 -0.00581 0.00202 0.00237
Sn7 0.00939 -0.00138 0.00352
Sn8 0.00216 0.00277 0.00477
Sn9 -0.00185 0.00024 0.00090
Au1 0.01718 -0.01039 0.02048
Au2 0.00011 0.00022 0.00170
Au3 -0.00236 0.00681 -0.00664
Tl1 0.00474 -0.00638 -0.00480
Tl2 -0.00009 -0.00027 -0.00085

Sn5 moved by -0.01500 0.00002 0.00002
Cl1 -0.00312 -0.00086 -0.00153
Cl2 -0.00103 -0.00178 0.00032
Cl3 -0.00080 -0.00040 -0.00114
Cl4 -0.00116 -0.00108 -0.00045
Cl5 -0.00042 -0.00005 -0.00157
Cl6 -0.00074 0.00094 -0.00036
Cl7 -0.00103 -0.00024 -0.00224
Cl8 0.00186 0.00005 -0.00035
Cl9 0.00126 0.00047 0.00095
Cl10 0.00025 -0.00060 0.00137
Cl11 -0.00154 -0.00008 0.00009
Cl12 0.00129 -0.00003 0.00014
Cl13 0.00031 -0.00027 0.00176
Cl14 -0.00813 -0.00428 -0.00968
Cl15 -0.09167 0.05478 -0.02440
Cl16 -0.00314 0.00226 -0.00314
Cl17 -0.04102 -0.03447 0.01528
Cl18 -0.00004 0.00037 -0.00033
Cl19 0.00054 -0.00035 0.00026
Cl20 0.00306 -0.00036 -0.00020
Cl21 -0.00041 -0.00108 -0.00084
Cl22 0.00144 0.00123 0.00065
Cl23 0.00185 0.00067 -0.00092
Cl24 0.00002 0.00071 -0.00029
Cl25 0.00004 0.00007 0.00038
Cl26 0.00041 0.00054 0.00057
Cl27 -0.00019 -0.00133 0.00094
K1 -0.00048 0.00010 0.00045
K2 -0.00077 -0.00176 -0.00187
Ag1 0.00064 0.00078 -0.00026
Ag2 -0.00029 -0.00064 0.00057
Sn1 0.00239 0.00401 -0.00057
Sn2 0.00052 0.00105 0.00301
Sn3 -0.00348 0.00003 -0.00124
Sn4 0.00428 0.00188 -0.00249
Sn5 0.15988 -0.03042 0.04272
Sn6 0.00411 -0.00130 0.00024
Sn7 -0.00997 0.00170 -0.00286
Sn8 -0.00139 -0.00109 -0.00094
Sn9 0.00065 0.00049 -0.00352
Au1 -0.01379 0.01062 -0.01884
Au2 -0.00015 0.00007 -0.00194
Au3 0.00291 -0.00666 0.00628
Tl1 -0.00353 0.00631 0.00549
Tl2 0.00058 0.00000 0.00049

Sn5 moved by -0.00268 0.01476 0.00002
Cl1 0.00072 -0.00394 0.00250
Cl2 0.00013 -0.00313 -0.00055
Cl3 0.00018 -0.00009 -0.00155
Cl4 -0.00140 -0.00116 0.00014
Cl5 -0.00078 -0.00082 0.00143
Cl6 -0.00061 0.00235 -0.00072
Cl7 -0.00057 0.00009 0.00087
Cl8 -0.00022 -0.00124 0.00096
Cl9 -0.00001 -0.00058 0.00043
Cl10 0.00063 -0.00099 0.00188
Cl11 -0.00001 -0.00348 0.00011
Cl12 0.00158 -0.00014 -0.00067
Cl13 0.00014 0.00048 0.00062
Cl14 0.00181 0.02542 0.03619
Cl15 -0.07045 0.05108 -0.01959
Cl16 -0.00275 0.00322 -0.00322
Cl17 0.03550 0.04167 -0.01760
Cl18 -0.00020 0.00143 0.00311
Cl19 0.00129 -0.00392 -0.00119
Cl20 0.00218 0.00042 -0.00018
Cl21 0.00037 0.00073 0.00015
Cl22 0.00064 0.00363 -0.00252
Cl23 -0.00120 -0.00080 -0.00180
Cl24 0.00052 0.00093 -0.00192
Cl25 0.00097 -0.00282 -0.00023
Cl26 0.00003 0.00120 0.00019
Cl27 -0.00051 -0.00129 0.00080
K1 -0.00035 0.00024 -0.00039
K2 0.00274 0.00230 0.00061
Ag1 0.00066 0.00103 0.00000
Ag2 0.00052 0.00025 -0.00083
Sn1 -0.00473 0.01120 -0.00245
Sn2 -0.00114 -0.00256 -0.00294
Sn3 -0.00106 0.00510 -0.00011
Sn4 -0.00056 0.00301 -0.00327
Sn5 0.05375 -0.14422 0.02955
Sn6 0.00451 -0.00435 -0.00176
Sn7 -0.00573 -0.00637 0.00349
Sn8 0.00104 0.00288 0.00501
Sn9 0.00194 -0.00162 -0.00146
Au1 -0.01609 0.01145 -0.02121
Au2 -0.00027 -0.00008 0.00011
Au3 -0.00072 0.00681 -0.00734
Tl1 -0.00275 0.00641 0.00467
Tl2 0.00027 0.00023 0.00067

Sn5 moved by 0.00268 -0.01476 -0.00002
Cl1 -0.00027 0.00358 -0.00253
Cl2 -0.00120 0.00338 0.00198
Cl3 -0.00004 0.00144 -0.00147
Cl4 0.00210 0.00117 -0.00119
Cl5 -0.00059 0.00012 -0.00160
Cl6 -0.00054 0.00033 0.00007
Cl7 -0.00136 -0.00037 -0.00267
Cl8 0.00104 0.00015 0.00029
Cl9 0.00029 0.00125 0.00018
Cl10 -0.00014 0.00013 0.00030
Cl11 -0.00066 0.00097 0.00028
Cl12 0.00205 0.00173 -0.00215
Cl13 0.00107 -0.00080 -0.00096
Cl14 -0.00150 -0.02410 -0.03486
Cl15 0.07133 -0.05070 0.01998
Cl16 0.00315 -0.00353 0.00258
Cl17 -0.03375 -0.04233 0.01760
Cl18 0.00108 -0.00165 -0.00601
Cl19 -0.00027 0.00333 0.00122
Cl20 -0.00090 -0.00020 0.00107
Cl21 -0.00178 -0.00185 -0.00130
Cl22 -0.00326 -0.00397 0.00461
Cl23 -0.00088 0.00205 0.00074
Cl24 -0.00015 0.00039 0.00025
Cl25 -0.00038 0.00062 0.00061
Cl26 0.00117 -0.00015 0.00107
Cl27 0.00033 -0.00114 0.00097
K1 0.00019 0.00015 0.00063
K2 -0.00259 -0.00194 -0.00137
Ag1 0.00104 0.00063 -0.00054
Ag2 -0.00152 -0.00097 0.00029
Sn1 0.00389 -0.01110 0.00341
Sn2 0.00049 0.00303 0.00328
Sn3 -0.00167 -0.00574 -0.00214
Sn4 -0.00011 -0.00267 0.00211
Sn5 -0.05608 0.13980 -0.02775
Sn6 -0.00618 0.00509 0.00439
Sn7 0.00507 0.00671 -0.00292
Sn8 -0.00028 -0.00121 -0.00118
Sn9 -0.00316 0.00236 -0.00114
Au1 0.01929 -0.01063 0.02225
Au2 0.00023 0.00036 -0.00036
Au3 0.00129 -0.00669 0.00699
Tl1 0.00396 -0.00653 -0.00399
Tl2 0.00022 -0.00051 -0.00103

Sn5 moved by -0.00047 -0.00433 0.01435
Cl1 0.00247 0.00266 0.00139
Cl2 -0.00181 0.00492 0.00390
Cl3 0.00149 0.00365 -0.00441
Cl4 0.00222 0.00190 -0.00307
Cl5 0.00057 0.00090 -0.00485
Cl6 0.00019 0.00081 -0.00204
Cl7 -0.00045 0.00028 -0.00163
Cl8 0.00046 -0.00043 0.00042
Cl9 0.00111 0.00032 0.00197
Cl10 -0.00082 0.00009 -0.00068
Cl11 -0.00072 -0.00243 -0.00070
Cl12 0.00100 0.00047 -0.00025
Cl13 -0.00024 0.00003 -0.00078
Cl14 0.00647 0.03230 0.08259
Cl15 0.03417 -0.02339 0.01866
Cl16 0.00183 -0.00272 -0.00291
Cl17 -0.03262 -0.03916 0.02642
Cl18 0.00059 -0.00056 -0.00623
Cl19 0.00035 0.00092 0.00128
Cl20 -0.00244 0.00124 0.00144
Cl21 -0.00253 -0.00285 -0.00299
Cl22 -0.00339 -0.00476 0.00504
Cl23 -0.00119 0.00120 -0.00018
Cl24 0.00001 0.00001 -0.00112
Cl25 -0.00168 0.00089 -0.00037
Cl26 0.00037 -0.00033 -0.00077
Cl27 -0.00157 -0.00082 -0.00157
K1 0.00019 0.00017 0.00164
K2 0.00240 0.00263 -0.00220
Ag1 0.00075 0.00113 0.00141
Ag2 -0.00124 -0.00129 0.00078
Sn1 0.00044 -0.01278 0.00090
Sn2 -0.00404 -0.00163 0.00764
Sn3 -0.00236 -0.00257 -0.00313
Sn4 0.00316 -0.00021 -0.00001
Sn5 -0.04672 0.06021 -0.18386
Sn6 -0.00350 0.00129 0.01966
Sn7 0.00816 0.00678 -0.00419
Sn8 0.00077 -0.00011 -0.00047
Sn9 0.00329 -0.00057 0.00419
Au1 0.03303 -0.01936 0.04009
Au2 -0.00021 -0.00219 0.00340
Au3 0.00130 -0.00495 0.00451
Tl1 0.00105 -0.00238 -0.00255
Tl2 -0.00033 0.00070 0.00364

Sn5 moved by 0.00047 0.00433 -0.01435
Cl1 -0.00197 -0.00304 -0.00134
Cl2 0.00073 -0.00459 -0.00243
Cl3 -0.00134 -0.00229 0.00140
Cl4 -0.00151 -0.00187 0.00199
Cl5 -0.00194 -0.00161 0.00466
Cl6 -0.00135 0.00187 0.00139
Cl7 -0.00148 -0.00057 -0.00018
Cl8 0.00037 -0.00066 0.00083
Cl9 -0.00083 0.00034 -0.00135
Cl10 0.00130 -0.00095 0.00285
Cl11 0.00004 -0.00007 0.00108
Cl12 0.00263 0.00112 -0.00258
Cl13 0.00145 -0.00035 0.00042
Cl14 -0.00653 -0.03337 -0.08418
Cl15 -0.02999 0.02227 -0.01705
Cl16 -0.00141 0.00236 0.00222
Cl17 0.03397 0.03863 -0.02579
Cl18 0.00028 0.00034 0.00335
Cl19 0.00068 -0.00153 -0.00125
Cl20 0.00370 -0.00101 -0.00054
Cl21 0.00110 0.00173 0.00184
Cl22 0.00074 0.00439 -0.00292
Cl23 -0.00089 0.00005 -0.00087
Cl24 0.00037 0.00131 -0.00054
Cl25 0.00226 -0.00308 0.00076
Cl26 0.00083 0.00138 0.00203
Cl27 0.00138 -0.00161 0.00333
K1 -0.00035 0.00022 -0.00139
K2 -0.00224 -0.00226 0.00146
Ag1 0.00096 0.00052 -0.00195
Ag2 0.00025 0.00056 -0.00133
Sn1 -0.00135 0.01282 -0.00008
Sn2 0.00342 0.00212 -0.00729
Sn3 -0.00039 0.00198 0.00091
Sn4 -0.00383 0.00057 -0.00112
Sn5 0.04048 -0.05993 0.18549
Sn6 0.00184 -0.00054 -0.01670
Sn7 -0.00871 -0.00640 0.00471
Sn8 0.00000 0.00177 0.00427
Sn9 -0.00453 0.00129 -0.00678
Au1 -0.02857 0.01924 -0.03802
Au2 0.00016 0.00249 -0.00370
Au3 -0.00072 0.00507 -0.00482
Tl1 0.00020 0.00226 0.00319
Tl2 0.00082 -0.00098 -0.00399

Sn6 moved by 0.01500 -0.00002 -0.00002
Cl1 0.00468 0.00057 -0.00046
Cl2 -0.00032 0.00383 0.00168
Cl3 0.00312 0.00389 -0.00511
Cl4 0.06032 0.04344 -0.02244
Cl5 0.00104 0.00197 -0.00501
Cl6 0.00019 0.00283 -0.00100
Cl7 -0.00094 -0.00024 -0.00184
Cl8 0.00026 -0.00053 0.00059
Cl9 -0.00032 0.00027 0.00018
Cl10 0.00105 -0.00076 0.00385
Cl11 0.00006 -0.00160 0.00119
Cl12 0.00245 0.00038 -0.00165
Cl13 -0.00012 -0.00053 0.00059
Cl14 0.00123 0.00122 0.00476
Cl15 0.00630 -0.00428 0.00076
Cl16 0.04817 -0.04262 0.01325
Cl17 -0.00062 -0.00238 0.00113
Cl18 0.00973 -0.00056 0.00166
Cl19 0.00006 0.00040 0.00041
Cl20 -0.00235 0.00123 -0.00014
Cl21 -0.00362 -0.00176 -0.00172
Cl22 -0.00225 -0.00064 0.00118
Cl23 -0.00339 -0.00048 -0.00122
Cl24 0.00054 -0.00157 -0.00026
Cl25 -0.00115 -0.00034 0.00044
Cl26 0.00034 0.00075 0.00103
Cl27 -0.00122 -0.00180 0.00187
K1 0.00334 0.00151 0.00232
K2 0.00002 0.00008 -0.00035
Ag1 0.00225 0.00072 0.00024
Ag2 0.00426 0.00404 0.00485
Sn1 -0.00649 -0.00730 0.00206
Sn2 -0.00372 -0.00148 0.00745
Sn3 -0.00070 -0.00080 -0.00083
Sn4 -0.00351 0.00080 -0.00326
Sn5 -0.00699 0.00386 -0.00183
Sn6 -0.15161 0.01303 0.04006
Sn7 0.01106 0.00150 -0.00156
Sn8 0.00265 0.00137 0.00111
Sn9 0.00020 0.00133 -0.00449
Au1 0.02491 -0.01464 -0.03544
Au2 -0.00079 0.00075 -0.00075
Au3 -0.00008 0.00039 -0.00066
Tl1 0.00308 -0.00230 0.00388
Tl2 -0.00111 -0.00355 -0.00653

Sn6 moved by -0.01500 0.00002 0.00002
Cl1 -0.00419 -0.00095 0.00049
Cl2 -0.00075 -0.00354 -0.00022
Cl3 -0.00297 -0.00251 0.00208
Cl4 -0.06207 -0.04637 0.02248
Cl5 -0.00238 -0.00264 0.00475
Cl6 -0.00134 -0.00014 0.00034
Cl7 -0.00100 -0.00005 0.00003
Cl8 0.00056 -0.00056 0.00068
Cl9 0.00060 0.00040 0.00043
Cl10 -0.00057 -0.00011 -0.00169
Cl11 -0.00074 -0.00093 -0.00081
Cl12 0.00117 0.00120 -0.00118
Cl13 0.00132 0.00021 -0.00093
Cl14 -0.00072 0.00006 -0.00251
Cl15 -0.00174 0.00300 0.00055
Cl16 -0.04929 0.04474 -0.01470
Cl17 0.00069 0.00033 -0.00016
Cl18 -0.00895 0.00022 -0.00489
Cl19 0.00097 -0.00102 -0.00039
Cl20 0.00364 -0.00101 0.00104
Cl21 0.00220 0.00064 0.00059
Cl22 -0.00036 0.00031 0.00090
Cl23 0.00131 0.00171 0.00016
Cl24 -0.00015 0.00288 -0.00141
Cl25 0.00175 -0.00187 -0.00004
Cl26 0.00086 0.00030 0.00025
Cl27 0.00100 -0.00064 -0.00009
K1 -0.00349 -0.00109 -0.00203
K2 0.00014 0.00027 -0.00039
Ag1 -0.00053 0.00093 -0.00078
Ag2 -0.00524 -0.00476 -0.00537
Sn1 0.00553 0.00748 -0.00120
Sn2 0.00301 0.00199 -0.00704
Sn3 -0.00203 0.00019 -0.00141
Sn4 0.00289 -0.00044 0.00211
Sn5 0.00293 -0.00522 0.00139
Sn6 0.15349 -0.01126 -0.03611
Sn7 -0.01168 -0.00119 0.00209
Sn8 -0.00188 0.00031 0.00272
Sn9 -0.00144 -0.00058 0.00184
Au1 -0.02171 0.01494 0.03469
Au2 0.00074 -0.00043 0.00044
Au3 0.00061 -0.00024 0.00031
Tl1 -0.00185 0.00221 -0.00315
Tl2 0.00164 0.00322 0.00613

Sn6 moved by -0.00268 0.01476 0.00002
Cl1 0.00088 -0.00239 -0.00115
Cl2 -0.00064 -0.00128 0.00054
Cl3 0.00004 -0.00311 -0.00083
Cl4 0.03367 0.03451 -0.01559
Cl5 -0.00130 -0.00091 0.00465
Cl6 -0.00142 -0.00118 -0.00003
Cl7 -0.00058 0.00069 0.00023
Cl8 0.00047 -0.00063 0.00010
Cl9 0.00007 -0.00014 0.00088
Cl10 0.00018 0.00086 0.00004
Cl11 0.00002 -0.00018 -0.00107
Cl12 0.00151 0.00106 -0.00072
Cl13 0.00018 -0.00075 0.00046
Cl14 0.00024 0.00030 0.00095
Cl15 -0.00034 0.00209 0.00141
Cl16 -0.05515 0.06089 -0.01871
Cl17 0.00035 -0.00038 0.00070
Cl18 -0.00230 0.01446 0.02232
Cl19 0.00052 -0.00093 -0.00007
Cl20 0.00062 0.00070 -0.00054
Cl21 0.00119 0.00166 0.00138
Cl22 -0.00028 0.00214 0.00030
Cl23 -0.00225 -0.00133 -0.00173
Cl24 -0.00232 -0.00259 0.00030
Cl25 0.00081 -0.00338 -0.00014
Cl26 0.00159 -0.00123 0.00019
Cl27 -0.00008 -0.00284 0.00296
K1 0.00082 -0.00178 -0.00010
K2 0.00009 0.00058 -0.00002
Ag1 0.00040 0.00460 0.00012
Ag2 0.00300 0.00403 0.00426
Sn1 -0.00277 0.00912 0.00505
Sn2 0.00108 0.00130 -0.00968
Sn3 -0.00170 0.00013 -0.00070
Sn4 -0.00030 -0.00198 0.00020
Sn5 0.00050 -0.00593 -0.00023
Sn6 0.04082 -0.13312 -0.01526
Sn7 -0.00313 -0.00413 -0.00013
Sn8 0.00330 0.00437 -0.00119
Sn9 -0.00102 0.00369 -0.00439
Au1 -0.01291 0.01058 0.02140
Au2 0.00055 0.00034 -0.00036
Au3 0.00095 -0.00017 -0.00059
Tl1 -0.00344 0.00450 -0.00375
Tl2 -0.00190 0.00774 0.00856

Sn6 moved by 0.00268 -0.01476 -0.00002
Cl1 -0.00041 0.00199 0.00118
Cl2 -0.00043 0.00154 0.00090
Cl3 0.00010 0.00445 -0.00214
Cl4 -0.03454 -0.03537 0.01500
Cl5 -0.00007 0.00017 -0.00489
Cl6 0.00027 0.00385 -0.00063
Cl7 -0.00136 -0.00099 -0.00204
Cl8 0.00036 -0.00046 0.00117
Cl9 0.00020 0.00081 -0.00027
Cl10 0.00031 -0.00172 0.00214
Cl11 -0.00068 -0.00234 0.00145
Cl12 0.00211 0.00052 -0.00210
Cl13 0.00103 0.00043 -0.00080
Cl14 0.00027 0.00099 0.00131
Cl15 0.00489 -0.00336 -0.00010
Cl16 0.05182 -0.05762 0.01656
Cl17 -0.00029 -0.00168 0.00027
Cl18 0.00315 -0.01482 -0.02493
Cl19 0.00052 0.00030 0.00008
Cl20 0.00065 -0.00047 0.00143
Cl21 -0.00259 -0.00277 -0.00253
Cl22 -0.00233 -0.00247 0.00178
Cl23 0.00016 0.00256 0.00066
Cl24 0.00265 0.00391 -0.00196
Cl25 -0.00021 0.00117 0.00054
Cl26 -0.00038 0.00227 0.00108
Cl27 -0.00014 0.00039 -0.00118
K1 -0.00102 0.00218 0.00033
K2 0.00006 -0.00022 -0.00071
Ag1 0.00132 -0.00295 -0.00066
Ag2 -0.00397 -0.00473 -0.00478
Sn1 0.00188 -0.00900 -0.00431
Sn2 -0.00178 -0.00079 0.01015
Sn3 -0.00104 -0.00073 -0.00154
Sn4 -0.00033 0.00234 -0.00138
Sn5 -0.00453 0.00454 -0.00017
Sn6 -0.03734 0.13125 0.01921
Sn7 0.00244 0.00443 0.00074
Sn8 -0.00251 -0.00269 0.00499
Sn9 -0.00021 -0.00294 0.00175
Au1 0.01596 -0.00970 -0.02146
Au2 -0.00060 -0.00003 0.00006
Au3 -0.00042 0.00032 0.00024
Tl1 0.00466 -0.00458 0.00447
Tl2 0.00238 -0.00801 -0.00888

Sn6 moved by -0.00047 -0.00433 0.01435
Cl1 -0.00282 -0.00027 -0.00023
Cl2 0.00065 -0.00244 -0.00147
Cl3 -0.00192 -0.00113 0.00329
Cl4 -0.03396 -0.03082 0.02294
Cl5 -0.00060 0.00042 0.00050
Cl6 -0.00094 0.00384 -0.00034
Cl7 -0.00155 0.00005 -0.00218
Cl8 0.00044 -0.00085 -0.00148
Cl9 -0.00078 0.00041 -0.00121
Cl10 0.00132 -0.00092 0.00020
Cl11 -0.00027 -0.00226 0.00031
Cl12 0.00327 0.00061 -0.00355
Cl13 0.00108 0.00033 -0.00120
Cl14 -0.00020 0.00059 -0.00323
Cl15 0.00151 0.00032 -0.00189
Cl16 0.02105 -0.02280 0.01676
Cl17 0.00071 0.00200 -0.00297
Cl18 0.00339 0.01894 0.07183
Cl19 0.00108 -0.00187 -0.00117
Cl20 0.00362 -0.00186 0.00072
Cl21 -0.00001 0.00058 0.00207
Cl22 -0.00046 0.00109 -0.00020
Cl23 -0.00027 0.00189 0.00084
Cl24 0.00031 0.00065 0.00253
Cl25 0.00184 -0.00137 0.00177
Cl26 0.00065 0.00106 0.00052
Cl27 -0.00020 -0.00061 0.00014
K1 0.00397 0.00150 -0.00117
K2 0.00046 0.00049 0.00075
Ag1 0.00142 -0.00079 -0.00121
Ag2 -0.00330 -0.00299 -0.00541
Sn1 0.00089 0.00637 -0.00169
Sn2 0.00162 -0.00666 0.00820
Sn3 -0.00204 0.00108 0.00350
Sn4 -0.00375 0.00100 0.00481
Sn5 -0.00133 -0.00235 0.01716
Sn6 0.03677 0.02769 -0.16217
Sn7 -0.00823 -0.00101 0.00222
Sn8 -0.00107 -0.00079 0.00045
Sn9 -0.00128 -0.00184 0.00049
Au1 -0.02159 0.01456 0.03223
Au2 -0.00063 -0.00101 0.00130
Au3 0.00077 -0.00091 0.00215
Tl1 0.00325 -0.00299 0.00300
Tl2 -0.00286 0.00309 -0.00792

Sn6 moved by 0.00047 0.00433 -0.01435
Cl1 0.00331 -0.00012 0.00026
Cl2 -0.00172 0.00275 0.00293
Cl3 0.00209 0.00251 -0.00633
Cl4 0.03363 0.03002 -0.02410
Cl5 -0.00073 -0.00121 -0.00056
Cl6 -0.00024 -0.00115 -0.00029
Cl7 -0.00040 -0.00033 0.00039
Cl8 0.00037 -0.00024 0.00275
Cl9 0.00104 0.00027 0.00181
Cl10 -0.00082 0.00005 0.00199
Cl11 -0.00039 -0.00026 0.00008
Cl12 0.00036 0.00096 0.00072
Cl13 0.00013 -0.00065 0.00087
Cl14 0.00072 0.00070 0.00551
Cl15 0.00305 -0.00159 0.00319
Cl16 -0.02144 0.02331 -0.01740
Cl17 -0.00066 -0.00409 0.00397
Cl18 -0.00217 -0.01740 -0.07038
Cl19 -0.00005 0.00125 0.00118
Cl20 -0.00237 0.00209 0.00017
Cl21 -0.00143 -0.00172 -0.00325
Cl22 -0.00217 -0.00144 0.00229
Cl23 -0.00182 -0.00066 -0.00191
Cl24 0.00007 0.00069 -0.00419
Cl25 -0.00126 -0.00083 -0.00139
Cl26 0.00056 -0.00001 0.00076
Cl27 0.00000 -0.00184 0.00166
K1 -0.00413 -0.00110 0.00139
K2 -0.00031 -0.00013 -0.00148
Ag1 0.00030 0.00243 0.00066
Ag2 0.00234 0.00230 0.00491
Sn1 -0.00184 -0.00622 0.00258
Sn2 -0.00222 0.00710 -0.00785
Sn3 -0.00069 -0.00168 -0.00573
Sn4 0.00308 -0.00063 -0.00597
Sn5 -0.00277 0.00100 -0.01786
Sn6 -0.03832 -0.02778 0.16193
Sn7 0.00764 0.00134 -0.00162
Sn8 0.00185 0.00247 0.00342
Sn9 0.00002 0.00260 -0.00317
Au1 0.02566 -0.01463 -0.03305
Au2 0.00059 0.00132 -0.00159
Au3 -0.00024 0.00107 -0.00250
Tl1 -0.00202 0.00289 -0.00226
Tl2 0.00338 -0.00341 0.00749

Sn7 moved by 0.01500 -0.00002 -0.00002
Cl1 -0.00666 -0.00010 -0.00100
Cl2 -0.00042 -0.00447 -0.00152
Cl3 -0.00202 -0.00216 0.00141
Cl4 -0.00459 -0.00338 -0.00068
Cl5 -0.00043 -0.00085 0.00088
Cl6 -0.00040 0.00123 -0.00027
Cl7 -0.00020 0.00020 -0.00076
Cl8 0.00131 -0.00038 0.00023
Cl9 0.00222 0.00121 0.00143
Cl10 -0.00062 -0.00030 0.00036
Cl11 -0.00083 -0.00140 0.00024
Cl12 0.00127 0.00118 -0.00127
Cl13 -0.00047 -0.00070 0.00077
Cl14 -0.00087 -0.00021 -0.00202
Cl15 -0.00242 0.00189 -0.00024
Cl16 -0.00365 0.00263 -0.00160
Cl17 0.00093 0.00089 -0.00083
Cl18 -0.00020 0.00115 0.00351
Cl19 0.00224 -0.00176 -0.00015
Cl20 0.08521 -0.04622 -0.01956
Cl21 0.03038 0.02430 0.03617
Cl22 0.02029 0.03100 -0.02615
Cl23 0.00029 0.00119 0.00013
Cl24 0.00097 0.00078 -0.00108
Cl25 0.00348 -0.00149 0.00063
Cl26 0.00017 0.00041 0.00063
Cl27 -0.00075 -0.00102 0.00003
K1 -0.00173 -0.00030 0.00128
K2 0.00152 -0.00075 -0.00228
Ag1 0.00022 0.00084 -0.00027
Ag2 0.00555 -0.00594 0.00593
Sn1 0.00511 0.00984 0.00067
Sn2 -0.00082 0.00019 -0.00080
Sn3 -0.00527 0.00077 -0.00196
Sn4 0.00158 0.00032 -0.00005
Sn5 0.00759 -0.00440 0.00771
Sn6 0.01046 -0.00037 -0.00672
Sn7 -0.23028 -0.02860 0.01615
Sn8 -0.00337 -0.00001 0.00126
Sn9 0.00175 0.00070 -0.00135
Au1 0.07829 0.02244 -0.00903
Au2 0.00002 0.00011 0.00000
Au3 0.00062 -0.00071 0.00077
Tl1 0.00388 0.00235 -0.00011
Tl2 0.00064 -0.00009 -0.00048

Sn7 moved by -0.01500 0.00002 0.00002
Cl1 0.00719 -0.00030 0.00104
Cl2 -0.00065 0.00481 0.00299
Cl3 0.00218 0.00354 -0.00444
Cl4 0.00529 0.00341 -0.00037
Cl5 -0.00096 0.00014 -0.00104
Cl6 -0.00077 0.00146 -0.00038
Cl7 -0.00175 -0.00049 -0.00104
Cl8 -0.00050 -0.00071 0.00103
Cl9 -0.00196 -0.00053 -0.00083
Cl10 0.00113 -0.00057 0.00185
Cl11 0.00018 -0.00112 0.00014
Cl12 0.00237 0.00040 -0.00156
Cl13 0.00169 0.00038 -0.00111
Cl14 0.00139 0.00150 0.00433
Cl15 0.00697 -0.00318 0.00154
Cl16 0.00409 -0.00298 0.00094
Cl17 -0.00088 -0.00299 0.00184
Cl18 0.00108 -0.00139 -0.00647
Cl19 -0.00120 0.00110 0.00016
Cl20 -0.07960 0.04288 0.01938
Cl21 -0.03185 -0.02487 -0.03649
Cl22 -0.02319 -0.03105 0.02805
Cl23 -0.00237 0.00006 -0.00120
Cl24 -0.00060 0.00053 -0.00058
Cl25 -0.00291 -0.00070 -0.00025
Cl26 0.00104 0.00065 0.00064
Cl27 0.00058 -0.00142 0.00175
K1 0.00159 0.00070 -0.00107
K2 -0.00137 0.00110 0.00155
Ag1 0.00149 0.00082 -0.00027
Ag2 -0.00655 0.00522 -0.00650
Sn1 -0.00606 -0.00984 0.00018
Sn2 0.00019 0.00029 0.00112
Sn3 0.00254 -0.00135 -0.00026
Sn4 -0.00230 0.00004 -0.00112
Sn5 -0.01178 0.00307 -0.00830
Sn6 -0.01226 0.00113 0.00957
Sn7 0.23090 0.03356 -0.01582
Sn8 0.00418 0.00164 0.00256
Sn9 -0.00302 0.00003 -0.00128
Au1 -0.08053 -0.02341 0.01022
Au2 -0.00006 0.00020 -0.00029
Au3 -0.00008 0.00087 -0.00114
Tl1 -0.00274 -0.00245 0.00080
Tl2 -0.00015 -0.00019 0.00012

Sn7 moved by -0.00268 0.01476 0.00002
Cl1 0.00508 -0.00267 0.00075
Cl2 -0.00120 -0.00030 0.00168
Cl3 0.00035 0.00073 -0.00254
Cl4 0.00119 0.00040 0.00098
Cl5 -0.00053 -0.00030 0.00066
Cl6 -0.00063 0.00159 -0.00037
Cl7 0.00017 0.00040 -0.00040
Cl8 0.00069 -0.00098 -0.00008
Cl9 -0.00016 -0.00184 0.00089
Cl10 -0.00093 -0.00006 -0.00005
Cl11 -0.00079 -0.00218 -0.00010
Cl12 0.00054 0.00072 -0.00056
Cl13 0.00042 -0.00007 -0.00014
Cl14 0.00033 0.00097 -0.00049
Cl15 0.00015 0.00303 -0.00079
Cl16 -0.00179 0.00233 -0.00074
Cl17 0.00178 0.00050 0.00003
Cl18 0.00058 0.00093 0.00078
Cl19 0.00045 -0.00417 -0.00132
Cl20 -0.05689 0.04075 0.01471
Cl21 0.01906 0.02868 0.03282
Cl22 0.02428 0.06544 -0.05551
Cl23 -0.00173 -0.00164 -0.00102
Cl24 0.00088 -0.00015 -0.00219
Cl25 0.00057 -0.00783 -0.00096
Cl26 0.00060 0.00021 0.00052
Cl27 0.00021 -0.00156 0.00179
K1 -0.00156 -0.00002 0.00231
K2 -0.00086 0.00160 0.00192
Ag1 0.00090 0.00164 -0.00055
Ag2 -0.00530 0.00624 -0.00585
Sn1 -0.00047 0.00474 -0.00079
Sn2 -0.00146 -0.00054 -0.00111
Sn3 -0.00271 0.00421 0.00064
Sn4 0.00205 0.00005 -0.00031
Sn5 -0.00526 -0.00685 0.00301
Sn6 -0.00153 -0.00354 0.00041
Sn7 0.00713 -0.15597 0.00915
Sn8 -0.00250 0.01151 0.00605
Sn9 -0.00105 0.00092 -0.00223
Au1 0.01300 0.00614 -0.00142
Au2 -0.00022 0.00013 -0.00005
Au3 0.00055 0.00141 -0.00116
Tl1 0.00608 0.00549 0.00157
Tl2 0.00050 -0.00008 0.00006

Sn7 moved by 0.00268 -0.01476 -0.00002
Cl1 -0.00457 0.00227 -0.00071
Cl2 0.00015 0.00056 -0.00024
Cl3 -0.00020 0.00062 -0.00046
Cl4 -0.00050 -0.00040 -0.00203
Cl5 -0.00085 -0.00042 -0.00080
Cl6 -0.00053 0.00109 -0.00027
Cl7 -0.00211 -0.00069 -0.00139
Cl8 0.00012 -0.00011 0.00135
Cl9 0.00043 0.00251 -0.00026
Cl10 0.00143 -0.00080 0.00225
Cl11 0.00013 -0.00033 0.00048
Cl12 0.00309 0.00086 -0.00227
Cl13 0.00079 -0.00025 -0.00020
Cl14 0.00018 0.00031 0.00275
Cl15 0.00439 -0.00429 0.00209
Cl16 0.00219 -0.00264 0.00008
Cl17 -0.00169 -0.00254 0.00094
Cl18 0.00029 -0.00114 -0.00365
Cl19 0.00060 0.00358 0.00136
Cl20 0.06155 -0.04218 -0.01454
Cl21 -0.01992 -0.02969 -0.03307
Cl22 -0.02537 -0.06346 0.05474
Cl23 -0.00037 0.00288 -0.00005
Cl24 -0.00050 0.00149 0.00049
Cl25 0.00007 0.00563 0.00133
Cl26 0.00060 0.00085 0.00075
Cl27 -0.00040 -0.00088 -0.00002
K1 0.00141 0.00041 -0.00210
K2 0.00102 -0.00125 -0.00266
Ag1 0.00081 0.00002 0.00002
Ag2 0.00433 -0.00695 0.00529
Sn1 -0.00051 -0.00450 0.00162
Sn2 0.00083 0.00104 0.00141
Sn3 -0.00002 -0.00485 -0.00290
Sn4 -0.00275 0.00031 -0.00086
Sn5 0.00123 0.00546 -0.00345
Sn6 -0.00009 0.00427 0.00225
Sn7 -0.01372 0.15527 -0.00584
Sn8 0.00330 -0.00983 -0.00216
Sn9 -0.00020 -0.00017 -0.00040
Au1 -0.00992 -0.00512 0.00186
Au2 0.00018 0.00018 -0.00024
Au3 -0.00001 -0.00126 0.00081
Tl1 -0.00488 -0.00560 -0.00088
Tl2 0.00000 -0.00021 -0.00044

Sn7 moved by -0.00047 -0.00433 0.01435
Cl1 0.00072 0.00049 -0.00018
Cl2 0.00012 0.00152 0.00149
Cl3 0.00064 0.00138 -0.00091
Cl4 -0.00033 -0.00035 -0.00012
Cl5 0.00029 0.00028 -0.00217
Cl6 -0.00046 0.00103 -0.00098
Cl7 -0.00177 -0.00026 -0.00208
Cl8 0.00094 -0.00060 -0.00043
Cl9 -0.00052 0.00061 0.00043
Cl10 -0.00125 0.00015 -0.00135
Cl11 -0.00043 -0.00101 -0.00057
Cl12 0.00332 0.00069 -0.00269
Cl13 0.00218 0.00050 -0.00202
Cl14 0.00027 0.00090 0.00365
Cl15 0.00633 -0.00487 0.00264
Cl16 -0.00099 0.00026 -0.00035
Cl17 -0.00229 -0.00274 0.00105
Cl18 0.00072 -0.00001 -0.00157
Cl19 0.00076 -0.00200 0.00011
Cl20 -0.00418 0.00029 0.01106
Cl21 0.02873 0.02749 0.05712
Cl22 -0.03321 -0.07206 0.07938
Cl23 -0.00102 -0.00047 0.00072
Cl24 0.00069 -0.00091 0.00077
Cl25 -0.00002 0.00083 0.00106
Cl26 0.00098 -0.00046 -0.00005
Cl27 -0.00112 -0.00073 -0.00073
K1 -0.00215 0.00032 0.00550
K2 -0.00026 -0.00006 -0.00055
Ag1 0.00065 0.00093 0.00044
Ag2 -0.00015 -0.00046 -0.00154
Sn1 -0.00237 -0.00332 -0.00166
Sn2 0.00022 0.00066 0.00345
Sn3 -0.00231 0.00113 0.00095
Sn4 -0.00047 -0.00026 0.00350
Sn5 0.00118 0.00510 -0.00508
Sn6 -0.00331 0.00083 0.00393
Sn7 0.02948 0.05498 -0.15009
Sn8 0.00082 0.00004 -0.00533
Sn9 -0.00143 0.00005 0.00244
Au1 -0.01633 -0.00610 0.00461
Au2 -0.00020 0.00019 -0.00061
Au3 0.00082 -0.00069 0.00086
Tl1 -0.00377 -0.00369 -0.00466
Tl2 0.00051 0.00042 0.00056

Sn7 moved by 0.00047 0.00433 -0.01435
Cl1 -0.00022 -0.00090 0.00020
Cl2 -0.00118 -0.00126 -0.00006
Cl3 -0.00050 -0.00003 -0.00209
Cl4 0.00104 0.00037 -0.00093
Cl5 -0.00166 -0.00099 0.00201
Cl6 -0.00070 0.00166 0.00034
Cl7 -0.00016 -0.00002 0.00030
Cl8 -0.00012 -0.00049 0.00168
Cl9 0.00078 0.00006 0.00016
Cl10 0.00174 -0.00102 0.00354
Cl11 -0.00023 -0.00152 0.00095
Cl12 0.00032 0.00089 -0.00014
Cl13 -0.00098 -0.00082 0.00169
Cl14 0.00025 0.00039 -0.00138
Cl15 -0.00179 0.00360 -0.00134
Cl16 0.00139 -0.00058 -0.00032
Cl17 0.00239 0.00070 -0.00009
Cl18 0.00016 -0.00021 -0.00130
Cl19 0.00027 0.00138 -0.00011
Cl20 0.00505 0.00025 -0.00999
Cl21 -0.02892 -0.02682 -0.05637
Cl22 0.03279 0.07690 -0.08099
Cl23 -0.00105 0.00170 -0.00178
Cl24 -0.00031 0.00222 -0.00242
Cl25 0.00062 -0.00303 -0.00066
Cl26 0.00023 0.00152 0.00133
Cl27 0.00093 -0.00170 0.00251
K1 0.00199 0.00009 -0.00525
K2 0.00041 0.00041 -0.00016
Ag1 0.00105 0.00072 -0.00099
Ag2 -0.00086 -0.00022 0.00093
Sn1 0.00144 0.00351 0.00248
Sn2 -0.00087 -0.00017 -0.00313
Sn3 -0.00041 -0.00173 -0.00316
Sn4 -0.00021 0.00062 -0.00466
Sn5 -0.00521 -0.00649 0.00464
Sn6 0.00167 -0.00010 -0.00126
Sn7 -0.03325 -0.06202 0.15252
Sn8 -0.00003 0.00161 0.00916
Sn9 0.00020 0.00070 -0.00509
Au1 0.01913 0.00693 -0.00431
Au2 0.00015 0.00013 0.00032
Au3 -0.00028 0.00085 -0.00122
Tl1 0.00497 0.00361 0.00537
Tl2 -0.00001 -0.00070 -0.00094

Sn8 moved by 0.01500 -0.00002 -0.00002
Cl1 -0.00427 -0.00065 0.00065
Cl2 -0.00334 0.00282 0.00102
Cl3 -0.00274 0.00052 -0.00082
Cl4 -0.00154 -0.00175 -0.00023
Cl5 -0.00115 -0.00013 0.00075
Cl6 -0.00117 0.00228 0.00023
Cl7 -0.00070 -0.00002 -0.00075
Cl8 0.00080 -0.00067 0.00184
Cl9 0.00643 0.00194 0.00123
Cl10 -0.00013 -0.00053 0.00103
Cl11 -0.00057 -0.00145 0.00028
Cl12 0.00115 0.00078 -0.00066
Cl13 0.00069 -0.00026 -0.00023
Cl14 -0.00019 0.00046 0.00088
Cl15 0.00064 0.00067 0.00087
Cl16 -0.00120 -0.00074 -0.00024
Cl17 -0.00022 -0.00120 0.00048
Cl18 -0.00033 -0.00082 -0.00157
Cl19 0.00132 -0.00048 -0.00027
Cl20 0.00155 0.00026 0.00006
Cl21 0.00070 0.00217 0.00049
Cl22 0.00058 0.00100 -0.00020
Cl23 0.05221 0.01851 0.03099
Cl24 0.00818 0.00303 -0.00995
Cl25 0.00861 -0.01462 -0.00417
Cl26 0.00035 -0.00019 -0.00048
Cl27 0.00089 -0.00157 -0.00002
K1 -0.00155 0.00086 0.00015
K2 0.00041 0.00041 -0.00070
Ag1 -0.00066 -0.00249 -0.00434
Ag2 0.00092 0.00849 -0.00123
Sn1 0.00891 -0.00619 -0.00033
Sn2 0.00005 -0.00041 -0.00060
Sn3 -0.00693 0.00011 -0.00264
Sn4 0.00093 0.00051 -0.00065
Sn5 -0.00024 0.00029 0.00053
Sn6 0.00147 0.00372 0.00092
Sn7 -0.00414 -0.00350 -0.00047
Sn8 -0.07945 -0.00943 -0.00652
Sn9 -0.00061 0.00195 -0.00022
Au1 0.00087 -0.00071 0.00048
Au2 0.00024 0.00020 -0.00018
Au3 0.00035 -0.00054 0.00046
Tl1 0.01002 -0.00245 -0.00469
Tl2 0.00285 -0.00020 -0.00117

Sn8 moved by -0.01500 0.00002 0.00002
Cl1 0.00470 0.00022 -0.00063
Cl2 0.00221 -0.00259 0.00040
Cl3 0.00289 0.00080 -0.00220
Cl4 0.00223 0.00176 -0.00082
Cl5 -0.00024 -0.00059 -0.00089
Cl6 0.00000 0.00042 -0.00087
Cl7 -0.00124 -0.00026 -0.00104
Cl8 0.00001 -0.00043 -0.00058
Cl9 -0.00615 -0.00125 -0.00066
Cl10 0.00062 -0.00033 0.00116
Cl11 -0.00009 -0.00107 0.00010
Cl12 0.00248 0.00080 -0.00215
Cl13 0.00052 -0.00006 -0.00011
Cl14 0.00069 0.00083 0.00139
Cl15 0.00389 -0.00191 0.00043
Cl16 0.00158 0.00045 -0.00044
Cl17 0.00028 -0.00086 0.00049
Cl18 0.00119 0.00059 -0.00133
Cl19 -0.00029 -0.00016 0.00029
Cl20 -0.00027 -0.00004 0.00083
Cl21 -0.00208 -0.00326 -0.00162
Cl22 -0.00314 -0.00136 0.00225
Cl23 -0.05104 -0.01581 -0.03018
Cl24 -0.00776 -0.00171 0.00847
Cl25 -0.00792 0.01262 0.00461
Cl26 0.00086 0.00123 0.00175
Cl27 -0.00106 -0.00088 0.00179
K1 0.00137 -0.00046 0.00008
K2 -0.00026 -0.00006 -0.00003
Ag1 0.00238 0.00410 0.00374
Ag2 -0.00190 -0.00915 0.00068
Sn1 -0.00976 0.00651 0.00126
Sn2 -0.00068 0.00089 0.00090
Sn3 0.00424 -0.00071 0.00041
Sn4 -0.00159 -0.00016 -0.00052
Sn5 -0.00378 -0.00167 -0.00099
Sn6 -0.00306 -0.00301 0.00178
Sn7 0.00342 0.00381 0.00107
Sn8 0.07670 0.00938 0.00835
Sn9 -0.00065 -0.00119 -0.00241
Au1 0.00189 0.00151 -0.00001
Au2 -0.00028 0.00011 -0.00011
Au3 0.00019 0.00069 -0.00081
Tl1 -0.00876 0.00235 0.00535
Tl2 -0.00232 -0.00008 0.00080

Sn8 moved by -0.00268 0.01476 0.00002
Cl1 0.00278 0.00034 0.00080
Cl2 -0.00057 0.00185 0.00086
Cl3 0.00151 0.00079 -0.00155
Cl4 -0.00022 -0.00071 -0.00022
Cl5 0.00046 -0.00133 -0.00167
Cl6 -0.00130 0.00210 0.00041
Cl7 -0.00122 -0.00030 -0.00117
Cl8 0.00010 -0.00089 0.00210
Cl9 0.00431 0.00487 -0.00144
Cl10 0.00057 -0.00078 0.00179
Cl11 -0.00027 -0.00122 0.00057
Cl12 0.00170 0.00078 -0.00120
Cl13 0.00073 -0.00004 -0.00046
Cl14 -0.00004 0.00035 0.00080
Cl15 0.00246 -0.00093 0.00088
Cl16 0.00040 -0.00104 -0.00003
Cl17 -0.00116 -0.00188 0.00052
Cl18 0.00037 -0.00082 -0.00175
Cl19 0.00067 -0.00050 0.00071
Cl20 0.00227 -0.00286 0.00080
Cl21 -0.00009 -0.00475 -0.00195
Cl22 -0.00136 -0.00308 0.00156
Cl23 0.01137 0.01435 0.00718
Cl24 -0.00162 0.00940 0.00086
Cl25 -0.01099 0.06858 0.01806
Cl26 0.00037 0.00108 0.00075
Cl27 -0.00199 -0.00117 -0.00042
K1 -0.00026 0.00152 -0.00153
K2 0.00035 0.00057 -0.00088
Ag1 0.00201 -0.00381 0.00685
Ag2 0.00237 0.00078 0.00025
Sn1 -0.01653 0.00293 -0.00553
Sn2 -0.00044 -0.00024 0.00201
Sn3 -0.00347 0.00011 -0.00562
Sn4 -0.00043 0.00057 -0.00157
Sn5 -0.00044 0.00153 -0.00056
Sn6 -0.00071 0.00340 0.00086
Sn7 -0.00046 0.01128 0.00274
Sn8 0.00577 -0.09650 -0.02370
Sn9 0.00018 -0.00072 -0.00013
Au1 0.00193 0.00059 -0.00002
Au2 -0.00007 0.00029 -0.00026
Au3 0.00039 -0.00116 0.00075
Tl1 -0.00120 -0.00238 0.00025
Tl2 0.00176 -0.00095 -0.00071

Sn8 moved by 0.00268 -0.01476 -0.00002
Cl1 -0.00228 -0.00073 -0.00077
Cl2 -0.00055 -0.00151 0.00058
Cl3 -0.00134 0.00058 -0.00147
Cl4 0.00092 0.00073 -0.00083
Cl5 -0.00183 0.00061 0.00151
Cl6 0.00013 0.00059 -0.00105
Cl7 -0.00072 0.00001 -0.00062
Cl8 0.00071 -0.00020 -0.00084
Cl9 -0.00401 -0.00413 0.00193
Cl10 -0.00009 -0.00008 0.00040
Cl11 -0.00039 -0.00131 -0.00019
Cl12 0.00192 0.00080 -0.00162
Cl13 0.00047 -0.00028 0.00012
Cl14 0.00055 0.00094 0.00148
Cl15 0.00211 -0.00035 0.00041
Cl16 0.00001 0.00069 -0.00062
Cl17 0.00122 -0.00017 0.00046
Cl18 0.00049 0.00057 -0.00116
Cl19 0.00036 -0.00012 -0.00069
Cl20 -0.00101 0.00309 0.00011
Cl21 -0.00135 0.00370 0.00080
Cl22 -0.00125 0.00275 0.00052
Cl23 -0.01353 -0.01321 -0.00833
Cl24 0.00198 -0.00802 -0.00256
Cl25 0.01010 -0.06604 -0.01632
Cl26 0.00084 -0.00001 0.00054
Cl27 0.00179 -0.00126 0.00219
K1 0.00008 -0.00110 0.00178
K2 -0.00020 -0.00022 0.00013
Ag1 -0.00028 0.00538 -0.00737
Ag2 -0.00333 -0.00156 -0.00078
Sn1 0.01548 -0.00274 0.00633
Sn2 -0.00020 0.00072 -0.00169
Sn3 0.00077 -0.00072 0.00339
Sn4 -0.00024 -0.00021 0.00042
Sn5 -0.00362 -0.00291 0.00009
Sn6 -0.00094 -0.00264 0.00184
Sn7 -0.00022 -0.01108 -0.00220
Sn8 -0.00333 0.09344 0.02642
Sn9 -0.00141 0.00143 -0.00251
Au1 0.00083 0.00023 0.00049
Au2 0.00002 0.00003 -0.00003
Au3 0.00015 0.00132 -0.00111
Tl1 0.00238 0.00235 0.00049
Tl2 -0.00124 0.00067 0.00032

Sn8 moved by -0.00047 -0.00433 0.01435
Cl1 -0.00007 0.00006 0.00158
Cl2 -0.00338 0.00357 0.00270
Cl3 -0.00062 -0.00060 0.00091
Cl4 0.00063 0.00026 -0.00049
Cl5 -0.00049 -0.00011 -0.00034
Cl6 0.00130 -0.00148 -0.00203
Cl7 -0.00114 -0.00049 -0.00168
Cl8 0.00132 0.00074 -0.00457
Cl9 -0.00828 0.00121 -0.00862
Cl10 -0.00033 0.00037 -0.00070
Cl11 -0.00062 -0.00059 -0.00117
Cl12 0.00295 0.00072 -0.00230
Cl13 0.00070 -0.00005 -0.00100
Cl14 0.00006 0.00059 0.00091
Cl15 0.00211 -0.00086 0.00097
Cl16 0.00051 0.00099 0.00051
Cl17 -0.00162 -0.00250 0.00063
Cl18 0.00168 0.00257 -0.00111
Cl19 -0.00100 0.00144 -0.00033
Cl20 0.00025 0.00059 0.00148
Cl21 -0.00057 0.00208 0.00332
Cl22 -0.00130 -0.00336 0.00266
Cl23 0.01574 0.00530 0.01730
Cl24 -0.01031 -0.01171 0.04840
Cl25 -0.00004 -0.00336 0.00810
Cl26 0.00091 -0.00131 -0.00034
Cl27 -0.00125 -0.00182 -0.00057
K1 0.00164 -0.00285 0.00306
K2 -0.00153 -0.00136 0.00109
Ag1 -0.00101 0.01173 0.00411
Ag2 -0.00093 0.00158 -0.00226
Sn1 0.00169 -0.00334 -0.00473
Sn2 -0.00115 0.00269 0.00170
Sn3 0.00950 -0.00493 0.01343
Sn4 -0.00015 -0.00064 0.00283
Sn5 0.00009 0.00208 -0.00139
Sn6 -0.00182 -0.00397 -0.00096
Sn7 -0.00064 0.00108 -0.00644
Sn8 -0.00121 0.00426 -0.07611
Sn9 0.00049 0.00133 0.00150
Au1 0.00164 -0.00023 -0.00003
Au2 -0.00025 -0.00021 -0.00004
Au3 0.00034 0.00081 0.00039
Tl1 0.00057 -0.00017 -0.00285
Tl2 -0.00440 -0.00012 0.00250

Sn8 moved by 0.00047 0.00433 -0.01435
Cl1 0.00051 -0.00047 -0.00159
Cl2 0.00234 -0.00331 -0.00131
Cl3 0.00076 0.00195 -0.00393
Cl4 0.00008 -0.00023 -0.00056
Cl5 -0.00090 -0.00061 0.00023
Cl6 -0.00245 0.00415 0.00138
Cl7 -0.00079 0.00022 -0.00010
Cl8 -0.00049 -0.00184 0.00586
Cl9 0.00876 -0.00044 0.00922
Cl10 0.00083 -0.00124 0.00290
Cl11 -0.00004 -0.00193 0.00156
Cl12 0.00066 0.00086 -0.00052
Cl13 0.00052 -0.00027 0.00067
Cl14 0.00045 0.00069 0.00134
Cl15 0.00244 -0.00041 0.00031
Cl16 -0.00011 -0.00130 -0.00115
Cl17 0.00170 0.00047 0.00031
Cl18 -0.00080 -0.00278 -0.00176
Cl19 0.00207 -0.00211 0.00033
Cl20 0.00104 -0.00037 -0.00061
Cl21 -0.00083 -0.00321 -0.00443
Cl22 -0.00130 0.00304 -0.00061
Cl23 -0.01758 -0.00388 -0.01844
Cl24 0.00948 0.01216 -0.04630
Cl25 0.00065 0.00094 -0.00774
Cl26 0.00030 0.00237 0.00163
Cl27 0.00108 -0.00062 0.00238
K1 -0.00179 0.00321 -0.00283
K2 0.00172 0.00174 -0.00183
Ag1 0.00270 -0.00999 -0.00468
Ag2 -0.00009 -0.00237 0.00173
Sn1 -0.00248 0.00356 0.00568
Sn2 0.00051 -0.00220 -0.00143
Sn3 -0.01247 0.00441 -0.01586
Sn4 -0.00052 0.00100 -0.00400
Sn5 -0.00415 -0.00347 0.00099
Sn6 0.00018 0.00466 0.00360
Sn7 -0.00008 -0.00074 0.00708
Sn8 0.00283 -0.00187 0.07640
Sn9 -0.00175 -0.00059 -0.00417
Au1 0.00113 0.00101 0.00049
Au2 0.00021 0.00052 -0.00025
Au3 0.00021 -0.00068 -0.00072
Tl1 0.00060 0.00011 0.00361
Tl2 0.00489 -0.00015 -0.00289

Sn9 moved by 0.01500 -0.00002 -0.00002
Cl1 0.00055 -0.00022 -0.00017
Cl2 -0.00068 -0.00008 0.00029
Cl3 -0.00043 0.00017 -0.00060
Cl4 0.00114 0.00058 0.00025
Cl5 -0.00341 -0.00020 0.00182
Cl6 -0.00482 0.00412 0.00036
Cl7 -0.00503 -0.00061 -0.00125
Cl8 -0.00128 -0.00234 0.00183
Cl9 -0.00127 0.00011 -0.00106
Cl10 0.00214 -0.00042 0.00282
Cl11 -0.00007 -0.00347 0.00032
Cl12 0.00489 0.00075 -0.00297
Cl13 0.08031 0.02345 -0.06746
Cl14 0.00035 -0.00215 -0.00299
Cl15 0.00370 -0.00096 0.00015
Cl16 0.00007 -0.00011 0.00000
Cl17 -0.00053 -0.00056 -0.00062
Cl18 -0.00022 -0.00028 -0.00040
Cl19 0.00016 -0.00223 -0.00053
Cl20 -0.00029 0.00064 0.00074
Cl21 -0.00090 -0.00037 -0.00060
Cl22 -0.00179 -0.00018 0.00192
Cl23 -0.00066 -0.00104 -0.00123
Cl24 -0.00027 -0.00047 -0.00134
Cl25 -0.00098 -0.00168 -0.00131
Cl26 0.01239 -0.01350 -0.00499
Cl27 0.05189 -0.01619 0.04853
K1 -0.00009 -0.00152 -0.00005
K2 -0.00348 0.00254 0.00045
Ag1 0.00817 0.00508 0.00213
Ag2 -0.00354 0.00021 0.00238
Sn1 0.00090 0.00033 0.00048
Sn2 0.01575 -0.00043 -0.00106
Sn3 0.00192 0.00307 -0.00110
Sn4 -0.00735 0.00568 0.00052
Sn5 -0.00327 0.00169 0.00456
Sn6 0.00000 0.00010 0.00060
Sn7 0.00205 0.00016 -0.00048
Sn8 0.00041 0.00165 0.00333
Sn9 -0.21817 -0.05481 -0.00585
Au1 0.00199 0.00023 0.00045
Au2 0.06708 0.05417 0.02241
Au3 0.00023 -0.00013 0.00057
Tl1 -0.00021 -0.00014 0.00067
Tl2 0.00264 -0.00065 -0.00152

Sn9 moved by -0.01500 0.00002 0.00002
Cl1 -0.00008 -0.00019 0.00019
Cl2 -0.00040 0.00036 0.00115
Cl3 0.00057 0.00118 -0.00241
Cl4 -0.00045 -0.00058 -0.00128
Cl5 0.00201 -0.00052 -0.00195
Cl6 0.00366 -0.00143 -0.00100
Cl7 0.00313 0.00032 -0.00053
Cl8 0.00208 0.00125 -0.00057
Cl9 0.00153 0.00055 0.00167
Cl10 -0.00163 -0.00045 -0.00061
Cl11 -0.00058 0.00095 0.00007
Cl12 -0.00125 0.00082 0.00014
Cl13 -0.08157 -0.02507 0.07088
Cl14 0.00015 0.00341 0.00517
Cl15 0.00086 -0.00032 0.00114
Cl16 0.00034 -0.00022 -0.00066
Cl17 0.00059 -0.00149 0.00159
Cl18 0.00109 0.00004 -0.00248
Cl19 0.00087 0.00159 0.00053
Cl20 0.00156 -0.00041 0.00015
Cl21 -0.00052 -0.00074 -0.00056
Cl22 -0.00082 -0.00015 0.00016
Cl23 -0.00143 0.00227 0.00016
Cl24 0.00064 0.00180 -0.00031
Cl25 0.00157 -0.00055 0.00169
Cl26 -0.01139 0.01483 0.00634
Cl27 -0.05369 0.01454 -0.04945
K1 -0.00006 0.00192 0.00028
K2 0.00362 -0.00216 -0.00122
Ag1 -0.00645 -0.00341 -0.00271
Ag2 0.00254 -0.00093 -0.00291
Sn1 -0.00181 -0.00013 0.00038
Sn2 -0.01626 0.00095 0.00136
Sn3 -0.00464 -0.00364 -0.00113
Sn4 0.00657 -0.00528 -0.00171
Sn5 -0.00078 -0.00303 -0.00494
Sn6 -0.00164 0.00062 0.00206
Sn7 -0.00272 0.00015 0.00108
Sn8 0.00037 0.00003 0.00051
Sn9 0.21879 0.05291 0.00092
Au1 0.00079 0.00055 0.00002
Au2 -0.06475 -0.05110 -0.02154
Au3 0.00033 0.00031 -0.00086
Tl1 0.00141 0.00006 0.00004
Tl2 -0.00218 0.00037 0.00115

Sn9 moved by -0.00268 0.01476 0.00002
Cl1 0.00060 -0.00007 0.00048
Cl2 -0.00034 0.00030 0.00070
Cl3 0.00078 0.00202 -0.00307
Cl4 -0.00153 -0.00190 -0.00026
Cl5 -0.00057 -0.00119 0.00210
Cl6 -0.00116 0.00571 -0.00015
Cl7 -0.00246 -0.00125 -0.00159
Cl8 -0.00176 -0.00145 0.00293
Cl9 -0.00008 0.00005 0.00053
Cl10 0.00098 -0.00410 0.00259
Cl11 0.00034 -0.00388 0.00072
Cl12 0.00236 -0.00108 -0.00249
Cl13 0.01163 0.01481 -0.01443
Cl14 0.00062 0.00502 0.00252
Cl15 0.00204 -0.00019 0.00025
Cl16 0.00068 -0.00170 -0.00090
Cl17 0.00038 -0.00002 -0.00038
Cl18 0.00088 -0.00221 -0.00077
Cl19 0.00052 -0.00041 0.00019
Cl20 0.00079 -0.00011 0.00085
Cl21 -0.00076 -0.00101 -0.00073
Cl22 -0.00148 -0.00026 0.00130
Cl23 -0.00231 0.00161 -0.00162
Cl24 0.00059 0.00092 -0.00166
Cl25 0.00101 0.00016 0.00213
Cl26 -0.01259 0.11026 0.03066
Cl27 -0.02011 0.01577 -0.02137
K1 0.00034 0.00353 0.00016
K2 0.00089 0.00373 -0.00690
Ag1 -0.00156 -0.00342 -0.00007
Ag2 0.00058 -0.00195 -0.00248
Sn1 -0.00198 -0.00085 0.00094
Sn2 0.00281 -0.00390 -0.00115
Sn3 0.00052 0.00185 -0.00345
Sn4 0.00134 0.01311 0.00267
Sn5 -0.00193 -0.00312 -0.00262
Sn6 -0.00003 0.00389 0.00026
Sn7 -0.00043 0.00075 0.00030
Sn8 0.00192 -0.00010 0.00247
Sn9 -0.01631 -0.18922 -0.00977
Au1 0.00124 0.00005 -0.00016
Au2 0.03965 0.03511 0.01490
Au3 0.00043 0.00072 0.00267
Tl1 0.00039 0.00036 0.00122
Tl2 -0.00693 0.00367 0.00246

Sn9 moved by 0.00268 -0.01476 -0.00002
Cl1 -0.00014 -0.00034 -0.00046
Cl2 -0.00073 -0.00001 0.00074
Cl3 -0.00064 -0.00068 0.00007
Cl4 0.00223 0.00192 -0.00078
Cl5 -0.00084 0.00047 -0.00222
Cl6 -0.00003 -0.00301 -0.00049
Cl7 0.00051 0.00098 -0.00020
Cl8 0.00260 0.00036 -0.00169
Cl9 0.00035 0.00062 0.00007
Cl10 -0.00051 0.00321 -0.00040
Cl11 -0.00102 0.00139 -0.00035
Cl12 0.00126 0.00265 -0.00034
Cl13 -0.01000 -0.01483 0.01362
Cl14 -0.00011 -0.00374 -0.00027
Cl15 0.00252 -0.00108 0.00104
Cl16 -0.00028 0.00139 0.00025
Cl17 -0.00032 -0.00202 0.00134
Cl18 -0.00001 0.00200 -0.00211
Cl19 0.00051 -0.00023 -0.00019
Cl20 0.00048 0.00034 0.00005
Cl21 -0.00065 -0.00009 -0.00042
Cl22 -0.00113 -0.00007 0.00078
Cl23 0.00024 -0.00038 0.00057
Cl24 -0.00021 0.00040 0.00000
Cl25 -0.00042 -0.00238 -0.00174
Cl26 0.01538 -0.11725 -0.03206
Cl27 0.01963 -0.01844 0.02268
K1 -0.00051 -0.00315 0.00006
K2 -0.00076 -0.00338 0.00623
Ag1 0.00332 0.00511 -0.00046
Ag2 -0.00159 0.00124 0.00195
Sn1 0.00107 0.00105 -0.00009
Sn2 -0.00343 0.00434 0.00142
Sn3 -0.00326 -0.00242 0.00124
Sn4 -0.00195 -0.01263 -0.00375
Sn5 -0.00213 0.00174 0.00219
Sn6 -0.00161 -0.00318 0.00240
Sn7 -0.00024 -0.00045 0.00029
Sn8 -0.00116 0.00178 0.00137
Sn9 0.01209 0.19743 0.01010
Au1 0.00153 0.00075 0.00062
Au2 -0.03843 -0.03444 -0.01474
Au3 0.00012 -0.00056 -0.00298
Tl1 0.00083 -0.00044 -0.00052
Tl2 0.00743 -0.00395 -0.00284

Sn9 moved by -0.00047 -0.00433 0.01435
Cl1 -0.00024 -0.00012 -0.00137
Cl2 -0.00066 -0.00013 -0.00025
Cl3 0.00051 0.00100 -0.00283
Cl4 0.00448 0.00359 0.00046
Cl5 -0.00342 0.00024 0.00216
Cl6 -0.00154 0.00180 0.00211
Cl7 -0.00074 -0.00055 0.00055
Cl8 0.00196 0.00152 0.00011
Cl9 0.00046 0.00112 -0.00085
Cl10 0.00163 -0.00056 0.00311
Cl11 -0.00026 -0.00050 0.00113
Cl12 0.00109 0.00055 -0.00102
Cl13 -0.07783 -0.03022 0.08500
Cl14 -0.00149 -0.00438 -0.00127
Cl15 0.00053 -0.00058 -0.00086
Cl16 0.00004 0.00056 -0.00072
Cl17 -0.00055 -0.00129 -0.00038
Cl18 0.00050 0.00017 -0.00132
Cl19 0.00084 0.00110 -0.00033
Cl20 0.00053 0.00067 -0.00113
Cl21 -0.00115 -0.00079 -0.00211
Cl22 -0.00063 0.00062 -0.00109
Cl23 -0.00148 -0.00165 -0.00231
Cl24 -0.00024 0.00004 -0.00135
Cl25 -0.00120 -0.00182 -0.00254
Cl26 -0.00084 -0.00123 0.01066
Cl27 0.04605 -0.02260 0.06135
K1 0.00072 -0.00114 -0.00109
K2 0.00214 -0.00705 0.00286
Ag1 0.00871 0.00631 -0.00112
Ag2 -0.00204 -0.00003 0.00512
Sn1 0.00072 -0.00059 0.00302
Sn2 0.00000 0.00088 -0.00579
Sn3 -0.00234 -0.00256 0.00092
Sn4 -0.00069 0.00200 -0.00403
Sn5 0.00019 0.00007 0.00574
Sn6 -0.00413 -0.00416 0.00238
Sn7 -0.00054 -0.00092 0.00386
Sn8 0.00097 0.00239 0.00492
Sn9 0.02273 0.05170 -0.16665
Au1 0.00176 0.00028 0.00143
Au2 0.00365 0.00332 0.00355
Au3 0.00112 0.00191 -0.00100
Tl1 0.00001 0.00129 0.00221
Tl2 0.00066 -0.00031 -0.00122

Sn9 moved by 0.00047 0.00433 -0.01435
Cl1 0.00070 -0.00029 0.00139
Cl2 -0.00042 0.00041 0.00170
Cl3 -0.00037 0.00036 -0.00019
Cl4 -0.00384 -0.00362 -0.00153
Cl5 0.00204 -0.00096 -0.00233
Cl6 0.00040 0.00087 -0.00275
Cl7 -0.00119 0.00026 -0.00233
Cl8 -0.00114 -0.00261 0.00117
Cl9 -0.00020 -0.00045 0.00145
Cl10 -0.00114 -0.00032 -0.00093
Cl11 -0.00040 -0.00203 -0.00074
Cl12 0.00253 0.00103 -0.00179
Cl13 0.07437 0.02858 -0.08155
Cl14 0.00196 0.00560 0.00351
Cl15 0.00400 -0.00070 0.00214
Cl16 0.00036 -0.00090 0.00006
Cl17 0.00061 -0.00079 0.00137
Cl18 0.00037 -0.00040 -0.00159
Cl19 0.00019 -0.00173 0.00034
Cl20 0.00075 -0.00045 0.00202
Cl21 -0.00027 -0.00032 0.00095
Cl22 -0.00197 -0.00095 0.00317
Cl23 -0.00059 0.00290 0.00125
Cl24 0.00062 0.00128 -0.00033
Cl25 0.00179 -0.00040 0.00292
Cl26 0.00191 0.00282 -0.00922
Cl27 -0.04955 0.02114 -0.06256
K1 -0.00088 0.00155 0.00133
K2 -0.00199 0.00732 -0.00359
Ag1 -0.00700 -0.00466 0.00059
Ag2 0.00103 -0.00071 -0.00568
Sn1 -0.00162 0.00077 -0.00216
Sn2 -0.00068 -0.00039 0.00610
Sn3 -0.00040 0.00195 -0.00317
Sn4 0.00001 -0.00168 0.00283
Sn5 -0.00421 -0.00141 -0.00612
Sn6 0.00254 0.00495 0.00030
Sn7 -0.00014 0.00123 -0.00325
Sn8 -0.00022 -0.00071 -0.00107
Sn9 -0.01528 -0.05063 0.16331
Au1 0.00102 0.00050 -0.00096
Au2 -0.00414 -0.00337 -0.00408
Au3 -0.00057 -0.00175 0.00064
Tl1 0.00120 -0.00136 -0.00151
Tl2 -0.00021 0.00005 0.00087

Au1 moved by 0.01500 -0.00002 -0.00002
Cl1 0.00100 0.00189 0.00054
Cl2 -0.00075 0.00016 0.00096
Cl3 -0.00008 0.00049 -0.00116
Cl4 -0.00054 -0.00158 -0.00177
Cl5 -0.00055 -0.00024 -0.00139
Cl6 -0.00046 0.00133 -0.00046
Cl7 -0.00077 -0.00011 -0.00101
Cl8 0.00053 -0.00047 0.00065
Cl9 0.00048 0.00040 0.00059
Cl10 -0.00002 -0.00037 0.00084
Cl11 -0.00046 -0.00134 0.00016
Cl12 0.00143 0.00098 -0.00133
Cl13 0.00041 -0.00023 -0.00015
Cl14 0.00012 0.00009 -0.00257
Cl15 -0.00201 0.00372 -0.00156
Cl16 -0.00051 0.00053 -0.00210
Cl17 0.00114 0.00073 -0.00040
Cl18 -0.00006 0.00047 0.00020
Cl19 0.00054 -0.00021 -0.00070
Cl20 -0.00489 0.00322 0.00099
Cl21 -0.00145 -0.00273 -0.00427
Cl22 -0.00405 -0.00558 0.00418
Cl23 -0.00093 0.00063 -0.00044
Cl24 0.00032 0.00069 -0.00103
Cl25 0.00147 -0.00269 0.00051
Cl26 0.00050 0.00047 0.00054
Cl27 -0.00032 -0.00115 0.00063
K1 -0.00048 0.00014 0.00036
K2 0.00037 0.00038 -0.00070
Ag1 0.00083 0.00080 -0.00023
Ag2 -0.00041 -0.00090 0.00046
Sn1 0.00113 0.00917 0.00049
Sn2 -0.00101 0.00021 0.00075
Sn3 -0.00173 -0.00085 -0.00173
Sn4 0.00036 0.00001 -0.00040
Sn5 0.01307 -0.01556 0.02721
Sn6 0.02211 -0.00980 -0.02505
Sn7 0.08176 0.02712 -0.00818
Sn8 -0.00011 0.00130 0.00231
Sn9 -0.00003 0.00033 -0.00093
Au1 -0.10818 -0.01063 0.01483
Au2 -0.00012 0.00006 0.00011
Au3 0.00029 -0.00031 0.00014
Tl1 0.00169 -0.00034 0.00005
Tl2 0.00038 -0.00023 0.00007

Au1 moved by -0.01500 0.00002 0.00002
Cl1 -0.00051 -0.00233 -0.00051
Cl2 -0.00033 0.00021 0.00054
Cl3 0.00025 0.00088 -0.00190
Cl4 0.00121 0.00159 0.00077
Cl5 -0.00082 -0.00047 0.00121
Cl6 -0.00070 0.00136 -0.00019
Cl7 -0.00117 -0.00018 -0.00078
Cl8 0.00028 -0.00062 0.00062
Cl9 -0.00023 0.00027 0.00001
Cl10 0.00052 -0.00049 0.00136
Cl11 -0.00020 -0.00119 0.00022
Cl12 0.00221 0.00060 -0.00150
Cl13 0.00081 -0.00009 -0.00020
Cl14 0.00039 0.00122 0.00485
Cl15 0.00664 -0.00504 0.00285
Cl16 0.00090 -0.00081 0.00151
Cl17 -0.00107 -0.00284 0.00142
Cl18 0.00093 -0.00070 -0.00316
Cl19 0.00047 -0.00042 0.00072
Cl20 0.00638 -0.00306 -0.00013
Cl21 0.00015 0.00175 0.00326
Cl22 0.00153 0.00537 -0.00218
Cl23 -0.00117 0.00061 -0.00063
Cl24 0.00005 0.00063 -0.00063
Cl25 -0.00091 0.00050 -0.00013
Cl26 0.00072 0.00058 0.00073
Cl27 0.00015 -0.00129 0.00116
K1 0.00033 0.00025 -0.00013
K2 -0.00022 -0.00002 -0.00002
Ag1 0.00088 0.00086 -0.00032
Ag2 -0.00060 0.00020 -0.00103
Sn1 -0.00201 -0.00924 0.00038
Sn2 0.00038 0.00027 -0.00042
Sn3 -0.00099 0.00025 -0.00049
Sn4 -0.00106 0.00035 -0.00076
Sn5 -0.01791 0.01483 -0.02895
Sn6 -0.02454 0.01109 0.02921
Sn7 -0.07708 -0.02506 0.00798
Sn8 0.00091 0.00037 0.00152
Sn9 -0.00123 0.00041 -0.00171
Au1 0.10674 0.00850 -0.01388
Au2 0.00008 0.00025 -0.00039
Au3 0.00025 0.00047 -0.00050
Tl1 -0.00051 0.00024 0.00065
Tl2 0.00011 -0.00006 -0.00045

Au1 moved by -0.00268 0.01476 0.00002
Cl1 -0.00571 0.00127 -0.00218
Cl2 0.00052 -0.00806 -0.00338
Cl3 -0.00346 -0.00469 0.00454
Cl4 0.00379 0.00222 -0.00174
Cl5 -0.00147 0.00038 -0.00140
Cl6 -0.00064 0.00166 -0.00022
Cl7 -0.00104 -0.00024 -0.00104
Cl8 0.00052 -0.00039 0.00040
Cl9 0.00000 0.00044 -0.00011
Cl10 0.00028 -0.00060 0.00109
Cl11 -0.00040 -0.00137 0.00030
Cl12 0.00201 0.00056 -0.00155
Cl13 0.00066 -0.00009 -0.00009
Cl14 0.00071 0.00106 0.00471
Cl15 0.00598 -0.00440 0.00234
Cl16 0.00198 -0.00235 0.00190
Cl17 -0.00175 -0.00055 -0.00130
Cl18 0.00092 -0.00153 -0.00583
Cl19 0.00006 0.00080 0.00162
Cl20 -0.00234 0.00086 0.00097
Cl21 0.00040 -0.00094 -0.00084
Cl22 -0.00062 -0.00055 0.00102
Cl23 -0.00059 0.00061 -0.00030
Cl24 0.00009 0.00041 -0.00046
Cl25 0.00208 0.00034 0.00106
Cl26 0.00058 0.00076 0.00088
Cl27 0.00035 -0.00100 0.00097
K1 0.00009 0.00032 -0.00007
K2 0.00002 -0.00028 -0.00012
Ag1 0.00067 0.00066 -0.00079
Ag2 -0.00023 -0.00137 -0.00078
Sn1 0.01432 0.05220 0.00028
Sn2 -0.00009 -0.00010 0.00027
Sn3 -0.00191 -0.00057 0.00030
Sn4 -0.00056 0.00066 -0.00010
Sn5 -0.01541 0.01128 -0.02297
Sn6 -0.01974 0.00978 0.02335
Sn7 0.00801 0.00521 -0.00129
Sn8 -0.00062 0.00076 0.00118
Sn9 -0.00089 0.00000 -0.00161
Au1 0.01207 -0.06595 0.00142
Au2 -0.00002 0.00020 -0.00029
Au3 0.00032 0.00000 0.00010
Tl1 0.00104 0.00154 0.00089
Tl2 0.00001 0.00106 -0.00113

Au1 moved by 0.00268 -0.01476 -0.00002
Cl1 0.00608 -0.00166 0.00217
Cl2 -0.00160 0.00831 0.00483
Cl3 0.00358 0.00597 -0.00752
Cl4 -0.00302 -0.00217 0.00064
Cl5 0.00008 -0.00107 0.00120
Cl6 -0.00052 0.00103 -0.00042
Cl7 -0.00089 -0.00005 -0.00076
Cl8 0.00029 -0.00070 0.00086
Cl9 0.00026 0.00023 0.00071
Cl10 0.00021 -0.00026 0.00110
Cl11 -0.00026 -0.00116 0.00009
Cl12 0.00162 0.00102 -0.00128
Cl13 0.00055 -0.00023 -0.00025
Cl14 -0.00019 0.00023 -0.00241
Cl15 -0.00143 0.00312 -0.00107
Cl16 -0.00167 0.00209 -0.00252
Cl17 0.00185 -0.00141 0.00219
Cl18 -0.00006 0.00130 0.00295
Cl19 0.00098 -0.00138 -0.00163
Cl20 0.00354 -0.00060 -0.00007
Cl21 -0.00180 -0.00019 -0.00031
Cl22 -0.00197 0.00021 0.00105
Cl23 -0.00148 0.00062 -0.00076
Cl24 0.00029 0.00092 -0.00120
Cl25 -0.00135 -0.00268 -0.00063
Cl26 0.00062 0.00030 0.00040
Cl27 -0.00053 -0.00144 0.00081
K1 -0.00025 0.00008 0.00031
K2 0.00014 0.00063 -0.00062
Ag1 0.00104 0.00099 0.00023
Ag2 -0.00075 0.00063 0.00023
Sn1 -0.01618 -0.05575 0.00051
Sn2 -0.00055 0.00058 0.00006
Sn3 -0.00082 -0.00005 -0.00251
Sn4 -0.00011 -0.00029 -0.00105
Sn5 0.01076 -0.01248 0.02178
Sn6 0.01771 -0.00894 -0.01998
Sn7 -0.00867 -0.00491 0.00187
Sn8 0.00137 0.00095 0.00268
Sn9 -0.00036 0.00074 -0.00102
Au1 -0.00735 0.07015 -0.00078
Au2 -0.00003 0.00011 0.00000
Au3 0.00022 0.00015 -0.00044
Tl1 0.00019 -0.00161 -0.00018
Tl2 0.00049 -0.00134 0.00074

Au1 moved by -0.00047 -0.00433 0.01435
Cl1 0.00391 0.00012 0.00111
Cl2 -0.00080 0.00271 0.00193
Cl3 0.00082 0.00127 -0.00291
Cl4 0.00273 0.00344 -0.00009
Cl5 -0.00029 -0.00132 0.00327
Cl6 -0.00055 0.00111 -0.00046
Cl7 -0.00091 0.00004 -0.00086
Cl8 0.00014 -0.00061 0.00067
Cl9 0.00009 0.00031 0.00035
Cl10 0.00032 -0.00033 0.00087
Cl11 -0.00020 -0.00138 0.00001
Cl12 0.00182 0.00109 -0.00159
Cl13 0.00063 -0.00014 -0.00054
Cl14 -0.00017 -0.00079 -0.00564
Cl15 -0.00381 0.00565 -0.00260
Cl16 0.00522 -0.00503 0.00110
Cl17 0.00322 -0.00124 0.00220
Cl18 0.00115 -0.00208 -0.00819
Cl19 -0.00033 0.00049 0.00120
Cl20 0.00277 -0.00085 0.00012
Cl21 0.00178 0.00165 0.00122
Cl22 -0.00248 -0.00044 0.00090
Cl23 -0.00120 0.00088 -0.00048
Cl24 -0.00008 0.00044 -0.00064
Cl25 -0.00008 -0.00166 -0.00005
Cl26 0.00064 0.00037 0.00035
Cl27 -0.00018 -0.00113 0.00044
K1 0.00050 0.00012 -0.00029
K2 0.00036 0.00075 -0.00037
Ag1 0.00089 0.00095 -0.00006
Ag2 -0.00108 -0.00020 -0.00073
Sn1 -0.00503 -0.01389 0.00072
Sn2 -0.00029 -0.00046 0.00082
Sn3 -0.00102 -0.00021 -0.00107
Sn4 -0.00093 -0.00030 0.00010
Sn5 0.01840 -0.02019 0.03733
Sn6 -0.03146 0.01367 0.03403
Sn7 -0.01849 -0.00678 0.00467
Sn8 0.00095 0.00063 0.00179
Sn9 -0.00039 0.00014 -0.00016
Au1 0.02269 0.02393 -0.06842
Au2 0.00003 -0.00009 0.00037
Au3 0.00029 -0.00002 -0.00021
Tl1 0.00054 -0.00112 -0.00081
Tl2 -0.00011 0.00050 0.00060

Au1 moved by 0.00047 0.00433 -0.01435
Cl1 -0.00340 -0.00049 -0.00106
Cl2 -0.00028 -0.00245 -0.00049
Cl3 -0.00070 0.00004 -0.00009
Cl4 -0.00213 -0.00346 -0.00093
Cl5 -0.00102 0.00054 -0.00334
Cl6 -0.00061 0.00157 -0.00019
Cl7 -0.00102 -0.00032 -0.00093
Cl8 0.00067 -0.00047 0.00060
Cl9 0.00018 0.00036 0.00027
Cl10 0.00017 -0.00053 0.00132
Cl11 -0.00046 -0.00114 0.00037
Cl12 0.00180 0.00049 -0.00123
Cl13 0.00057 -0.00018 0.00020
Cl14 0.00064 0.00209 0.00783
Cl15 0.00839 -0.00693 0.00390
Cl16 -0.00481 0.00469 -0.00179
Cl17 -0.00313 -0.00061 -0.00137
Cl18 -0.00030 0.00187 0.00533
Cl19 0.00135 -0.00106 -0.00117
Cl20 -0.00150 0.00108 0.00077
Cl21 -0.00322 -0.00278 -0.00239
Cl22 -0.00012 0.00010 0.00120
Cl23 -0.00088 0.00035 -0.00059
Cl24 0.00047 0.00089 -0.00103
Cl25 0.00072 -0.00057 0.00044
Cl26 0.00057 0.00068 0.00092
Cl27 -0.00001 -0.00131 0.00133
K1 -0.00067 0.00027 0.00053
K2 -0.00020 -0.00039 -0.00038
Ag1 0.00082 0.00071 -0.00048
Ag2 0.00010 -0.00051 0.00020
Sn1 0.00406 0.01383 0.00000
Sn2 -0.00036 0.00094 -0.00048
Sn3 -0.00171 -0.00044 -0.00117
Sn4 0.00028 0.00065 -0.00126
Sn5 -0.02438 0.01979 -0.03975
Sn6 0.02848 -0.01204 -0.02979
Sn7 0.01811 0.00709 -0.00396
Sn8 -0.00019 0.00106 0.00205
Sn9 -0.00085 0.00060 -0.00247
Au1 -0.01688 -0.02484 0.06928
Au2 -0.00007 0.00040 -0.00066
Au3 0.00026 0.00014 -0.00012
Tl1 0.00068 0.00104 0.00151
Tl2 0.00061 -0.00078 -0.00096

Au2 moved by 0.01500 -0.00002 -0.00002
Cl1 0.00034 -0.00023 0.00009
Cl2 -0.00083 0.00023 0.00114
Cl3 0.00013 0.00073 -0.00130
Cl4 0.00060 0.00031 -0.00047
Cl5 -0.00375 -0.00122 0.00589
Cl6 -0.00337 0.00679 0.00043
Cl7 -0.00527 -0.00318 -0.00266
Cl8 0.00039 -0.00058 0.00052
Cl9 0.00052 0.00033 0.00039
Cl10 0.00078 -0.00291 0.00166
Cl11 -0.00034 -0.00125 0.00031
Cl12 0.00078 -0.00026 -0.00139
Cl13 -0.00120 0.00021 0.00220
Cl14 0.00036 -0.00110 0.00357
Cl15 0.00240 -0.00050 0.00019
Cl16 0.00030 -0.00025 -0.00025
Cl17 0.00147 -0.00267 0.00328
Cl18 0.00130 0.00146 -0.00317
Cl19 0.00058 0.00049 0.00019
Cl20 0.00056 0.00018 0.00048
Cl21 -0.00072 -0.00051 -0.00043
Cl22 -0.00128 -0.00010 0.00107
Cl23 -0.00118 0.00054 -0.00065
Cl24 0.00009 0.00079 -0.00058
Cl25 0.00017 -0.00096 0.00028
Cl26 0.00038 -0.00478 -0.00045
Cl27 -0.00355 -0.00013 -0.00202
K1 0.00010 0.00089 -0.00013
K2 0.00014 0.00052 -0.00069
Ag1 0.00187 0.00074 -0.00080
Ag2 -0.00056 -0.00038 -0.00012
Sn1 -0.00059 -0.00010 -0.00007
Sn2 0.07205 -0.01646 -0.01976
Sn3 -0.00271 -0.00003 0.00001
Sn4 0.01343 -0.02259 -0.00534
Sn5 -0.00189 -0.00094 -0.00048
Sn6 -0.00157 0.00080 0.00081
Sn7 -0.00030 -0.00005 0.00006
Sn8 0.00064 0.00084 0.00170
Sn9 0.06386 0.05046 0.01980
Au1 0.00129 0.00038 0.00027
Au2 -0.15775 -0.03738 -0.02563
Au3 0.02217 0.03201 0.02179
Tl1 0.00062 -0.00002 0.00043
Tl2 -0.00046 -0.00013 -0.00020

Au2 moved by -0.01500 0.00002 0.00002
Cl1 0.00012 -0.00018 -0.00007
Cl2 -0.00024 0.00005 0.00030
Cl3 0.00001 0.00062 -0.00172
Cl4 0.00009 -0.00030 -0.00055
Cl5 0.00242 0.00051 -0.00613
Cl6 0.00226 -0.00419 -0.00110
Cl7 0.00348 0.00296 0.00089
Cl8 0.00040 -0.00053 0.00078
Cl9 -0.00030 0.00033 0.00017
Cl10 -0.00029 0.00207 0.00050
Cl11 -0.00032 -0.00134 0.00008
Cl12 0.00286 0.00186 -0.00143
Cl13 0.00228 -0.00064 -0.00245
Cl14 0.00011 0.00240 -0.00131
Cl15 0.00215 -0.00074 0.00107
Cl16 0.00009 -0.00007 -0.00041
Cl17 -0.00145 0.00065 -0.00232
Cl18 -0.00046 -0.00163 0.00027
Cl19 0.00045 -0.00118 -0.00019
Cl20 0.00072 0.00005 0.00041
Cl21 -0.00070 -0.00060 -0.00073
Cl22 -0.00133 -0.00023 0.00101
Cl23 -0.00089 0.00070 -0.00042
Cl24 0.00029 0.00052 -0.00110
Cl25 0.00043 -0.00127 0.00009
Cl26 0.00085 0.00580 0.00170
Cl27 0.00329 -0.00235 0.00369
K1 -0.00026 -0.00052 0.00037
K2 0.00001 -0.00015 -0.00005
Ag1 -0.00016 0.00094 0.00027
Ag2 -0.00044 -0.00034 -0.00042
Sn1 -0.00031 0.00030 0.00095
Sn2 -0.06807 0.01591 0.01881
Sn3 -0.00001 -0.00054 -0.00227
Sn4 -0.01443 0.02418 0.00446
Sn5 -0.00214 -0.00048 0.00005
Sn6 -0.00004 -0.00009 0.00186
Sn7 -0.00038 0.00035 0.00055
Sn8 0.00012 0.00084 0.00216
Sn9 -0.06796 -0.05267 -0.02373
Au1 0.00149 0.00041 0.00019
Au2 0.15602 0.03950 0.02687
Au3 -0.02129 -0.03072 -0.02119
Tl1 0.00059 -0.00005 0.00028
Tl2 0.00097 -0.00013 -0.00017

Au2 moved by -0.00268 0.01476 0.00002
Cl1 0.00019 -0.00027 0.00007
Cl2 -0.00080 0.00001 0.00080
Cl3 -0.00008 0.00042 -0.00117
Cl4 0.00033 -0.00017 0.00044
Cl5 -0.00003 -0.00034 -0.00146
Cl6 -0.00136 0.00121 -0.00020
Cl7 0.00016 -0.00004 -0.00068
Cl8 0.00009 -0.00069 0.00078
Cl9 0.00081 0.00055 0.00046
Cl10 -0.00133 0.00298 -0.00042
Cl11 -0.00007 -0.00623 0.00017
Cl12 0.00517 0.00141 -0.00223
Cl13 0.00143 -0.00009 0.00021
Cl14 -0.00109 0.00415 -0.00227
Cl15 0.00190 -0.00020 0.00103
Cl16 0.00011 -0.00007 -0.00013
Cl17 0.00082 -0.00256 0.00235
Cl18 0.00107 0.00163 -0.00314
Cl19 0.00065 -0.00038 -0.00025
Cl20 0.00068 0.00010 0.00046
Cl21 -0.00070 -0.00052 -0.00059
Cl22 -0.00125 -0.00015 0.00106
Cl23 -0.00095 0.00055 -0.00047
Cl24 0.00004 0.00056 -0.00055
Cl25 0.00021 -0.00128 -0.00001
Cl26 0.00212 0.00144 0.00116
Cl27 -0.00334 -0.00171 -0.00197
K1 0.00007 -0.00010 0.00006
K2 0.00005 0.00058 -0.00005
Ag1 0.00124 0.00124 -0.00044
Ag2 -0.00081 -0.00044 -0.00027
Sn1 -0.00018 0.00035 0.00031
Sn2 -0.02283 0.00406 0.00649
Sn3 -0.00039 0.00006 0.00112
Sn4 -0.04147 0.05757 0.00841
Sn5 -0.00196 -0.00083 -0.00258
Sn6 -0.00010 0.00057 0.00033
Sn7 -0.00039 0.00016 0.00036
Sn8 0.00038 0.00098 0.00162
Sn9 0.03873 0.03505 0.01298
Au1 0.00131 0.00043 -0.00002
Au2 -0.00910 -0.13458 -0.04500
Au3 0.02975 0.03507 0.02372
Tl1 0.00060 -0.00021 0.00045
Tl2 0.00034 -0.00027 -0.00092

Au2 moved by 0.00268 -0.01476 -0.00002
Cl1 0.00028 -0.00013 -0.00005
Cl2 -0.00027 0.00028 0.00065
Cl3 0.00022 0.00093 -0.00184
Cl4 0.00037 0.00019 -0.00148
Cl5 -0.00134 -0.00038 0.00133
Cl6 0.00021 0.00149 -0.00045
Cl7 -0.00211 -0.00024 -0.00112
Cl8 0.00074 -0.00039 0.00045
Cl9 -0.00050 0.00013 0.00018
Cl10 0.00171 -0.00382 0.00251
Cl11 -0.00060 0.00375 0.00020
Cl12 -0.00159 0.00016 -0.00059
Cl13 -0.00030 -0.00026 -0.00050
Cl14 0.00163 -0.00296 0.00458
Cl15 0.00266 -0.00108 0.00025
Cl16 0.00029 -0.00026 -0.00052
Cl17 -0.00080 0.00049 -0.00141
Cl18 -0.00016 -0.00185 0.00024
Cl19 0.00037 -0.00023 0.00027
Cl20 0.00059 0.00012 0.00043
Cl21 -0.00072 -0.00059 -0.00057
Cl22 -0.00136 -0.00019 0.00101
Cl23 -0.00112 0.00068 -0.00059
Cl24 0.00033 0.00076 -0.00111
Cl25 0.00039 -0.00093 0.00040
Cl26 -0.00093 -0.00050 0.00008
Cl27 0.00313 -0.00072 0.00373
K1 -0.00023 0.00049 0.00018
K2 0.00009 -0.00024 -0.00070
Ag1 0.00048 0.00042 -0.00011
Ag2 -0.00018 -0.00028 -0.00028
Sn1 -0.00073 -0.00016 0.00054
Sn2 0.02284 -0.00342 -0.00636
Sn3 -0.00231 -0.00071 -0.00337
Sn4 0.03860 -0.05296 -0.00846
Sn5 -0.00206 -0.00051 0.00224
Sn6 -0.00153 0.00014 0.00232
Sn7 -0.00029 0.00015 0.00024
Sn8 0.00039 0.00071 0.00221
Sn9 -0.04147 -0.03488 -0.01616
Au1 0.00147 0.00036 0.00049
Au2 0.01101 0.12988 0.04290
Au3 -0.02795 -0.03360 -0.02260
Tl1 0.00061 0.00014 0.00025
Tl2 0.00014 0.00000 0.00056

Au2 moved by -0.00047 -0.00433 0.01435
Cl1 0.00030 -0.00015 -0.00020
Cl2 -0.00053 0.00026 0.00081
Cl3 0.00015 0.00076 -0.00174
Cl4 0.00057 -0.00029 -0.00017
Cl5 -0.00172 -0.00023 -0.00058
Cl6 0.00131 -0.00282 -0.00167
Cl7 0.00234 0.00197 -0.00085
Cl8 0.00030 -0.00061 0.00111
Cl9 -0.00040 0.00046 0.00013
Cl10 0.00384 -0.00386 0.00452
Cl11 -0.00042 0.00002 -0.00015
Cl12 0.00050 0.00170 -0.00093
Cl13 -0.00353 -0.00256 0.00145
Cl14 0.00103 -0.00091 0.00117
Cl15 0.00189 -0.00146 0.00063
Cl16 0.00016 -0.00014 -0.00062
Cl17 0.00147 -0.00244 0.00328
Cl18 -0.00025 -0.00205 -0.00034
Cl19 0.00056 -0.00077 0.00000
Cl20 0.00056 0.00016 0.00048
Cl21 -0.00067 -0.00057 -0.00049
Cl22 -0.00129 -0.00021 0.00118
Cl23 -0.00096 0.00065 -0.00061
Cl24 0.00033 0.00064 -0.00125
Cl25 0.00028 -0.00090 0.00033
Cl26 0.00089 -0.00041 -0.00060
Cl27 0.00280 -0.00047 0.00256
K1 -0.00054 0.00011 0.00058
K2 -0.00070 -0.00004 -0.00063
Ag1 0.00037 0.00057 0.00033
Ag2 -0.00032 -0.00025 -0.00020
Sn1 -0.00045 -0.00013 0.00053
Sn2 -0.01465 0.00463 0.00695
Sn3 -0.00002 0.00089 -0.00197
Sn4 0.00396 -0.00602 -0.00083
Sn5 -0.00027 -0.00009 0.00435
Sn6 -0.00150 -0.00004 0.00299
Sn7 -0.00019 0.00029 -0.00012
Sn8 0.00033 0.00069 0.00210
Sn9 0.00339 0.00423 0.00272
Au1 0.00166 0.00028 0.00080
Au2 -0.00955 -0.00529 -0.03780
Au3 0.00793 0.01394 0.01218
Tl1 0.00035 0.00033 0.00050
Tl2 0.00070 0.00012 0.00007

Au2 moved by 0.00047 0.00433 -0.01435
Cl1 0.00016 -0.00025 0.00022
Cl2 -0.00054 0.00003 0.00064
Cl3 -0.00001 0.00059 -0.00129
Cl4 0.00011 0.00030 -0.00085
Cl5 0.00045 -0.00046 0.00023
Cl6 -0.00245 0.00540 0.00103
Cl7 -0.00417 -0.00218 -0.00089
Cl8 0.00053 -0.00047 0.00014
Cl9 0.00065 0.00021 0.00047
Cl10 -0.00340 0.00301 -0.00239
Cl11 -0.00024 -0.00244 0.00054
Cl12 0.00310 -0.00014 -0.00189
Cl13 0.00465 0.00220 -0.00171
Cl14 -0.00049 0.00219 0.00108
Cl15 0.00263 0.00018 0.00066
Cl16 0.00024 -0.00019 -0.00004
Cl17 -0.00140 0.00036 -0.00229
Cl18 0.00110 0.00185 -0.00257
Cl19 0.00046 0.00013 0.00002
Cl20 0.00071 0.00006 0.00041
Cl21 -0.00074 -0.00054 -0.00067
Cl22 -0.00132 -0.00012 0.00090
Cl23 -0.00111 0.00059 -0.00046
Cl24 0.00005 0.00067 -0.00042
Cl25 0.00033 -0.00133 0.00005
Cl26 0.00035 0.00137 0.00185
Cl27 -0.00307 -0.00196 -0.00088
K1 0.00038 0.00026 -0.00034
K2 0.00085 0.00039 -0.00012
Ag1 0.00134 0.00110 -0.00086
Ag2 -0.00069 -0.00048 -0.00035
Sn1 -0.00045 0.00031 0.00034
Sn2 0.01381 -0.00409 -0.00648
Sn3 -0.00270 -0.00149 -0.00033
Sn4 -0.00434 0.00608 -0.00027
Sn5 -0.00371 -0.00131 -0.00465
Sn6 -0.00007 0.00078 -0.00035
Sn7 -0.00049 0.00002 0.00072
Sn8 0.00043 0.00100 0.00175
Sn9 -0.00419 -0.00309 -0.00510
Au1 0.00112 0.00050 -0.00033
Au2 0.00882 0.00526 0.03708
Au3 -0.00729 -0.01353 -0.01240
Tl1 0.00085 -0.00039 0.00021
Tl2 -0.00021 -0.00038 -0.00042

Au3 moved by 0.01500 -0.00002 -0.00002
Cl1 0.00037 -0.00005 0.00009
Cl2 -0.00009 0.00133 -0.00004
Cl3 0.00020 0.00092 -0.00162
Cl4 0.00044 -0.00011 -0.00062
Cl5 -0.00117 -0.00047 0.00115
Cl6 -0.00100 0.00229 0.00020
Cl7 0.00183 -0.00155 -0.00125
Cl8 0.00123 0.00121 0.00093
Cl9 -0.00027 0.00155 0.00082
Cl10 -0.00344 0.00202 -0.00287
Cl11 0.00306 -0.00685 0.00226
Cl12 -0.00067 0.00194 0.00139
Cl13 0.00017 -0.00017 0.00018
Cl14 0.00051 0.00060 0.00128
Cl15 0.00326 -0.00078 -0.00001
Cl16 0.00039 -0.00028 -0.00041
Cl17 0.00748 -0.01430 0.01149
Cl18 0.00059 -0.00039 -0.00325
Cl19 0.00047 -0.00450 -0.00136
Cl20 0.00053 0.00013 0.00038
Cl21 -0.00099 -0.00082 -0.00110
Cl22 -0.00137 -0.00013 0.00088
Cl23 -0.00120 0.00061 -0.00055
Cl24 0.00023 0.00086 -0.00094
Cl25 0.00030 -0.00101 0.00027
Cl26 0.00074 0.00072 0.00058
Cl27 -0.00013 -0.00120 0.00086
K1 0.00033 0.00057 0.00017
K2 -0.00013 -0.00014 -0.00046
Ag1 0.00106 0.00066 -0.00045
Ag2 -0.00043 -0.00037 -0.00025
Sn1 -0.00061 -0.00073 0.00024
Sn2 -0.00358 0.00040 -0.00086
Sn3 0.02224 0.03735 0.00572
Sn4 0.05482 -0.02007 0.01580
Sn5 -0.00466 -0.00221 0.00029
Sn6 -0.00117 0.00099 0.00204
Sn7 0.00002 0.00050 0.00099
Sn8 0.00047 0.00098 0.00202
Sn9 -0.00065 0.00051 -0.00038
Au1 0.00141 0.00045 0.00026
Au2 0.02156 0.03274 0.01798
Au3 -0.10274 -0.03232 -0.05165
Tl1 0.00065 0.00000 0.00010
Tl2 -0.00004 -0.00088 -0.00035

Au3 moved by -0.01500 0.00002 0.00002
Cl1 0.00010 -0.00036 -0.00007
Cl2 -0.00096 -0.00109 0.00143
Cl3 -0.00005 0.00042 -0.00140
Cl4 0.00026 0.00012 -0.00043
Cl5 -0.00022 -0.00025 -0.00128
Cl6 -0.00018 0.00043 -0.00085
Cl7 -0.00365 0.00126 -0.00055
Cl8 -0.00030 -0.00220 0.00024
Cl9 0.00061 -0.00085 -0.00013
Cl10 0.00392 -0.00288 0.00506
Cl11 -0.00362 0.00440 -0.00187
Cl12 0.00418 -0.00033 -0.00420
Cl13 0.00103 -0.00015 -0.00050
Cl14 0.00000 0.00069 0.00100
Cl15 0.00129 -0.00048 0.00131
Cl16 0.00001 -0.00004 -0.00025
Cl17 -0.00757 0.01206 -0.01040
Cl18 0.00028 0.00018 0.00041
Cl19 0.00055 0.00391 0.00140
Cl20 0.00074 0.00010 0.00051
Cl21 -0.00042 -0.00029 -0.00006
Cl22 -0.00123 -0.00020 0.00120
Cl23 -0.00088 0.00062 -0.00052
Cl24 0.00015 0.00046 -0.00072
Cl25 0.00030 -0.00121 0.00012
Cl26 0.00047 0.00030 0.00068
Cl27 -0.00006 -0.00123 0.00091
K1 -0.00049 -0.00016 0.00007
K2 0.00027 0.00049 -0.00028
Ag1 0.00065 0.00099 -0.00010
Ag2 -0.00056 -0.00035 -0.00030
Sn1 -0.00032 0.00097 0.00062
Sn2 0.00289 -0.00001 0.00110
Sn3 -0.02460 -0.03655 -0.00764
Sn4 -0.05967 0.02135 -0.01871
Sn5 0.00062 0.00079 -0.00074
Sn6 -0.00048 -0.00028 0.00062
Sn7 -0.00069 -0.00020 -0.00040
Sn8 0.00031 0.00070 0.00180
Sn9 -0.00055 0.00022 -0.00223
Au1 0.00137 0.00034 0.00020
Au2 -0.02191 -0.03357 -0.01926
Au3 0.10734 0.03134 0.05361
Tl1 0.00055 -0.00007 0.00059
Tl2 0.00054 0.00060 -0.00003

Au3 moved by -0.00268 0.01476 0.00002
Cl1 -0.00025 -0.00050 -0.00017
Cl2 -0.00037 -0.00027 0.00171
Cl3 -0.00007 0.00035 -0.00124
Cl4 0.00009 -0.00025 -0.00035
Cl5 -0.00068 -0.00078 0.00028
Cl6 -0.00076 0.00178 -0.00078
Cl7 -0.00367 0.00078 -0.00089
Cl8 -0.00287 -0.00268 0.00506
Cl9 -0.00564 0.00037 -0.00499
Cl10 0.00102 -0.00087 0.00235
Cl11 -0.00633 0.00678 -0.00150
Cl12 0.00195 0.00071 -0.00214
Cl13 0.00008 -0.00060 0.00013
Cl14 -0.00035 0.00019 0.00018
Cl15 0.00102 0.00034 -0.00002
Cl16 0.00010 -0.00005 -0.00012
Cl17 -0.01546 0.00681 -0.01175
Cl18 0.00053 0.00017 -0.00039
Cl19 0.00214 -0.00727 -0.00277
Cl20 0.00107 -0.00031 0.00032
Cl21 -0.00056 -0.00037 -0.00017
Cl22 -0.00067 -0.00032 0.00165
Cl23 -0.00078 0.00087 -0.00050
Cl24 0.00022 0.00058 -0.00064
Cl25 0.00050 -0.00094 0.00021
Cl26 0.00056 0.00058 0.00046
Cl27 0.00036 -0.00120 0.00105
K1 -0.00005 -0.00037 -0.00033
K2 0.00112 0.00081 -0.00029
Ag1 0.00071 0.00098 -0.00034
Ag2 -0.00039 -0.00023 -0.00024
Sn1 -0.00083 0.00117 0.00121
Sn2 -0.00348 0.00299 0.00563
Sn3 0.04210 0.07015 0.01908
Sn4 -0.02805 0.00444 -0.01018
Sn5 0.00509 0.00749 -0.00282
Sn6 -0.00045 0.00006 0.00014
Sn7 -0.00119 0.00127 -0.00029
Sn8 -0.00023 -0.00053 0.00223
Sn9 -0.00085 0.00096 0.00059
Au1 0.00100 0.00024 0.00009
Au2 0.02637 0.03353 0.02295
Au3 -0.01307 -0.12602 -0.02250
Tl1 0.00079 -0.00079 0.00021
Tl2 0.00025 -0.00005 -0.00014

Au3 moved by 0.00268 -0.01476 -0.00002
Cl1 0.00071 0.00009 0.00020
Cl2 -0.00072 0.00052 -0.00024
Cl3 0.00021 0.00099 -0.00176
Cl4 0.00060 0.00026 -0.00070
Cl5 -0.00071 0.00006 -0.00042
Cl6 -0.00044 0.00095 0.00015
Cl7 0.00184 -0.00110 -0.00095
Cl8 0.00385 0.00167 -0.00393
Cl9 0.00599 0.00027 0.00567
Cl10 -0.00051 -0.00002 -0.00010
Cl11 0.00558 -0.00917 0.00186
Cl12 0.00167 0.00086 -0.00071
Cl13 0.00115 0.00029 -0.00049
Cl14 0.00087 0.00107 0.00210
Cl15 0.00351 -0.00160 0.00131
Cl16 0.00030 -0.00026 -0.00053
Cl17 0.01607 -0.00959 0.01374
Cl18 0.00034 -0.00037 -0.00246
Cl19 -0.00111 0.00687 0.00288
Cl20 0.00020 0.00053 0.00057
Cl21 -0.00084 -0.00074 -0.00098
Cl22 -0.00194 -0.00001 0.00043
Cl23 -0.00129 0.00037 -0.00056
Cl24 0.00015 0.00075 -0.00101
Cl25 0.00010 -0.00128 0.00019
Cl26 0.00067 0.00054 0.00082
Cl27 -0.00052 -0.00124 0.00075
K1 -0.00012 0.00077 0.00058
K2 -0.00099 -0.00046 -0.00045
Ag1 0.00100 0.00067 -0.00022
Ag2 -0.00060 -0.00049 -0.00032
Sn1 -0.00007 -0.00095 -0.00038
Sn2 0.00297 -0.00247 -0.00536
Sn3 -0.04249 -0.06775 -0.02026
Sn4 0.02650 -0.00419 0.00869
Sn5 -0.00910 -0.00894 0.00244
Sn6 -0.00119 0.00065 0.00251
Sn7 0.00049 -0.00099 0.00087
Sn8 0.00100 0.00222 0.00159
Sn9 -0.00045 -0.00019 -0.00318
Au1 0.00177 0.00055 0.00038
Au2 -0.02781 -0.03449 -0.02477
Au3 0.01265 0.12486 0.02183
Tl1 0.00042 0.00072 0.00049
Tl2 0.00027 -0.00023 -0.00025

Au3 moved by -0.00047 -0.00433 0.01435
Cl1 0.00075 0.00004 0.00017
Cl2 -0.00295 0.00015 0.00436
Cl3 0.00024 0.00110 -0.00213
Cl4 0.00068 0.00040 -0.00106
Cl5 0.00009 -0.00006 -0.00199
Cl6 0.00018 0.00010 -0.00060
Cl7 -0.00100 -0.00043 -0.00077
Cl8 -0.00079 -0.00198 0.00034
Cl9 0.00445 0.00074 0.00358
Cl10 -0.00018 -0.00044 0.00037
Cl11 0.00113 -0.00188 -0.00127
Cl12 -0.00029 0.00111 -0.00062
Cl13 0.00018 -0.00070 0.00074
Cl14 0.00090 0.00178 0.00278
Cl15 0.00386 -0.00105 0.00137
Cl16 0.00034 -0.00028 -0.00075
Cl17 0.01424 -0.00918 0.01169
Cl18 -0.00068 -0.00152 0.00173
Cl19 -0.00031 0.00444 0.00177
Cl20 0.00015 0.00054 0.00049
Cl21 -0.00093 -0.00078 -0.00121
Cl22 -0.00219 -0.00004 0.00033
Cl23 -0.00148 0.00017 -0.00085
Cl24 0.00037 0.00062 -0.00151
Cl25 0.00006 -0.00159 -0.00024
Cl26 0.00085 -0.00018 0.00061
Cl27 -0.00111 -0.00117 -0.00036
K1 -0.00015 -0.00014 0.00061
K2 -0.00019 -0.00042 -0.00051
Ag1 0.00083 0.00115 0.00016
Ag2 -0.00055 -0.00035 -0.00002
Sn1 -0.00085 0.00041 0.00131
Sn2 -0.00342 0.00296 0.00026
Sn3 -0.00650 -0.00523 -0.00532
Sn4 0.02814 -0.00604 0.01054
Sn5 -0.01006 -0.01111 0.00255
Sn6 -0.00136 -0.00011 0.00375
Sn7 0.00079 -0.00101 0.00125
Sn8 0.00117 0.00225 0.00270
Sn9 0.00012 0.00306 -0.00184
Au1 0.00180 0.00076 0.00033
Au2 0.01078 0.01352 0.01208
Au3 -0.03743 0.00969 -0.04591
Tl1 0.00013 0.00080 0.00047
Tl2 0.00022 -0.00010 0.00062

Au3 moved by 0.00047 0.00433 -0.01435
Cl1 -0.00029 -0.00045 -0.00014
Cl2 0.00186 0.00013 -0.00290
Cl3 -0.00010 0.00023 -0.00087
Cl4 0.00002 -0.00038 0.00002
Cl5 -0.00147 -0.00066 0.00185
Cl6 -0.00135 0.00260 -0.00005
Cl7 -0.00093 0.00016 -0.00102
Cl8 0.00173 0.00095 0.00083
Cl9 -0.00419 -0.00009 -0.00297
Cl10 0.00064 -0.00041 0.00179
Cl11 -0.00176 -0.00062 0.00166
Cl12 0.00388 0.00048 -0.00219
Cl13 0.00101 0.00037 -0.00107
Cl14 -0.00038 -0.00049 -0.00051
Cl15 0.00068 -0.00021 -0.00007
Cl16 0.00005 -0.00003 0.00010
Cl17 -0.01359 0.00606 -0.00986
Cl18 0.00160 0.00137 -0.00468
Cl19 0.00133 -0.00498 -0.00170
Cl20 0.00113 -0.00031 0.00040
Cl21 -0.00048 -0.00033 0.00005
Cl22 -0.00043 -0.00029 0.00174
Cl23 -0.00059 0.00106 -0.00022
Cl24 0.00001 0.00070 -0.00016
Cl25 0.00054 -0.00064 0.00063
Cl26 0.00036 0.00122 0.00065
Cl27 0.00094 -0.00127 0.00214
K1 0.00000 0.00054 -0.00037
K2 0.00034 0.00077 -0.00024
Ag1 0.00088 0.00051 -0.00070
Ag2 -0.00043 -0.00037 -0.00053
Sn1 -0.00007 -0.00016 -0.00044
Sn2 0.00281 -0.00253 0.00006
Sn3 0.00343 0.00421 0.00291
Sn4 -0.02945 0.00638 -0.01158
Sn5 0.00604 0.00965 -0.00295
Sn6 -0.00027 0.00080 -0.00116
Sn7 -0.00147 0.00130 -0.00065
Sn8 -0.00040 -0.00057 0.00114
Sn9 -0.00138 -0.00233 -0.00072
Au1 0.00097 0.00004 0.00013
Au2 -0.01097 -0.01346 -0.01256
Au3 0.03842 -0.00793 0.04493
Tl1 0.00108 -0.00087 0.00023
Tl2 0.00027 -0.00017 -0.00099

Tl1 moved by 0.01500 -0.00002 -0.00002
Cl1 0.00213 -0.00046 -0.00010
Cl2 0.00463 -0.00136 -0.00265
Cl3 0.00073 0.00031 -0.00089
Cl4 0.00086 0.00072 -0.00066
Cl5 -0.00099 -0.00022 -0.00054
Cl6 -0.00080 0.00129 -0.00036
Cl7 -0.00141 -0.00029 -0.00098
Cl8 -0.00019 -0.00079 0.00085
Cl9 -0.00231 0.00066 -0.00169
Cl10 0.00070 -0.00041 0.00110
Cl11 -0.00005 -0.00091 0.00011
Cl12 0.00371 0.00050 -0.00078
Cl13 0.00091 0.00000 -0.00010
Cl14 0.00001 0.00105 0.00168
Cl15 0.00106 -0.00219 -0.00280
Cl16 0.00008 -0.00022 0.00081
Cl17 -0.00087 -0.00152 0.00086
Cl18 0.00010 0.00001 -0.00180
Cl19 -0.00027 -0.00044 0.00030
Cl20 0.00085 -0.00051 0.00059
Cl21 -0.00186 -0.00229 -0.00055
Cl22 0.00089 -0.00036 0.00650
Cl23 0.00123 -0.00251 -0.00812
Cl24 -0.00090 0.00025 0.00052
Cl25 -0.00196 0.00038 -0.00013
Cl26 0.00089 0.00075 0.00092
Cl27 0.00015 -0.00107 0.00158
K1 0.00025 0.00040 -0.00035
K2 -0.00034 -0.00022 -0.00019
Ag1 0.00137 0.00059 -0.00060
Ag2 -0.00149 -0.00264 -0.00033
Sn1 -0.00024 0.00775 0.00282
Sn2 0.00017 0.00035 0.00046
Sn3 0.00261 -0.00005 -0.00067
Sn4 -0.00210 0.00007 -0.00097
Sn5 0.00211 -0.00337 -0.00045
Sn6 0.00165 -0.00331 0.00307
Sn7 0.00297 0.00631 -0.00228
Sn8 0.00976 0.00074 0.00221
Sn9 -0.00143 0.00000 -0.00208
Au1 0.00249 0.00103 0.00039
Au2 -0.00001 0.00015 -0.00041
Au3 0.00032 0.00028 -0.00061
Tl1 -0.02561 0.00155 0.00512
Tl2 0.00021 0.00001 0.00122

Tl1 moved by -0.01500 0.00002 0.00002
Cl1 -0.00163 0.00008 0.00014
Cl2 -0.00531 0.00175 0.00396
Cl3 -0.00054 0.00107 -0.00209
Cl4 -0.00016 -0.00070 -0.00039
Cl5 -0.00038 -0.00049 0.00039
Cl6 -0.00036 0.00139 -0.00028
Cl7 -0.00053 0.00001 -0.00081
Cl8 0.00100 -0.00030 0.00042
Cl9 0.00259 0.00001 0.00232
Cl10 -0.00021 -0.00045 0.00108
Cl11 -0.00060 -0.00161 0.00027
Cl12 -0.00004 0.00108 -0.00210
Cl13 0.00030 -0.00032 -0.00025
Cl14 0.00050 0.00023 0.00058
Cl15 0.00354 0.00083 0.00405
Cl16 0.00038 -0.00020 -0.00138
Cl17 0.00094 -0.00052 0.00012
Cl18 0.00078 -0.00023 -0.00109
Cl19 0.00130 -0.00020 -0.00029
Cl20 0.00042 0.00074 0.00030
Cl21 0.00044 0.00118 -0.00060
Cl22 -0.00367 -0.00017 -0.00456
Cl23 -0.00352 0.00389 0.00733
Cl24 0.00128 0.00107 -0.00220
Cl25 0.00257 -0.00262 0.00051
Cl26 0.00032 0.00030 0.00035
Cl27 -0.00033 -0.00137 0.00020
K1 -0.00041 -0.00002 0.00059
K2 0.00050 0.00057 -0.00054
Ag1 0.00034 0.00108 0.00006
Ag2 0.00053 0.00192 -0.00023
Sn1 -0.00077 -0.00745 -0.00192
Sn2 -0.00081 0.00013 -0.00015
Sn3 -0.00535 -0.00054 -0.00158
Sn4 0.00137 0.00029 -0.00016
Sn5 -0.00618 0.00197 -0.00002
Sn6 -0.00328 0.00403 -0.00039
Sn7 -0.00366 -0.00603 0.00289
Sn8 -0.00904 0.00096 0.00167
Sn9 0.00019 0.00074 -0.00055
Au1 0.00028 -0.00023 0.00007
Au2 -0.00003 0.00016 0.00012
Au3 0.00022 -0.00013 0.00026
Tl1 0.02677 -0.00163 -0.00452
Tl2 0.00028 -0.00029 -0.00160

Tl1 moved by -0.00268 0.01476 0.00002
Cl1 -0.00309 0.00277 -0.00251
Cl2 -0.00015 0.00040 0.00060
Cl3 -0.00161 -0.00012 -0.00095
Cl4 -0.00055 -0.00153 -0.00045
Cl5 -0.00052 -0.00100 0.00008
Cl6 -0.00041 0.00118 -0.00043
Cl7 -0.00103 -0.00012 -0.00100
Cl8 0.00046 -0.00059 0.00093
Cl9 0.00193 0.00027 0.00180
Cl10 0.00025 -0.00036 0.00134
Cl11 -0.00043 -0.00098 0.00055
Cl12 0.00088 0.00148 -0.00174
Cl13 0.00080 -0.00023 -0.00078
Cl14 0.00060 -0.00057 0.00024
Cl15 0.00385 0.00283 0.00803
Cl16 0.00064 -0.00028 -0.00121
Cl17 0.00046 -0.00053 0.00024
Cl18 0.00068 -0.00010 -0.00104
Cl19 0.00068 -0.00079 0.00012
Cl20 0.00171 -0.00173 0.00056
Cl21 -0.00199 -0.00104 -0.00027
Cl22 -0.00011 -0.00032 0.00509
Cl23 -0.00168 0.00331 0.00461
Cl24 0.00094 0.00134 -0.00158
Cl25 0.00048 -0.00119 0.00015
Cl26 0.00059 0.00013 0.00020
Cl27 -0.00037 -0.00136 0.00022
K1 0.00006 -0.00005 -0.00025
K2 -0.00033 0.00113 -0.00156
Ag1 0.00073 0.00098 0.00031
Ag2 -0.00217 0.00267 0.00111
Sn1 0.00845 0.00499 0.00138
Sn2 -0.00041 0.00058 0.00061
Sn3 -0.00279 0.00021 -0.00307
Sn4 0.00050 -0.00055 -0.00140
Sn5 -0.00897 0.00511 -0.00117
Sn6 -0.00347 0.00516 -0.00081
Sn7 0.00142 0.00504 -0.00113
Sn8 -0.00366 -0.00193 0.00080
Sn9 -0.00058 0.00082 0.00029
Au1 0.00091 0.00181 -0.00045
Au2 -0.00001 -0.00002 0.00022
Au3 0.00030 -0.00071 0.00053
Tl1 0.00670 -0.02425 -0.00767
Tl2 0.00031 -0.00186 -0.00055

Tl1 moved by 0.00268 -0.01476 -0.00002
Cl1 0.00351 -0.00280 0.00243
Cl2 -0.00090 -0.00008 0.00086
Cl3 0.00177 0.00151 -0.00204
Cl4 0.00124 0.00154 -0.00061
Cl5 -0.00086 0.00028 -0.00022
Cl6 -0.00075 0.00151 -0.00021
Cl7 -0.00091 -0.00017 -0.00079
Cl8 0.00036 -0.00049 0.00033
Cl9 -0.00165 0.00040 -0.00119
Cl10 0.00025 -0.00050 0.00084
Cl11 -0.00022 -0.00154 -0.00017
Cl12 0.00278 0.00010 -0.00113
Cl13 0.00041 -0.00009 0.00045
Cl14 -0.00010 0.00185 0.00202
Cl15 0.00087 -0.00438 -0.00706
Cl16 -0.00010 -0.00017 0.00069
Cl17 -0.00041 -0.00154 0.00074
Cl18 0.00019 -0.00013 -0.00186
Cl19 0.00036 0.00016 -0.00011
Cl20 -0.00042 0.00195 0.00033
Cl21 0.00057 -0.00010 -0.00088
Cl22 -0.00261 -0.00012 -0.00306
Cl23 -0.00053 -0.00201 -0.00554
Cl24 -0.00056 -0.00002 -0.00007
Cl25 0.00011 -0.00101 0.00024
Cl26 0.00062 0.00092 0.00107
Cl27 0.00019 -0.00107 0.00156
K1 -0.00022 0.00044 0.00049
K2 0.00047 -0.00078 0.00080
Ag1 0.00098 0.00068 -0.00086
Ag2 0.00115 -0.00339 -0.00163
Sn1 -0.00921 -0.00482 -0.00050
Sn2 -0.00022 -0.00009 -0.00030
Sn3 0.00005 -0.00081 0.00086
Sn4 -0.00123 0.00091 0.00027
Sn5 0.00500 -0.00653 0.00072
Sn6 0.00184 -0.00443 0.00350
Sn7 -0.00213 -0.00471 0.00171
Sn8 0.00445 0.00361 0.00303
Sn9 -0.00067 -0.00008 -0.00293
Au1 0.00187 -0.00102 0.00093
Au2 -0.00003 0.00033 -0.00051
Au3 0.00024 0.00086 -0.00089
Tl1 -0.00572 0.02422 0.00852
Tl2 0.00019 0.00158 0.00017

Tl1 moved by -0.00047 -0.00433 0.01435
Cl1 0.00130 -0.00284 0.00283
Cl2 -0.00270 0.00093 0.00332
Cl3 -0.00076 -0.00050 0.00175
Cl4 0.00029 0.00026 -0.00070
Cl5 -0.00057 -0.00013 -0.00135
Cl6 -0.00029 0.00048 -0.00077
Cl7 -0.00119 -0.00037 -0.00123
Cl8 0.00044 -0.00035 0.00019
Cl9 -0.00066 0.00014 0.00056
Cl10 0.00023 0.00001 -0.00071
Cl11 0.00051 -0.00056 -0.00096
Cl12 0.00631 0.00031 -0.00134
Cl13 0.00068 -0.00020 -0.00063
Cl14 0.00070 0.00058 0.00138
Cl15 0.00330 0.00095 0.00431
Cl16 0.00013 -0.00007 0.00161
Cl17 0.00031 -0.00109 0.00067
Cl18 0.00015 0.00032 -0.00198
Cl19 0.00034 0.00031 0.00027
Cl20 0.00046 0.00035 0.00094
Cl21 0.00117 0.00146 0.00115
Cl22 -0.00013 0.00011 0.00367
Cl23 -0.00349 0.00361 0.00585
Cl24 0.00027 0.00058 -0.00103
Cl25 0.00170 -0.00201 0.00082
Cl26 0.00077 -0.00028 -0.00003
Cl27 -0.00050 -0.00130 -0.00008
K1 -0.00001 0.00001 0.00118
K2 0.00050 -0.00091 0.00008
Ag1 0.00071 0.00117 0.00025
Ag2 0.00015 0.00116 -0.00129
Sn1 -0.00153 -0.00033 -0.00581
Sn2 -0.00064 0.00074 0.00153
Sn3 -0.00132 -0.00108 -0.00029
Sn4 -0.00583 -0.00025 0.00551
Sn5 -0.00526 0.00116 -0.00196
Sn6 0.00313 -0.00414 0.00355
Sn7 -0.00158 -0.00066 -0.00380
Sn8 -0.00403 0.00067 -0.00147
Sn9 -0.00027 0.00117 0.00042
Au1 0.00115 0.00040 -0.00061
Au2 0.00005 0.00031 -0.00005
Au3 0.00003 0.00011 -0.00029
Tl1 0.00550 -0.00009 -0.01832
Tl2 0.00047 -0.00015 0.00285

Tl1 moved by 0.00047 0.00433 -0.01435
Cl1 -0.00082 0.00255 -0.00281
Cl2 0.00169 -0.00062 -0.00187
Cl3 0.00092 0.00188 -0.00470
Cl4 0.00040 -0.00024 -0.00034
Cl5 -0.00082 -0.00059 0.00121
Cl6 -0.00088 0.00221 0.00013
Cl7 -0.00074 0.00009 -0.00056
Cl8 0.00039 -0.00075 0.00107
Cl9 0.00092 0.00053 0.00003
Cl10 0.00025 -0.00087 0.00290
Cl11 -0.00119 -0.00197 0.00135
Cl12 -0.00279 0.00130 -0.00172
Cl13 0.00054 -0.00012 0.00029
Cl14 -0.00018 0.00070 0.00087
Cl15 0.00130 -0.00229 -0.00301
Cl16 0.00044 -0.00041 -0.00212
Cl17 -0.00025 -0.00096 0.00029
Cl18 0.00072 -0.00054 -0.00090
Cl19 0.00069 -0.00095 -0.00027
Cl20 0.00082 -0.00013 -0.00004
Cl21 -0.00257 -0.00257 -0.00226
Cl22 -0.00251 -0.00050 -0.00154
Cl23 0.00126 -0.00226 -0.00682
Cl24 0.00010 0.00073 -0.00062
Cl25 -0.00110 -0.00021 -0.00043
Cl26 0.00044 0.00132 0.00131
Cl27 0.00032 -0.00114 0.00186
K1 -0.00016 0.00038 -0.00095
K2 -0.00035 0.00128 -0.00081
Ag1 0.00100 0.00049 -0.00080
Ag2 -0.00114 -0.00189 0.00073
Sn1 0.00059 0.00050 0.00664
Sn2 0.00001 -0.00026 -0.00122
Sn3 -0.00142 0.00048 -0.00191
Sn4 0.00525 0.00060 -0.00675
Sn5 0.00119 -0.00252 0.00151
Sn6 -0.00474 0.00484 -0.00087
Sn7 0.00090 0.00100 0.00432
Sn8 0.00480 0.00100 0.00529
Sn9 -0.00099 -0.00042 -0.00305
Au1 0.00163 0.00040 0.00107
Au2 -0.00009 -0.00001 -0.00023
Au3 0.00052 0.00004 -0.00005
Tl1 -0.00439 0.00000 0.01902
Tl2 0.00004 -0.00012 -0.00322

Tl2 moved by 0.01500 -0.00002 -0.00002
Cl1 0.00048 -0.00016 0.00029
Cl2 -0.00023 0.00015 0.00079
Cl3 0.00026 -0.00015 -0.00102
Cl4 0.00111 0.00062 -0.00063
Cl5 -0.00049 -0.00044 -0.00030
Cl6 0.00323 0.00162 0.00217
Cl7 -0.00097 -0.00040 -0.00104
Cl8 -0.00006 -0.00030 -0.00012
Cl9 0.00018 -0.00004 0.00116
Cl10 0.00304 -0.00032 0.00363
Cl11 0.00033 -0.00175 -0.00087
Cl12 0.00186 0.00045 -0.00087
Cl13 -0.00026 0.00030 0.00065
Cl14 0.00063 0.00108 0.00194
Cl15 0.00247 -0.00082 0.00088
Cl16 0.00104 -0.00007 0.00063
Cl17 0.00015 -0.00104 0.00069
Cl18 0.00298 -0.00256 0.00114
Cl19 0.00061 -0.00002 0.00007
Cl20 0.00056 0.00007 0.00048
Cl21 -0.00122 -0.00073 -0.00106
Cl22 -0.00145 -0.00014 0.00112
Cl23 -0.00275 0.00009 -0.00106
Cl24 0.00049 -0.00047 0.00181
Cl25 0.00043 -0.00177 0.00072
Cl26 0.00369 0.00449 0.00114
Cl27 -0.00110 -0.00082 0.00010
K1 0.00180 -0.00005 0.00050
K2 0.00055 0.00035 -0.00135
Ag1 0.00225 0.00299 -0.00025
Ag2 -0.00044 -0.00040 -0.00022
Sn1 -0.00150 -0.00036 0.00096
Sn2 -0.00196 0.00297 0.00078
Sn3 -0.00210 -0.00074 -0.00065
Sn4 -0.00288 0.00270 -0.00437
Sn5 -0.00236 -0.00073 -0.00084
Sn6 -0.00222 -0.00206 -0.00272
Sn7 0.00004 0.00047 0.00067
Sn8 0.00297 0.00285 -0.00228
Sn9 0.00176 -0.00645 -0.00283
Au1 0.00152 0.00017 -0.00021
Au2 -0.00073 0.00013 0.00030
Au3 -0.00002 0.00001 -0.00024
Tl1 0.00058 0.00002 0.00059
Tl2 -0.01231 0.00126 -0.00032

Tl2 moved by -0.01500 0.00002 0.00002
Cl1 -0.00003 -0.00024 -0.00028
Cl2 -0.00083 0.00013 0.00065
Cl3 -0.00007 0.00150 -0.00201
Cl4 -0.00042 -0.00061 -0.00041
Cl5 -0.00089 -0.00028 0.00016
Cl6 -0.00435 0.00118 -0.00274
Cl7 -0.00096 0.00012 -0.00075
Cl8 0.00088 -0.00078 0.00136
Cl9 0.00008 0.00071 -0.00055
Cl10 -0.00263 -0.00063 -0.00143
Cl11 -0.00099 -0.00080 0.00121
Cl12 0.00177 0.00112 -0.00195
Cl13 0.00147 -0.00063 -0.00100
Cl14 -0.00013 0.00021 0.00032
Cl15 0.00208 -0.00045 0.00041
Cl16 -0.00060 -0.00028 -0.00126
Cl17 -0.00009 -0.00100 0.00028
Cl18 -0.00205 0.00219 -0.00402
Cl19 0.00043 -0.00062 -0.00007
Cl20 0.00072 0.00016 0.00041
Cl21 -0.00019 -0.00037 -0.00007
Cl22 -0.00116 -0.00019 0.00096
Cl23 0.00067 0.00114 0.00001
Cl24 0.00006 0.00176 -0.00351
Cl25 0.00018 -0.00046 -0.00033
Cl26 -0.00275 -0.00340 0.00021
Cl27 0.00092 -0.00162 0.00168
K1 -0.00197 0.00042 -0.00026
K2 -0.00039 0.00000 0.00063
Ag1 -0.00054 -0.00130 -0.00030
Ag2 -0.00053 -0.00031 -0.00034
Sn1 0.00054 0.00054 -0.00005
Sn2 0.00132 -0.00249 -0.00048
Sn3 -0.00067 0.00014 -0.00156
Sn4 0.00223 -0.00229 0.00323
Sn5 -0.00169 -0.00065 0.00041
Sn6 0.00053 0.00282 0.00535
Sn7 -0.00074 -0.00018 -0.00008
Sn8 -0.00219 -0.00115 0.00605
Sn9 -0.00303 0.00728 0.00023
Au1 0.00125 0.00061 0.00067
Au2 0.00070 0.00019 -0.00059
Au3 0.00056 0.00014 -0.00012
Tl1 0.00065 -0.00010 0.00012
Tl2 0.01281 -0.00152 -0.00020

Tl2 moved by -0.00268 0.01476 0.00002
Cl1 0.00051 -0.00051 0.00069
Cl2 -0.00090 0.00017 0.00152
Cl3 -0.00324 0.00353 -0.00290
Cl4 -0.00044 -0.00190 -0.00070
Cl5 -0.00004 -0.00241 0.00015
Cl6 0.00210 -0.00074 0.00157
Cl7 -0.00138 -0.00112 -0.00094
Cl8 0.00071 -0.00025 0.00086
Cl9 0.00030 0.00046 0.00044
Cl10 0.00167 -0.00010 0.00405
Cl11 -0.00009 -0.00099 -0.00053
Cl12 0.00173 0.00058 -0.00069
Cl13 0.00065 -0.00055 -0.00061
Cl14 0.00001 0.00021 -0.00019
Cl15 0.00225 -0.00070 0.00048
Cl16 0.00225 0.00137 0.00395
Cl17 0.00021 -0.00109 0.00052
Cl18 -0.00192 0.00303 -0.00620
Cl19 0.00047 -0.00002 0.00013
Cl20 0.00081 -0.00010 0.00034
Cl21 -0.00110 -0.00081 -0.00123
Cl22 -0.00121 0.00001 0.00095
Cl23 -0.00039 0.00110 -0.00009
Cl24 0.00004 0.00245 -0.00125
Cl25 0.00002 -0.00084 0.00052
Cl26 0.00003 -0.00175 -0.00022
Cl27 -0.00023 -0.00187 0.00113
K1 -0.00038 0.00010 0.00014
K2 0.00022 -0.00035 -0.00002
Ag1 0.00217 0.00050 -0.00142
Ag2 -0.00058 0.00023 -0.00024
Sn1 0.00245 0.00432 -0.00623
Sn2 -0.00159 0.00750 0.00012
Sn3 -0.00160 -0.00070 -0.00186
Sn4 -0.00097 0.00384 -0.00756
Sn5 -0.00209 -0.00034 0.00085
Sn6 -0.00388 0.00804 0.00740
Sn7 -0.00036 0.00017 0.00083
Sn8 -0.00014 -0.00035 0.00244
Sn9 -0.00156 0.00531 -0.00012
Au1 0.00128 0.00161 0.00131
Au2 0.00010 0.00002 -0.00001
Au3 -0.00040 0.00005 -0.00017
Tl1 0.00076 -0.00174 -0.00021
Tl2 0.00376 -0.02535 0.00299

Tl2 moved by 0.00268 -0.01476 -0.00002
Cl1 -0.00005 0.00011 -0.00067
Cl2 -0.00017 0.00011 -0.00006
Cl3 0.00335 -0.00197 -0.00042
Cl4 0.00114 0.00192 -0.00034
Cl5 -0.00134 0.00170 -0.00030
Cl6 -0.00319 0.00352 -0.00214
Cl7 -0.00057 0.00084 -0.00085
Cl8 0.00011 -0.00084 0.00040
Cl9 -0.00003 0.00022 0.00017
Cl10 -0.00125 -0.00087 -0.00186
Cl11 -0.00060 -0.00161 0.00095
Cl12 0.00189 0.00099 -0.00214
Cl13 0.00056 0.00024 0.00027
Cl14 0.00050 0.00109 0.00247
Cl15 0.00231 -0.00057 0.00082
Cl16 -0.00185 -0.00179 -0.00477
Cl17 -0.00015 -0.00097 0.00046
Cl18 0.00303 -0.00361 0.00341
Cl19 0.00057 -0.00061 -0.00012
Cl20 0.00047 0.00033 0.00055
Cl21 -0.00031 -0.00030 0.00007
Cl22 -0.00139 -0.00035 0.00113
Cl23 -0.00168 0.00015 -0.00098
Cl24 0.00036 -0.00113 -0.00044
Cl25 0.00057 -0.00138 -0.00013
Cl26 0.00109 0.00287 0.00153
Cl27 0.00005 -0.00056 0.00064
K1 0.00023 0.00030 0.00009
K2 -0.00005 0.00070 -0.00072
Ag1 -0.00046 0.00113 0.00088
Ag2 -0.00041 -0.00096 -0.00031
Sn1 -0.00336 -0.00409 0.00704
Sn2 0.00098 -0.00702 0.00022
Sn3 -0.00114 0.00011 -0.00037
Sn4 0.00029 -0.00341 0.00648
Sn5 -0.00195 -0.00104 -0.00131
Sn6 0.00226 -0.00738 -0.00487
Sn7 -0.00032 0.00014 -0.00023
Sn8 0.00090 0.00201 0.00141
Sn9 0.00029 -0.00460 -0.00251
Au1 0.00149 -0.00082 -0.00086
Au2 -0.00015 0.00029 -0.00028
Au3 0.00095 0.00010 -0.00019
Tl1 0.00045 0.00167 0.00091
Tl2 -0.00341 0.02535 -0.00306

Tl2 moved by -0.00047 -0.00433 0.01435
Cl1 -0.00055 0.00036 -0.00163
Cl2 0.00016 -0.00022 -0.00120
Cl3 0.00390 -0.00287 0.00002
Cl4 0.00018 -0.00009 0.00047
Cl5 -0.00088 -0.00040 0.00215
Cl6 0.00034 0.00115 0.00186
Cl7 -0.00105 -0.00031 -0.00075
Cl8 0.00025 -0.00043 0.00010
Cl9 -0.00072 0.00068 -0.00147
Cl10 0.00041 0.00048 0.00113
Cl11 -0.00119 0.00315 0.00879
Cl12 0.00313 0.00202 -0.00309
Cl13 0.00079 -0.00023 -0.00038
Cl14 -0.00006 -0.00031 -0.00112
Cl15 0.00253 -0.00087 -0.00055
Cl16 0.00384 -0.00125 0.00626
Cl17 0.00006 0.00023 -0.00119
Cl18 0.00166 -0.00130 0.00306
Cl19 0.00052 -0.00095 -0.00116
Cl20 0.00076 0.00002 0.00024
Cl21 -0.00076 -0.00080 -0.00040
Cl22 -0.00131 -0.00010 0.00048
Cl23 -0.00123 0.00074 -0.00080
Cl24 0.00123 0.00082 -0.00081
Cl25 0.00073 -0.00078 -0.00005
Cl26 0.00046 -0.00051 0.00105
Cl27 0.00058 -0.00143 0.00207
K1 -0.00064 0.00050 -0.00101
K2 -0.00099 0.00069 0.00092
Ag1 0.00069 -0.00032 -0.00224
Ag2 0.00002 -0.00080 -0.00034
Sn1 -0.00371 -0.00400 0.00909
Sn2 -0.00024 0.00191 -0.00190
Sn3 0.00043 -0.00041 0.00207
Sn4 -0.00192 -0.01172 0.00285
Sn5 -0.00261 -0.00008 0.00352
Sn6 -0.00585 0.00570 -0.00577
Sn7 -0.00066 0.00031 0.00091
Sn8 -0.00062 0.00033 0.00460
Sn9 -0.00183 0.00182 -0.00193
Au1 0.00166 -0.00081 0.00048
Au2 -0.00001 -0.00053 -0.00020
Au3 0.00034 0.00012 0.00063
Tl1 0.00191 0.00034 0.00353
Tl2 0.00025 0.01013 -0.02830

Tl2 moved by 0.00047 0.00433 -0.01435
Cl1 0.00101 -0.00077 0.00165
Cl2 -0.00124 0.00050 0.00266
Cl3 -0.00384 0.00465 -0.00342
Cl4 0.00051 0.00010 -0.00153
Cl5 -0.00050 -0.00033 -0.00230
Cl6 -0.00149 0.00162 -0.00249
Cl7 -0.00088 0.00003 -0.00103
Cl8 0.00056 -0.00067 0.00117
Cl9 0.00098 -0.00001 0.00207
Cl10 0.00006 -0.00138 0.00112
Cl11 0.00042 -0.00570 -0.00780
Cl12 0.00051 -0.00042 0.00027
Cl13 0.00042 -0.00009 0.00005
Cl14 0.00056 0.00159 0.00338
Cl15 0.00202 -0.00040 0.00184
Cl16 -0.00346 0.00075 -0.00719
Cl17 0.00000 -0.00227 0.00216
Cl18 -0.00074 0.00098 -0.00599
Cl19 0.00050 0.00031 0.00117
Cl20 0.00052 0.00020 0.00065
Cl21 -0.00065 -0.00032 -0.00076
Cl22 -0.00129 -0.00023 0.00159
Cl23 -0.00084 0.00050 -0.00027
Cl24 -0.00082 0.00051 -0.00091
Cl25 -0.00013 -0.00143 0.00044
Cl26 0.00073 0.00161 0.00024
Cl27 -0.00076 -0.00100 -0.00029
K1 0.00047 -0.00010 0.00124
K2 0.00113 -0.00033 -0.00166
Ag1 0.00101 0.00196 0.00172
Ag2 -0.00101 0.00008 -0.00020
Sn1 0.00282 0.00427 -0.00831
Sn2 -0.00038 -0.00147 0.00221
Sn3 -0.00313 -0.00019 -0.00430
Sn4 0.00120 0.01188 -0.00403
Sn5 -0.00143 -0.00130 -0.00397
Sn6 0.00423 -0.00496 0.00852
Sn7 -0.00003 -0.00001 -0.00031
Sn8 0.00139 0.00133 -0.00073
Sn9 0.00058 -0.00112 -0.00072
Au1 0.00112 0.00160 -0.00002
Au2 -0.00003 0.00083 -0.00009
Au3 0.00020 0.00004 -0.00098
Tl1 -0.00071 -0.00043 -0.00285
Tl2 0.00042 -0.01043 0.02800
```

### The stretched cell

Its vectors, as rows in Å, are:

```
10.2359  -0.0196  -0.0132
-1.9020  10.4732   0.0183
-0.3988  -3.6958  12.3159
```

It returned this stress in GPa, positive in tension:

```
 0.1715  -0.0001   0.0002
-0.0001   0.1727   0.0006
 0.0002   0.0006   0.1719
```

So its pressure is -0.1715 GPa from the relaxed cell's -0.0005, at a volume +1.20% from it. The largest force left on an atom is 2.3 meV/Å. Its displaced cells returned these forces in eV/Å, with the shifts in Å:

```
at rest
Cl1 0.00024 -0.00015 -0.00004
Cl2 -0.00050 0.00010 0.00069
Cl3 0.00001 0.00065 -0.00149
Cl4 0.00034 0.00002 -0.00051
Cl5 -0.00054 -0.00029 -0.00024
Cl6 -0.00049 0.00118 -0.00022
Cl7 -0.00084 -0.00009 -0.00075
Cl8 0.00040 -0.00047 0.00053
Cl9 0.00019 0.00030 0.00028
Cl10 0.00019 -0.00038 0.00097
Cl11 -0.00029 -0.00109 0.00023
Cl12 0.00162 0.00072 -0.00141
Cl13 0.00053 -0.00013 -0.00008
Cl14 0.00022 0.00057 0.00099
Cl15 0.00215 -0.00053 0.00051
Cl16 0.00014 -0.00015 -0.00041
Cl17 0.00001 -0.00100 0.00053
Cl18 0.00048 -0.00004 -0.00116
Cl19 0.00048 -0.00025 0.00004
Cl20 0.00067 0.00007 0.00039
Cl21 -0.00057 -0.00048 -0.00047
Cl22 -0.00118 -0.00011 0.00085
Cl23 -0.00103 0.00052 -0.00040
Cl24 0.00011 0.00058 -0.00081
Cl25 0.00025 -0.00105 0.00013
Cl26 0.00057 0.00042 0.00059
Cl27 -0.00020 -0.00109 0.00083
K1 -0.00017 0.00021 0.00009
K2 0.00004 0.00020 -0.00036
Ag1 0.00091 0.00074 -0.00020
Ag2 -0.00046 -0.00025 -0.00033
Sn1 -0.00043 -0.00007 0.00051
Sn2 -0.00043 0.00021 0.00025
Sn3 -0.00128 -0.00030 -0.00115
Sn4 -0.00035 0.00003 -0.00051
Sn5 -0.00204 -0.00066 -0.00007
Sn6 -0.00082 0.00033 0.00132
Sn7 -0.00025 0.00023 0.00018
Sn8 0.00047 0.00080 0.00180
Sn9 -0.00060 0.00038 -0.00126
Au1 0.00135 0.00043 0.00018
Au2 -0.00005 0.00013 -0.00007
Au3 0.00030 0.00000 -0.00016
Tl1 0.00058 -0.00011 0.00041
Tl2 0.00024 -0.00011 -0.00021

Cl1 moved by 0.01500 -0.00003 -0.00002
Cl1 -0.07459 0.00399 -0.02376
Cl2 0.00736 -0.00457 0.00074
Cl3 -0.00041 -0.00178 0.00254
Cl4 -0.00195 -0.00235 -0.00188
Cl5 -0.00090 -0.00037 0.00085
Cl6 -0.00055 0.00132 -0.00004
Cl7 -0.00069 0.00000 -0.00058
Cl8 0.00119 -0.00021 0.00048
Cl9 0.00412 0.00097 0.00199
Cl10 0.00007 -0.00048 0.00118
Cl11 -0.00065 -0.00104 0.00056
Cl12 0.00076 0.00129 -0.00058
Cl13 0.00046 -0.00047 0.00027
Cl14 -0.00047 0.00003 0.00017
Cl15 0.00067 0.00031 0.00033
Cl16 -0.00168 0.00104 -0.00074
Cl17 0.00004 -0.00050 -0.00032
Cl18 0.00003 0.00000 0.00025
Cl19 0.00110 -0.00078 -0.00062
Cl20 0.01174 -0.00782 -0.00001
Cl21 0.00083 0.00008 0.00039
Cl22 0.00062 0.00049 0.00003
Cl23 0.00435 0.00610 -0.00155
Cl24 0.00055 0.00044 -0.00093
Cl25 0.00806 -0.00668 0.00212
Cl26 0.00040 0.00031 0.00078
Cl27 -0.00002 -0.00105 0.00105
K1 -0.00042 0.00003 -0.00016
K2 0.00099 0.00006 0.00078
Ag1 0.00043 0.00089 -0.00095
Ag2 -0.00071 -0.00097 -0.00129
Sn1 0.04353 0.01021 0.01741
Sn2 -0.00003 0.00028 -0.00082
Sn3 -0.00417 0.00060 -0.00160
Sn4 0.00096 0.00008 -0.00124
Sn5 0.00126 0.00027 0.00279
Sn6 0.00358 0.00184 -0.00128
Sn7 -0.00703 0.00375 0.00140
Sn8 -0.00407 0.00256 0.00178
Sn9 -0.00027 0.00078 -0.00159
Au1 0.00197 -0.00529 0.00206
Au2 0.00007 0.00010 0.00000
Au3 0.00044 -0.00045 0.00022
Tl1 0.00255 -0.00321 0.00069
Tl2 0.00048 0.00023 -0.00093

Cl1 moved by -0.01500 0.00003 0.00002
Cl1 0.07192 -0.00438 0.02159
Cl2 -0.00813 0.00460 0.00064
Cl3 0.00040 0.00306 -0.00550
Cl4 0.00263 0.00237 0.00085
Cl5 -0.00018 -0.00022 -0.00132
Cl6 -0.00043 0.00104 -0.00041
Cl7 -0.00098 -0.00017 -0.00091
Cl8 -0.00039 -0.00073 0.00059
Cl9 -0.00383 -0.00039 -0.00148
Cl10 0.00031 -0.00027 0.00075
Cl11 0.00007 -0.00114 -0.00009
Cl12 0.00248 0.00017 -0.00222
Cl13 0.00061 0.00021 -0.00043
Cl14 0.00091 0.00109 0.00180
Cl15 0.00361 -0.00136 0.00070
Cl16 0.00192 -0.00131 -0.00009
Cl17 -0.00003 -0.00152 0.00139
Cl18 0.00092 -0.00008 -0.00254
Cl19 -0.00015 0.00029 0.00070
Cl20 -0.01056 0.00811 0.00080
Cl21 -0.00196 -0.00103 -0.00132
Cl22 -0.00297 -0.00067 0.00166
Cl23 -0.00642 -0.00513 0.00079
Cl24 -0.00033 0.00072 -0.00068
Cl25 -0.00753 0.00457 -0.00185
Cl26 0.00075 0.00053 0.00040
Cl27 -0.00037 -0.00113 0.00061
K1 0.00008 0.00039 0.00035
K2 -0.00095 0.00035 -0.00162
Ag1 0.00138 0.00059 0.00053
Ag2 -0.00046 0.00053 0.00103
Sn1 -0.04097 -0.01018 -0.01467
Sn2 -0.00082 0.00014 0.00130
Sn3 0.00163 -0.00122 -0.00068
Sn4 -0.00163 -0.00003 0.00020
Sn5 -0.00529 -0.00152 -0.00290
Sn6 -0.00519 -0.00117 0.00392
Sn7 0.00655 -0.00332 -0.00105
Sn8 0.00500 -0.00096 0.00180
Sn9 -0.00094 -0.00002 -0.00093
Au1 0.00076 0.00610 -0.00166
Au2 -0.00016 0.00015 -0.00015
Au3 0.00016 0.00047 -0.00054
Tl1 -0.00142 0.00296 0.00014
Tl2 0.00001 -0.00046 0.00051

Cl1 moved by -0.00268 0.01476 0.00003
Cl1 0.01736 -0.01987 0.00517
Cl2 -0.00882 0.00237 0.00009
Cl3 -0.00329 0.00107 -0.00600
Cl4 0.00123 0.00125 0.00120
Cl5 -0.00051 -0.00037 -0.00025
Cl6 -0.00049 0.00109 -0.00033
Cl7 -0.00080 -0.00005 -0.00076
Cl8 0.00012 -0.00065 0.00061
Cl9 0.00004 0.00014 0.00039
Cl10 0.00019 -0.00030 0.00105
Cl11 -0.00030 -0.00107 0.00022
Cl12 0.00141 0.00116 -0.00049
Cl13 0.00056 -0.00003 -0.00021
Cl14 0.00044 0.00155 0.00067
Cl15 0.00045 0.00098 0.00110
Cl16 -0.00118 0.00145 -0.00120
Cl17 0.00057 0.00026 -0.00012
Cl18 0.00039 0.00036 -0.00088
Cl19 0.00039 -0.00051 0.00004
Cl20 -0.00472 0.00403 0.00050
Cl21 -0.00013 0.00036 0.00005
Cl22 0.00015 0.00205 0.00066
Cl23 -0.00069 0.00027 -0.00075
Cl24 0.00013 0.00061 -0.00096
Cl25 0.00057 -0.00159 0.00023
Cl26 0.00065 0.00034 0.00043
Cl27 -0.00019 -0.00116 0.00082
K1 -0.00017 0.00018 0.00007
K2 -0.00059 0.00066 -0.00180
Ag1 0.00102 0.00086 -0.00012
Ag2 -0.00128 -0.00056 0.00090
Sn1 -0.00361 0.00729 -0.00084
Sn2 -0.00057 0.00025 0.00040
Sn3 -0.00061 0.00023 -0.00169
Sn4 0.00033 -0.00010 -0.00121
Sn5 -0.00215 -0.00426 0.00106
Sn6 -0.00097 -0.00196 0.00110
Sn7 0.00110 -0.00274 -0.00002
Sn8 0.00081 0.00096 0.00217
Sn9 -0.00070 0.00043 -0.00109
Au1 0.00335 0.00322 0.00086
Au2 -0.00009 0.00007 -0.00006
Au3 0.00041 -0.00016 -0.00007
Tl1 -0.00006 0.00234 -0.00135
Tl2 0.00024 -0.00047 0.00039

Cl1 moved by 0.00268 -0.01476 -0.00003
Cl1 -0.01689 0.02002 -0.00533
Cl2 0.00801 -0.00224 0.00127
Cl3 0.00332 0.00024 0.00307
Cl4 -0.00054 -0.00122 -0.00222
Cl5 -0.00056 -0.00021 -0.00024
Cl6 -0.00049 0.00127 -0.00012
Cl7 -0.00088 -0.00013 -0.00073
Cl8 0.00069 -0.00029 0.00045
Cl9 0.00034 0.00045 0.00018
Cl10 0.00020 -0.00044 0.00088
Cl11 -0.00027 -0.00112 0.00024
Cl12 0.00183 0.00028 -0.00234
Cl13 0.00051 -0.00023 0.00005
Cl14 0.00001 -0.00040 0.00129
Cl15 0.00388 -0.00208 -0.00008
Cl16 0.00149 -0.00178 0.00040
Cl17 -0.00055 -0.00224 0.00117
Cl18 0.00057 -0.00045 -0.00145
Cl19 0.00056 0.00002 0.00004
Cl20 0.00596 -0.00384 0.00031
Cl21 -0.00102 -0.00133 -0.00100
Cl22 -0.00255 -0.00232 0.00105
Cl23 -0.00137 0.00079 -0.00004
Cl24 0.00009 0.00055 -0.00067
Cl25 -0.00014 -0.00046 0.00001
Cl26 0.00049 0.00050 0.00075
Cl27 -0.00020 -0.00103 0.00085
K1 -0.00017 0.00023 0.00012
K2 0.00068 -0.00029 0.00110
Ag1 0.00079 0.00062 -0.00028
Ag2 0.00036 0.00002 -0.00156
Sn1 0.00271 -0.00748 0.00184
Sn2 -0.00030 0.00016 0.00011
Sn3 -0.00195 -0.00084 -0.00062
Sn4 -0.00102 0.00016 0.00019
Sn5 -0.00196 0.00295 -0.00119
Sn6 -0.00071 0.00264 0.00155
Sn7 -0.00156 0.00318 0.00037
Sn8 0.00012 0.00060 0.00141
Sn9 -0.00051 0.00033 -0.00142
Au1 -0.00064 -0.00228 -0.00051
Au2 -0.00001 0.00018 -0.00009
Au3 0.00020 0.00016 -0.00024
Tl1 0.00121 -0.00290 0.00226
Tl2 0.00025 0.00024 -0.00080

Cl1 moved by -0.00047 -0.00431 0.01436
Cl1 -0.02034 0.00655 -0.04169
Cl2 -0.00083 0.00019 -0.00126
Cl3 0.00685 -0.00222 0.00610
Cl4 0.00180 0.00244 0.00198
Cl5 -0.00074 -0.00025 0.00052
Cl6 -0.00065 0.00144 0.00007
Cl7 -0.00079 -0.00001 -0.00058
Cl8 0.00095 -0.00027 0.00067
Cl9 0.00145 0.00075 0.00029
Cl10 0.00026 -0.00043 0.00159
Cl11 -0.00079 -0.00051 0.00137
Cl12 0.00108 0.00175 -0.00039
Cl13 0.00048 -0.00054 0.00045
Cl14 -0.00057 -0.00145 0.00099
Cl15 0.00258 -0.00101 -0.00004
Cl16 0.00034 -0.00034 -0.00022
Cl17 -0.00035 -0.00147 0.00052
Cl18 0.00071 -0.00018 -0.00096
Cl19 0.00081 -0.00051 -0.00053
Cl20 0.00021 0.00073 -0.00054
Cl21 -0.00042 -0.00074 -0.00044
Cl22 -0.00123 -0.00001 0.00038
Cl23 -0.00375 -0.00371 0.00050
Cl24 -0.00003 0.00042 -0.00064
Cl25 0.00213 -0.00228 0.00064
Cl26 0.00048 0.00046 0.00107
Cl27 0.00026 -0.00115 0.00126
K1 -0.00026 0.00019 -0.00031
K2 0.00252 -0.00091 0.00634
Ag1 0.00079 0.00065 -0.00076
Ag2 -0.00597 0.00133 0.00750
Sn1 0.01496 0.00021 0.01551
Sn2 -0.00012 0.00016 -0.00079
Sn3 -0.00190 -0.00009 -0.00123
Sn4 0.00035 -0.00100 -0.00203
Sn5 -0.00079 0.00275 0.00158
Sn6 -0.00162 -0.00034 0.00104
Sn7 -0.00103 0.00128 0.00009
Sn8 0.00139 0.00139 0.00345
Sn9 -0.00074 0.00073 -0.00252
Au1 0.00114 -0.00183 0.00015
Au2 0.00003 0.00019 -0.00024
Au3 0.00034 -0.00009 -0.00010
Tl1 0.00052 -0.00292 0.00295
Tl2 0.00049 0.00065 -0.00169

Cl1 moved by 0.00047 0.00431 -0.01436
Cl1 0.02098 -0.00686 0.04150
Cl2 -0.00023 0.00004 0.00265
Cl3 -0.00663 0.00338 -0.00880
Cl4 -0.00109 -0.00236 -0.00296
Cl5 -0.00033 -0.00033 -0.00101
Cl6 -0.00033 0.00092 -0.00052
Cl7 -0.00088 -0.00017 -0.00091
Cl8 -0.00016 -0.00068 0.00040
Cl9 -0.00108 -0.00016 0.00029
Cl10 0.00012 -0.00033 0.00034
Cl11 0.00023 -0.00169 -0.00092
Cl12 0.00217 -0.00033 -0.00244
Cl13 0.00059 0.00029 -0.00062
Cl14 0.00104 0.00264 0.00097
Cl15 0.00172 -0.00005 0.00107
Cl16 -0.00006 0.00004 -0.00061
Cl17 0.00037 -0.00054 0.00055
Cl18 0.00025 0.00008 -0.00137
Cl19 0.00014 0.00001 0.00061
Cl20 0.00115 -0.00060 0.00134
Cl21 -0.00072 -0.00023 -0.00052
Cl22 -0.00114 -0.00023 0.00134
Cl23 0.00163 0.00468 -0.00127
Cl24 0.00025 0.00073 -0.00099
Cl25 -0.00168 0.00023 -0.00040
Cl26 0.00067 0.00039 0.00010
Cl27 -0.00066 -0.00103 0.00039
K1 -0.00008 0.00022 0.00051
K2 -0.00269 0.00138 -0.00754
Ag1 0.00102 0.00083 0.00037
Ag2 0.00463 -0.00168 -0.00780
Sn1 -0.01536 -0.00033 -0.01449
Sn2 -0.00075 0.00025 0.00130
Sn3 -0.00064 -0.00050 -0.00108
Sn4 -0.00105 0.00109 0.00102
Sn5 -0.00331 -0.00411 -0.00176
Sn6 -0.00004 0.00100 0.00163
Sn7 0.00055 -0.00083 0.00027
Sn8 -0.00045 0.00017 0.00014
Sn9 -0.00046 0.00001 0.00003
Au1 0.00154 0.00272 0.00019
Au2 -0.00013 0.00006 0.00010
Au3 0.00026 0.00010 -0.00021
Tl1 0.00064 0.00262 -0.00215
Tl2 0.00000 -0.00087 0.00128

Cl2 moved by 0.01500 -0.00003 -0.00002
Cl1 0.00786 -0.00720 -0.00223
Cl2 -0.03414 0.01375 0.01563
Cl3 0.00090 -0.00075 -0.00675
Cl4 0.00035 -0.00003 -0.00078
Cl5 -0.00067 -0.00010 -0.00065
Cl6 -0.00057 0.00122 -0.00034
Cl7 -0.00076 -0.00030 -0.00091
Cl8 0.00231 0.00080 -0.00112
Cl9 0.00121 0.00033 0.00016
Cl10 0.00006 -0.00022 0.00076
Cl11 -0.00048 -0.00091 0.00047
Cl12 0.00126 0.00090 -0.00077
Cl13 0.00051 -0.00015 0.00003
Cl14 0.00015 0.00058 0.00145
Cl15 0.00191 -0.00062 0.00072
Cl16 -0.00014 0.00002 -0.00072
Cl17 0.00001 -0.00206 0.00087
Cl18 0.00029 -0.00020 -0.00197
Cl19 0.00124 0.00214 -0.00155
Cl20 0.00109 0.00000 0.00034
Cl21 -0.00038 -0.00061 -0.00097
Cl22 0.00024 0.00116 0.00118
Cl23 0.00358 0.00149 -0.00001
Cl24 -0.00067 0.00032 0.00050
Cl25 0.00471 0.00207 0.00631
Cl26 0.00074 0.00020 0.00048
Cl27 -0.00001 -0.00101 0.00087
K1 -0.00032 0.00045 0.00043
K2 -0.00065 0.00014 -0.00114
Ag1 0.00099 0.00064 -0.00082
Ag2 -0.00167 -0.00035 0.00068
Sn1 0.01177 -0.01270 -0.00732
Sn2 -0.00042 0.00034 0.00087
Sn3 -0.00281 -0.00168 0.00084
Sn4 0.00093 -0.00075 -0.00081
Sn5 -0.00156 0.00011 -0.00122
Sn6 -0.00064 0.00024 0.00255
Sn7 -0.00005 -0.00044 0.00069
Sn8 -0.00236 0.00035 -0.00142
Sn9 -0.00072 0.00056 -0.00130
Au1 0.00113 0.00155 0.00022
Au2 -0.00034 -0.00018 -0.00016
Au3 0.00078 0.00041 -0.00232
Tl1 0.00480 0.00090 -0.00121
Tl2 0.00055 -0.00042 0.00045

Cl2 moved by -0.01500 0.00003 0.00002
Cl1 -0.00761 0.00710 0.00218
Cl2 0.03334 -0.01368 -0.01454
Cl3 -0.00085 0.00207 0.00379
Cl4 0.00035 0.00007 -0.00025
Cl5 -0.00041 -0.00048 0.00015
Cl6 -0.00040 0.00114 -0.00011
Cl7 -0.00092 0.00012 -0.00058
Cl8 -0.00149 -0.00173 0.00216
Cl9 -0.00078 0.00028 0.00037
Cl10 0.00033 -0.00053 0.00117
Cl11 -0.00009 -0.00127 -0.00001
Cl12 0.00198 0.00054 -0.00205
Cl13 0.00055 -0.00011 -0.00019
Cl14 0.00030 0.00057 0.00053
Cl15 0.00240 -0.00045 0.00032
Cl16 0.00044 -0.00034 -0.00010
Cl17 0.00000 0.00001 0.00020
Cl18 0.00067 0.00011 -0.00037
Cl19 -0.00030 -0.00260 0.00161
Cl20 0.00024 0.00015 0.00046
Cl21 -0.00077 -0.00037 0.00001
Cl22 -0.00264 -0.00144 0.00053
Cl23 -0.00561 -0.00041 -0.00075
Cl24 0.00087 0.00083 -0.00209
Cl25 -0.00416 -0.00410 -0.00592
Cl26 0.00041 0.00065 0.00069
Cl27 -0.00038 -0.00118 0.00080
K1 -0.00002 -0.00004 -0.00024
K2 0.00073 0.00025 0.00041
Ag1 0.00083 0.00084 0.00040
Ag2 0.00075 -0.00016 -0.00134
Sn1 -0.01248 0.01259 0.00839
Sn2 -0.00044 0.00008 -0.00036
Sn3 0.00027 0.00105 -0.00311
Sn4 -0.00162 0.00080 -0.00021
Sn5 -0.00252 -0.00141 0.00104
Sn6 -0.00103 0.00041 0.00014
Sn7 -0.00038 0.00091 -0.00034
Sn8 0.00334 0.00118 0.00498
Sn9 -0.00049 0.00020 -0.00121
Au1 0.00157 -0.00060 0.00014
Au2 0.00025 0.00043 0.00001
Au3 -0.00019 -0.00038 0.00199
Tl1 -0.00400 -0.00128 0.00215
Tl2 -0.00006 0.00019 -0.00085

Cl2 moved by -0.00268 0.01476 0.00003
Cl1 -0.00574 0.00266 0.00074
Cl2 0.01943 -0.08091 -0.04459
Cl3 -0.00054 -0.00202 0.00045
Cl4 -0.00039 -0.00051 -0.00006
Cl5 -0.00085 -0.00062 0.00125
Cl6 -0.00064 0.00142 -0.00007
Cl7 -0.00092 0.00026 -0.00034
Cl8 -0.00106 -0.00162 0.00179
Cl9 -0.00022 -0.00005 0.00027
Cl10 0.00034 -0.00053 0.00148
Cl11 -0.00020 -0.00134 0.00036
Cl12 0.00163 0.00075 -0.00110
Cl13 0.00057 -0.00014 -0.00013
Cl14 -0.00001 0.00055 -0.00010
Cl15 0.00082 0.00252 -0.00017
Cl16 -0.00244 0.00279 -0.00089
Cl17 0.00012 0.00229 -0.00035
Cl18 0.00021 0.00079 0.00184
Cl19 0.00289 0.00118 -0.00256
Cl20 0.00100 0.00005 0.00024
Cl21 0.00035 0.00056 0.00048
Cl22 0.00041 0.00260 0.00006
Cl23 -0.00320 -0.00218 -0.00247
Cl24 0.00102 0.00086 -0.00231
Cl25 0.00189 -0.00175 0.00136
Cl26 0.00046 0.00048 0.00059
Cl27 0.00001 -0.00124 0.00109
K1 -0.00029 -0.00012 -0.00041
K2 0.00043 0.00050 0.00020
Ag1 0.00067 0.00116 -0.00015
Ag2 0.00047 0.00073 -0.00086
Sn1 -0.01716 0.07655 0.04108
Sn2 0.00005 -0.00004 -0.00157
Sn3 0.00048 0.00407 -0.00272
Sn4 -0.00098 0.00039 -0.00234
Sn5 -0.00002 -0.00364 0.00424
Sn6 0.00273 -0.00029 -0.00165
Sn7 -0.00482 -0.00088 0.00090
Sn8 0.00351 0.00291 0.00651
Sn9 -0.00079 0.00044 -0.00151
Au1 0.00121 -0.00789 0.00032
Au2 0.00013 0.00009 0.00000
Au3 0.00124 -0.00030 0.00031
Tl1 -0.00195 -0.00043 0.00150
Tl2 0.00020 -0.00007 -0.00071

Cl2 moved by 0.00268 -0.01476 -0.00003
Cl1 0.00604 -0.00287 -0.00079
Cl2 -0.01928 0.07716 0.04302
Cl3 0.00057 0.00329 -0.00346
Cl4 0.00108 0.00054 -0.00096
Cl5 -0.00022 0.00004 -0.00172
Cl6 -0.00034 0.00093 -0.00037
Cl7 -0.00075 -0.00044 -0.00115
Cl8 0.00184 0.00066 -0.00070
Cl9 0.00060 0.00065 0.00029
Cl10 0.00004 -0.00022 0.00046
Cl11 -0.00037 -0.00084 0.00011
Cl12 0.00162 0.00070 -0.00171
Cl13 0.00050 -0.00012 -0.00003
Cl14 0.00046 0.00058 0.00207
Cl15 0.00345 -0.00364 0.00118
Cl16 0.00269 -0.00309 0.00007
Cl17 -0.00006 -0.00436 0.00138
Cl18 0.00075 -0.00087 -0.00413
Cl19 -0.00188 -0.00160 0.00258
Cl20 0.00035 0.00010 0.00055
Cl21 -0.00147 -0.00152 -0.00142
Cl22 -0.00275 -0.00281 0.00164
Cl23 0.00117 0.00323 0.00169
Cl24 -0.00081 0.00030 0.00069
Cl25 -0.00141 -0.00035 -0.00111
Cl26 0.00069 0.00037 0.00058
Cl27 -0.00040 -0.00094 0.00058
K1 -0.00005 0.00053 0.00059
K2 -0.00034 -0.00010 -0.00093
Ag1 0.00115 0.00032 -0.00026
Ag2 -0.00139 -0.00122 0.00020
Sn1 0.01521 -0.07263 -0.03704
Sn2 -0.00092 0.00046 0.00206
Sn3 -0.00293 -0.00464 0.00033
Sn4 0.00029 -0.00034 0.00130
Sn5 -0.00406 0.00237 -0.00437
Sn6 -0.00438 0.00095 0.00429
Sn7 0.00432 0.00133 -0.00054
Sn8 -0.00260 -0.00139 -0.00294
Sn9 -0.00042 0.00032 -0.00101
Au1 0.00146 0.00867 0.00006
Au2 -0.00021 0.00017 -0.00015
Au3 -0.00068 0.00030 -0.00056
Tl1 0.00313 0.00019 -0.00068
Tl2 0.00030 -0.00016 0.00029

Cl2 moved by -0.00047 -0.00431 0.01436
Cl1 0.00138 -0.00094 -0.00220
Cl2 0.01093 -0.01807 -0.03771
Cl3 -0.00402 0.00510 0.00714
Cl4 0.00035 0.00016 -0.00036
Cl5 -0.00074 -0.00030 0.00072
Cl6 -0.00067 0.00157 0.00011
Cl7 -0.00097 0.00034 -0.00036
Cl8 -0.00217 -0.00225 0.00284
Cl9 -0.00069 0.00063 -0.00108
Cl10 0.00044 -0.00053 0.00156
Cl11 -0.00017 -0.00109 0.00124
Cl12 0.00199 0.00086 -0.00158
Cl13 0.00052 -0.00017 0.00003
Cl14 0.00019 0.00035 0.00036
Cl15 0.00207 0.00003 0.00015
Cl16 0.00017 -0.00045 -0.00002
Cl17 0.00013 0.00034 0.00000
Cl18 0.00058 0.00001 -0.00025
Cl19 -0.00182 -0.00358 0.00200
Cl20 0.00096 -0.00009 0.00015
Cl21 -0.00048 -0.00063 -0.00026
Cl22 -0.00150 -0.00080 0.00039
Cl23 -0.00026 0.00141 0.00033
Cl24 -0.00013 0.00047 -0.00037
Cl25 0.00447 0.00171 0.00351
Cl26 0.00038 0.00077 0.00099
Cl27 0.00037 -0.00112 0.00165
K1 -0.00014 0.00009 -0.00061
K2 0.00022 0.00047 -0.00012
Ag1 0.00082 0.00069 -0.00108
Ag2 -0.00060 -0.00062 0.00002
Sn1 -0.00551 0.01515 0.01969
Sn2 -0.00019 -0.00032 -0.00115
Sn3 0.00115 0.00050 -0.00078
Sn4 -0.00142 -0.00039 -0.00193
Sn5 -0.00215 -0.00099 0.00164
Sn6 -0.00093 0.00054 -0.00002
Sn7 -0.00111 0.00108 0.00069
Sn8 0.00007 0.00043 0.00267
Sn9 -0.00093 0.00023 -0.00219
Au1 0.00153 -0.00122 0.00013
Au2 0.00034 0.00030 0.00002
Au3 -0.00069 0.00050 0.00325
Tl1 -0.00210 -0.00082 0.00256
Tl2 0.00030 0.00065 -0.00177

Cl2 moved by 0.00047 0.00431 -0.01436
Cl1 -0.00086 0.00061 0.00212
Cl2 -0.01199 0.01789 0.03919
Cl3 0.00389 -0.00370 -0.00987
Cl4 0.00034 -0.00012 -0.00068
Cl5 -0.00033 -0.00028 -0.00122
Cl6 -0.00030 0.00078 -0.00056
Cl7 -0.00070 -0.00053 -0.00114
Cl8 0.00303 0.00135 -0.00183
Cl9 0.00109 -0.00003 0.00167
Cl10 -0.00006 -0.00022 0.00036
Cl11 -0.00041 -0.00110 -0.00080
Cl12 0.00125 0.00058 -0.00123
Cl13 0.00055 -0.00009 -0.00019
Cl14 0.00026 0.00079 0.00163
Cl15 0.00223 -0.00110 0.00089
Cl16 0.00011 0.00014 -0.00081
Cl17 -0.00013 -0.00238 0.00109
Cl18 0.00038 -0.00010 -0.00210
Cl19 0.00283 0.00318 -0.00197
Cl20 0.00039 0.00023 0.00065
Cl21 -0.00066 -0.00034 -0.00070
Cl22 -0.00087 0.00057 0.00132
Cl23 -0.00180 -0.00038 -0.00113
Cl24 0.00035 0.00069 -0.00126
Cl25 -0.00391 -0.00375 -0.00323
Cl26 0.00077 0.00007 0.00018
Cl27 -0.00077 -0.00107 0.00001
K1 -0.00020 0.00033 0.00081
K2 -0.00014 -0.00008 -0.00062
Ag1 0.00099 0.00080 0.00068
Ag2 -0.00032 0.00012 -0.00067
Sn1 0.00458 -0.01506 -0.01879
Sn2 -0.00068 0.00074 0.00167
Sn3 -0.00369 -0.00113 -0.00156
Sn4 0.00074 0.00045 0.00092
Sn5 -0.00192 -0.00031 -0.00183
Sn6 -0.00074 0.00011 0.00271
Sn7 0.00065 -0.00063 -0.00034
Sn8 0.00089 0.00115 0.00094
Sn9 -0.00028 0.00053 -0.00032
Au1 0.00116 0.00214 0.00023
Au2 -0.00044 -0.00005 -0.00017
Au3 0.00132 -0.00053 -0.00365
Tl1 0.00320 0.00059 -0.00176
Tl2 0.00018 -0.00087 0.00137

Cl3 moved by 0.01500 -0.00003 -0.00002
Cl1 -0.00016 -0.00358 0.00592
Cl2 0.00037 -0.00028 -0.00357
Cl3 -0.02746 -0.01556 0.02279
Cl4 -0.00004 -0.00350 -0.00085
Cl5 0.00009 0.00145 0.00106
Cl6 -0.00065 0.00088 -0.00017
Cl7 -0.00086 -0.00016 -0.00072
Cl8 0.00074 -0.00038 0.00023
Cl9 0.00049 0.00024 0.00030
Cl10 0.00019 -0.00021 0.00076
Cl11 -0.00027 -0.00077 -0.00027
Cl12 0.00141 0.00081 -0.00095
Cl13 0.00065 -0.00016 -0.00021
Cl14 -0.00005 0.00039 0.00045
Cl15 0.00073 0.00062 0.00027
Cl16 -0.00092 0.00051 -0.00022
Cl17 0.00019 -0.00029 -0.00022
Cl18 -0.00013 0.00064 -0.00054
Cl19 0.00102 -0.00071 -0.00073
Cl20 0.00125 -0.00007 0.00027
Cl21 -0.00003 -0.00015 -0.00003
Cl22 -0.00006 0.00114 0.00049
Cl23 0.00317 0.00195 0.00091
Cl24 0.00041 0.00015 -0.00067
Cl25 0.00507 -0.00048 -0.00160
Cl26 0.00085 0.00015 0.00019
Cl27 -0.00004 -0.00112 0.00084
K1 -0.00030 0.00013 0.00000
K2 -0.00018 0.00027 -0.00053
Ag1 0.00042 0.00090 -0.00098
Ag2 -0.00197 0.00039 -0.00057
Sn1 0.01920 0.02112 -0.02451
Sn2 0.00002 0.00060 -0.00006
Sn3 -0.00201 0.00012 -0.00064
Sn4 0.00030 -0.00041 -0.00028
Sn5 -0.00110 -0.00036 0.00147
Sn6 0.00208 0.00085 -0.00040
Sn7 -0.00228 0.00010 0.00064
Sn8 -0.00232 0.00182 0.00137
Sn9 -0.00106 0.00100 -0.00068
Au1 0.00116 -0.00302 -0.00013
Au2 0.00001 0.00000 -0.00003
Au3 0.00042 -0.00012 -0.00002
Tl1 0.00116 -0.00173 -0.00092
Tl2 0.00053 -0.00316 0.00257

Cl3 moved by -0.01500 0.00003 0.00002
Cl1 0.00065 0.00330 -0.00606
Cl2 -0.00139 0.00050 0.00492
Cl3 0.02763 0.01639 -0.02517
Cl4 0.00076 0.00360 -0.00017
Cl5 -0.00115 -0.00200 -0.00152
Cl6 -0.00033 0.00148 -0.00027
Cl7 -0.00081 -0.00001 -0.00077
Cl8 0.00006 -0.00056 0.00085
Cl9 -0.00011 0.00036 0.00026
Cl10 0.00020 -0.00054 0.00117
Cl11 -0.00031 -0.00142 0.00073
Cl12 0.00184 0.00064 -0.00186
Cl13 0.00041 -0.00010 0.00005
Cl14 0.00050 0.00075 0.00153
Cl15 0.00358 -0.00170 0.00076
Cl16 0.00120 -0.00080 -0.00060
Cl17 -0.00018 -0.00173 0.00130
Cl18 0.00109 -0.00072 -0.00179
Cl19 -0.00007 0.00022 0.00081
Cl20 0.00009 0.00022 0.00052
Cl21 -0.00111 -0.00082 -0.00093
Cl22 -0.00231 -0.00138 0.00123
Cl23 -0.00537 -0.00098 -0.00175
Cl24 -0.00018 0.00099 -0.00095
Cl25 -0.00438 -0.00156 0.00180
Cl26 0.00029 0.00070 0.00100
Cl27 -0.00035 -0.00106 0.00084
K1 -0.00004 0.00028 0.00019
K2 0.00027 0.00013 -0.00020
Ag1 0.00141 0.00058 0.00057
Ag2 0.00105 -0.00089 -0.00008
Sn1 -0.02024 -0.02096 0.02508
Sn2 -0.00088 -0.00019 0.00055
Sn3 -0.00053 -0.00073 -0.00166
Sn4 -0.00099 0.00047 -0.00074
Sn5 -0.00298 -0.00095 -0.00163
Sn6 -0.00375 -0.00020 0.00308
Sn7 0.00181 0.00034 -0.00028
Sn8 0.00328 -0.00021 0.00224
Sn9 -0.00014 -0.00025 -0.00186
Au1 0.00154 0.00391 0.00049
Au2 -0.00011 0.00025 -0.00012
Au3 0.00018 0.00013 -0.00030
Tl1 -0.00002 0.00152 0.00177
Tl2 -0.00010 0.00299 -0.00303

Cl3 moved by -0.00268 0.01476 0.00003
Cl1 -0.00207 0.00045 -0.00409
Cl2 -0.00206 -0.00275 0.00508
Cl3 -0.01104 -0.04286 0.03615
Cl4 -0.00172 0.00419 0.00078
Cl5 0.00064 0.00132 0.00138
Cl6 -0.00045 0.00027 -0.00047
Cl7 -0.00089 -0.00018 -0.00073
Cl8 0.00056 -0.00058 0.00015
Cl9 0.00015 0.00009 0.00030
Cl10 0.00052 0.00052 0.00051
Cl11 0.00021 0.00004 -0.00190
Cl12 0.00164 0.00082 -0.00116
Cl13 0.00067 -0.00018 -0.00039
Cl14 -0.00003 0.00044 -0.00009
Cl15 0.00039 0.00098 0.00002
Cl16 -0.00222 0.00408 -0.00036
Cl17 0.00045 0.00043 -0.00083
Cl18 -0.00041 0.00193 0.00058
Cl19 0.00153 -0.00137 -0.00158
Cl20 0.00112 -0.00010 0.00038
Cl21 0.00030 0.00034 0.00066
Cl22 0.00039 0.00201 0.00013
Cl23 -0.00059 0.00016 0.00000
Cl24 -0.00072 0.00083 -0.00020
Cl25 -0.00002 -0.00231 0.00090
Cl26 0.00113 -0.00041 -0.00008
Cl27 -0.00015 -0.00127 0.00094
K1 -0.00021 -0.00005 -0.00009
K2 0.00009 0.00034 0.00034
Ag1 0.00121 0.00130 -0.00018
Ag2 0.00019 0.00048 -0.00091
Sn1 0.01392 0.03566 -0.03208
Sn2 -0.00032 0.00118 -0.00022
Sn3 -0.00151 0.00112 -0.00041
Sn4 0.00007 -0.00144 0.00008
Sn5 -0.00102 -0.00121 0.00264
Sn6 0.00183 -0.00293 -0.00114
Sn7 -0.00277 -0.00021 0.00053
Sn8 0.00091 0.00074 0.00054
Sn9 -0.00101 0.00153 -0.00067
Au1 0.00119 -0.00441 -0.00081
Au2 -0.00001 -0.00008 -0.00006
Au3 0.00052 -0.00027 0.00021
Tl1 -0.00003 -0.00082 -0.00102
Tl2 -0.00043 0.00217 -0.00285

Cl3 moved by 0.00268 -0.01476 -0.00003
Cl1 0.00254 -0.00075 0.00395
Cl2 0.00104 0.00294 -0.00367
Cl3 0.01055 0.04381 -0.03818
Cl4 0.00231 -0.00402 -0.00176
Cl5 -0.00168 -0.00188 -0.00184
Cl6 -0.00053 0.00210 0.00002
Cl7 -0.00079 0.00000 -0.00076
Cl8 0.00023 -0.00036 0.00092
Cl9 0.00023 0.00051 0.00027
Cl10 -0.00014 -0.00128 0.00143
Cl11 -0.00080 -0.00225 0.00240
Cl12 0.00160 0.00062 -0.00166
Cl13 0.00039 -0.00008 0.00023
Cl14 0.00048 0.00070 0.00207
Cl15 0.00391 -0.00205 0.00101
Cl16 0.00254 -0.00450 -0.00046
Cl17 -0.00044 -0.00245 0.00191
Cl18 0.00138 -0.00204 -0.00292
Cl19 -0.00057 0.00087 0.00165
Cl20 0.00023 0.00024 0.00041
Cl21 -0.00144 -0.00131 -0.00162
Cl22 -0.00276 -0.00225 0.00158
Cl23 -0.00147 0.00088 -0.00079
Cl24 0.00096 0.00032 -0.00143
Cl25 0.00049 0.00023 -0.00064
Cl26 0.00001 0.00127 0.00126
Cl27 -0.00024 -0.00091 0.00072
K1 -0.00014 0.00046 0.00028
K2 -0.00001 0.00005 -0.00107
Ag1 0.00061 0.00017 -0.00022
Ag2 -0.00112 -0.00096 0.00025
Sn1 -0.01418 -0.03537 0.03191
Sn2 -0.00054 -0.00076 0.00073
Sn3 -0.00104 -0.00171 -0.00191
Sn4 -0.00077 0.00154 -0.00112
Sn5 -0.00306 -0.00010 -0.00280
Sn6 -0.00352 0.00362 0.00380
Sn7 0.00230 0.00066 -0.00017
Sn8 0.00002 0.00084 0.00306
Sn9 -0.00021 -0.00078 -0.00184
Au1 0.00152 0.00530 0.00114
Au2 -0.00008 0.00033 -0.00009
Au3 0.00008 0.00028 -0.00053
Tl1 0.00117 0.00058 0.00183
Tl2 0.00093 -0.00251 0.00261

Cl3 moved by -0.00047 -0.00431 0.01436
Cl1 0.00472 -0.00369 0.00696
Cl2 -0.00509 0.00191 0.00829
Cl3 0.02725 0.05355 -0.09068
Cl4 0.00145 0.00121 -0.00183
Cl5 0.00020 0.00140 0.00040
Cl6 -0.00070 0.00277 0.00055
Cl7 -0.00059 0.00035 -0.00025
Cl8 -0.00039 -0.00071 0.00175
Cl9 0.00037 0.00056 0.00039
Cl10 -0.00040 -0.00184 0.00218
Cl11 -0.00109 -0.00286 0.00381
Cl12 0.00103 0.00053 -0.00053
Cl13 0.00018 -0.00018 0.00066
Cl14 0.00046 0.00079 0.00288
Cl15 0.00329 -0.00143 0.00138
Cl16 0.00252 -0.00322 -0.00147
Cl17 -0.00044 -0.00298 0.00277
Cl18 0.00208 -0.00319 -0.00402
Cl19 -0.00080 0.00099 0.00212
Cl20 0.00003 0.00035 0.00031
Cl21 -0.00172 -0.00153 -0.00241
Cl22 -0.00197 -0.00110 0.00162
Cl23 -0.00225 0.00016 -0.00167
Cl24 0.00137 0.00025 -0.00243
Cl25 -0.00072 -0.00021 -0.00119
Cl26 -0.00046 0.00175 0.00197
Cl27 -0.00009 -0.00095 0.00087
K1 -0.00023 0.00016 0.00029
K2 -0.00003 0.00014 -0.00171
Ag1 -0.00027 0.00051 0.00001
Ag2 -0.00039 -0.00091 0.00160
Sn1 -0.02711 -0.04993 0.06554
Sn2 -0.00045 -0.00199 -0.00208
Sn3 0.00012 -0.00124 -0.00360
Sn4 -0.00067 0.00219 -0.00286
Sn5 -0.00287 -0.00069 -0.00403
Sn6 -0.00526 0.00128 0.00684
Sn7 0.00350 -0.00012 0.00065
Sn8 0.00113 0.00076 0.00468
Sn9 0.00039 -0.00140 -0.00316
Au1 0.00176 0.00802 0.00090
Au2 0.00014 0.00053 -0.00020
Au3 0.00011 0.00032 -0.00081
Tl1 0.00118 0.00072 0.00423
Tl2 0.00072 -0.00101 0.00130

Cl3 moved by 0.00047 0.00431 -0.01436
Cl1 -0.00440 0.00354 -0.00732
Cl2 0.00422 -0.00176 -0.00714
Cl3 -0.02958 -0.05547 0.09248
Cl4 -0.00076 -0.00123 0.00078
Cl5 -0.00128 -0.00199 -0.00092
Cl6 -0.00027 -0.00039 -0.00098
Cl7 -0.00108 -0.00052 -0.00125
Cl8 0.00119 -0.00023 -0.00067
Cl9 0.00002 0.00004 0.00020
Cl10 0.00076 0.00106 -0.00023
Cl11 0.00050 0.00064 -0.00329
Cl12 0.00220 0.00091 -0.00226
Cl13 0.00088 -0.00008 -0.00082
Cl14 -0.00002 0.00036 -0.00089
Cl15 0.00099 0.00039 -0.00034
Cl16 -0.00226 0.00293 0.00062
Cl17 0.00045 0.00097 -0.00169
Cl18 -0.00109 0.00305 0.00167
Cl19 0.00176 -0.00149 -0.00204
Cl20 0.00132 -0.00021 0.00048
Cl21 0.00059 0.00057 0.00146
Cl22 -0.00038 0.00089 0.00008
Cl23 0.00024 0.00090 0.00089
Cl24 -0.00113 0.00091 0.00077
Cl25 0.00119 -0.00188 0.00145
Cl26 0.00158 -0.00089 -0.00077
Cl27 -0.00031 -0.00123 0.00079
K1 -0.00011 0.00026 -0.00010
K2 0.00012 0.00025 0.00097
Ag1 0.00208 0.00096 -0.00039
Ag2 -0.00056 0.00044 -0.00226
Sn1 0.02865 0.05340 -0.06896
Sn2 -0.00042 0.00237 0.00258
Sn3 -0.00269 0.00064 0.00127
Sn4 -0.00001 -0.00207 0.00181
Sn5 -0.00120 -0.00063 0.00387
Sn6 0.00365 -0.00058 -0.00414
Sn7 -0.00399 0.00057 -0.00029
Sn8 -0.00020 0.00080 -0.00109
Sn9 -0.00157 0.00213 0.00065
Au1 0.00093 -0.00722 -0.00056
Au2 -0.00024 -0.00027 0.00005
Au3 0.00049 -0.00031 0.00049
Tl1 -0.00009 -0.00105 -0.00351
Tl2 -0.00020 0.00055 -0.00146

Cl4 moved by 0.01500 -0.00003 -0.00002
Cl1 -0.00205 0.00033 0.00154
Cl2 -0.00050 -0.00064 0.00048
Cl3 -0.00040 -0.00149 -0.00099
Cl4 -0.07474 -0.05775 0.01340
Cl5 0.00143 -0.00098 0.00110
Cl6 -0.00023 0.00111 -0.00024
Cl7 -0.00077 -0.00021 -0.00069
Cl8 0.00065 -0.00041 0.00059
Cl9 0.00038 0.00032 0.00035
Cl10 0.00027 -0.00146 -0.00082
Cl11 -0.00059 -0.00134 0.00017
Cl12 0.00159 0.00083 -0.00163
Cl13 0.00106 0.00039 -0.00109
Cl14 -0.00056 0.00019 -0.00127
Cl15 0.00118 0.00026 0.00018
Cl16 -0.00398 0.00019 -0.00012
Cl17 0.00033 0.00007 -0.00002
Cl18 0.00254 0.00350 0.00187
Cl19 0.00088 -0.00103 -0.00043
Cl20 0.00701 -0.00334 0.00341
Cl21 0.00029 -0.00006 0.00028
Cl22 -0.00013 0.00083 0.00041
Cl23 0.00099 0.00220 0.00136
Cl24 0.00051 0.00171 -0.00095
Cl25 0.00088 -0.00111 0.00040
Cl26 0.00026 0.00082 0.00039
Cl27 0.00639 0.00291 -0.00527
K1 -0.00123 0.00016 -0.00032
K2 0.00014 0.00015 -0.00041
Ag1 -0.00036 -0.00002 -0.00056
Ag2 0.00064 0.00403 0.00118
Sn1 0.00192 0.00296 0.00006
Sn2 -0.00002 0.00076 -0.00095
Sn3 -0.00180 0.00014 -0.00131
Sn4 0.00070 0.00028 0.00057
Sn5 -0.00038 -0.00223 0.00145
Sn6 0.06108 0.04721 -0.01932
Sn7 -0.00522 0.00028 -0.00069
Sn8 -0.00137 -0.00007 0.00172
Sn9 0.00024 -0.00131 0.00258
Au1 0.00028 0.00367 0.00370
Au2 0.00025 0.00017 0.00015
Au3 0.00039 -0.00027 0.00014
Tl1 0.00108 -0.00092 0.00015
Tl2 0.00097 -0.00082 -0.00056

Cl4 moved by -0.01500 0.00003 0.00002
Cl1 0.00251 -0.00062 -0.00160
Cl2 -0.00050 0.00085 0.00091
Cl3 0.00039 0.00277 -0.00198
Cl4 0.07362 0.05541 -0.01326
Cl5 -0.00241 0.00039 -0.00156
Cl6 -0.00076 0.00125 -0.00020
Cl7 -0.00091 0.00003 -0.00080
Cl8 0.00015 -0.00053 0.00048
Cl9 0.00000 0.00027 0.00021
Cl10 0.00011 0.00073 0.00276
Cl11 0.00002 -0.00085 0.00030
Cl12 0.00165 0.00061 -0.00119
Cl13 0.00001 -0.00065 0.00094
Cl14 0.00100 0.00095 0.00323
Cl15 0.00311 -0.00131 0.00084
Cl16 0.00422 -0.00051 -0.00069
Cl17 -0.00031 -0.00207 0.00109
Cl18 -0.00153 -0.00348 -0.00412
Cl19 0.00008 0.00053 0.00051
Cl20 -0.00568 0.00351 -0.00267
Cl21 -0.00143 -0.00090 -0.00123
Cl22 -0.00223 -0.00104 0.00129
Cl23 -0.00306 -0.00119 -0.00218
Cl24 -0.00029 -0.00055 -0.00068
Cl25 -0.00040 -0.00097 -0.00015
Cl26 0.00089 0.00003 0.00078
Cl27 -0.00701 -0.00523 0.00711
K1 0.00089 0.00025 0.00051
K2 -0.00006 0.00024 -0.00032
Ag1 0.00220 0.00151 0.00016
Ag2 -0.00177 -0.00490 -0.00217
Sn1 -0.00274 -0.00311 0.00092
Sn2 -0.00081 -0.00035 0.00145
Sn3 -0.00075 -0.00074 -0.00099
Sn4 -0.00140 -0.00020 -0.00159
Sn5 -0.00369 0.00092 -0.00158
Sn6 -0.06058 -0.04383 0.02096
Sn7 0.00475 0.00016 0.00105
Sn8 0.00230 0.00165 0.00188
Sn9 -0.00148 0.00208 -0.00515
Au1 0.00244 -0.00277 -0.00335
Au2 -0.00034 0.00007 -0.00030
Au3 0.00021 0.00028 -0.00045
Tl1 0.00007 0.00070 0.00068
Tl2 -0.00048 0.00059 0.00016

Cl4 moved by -0.00268 0.01476 0.00003
Cl1 -0.00167 0.00058 0.00231
Cl2 -0.00055 -0.00029 0.00072
Cl3 -0.00335 0.00443 0.00057
Cl4 -0.04285 -0.05677 0.00582
Cl5 -0.00131 -0.00108 0.00014
Cl6 -0.00026 0.00132 -0.00022
Cl7 -0.00098 -0.00034 -0.00083
Cl8 0.00055 -0.00041 0.00068
Cl9 0.00030 0.00030 0.00034
Cl10 -0.00076 0.00070 0.00268
Cl11 -0.00035 -0.00128 0.00037
Cl12 0.00166 0.00072 -0.00142
Cl13 0.00111 0.00038 -0.00092
Cl14 -0.00030 0.00045 -0.00058
Cl15 0.00174 -0.00019 0.00017
Cl16 0.00195 0.00787 -0.00304
Cl17 0.00017 -0.00035 0.00012
Cl18 0.00447 0.00333 0.00166
Cl19 0.00076 -0.00087 -0.00035
Cl20 0.00328 -0.00122 0.00124
Cl21 -0.00031 -0.00036 -0.00028
Cl22 -0.00065 0.00040 0.00063
Cl23 0.00079 0.00260 0.00095
Cl24 0.00047 0.00144 -0.00099
Cl25 0.00047 -0.00096 0.00039
Cl26 0.00024 0.00079 0.00059
Cl27 0.00278 0.00040 -0.00244
K1 -0.00077 0.00034 -0.00016
K2 0.00003 0.00012 -0.00047
Ag1 0.00022 0.00001 -0.00039
Ag2 0.00239 0.00276 0.00205
Sn1 0.00243 0.00199 -0.00183
Sn2 0.00010 0.00067 0.00065
Sn3 -0.00155 0.00011 -0.00140
Sn4 -0.00043 0.00072 -0.00097
Sn5 -0.00113 -0.00144 0.00131
Sn6 0.03298 0.03573 -0.01270
Sn7 -0.00273 0.00007 -0.00022
Sn8 -0.00091 -0.00003 0.00169
Sn9 -0.00017 -0.00105 0.00132
Au1 -0.00016 0.00172 0.00361
Au2 0.00021 0.00005 -0.00042
Au3 0.00018 -0.00024 0.00011
Tl1 0.00119 -0.00137 0.00035
Tl2 0.00071 -0.00180 -0.00082

Cl4 moved by 0.00268 -0.01476 -0.00003
Cl1 0.00216 -0.00087 -0.00241
Cl2 -0.00045 0.00050 0.00067
Cl3 0.00347 -0.00326 -0.00362
Cl4 0.04210 0.05586 -0.00618
Cl5 0.00023 0.00050 -0.00063
Cl6 -0.00072 0.00104 -0.00023
Cl7 -0.00070 0.00016 -0.00066
Cl8 0.00025 -0.00053 0.00039
Cl9 0.00008 0.00030 0.00023
Cl10 0.00110 -0.00141 -0.00070
Cl11 -0.00022 -0.00091 0.00010
Cl12 0.00159 0.00072 -0.00140
Cl13 -0.00006 -0.00064 0.00077
Cl14 0.00075 0.00069 0.00257
Cl15 0.00257 -0.00088 0.00086
Cl16 -0.00161 -0.00789 0.00210
Cl17 -0.00016 -0.00167 0.00096
Cl18 -0.00341 -0.00335 -0.00391
Cl19 0.00019 0.00038 0.00043
Cl20 -0.00193 0.00135 -0.00043
Cl21 -0.00082 -0.00061 -0.00067
Cl22 -0.00172 -0.00065 0.00109
Cl23 -0.00288 -0.00162 -0.00176
Cl24 -0.00025 -0.00029 -0.00063
Cl25 0.00003 -0.00112 -0.00014
Cl26 0.00090 0.00006 0.00059
Cl27 -0.00320 -0.00257 0.00413
K1 0.00043 0.00007 0.00035
K2 0.00005 0.00027 -0.00026
Ag1 0.00160 0.00147 -0.00001
Ag2 -0.00353 -0.00331 -0.00288
Sn1 -0.00332 -0.00218 0.00288
Sn2 -0.00096 -0.00026 -0.00015
Sn3 -0.00100 -0.00072 -0.00091
Sn4 -0.00026 -0.00065 -0.00004
Sn5 -0.00295 0.00014 -0.00146
Sn6 -0.03316 -0.03426 0.01491
Sn7 0.00224 0.00040 0.00059
Sn8 0.00185 0.00163 0.00191
Sn9 -0.00102 0.00182 -0.00389
Au1 0.00286 -0.00089 -0.00327
Au2 -0.00031 0.00019 0.00027
Au3 0.00043 0.00025 -0.00043
Tl1 -0.00002 0.00116 0.00049
Tl2 -0.00022 0.00158 0.00039

Cl4 moved by -0.00047 -0.00431 0.01436
Cl1 -0.00032 0.00102 0.00199
Cl2 -0.00074 0.00068 0.00098
Cl3 0.00071 0.00090 -0.00311
Cl4 0.03131 0.02908 -0.03725
Cl5 0.00051 0.00035 -0.00104
Cl6 -0.00041 0.00068 -0.00037
Cl7 -0.00047 0.00017 -0.00062
Cl8 0.00029 -0.00048 0.00078
Cl9 0.00041 0.00030 0.00063
Cl10 -0.00050 0.00094 0.00213
Cl11 -0.00015 -0.00068 0.00028
Cl12 0.00134 0.00079 -0.00086
Cl13 -0.00081 -0.00104 0.00115
Cl14 0.00077 0.00038 0.00316
Cl15 0.00249 -0.00093 0.00113
Cl16 0.00005 -0.00523 0.00011
Cl17 -0.00015 -0.00182 0.00129
Cl18 0.00424 0.00335 -0.00314
Cl19 0.00026 0.00054 0.00056
Cl20 0.00073 -0.00022 0.00188
Cl21 -0.00097 -0.00104 -0.00137
Cl22 -0.00190 -0.00144 0.00148
Cl23 -0.00158 -0.00102 -0.00079
Cl24 -0.00001 -0.00002 -0.00127
Cl25 -0.00024 -0.00095 -0.00025
Cl26 0.00082 -0.00031 0.00034
Cl27 -0.00413 -0.00315 0.00230
K1 0.00012 0.00010 0.00073
K2 -0.00007 0.00029 -0.00092
Ag1 0.00143 0.00140 0.00029
Ag2 0.00724 0.00871 0.00834
Sn1 -0.00027 -0.00250 0.00168
Sn2 -0.00186 0.00038 -0.00001
Sn3 -0.00109 -0.00092 -0.00192
Sn4 -0.00036 -0.00093 -0.00202
Sn5 -0.00256 0.00037 -0.00286
Sn6 -0.03729 -0.03271 0.02497
Sn7 0.00081 0.00171 0.00126
Sn8 0.00130 0.00145 0.00203
Sn9 -0.00001 0.00146 -0.00143
Au1 0.00079 -0.00160 -0.00125
Au2 -0.00016 0.00100 0.00050
Au3 0.00025 0.00028 -0.00075
Tl1 0.00024 0.00040 0.00030
Tl2 -0.00005 0.00028 0.00092

Cl4 moved by 0.00047 0.00431 -0.01436
Cl1 0.00079 -0.00132 -0.00208
Cl2 -0.00026 -0.00046 0.00042
Cl3 -0.00070 0.00043 0.00011
Cl4 -0.03132 -0.02965 0.03590
Cl5 -0.00158 -0.00093 0.00055
Cl6 -0.00057 0.00166 -0.00008
Cl7 -0.00120 -0.00034 -0.00087
Cl8 0.00052 -0.00047 0.00030
Cl9 -0.00002 0.00029 -0.00005
Cl10 0.00087 -0.00166 -0.00020
Cl11 -0.00043 -0.00151 0.00018
Cl12 0.00191 0.00066 -0.00195
Cl13 0.00183 0.00075 -0.00128
Cl14 -0.00031 0.00075 -0.00114
Cl15 0.00182 -0.00014 -0.00009
Cl16 0.00024 0.00503 -0.00094
Cl17 0.00016 -0.00021 -0.00020
Cl18 -0.00328 -0.00340 0.00084
Cl19 0.00070 -0.00103 -0.00048
Cl20 0.00062 0.00035 -0.00109
Cl21 -0.00016 0.00008 0.00042
Cl22 -0.00046 0.00120 0.00023
Cl23 -0.00047 0.00205 0.00001
Cl24 0.00023 0.00117 -0.00036
Cl25 0.00073 -0.00114 0.00050
Cl26 0.00034 0.00114 0.00083
Cl27 0.00364 0.00093 -0.00064
K1 -0.00046 0.00031 -0.00054
K2 0.00016 0.00011 0.00018
Ag1 0.00040 0.00009 -0.00069
Ag2 -0.00838 -0.00945 -0.00900
Sn1 -0.00058 0.00232 -0.00066
Sn2 0.00098 0.00003 0.00051
Sn3 -0.00147 0.00031 -0.00040
Sn4 -0.00032 0.00098 0.00098
Sn5 -0.00153 -0.00167 0.00269
Sn6 0.03661 0.03416 -0.02209
Sn7 -0.00130 -0.00123 -0.00089
Sn8 -0.00038 0.00014 0.00156
Sn9 -0.00119 -0.00070 -0.00104
Au1 0.00196 0.00245 0.00155
Au2 0.00007 -0.00072 -0.00061
Au3 0.00035 -0.00026 0.00042
Tl1 0.00092 -0.00062 0.00052
Tl2 0.00053 -0.00051 -0.00132

Cl5 moved by 0.01500 -0.00003 -0.00002
Cl1 -0.00013 -0.00018 -0.00028
Cl2 -0.00063 -0.00024 0.00037
Cl3 0.00062 0.00192 -0.00033
Cl4 0.00222 -0.00040 0.00049
Cl5 -0.03408 0.00407 0.02636
Cl6 -0.00340 0.00020 0.00356
Cl7 -0.00278 0.00081 0.00640
Cl8 0.00007 -0.00059 0.00098
Cl9 0.00007 0.00030 -0.00018
Cl10 0.00116 -0.00108 0.00217
Cl11 -0.00021 -0.00159 0.00031
Cl12 0.00285 0.00024 -0.00223
Cl13 0.00100 0.00007 -0.00015
Cl14 0.00075 0.00140 -0.00003
Cl15 0.00217 -0.00051 0.00038
Cl16 0.00122 -0.00139 -0.00041
Cl17 -0.00014 -0.00065 -0.00105
Cl18 0.00265 -0.00463 -0.00152
Cl19 0.00045 -0.00042 -0.00004
Cl20 0.00069 0.00010 0.00033
Cl21 -0.00046 -0.00045 -0.00106
Cl22 -0.00115 -0.00008 0.00066
Cl23 -0.00074 0.00040 -0.00051
Cl24 0.00009 0.00084 -0.00065
Cl25 0.00130 -0.00347 -0.00395
Cl26 0.00095 0.00048 0.00087
Cl27 0.00795 -0.00208 0.00419
K1 -0.00005 -0.00075 -0.00026
K2 -0.00022 0.00022 -0.00036
Ag1 0.00099 -0.00052 -0.00107
Ag2 -0.00101 -0.00048 -0.00018
Sn1 0.00116 0.00033 0.00164
Sn2 0.02353 0.00384 -0.03465
Sn3 -0.00026 0.00061 -0.00095
Sn4 -0.00048 0.00135 -0.00048
Sn5 -0.00234 -0.00082 0.00115
Sn6 0.00070 0.00026 0.00118
Sn7 0.00003 0.00041 0.00133
Sn8 -0.00003 0.00192 0.00229
Sn9 -0.00329 -0.00004 -0.00422
Au1 0.00148 -0.00024 0.00021
Au2 -0.00324 0.00029 -0.00124
Au3 -0.00018 -0.00008 0.00057
Tl1 0.00028 0.00001 0.00059
Tl2 0.00046 0.00062 -0.00020

Cl5 moved by -0.01500 0.00003 0.00002
Cl1 0.00060 -0.00011 0.00019
Cl2 -0.00037 0.00045 0.00102
Cl3 -0.00061 -0.00065 -0.00267
Cl4 -0.00162 0.00046 -0.00156
Cl5 0.03278 -0.00467 -0.02727
Cl6 0.00241 0.00220 -0.00404
Cl7 0.00110 -0.00097 -0.00790
Cl8 0.00073 -0.00035 0.00009
Cl9 0.00031 0.00030 0.00074
Cl10 -0.00078 0.00033 -0.00023
Cl11 -0.00036 -0.00059 0.00016
Cl12 0.00040 0.00120 -0.00058
Cl13 0.00007 -0.00033 -0.00001
Cl14 -0.00030 -0.00026 0.00199
Cl15 0.00213 -0.00055 0.00064
Cl16 -0.00094 0.00110 -0.00041
Cl17 0.00015 -0.00136 0.00212
Cl18 -0.00171 0.00465 -0.00077
Cl19 0.00051 -0.00008 0.00011
Cl20 0.00065 0.00005 0.00046
Cl21 -0.00068 -0.00051 0.00011
Cl22 -0.00120 -0.00014 0.00105
Cl23 -0.00132 0.00063 -0.00029
Cl24 0.00013 0.00032 -0.00096
Cl25 -0.00080 0.00134 0.00416
Cl26 0.00020 0.00037 0.00031
Cl27 -0.00809 -0.00016 -0.00244
K1 -0.00028 0.00119 0.00044
K2 0.00030 0.00018 -0.00037
Ag1 0.00085 0.00191 0.00064
Ag2 0.00009 -0.00001 -0.00047
Sn1 -0.00200 -0.00048 -0.00063
Sn2 -0.02422 -0.00349 0.03567
Sn3 -0.00229 -0.00121 -0.00135
Sn4 -0.00021 -0.00126 -0.00055
Sn5 -0.00173 -0.00049 -0.00127
Sn6 -0.00242 0.00047 0.00143
Sn7 -0.00053 0.00004 -0.00096
Sn8 0.00096 -0.00031 0.00130
Sn9 0.00207 0.00080 0.00165
Au1 0.00121 0.00109 0.00016
Au2 0.00310 -0.00004 0.00115
Au3 0.00078 0.00007 -0.00090
Tl1 0.00087 -0.00023 0.00024
Tl2 0.00003 -0.00085 -0.00022

Cl5 moved by -0.00268 0.01476 0.00003
Cl1 0.00023 -0.00024 0.00001
Cl2 -0.00029 -0.00013 0.00066
Cl3 0.00159 0.00231 0.00064
Cl4 -0.00067 -0.00082 -0.00033
Cl5 0.00967 -0.02990 0.00400
Cl6 0.00315 0.00628 -0.01137
Cl7 -0.00083 -0.00167 0.00239
Cl8 0.00029 -0.00027 0.00071
Cl9 0.00010 0.00034 0.00038
Cl10 0.00039 -0.00051 0.00141
Cl11 -0.00031 -0.00105 0.00040
Cl12 0.00193 0.00066 -0.00163
Cl13 0.00038 -0.00011 -0.00013
Cl14 0.00001 0.00023 -0.00057
Cl15 0.00162 -0.00002 0.00024
Cl16 -0.00257 0.00302 -0.00050
Cl17 0.00038 -0.00040 0.00014
Cl18 -0.00605 0.00819 -0.00013
Cl19 0.00049 -0.00014 -0.00021
Cl20 0.00091 -0.00016 0.00033
Cl21 -0.00058 -0.00043 -0.00077
Cl22 -0.00110 0.00014 0.00073
Cl23 -0.00118 0.00066 -0.00031
Cl24 -0.00018 0.00083 -0.00101
Cl25 -0.00137 0.00086 0.00557
Cl26 0.00037 0.00064 0.00058
Cl27 -0.00511 -0.00139 -0.00053
K1 -0.00048 0.00065 0.00031
K2 0.00013 0.00019 -0.00026
Ag1 0.00049 0.00458 -0.00023
Ag2 -0.00016 0.00003 -0.00043
Sn1 -0.00075 0.00135 -0.00044
Sn2 -0.00058 0.01021 -0.00149
Sn3 -0.00121 -0.00053 -0.00125
Sn4 -0.00016 0.00042 -0.00133
Sn5 -0.00217 -0.00111 0.00076
Sn6 0.00129 0.00007 0.00242
Sn7 -0.00081 0.00018 0.00062
Sn8 0.00083 -0.00035 0.00167
Sn9 0.00005 -0.00031 -0.00033
Au1 0.00137 0.00121 -0.00032
Au2 -0.00028 -0.00002 0.00021
Au3 0.00028 -0.00042 -0.00014
Tl1 0.00075 -0.00072 0.00044
Tl2 0.00015 -0.00235 -0.00088

Cl5 moved by 0.00268 -0.01476 -0.00003
Cl1 0.00024 -0.00006 -0.00009
Cl2 -0.00070 0.00033 0.00072
Cl3 -0.00161 -0.00104 -0.00367
Cl4 0.00136 0.00084 -0.00069
Cl5 -0.01087 0.02932 -0.00430
Cl6 -0.00418 -0.00407 0.01123
Cl7 -0.00084 0.00146 -0.00393
Cl8 0.00051 -0.00067 0.00037
Cl9 0.00028 0.00026 0.00018
Cl10 0.00000 -0.00026 0.00054
Cl11 -0.00027 -0.00115 0.00007
Cl12 0.00133 0.00078 -0.00120
Cl13 0.00069 -0.00014 -0.00004
Cl14 0.00044 0.00092 0.00251
Cl15 0.00267 -0.00103 0.00078
Cl16 0.00281 -0.00326 -0.00033
Cl17 -0.00036 -0.00159 0.00090
Cl18 0.00679 -0.00799 -0.00209
Cl19 0.00047 -0.00037 0.00028
Cl20 0.00044 0.00030 0.00046
Cl21 -0.00055 -0.00053 -0.00018
Cl22 -0.00126 -0.00036 0.00098
Cl23 -0.00088 0.00037 -0.00048
Cl24 0.00041 0.00033 -0.00060
Cl25 0.00190 -0.00297 -0.00545
Cl26 0.00078 0.00022 0.00060
Cl27 0.00481 -0.00077 0.00223
K1 0.00019 -0.00012 -0.00008
K2 -0.00004 0.00020 -0.00046
Ag1 0.00150 -0.00344 -0.00017
Ag2 -0.00075 -0.00053 -0.00022
Sn1 -0.00011 -0.00149 0.00145
Sn2 -0.00011 -0.00976 0.00165
Sn3 -0.00133 -0.00004 -0.00104
Sn4 -0.00052 -0.00031 0.00030
Sn5 -0.00191 -0.00022 -0.00087
Sn6 -0.00296 0.00061 0.00018
Sn7 0.00030 0.00026 -0.00026
Sn8 0.00010 0.00195 0.00193
Sn9 -0.00128 0.00104 -0.00221
Au1 0.00132 -0.00035 0.00068
Au2 0.00012 0.00027 -0.00036
Au3 0.00031 0.00042 -0.00016
Tl1 0.00041 0.00050 0.00040
Tl2 0.00036 0.00212 0.00046

Cl5 moved by -0.00047 -0.00431 0.01436
Cl1 0.00130 0.00006 0.00082
Cl2 -0.00092 0.00156 0.00210
Cl3 0.00073 0.00184 -0.00096
Cl4 0.00175 0.00089 -0.00121
Cl5 0.02602 0.01734 -0.11764
Cl6 -0.00182 -0.00566 0.00503
Cl7 0.00215 0.00388 0.00841
Cl8 0.00059 -0.00037 0.00033
Cl9 0.00066 0.00028 0.00158
Cl10 -0.00105 0.00107 -0.00133
Cl11 -0.00024 -0.00011 -0.00027
Cl12 -0.00012 0.00169 0.00039
Cl13 0.00013 -0.00079 0.00019
Cl14 -0.00015 0.00008 0.00622
Cl15 0.00339 -0.00185 0.00160
Cl16 0.00456 -0.00508 -0.00036
Cl17 -0.00095 -0.00337 0.00424
Cl18 0.00113 -0.00063 -0.00308
Cl19 0.00028 0.00048 0.00093
Cl20 0.00030 0.00021 0.00072
Cl21 -0.00081 -0.00081 -0.00001
Cl22 -0.00157 -0.00093 0.00179
Cl23 -0.00120 0.00053 -0.00040
Cl24 0.00024 0.00023 -0.00139
Cl25 -0.00168 0.00270 0.00246
Cl26 0.00063 -0.00043 0.00006
Cl27 -0.00028 -0.00083 -0.00163
K1 0.00078 0.00160 0.00273
K2 0.00009 0.00005 -0.00094
Ag1 0.00265 -0.00343 0.00190
Ag2 -0.00062 -0.00046 -0.00042
Sn1 -0.00145 -0.00171 -0.00227
Sn2 -0.03574 -0.01182 0.09196
Sn3 -0.00221 -0.00208 -0.00283
Sn4 -0.00072 -0.00389 0.00042
Sn5 -0.00070 0.00120 -0.00439
Sn6 -0.00636 0.00448 0.00235
Sn7 0.00084 0.00110 -0.00189
Sn8 0.00118 -0.00037 0.00118
Sn9 0.00117 0.00307 0.00177
Au1 0.00028 -0.00098 0.00267
Au2 0.00608 -0.00024 -0.00033
Au3 0.00148 0.00070 -0.00185
Tl1 0.00016 0.00011 -0.00087
Tl2 0.00001 0.00070 0.00223

Cl5 moved by 0.00047 0.00431 -0.01436
Cl1 -0.00085 -0.00036 -0.00090
Cl2 -0.00007 -0.00138 -0.00072
Cl3 -0.00070 -0.00054 -0.00198
Cl4 -0.00107 -0.00088 0.00021
Cl5 -0.02472 -0.01699 0.11055
Cl6 0.00086 0.00772 -0.00528
Cl7 -0.00372 -0.00392 -0.00963
Cl8 0.00022 -0.00058 0.00073
Cl9 -0.00028 0.00032 -0.00101
Cl10 0.00143 -0.00182 0.00326
Cl11 -0.00033 -0.00208 0.00073
Cl12 0.00337 -0.00025 -0.00321
Cl13 0.00093 0.00054 -0.00036
Cl14 0.00059 0.00105 -0.00429
Cl15 0.00089 0.00082 -0.00058
Cl16 -0.00437 0.00487 -0.00047
Cl17 0.00096 0.00137 -0.00317
Cl18 -0.00013 0.00050 0.00079
Cl19 0.00068 -0.00099 -0.00086
Cl20 0.00106 -0.00007 0.00007
Cl21 -0.00032 -0.00014 -0.00093
Cl22 -0.00078 0.00071 -0.00009
Cl23 -0.00086 0.00051 -0.00039
Cl24 -0.00003 0.00093 -0.00022
Cl25 0.00219 -0.00485 -0.00217
Cl26 0.00051 0.00128 0.00111
Cl27 -0.00019 -0.00134 0.00325
K1 -0.00111 -0.00115 -0.00255
K2 0.00000 0.00034 0.00022
Ag1 -0.00078 0.00482 -0.00231
Ag2 -0.00029 -0.00003 -0.00025
Sn1 0.00060 0.00160 0.00325
Sn2 0.03232 0.01154 -0.08517
Sn3 -0.00035 0.00149 0.00055
Sn4 0.00002 0.00399 -0.00142
Sn5 -0.00338 -0.00253 0.00429
Sn6 0.00475 -0.00381 0.00020
Sn7 -0.00135 -0.00065 0.00224
Sn8 -0.00025 0.00196 0.00239
Sn9 -0.00236 -0.00234 -0.00424
Au1 0.00244 0.00187 -0.00241
Au2 -0.00615 0.00046 0.00022
Au3 -0.00087 -0.00071 0.00152
Tl1 0.00101 -0.00034 0.00169
Tl2 0.00047 -0.00093 -0.00266

Cl6 moved by 0.01500 -0.00003 -0.00002
Cl1 0.00018 -0.00016 -0.00021
Cl2 -0.00058 -0.00006 0.00045
Cl3 -0.00015 0.00067 -0.00172
Cl4 0.00061 0.00030 -0.00034
Cl5 -0.00344 0.00289 -0.00075
Cl6 -0.03975 0.03117 0.01071
Cl7 -0.00379 0.00416 -0.00052
Cl8 0.00060 -0.00159 0.00144
Cl9 0.00011 0.00034 -0.00021
Cl10 0.00109 -0.00085 0.00198
Cl11 -0.00020 -0.00204 0.00043
Cl12 0.00327 0.00001 -0.00247
Cl13 0.00448 0.00084 0.00053
Cl14 0.00206 0.00025 -0.00141
Cl15 0.00215 -0.00051 0.00031
Cl16 -0.00022 0.00043 0.00022
Cl17 -0.00002 -0.00045 -0.00033
Cl18 0.00027 -0.00068 0.00015
Cl19 0.00046 -0.00092 0.00030
Cl20 0.00061 0.00014 0.00037
Cl21 -0.00048 -0.00059 -0.00060
Cl22 -0.00118 -0.00009 0.00078
Cl23 -0.00070 0.00050 -0.00050
Cl24 0.00132 -0.00296 -0.00502
Cl25 0.00011 -0.00091 0.00098
Cl26 0.00078 0.00063 0.00075
Cl27 0.00527 0.00128 0.00098
K1 -0.00039 0.00034 -0.00007
K2 -0.00034 0.00042 -0.00043
Ag1 0.00787 -0.00034 -0.01117
Ag2 -0.00074 -0.00034 -0.00001
Sn1 -0.00007 -0.00006 0.00089
Sn2 0.02557 -0.03484 0.00008
Sn3 -0.00015 0.00156 -0.00142
Sn4 -0.00011 0.00149 -0.00108
Sn5 -0.00188 -0.00067 0.00072
Sn6 -0.00013 -0.00040 0.00079
Sn7 -0.00007 0.00021 0.00033
Sn8 -0.00014 -0.00007 0.00349
Sn9 -0.00474 -0.00097 -0.00289
Au1 0.00147 0.00039 0.00021
Au2 -0.00297 -0.00115 0.00146
Au3 -0.00011 -0.00024 0.00052
Tl1 0.00037 0.00002 0.00076
Tl2 0.00370 0.00285 0.00152

Cl6 moved by -0.01500 0.00003 0.00002
Cl1 0.00030 -0.00014 0.00013
Cl2 -0.00041 0.00027 0.00094
Cl3 0.00017 0.00063 -0.00127
Cl4 0.00008 -0.00026 -0.00069
Cl5 0.00237 -0.00352 0.00030
Cl6 0.03828 -0.02934 -0.01056
Cl7 0.00213 -0.00434 -0.00096
Cl8 0.00022 0.00062 -0.00035
Cl9 0.00028 0.00026 0.00078
Cl10 -0.00070 0.00010 -0.00005
Cl11 -0.00037 -0.00015 0.00004
Cl12 -0.00003 0.00143 -0.00035
Cl13 -0.00329 -0.00108 -0.00065
Cl14 -0.00169 0.00091 0.00347
Cl15 0.00215 -0.00055 0.00071
Cl16 0.00050 -0.00072 -0.00104
Cl17 0.00003 -0.00156 0.00140
Cl18 0.00069 0.00059 -0.00246
Cl19 0.00049 0.00042 -0.00023
Cl20 0.00073 0.00000 0.00042
Cl21 -0.00065 -0.00037 -0.00035
Cl22 -0.00118 -0.00014 0.00093
Cl23 -0.00137 0.00054 -0.00030
Cl24 -0.00110 0.00409 0.00336
Cl25 0.00038 -0.00118 -0.00069
Cl26 0.00037 0.00022 0.00043
Cl27 -0.00558 -0.00340 0.00068
K1 0.00004 0.00008 0.00025
K2 0.00042 -0.00003 -0.00030
Ag1 -0.00580 0.00178 0.01006
Ag2 -0.00017 -0.00016 -0.00064
Sn1 -0.00080 -0.00008 0.00012
Sn2 -0.02630 0.03588 0.00041
Sn3 -0.00240 -0.00214 -0.00090
Sn4 -0.00058 -0.00140 0.00006
Sn5 -0.00220 -0.00065 -0.00087
Sn6 -0.00152 0.00106 0.00186
Sn7 -0.00043 0.00024 0.00003
Sn8 0.00107 0.00164 0.00011
Sn9 0.00351 0.00171 0.00036
Au1 0.00123 0.00047 0.00015
Au2 0.00284 0.00143 -0.00159
Au3 0.00072 0.00024 -0.00085
Tl1 0.00078 -0.00024 0.00006
Tl2 -0.00322 -0.00315 -0.00200

Cl6 moved by -0.00268 0.01476 0.00003
Cl1 0.00039 -0.00021 0.00024
Cl2 -0.00045 0.00039 0.00122
Cl3 -0.00025 -0.00032 -0.00014
Cl4 0.00022 0.00009 -0.00101
Cl5 -0.00098 0.00419 -0.00564
Cl6 0.03752 -0.10865 0.01197
Cl7 0.00153 0.00553 0.00017
Cl8 -0.00021 0.00209 -0.00120
Cl9 0.00026 0.00038 0.00106
Cl10 -0.00057 0.00222 -0.00185
Cl11 0.00013 0.00238 -0.00043
Cl12 -0.00047 0.00236 0.00014
Cl13 -0.00122 -0.00168 0.00071
Cl14 -0.00016 -0.00021 0.00125
Cl15 0.00221 -0.00079 0.00088
Cl16 -0.00108 0.00244 0.00123
Cl17 -0.00016 -0.00224 0.00222
Cl18 -0.00049 0.00271 -0.00371
Cl19 0.00022 0.00166 -0.00092
Cl20 0.00072 -0.00004 0.00041
Cl21 -0.00064 -0.00024 -0.00040
Cl22 -0.00124 -0.00024 0.00111
Cl23 -0.00149 0.00039 -0.00025
Cl24 -0.00149 0.00553 0.00444
Cl25 0.00055 -0.00160 -0.00001
Cl26 0.00088 -0.00150 -0.00013
Cl27 -0.00197 -0.00175 -0.00001
K1 -0.00009 -0.00122 0.00091
K2 0.00029 -0.00008 -0.00021
Ag1 0.00256 -0.00001 -0.00558
Ag2 -0.00025 0.00008 -0.00038
Sn1 -0.00058 0.00046 -0.00051
Sn2 -0.04196 0.09306 -0.00153
Sn3 -0.00263 -0.00483 -0.00054
Sn4 -0.00064 -0.00605 0.00130
Sn5 -0.00162 0.00049 -0.00036
Sn6 0.00055 -0.00168 0.00332
Sn7 -0.00040 0.00044 -0.00008
Sn8 0.00151 0.00188 -0.00108
Sn9 0.00275 0.00547 0.00107
Au1 0.00129 0.00073 0.00003
Au2 0.00598 0.00114 -0.00408
Au3 0.00129 0.00063 -0.00134
Tl1 0.00057 -0.00030 -0.00057
Tl2 -0.00040 -0.00307 -0.00173

Cl6 moved by 0.00268 -0.01476 -0.00003
Cl1 0.00009 -0.00008 -0.00032
Cl2 -0.00055 -0.00018 0.00017
Cl3 0.00027 0.00163 -0.00285
Cl4 0.00046 -0.00007 -0.00002
Cl5 -0.00008 -0.00465 0.00496
Cl6 -0.03569 0.10410 -0.01203
Cl7 -0.00316 -0.00548 -0.00162
Cl8 0.00106 -0.00310 0.00231
Cl9 0.00012 0.00022 -0.00049
Cl10 0.00095 -0.00299 0.00378
Cl11 -0.00072 -0.00460 0.00090
Cl12 0.00370 -0.00092 -0.00294
Cl13 0.00225 0.00142 -0.00087
Cl14 0.00061 0.00134 0.00071
Cl15 0.00209 -0.00027 0.00014
Cl16 0.00136 -0.00275 -0.00207
Cl17 0.00017 0.00023 -0.00115
Cl18 0.00144 -0.00278 0.00138
Cl19 0.00073 -0.00215 0.00101
Cl20 0.00063 0.00018 0.00038
Cl21 -0.00050 -0.00072 -0.00055
Cl22 -0.00112 0.00001 0.00060
Cl23 -0.00057 0.00065 -0.00055
Cl24 0.00170 -0.00436 -0.00606
Cl25 -0.00006 -0.00049 0.00027
Cl26 0.00026 0.00237 0.00131
Cl27 0.00151 -0.00046 0.00168
K1 -0.00025 0.00163 -0.00071
K2 -0.00021 0.00047 -0.00052
Ag1 -0.00075 0.00151 0.00520
Ag2 -0.00066 -0.00057 -0.00028
Sn1 -0.00029 -0.00060 0.00152
Sn2 0.03826 -0.08602 0.00177
Sn3 0.00008 0.00424 -0.00180
Sn4 -0.00006 0.00618 -0.00231
Sn5 -0.00245 -0.00180 0.00024
Sn6 -0.00220 0.00237 -0.00067
Sn7 -0.00010 0.00001 0.00044
Sn8 -0.00058 -0.00030 0.00467
Sn9 -0.00393 -0.00473 -0.00358
Au1 0.00141 0.00012 0.00033
Au2 -0.00604 -0.00088 0.00392
Au3 -0.00067 -0.00064 0.00099
Tl1 0.00059 0.00008 0.00140
Tl2 0.00088 0.00282 0.00133

Cl6 moved by -0.00047 -0.00431 0.01436
Cl1 0.00038 -0.00019 0.00017
Cl2 -0.00062 0.00016 0.00093
Cl3 0.00015 0.00070 -0.00117
Cl4 0.00034 -0.00003 -0.00053
Cl5 0.00344 -0.01203 0.00341
Cl6 0.00176 0.04319 -0.04402
Cl7 -0.00165 0.00088 -0.00183
Cl8 0.00074 -0.00119 0.00088
Cl9 0.00033 0.00006 0.00059
Cl10 0.00026 -0.00052 0.00086
Cl11 -0.00052 -0.00221 0.00008
Cl12 0.00177 0.00043 -0.00148
Cl13 0.00196 0.00033 -0.00062
Cl14 -0.00184 0.00149 0.00393
Cl15 0.00216 -0.00036 0.00078
Cl16 0.00055 -0.00064 -0.00038
Cl17 -0.00014 -0.00092 0.00041
Cl18 0.00074 -0.00028 -0.00109
Cl19 0.00080 -0.00193 0.00190
Cl20 0.00065 0.00009 0.00052
Cl21 -0.00058 -0.00039 -0.00020
Cl22 -0.00125 -0.00019 0.00105
Cl23 -0.00114 0.00052 -0.00039
Cl24 -0.00141 0.00341 0.00191
Cl25 -0.00007 -0.00103 -0.00043
Cl26 0.00048 0.00049 0.00041
Cl27 -0.00314 -0.00189 0.00110
K1 0.00004 0.00058 0.00058
K2 0.00007 0.00043 -0.00050
Ag1 -0.01323 0.00018 0.02185
Ag2 -0.00047 -0.00027 -0.00054
Sn1 -0.00035 0.00000 -0.00039
Sn2 0.01186 -0.03415 0.01094
Sn3 -0.00151 0.00107 -0.00140
Sn4 -0.00011 0.00120 -0.00006
Sn5 -0.00215 -0.00139 -0.00189
Sn6 -0.00194 0.00121 0.00074
Sn7 -0.00016 0.00014 -0.00042
Sn8 0.00074 0.00135 0.00103
Sn9 -0.00061 -0.00072 0.00069
Au1 0.00124 0.00042 0.00010
Au2 -0.00084 0.00023 -0.00028
Au3 0.00053 -0.00052 -0.00023
Tl1 0.00057 -0.00018 0.00019
Tl2 0.00214 0.00243 0.00279

Cl6 moved by 0.00047 0.00431 -0.01436
Cl1 0.00010 -0.00010 -0.00025
Cl2 -0.00038 0.00005 0.00046
Cl3 -0.00013 0.00060 -0.00182
Cl4 0.00035 0.00006 -0.00050
Cl5 -0.00455 0.01179 -0.00411
Cl6 -0.00369 -0.04106 0.04444
Cl7 -0.00004 -0.00107 0.00033
Cl8 0.00007 0.00022 0.00021
Cl9 0.00005 0.00053 -0.00002
Cl10 0.00013 -0.00024 0.00108
Cl11 -0.00007 -0.00002 0.00038
Cl12 0.00148 0.00100 -0.00134
Cl13 -0.00088 -0.00057 0.00044
Cl14 0.00222 -0.00033 -0.00189
Cl15 0.00213 -0.00069 0.00025
Cl16 -0.00028 0.00035 -0.00044
Cl17 0.00014 -0.00108 0.00065
Cl18 0.00022 0.00020 -0.00122
Cl19 0.00018 0.00136 -0.00173
Cl20 0.00070 0.00005 0.00028
Cl21 -0.00056 -0.00057 -0.00075
Cl22 -0.00112 -0.00004 0.00066
Cl23 -0.00093 0.00051 -0.00041
Cl24 0.00165 -0.00228 -0.00354
Cl25 0.00058 -0.00106 0.00070
Cl26 0.00066 0.00036 0.00076
Cl27 0.00278 -0.00028 0.00054
K1 -0.00038 -0.00017 -0.00039
K2 0.00002 -0.00003 -0.00023
Ag1 0.01607 0.00122 -0.02347
Ag2 -0.00044 -0.00022 -0.00012
Sn1 -0.00052 -0.00013 0.00140
Sn2 -0.01278 0.03465 -0.01004
Sn3 -0.00105 -0.00163 -0.00092
Sn4 -0.00057 -0.00109 -0.00096
Sn5 -0.00192 0.00006 0.00172
Sn6 0.00032 -0.00057 0.00191
Sn7 -0.00035 0.00031 0.00078
Sn8 0.00019 0.00023 0.00254
Sn9 -0.00060 0.00144 -0.00318
Au1 0.00146 0.00044 0.00026
Au2 0.00071 0.00001 0.00016
Au3 0.00007 0.00051 -0.00008
Tl1 0.00059 -0.00004 0.00064
Tl2 -0.00166 -0.00267 -0.00316

Cl7 moved by 0.01500 -0.00003 -0.00002
Cl1 0.00038 -0.00008 0.00003
Cl2 -0.00042 0.00003 0.00053
Cl3 -0.00001 0.00060 -0.00126
Cl4 0.00042 -0.00011 -0.00017
Cl5 -0.00246 -0.00064 0.00264
Cl6 -0.00343 0.00301 -0.00060
Cl7 -0.09794 -0.04708 -0.04004
Cl8 -0.00085 0.00023 0.00154
Cl9 -0.00048 0.00047 0.00025
Cl10 0.00226 -0.00109 0.00254
Cl11 0.00018 -0.00135 0.00026
Cl12 0.00663 0.00126 -0.00158
Cl13 0.00450 -0.00051 -0.00151
Cl14 0.00050 0.00104 -0.00032
Cl15 0.00222 -0.00065 0.00034
Cl16 0.00025 -0.00024 -0.00027
Cl17 0.00177 -0.00007 -0.00281
Cl18 0.00033 -0.00051 -0.00065
Cl19 0.00027 -0.00046 0.00004
Cl20 0.00071 -0.00010 0.00046
Cl21 -0.00062 -0.00067 -0.00081
Cl22 -0.00158 -0.00080 0.00147
Cl23 -0.00103 0.00050 -0.00042
Cl24 -0.00015 0.00084 -0.00078
Cl25 0.00009 -0.00079 0.00026
Cl26 0.00091 0.00126 0.00068
Cl27 0.00236 -0.00185 0.00168
K1 0.00011 -0.00130 0.00233
K2 -0.00042 -0.00018 -0.00050
Ag1 0.00143 0.00087 -0.00020
Ag2 -0.00070 -0.00030 -0.00036
Sn1 -0.00046 0.00003 0.00026
Sn2 0.09318 0.04670 0.03652
Sn3 0.00223 -0.00098 -0.00268
Sn4 -0.00423 0.00431 -0.00034
Sn5 -0.00196 -0.00025 0.00055
Sn6 -0.00080 0.00072 0.00085
Sn7 0.00048 0.00144 -0.00016
Sn8 0.00070 0.00060 0.00158
Sn9 -0.00458 -0.00189 -0.00186
Au1 0.00155 0.00038 0.00023
Au2 -0.00439 0.00044 0.00316
Au3 0.00260 -0.00209 -0.00062
Tl1 0.00017 -0.00024 0.00014
Tl2 0.00025 -0.00050 -0.00041

Cl7 moved by -0.01500 0.00003 0.00002
Cl1 0.00009 -0.00021 -0.00011
Cl2 -0.00057 0.00018 0.00086
Cl3 0.00004 0.00070 -0.00173
Cl4 0.00028 0.00015 -0.00086
Cl5 0.00143 0.00007 -0.00312
Cl6 0.00249 -0.00066 0.00017
Cl7 0.10026 0.05009 0.04079
Cl8 0.00165 -0.00119 -0.00048
Cl9 0.00086 0.00013 0.00031
Cl10 -0.00186 0.00035 -0.00062
Cl11 -0.00074 -0.00083 0.00020
Cl12 -0.00328 0.00024 -0.00118
Cl13 -0.00341 0.00019 0.00137
Cl14 -0.00005 0.00010 0.00230
Cl15 0.00208 -0.00042 0.00069
Cl16 0.00002 -0.00006 -0.00055
Cl17 -0.00177 -0.00195 0.00396
Cl18 0.00062 0.00042 -0.00166
Cl19 0.00069 -0.00005 0.00003
Cl20 0.00063 0.00025 0.00033
Cl21 -0.00051 -0.00029 -0.00014
Cl22 -0.00078 0.00057 0.00024
Cl23 -0.00104 0.00053 -0.00038
Cl24 0.00037 0.00031 -0.00084
Cl25 0.00040 -0.00130 -0.00001
Cl26 0.00024 -0.00042 0.00049
Cl27 -0.00274 -0.00036 -0.00005
K1 -0.00043 0.00169 -0.00212
K2 0.00051 0.00058 -0.00023
Ag1 0.00040 0.00061 -0.00021
Ag2 -0.00022 -0.00019 -0.00029
Sn1 -0.00041 -0.00018 0.00076
Sn2 -0.09805 -0.04948 -0.03847
Sn3 -0.00480 0.00044 0.00043
Sn4 0.00348 -0.00423 -0.00066
Sn5 -0.00213 -0.00108 -0.00068
Sn6 -0.00086 -0.00006 0.00179
Sn7 -0.00098 -0.00099 0.00052
Sn8 0.00023 0.00100 0.00202
Sn9 0.00332 0.00266 -0.00066
Au1 0.00115 0.00047 0.00012
Au2 0.00429 -0.00023 -0.00334
Au3 -0.00212 0.00217 0.00034
Tl1 0.00099 0.00002 0.00068
Tl2 0.00023 0.00028 0.00000

Cl7 moved by -0.00268 0.01476 0.00003
Cl1 0.00030 -0.00010 0.00005
Cl2 -0.00072 0.00043 0.00126
Cl3 -0.00006 0.00055 -0.00112
Cl4 0.00022 -0.00023 -0.00040
Cl5 0.00071 -0.00162 0.00289
Cl6 0.00419 0.00699 0.00281
Cl7 -0.03084 -0.03615 -0.01234
Cl8 -0.00007 0.00079 0.00115
Cl9 0.00041 0.00020 0.00056
Cl10 0.00102 -0.00053 0.00145
Cl11 -0.00038 -0.00081 -0.00001
Cl12 0.00396 0.00086 -0.00149
Cl13 -0.00072 0.00161 -0.00059
Cl14 0.00021 0.00065 0.00050
Cl15 0.00222 -0.00063 0.00046
Cl16 0.00019 -0.00009 -0.00028
Cl17 0.00026 -0.00150 -0.00025
Cl18 -0.00030 -0.00048 -0.00189
Cl19 0.00028 0.00088 0.00050
Cl20 0.00071 0.00000 0.00041
Cl21 -0.00056 -0.00066 -0.00101
Cl22 -0.00132 -0.00023 0.00081
Cl23 -0.00101 0.00062 -0.00031
Cl24 -0.00016 0.00102 -0.00066
Cl25 0.00026 -0.00089 0.00032
Cl26 0.00058 0.00070 0.00064
Cl27 -0.00053 -0.00087 0.00139
K1 0.00019 0.00488 -0.00428
K2 -0.00019 -0.00022 -0.00042
Ag1 0.00148 0.00010 -0.00133
Ag2 -0.00044 -0.00029 -0.00052
Sn1 -0.00036 -0.00030 -0.00010
Sn2 0.02551 0.02377 0.01076
Sn3 -0.00055 -0.00103 -0.00247
Sn4 0.00006 0.00123 0.00056
Sn5 -0.00195 -0.00048 0.00033
Sn6 -0.00092 0.00110 0.00185
Sn7 -0.00004 0.00060 0.00036
Sn8 0.00054 0.00069 0.00145
Sn9 -0.00034 -0.00045 -0.00191
Au1 0.00135 0.00035 0.00032
Au2 -0.00234 -0.00039 0.00121
Au3 -0.00137 0.00106 -0.00024
Tl1 0.00051 -0.00009 0.00023
Tl2 0.00002 -0.00106 -0.00066

Cl7 moved by 0.00268 -0.01476 -0.00003
Cl1 0.00018 -0.00019 -0.00013
Cl2 -0.00028 -0.00022 0.00014
Cl3 0.00008 0.00075 -0.00186
Cl4 0.00047 0.00026 -0.00063
Cl5 -0.00177 0.00106 -0.00334
Cl6 -0.00527 -0.00487 -0.00336
Cl7 0.02961 0.03584 0.01136
Cl8 0.00086 -0.00168 -0.00007
Cl9 -0.00002 0.00040 0.00001
Cl10 -0.00062 -0.00023 0.00050
Cl11 -0.00019 -0.00138 0.00047
Cl12 -0.00067 0.00058 -0.00133
Cl13 0.00186 -0.00191 0.00044
Cl14 0.00024 0.00049 0.00146
Cl15 0.00207 -0.00043 0.00057
Cl16 0.00009 -0.00021 -0.00055
Cl17 -0.00024 -0.00050 0.00130
Cl18 0.00124 0.00039 -0.00044
Cl19 0.00068 -0.00136 -0.00042
Cl20 0.00064 0.00015 0.00038
Cl21 -0.00057 -0.00031 0.00005
Cl22 -0.00105 0.00000 0.00090
Cl23 -0.00105 0.00041 -0.00049
Cl24 0.00038 0.00014 -0.00096
Cl25 0.00023 -0.00120 -0.00006
Cl26 0.00056 0.00016 0.00053
Cl27 0.00016 -0.00131 0.00028
K1 -0.00048 -0.00428 0.00423
K2 0.00027 0.00061 -0.00031
Ag1 0.00033 0.00137 0.00093
Ag2 -0.00047 -0.00021 -0.00014
Sn1 -0.00050 0.00014 0.00111
Sn2 -0.02688 -0.02326 -0.01047
Sn3 -0.00199 0.00043 0.00015
Sn4 -0.00076 -0.00110 -0.00155
Sn5 -0.00212 -0.00083 -0.00046
Sn6 -0.00073 -0.00042 0.00081
Sn7 -0.00045 -0.00014 0.00000
Sn8 0.00039 0.00090 0.00214
Sn9 -0.00086 0.00117 -0.00063
Au1 0.00135 0.00050 0.00004
Au2 0.00220 0.00064 -0.00134
Au3 0.00197 -0.00105 -0.00010
Tl1 0.00064 -0.00013 0.00059
Tl2 0.00048 0.00083 0.00026

Cl7 moved by -0.00047 -0.00431 0.01436
Cl1 0.00037 -0.00015 0.00010
Cl2 -0.00060 0.00038 0.00104
Cl3 0.00005 0.00069 -0.00111
Cl4 0.00043 0.00002 -0.00047
Cl5 0.00607 0.00437 0.00901
Cl6 -0.00141 0.00022 -0.00189
Cl7 -0.02259 -0.00420 -0.04017
Cl8 0.00065 -0.00054 0.00001
Cl9 0.00029 0.00024 0.00043
Cl10 -0.00004 -0.00032 0.00050
Cl11 -0.00043 -0.00096 0.00002
Cl12 0.00251 0.00109 -0.00114
Cl13 0.00154 -0.00078 -0.00041
Cl14 0.00034 0.00079 0.00075
Cl15 0.00203 -0.00069 0.00064
Cl16 0.00040 -0.00048 -0.00029
Cl17 -0.00500 -0.00305 0.00512
Cl18 0.00122 0.00000 -0.00058
Cl19 0.00048 0.00013 0.00019
Cl20 0.00067 0.00004 0.00052
Cl21 -0.00054 -0.00032 0.00031
Cl22 -0.00128 -0.00050 0.00156
Cl23 -0.00101 0.00059 -0.00028
Cl24 0.00017 0.00027 -0.00052
Cl25 0.00020 -0.00081 0.00044
Cl26 0.00062 0.00024 0.00037
Cl27 -0.00092 -0.00067 0.00067
K1 -0.00054 -0.00654 0.00814
K2 0.00001 0.00025 -0.00037
Ag1 0.00110 0.00018 0.00005
Ag2 -0.00046 -0.00027 -0.00050
Sn1 -0.00060 -0.00036 -0.00038
Sn2 0.01886 0.00846 0.01854
Sn3 -0.00167 -0.00089 -0.00086
Sn4 0.00032 0.00004 0.00079
Sn5 -0.00077 0.00127 -0.00035
Sn6 -0.00165 0.00099 0.00019
Sn7 -0.00026 0.00046 -0.00084
Sn8 0.00057 0.00061 0.00110
Sn9 -0.00071 0.00006 0.00015
Au1 0.00122 0.00031 0.00009
Au2 -0.00076 0.00017 -0.00078
Au3 0.00037 -0.00023 0.00001
Tl1 0.00056 -0.00022 0.00012
Tl2 0.00017 0.00013 0.00006

Cl7 moved by 0.00047 0.00431 -0.01436
Cl1 0.00011 -0.00014 -0.00018
Cl2 -0.00040 -0.00017 0.00035
Cl3 -0.00004 0.00060 -0.00187
Cl4 0.00026 0.00001 -0.00056
Cl5 -0.00727 -0.00509 -0.00976
Cl6 0.00044 0.00217 0.00144
Cl7 0.02083 0.00368 0.03877
Cl8 0.00015 -0.00040 0.00106
Cl9 0.00008 0.00036 0.00013
Cl10 0.00043 -0.00044 0.00144
Cl11 -0.00014 -0.00123 0.00045
Cl12 0.00078 0.00036 -0.00169
Cl13 -0.00045 0.00053 0.00023
Cl14 0.00010 0.00035 0.00120
Cl15 0.00226 -0.00037 0.00038
Cl16 -0.00013 0.00019 -0.00053
Cl17 0.00485 0.00099 -0.00390
Cl18 -0.00027 -0.00008 -0.00174
Cl19 0.00048 -0.00063 -0.00012
Cl20 0.00067 0.00010 0.00027
Cl21 -0.00059 -0.00065 -0.00126
Cl22 -0.00108 0.00026 0.00017
Cl23 -0.00105 0.00045 -0.00051
Cl24 0.00004 0.00088 -0.00109
Cl25 0.00029 -0.00128 -0.00018
Cl26 0.00052 0.00062 0.00080
Cl27 0.00055 -0.00152 0.00100
K1 0.00026 0.00742 -0.00836
K2 0.00008 0.00015 -0.00035
Ag1 0.00072 0.00130 -0.00047
Ag2 -0.00045 -0.00022 -0.00016
Sn1 -0.00026 0.00022 0.00140
Sn2 -0.01949 -0.00803 -0.01764
Sn3 -0.00087 0.00029 -0.00144
Sn4 -0.00103 0.00007 -0.00179
Sn5 -0.00327 -0.00254 0.00023
Sn6 0.00002 -0.00033 0.00246
Sn7 -0.00024 0.00000 0.00120
Sn8 0.00036 0.00098 0.00248
Sn9 -0.00051 0.00067 -0.00267
Au1 0.00148 0.00055 0.00026
Au2 0.00062 0.00008 0.00066
Au3 0.00025 0.00022 -0.00033
Tl1 0.00060 0.00000 0.00070
Tl2 0.00032 -0.00036 -0.00048

Cl8 moved by 0.01500 -0.00003 -0.00002
Cl1 0.00103 -0.00029 0.00053
Cl2 0.00140 -0.00102 -0.00230
Cl3 0.00035 0.00088 -0.00224
Cl4 0.00060 0.00021 -0.00057
Cl5 -0.00087 -0.00047 -0.00011
Cl6 -0.00031 0.00057 -0.00005
Cl7 -0.00209 -0.00079 -0.00073
Cl8 -0.05136 -0.02388 0.04304
Cl9 -0.00363 -0.00142 0.00279
Cl10 0.00167 -0.00103 0.00205
Cl11 0.00064 -0.00159 0.00046
Cl12 0.00365 -0.00018 -0.00183
Cl13 0.00190 0.00271 -0.00089
Cl14 0.00075 0.00108 0.00140
Cl15 0.00256 -0.00061 0.00061
Cl16 0.00029 -0.00035 -0.00046
Cl17 0.00026 0.00217 -0.00068
Cl18 0.00056 0.00017 -0.00077
Cl19 0.00325 -0.00188 -0.00472
Cl20 0.00040 0.00015 0.00042
Cl21 -0.00071 -0.00078 -0.00126
Cl22 -0.00132 -0.00018 0.00083
Cl23 -0.00106 0.00047 -0.00057
Cl24 -0.00011 0.00086 -0.00178
Cl25 -0.00008 -0.00082 -0.00009
Cl26 0.00224 0.00357 0.00000
Cl27 0.00040 -0.00087 0.00106
K1 0.00029 -0.00015 -0.00041
K2 0.00517 0.00171 0.00309
Ag1 0.00132 0.00023 0.00006
Ag2 -0.00055 -0.00034 -0.00030
Sn1 -0.00147 0.00104 0.00180
Sn2 0.00117 0.00024 0.00007
Sn3 0.04155 0.02413 -0.03887
Sn4 -0.00494 0.00146 -0.00098
Sn5 -0.00353 -0.00159 -0.00032
Sn6 -0.00101 0.00034 0.00142
Sn7 0.00063 0.00067 0.00092
Sn8 0.00082 0.00055 0.00264
Sn9 -0.00230 -0.00208 -0.00040
Au1 0.00149 0.00057 0.00000
Au2 -0.00004 -0.00022 -0.00027
Au3 0.00117 -0.00318 -0.00267
Tl1 0.00001 -0.00017 0.00040
Tl2 -0.00020 0.00009 -0.00031

Cl8 moved by -0.01500 0.00003 0.00002
Cl1 -0.00055 0.00000 -0.00060
Cl2 -0.00239 0.00123 0.00367
Cl3 -0.00033 0.00042 -0.00075
Cl4 0.00009 -0.00018 -0.00046
Cl5 -0.00020 -0.00012 -0.00037
Cl6 -0.00068 0.00180 -0.00040
Cl7 0.00041 0.00062 -0.00076
Cl8 0.05262 0.02359 -0.04423
Cl9 0.00404 0.00204 -0.00226
Cl10 -0.00127 0.00027 -0.00012
Cl11 -0.00120 -0.00061 0.00001
Cl12 -0.00038 0.00161 -0.00098
Cl13 -0.00085 -0.00296 0.00073
Cl14 -0.00030 0.00006 0.00058
Cl15 0.00174 -0.00045 0.00042
Cl16 -0.00002 0.00006 -0.00036
Cl17 -0.00024 -0.00418 0.00176
Cl18 0.00039 -0.00026 -0.00155
Cl19 -0.00232 0.00142 0.00490
Cl20 0.00094 -0.00001 0.00037
Cl21 -0.00043 -0.00018 0.00031
Cl22 -0.00104 -0.00005 0.00088
Cl23 -0.00101 0.00056 -0.00023
Cl24 0.00033 0.00029 0.00017
Cl25 0.00057 -0.00128 0.00035
Cl26 -0.00104 -0.00267 0.00115
Cl27 -0.00080 -0.00131 0.00060
K1 -0.00064 0.00058 0.00060
K2 -0.00472 -0.00117 -0.00353
Ag1 0.00050 0.00126 -0.00047
Ag2 -0.00036 -0.00015 -0.00036
Sn1 0.00059 -0.00118 -0.00079
Sn2 -0.00204 0.00018 0.00042
Sn3 -0.04492 -0.02557 0.03845
Sn4 0.00423 -0.00138 -0.00004
Sn5 -0.00054 0.00027 0.00018
Sn6 -0.00063 0.00032 0.00122
Sn7 -0.00113 -0.00022 -0.00056
Sn8 0.00011 0.00104 0.00095
Sn9 0.00110 0.00281 -0.00212
Au1 0.00120 0.00028 0.00036
Au2 -0.00007 0.00046 0.00011
Au3 -0.00058 0.00313 0.00240
Tl1 0.00115 -0.00005 0.00042
Tl2 0.00067 -0.00032 -0.00010

Cl8 moved by -0.00268 0.01476 0.00003
Cl1 0.00036 -0.00026 0.00003
Cl2 0.00041 -0.00061 -0.00086
Cl3 0.00003 0.00051 -0.00164
Cl4 0.00036 0.00005 -0.00049
Cl5 -0.00059 -0.00008 -0.00011
Cl6 -0.00163 0.00371 -0.00030
Cl7 0.00008 0.00137 -0.00039
Cl8 -0.01360 -0.03442 0.01393
Cl9 0.00054 0.00024 -0.00213
Cl10 0.00036 -0.00068 0.00129
Cl11 0.00012 -0.00173 0.00046
Cl12 0.00134 0.00069 -0.00156
Cl13 0.00315 0.00495 -0.00071
Cl14 0.00032 0.00080 0.00111
Cl15 0.00218 -0.00040 0.00052
Cl16 0.00008 -0.00015 -0.00047
Cl17 0.00014 0.00003 0.00022
Cl18 0.00068 0.00021 -0.00060
Cl19 -0.00429 -0.00117 0.00593
Cl20 0.00063 0.00014 0.00051
Cl21 -0.00054 -0.00038 -0.00014
Cl22 -0.00114 0.00000 0.00086
Cl23 -0.00102 0.00049 -0.00050
Cl24 0.00018 0.00059 -0.00190
Cl25 0.00024 -0.00111 0.00000
Cl26 0.00121 0.00126 0.00031
Cl27 0.00004 -0.00095 0.00083
K1 -0.00240 0.00701 0.00696
K2 -0.00009 0.00059 -0.00033
Ag1 0.00098 0.00029 0.00049
Ag2 -0.00050 -0.00020 -0.00033
Sn1 -0.00035 0.00096 0.00056
Sn2 -0.00082 -0.00194 -0.00032
Sn3 0.01536 0.02132 -0.02298
Sn4 -0.00085 0.00080 -0.00088
Sn5 -0.00237 -0.00132 -0.00016
Sn6 -0.00080 0.00024 0.00100
Sn7 -0.00025 -0.00025 -0.00013
Sn8 0.00028 0.00050 0.00281
Sn9 -0.00206 -0.00041 0.00027
Au1 0.00140 0.00056 0.00020
Au2 -0.00009 0.00001 -0.00014
Au3 0.00190 -0.00124 -0.00182
Tl1 0.00045 -0.00019 0.00058
Tl2 0.00056 0.00017 0.00005

Cl8 moved by 0.00268 -0.01476 -0.00003
Cl1 0.00012 -0.00004 -0.00012
Cl2 -0.00139 0.00081 0.00223
Cl3 -0.00001 0.00079 -0.00136
Cl4 0.00033 -0.00002 -0.00054
Cl5 -0.00049 -0.00050 -0.00038
Cl6 0.00060 -0.00129 -0.00015
Cl7 -0.00177 -0.00160 -0.00110
Cl8 0.01446 0.03310 -0.01257
Cl9 -0.00017 0.00038 0.00269
Cl10 0.00003 -0.00007 0.00065
Cl11 -0.00069 -0.00046 0.00001
Cl12 0.00191 0.00075 -0.00125
Cl13 -0.00200 -0.00504 0.00056
Cl14 0.00013 0.00034 0.00087
Cl15 0.00212 -0.00067 0.00051
Cl16 0.00019 -0.00015 -0.00035
Cl17 -0.00012 -0.00201 0.00084
Cl18 0.00027 -0.00030 -0.00172
Cl19 0.00522 0.00069 -0.00580
Cl20 0.00072 0.00001 0.00028
Cl21 -0.00060 -0.00058 -0.00081
Cl22 -0.00122 -0.00023 0.00085
Cl23 -0.00104 0.00054 -0.00029
Cl24 0.00003 0.00057 0.00025
Cl25 0.00025 -0.00098 0.00025
Cl26 -0.00005 -0.00039 0.00086
Cl27 -0.00042 -0.00123 0.00084
K1 0.00213 -0.00674 -0.00707
K2 0.00013 -0.00021 -0.00044
Ag1 0.00084 0.00118 -0.00088
Ag2 -0.00042 -0.00029 -0.00032
Sn1 -0.00052 -0.00109 0.00047
Sn2 -0.00003 0.00233 0.00082
Sn3 -0.01798 -0.02155 0.02069
Sn4 0.00014 -0.00073 -0.00014
Sn5 -0.00171 0.00000 0.00002
Sn6 -0.00084 0.00042 0.00165
Sn7 -0.00025 0.00070 0.00049
Sn8 0.00065 0.00109 0.00081
Sn9 0.00083 0.00116 -0.00277
Au1 0.00130 0.00030 0.00016
Au2 0.00000 0.00024 -0.00002
Au3 -0.00132 0.00120 0.00151
Tl1 0.00070 -0.00003 0.00025
Tl2 -0.00007 -0.00039 -0.00046

Cl8 moved by -0.00047 -0.00431 0.01436
Cl1 0.00008 -0.00003 0.00004
Cl2 -0.00249 0.00132 0.00395
Cl3 -0.00032 0.00024 -0.00032
Cl4 0.00037 0.00014 -0.00023
Cl5 -0.00007 -0.00010 -0.00040
Cl6 0.00067 -0.00104 -0.00032
Cl7 -0.00003 0.00032 -0.00111
Cl8 0.05227 0.03301 -0.09289
Cl9 -0.00002 -0.00373 0.00965
Cl10 -0.00141 0.00042 -0.00060
Cl11 -0.00117 -0.00043 -0.00046
Cl12 0.00098 0.00117 -0.00138
Cl13 -0.00089 -0.00223 0.00005
Cl14 0.00002 0.00049 0.00068
Cl15 0.00195 -0.00057 0.00045
Cl16 0.00007 0.00003 -0.00003
Cl17 -0.00048 -0.00362 0.00133
Cl18 0.00126 0.00086 0.00095
Cl19 -0.00378 0.00225 0.00382
Cl20 0.00062 0.00024 0.00059
Cl21 -0.00044 -0.00007 0.00086
Cl22 -0.00120 -0.00025 0.00108
Cl23 -0.00106 0.00043 0.00009
Cl24 -0.00007 -0.00033 0.00404
Cl25 0.00041 -0.00127 0.00080
Cl26 -0.00116 -0.00320 0.00087
Cl27 -0.00101 -0.00135 0.00047
K1 -0.00093 0.00215 0.00222
K2 0.00583 0.00173 0.00510
Ag1 0.00059 0.00205 -0.00145
Ag2 -0.00046 -0.00029 -0.00077
Sn1 0.00014 -0.00133 -0.00142
Sn2 -0.00223 0.00158 0.00088
Sn3 -0.05036 -0.03756 0.06731
Sn4 0.00250 -0.00167 0.00123
Sn5 -0.00089 0.00010 -0.00006
Sn6 -0.00085 -0.00016 -0.00078
Sn7 -0.00068 -0.00043 -0.00111
Sn8 0.00160 0.00243 -0.00310
Sn9 0.00112 0.00314 -0.00162
Au1 0.00132 0.00015 0.00012
Au2 -0.00018 0.00034 0.00043
Au3 0.00005 0.00490 0.00179
Tl1 0.00084 0.00025 0.00005
Tl2 -0.00053 -0.00010 -0.00082

Cl8 moved by 0.00047 0.00431 -0.01436
Cl1 0.00039 -0.00026 -0.00013
Cl2 0.00149 -0.00112 -0.00257
Cl3 0.00034 0.00106 -0.00267
Cl4 0.00032 -0.00011 -0.00080
Cl5 -0.00101 -0.00049 -0.00007
Cl6 -0.00166 0.00342 -0.00012
Cl7 -0.00164 -0.00048 -0.00037
Cl8 -0.04808 -0.03194 0.08993
Cl9 0.00041 0.00420 -0.00874
Cl10 0.00179 -0.00117 0.00255
Cl11 0.00059 -0.00176 0.00093
Cl12 0.00225 0.00028 -0.00143
Cl13 0.00193 0.00194 -0.00018
Cl14 0.00042 0.00064 0.00129
Cl15 0.00235 -0.00049 0.00057
Cl16 0.00020 -0.00033 -0.00079
Cl17 0.00050 0.00163 -0.00027
Cl18 -0.00031 -0.00095 -0.00326
Cl19 0.00464 -0.00268 -0.00367
Cl20 0.00073 -0.00010 0.00020
Cl21 -0.00069 -0.00090 -0.00182
Cl22 -0.00116 0.00002 0.00062
Cl23 -0.00099 0.00061 -0.00088
Cl24 0.00028 0.00149 -0.00576
Cl25 0.00007 -0.00082 -0.00055
Cl26 0.00235 0.00409 0.00031
Cl27 0.00063 -0.00083 0.00121
K1 0.00064 -0.00188 -0.00217
K2 -0.00560 -0.00126 -0.00580
Ag1 0.00124 -0.00060 0.00105
Ag2 -0.00046 -0.00021 0.00012
Sn1 -0.00100 0.00119 0.00244
Sn2 0.00136 -0.00118 -0.00040
Sn3 0.04431 0.03510 -0.06583
Sn4 -0.00318 0.00174 -0.00228
Sn5 -0.00318 -0.00142 -0.00007
Sn6 -0.00080 0.00082 0.00343
Sn7 0.00019 0.00089 0.00148
Sn8 -0.00068 -0.00085 0.00670
Sn9 -0.00233 -0.00240 -0.00093
Au1 0.00138 0.00070 0.00024
Au2 0.00008 -0.00011 -0.00059
Au3 0.00055 -0.00489 -0.00208
Tl1 0.00031 -0.00047 0.00079
Tl2 0.00102 -0.00012 0.00040

Cl9 moved by 0.01500 -0.00003 -0.00002
Cl1 0.00427 0.00044 0.00160
Cl2 0.00048 -0.00014 -0.00027
Cl3 0.00031 0.00066 -0.00129
Cl4 0.00054 0.00016 -0.00024
Cl5 -0.00065 -0.00040 0.00021
Cl6 -0.00057 0.00123 -0.00006
Cl7 -0.00150 0.00001 -0.00063
Cl8 -0.00342 -0.00080 0.00009
Cl9 -0.08010 0.00701 -0.04177
Cl10 0.00128 -0.00086 0.00180
Cl11 0.00180 -0.00141 0.00054
Cl12 0.00837 -0.00090 -0.00639
Cl13 0.00123 0.00044 -0.00089
Cl14 0.00065 0.00062 0.00050
Cl15 0.00266 -0.00077 0.00011
Cl16 0.00047 -0.00042 0.00001
Cl17 0.00052 0.00009 -0.00020
Cl18 0.00057 0.00011 -0.00033
Cl19 0.00560 -0.00555 0.00138
Cl20 -0.00067 0.00117 0.00089
Cl21 -0.00076 -0.00041 -0.00005
Cl22 -0.00169 -0.00099 0.00136
Cl23 -0.00140 -0.00070 0.00160
Cl24 0.00009 0.00045 -0.00061
Cl25 0.00032 -0.00086 -0.00059
Cl26 0.00069 0.00185 0.00091
Cl27 0.00082 -0.00109 0.00195
K1 -0.00009 0.00024 -0.00018
K2 0.00041 0.00029 -0.00004
Ag1 0.00094 0.00064 -0.00062
Ag2 -0.00081 -0.00104 -0.00179
Sn1 -0.00302 0.00076 0.00055
Sn2 0.00090 -0.00019 -0.00071
Sn3 0.06521 -0.00129 0.04596
Sn4 -0.00554 0.00041 0.00126
Sn5 -0.00318 -0.00100 0.00082
Sn6 -0.00128 0.00020 0.00036
Sn7 0.00175 0.00033 -0.00039
Sn8 0.00640 0.00546 -0.00476
Sn9 -0.00201 -0.00012 -0.00112
Au1 0.00173 0.00035 0.00015
Au2 0.00038 0.00082 -0.00042
Au3 -0.00016 -0.00608 0.00240
Tl1 -0.00186 0.00125 -0.00009
Tl2 0.00032 0.00004 -0.00103

Cl9 moved by -0.01500 0.00003 0.00002
Cl1 -0.00368 -0.00070 -0.00164
Cl2 -0.00151 0.00034 0.00166
Cl3 -0.00028 0.00064 -0.00169
Cl4 0.00015 -0.00013 -0.00078
Cl5 -0.00042 -0.00018 -0.00070
Cl6 -0.00040 0.00112 -0.00039
Cl7 -0.00017 -0.00018 -0.00086
Cl8 0.00425 -0.00014 0.00100
Cl9 0.08323 -0.00703 0.04556
Cl10 -0.00090 0.00011 0.00011
Cl11 -0.00237 -0.00077 -0.00008
Cl12 -0.00500 0.00230 0.00348
Cl13 -0.00017 -0.00070 0.00073
Cl14 -0.00020 0.00053 0.00148
Cl15 0.00165 -0.00030 0.00092
Cl16 -0.00018 0.00012 -0.00083
Cl17 -0.00051 -0.00209 0.00127
Cl18 0.00040 -0.00020 -0.00199
Cl19 -0.00476 0.00521 -0.00137
Cl20 0.00201 -0.00104 -0.00011
Cl21 -0.00038 -0.00054 -0.00089
Cl22 -0.00068 0.00076 0.00035
Cl23 -0.00068 0.00172 -0.00236
Cl24 0.00015 0.00071 -0.00110
Cl25 0.00019 -0.00125 0.00085
Cl26 0.00045 -0.00100 0.00026
Cl27 -0.00122 -0.00109 -0.00029
K1 -0.00025 0.00017 0.00037
K2 -0.00023 0.00020 -0.00076
Ag1 0.00087 0.00085 0.00022
Ag2 -0.00010 0.00054 0.00112
Sn1 0.00209 -0.00090 0.00044
Sn2 -0.00177 0.00061 0.00121
Sn3 -0.07065 0.00117 -0.05142
Sn4 0.00482 -0.00035 -0.00226
Sn5 -0.00091 -0.00032 -0.00096
Sn6 -0.00037 0.00046 0.00229
Sn7 -0.00225 0.00012 0.00074
Sn8 -0.00543 -0.00393 0.00859
Sn9 0.00080 0.00087 -0.00138
Au1 0.00097 0.00050 0.00021
Au2 -0.00048 -0.00059 0.00025
Au3 0.00074 0.00610 -0.00276
Tl1 0.00299 -0.00144 0.00090
Tl2 0.00016 -0.00027 0.00062

Cl9 moved by -0.00268 0.01476 0.00003
Cl1 0.00020 -0.00028 0.00014
Cl2 -0.00065 -0.00020 0.00109
Cl3 -0.00011 0.00043 -0.00133
Cl4 0.00033 0.00000 -0.00055
Cl5 -0.00052 -0.00024 -0.00033
Cl6 -0.00043 0.00126 -0.00047
Cl7 -0.00056 -0.00018 -0.00085
Cl8 -0.00062 -0.00080 -0.00363
Cl9 0.02159 -0.02129 0.01833
Cl10 0.00009 -0.00039 0.00089
Cl11 -0.00037 -0.00145 0.00011
Cl12 -0.00088 0.00117 0.00049
Cl13 0.00068 0.00005 -0.00041
Cl14 0.00015 0.00101 0.00123
Cl15 0.00202 -0.00028 0.00058
Cl16 0.00003 0.00011 -0.00054
Cl17 0.00013 -0.00161 0.00089
Cl18 0.00051 0.00012 -0.00124
Cl19 -0.00869 0.00475 -0.00311
Cl20 0.00025 0.00238 0.00165
Cl21 -0.00066 0.00003 -0.00031
Cl22 -0.00093 0.00122 0.00022
Cl23 -0.00188 0.00017 -0.00096
Cl24 0.00138 0.00074 -0.00619
Cl25 0.00005 -0.00234 0.00138
Cl26 0.00065 0.00030 0.00032
Cl27 -0.00043 -0.00110 0.00044
K1 -0.00016 0.00028 0.00058
K2 0.00088 0.00187 -0.00213
Ag1 0.00076 0.00140 0.00027
Ag2 -0.00051 0.00042 -0.00042
Sn1 -0.00013 0.00040 -0.00025
Sn2 -0.00070 0.00000 0.00048
Sn3 -0.01363 0.00903 -0.01224
Sn4 0.00057 0.00047 -0.00093
Sn5 -0.00197 -0.00157 -0.00047
Sn6 -0.00077 -0.00007 0.00141
Sn7 0.00014 -0.00166 0.00003
Sn8 0.00074 0.00417 0.00547
Sn9 -0.00059 0.00014 -0.00060
Au1 0.00134 0.00055 0.00019
Au2 -0.00012 0.00022 0.00016
Au3 0.00151 0.00122 -0.00005
Tl1 0.00136 -0.00037 0.00037
Tl2 -0.00011 -0.00009 0.00027

Cl9 moved by 0.00268 -0.01476 -0.00003
Cl1 0.00028 -0.00001 -0.00023
Cl2 -0.00035 0.00041 0.00028
Cl3 0.00013 0.00087 -0.00166
Cl4 0.00035 0.00004 -0.00047
Cl5 -0.00056 -0.00035 -0.00015
Cl6 -0.00055 0.00110 0.00002
Cl7 -0.00113 0.00000 -0.00065
Cl8 0.00142 -0.00016 0.00467
Cl9 -0.02121 0.02193 -0.01769
Cl10 0.00030 -0.00037 0.00105
Cl11 -0.00019 -0.00075 0.00036
Cl12 0.00418 0.00027 -0.00335
Cl13 0.00039 -0.00031 0.00024
Cl14 0.00029 0.00012 0.00073
Cl15 0.00228 -0.00078 0.00044
Cl16 0.00024 -0.00041 -0.00028
Cl17 -0.00013 -0.00040 0.00018
Cl18 0.00045 -0.00021 -0.00107
Cl19 0.00943 -0.00509 0.00312
Cl20 0.00112 -0.00218 -0.00082
Cl21 -0.00047 -0.00099 -0.00064
Cl22 -0.00143 -0.00150 0.00150
Cl23 -0.00018 0.00086 0.00019
Cl24 -0.00117 0.00041 0.00462
Cl25 0.00044 0.00026 -0.00113
Cl26 0.00050 0.00057 0.00086
Cl27 0.00005 -0.00109 0.00124
K1 -0.00019 0.00014 -0.00040
K2 -0.00074 -0.00146 0.00136
Ag1 0.00106 0.00007 -0.00069
Ag2 -0.00041 -0.00092 -0.00023
Sn1 -0.00074 -0.00054 0.00127
Sn2 -0.00015 0.00041 0.00001
Sn3 0.01116 -0.00980 0.00995
Sn4 -0.00129 -0.00039 -0.00009
Sn5 -0.00210 0.00026 0.00034
Sn6 -0.00088 0.00073 0.00122
Sn7 -0.00063 0.00212 0.00032
Sn8 0.00021 -0.00259 -0.00192
Sn9 -0.00063 0.00061 -0.00191
Au1 0.00136 0.00031 0.00016
Au2 0.00003 0.00004 -0.00031
Au3 -0.00092 -0.00127 -0.00025
Tl1 -0.00022 0.00017 0.00046
Tl2 0.00060 -0.00013 -0.00069

Cl9 moved by -0.00047 -0.00431 0.01436
Cl1 0.00158 0.00025 -0.00007
Cl2 -0.00064 0.00019 -0.00074
Cl3 0.00004 0.00073 -0.00146
Cl4 0.00040 0.00007 -0.00016
Cl5 -0.00098 -0.00029 0.00104
Cl6 -0.00098 0.00183 0.00033
Cl7 -0.00090 0.00019 -0.00050
Cl8 0.00339 -0.00222 0.01031
Cl9 -0.03987 0.01590 -0.06000
Cl10 0.00091 -0.00084 0.00211
Cl11 0.00086 -0.00128 0.00092
Cl12 0.00079 0.00133 -0.00148
Cl13 0.00076 -0.00019 -0.00003
Cl14 0.00011 0.00001 -0.00002
Cl15 0.00238 -0.00074 -0.00004
Cl16 0.00029 -0.00056 0.00007
Cl17 0.00014 0.00054 -0.00063
Cl18 0.00038 -0.00017 0.00007
Cl19 0.00490 -0.00390 -0.00132
Cl20 0.00030 0.00072 0.00025
Cl21 -0.00045 -0.00112 -0.00027
Cl22 -0.00141 -0.00102 0.00099
Cl23 0.00091 0.00071 0.00183
Cl24 -0.00255 -0.00012 0.01052
Cl25 -0.00245 0.00117 0.00320
Cl26 0.00048 0.00149 0.00133
Cl27 0.00114 -0.00107 0.00254
K1 -0.00026 0.00012 -0.00157
K2 -0.00134 -0.00194 0.00342
Ag1 0.00103 -0.00055 -0.00230
Ag2 -0.00108 -0.00147 -0.00109
Sn1 0.00014 -0.00055 0.00137
Sn2 0.00050 -0.00036 -0.00135
Sn3 0.03602 -0.00471 0.04227
Sn4 -0.00259 0.00088 -0.00108
Sn5 -0.00259 -0.00036 0.00162
Sn6 -0.00097 0.00092 0.00006
Sn7 0.00057 0.00141 0.00059
Sn8 0.00083 -0.00179 -0.00826
Sn9 -0.00177 0.00045 -0.00265
Au1 0.00163 0.00007 0.00015
Au2 0.00006 0.00015 -0.00026
Au3 0.00047 -0.00500 0.00120
Tl1 -0.00135 0.00096 0.00098
Tl2 0.00117 0.00014 -0.00191

Cl9 moved by 0.00047 0.00431 -0.01436
Cl1 -0.00111 -0.00054 -0.00004
Cl2 -0.00036 0.00002 0.00211
Cl3 -0.00002 0.00057 -0.00153
Cl4 0.00029 -0.00004 -0.00086
Cl5 -0.00010 -0.00030 -0.00150
Cl6 -0.00002 0.00055 -0.00076
Cl7 -0.00078 -0.00036 -0.00099
Cl8 -0.00269 0.00138 -0.00960
Cl9 0.04277 -0.01563 0.06219
Cl10 -0.00051 0.00008 -0.00016
Cl11 -0.00143 -0.00092 -0.00044
Cl12 0.00245 0.00010 -0.00131
Cl13 0.00031 -0.00007 -0.00012
Cl14 0.00033 0.00112 0.00198
Cl15 0.00192 -0.00032 0.00105
Cl16 -0.00001 0.00026 -0.00089
Cl17 -0.00012 -0.00253 0.00168
Cl18 0.00057 0.00008 -0.00237
Cl19 -0.00395 0.00340 0.00142
Cl20 0.00106 -0.00059 0.00052
Cl21 -0.00068 0.00014 -0.00069
Cl22 -0.00095 0.00078 0.00070
Cl23 -0.00293 0.00031 -0.00252
Cl24 0.00271 0.00126 -0.01190
Cl25 0.00286 -0.00320 -0.00285
Cl26 0.00067 -0.00061 -0.00014
Cl27 -0.00151 -0.00111 -0.00084
K1 -0.00009 0.00032 0.00174
K2 0.00160 0.00250 -0.00427
Ag1 0.00079 0.00200 0.00187
Ag2 0.00015 0.00095 0.00044
Sn1 -0.00097 0.00039 -0.00032
Sn2 -0.00135 0.00076 0.00182
Sn3 -0.04104 0.00434 -0.04610
Sn4 0.00190 -0.00079 0.00001
Sn5 -0.00148 -0.00095 -0.00173
Sn6 -0.00067 -0.00024 0.00258
Sn7 -0.00108 -0.00093 -0.00020
Sn8 0.00008 0.00324 0.01176
Sn9 0.00054 0.00029 0.00011
Au1 0.00107 0.00078 0.00020
Au2 -0.00015 0.00010 0.00010
Au3 0.00012 0.00496 -0.00147
Tl1 0.00248 -0.00117 -0.00013
Tl2 -0.00066 -0.00036 0.00147

Cl10 moved by 0.01500 -0.00003 -0.00002
Cl1 0.00012 -0.00017 0.00002
Cl2 -0.00063 0.00023 0.00099
Cl3 0.00001 0.00099 -0.00200
Cl4 0.00042 -0.00092 -0.00151
Cl5 0.00042 0.00008 -0.00138
Cl6 0.00040 0.00058 -0.00031
Cl7 0.00120 0.00111 -0.00056
Cl8 0.00186 -0.00003 -0.00094
Cl9 0.00128 0.00039 0.00108
Cl10 -0.04978 0.00438 -0.05105
Cl11 0.00108 0.00271 0.00570
Cl12 -0.00088 0.00126 -0.00638
Cl13 0.00030 -0.00032 -0.00013
Cl14 0.00016 0.00078 0.00139
Cl15 0.00196 -0.00087 0.00140
Cl16 -0.00036 0.00008 -0.00058
Cl17 0.00049 -0.00120 0.00097
Cl18 0.00460 -0.00033 -0.00237
Cl19 0.00076 0.00037 0.00031
Cl20 0.00064 0.00025 0.00060
Cl21 0.00087 0.00039 0.00256
Cl22 -0.00108 -0.00017 0.00125
Cl23 -0.00086 0.00050 -0.00018
Cl24 0.00056 0.00030 -0.00074
Cl25 0.00044 -0.00120 0.00022
Cl26 0.00057 -0.00128 0.00007
Cl27 -0.00063 -0.00011 0.00033
K1 0.00445 0.00000 0.00052
K2 0.00035 0.00074 0.00023
Ag1 0.00033 0.00068 -0.00003
Ag2 -0.00026 -0.00030 -0.00054
Sn1 -0.00045 -0.00029 0.00034
Sn2 -0.00277 -0.00079 -0.00024
Sn3 -0.00291 -0.00162 -0.00075
Sn4 0.03706 -0.00828 0.04622
Sn5 -0.00201 -0.00026 -0.00107
Sn6 0.00004 0.00040 0.00243
Sn7 -0.00107 -0.00107 -0.00179
Sn8 0.00012 0.00106 0.00127
Sn9 0.00129 0.00143 0.00054
Au1 0.00106 0.00042 0.00022
Au2 0.00056 -0.00144 0.00340
Au3 -0.00344 0.00008 -0.00061
Tl1 0.00100 -0.00004 0.00043
Tl2 0.00270 0.00146 0.00068

Cl10 moved by -0.01500 0.00003 0.00002
Cl1 0.00035 -0.00012 -0.00010
Cl2 -0.00037 -0.00002 0.00040
Cl3 0.00001 0.00031 -0.00099
Cl4 0.00026 0.00094 0.00048
Cl5 -0.00152 -0.00067 0.00092
Cl6 -0.00139 0.00179 -0.00014
Cl7 -0.00292 -0.00131 -0.00093
Cl8 -0.00108 -0.00091 0.00203
Cl9 -0.00090 0.00021 -0.00052
Cl10 0.05027 -0.00499 0.05156
Cl11 -0.00170 -0.00485 -0.00519
Cl12 0.00413 0.00019 0.00354
Cl13 0.00077 0.00006 -0.00003
Cl14 0.00029 0.00036 0.00058
Cl15 0.00233 -0.00018 -0.00037
Cl16 0.00062 -0.00036 -0.00024
Cl17 -0.00048 -0.00082 0.00011
Cl18 -0.00350 0.00023 0.00001
Cl19 0.00019 -0.00088 -0.00024
Cl20 0.00071 -0.00012 0.00019
Cl21 -0.00203 -0.00137 -0.00359
Cl22 -0.00128 -0.00006 0.00045
Cl23 -0.00120 0.00053 -0.00062
Cl24 -0.00035 0.00086 -0.00088
Cl25 0.00005 -0.00089 0.00003
Cl26 0.00057 0.00213 0.00111
Cl27 0.00025 -0.00208 0.00134
K1 -0.00531 0.00044 -0.00042
K2 -0.00027 -0.00034 -0.00096
Ag1 0.00149 0.00080 -0.00038
Ag2 -0.00066 -0.00020 -0.00012
Sn1 -0.00041 0.00015 0.00068
Sn2 0.00194 0.00122 0.00074
Sn3 0.00037 0.00104 -0.00156
Sn4 -0.03748 0.00810 -0.04568
Sn5 -0.00206 -0.00106 0.00094
Sn6 -0.00165 0.00026 0.00023
Sn7 0.00058 0.00155 0.00219
Sn8 0.00082 0.00052 0.00234
Sn9 -0.00252 -0.00070 -0.00307
Au1 0.00164 0.00044 0.00013
Au2 -0.00064 0.00164 -0.00355
Au3 0.00405 -0.00008 0.00031
Tl1 0.00015 -0.00018 0.00040
Tl2 -0.00215 -0.00159 -0.00113

Cl10 moved by -0.00268 0.01476 0.00003
Cl1 0.00016 -0.00009 -0.00009
Cl2 -0.00033 -0.00005 0.00044
Cl3 0.00017 0.00152 -0.00262
Cl4 -0.00073 0.00102 0.00120
Cl5 -0.00140 -0.00061 0.00135
Cl6 -0.00111 0.00381 0.00039
Cl7 -0.00191 -0.00058 -0.00082
Cl8 -0.00050 -0.00097 0.00147
Cl9 -0.00048 0.00019 -0.00038
Cl10 0.01358 -0.02005 0.01901
Cl11 0.00516 0.00111 0.00757
Cl12 0.00197 -0.00044 -0.00122
Cl13 0.00092 0.00041 -0.00025
Cl14 0.00012 0.00120 0.00068
Cl15 0.00211 -0.00010 -0.00025
Cl16 0.00071 -0.00065 -0.00082
Cl17 -0.00006 -0.00109 0.00047
Cl18 -0.00010 -0.00064 -0.00102
Cl19 0.00076 -0.00098 -0.00013
Cl20 0.00073 -0.00003 0.00030
Cl21 -0.00127 -0.00095 -0.00191
Cl22 -0.00119 -0.00003 0.00055
Cl23 -0.00103 0.00060 -0.00050
Cl24 0.00067 0.00077 -0.00138
Cl25 0.00022 -0.00086 0.00014
Cl26 -0.00003 0.00351 0.00142
Cl27 0.00028 0.00007 0.00146
K1 -0.00072 0.00049 -0.00034
K2 0.00049 -0.00023 -0.00105
Ag1 0.00078 0.00027 -0.00036
Ag2 -0.00048 -0.00036 -0.00044
Sn1 -0.00088 -0.00029 0.00102
Sn2 0.00089 -0.00076 0.00024
Sn3 -0.00141 0.00138 -0.00145
Sn4 -0.01464 0.01216 -0.02360
Sn5 -0.00190 -0.00124 0.00047
Sn6 -0.00129 0.00150 0.00097
Sn7 0.00002 0.00084 0.00123
Sn8 0.00043 0.00039 0.00258
Sn9 -0.00091 -0.00338 -0.00278
Au1 0.00146 0.00028 0.00023
Au2 -0.00260 0.00334 -0.00337
Au3 0.00332 0.00000 -0.00004
Tl1 0.00052 -0.00006 0.00084
Tl2 -0.00051 -0.00043 0.00080

Cl10 moved by 0.00268 -0.01476 -0.00003
Cl1 0.00032 -0.00020 0.00001
Cl2 -0.00067 0.00025 0.00094
Cl3 -0.00015 -0.00022 -0.00038
Cl4 0.00145 -0.00103 -0.00227
Cl5 0.00032 0.00003 -0.00182
Cl6 0.00013 -0.00143 -0.00083
Cl7 0.00023 0.00041 -0.00067
Cl8 0.00130 0.00002 -0.00039
Cl9 0.00086 0.00041 0.00094
Cl10 -0.01331 0.01905 -0.01699
Cl11 -0.00569 -0.00329 -0.00705
Cl12 0.00127 0.00190 -0.00164
Cl13 0.00014 -0.00067 0.00009
Cl14 0.00033 -0.00007 0.00130
Cl15 0.00219 -0.00096 0.00127
Cl16 -0.00044 0.00035 -0.00001
Cl17 0.00007 -0.00091 0.00060
Cl18 0.00104 0.00055 -0.00129
Cl19 0.00020 0.00047 0.00019
Cl20 0.00062 0.00017 0.00049
Cl21 0.00012 -0.00003 0.00093
Cl22 -0.00117 -0.00019 0.00115
Cl23 -0.00104 0.00043 -0.00030
Cl24 -0.00044 0.00039 -0.00025
Cl25 0.00027 -0.00123 0.00011
Cl26 0.00116 -0.00260 -0.00023
Cl27 -0.00069 -0.00228 0.00020
K1 0.00041 -0.00008 0.00052
K2 -0.00041 0.00063 0.00032
Ag1 0.00104 0.00120 -0.00005
Ag2 -0.00044 -0.00013 -0.00021
Sn1 0.00001 0.00014 0.00001
Sn2 -0.00175 0.00118 0.00025
Sn3 -0.00115 -0.00196 -0.00085
Sn4 0.01389 -0.01178 0.02255
Sn5 -0.00217 -0.00007 -0.00060
Sn6 -0.00036 -0.00083 0.00166
Sn7 -0.00051 -0.00037 -0.00085
Sn8 0.00049 0.00119 0.00103
Sn9 -0.00029 0.00408 0.00027
Au1 0.00124 0.00057 0.00012
Au2 0.00258 -0.00316 0.00323
Au3 -0.00270 0.00000 -0.00027
Tl1 0.00064 -0.00016 0.00000
Tl2 0.00103 0.00025 -0.00123

Cl10 moved by -0.00047 -0.00431 0.01436
Cl1 0.00048 -0.00004 0.00063
Cl2 -0.00073 0.00060 0.00147
Cl3 -0.00023 -0.00012 -0.00007
Cl4 -0.00105 0.00112 0.00057
Cl5 0.00078 0.00041 -0.00267
Cl6 0.00059 -0.00209 -0.00124
Cl7 0.00083 0.00070 -0.00093
Cl8 0.00159 0.00014 -0.00101
Cl9 0.00110 0.00040 0.00159
Cl10 -0.05067 0.01411 -0.11293
Cl11 0.00376 0.00402 0.00288
Cl12 0.00151 -0.00058 0.00730
Cl13 0.00036 -0.00047 -0.00031
Cl14 0.00026 0.00091 0.00171
Cl15 0.00245 -0.00127 0.00173
Cl16 -0.00115 0.00001 0.00090
Cl17 0.00006 -0.00114 0.00088
Cl18 -0.00092 0.00071 -0.00093
Cl19 0.00057 0.00097 0.00072
Cl20 0.00058 0.00028 0.00077
Cl21 0.00156 0.00070 0.00401
Cl22 -0.00132 -0.00069 0.00182
Cl23 -0.00107 0.00054 0.00002
Cl24 -0.00044 0.00009 0.00012
Cl25 0.00040 -0.00131 0.00033
Cl26 0.00094 -0.00200 -0.00035
Cl27 -0.00086 -0.00074 -0.00022
K1 -0.00323 0.00000 0.00084
K2 0.00026 -0.00035 -0.00018
Ag1 0.00056 0.00111 0.00009
Ag2 -0.00062 -0.00055 -0.00086
Sn1 -0.00002 -0.00028 -0.00093
Sn2 -0.00231 0.00042 0.00083
Sn3 -0.00215 -0.00232 -0.00110
Sn4 0.04654 -0.01852 0.09507
Sn5 -0.00233 0.00020 -0.00166
Sn6 0.00181 -0.00061 0.00033
Sn7 -0.00091 -0.00102 -0.00275
Sn8 0.00045 0.00153 0.00007
Sn9 0.00096 0.00302 0.00163
Au1 0.00108 0.00042 -0.00011
Au2 0.00132 -0.00212 0.00372
Au3 -0.00410 0.00050 -0.00081
Tl1 0.00057 0.00013 -0.00139
Tl2 0.00270 0.00316 0.00044

Cl10 moved by 0.00047 0.00431 -0.01436
Cl1 0.00000 -0.00025 -0.00072
Cl2 -0.00027 -0.00039 -0.00009
Cl3 0.00025 0.00142 -0.00291
Cl4 0.00174 -0.00110 -0.00160
Cl5 -0.00186 -0.00099 0.00220
Cl6 -0.00156 0.00446 0.00080
Cl7 -0.00249 -0.00086 -0.00055
Cl8 -0.00077 -0.00108 0.00207
Cl9 -0.00073 0.00020 -0.00103
Cl10 0.04746 -0.01409 0.10914
Cl11 -0.00430 -0.00611 -0.00241
Cl12 0.00168 0.00200 -0.00975
Cl13 0.00070 0.00022 0.00015
Cl14 0.00018 0.00023 0.00026
Cl15 0.00185 0.00021 -0.00071
Cl16 0.00147 -0.00030 -0.00176
Cl17 -0.00004 -0.00087 0.00019
Cl18 0.00186 -0.00079 -0.00136
Cl19 0.00039 -0.00148 -0.00066
Cl20 0.00076 -0.00015 0.00002
Cl21 -0.00276 -0.00168 -0.00506
Cl22 -0.00104 0.00046 -0.00012
Cl23 -0.00100 0.00050 -0.00082
Cl24 0.00067 0.00106 -0.00173
Cl25 0.00010 -0.00078 -0.00006
Cl26 0.00020 0.00285 0.00153
Cl27 0.00048 -0.00143 0.00189
K1 0.00289 0.00042 -0.00069
K2 -0.00017 0.00074 -0.00053
Ag1 0.00125 0.00036 -0.00050
Ag2 -0.00030 0.00005 0.00020
Sn1 -0.00085 0.00013 0.00195
Sn2 0.00146 -0.00002 -0.00034
Sn3 -0.00041 0.00173 -0.00118
Sn4 -0.04360 0.01782 -0.09058
Sn5 -0.00175 -0.00151 0.00154
Sn6 -0.00348 0.00129 0.00229
Sn7 0.00041 0.00150 0.00313
Sn8 0.00049 0.00005 0.00353
Sn9 -0.00216 -0.00230 -0.00414
Au1 0.00162 0.00044 0.00047
Au2 -0.00136 0.00228 -0.00386
Au3 0.00464 -0.00049 0.00050
Tl1 0.00058 -0.00034 0.00221
Tl2 -0.00223 -0.00341 -0.00088

Cl11 moved by 0.01500 -0.00003 -0.00002
Cl1 -0.00012 -0.00023 -0.00061
Cl2 -0.00070 0.00015 0.00082
Cl3 0.00003 0.00116 -0.00217
Cl4 0.00004 -0.00010 -0.00041
Cl5 -0.00046 -0.00030 -0.00019
Cl6 -0.00040 0.00163 -0.00032
Cl7 -0.00038 -0.00011 -0.00088
Cl8 0.00132 0.00011 -0.00019
Cl9 0.00230 0.00059 0.00166
Cl10 0.00160 0.00535 0.00691
Cl11 -0.02902 -0.01775 -0.00401
Cl12 0.00649 0.01032 -0.00524
Cl13 0.00043 -0.00031 0.00012
Cl14 -0.00037 -0.00091 0.00064
Cl15 0.00164 -0.00025 0.00054
Cl16 0.00008 -0.00052 -0.00078
Cl17 0.00018 -0.00373 0.00294
Cl18 0.00039 -0.00027 -0.00161
Cl19 0.00231 0.00101 0.00172
Cl20 0.00081 0.00008 0.00041
Cl21 -0.00031 -0.00031 -0.00008
Cl22 -0.00095 0.00019 0.00070
Cl23 -0.00078 0.00055 -0.00030
Cl24 0.00022 0.00057 -0.00078
Cl25 0.00028 -0.00102 0.00017
Cl26 0.00157 -0.00191 0.00150
Cl27 -0.00021 -0.00113 0.00080
K1 -0.00101 0.00027 -0.00004
K2 0.00370 0.00001 -0.00160
Ag1 0.00072 0.00064 -0.00022
Ag2 -0.00052 -0.00028 -0.00032
Sn1 0.00007 -0.00023 0.00079
Sn2 -0.00078 0.00023 0.00053
Sn3 -0.00318 -0.00197 -0.00206
Sn4 0.01063 0.01059 -0.00076
Sn5 -0.00079 -0.00007 -0.00024
Sn6 -0.00044 0.00076 0.00150
Sn7 -0.00073 -0.00028 -0.00011
Sn8 0.00023 0.00080 0.00154
Sn9 -0.00035 0.00109 -0.00096
Au1 0.00121 0.00034 0.00026
Au2 -0.00006 0.00043 -0.00006
Au3 0.00352 -0.00524 -0.00013
Tl1 0.00084 -0.00017 0.00127
Tl2 0.00092 0.00023 -0.00075

Cl11 moved by -0.01500 0.00003 0.00002
Cl1 0.00060 -0.00006 0.00053
Cl2 -0.00031 0.00006 0.00056
Cl3 -0.00001 0.00013 -0.00081
Cl4 0.00064 0.00014 -0.00061
Cl5 -0.00062 -0.00028 -0.00028
Cl6 -0.00058 0.00075 -0.00013
Cl7 -0.00130 -0.00008 -0.00061
Cl8 -0.00052 -0.00105 0.00124
Cl9 -0.00187 0.00002 -0.00105
Cl10 -0.00118 -0.00613 -0.00502
Cl11 0.02851 0.01542 0.00412
Cl12 -0.00332 -0.00903 0.00252
Cl13 0.00064 0.00006 -0.00029
Cl14 0.00082 0.00204 0.00134
Cl15 0.00265 -0.00080 0.00049
Cl16 0.00019 0.00023 -0.00003
Cl17 -0.00017 0.00172 -0.00188
Cl18 0.00057 0.00018 -0.00071
Cl19 -0.00130 -0.00147 -0.00160
Cl20 0.00054 0.00007 0.00038
Cl21 -0.00082 -0.00065 -0.00086
Cl22 -0.00141 -0.00042 0.00101
Cl23 -0.00128 0.00048 -0.00049
Cl24 -0.00001 0.00058 -0.00083
Cl25 0.00021 -0.00107 0.00009
Cl26 -0.00044 0.00281 -0.00035
Cl27 -0.00018 -0.00105 0.00087
K1 0.00066 0.00015 0.00023
K2 -0.00393 0.00049 0.00102
Ag1 0.00109 0.00084 -0.00019
Ag2 -0.00040 -0.00022 -0.00034
Sn1 -0.00093 0.00009 0.00022
Sn2 -0.00006 0.00018 -0.00004
Sn3 0.00066 0.00135 -0.00024
Sn4 -0.01112 -0.01026 -0.00021
Sn5 -0.00329 -0.00126 0.00009
Sn6 -0.00120 -0.00010 0.00114
Sn7 0.00023 0.00073 0.00046
Sn8 0.00070 0.00079 0.00204
Sn9 -0.00089 -0.00034 -0.00155
Au1 0.00149 0.00052 0.00009
Au2 -0.00003 -0.00023 -0.00010
Au3 -0.00291 0.00520 -0.00016
Tl1 0.00031 -0.00004 -0.00045
Tl2 -0.00044 -0.00045 0.00038

Cl11 moved by -0.00268 0.01476 0.00003
Cl1 0.00035 -0.00010 0.00067
Cl2 -0.00029 -0.00012 0.00061
Cl3 0.00033 0.00175 -0.00279
Cl4 0.00015 -0.00019 -0.00018
Cl5 -0.00104 -0.00033 0.00073
Cl6 -0.00142 0.00442 -0.00037
Cl7 -0.00117 0.00015 -0.00052
Cl8 -0.00025 -0.00130 0.00111
Cl9 -0.00050 -0.00016 -0.00028
Cl10 0.00364 0.00148 0.00604
Cl11 -0.01095 -0.14445 -0.01744
Cl12 0.00624 0.00382 -0.00416
Cl13 0.00121 0.00071 -0.00079
Cl14 -0.00074 0.01435 0.00711
Cl15 0.00172 0.00041 0.00017
Cl16 0.00050 -0.00166 -0.00153
Cl17 -0.00023 0.00353 -0.00372
Cl18 0.00058 -0.00048 -0.00031
Cl19 0.00275 -0.00112 0.00106
Cl20 0.00056 0.00025 0.00050
Cl21 -0.00039 -0.00039 -0.00016
Cl22 -0.00120 0.00018 0.00052
Cl23 -0.00111 0.00046 -0.00050
Cl24 0.00075 0.00059 -0.00127
Cl25 0.00038 -0.00107 0.00020
Cl26 -0.00139 0.00616 0.00000
Cl27 0.00062 -0.00063 0.00155
K1 -0.00054 0.00062 -0.00007
K2 0.00102 0.00040 -0.00057
Ag1 0.00063 0.00035 -0.00016
Ag2 -0.00023 -0.00037 -0.00065
Sn1 -0.00147 -0.00015 0.00027
Sn2 0.00301 -0.00173 -0.00083
Sn3 -0.00431 0.00529 -0.00172
Sn4 0.01400 0.11071 0.01137
Sn5 -0.00355 -0.00332 -0.00205
Sn6 -0.00120 0.00124 0.00058
Sn7 -0.00030 -0.00060 0.00020
Sn8 0.00032 0.00078 0.00251
Sn9 -0.00272 -0.00299 -0.00159
Au1 0.00131 0.00034 0.00002
Au2 -0.00003 -0.00478 -0.00045
Au3 -0.00541 0.00752 0.00111
Tl1 0.00086 0.00022 0.00109
Tl2 -0.00048 0.00019 0.00468

Cl11 moved by 0.00268 -0.01476 -0.00003
Cl1 0.00012 -0.00020 -0.00077
Cl2 -0.00071 0.00033 0.00076
Cl3 -0.00031 -0.00047 -0.00018
Cl4 0.00054 0.00022 -0.00085
Cl5 -0.00003 -0.00025 -0.00122
Cl6 0.00046 -0.00206 -0.00009
Cl7 -0.00050 -0.00033 -0.00097
Cl8 0.00105 0.00036 -0.00005
Cl9 0.00087 0.00076 0.00084
Cl10 -0.00334 -0.00222 -0.00421
Cl11 0.01207 0.14959 0.01870
Cl12 -0.00311 -0.00240 0.00140
Cl13 -0.00015 -0.00098 0.00064
Cl14 0.00112 -0.01271 -0.00491
Cl15 0.00256 -0.00146 0.00088
Cl16 -0.00023 0.00138 0.00071
Cl17 0.00025 -0.00555 0.00483
Cl18 0.00038 0.00040 -0.00200
Cl19 -0.00181 0.00061 -0.00100
Cl20 0.00078 -0.00011 0.00029
Cl21 -0.00074 -0.00058 -0.00080
Cl22 -0.00116 -0.00041 0.00119
Cl23 -0.00096 0.00057 -0.00030
Cl24 -0.00054 0.00056 -0.00035
Cl25 0.00011 -0.00102 0.00005
Cl26 0.00250 -0.00531 0.00113
Cl27 -0.00103 -0.00155 0.00011
K1 0.00020 -0.00021 0.00026
K2 -0.00100 0.00002 -0.00013
Ag1 0.00119 0.00114 -0.00024
Ag2 -0.00069 -0.00012 0.00000
Sn1 0.00062 0.00002 0.00076
Sn2 -0.00389 0.00214 0.00133
Sn3 0.00190 -0.00591 -0.00053
Sn4 -0.01632 -0.11838 -0.01351
Sn5 -0.00052 0.00203 0.00188
Sn6 -0.00044 -0.00059 0.00207
Sn7 -0.00020 0.00105 0.00016
Sn8 0.00061 0.00080 0.00109
Sn9 0.00153 0.00373 -0.00094
Au1 0.00138 0.00052 0.00033
Au2 -0.00011 0.00511 0.00034
Au3 0.00628 -0.00770 -0.00137
Tl1 0.00030 -0.00045 -0.00026
Tl2 0.00096 -0.00038 -0.00507

Cl11 moved by -0.00047 -0.00431 0.01436
Cl1 0.00054 -0.00011 0.00096
Cl2 -0.00031 0.00032 0.00179
Cl3 -0.00056 -0.00187 0.00179
Cl4 0.00036 0.00021 -0.00053
Cl5 -0.00033 -0.00011 -0.00097
Cl6 -0.00004 -0.00040 -0.00050
Cl7 -0.00076 -0.00039 -0.00108
Cl8 0.00073 -0.00002 -0.00018
Cl9 0.00051 0.00035 0.00100
Cl10 0.00427 0.00664 0.00421
Cl11 0.00151 0.02481 -0.02136
Cl12 -0.00395 -0.00652 -0.00041
Cl13 0.00045 -0.00028 -0.00022
Cl14 0.00035 0.00064 0.00019
Cl15 0.00240 -0.00083 0.00078
Cl16 -0.00059 0.00201 0.00122
Cl17 -0.00030 -0.00235 0.00203
Cl18 0.00023 0.00064 -0.00112
Cl19 0.00125 0.00085 0.00076
Cl20 0.00057 0.00014 0.00053
Cl21 -0.00042 -0.00031 0.00000
Cl22 -0.00132 -0.00047 0.00126
Cl23 -0.00107 0.00050 -0.00016
Cl24 -0.00096 0.00046 0.00007
Cl25 0.00029 -0.00113 0.00033
Cl26 0.00219 -0.00278 0.00080
Cl27 -0.00055 -0.00118 0.00038
K1 -0.00049 0.00012 0.00044
K2 -0.00130 -0.00007 0.00058
Ag1 0.00100 0.00109 -0.00009
Ag2 -0.00048 -0.00025 -0.00061
Sn1 0.00005 -0.00009 -0.00199
Sn2 -0.00163 0.00106 0.00137
Sn3 -0.00110 -0.00218 -0.00071
Sn4 -0.00479 -0.01904 0.00700
Sn5 -0.00163 0.00001 -0.00034
Sn6 0.00018 -0.00099 0.00133
Sn7 -0.00014 0.00026 -0.00060
Sn8 0.00063 0.00117 0.00040
Sn9 0.00010 0.00180 -0.00008
Au1 0.00134 0.00055 0.00006
Au2 0.00004 0.00158 -0.00031
Au3 0.00369 -0.00303 -0.00230
Tl1 0.00040 0.00011 -0.00087
Tl2 -0.00039 -0.00096 0.00515

Cl11 moved by 0.00047 0.00431 -0.01436
Cl1 -0.00007 -0.00018 -0.00105
Cl2 -0.00068 -0.00012 -0.00038
Cl3 0.00059 0.00323 -0.00485
Cl4 0.00033 -0.00018 -0.00049
Cl5 -0.00075 -0.00048 0.00051
Cl6 -0.00094 0.00279 0.00006
Cl7 -0.00092 0.00021 -0.00041
Cl8 0.00007 -0.00092 0.00125
Cl9 -0.00014 0.00025 -0.00045
Cl10 -0.00394 -0.00744 -0.00227
Cl11 -0.00206 -0.02730 0.02259
Cl12 0.00708 0.00789 -0.00243
Cl13 0.00062 0.00002 0.00005
Cl14 0.00010 0.00047 0.00179
Cl15 0.00190 -0.00022 0.00024
Cl16 0.00088 -0.00236 -0.00208
Cl17 0.00030 0.00040 -0.00101
Cl18 0.00073 -0.00073 -0.00119
Cl19 -0.00028 -0.00136 -0.00069
Cl20 0.00078 0.00000 0.00026
Cl21 -0.00071 -0.00066 -0.00094
Cl22 -0.00104 0.00024 0.00045
Cl23 -0.00100 0.00053 -0.00064
Cl24 0.00121 0.00070 -0.00171
Cl25 0.00021 -0.00096 -0.00008
Cl26 -0.00108 0.00369 0.00036
Cl27 0.00017 -0.00101 0.00130
K1 0.00014 0.00030 -0.00026
K2 0.00136 0.00048 -0.00131
Ag1 0.00081 0.00038 -0.00032
Ag2 -0.00044 -0.00025 -0.00005
Sn1 -0.00093 -0.00007 0.00305
Sn2 0.00080 -0.00065 -0.00090
Sn3 -0.00143 0.00160 -0.00158
Sn4 0.00414 0.01933 -0.00818
Sn5 -0.00246 -0.00135 0.00021
Sn6 -0.00184 0.00168 0.00130
Sn7 -0.00036 0.00019 0.00097
Sn8 0.00029 0.00041 0.00321
Sn9 -0.00133 -0.00106 -0.00245
Au1 0.00136 0.00030 0.00030
Au2 -0.00014 -0.00137 0.00014
Au3 -0.00308 0.00306 0.00198
Tl1 0.00076 -0.00033 0.00172
Tl2 0.00098 0.00084 -0.00604

Cl12 moved by 0.01500 -0.00003 -0.00002
Cl1 -0.00063 -0.00053 -0.00076
Cl2 -0.00086 0.00004 0.00105
Cl3 -0.00021 0.00063 -0.00212
Cl4 0.00031 0.00005 -0.00080
Cl5 0.00069 0.00024 -0.00188
Cl6 0.00116 -0.00065 -0.00057
Cl7 0.00409 0.00314 0.00127
Cl8 0.00241 -0.00039 -0.00004
Cl9 0.00681 -0.00102 -0.00073
Cl10 -0.00233 -0.00047 0.00076
Cl11 0.00465 0.00464 -0.00371
Cl12 -0.10986 -0.00509 0.06967
Cl13 -0.00008 -0.00044 0.00070
Cl14 -0.00005 0.00063 0.00180
Cl15 0.00257 -0.00149 0.00154
Cl16 -0.00043 0.00033 -0.00109
Cl17 0.00011 -0.00119 0.00109
Cl18 0.00094 -0.00014 -0.00306
Cl19 0.00089 0.00030 0.00051
Cl20 0.00078 0.00018 0.00025
Cl21 -0.00048 -0.00038 -0.00083
Cl22 -0.00023 0.00174 -0.00063
Cl23 -0.00062 0.00039 -0.00057
Cl24 0.00041 0.00058 -0.00151
Cl25 0.00035 -0.00119 -0.00019
Cl26 0.00026 -0.00057 0.00051
Cl27 -0.00059 -0.00104 0.00047
K1 -0.00080 0.00011 -0.00091
K2 0.00043 0.00267 -0.00070
Ag1 0.00065 0.00090 0.00025
Ag2 -0.00048 -0.00008 0.00012
Sn1 0.00065 -0.00015 0.00087
Sn2 -0.00412 -0.00251 -0.00076
Sn3 -0.00525 -0.00090 -0.00204
Sn4 0.09837 -0.00138 -0.06534
Sn5 -0.00144 -0.00082 -0.00095
Sn6 -0.00018 0.00012 0.00277
Sn7 -0.00082 -0.00111 0.00124
Sn8 -0.00019 0.00060 0.00282
Sn9 0.00244 0.00151 -0.00159
Au1 0.00097 0.00055 0.00022
Au2 -0.00098 0.00339 -0.00053
Au3 -0.00195 -0.00030 -0.00262
Tl1 0.00239 -0.00074 0.00489
Tl2 0.00027 -0.00016 0.00112

Cl12 moved by -0.01500 0.00003 0.00002
Cl1 0.00110 0.00022 0.00066
Cl2 -0.00014 0.00016 0.00034
Cl3 0.00022 0.00066 -0.00087
Cl4 0.00037 -0.00002 -0.00023
Cl5 -0.00177 -0.00082 0.00138
Cl6 -0.00214 0.00300 0.00012
Cl7 -0.00585 -0.00337 -0.00281
Cl8 -0.00162 -0.00055 0.00111
Cl9 -0.00657 0.00169 0.00139
Cl10 0.00267 -0.00027 0.00117
Cl11 -0.00515 -0.00665 0.00408
Cl12 0.10869 0.00640 -0.06808
Cl13 0.00115 0.00018 -0.00086
Cl14 0.00049 0.00051 0.00018
Cl15 0.00172 0.00041 -0.00050
Cl16 0.00069 -0.00061 0.00026
Cl17 -0.00010 -0.00083 -0.00001
Cl18 0.00002 0.00006 0.00072
Cl19 0.00006 -0.00079 -0.00043
Cl20 0.00057 -0.00004 0.00055
Cl21 -0.00065 -0.00058 -0.00011
Cl22 -0.00214 -0.00199 0.00236
Cl23 -0.00143 0.00063 -0.00023
Cl24 -0.00019 0.00058 -0.00011
Cl25 0.00014 -0.00090 0.00045
Cl26 0.00089 0.00141 0.00066
Cl27 0.00020 -0.00114 0.00120
K1 0.00046 0.00030 0.00111
K2 -0.00037 -0.00227 -0.00003
Ag1 0.00116 0.00058 -0.00066
Ag2 -0.00044 -0.00041 -0.00077
Sn1 -0.00149 0.00001 0.00015
Sn2 0.00329 0.00294 0.00127
Sn3 0.00273 0.00030 -0.00026
Sn4 -0.09453 0.00146 0.05998
Sn5 -0.00260 -0.00050 0.00081
Sn6 -0.00145 0.00054 -0.00010
Sn7 0.00033 0.00156 -0.00090
Sn8 0.00111 0.00099 0.00076
Sn9 -0.00365 -0.00075 -0.00093
Au1 0.00173 0.00031 0.00014
Au2 0.00091 -0.00315 0.00036
Au3 0.00262 0.00029 0.00225
Tl1 -0.00127 0.00052 -0.00402
Tl2 0.00022 -0.00007 -0.00153

Cl12 moved by -0.00268 0.01476 0.00003
Cl1 0.00095 0.00047 0.00135
Cl2 -0.00026 0.00017 0.00080
Cl3 0.00013 0.00077 -0.00154
Cl4 0.00046 0.00003 -0.00039
Cl5 -0.00123 -0.00054 0.00100
Cl6 -0.00148 0.00302 -0.00002
Cl7 -0.00123 -0.00044 -0.00065
Cl8 -0.00085 -0.00067 0.00101
Cl9 -0.00261 0.00071 0.00111
Cl10 0.00115 -0.00144 -0.00060
Cl11 0.00839 0.00277 -0.00473
Cl12 0.01579 -0.01953 -0.00802
Cl13 0.00059 0.00040 -0.00039
Cl14 0.00048 0.00102 0.00114
Cl15 -0.00042 0.00188 -0.00055
Cl16 0.00031 -0.00042 -0.00047
Cl17 0.00006 -0.00116 0.00061
Cl18 0.00038 -0.00019 -0.00056
Cl19 0.00059 -0.00074 -0.00002
Cl20 0.00048 0.00015 0.00048
Cl21 -0.00067 -0.00057 -0.00051
Cl22 -0.00094 0.00038 0.00038
Cl23 -0.00102 0.00046 -0.00042
Cl24 0.00010 0.00062 -0.00067
Cl25 0.00026 -0.00097 0.00027
Cl26 0.00049 0.00132 0.00064
Cl27 -0.00008 -0.00103 0.00101
K1 0.00022 0.00054 0.00047
K2 0.00025 0.00286 -0.00059
Ag1 0.00103 0.00056 -0.00040
Ag2 -0.00027 -0.00031 -0.00063
Sn1 -0.00154 -0.00017 -0.00006
Sn2 0.00050 0.00044 0.00033
Sn3 -0.00069 0.00060 -0.00169
Sn4 -0.01866 0.00964 0.01015
Sn5 -0.00133 -0.00140 -0.00047
Sn6 -0.00130 0.00055 0.00093
Sn7 0.00017 0.00045 -0.00008
Sn8 0.00056 0.00082 0.00154
Sn9 -0.00116 -0.00166 -0.00202
Au1 0.00159 0.00022 0.00040
Au2 -0.00090 -0.00008 0.00107
Au3 0.00180 0.00017 0.00071
Tl1 -0.00002 0.00067 -0.00062
Tl2 -0.00009 -0.00034 0.00071

Cl12 moved by 0.00268 -0.01476 -0.00003
Cl1 -0.00046 -0.00074 -0.00141
Cl2 -0.00074 0.00003 0.00059
Cl3 -0.00011 0.00052 -0.00145
Cl4 0.00023 0.00000 -0.00064
Cl5 0.00015 -0.00005 -0.00147
Cl6 0.00049 -0.00066 -0.00042
Cl7 -0.00046 0.00026 -0.00084
Cl8 0.00163 -0.00027 0.00006
Cl9 0.00294 -0.00010 -0.00053
Cl10 -0.00078 0.00068 0.00256
Cl11 -0.00887 -0.00491 0.00515
Cl12 -0.01210 0.02044 0.00481
Cl13 0.00048 -0.00066 0.00022
Cl14 -0.00003 0.00012 0.00083
Cl15 0.00480 -0.00302 0.00162
Cl16 -0.00004 0.00012 -0.00035
Cl17 -0.00005 -0.00084 0.00046
Cl18 0.00057 0.00010 -0.00174
Cl19 0.00037 0.00024 0.00009
Cl20 0.00086 0.00000 0.00031
Cl21 -0.00046 -0.00038 -0.00043
Cl22 -0.00144 -0.00061 0.00134
Cl23 -0.00104 0.00057 -0.00037
Cl24 0.00012 0.00054 -0.00095
Cl25 0.00023 -0.00112 -0.00001
Cl26 0.00066 -0.00046 0.00054
Cl27 -0.00031 -0.00116 0.00066
K1 -0.00056 -0.00012 -0.00028
K2 -0.00023 -0.00212 -0.00013
Ag1 0.00079 0.00092 -0.00001
Ag2 -0.00065 -0.00019 -0.00002
Sn1 0.00067 0.00003 0.00107
Sn2 -0.00134 -0.00001 0.00017
Sn3 -0.00184 -0.00119 -0.00060
Sn4 0.01748 -0.00935 -0.01085
Sn5 -0.00275 0.00008 0.00034
Sn6 -0.00034 0.00011 0.00171
Sn7 -0.00066 -0.00001 0.00044
Sn8 0.00037 0.00077 0.00204
Sn9 -0.00007 0.00241 -0.00049
Au1 0.00111 0.00063 -0.00005
Au2 0.00085 0.00028 -0.00124
Au3 -0.00117 -0.00016 -0.00101
Tl1 0.00116 -0.00086 0.00143
Tl2 0.00058 0.00012 -0.00112

Cl12 moved by -0.00047 -0.00431 0.01436
Cl1 0.00090 0.00076 0.00098
Cl2 0.00008 0.00050 0.00059
Cl3 0.00044 0.00094 -0.00045
Cl4 0.00010 -0.00004 0.00000
Cl5 -0.00123 -0.00062 0.00122
Cl6 -0.00136 0.00212 0.00004
Cl7 -0.00133 -0.00037 -0.00070
Cl8 0.00019 -0.00064 0.00039
Cl9 -0.00432 0.00132 0.00018
Cl10 -0.00457 -0.00071 0.00944
Cl11 -0.00690 -0.00603 0.00189
Cl12 0.07089 0.01295 -0.07103
Cl13 0.00097 0.00002 -0.00061
Cl14 0.00030 0.00027 -0.00013
Cl15 0.00533 -0.00314 0.00085
Cl16 0.00110 -0.00126 0.00089
Cl17 0.00003 -0.00059 -0.00016
Cl18 0.00019 0.00015 0.00034
Cl19 0.00022 -0.00070 -0.00067
Cl20 0.00068 -0.00004 0.00049
Cl21 -0.00050 -0.00044 0.00046
Cl22 -0.00232 -0.00221 0.00245
Cl23 -0.00230 0.00104 0.00012
Cl24 -0.00021 0.00049 0.00006
Cl25 0.00026 -0.00092 0.00051
Cl26 0.00076 0.00050 0.00060
Cl27 0.00007 -0.00101 0.00124
K1 -0.00095 0.00031 -0.00048
K2 0.00009 -0.00234 0.00098
Ag1 0.00102 0.00058 -0.00078
Ag2 -0.00035 -0.00064 -0.00090
Sn1 -0.00145 -0.00052 -0.00005
Sn2 0.00116 0.00129 0.00026
Sn3 0.00062 -0.00033 0.00124
Sn4 -0.05801 -0.00288 0.05249
Sn5 -0.00385 0.00005 0.00144
Sn6 -0.00100 0.00091 -0.00061
Sn7 -0.00013 0.00112 -0.00088
Sn8 0.00120 0.00112 0.00100
Sn9 -0.00224 -0.00047 -0.00105
Au1 0.00141 0.00034 -0.00010
Au2 0.00029 -0.00097 -0.00015
Au3 0.00276 -0.00022 0.00064
Tl1 0.00110 -0.00036 -0.00001
Tl2 0.00084 0.00069 -0.00203

Cl12 moved by 0.00047 0.00431 -0.01436
Cl1 -0.00042 -0.00104 -0.00106
Cl2 -0.00107 -0.00029 0.00078
Cl3 -0.00040 0.00037 -0.00253
Cl4 0.00059 0.00007 -0.00102
Cl5 0.00015 0.00003 -0.00167
Cl6 0.00036 0.00027 -0.00048
Cl7 -0.00035 0.00019 -0.00078
Cl8 0.00062 -0.00030 0.00068
Cl9 0.00463 -0.00069 0.00036
Cl10 0.00506 0.00000 -0.00786
Cl11 0.00640 0.00392 -0.00140
Cl12 -0.07088 -0.01134 0.06971
Cl13 0.00010 -0.00028 0.00045
Cl14 0.00015 0.00087 0.00208
Cl15 -0.00099 0.00203 0.00018
Cl16 -0.00080 0.00093 -0.00169
Cl17 -0.00002 -0.00141 0.00121
Cl18 0.00077 -0.00024 -0.00263
Cl19 0.00073 0.00019 0.00073
Cl20 0.00067 0.00018 0.00030
Cl21 -0.00064 -0.00053 -0.00141
Cl22 -0.00008 0.00191 -0.00069
Cl23 0.00021 0.00000 -0.00091
Cl24 0.00042 0.00067 -0.00167
Cl25 0.00023 -0.00116 -0.00024
Cl26 0.00038 0.00037 0.00058
Cl27 -0.00045 -0.00117 0.00045
K1 0.00061 0.00011 0.00065
K2 -0.00001 0.00277 -0.00167
Ag1 0.00080 0.00090 0.00036
Ag2 -0.00056 0.00014 0.00024
Sn1 0.00057 0.00037 0.00108
Sn2 -0.00201 -0.00087 0.00022
Sn3 -0.00317 -0.00026 -0.00349
Sn4 0.06041 0.00273 -0.05497
Sn5 -0.00024 -0.00136 -0.00154
Sn6 -0.00067 -0.00022 0.00323
Sn7 -0.00037 -0.00065 0.00124
Sn8 -0.00025 0.00047 0.00260
Sn9 0.00101 0.00121 -0.00149
Au1 0.00129 0.00051 0.00045
Au2 -0.00038 0.00117 0.00001
Au3 -0.00214 0.00023 -0.00094
Tl1 0.00009 0.00011 0.00097
Tl2 -0.00036 -0.00093 0.00158

Cl13 moved by 0.01500 -0.00003 -0.00002
Cl1 0.00016 -0.00013 -0.00010
Cl2 -0.00052 0.00013 0.00069
Cl3 0.00013 0.00082 -0.00181
Cl4 0.00087 0.00071 -0.00167
Cl5 -0.00008 -0.00036 -0.00066
Cl6 0.00333 0.00012 0.00104
Cl7 0.00310 -0.00066 0.00024
Cl8 0.00179 0.00238 -0.00004
Cl9 0.00090 0.00057 0.00063
Cl10 -0.00004 -0.00002 0.00089
Cl11 -0.00039 -0.00042 0.00034
Cl12 0.00101 0.00067 -0.00099
Cl13 -0.09055 -0.02039 0.07546
Cl14 0.00148 0.00084 0.00198
Cl15 0.00235 0.00015 0.00142
Cl16 0.00015 -0.00009 -0.00051
Cl17 0.00021 -0.00107 0.00114
Cl18 0.00064 -0.00014 -0.00131
Cl19 0.00091 0.00103 0.00012
Cl20 0.00098 0.00009 -0.00021
Cl21 -0.00058 -0.00056 -0.00086
Cl22 -0.00062 -0.00011 -0.00039
Cl23 -0.00121 0.00053 -0.00053
Cl24 0.00019 0.00073 -0.00077
Cl25 0.00033 -0.00106 0.00009
Cl26 0.00362 -0.00308 -0.00401
Cl27 -0.00372 -0.00191 0.00263
K1 0.00003 0.00027 -0.00014
K2 0.00410 -0.00446 0.00057
Ag1 0.00077 0.00071 -0.00140
Ag2 0.00002 -0.00039 -0.00006
Sn1 -0.00062 -0.00019 0.00080
Sn2 -0.00414 0.00180 0.00073
Sn3 -0.00281 -0.00208 -0.00013
Sn4 0.00162 -0.00200 -0.00141
Sn5 -0.00170 -0.00112 -0.00107
Sn6 -0.00150 -0.00020 0.00164
Sn7 -0.00127 -0.00016 0.00156
Sn8 0.00055 0.00092 0.00192
Sn9 0.08116 0.02769 -0.07161
Au1 0.00114 0.00045 0.00021
Au2 -0.00192 0.00064 -0.00419
Au3 -0.00010 -0.00060 -0.00080
Tl1 0.00086 0.00014 0.00058
Tl2 -0.00059 -0.00018 -0.00005

Cl13 moved by -0.01500 0.00003 0.00002
Cl1 0.00031 -0.00016 0.00001
Cl2 -0.00048 0.00007 0.00070
Cl3 -0.00011 0.00048 -0.00118
Cl4 -0.00018 -0.00068 0.00064
Cl5 -0.00100 -0.00022 0.00018
Cl6 -0.00444 0.00223 -0.00155
Cl7 -0.00482 0.00053 -0.00174
Cl8 -0.00097 -0.00333 0.00110
Cl9 -0.00051 0.00002 -0.00006
Cl10 0.00042 -0.00073 0.00104
Cl11 -0.00018 -0.00176 0.00012
Cl12 0.00224 0.00078 -0.00182
Cl13 0.08933 0.01902 -0.07186
Cl14 -0.00099 0.00029 0.00000
Cl15 0.00194 -0.00120 -0.00039
Cl16 0.00012 -0.00021 -0.00031
Cl17 -0.00020 -0.00094 -0.00007
Cl18 0.00032 0.00005 -0.00101
Cl19 0.00003 -0.00156 -0.00005
Cl20 0.00037 0.00005 0.00100
Cl21 -0.00055 -0.00041 -0.00009
Cl22 -0.00174 -0.00011 0.00212
Cl23 -0.00085 0.00050 -0.00027
Cl24 0.00003 0.00042 -0.00086
Cl25 0.00017 -0.00103 0.00017
Cl26 -0.00244 0.00387 0.00509
Cl27 0.00331 -0.00029 -0.00093
K1 -0.00037 0.00014 0.00033
K2 -0.00398 0.00471 -0.00125
Ag1 0.00104 0.00077 0.00100
Ag2 -0.00094 -0.00011 -0.00060
Sn1 -0.00023 0.00005 0.00022
Sn2 0.00330 -0.00142 -0.00024
Sn3 0.00025 0.00151 -0.00217
Sn4 -0.00231 0.00207 0.00039
Sn5 -0.00234 -0.00019 0.00093
Sn6 -0.00014 0.00086 0.00101
Sn7 0.00077 0.00062 -0.00122
Sn8 0.00037 0.00067 0.00168
Sn9 -0.08010 -0.02568 0.06543
Au1 0.00156 0.00040 0.00015
Au2 0.00187 -0.00034 0.00398
Au3 0.00071 0.00061 0.00050
Tl1 0.00029 -0.00035 0.00025
Tl2 0.00108 -0.00004 -0.00036

Cl13 moved by -0.00268 0.01476 0.00003
Cl1 -0.00008 -0.00011 -0.00045
Cl2 -0.00052 0.00009 0.00065
Cl3 -0.00004 0.00057 -0.00150
Cl4 0.00076 0.00049 -0.00102
Cl5 -0.00042 -0.00023 -0.00082
Cl6 -0.00023 -0.00001 -0.00038
Cl7 -0.00193 0.00174 -0.00111
Cl8 0.00292 0.00443 0.00022
Cl9 0.00062 0.00053 0.00026
Cl10 0.00005 0.00006 0.00077
Cl11 -0.00045 -0.00041 0.00030
Cl12 0.00144 0.00120 -0.00120
Cl13 -0.00256 -0.02489 0.00988
Cl14 -0.00066 -0.00009 0.00065
Cl15 0.00274 -0.00056 0.00107
Cl16 0.00009 0.00004 -0.00038
Cl17 -0.00001 -0.00122 0.00082
Cl18 0.00041 0.00020 -0.00129
Cl19 0.00058 0.00006 0.00004
Cl20 0.00082 0.00007 0.00016
Cl21 -0.00057 -0.00048 -0.00057
Cl22 -0.00125 -0.00001 0.00092
Cl23 -0.00097 0.00034 -0.00039
Cl24 0.00007 0.00054 -0.00077
Cl25 0.00020 -0.00117 -0.00003
Cl26 -0.00606 0.00044 0.00731
Cl27 0.00057 -0.00109 -0.00249
K1 -0.00012 -0.00037 0.00004
K2 -0.00272 0.00429 -0.00121
Ag1 0.00109 0.00136 -0.00013
Ag2 -0.00055 -0.00011 0.00016
Sn1 -0.00005 -0.00003 0.00071
Sn2 -0.00028 0.00142 0.00108
Sn3 -0.00262 -0.00102 0.00023
Sn4 -0.00019 -0.00232 -0.00080
Sn5 -0.00196 0.00009 0.00053
Sn6 -0.00105 -0.00022 0.00158
Sn7 -0.00055 0.00027 0.00054
Sn8 0.00036 0.00088 0.00190
Sn9 0.00932 0.01552 -0.01298
Au1 0.00132 0.00048 0.00022
Au2 0.00061 0.00015 -0.00172
Au3 0.00036 -0.00033 -0.00074
Tl1 0.00067 -0.00019 0.00033
Tl2 0.00085 -0.00043 -0.00039

Cl13 moved by 0.00268 -0.01476 -0.00003
Cl1 0.00056 -0.00018 0.00038
Cl2 -0.00048 0.00012 0.00074
Cl3 0.00006 0.00073 -0.00149
Cl4 -0.00008 -0.00047 0.00001
Cl5 -0.00066 -0.00036 0.00035
Cl6 -0.00073 0.00237 -0.00007
Cl7 0.00017 -0.00187 -0.00041
Cl8 -0.00219 -0.00554 0.00083
Cl9 -0.00025 0.00006 0.00030
Cl10 0.00034 -0.00082 0.00116
Cl11 -0.00012 -0.00179 0.00016
Cl12 0.00182 0.00024 -0.00162
Cl13 0.00387 0.02546 -0.01055
Cl14 0.00111 0.00123 0.00132
Cl15 0.00157 -0.00050 -0.00004
Cl16 0.00019 -0.00033 -0.00044
Cl17 0.00002 -0.00079 0.00025
Cl18 0.00055 -0.00029 -0.00102
Cl19 0.00037 -0.00058 0.00003
Cl20 0.00052 0.00008 0.00064
Cl21 -0.00057 -0.00048 -0.00037
Cl22 -0.00111 -0.00021 0.00080
Cl23 -0.00109 0.00069 -0.00040
Cl24 0.00015 0.00062 -0.00085
Cl25 0.00030 -0.00092 0.00029
Cl26 0.00727 0.00038 -0.00623
Cl27 -0.00095 -0.00112 0.00415
K1 -0.00022 0.00078 0.00015
K2 0.00303 -0.00422 0.00062
Ag1 0.00072 0.00012 -0.00028
Ag2 -0.00037 -0.00039 -0.00082
Sn1 -0.00082 -0.00011 0.00030
Sn2 -0.00056 -0.00102 -0.00059
Sn3 0.00008 0.00044 -0.00254
Sn4 -0.00053 0.00241 -0.00021
Sn5 -0.00212 -0.00140 -0.00066
Sn6 -0.00059 0.00088 0.00106
Sn7 0.00006 0.00017 -0.00019
Sn8 0.00057 0.00071 0.00169
Sn9 -0.01097 -0.01510 0.01092
Au1 0.00138 0.00038 0.00014
Au2 -0.00066 0.00010 0.00160
Au3 0.00025 0.00034 0.00043
Tl1 0.00049 -0.00003 0.00049
Tl2 -0.00036 0.00020 -0.00002

Cl13 moved by -0.00047 -0.00431 0.01436
Cl1 0.00068 -0.00022 0.00061
Cl2 -0.00038 0.00008 0.00081
Cl3 -0.00011 0.00033 -0.00082
Cl4 -0.00079 -0.00118 0.00062
Cl5 -0.00068 -0.00037 0.00023
Cl6 -0.00031 0.00248 -0.00053
Cl7 -0.00224 -0.00132 -0.00131
Cl8 -0.00123 -0.00291 0.00052
Cl9 -0.00078 -0.00025 0.00014
Cl10 0.00020 -0.00071 0.00075
Cl11 -0.00003 -0.00201 -0.00012
Cl12 0.00248 0.00042 -0.00206
Cl13 0.07704 0.03109 -0.09466
Cl14 0.00147 0.00130 0.00077
Cl15 0.00404 -0.00011 0.00166
Cl16 0.00017 -0.00021 -0.00007
Cl17 0.00007 -0.00053 -0.00018
Cl18 0.00038 0.00006 -0.00068
Cl19 0.00000 -0.00202 -0.00001
Cl20 0.00033 0.00002 0.00129
Cl21 -0.00044 -0.00028 0.00029
Cl22 -0.00187 -0.00006 0.00253
Cl23 -0.00092 0.00096 0.00005
Cl24 0.00002 0.00065 -0.00041
Cl25 0.00051 -0.00092 0.00060
Cl26 -0.00347 0.00508 0.00281
Cl27 -0.00130 -0.00397 0.00946
K1 -0.00043 0.00051 0.00033
K2 -0.00017 0.00012 0.00039
Ag1 -0.00049 -0.00016 -0.00036
Ag2 -0.00036 -0.00017 -0.00170
Sn1 -0.00084 0.00031 -0.00045
Sn2 0.00161 -0.00133 0.00001
Sn3 0.00039 0.00229 -0.00193
Sn4 -0.00218 0.00247 0.00098
Sn5 -0.00394 -0.00049 -0.00070
Sn6 0.00002 0.00127 0.00042
Sn7 0.00077 0.00046 -0.00173
Sn8 0.00042 0.00049 0.00087
Sn9 -0.07340 -0.03204 0.07877
Au1 0.00141 0.00049 -0.00017
Au2 0.00224 0.00091 0.00255
Au3 0.00062 0.00049 0.00111
Tl1 0.00060 -0.00068 -0.00020
Tl2 0.00091 -0.00032 -0.00045

Cl13 moved by 0.00047 0.00431 -0.01436
Cl1 -0.00020 -0.00007 -0.00070
Cl2 -0.00061 0.00013 0.00057
Cl3 0.00013 0.00096 -0.00216
Cl4 0.00149 0.00122 -0.00164
Cl5 -0.00040 -0.00022 -0.00070
Cl6 -0.00065 -0.00013 0.00010
Cl7 0.00056 0.00114 -0.00017
Cl8 0.00204 0.00199 0.00053
Cl9 0.00115 0.00085 0.00042
Cl10 0.00018 -0.00004 0.00119
Cl11 -0.00054 -0.00018 0.00058
Cl12 0.00078 0.00101 -0.00076
Cl13 -0.08080 -0.03270 0.09855
Cl14 -0.00103 -0.00016 0.00119
Cl15 0.00027 -0.00093 -0.00062
Cl16 0.00010 -0.00008 -0.00075
Cl17 -0.00006 -0.00147 0.00124
Cl18 0.00058 -0.00014 -0.00163
Cl19 0.00094 0.00148 0.00009
Cl20 0.00101 0.00013 -0.00048
Cl21 -0.00069 -0.00068 -0.00124
Cl22 -0.00050 -0.00014 -0.00079
Cl23 -0.00114 0.00007 -0.00085
Cl24 0.00020 0.00051 -0.00120
Cl25 -0.00002 -0.00118 -0.00034
Cl26 0.00469 -0.00430 -0.00166
Cl27 0.00094 0.00190 -0.00815
K1 0.00008 -0.00010 -0.00015
K2 0.00031 0.00018 -0.00108
Ag1 0.00232 0.00165 -0.00007
Ag2 -0.00057 -0.00032 0.00105
Sn1 -0.00003 -0.00045 0.00146
Sn2 -0.00248 0.00174 0.00046
Sn3 -0.00295 -0.00285 -0.00034
Sn4 0.00149 -0.00238 -0.00200
Sn5 -0.00015 -0.00082 0.00058
Sn6 -0.00166 -0.00061 0.00221
Sn7 -0.00124 -0.00001 0.00207
Sn8 0.00052 0.00110 0.00271
Sn9 0.07683 0.03415 -0.08502
Au1 0.00129 0.00037 0.00053
Au2 -0.00231 -0.00067 -0.00269
Au3 -0.00002 -0.00048 -0.00141
Tl1 0.00055 0.00046 0.00102
Tl2 -0.00042 0.00009 0.00003

Cl14 moved by 0.01500 -0.00003 -0.00002
Cl1 -0.00044 -0.00005 -0.00087
Cl2 -0.00058 -0.00014 0.00059
Cl3 -0.00027 0.00035 -0.00135
Cl4 -0.00042 -0.00065 -0.00018
Cl5 -0.00002 -0.00041 -0.00066
Cl6 0.00142 0.00113 -0.00234
Cl7 -0.00057 -0.00006 -0.00060
Cl8 0.00092 -0.00028 0.00040
Cl9 0.00062 0.00030 0.00019
Cl10 0.00012 -0.00050 0.00096
Cl11 -0.00089 -0.00217 0.00002
Cl12 0.00135 0.00093 -0.00127
Cl13 0.00173 -0.00080 0.00105
Cl14 -0.02202 -0.00279 -0.00421
Cl15 0.00323 -0.00682 -0.00672
Cl16 -0.00039 0.00039 -0.00044
Cl17 0.00167 0.00415 0.00365
Cl18 0.00020 0.00040 -0.00003
Cl19 0.00225 -0.00223 -0.00003
Cl20 0.00115 -0.00017 0.00027
Cl21 -0.00039 -0.00033 -0.00032
Cl22 -0.00091 0.00003 0.00080
Cl23 -0.00051 0.00061 -0.00037
Cl24 0.00015 0.00058 -0.00076
Cl25 0.00040 -0.00104 0.00026
Cl26 0.00074 0.00067 0.00155
Cl27 0.00102 -0.00113 0.00210
K1 -0.00037 0.00008 -0.00003
K2 0.00464 0.00382 -0.00096
Ag1 0.00040 0.00068 -0.00005
Ag2 -0.00043 -0.00017 -0.00027
Sn1 0.00053 0.00069 0.00057
Sn2 -0.00040 0.00016 0.00061
Sn3 -0.00194 0.00038 -0.00036
Sn4 -0.00005 0.00007 -0.00058
Sn5 0.00706 0.00323 0.00929
Sn6 0.00024 0.00044 0.00093
Sn7 -0.00142 0.00005 0.00015
Sn8 0.00005 0.00046 0.00149
Sn9 -0.00061 0.00084 -0.00312
Au1 0.00109 0.00096 -0.00026
Au2 0.00017 -0.00101 0.00022
Au3 0.00054 -0.00056 0.00034
Tl1 0.00033 0.00021 0.00095
Tl2 0.00062 -0.00030 -0.00059

Cl14 moved by -0.01500 0.00003 0.00002
Cl1 0.00093 -0.00024 0.00079
Cl2 -0.00042 0.00036 0.00081
Cl3 0.00029 0.00096 -0.00165
Cl4 0.00113 0.00069 -0.00085
Cl5 -0.00106 -0.00017 0.00015
Cl6 -0.00234 0.00122 0.00181
Cl7 -0.00111 -0.00012 -0.00089
Cl8 -0.00013 -0.00066 0.00067
Cl9 -0.00023 0.00029 0.00039
Cl10 0.00026 -0.00025 0.00096
Cl11 0.00030 0.00000 0.00045
Cl12 0.00189 0.00051 -0.00154
Cl13 -0.00073 0.00056 -0.00124
Cl14 0.02281 0.00426 0.00660
Cl15 0.00106 0.00587 0.00779
Cl16 0.00067 -0.00069 -0.00038
Cl17 -0.00165 -0.00609 -0.00252
Cl18 0.00076 -0.00050 -0.00232
Cl19 -0.00123 0.00167 0.00012
Cl20 0.00018 0.00032 0.00053
Cl21 -0.00075 -0.00064 -0.00064
Cl22 -0.00145 -0.00026 0.00092
Cl23 -0.00155 0.00042 -0.00043
Cl24 0.00007 0.00057 -0.00087
Cl25 0.00008 -0.00105 0.00000
Cl26 0.00040 0.00018 -0.00040
Cl27 -0.00142 -0.00105 -0.00046
K1 0.00004 0.00033 0.00023
K2 -0.00477 -0.00367 0.00025
Ag1 0.00141 0.00080 -0.00034
Ag2 -0.00048 -0.00033 -0.00038
Sn1 -0.00141 -0.00087 0.00044
Sn2 -0.00048 0.00024 -0.00007
Sn3 -0.00061 -0.00096 -0.00194
Sn4 -0.00064 0.00001 -0.00043
Sn5 -0.01128 -0.00477 -0.00990
Sn6 -0.00192 0.00023 0.00173
Sn7 0.00095 0.00042 0.00018
Sn8 0.00088 0.00114 0.00210
Sn9 -0.00059 -0.00010 0.00063
Au1 0.00164 -0.00013 0.00068
Au2 -0.00025 0.00127 -0.00039
Au3 0.00007 0.00057 -0.00067
Tl1 0.00083 -0.00042 -0.00013
Tl2 -0.00014 0.00008 0.00019

Cl14 moved by -0.00268 0.01476 0.00003
Cl1 -0.00017 0.00071 -0.00174
Cl2 -0.00048 0.00014 0.00049
Cl3 -0.00012 0.00055 -0.00135
Cl4 0.00011 -0.00005 -0.00083
Cl5 0.00019 -0.00047 -0.00070
Cl6 -0.00115 0.00035 0.00083
Cl7 -0.00043 0.00007 -0.00048
Cl8 0.00081 -0.00019 0.00059
Cl9 0.00016 0.00075 -0.00013
Cl10 0.00040 0.00032 0.00152
Cl11 -0.00157 0.01212 0.00421
Cl12 0.00173 0.00115 -0.00160
Cl13 0.00059 -0.00062 0.00030
Cl14 0.00052 -0.05755 -0.04880
Cl15 -0.00307 0.00678 0.00955
Cl16 0.00012 0.00001 -0.00010
Cl17 0.00266 0.00398 0.00387
Cl18 0.00054 0.00056 -0.00117
Cl19 -0.00083 0.00124 -0.00004
Cl20 0.00103 -0.00022 0.00024
Cl21 -0.00045 -0.00036 -0.00032
Cl22 -0.00117 -0.00027 0.00099
Cl23 -0.00113 0.00080 -0.00014
Cl24 0.00004 0.00068 -0.00057
Cl25 0.00026 -0.00108 0.00009
Cl26 0.00134 -0.00001 0.00186
Cl27 -0.00066 -0.00134 0.00067
K1 -0.00032 -0.00002 -0.00012
K2 0.00196 0.00196 -0.00074
Ag1 0.00101 0.00088 -0.00060
Ag2 -0.00063 -0.00017 -0.00003
Sn1 0.00094 0.00009 0.00177
Sn2 -0.00008 0.00308 -0.00227
Sn3 -0.00123 -0.00183 -0.00119
Sn4 -0.00047 -0.00398 -0.00116
Sn5 0.00251 0.02531 0.04078
Sn6 -0.00041 0.00009 0.00123
Sn7 -0.00088 0.00040 0.00047
Sn8 0.00038 0.00056 0.00169
Sn9 -0.00317 0.00412 -0.00480
Au1 0.00073 0.00065 -0.00125
Au2 -0.00147 0.00299 -0.00053
Au3 0.00023 -0.00045 0.00077
Tl1 0.00103 -0.00130 -0.00008
Tl2 0.00060 -0.00044 -0.00118

Cl14 moved by 0.00268 -0.01476 -0.00003
Cl1 0.00064 -0.00102 0.00168
Cl2 -0.00052 0.00008 0.00091
Cl3 0.00014 0.00076 -0.00164
Cl4 0.00060 0.00009 -0.00021
Cl5 -0.00126 -0.00011 0.00019
Cl6 0.00018 0.00201 -0.00127
Cl7 -0.00125 -0.00024 -0.00101
Cl8 -0.00001 -0.00076 0.00048
Cl9 0.00022 -0.00016 0.00070
Cl10 -0.00004 -0.00107 0.00040
Cl11 0.00107 -0.01481 -0.00392
Cl12 0.00152 0.00029 -0.00121
Cl13 0.00049 0.00036 -0.00045
Cl14 -0.00018 0.05884 0.04983
Cl15 0.00718 -0.00765 -0.00828
Cl16 0.00016 -0.00031 -0.00072
Cl17 -0.00255 -0.00590 -0.00269
Cl18 0.00042 -0.00065 -0.00119
Cl19 0.00182 -0.00175 0.00012
Cl20 0.00031 0.00037 0.00055
Cl21 -0.00069 -0.00061 -0.00064
Cl22 -0.00120 0.00003 0.00073
Cl23 -0.00094 0.00023 -0.00066
Cl24 0.00018 0.00047 -0.00105
Cl25 0.00022 -0.00101 0.00016
Cl26 -0.00020 0.00086 -0.00070
Cl27 0.00027 -0.00085 0.00100
K1 -0.00002 0.00044 0.00031
K2 -0.00198 -0.00163 0.00002
Ag1 0.00081 0.00060 0.00019
Ag2 -0.00029 -0.00033 -0.00063
Sn1 -0.00182 -0.00026 -0.00077
Sn2 -0.00075 -0.00265 0.00272
Sn3 -0.00132 0.00123 -0.00111
Sn4 -0.00019 0.00406 0.00010
Sn5 -0.00634 -0.02662 -0.03991
Sn6 -0.00127 0.00057 0.00144
Sn7 0.00041 0.00007 -0.00013
Sn8 0.00056 0.00103 0.00190
Sn9 0.00192 -0.00338 0.00220
Au1 0.00199 0.00019 0.00166
Au2 0.00133 -0.00260 0.00032
Au3 0.00038 0.00048 -0.00109
Tl1 0.00012 0.00108 0.00090
Tl2 -0.00011 0.00022 0.00078

Cl14 moved by -0.00047 -0.00431 0.01436
Cl1 -0.00038 -0.00087 0.00038
Cl2 -0.00006 -0.00086 -0.00015
Cl3 -0.00045 -0.00044 -0.00003
Cl4 -0.00168 -0.00183 0.00104
Cl5 -0.00174 -0.00191 0.00460
Cl6 -0.00275 0.00125 0.00241
Cl7 -0.00222 -0.00083 -0.00130
Cl8 0.00063 -0.00038 0.00029
Cl9 -0.00030 0.00033 -0.00055
Cl10 0.00052 -0.00079 0.00147
Cl11 -0.00018 0.00091 0.00000
Cl12 0.00239 0.00087 -0.00235
Cl13 0.00136 -0.00009 -0.00049
Cl14 -0.00370 -0.03224 -0.08582
Cl15 -0.00045 0.00310 -0.00002
Cl16 -0.00081 0.00102 0.00034
Cl17 0.00085 0.00162 -0.00496
Cl18 -0.00016 0.00059 0.00396
Cl19 0.00137 -0.00137 -0.00045
Cl20 0.00208 -0.00051 0.00001
Cl21 0.00037 0.00070 0.00087
Cl22 -0.00080 0.00061 0.00028
Cl23 -0.00108 0.00069 0.00004
Cl24 -0.00007 0.00098 0.00008
Cl25 0.00103 -0.00158 0.00076
Cl26 0.00148 0.00130 0.00260
Cl27 0.00217 -0.00120 0.00368
K1 -0.00050 0.00032 -0.00068
K2 -0.00329 -0.00297 0.00143
Ag1 0.00096 0.00026 -0.00163
Ag2 -0.00020 -0.00006 -0.00102
Sn1 -0.00008 0.00355 0.00022
Sn2 0.00236 0.00101 -0.00078
Sn3 -0.00109 0.00034 0.00027
Sn4 -0.00257 0.00166 0.00044
Sn5 0.00836 0.02950 0.08400
Sn6 0.00242 0.00065 -0.00257
Sn7 -0.00292 -0.00200 0.00179
Sn8 0.00033 0.00056 0.00149
Sn9 -0.00385 0.00009 -0.00271
Au1 -0.00198 0.00334 -0.00521
Au2 0.00234 -0.00298 -0.00072
Au3 0.00044 -0.00068 0.00080
Tl1 0.00098 -0.00057 0.00054
Tl2 0.00086 -0.00112 -0.00236

Cl14 moved by 0.00047 0.00431 -0.01436
Cl1 0.00083 0.00055 -0.00045
Cl2 -0.00094 0.00106 0.00154
Cl3 0.00047 0.00174 -0.00297
Cl4 0.00237 0.00187 -0.00209
Cl5 0.00070 0.00134 -0.00517
Cl6 0.00184 0.00109 -0.00290
Cl7 0.00058 0.00066 -0.00017
Cl8 0.00018 -0.00056 0.00078
Cl9 0.00069 0.00028 0.00112
Cl10 -0.00014 0.00006 0.00047
Cl11 -0.00040 -0.00298 0.00049
Cl12 0.00085 0.00058 -0.00046
Cl13 -0.00030 -0.00019 0.00037
Cl14 0.00360 0.03083 0.08454
Cl15 0.00475 -0.00416 0.00100
Cl16 0.00108 -0.00131 -0.00116
Cl17 -0.00086 -0.00368 0.00598
Cl18 0.00111 -0.00066 -0.00627
Cl19 -0.00042 0.00089 0.00053
Cl20 -0.00072 0.00065 0.00078
Cl21 -0.00150 -0.00166 -0.00182
Cl22 -0.00156 -0.00084 0.00143
Cl23 -0.00099 0.00034 -0.00084
Cl24 0.00029 0.00017 -0.00171
Cl25 -0.00054 -0.00051 -0.00051
Cl26 -0.00037 -0.00048 -0.00148
Cl27 -0.00261 -0.00099 -0.00206
K1 0.00016 0.00009 0.00087
K2 0.00332 0.00334 -0.00220
Ag1 0.00085 0.00123 0.00123
Ag2 -0.00072 -0.00044 0.00038
Sn1 -0.00078 -0.00370 0.00082
Sn2 -0.00323 -0.00055 0.00122
Sn3 -0.00146 -0.00096 -0.00258
Sn4 0.00190 -0.00169 -0.00149
Sn5 -0.01181 -0.02845 -0.08056
Sn6 -0.00408 0.00001 0.00523
Sn7 0.00244 0.00245 -0.00143
Sn8 0.00060 0.00103 0.00212
Sn9 0.00266 0.00070 0.00015
Au1 0.00466 -0.00245 0.00560
Au2 -0.00251 0.00334 0.00056
Au3 0.00016 0.00070 -0.00113
Tl1 0.00018 0.00036 0.00029
Tl2 -0.00038 0.00090 0.00195

Cl15 moved by 0.01500 -0.00003 -0.00002
Cl1 -0.00123 -0.00216 -0.00024
Cl2 -0.00075 -0.00129 0.00018
Cl3 -0.00142 -0.00140 -0.00095
Cl4 -0.00062 -0.00058 -0.00038
Cl5 -0.00052 -0.00082 0.00090
Cl6 -0.00049 0.00124 -0.00019
Cl7 -0.00077 0.00000 -0.00084
Cl8 0.00081 -0.00037 0.00037
Cl9 0.00069 0.00026 0.00052
Cl10 0.00001 -0.00045 0.00126
Cl11 -0.00079 -0.00162 0.00032
Cl12 0.00204 -0.00183 0.00111
Cl13 0.00073 0.00049 0.00206
Cl14 0.00132 -0.00451 -0.00326
Cl15 -0.11287 0.06248 -0.00891
Cl16 -0.00154 0.00116 -0.00108
Cl17 0.00944 0.00098 -0.00159
Cl18 0.00011 0.00061 0.00019
Cl19 0.00073 -0.00092 -0.00015
Cl20 0.00335 0.00004 -0.00069
Cl21 0.00069 0.00083 0.00025
Cl22 0.00532 0.00121 -0.00098
Cl23 0.00199 -0.00026 -0.00162
Cl24 0.00025 0.00071 -0.00096
Cl25 0.00144 -0.00223 0.00030
Cl26 0.00033 0.00060 0.00064
Cl27 -0.00012 -0.00123 0.00106
K1 -0.00041 0.00006 -0.00016
K2 0.00036 0.00009 -0.00062
Ag1 0.00062 0.00085 -0.00028
Ag2 -0.00029 0.00020 -0.00008
Sn1 0.00187 0.00357 0.00135
Sn2 -0.00020 0.00019 -0.00014
Sn3 -0.00215 0.00016 -0.00133
Sn4 0.00243 0.00194 -0.00377
Sn5 0.09367 -0.05792 0.01849
Sn6 0.00321 -0.00170 -0.00001
Sn7 -0.00480 -0.00284 0.00331
Sn8 -0.00113 0.00069 0.00152
Sn9 0.00078 0.00039 -0.00296
Au1 -0.00304 0.00341 -0.00558
Au2 0.00005 -0.00022 -0.00042
Au3 0.00119 -0.00123 0.00127
Tl1 -0.00075 0.00153 0.00200
Tl2 0.00043 -0.00009 0.00008

Cl15 moved by -0.01500 0.00003 0.00002
Cl1 0.00171 0.00188 0.00016
Cl2 -0.00024 0.00148 0.00119
Cl3 0.00144 0.00271 -0.00203
Cl4 0.00131 0.00062 -0.00065
Cl5 -0.00056 0.00024 -0.00139
Cl6 -0.00049 0.00112 -0.00025
Cl7 -0.00091 -0.00018 -0.00066
Cl8 -0.00001 -0.00058 0.00070
Cl9 -0.00032 0.00034 0.00004
Cl10 0.00038 -0.00030 0.00068
Cl11 0.00022 -0.00058 0.00014
Cl12 0.00119 0.00334 -0.00398
Cl13 0.00033 -0.00077 -0.00226
Cl14 -0.00086 0.00554 0.00514
Cl15 0.11213 -0.05966 0.00906
Cl16 0.00181 -0.00145 0.00024
Cl17 -0.00900 -0.00294 0.00260
Cl18 0.00084 -0.00070 -0.00250
Cl19 0.00023 0.00041 0.00022
Cl20 -0.00201 0.00009 0.00149
Cl21 -0.00183 -0.00180 -0.00119
Cl22 -0.00792 -0.00145 0.00275
Cl23 -0.00407 0.00130 0.00082
Cl24 -0.00004 0.00044 -0.00065
Cl25 -0.00095 0.00015 -0.00005
Cl26 0.00082 0.00025 0.00053
Cl27 -0.00027 -0.00095 0.00061
K1 0.00006 0.00036 0.00035
K2 -0.00028 0.00030 -0.00011
Ag1 0.00119 0.00063 -0.00013
Ag2 -0.00063 -0.00070 -0.00058
Sn1 -0.00276 -0.00373 -0.00033
Sn2 -0.00065 0.00022 0.00064
Sn3 -0.00039 -0.00075 -0.00096
Sn4 -0.00317 -0.00185 0.00276
Sn5 -0.09285 0.05276 -0.01748
Sn6 -0.00486 0.00236 0.00267
Sn7 0.00433 0.00334 -0.00299
Sn8 0.00207 0.00090 0.00207
Sn9 -0.00201 0.00035 0.00045
Au1 0.00573 -0.00256 0.00590
Au2 -0.00014 0.00047 0.00025
Au3 -0.00057 0.00123 -0.00158
Tl1 0.00189 -0.00175 -0.00117
Tl2 0.00006 -0.00013 -0.00049

Cl15 moved by -0.00268 0.01476 0.00003
Cl1 0.00133 0.00191 0.00003
Cl2 -0.00052 0.00345 0.00230
Cl3 0.00142 0.00275 -0.00197
Cl4 0.00129 0.00062 -0.00077
Cl5 -0.00052 0.00032 -0.00167
Cl6 -0.00047 0.00092 -0.00013
Cl7 -0.00097 -0.00023 -0.00093
Cl8 0.00025 -0.00037 0.00056
Cl9 -0.00014 0.00051 0.00008
Cl10 -0.00011 0.00001 0.00025
Cl11 0.00008 -0.00002 0.00021
Cl12 0.00058 0.00352 -0.00391
Cl13 0.00116 -0.00015 0.00002
Cl14 -0.00609 0.00745 0.00698
Cl15 0.08043 -0.06185 0.00038
Cl16 0.00155 -0.00173 0.00067
Cl17 0.00127 -0.00567 0.00211
Cl18 0.00095 -0.00080 -0.00310
Cl19 0.00024 0.00087 0.00031
Cl20 -0.00037 0.00085 0.00051
Cl21 -0.00197 -0.00220 -0.00145
Cl22 -0.00451 -0.00257 0.00280
Cl23 -0.00455 0.00173 0.00135
Cl24 -0.00010 0.00042 -0.00048
Cl25 -0.00086 0.00043 0.00007
Cl26 0.00071 0.00026 0.00064
Cl27 -0.00026 -0.00099 0.00076
K1 0.00006 0.00035 0.00046
K2 -0.00034 -0.00075 -0.00052
Ag1 0.00116 0.00057 -0.00027
Ag2 -0.00037 -0.00125 -0.00032
Sn1 -0.00212 -0.00504 -0.00087
Sn2 -0.00076 0.00081 0.00115
Sn3 -0.00096 -0.00182 -0.00101
Sn4 -0.00216 -0.00180 0.00187
Sn5 -0.06880 0.04939 -0.01430
Sn6 -0.00493 0.00278 0.00310
Sn7 0.00294 0.00477 -0.00328
Sn8 0.00197 0.00076 0.00166
Sn9 -0.00118 0.00077 -0.00085
Au1 0.00620 -0.00298 0.00668
Au2 0.00003 0.00062 -0.00059
Au3 -0.00010 0.00105 -0.00046
Tl1 -0.00049 0.00255 0.00248
Tl2 0.00006 -0.00021 -0.00053

Cl15 moved by 0.00268 -0.01476 -0.00003
Cl1 -0.00085 -0.00217 -0.00012
Cl2 -0.00047 -0.00317 -0.00088
Cl3 -0.00138 -0.00143 -0.00102
Cl4 -0.00060 -0.00058 -0.00025
Cl5 -0.00055 -0.00089 0.00118
Cl6 -0.00051 0.00144 -0.00032
Cl7 -0.00071 0.00005 -0.00056
Cl8 0.00055 -0.00057 0.00051
Cl9 0.00051 0.00009 0.00048
Cl10 0.00050 -0.00076 0.00167
Cl11 -0.00065 -0.00217 0.00026
Cl12 0.00260 -0.00197 0.00101
Cl13 -0.00010 -0.00011 -0.00016
Cl14 0.00677 -0.00651 -0.00523
Cl15 -0.07964 0.06218 0.00002
Cl16 -0.00128 0.00143 -0.00152
Cl17 -0.00132 0.00367 -0.00103
Cl18 0.00001 0.00072 0.00079
Cl19 0.00072 -0.00137 -0.00024
Cl20 0.00172 -0.00071 0.00028
Cl21 0.00084 0.00123 0.00051
Cl22 0.00214 0.00231 -0.00108
Cl23 0.00242 -0.00068 -0.00212
Cl24 0.00032 0.00073 -0.00114
Cl25 0.00135 -0.00251 0.00019
Cl26 0.00044 0.00059 0.00054
Cl27 -0.00012 -0.00119 0.00092
K1 -0.00040 0.00007 -0.00027
K2 0.00044 0.00113 -0.00021
Ag1 0.00065 0.00091 -0.00014
Ag2 -0.00054 0.00073 -0.00034
Sn1 0.00125 0.00485 0.00187
Sn2 -0.00010 -0.00040 -0.00066
Sn3 -0.00159 0.00122 -0.00128
Sn4 0.00144 0.00187 -0.00285
Sn5 0.06832 -0.05227 0.01490
Sn6 0.00328 -0.00211 -0.00044
Sn7 -0.00342 -0.00428 0.00363
Sn8 -0.00101 0.00084 0.00194
Sn9 -0.00002 -0.00002 -0.00170
Au1 -0.00351 0.00382 -0.00634
Au2 -0.00013 -0.00037 0.00043
Au3 0.00070 -0.00102 0.00014
Tl1 0.00152 -0.00257 -0.00146
Tl2 0.00043 -0.00001 0.00012

Cl15 moved by -0.00047 -0.00431 0.01436
Cl1 -0.00013 -0.00003 -0.00044
Cl2 -0.00028 -0.00136 -0.00028
Cl3 -0.00051 -0.00031 -0.00071
Cl4 -0.00016 -0.00050 0.00003
Cl5 -0.00067 -0.00071 0.00107
Cl6 -0.00068 0.00157 0.00011
Cl7 -0.00097 -0.00014 -0.00058
Cl8 0.00050 -0.00049 0.00049
Cl9 -0.00014 0.00024 -0.00023
Cl10 0.00113 -0.00106 0.00220
Cl11 -0.00032 -0.00170 0.00040
Cl12 0.00284 -0.00072 -0.00080
Cl13 0.00119 0.00051 0.00108
Cl14 -0.00492 0.00634 0.00106
Cl15 -0.02054 0.01110 -0.02071
Cl16 0.00063 0.00041 0.00315
Cl17 -0.00387 0.00148 -0.00158
Cl18 0.00034 0.00011 0.00085
Cl19 0.00059 -0.00097 -0.00038
Cl20 0.00106 -0.00077 0.00038
Cl21 0.00020 0.00046 0.00027
Cl22 -0.00091 0.00125 -0.00046
Cl23 -0.00103 0.00047 -0.00027
Cl24 0.00012 0.00065 -0.00064
Cl25 0.00092 -0.00183 0.00033
Cl26 0.00047 0.00089 0.00086
Cl27 0.00028 -0.00113 0.00158
K1 -0.00037 0.00021 -0.00038
K2 -0.00017 0.00003 0.00003
Ag1 0.00081 0.00066 -0.00064
Ag2 -0.00047 -0.00007 -0.00061
Sn1 0.00013 0.00211 0.00127
Sn2 0.00095 -0.00001 -0.00124
Sn3 -0.00096 0.00092 -0.00041
Sn4 -0.00079 0.00093 -0.00058
Sn5 0.03149 -0.02440 0.01589
Sn6 -0.00005 0.00057 -0.00132
Sn7 -0.00152 -0.00224 0.00223
Sn8 0.00038 0.00104 0.00221
Sn9 -0.00102 -0.00018 -0.00288
Au1 -0.00143 0.00222 -0.00388
Au2 -0.00036 0.00031 -0.00009
Au3 -0.00013 -0.00074 0.00010
Tl1 -0.00207 0.00518 0.00480
Tl2 0.00048 -0.00025 -0.00131

Cl15 moved by 0.00047 0.00431 -0.01436
Cl1 0.00061 -0.00027 0.00036
Cl2 -0.00072 0.00158 0.00167
Cl3 0.00053 0.00162 -0.00229
Cl4 0.00086 0.00054 -0.00107
Cl5 -0.00041 0.00013 -0.00157
Cl6 -0.00029 0.00078 -0.00055
Cl7 -0.00070 -0.00004 -0.00091
Cl8 0.00030 -0.00045 0.00058
Cl9 0.00053 0.00036 0.00081
Cl10 -0.00077 0.00033 -0.00030
Cl11 -0.00024 -0.00047 0.00007
Cl12 0.00037 0.00221 -0.00203
Cl13 -0.00014 -0.00079 -0.00126
Cl14 0.00537 -0.00525 0.00095
Cl15 0.02474 -0.01227 0.02210
Cl16 -0.00034 -0.00069 -0.00384
Cl17 0.00386 -0.00351 0.00270
Cl18 0.00062 -0.00020 -0.00320
Cl19 0.00037 0.00048 0.00046
Cl20 0.00026 0.00090 0.00042
Cl21 -0.00133 -0.00143 -0.00123
Cl22 -0.00143 -0.00149 0.00217
Cl23 -0.00102 0.00056 -0.00054
Cl24 0.00011 0.00051 -0.00099
Cl25 -0.00043 -0.00025 -0.00007
Cl26 0.00068 -0.00005 0.00031
Cl27 -0.00068 -0.00106 0.00008
K1 0.00004 0.00020 0.00057
K2 0.00026 0.00036 -0.00076
Ag1 0.00101 0.00082 0.00024
Ag2 -0.00044 -0.00042 -0.00004
Sn1 -0.00100 -0.00228 -0.00026
Sn2 -0.00184 0.00044 0.00175
Sn3 -0.00160 -0.00153 -0.00191
Sn4 0.00010 -0.00085 -0.00047
Sn5 -0.03539 0.02310 -0.01641
Sn6 -0.00163 0.00011 0.00400
Sn7 0.00104 0.00271 -0.00189
Sn8 0.00055 0.00055 0.00138
Sn9 -0.00018 0.00095 0.00036
Au1 0.00417 -0.00139 0.00428
Au2 0.00028 -0.00007 -0.00008
Au3 0.00075 0.00080 -0.00044
Tl1 0.00320 -0.00532 -0.00402
Tl2 0.00000 0.00002 0.00090

Cl16 moved by 0.01500 -0.00003 -0.00002
Cl1 -0.00156 -0.00182 -0.00040
Cl2 -0.00079 -0.00257 -0.00009
Cl3 -0.00105 -0.00198 0.00020
Cl4 -0.00377 0.00110 -0.00042
Cl5 0.00055 -0.00284 0.00370
Cl6 -0.00085 -0.00014 -0.00020
Cl7 -0.00072 -0.00002 -0.00044
Cl8 0.00056 -0.00050 0.00046
Cl9 0.00051 0.00025 0.00043
Cl10 -0.00030 0.00012 -0.00026
Cl11 -0.00033 -0.00072 -0.00044
Cl12 0.00107 0.00080 -0.00042
Cl13 0.00055 -0.00018 -0.00006
Cl14 -0.00031 0.00045 -0.00006
Cl15 0.00048 0.00060 0.00131
Cl16 -0.05236 0.04800 -0.02173
Cl17 0.00003 -0.00042 0.00030
Cl18 0.00165 -0.00095 0.00102
Cl19 0.00090 -0.00105 -0.00056
Cl20 0.00213 -0.00021 0.00041
Cl21 0.00289 0.00105 0.00074
Cl22 0.00000 0.00171 0.00040
Cl23 0.00005 0.00032 -0.00071
Cl24 0.00144 0.00158 -0.00004
Cl25 0.00110 -0.00177 0.00021
Cl26 0.00074 0.00004 0.00045
Cl27 -0.00005 -0.00119 0.00098
K1 -0.00098 -0.00009 0.00002
K2 -0.00003 0.00040 -0.00031
Ag1 0.00083 0.00095 -0.00039
Ag2 -0.00047 0.00003 -0.00023
Sn1 0.00186 0.00325 -0.00115
Sn2 0.00016 0.00109 -0.00189
Sn3 -0.00172 0.00023 -0.00123
Sn4 0.00157 -0.00068 -0.00001
Sn5 0.00133 -0.00303 0.00110
Sn6 0.04826 -0.04602 0.01067
Sn7 -0.00410 -0.00241 -0.00194
Sn8 -0.00086 0.00077 0.00197
Sn9 -0.00073 0.00086 -0.00129
Au1 0.00042 0.00219 0.00576
Au2 0.00005 0.00005 -0.00013
Au3 0.00049 -0.00006 -0.00003
Tl1 0.00021 0.00063 -0.00003
Tl2 0.00118 0.00220 0.00432

Cl16 moved by -0.01500 0.00003 0.00002
Cl1 0.00204 0.00155 0.00032
Cl2 -0.00020 0.00276 0.00147
Cl3 0.00108 0.00327 -0.00317
Cl4 0.00443 -0.00101 -0.00061
Cl5 -0.00162 0.00226 -0.00418
Cl6 -0.00013 0.00248 -0.00025
Cl7 -0.00096 -0.00016 -0.00105
Cl8 0.00025 -0.00044 0.00060
Cl9 -0.00014 0.00035 0.00013
Cl10 0.00068 -0.00087 0.00220
Cl11 -0.00023 -0.00146 0.00089
Cl12 0.00219 0.00064 -0.00242
Cl13 0.00052 -0.00008 -0.00010
Cl14 0.00075 0.00069 0.00202
Cl15 0.00383 -0.00166 -0.00026
Cl16 0.05141 -0.04594 0.02016
Cl17 -0.00002 -0.00158 0.00077
Cl18 -0.00068 0.00084 -0.00330
Cl19 0.00006 0.00056 0.00064
Cl20 -0.00078 0.00034 0.00038
Cl21 -0.00413 -0.00205 -0.00169
Cl22 -0.00236 -0.00195 0.00131
Cl23 -0.00213 0.00072 -0.00009
Cl24 -0.00118 -0.00039 -0.00155
Cl25 -0.00060 -0.00032 0.00006
Cl26 0.00042 0.00080 0.00072
Cl27 -0.00034 -0.00100 0.00069
K1 0.00065 0.00050 0.00017
K2 0.00012 -0.00001 -0.00041
Ag1 0.00099 0.00054 -0.00002
Ag2 -0.00045 -0.00053 -0.00043
Sn1 -0.00275 -0.00340 0.00217
Sn2 -0.00103 -0.00067 0.00239
Sn3 -0.00083 -0.00083 -0.00107
Sn4 -0.00228 0.00074 -0.00100
Sn5 -0.00540 0.00170 -0.00127
Sn6 -0.04860 0.04437 -0.00731
Sn7 0.00362 0.00289 0.00233
Sn8 0.00182 0.00083 0.00161
Sn9 -0.00048 -0.00010 -0.00123
Au1 0.00230 -0.00137 -0.00540
Au2 -0.00015 0.00020 -0.00002
Au3 0.00011 0.00007 -0.00029
Tl1 0.00093 -0.00083 0.00086
Tl2 -0.00075 -0.00244 -0.00476

Cl16 moved by -0.00268 0.01476 0.00003
Cl1 0.00173 0.00199 0.00041
Cl2 -0.00026 0.00356 0.00142
Cl3 0.00086 0.00560 -0.00362
Cl4 0.00144 0.00764 -0.00336
Cl5 -0.00195 0.00309 -0.00521
Cl6 0.00015 0.00412 0.00009
Cl7 -0.00095 -0.00005 -0.00113
Cl8 0.00017 -0.00050 0.00072
Cl9 -0.00014 0.00052 -0.00011
Cl10 0.00049 -0.00092 0.00121
Cl11 -0.00065 -0.00275 0.00211
Cl12 0.00218 0.00052 -0.00276
Cl13 0.00059 0.00008 -0.00009
Cl14 0.00085 0.00085 0.00247
Cl15 0.00373 -0.00207 0.00060
Cl16 0.05370 -0.07234 0.01866
Cl17 -0.00021 -0.00199 0.00097
Cl18 -0.00034 -0.00110 -0.00402
Cl19 0.00003 0.00091 0.00081
Cl20 -0.00091 0.00051 0.00054
Cl21 -0.00205 -0.00205 -0.00176
Cl22 -0.00284 -0.00297 0.00161
Cl23 -0.00159 0.00124 0.00022
Cl24 0.00161 0.00088 -0.00083
Cl25 -0.00075 0.00020 -0.00002
Cl26 -0.00028 0.00167 0.00105
Cl27 -0.00029 -0.00073 0.00046
K1 0.00055 0.00087 0.00040
K2 0.00021 -0.00015 -0.00061
Ag1 0.00086 -0.00031 -0.00004
Ag2 -0.00096 -0.00175 -0.00088
Sn1 -0.00261 -0.00543 0.00262
Sn2 -0.00077 -0.00176 0.00317
Sn3 -0.00079 -0.00096 -0.00108
Sn4 -0.00193 0.00185 -0.00007
Sn5 -0.00508 0.00265 -0.00216
Sn6 -0.05010 0.05818 -0.00802
Sn7 0.00319 0.00366 0.00200
Sn8 0.00011 -0.00022 0.00263
Sn9 -0.00051 -0.00124 -0.00096
Au1 0.00239 -0.00206 -0.00635
Au2 -0.00015 0.00023 -0.00003
Au3 0.00015 0.00010 -0.00030
Tl1 0.00092 -0.00049 0.00098
Tl2 0.00021 0.00092 -0.00176

Cl16 moved by 0.00268 -0.01476 -0.00003
Cl1 -0.00124 -0.00226 -0.00049
Cl2 -0.00073 -0.00334 -0.00005
Cl3 -0.00083 -0.00417 0.00062
Cl4 -0.00073 -0.00787 0.00243
Cl5 0.00088 -0.00367 0.00474
Cl6 -0.00112 -0.00175 -0.00054
Cl7 -0.00073 -0.00012 -0.00036
Cl8 0.00063 -0.00044 0.00035
Cl9 0.00051 0.00008 0.00067
Cl10 -0.00011 0.00017 0.00070
Cl11 0.00007 0.00055 -0.00164
Cl12 0.00107 0.00092 -0.00008
Cl13 0.00048 -0.00034 -0.00007
Cl14 -0.00040 0.00030 -0.00049
Cl15 0.00057 0.00101 0.00047
Cl16 -0.05701 0.07561 -0.02106
Cl17 0.00022 -0.00002 0.00010
Cl18 0.00130 0.00103 0.00172
Cl19 0.00092 -0.00140 -0.00073
Cl20 0.00227 -0.00037 0.00026
Cl21 0.00094 0.00109 0.00082
Cl22 0.00047 0.00273 0.00010
Cl23 -0.00049 -0.00021 -0.00101
Cl24 -0.00139 0.00026 -0.00080
Cl25 0.00124 -0.00229 0.00028
Cl26 0.00142 -0.00082 0.00012
Cl27 -0.00010 -0.00145 0.00121
K1 -0.00090 -0.00046 -0.00021
K2 -0.00012 0.00054 -0.00012
Ag1 0.00096 0.00180 -0.00037
Ag2 0.00006 0.00125 0.00023
Sn1 0.00171 0.00526 -0.00156
Sn2 -0.00009 0.00217 -0.00267
Sn3 -0.00176 0.00036 -0.00121
Sn4 0.00124 -0.00177 -0.00092
Sn5 0.00104 -0.00400 0.00197
Sn6 0.05200 -0.06107 0.01205
Sn7 -0.00368 -0.00320 -0.00167
Sn8 0.00084 0.00182 0.00095
Sn9 -0.00069 0.00199 -0.00156
Au1 0.00033 0.00286 0.00673
Au2 0.00006 0.00002 -0.00012
Au3 0.00045 -0.00009 -0.00002
Tl1 0.00017 0.00035 -0.00020
Tl2 0.00028 -0.00106 0.00144

Cl16 moved by -0.00047 -0.00431 0.01436
Cl1 -0.00035 -0.00145 -0.00021
Cl2 -0.00084 -0.00118 0.00077
Cl3 0.00004 -0.00047 -0.00203
Cl4 0.00065 -0.00483 0.00012
Cl5 -0.00022 -0.00113 0.00089
Cl6 -0.00003 0.00215 0.00025
Cl7 -0.00068 0.00005 -0.00049
Cl8 0.00041 -0.00053 0.00085
Cl9 0.00066 0.00019 0.00086
Cl10 -0.00003 -0.00069 0.00220
Cl11 -0.00054 -0.00180 0.00103
Cl12 0.00087 0.00060 0.00011
Cl13 0.00042 -0.00017 0.00026
Cl14 0.00006 0.00080 0.00148
Cl15 0.00121 0.00075 0.00412
Cl16 -0.03216 0.03357 -0.03410
Cl17 -0.00010 -0.00116 0.00094
Cl18 0.00594 -0.00400 0.00252
Cl19 0.00069 -0.00068 -0.00007
Cl20 0.00098 0.00018 0.00037
Cl21 -0.00009 -0.00014 -0.00062
Cl22 -0.00050 0.00100 0.00061
Cl23 -0.00066 -0.00002 -0.00113
Cl24 0.00045 0.00077 -0.00167
Cl25 0.00042 -0.00145 -0.00014
Cl26 0.00003 0.00075 0.00075
Cl27 -0.00021 -0.00113 0.00078
K1 -0.00069 -0.00003 0.00032
K2 0.00003 0.00022 -0.00073
Ag1 0.00065 0.00097 0.00029
Ag2 -0.00017 0.00030 0.00034
Sn1 0.00033 0.00184 0.00042
Sn2 -0.00012 0.00012 -0.00067
Sn3 -0.00155 0.00006 -0.00229
Sn4 0.00045 0.00069 -0.00202
Sn5 0.00134 -0.00364 -0.00251
Sn6 0.02275 -0.02746 0.01625
Sn7 -0.00205 -0.00111 -0.00036
Sn8 0.00075 0.00139 0.00245
Sn9 -0.00029 0.00031 -0.00184
Au1 -0.00060 0.00277 0.00331
Au2 0.00005 0.00029 -0.00030
Au3 0.00025 0.00016 -0.00048
Tl1 0.00124 -0.00048 0.00174
Tl2 0.00122 0.00360 0.00763

Cl16 moved by 0.00047 0.00431 -0.01436
Cl1 0.00084 0.00118 0.00013
Cl2 -0.00016 0.00143 0.00062
Cl3 -0.00001 0.00178 -0.00096
Cl4 0.00006 0.00478 -0.00116
Cl5 -0.00087 0.00058 -0.00142
Cl6 -0.00094 0.00022 -0.00070
Cl7 -0.00099 -0.00023 -0.00100
Cl8 0.00039 -0.00041 0.00022
Cl9 -0.00028 0.00041 -0.00030
Cl10 0.00039 -0.00007 -0.00025
Cl11 -0.00003 -0.00039 -0.00057
Cl12 0.00239 0.00085 -0.00294
Cl13 0.00064 -0.00009 -0.00042
Cl14 0.00039 0.00034 0.00049
Cl15 0.00310 -0.00186 -0.00324
Cl16 0.03166 -0.03327 0.03311
Cl17 0.00011 -0.00085 0.00013
Cl18 -0.00481 0.00383 -0.00463
Cl19 0.00026 0.00019 0.00015
Cl20 0.00035 -0.00003 0.00042
Cl21 -0.00103 -0.00082 -0.00033
Cl22 -0.00188 -0.00126 0.00111
Cl23 -0.00142 0.00106 0.00034
Cl24 -0.00025 0.00037 0.00005
Cl25 0.00007 -0.00063 0.00040
Cl26 0.00112 0.00009 0.00042
Cl27 -0.00018 -0.00106 0.00089
K1 0.00034 0.00045 -0.00013
K2 0.00006 0.00017 0.00001
Ag1 0.00117 0.00051 -0.00070
Ag2 -0.00075 -0.00080 -0.00100
Sn1 -0.00122 -0.00203 0.00060
Sn2 -0.00075 0.00030 0.00119
Sn3 -0.00100 -0.00067 0.00000
Sn4 -0.00115 -0.00063 0.00102
Sn5 -0.00546 0.00238 0.00238
Sn6 -0.02366 0.02736 -0.01364
Sn7 0.00159 0.00158 0.00071
Sn8 0.00019 0.00020 0.00112
Sn9 -0.00091 0.00045 -0.00067
Au1 0.00331 -0.00194 -0.00301
Au2 -0.00015 -0.00004 0.00015
Au3 0.00035 -0.00015 0.00016
Tl1 -0.00017 0.00033 -0.00098
Tl2 -0.00071 -0.00361 -0.00780

Cl17 moved by 0.01500 -0.00003 -0.00002
Cl1 0.00028 0.00043 -0.00024
Cl2 -0.00050 0.00020 0.00085
Cl3 0.00020 0.00114 -0.00181
Cl4 0.00067 0.00025 -0.00060
Cl5 -0.00069 0.00005 -0.00114
Cl6 -0.00052 0.00101 -0.00042
Cl7 0.00095 0.00051 -0.00572
Cl8 0.00064 -0.00030 0.00009
Cl9 0.00070 0.00054 0.00050
Cl10 0.00067 -0.00035 0.00104
Cl11 -0.00010 -0.00132 -0.00014
Cl12 0.00173 0.00080 -0.00136
Cl13 0.00074 -0.00010 0.00000
Cl14 0.00187 0.00346 0.00280
Cl15 0.01115 0.00242 -0.00228
Cl16 0.00016 -0.00036 -0.00058
Cl17 -0.07744 -0.03472 0.00339
Cl18 0.00031 -0.00034 -0.00133
Cl19 0.00026 0.00094 0.00041
Cl20 0.00070 -0.00001 0.00051
Cl21 -0.00069 -0.00081 -0.00047
Cl22 0.01013 -0.00155 0.00557
Cl23 -0.00009 0.00096 -0.00011
Cl24 -0.00019 0.00038 0.00000
Cl25 -0.00049 0.00020 0.00025
Cl26 0.00067 0.00032 0.00070
Cl27 -0.00014 -0.00112 0.00079
K1 -0.00018 0.00006 0.00040
K2 -0.00049 -0.00021 -0.00048
Ag1 0.00088 0.00068 -0.00012
Ag2 -0.00070 -0.00046 -0.00021
Sn1 0.00002 -0.00129 0.00022
Sn2 0.00074 0.00099 0.00455
Sn3 -0.00131 -0.00153 0.00060
Sn4 0.00115 -0.00158 0.00170
Sn5 0.03888 0.04134 -0.02057
Sn6 -0.00149 0.00054 0.00207
Sn7 0.00068 0.00225 -0.00171
Sn8 0.00023 -0.00038 -0.00019
Sn9 -0.00114 0.00064 -0.00177
Au1 0.00241 -0.00122 0.00299
Au2 0.00137 0.00115 0.00170
Au3 0.00790 -0.01388 0.00947
Tl1 -0.00031 0.00021 0.00076
Tl2 0.00036 0.00009 -0.00010

Cl17 moved by -0.01500 0.00003 0.00002
Cl1 0.00020 -0.00072 0.00016
Cl2 -0.00050 0.00003 0.00054
Cl3 -0.00018 0.00016 -0.00118
Cl4 0.00003 -0.00021 -0.00043
Cl5 -0.00040 -0.00064 0.00066
Cl6 -0.00047 0.00135 -0.00003
Cl7 -0.00259 -0.00067 0.00410
Cl8 0.00015 -0.00065 0.00099
Cl9 -0.00033 0.00008 0.00005
Cl10 -0.00030 -0.00039 0.00088
Cl11 -0.00045 -0.00089 0.00061
Cl12 0.00152 0.00065 -0.00146
Cl13 0.00033 -0.00015 -0.00017
Cl14 -0.00144 -0.00240 -0.00085
Cl15 -0.00728 -0.00358 0.00340
Cl16 0.00012 0.00006 -0.00024
Cl17 0.07834 0.03461 -0.00301
Cl18 0.00065 0.00026 -0.00099
Cl19 0.00069 -0.00146 -0.00035
Cl20 0.00065 0.00015 0.00028
Cl21 -0.00045 -0.00015 -0.00047
Cl22 -0.01206 0.00126 -0.00366
Cl23 -0.00198 0.00008 -0.00068
Cl24 0.00041 0.00077 -0.00161
Cl25 0.00097 -0.00227 0.00001
Cl26 0.00048 0.00052 0.00048
Cl27 -0.00025 -0.00107 0.00089
K1 -0.00015 0.00035 -0.00022
K2 0.00057 0.00061 -0.00025
Ag1 0.00094 0.00080 -0.00029
Ag2 -0.00023 -0.00004 -0.00044
Sn1 -0.00089 0.00114 0.00080
Sn2 -0.00155 -0.00055 -0.00401
Sn3 -0.00120 0.00088 -0.00286
Sn4 -0.00195 0.00163 -0.00275
Sn5 -0.04398 -0.04462 0.02131
Sn6 -0.00017 0.00013 0.00057
Sn7 -0.00115 -0.00177 0.00204
Sn8 0.00071 0.00195 0.00375
Sn9 -0.00009 0.00011 -0.00074
Au1 0.00029 0.00207 -0.00262
Au2 -0.00146 -0.00090 -0.00188
Au3 -0.00716 0.01424 -0.01007
Tl1 0.00145 -0.00045 0.00006
Tl2 0.00013 -0.00032 -0.00032

Cl17 moved by -0.00268 0.01476 0.00003
Cl1 0.00073 0.00109 -0.00006
Cl2 -0.00152 0.00324 0.00298
Cl3 0.00068 0.00213 -0.00297
Cl4 0.00134 0.00083 -0.00103
Cl5 -0.00017 0.00031 -0.00230
Cl6 0.00006 0.00008 -0.00043
Cl7 -0.00024 -0.00054 -0.00200
Cl8 0.00351 0.00109 -0.00153
Cl9 0.00118 -0.00016 0.00174
Cl10 -0.00009 -0.00050 0.00077
Cl11 -0.00299 0.00300 0.00002
Cl12 0.00143 0.00051 -0.00106
Cl13 0.00043 -0.00036 0.00031
Cl14 0.00493 0.00584 0.00528
Cl15 0.00245 -0.00536 0.00232
Cl16 0.00070 -0.00099 -0.00079
Cl17 -0.01908 -0.06573 0.03514
Cl18 0.00084 -0.00110 -0.00542
Cl19 -0.00008 0.00444 0.00261
Cl20 0.00016 0.00023 0.00061
Cl21 -0.00098 -0.00110 -0.00115
Cl22 -0.00457 -0.00182 0.00048
Cl23 -0.00011 0.00101 -0.00010
Cl24 -0.00012 0.00043 -0.00043
Cl25 -0.00100 0.00038 -0.00004
Cl26 0.00077 0.00020 0.00056
Cl27 -0.00042 -0.00102 0.00032
K1 -0.00012 0.00036 0.00090
K2 -0.00083 -0.00071 -0.00112
Ag1 0.00096 0.00067 0.00013
Ag2 -0.00080 -0.00056 0.00000
Sn1 0.00033 -0.00290 -0.00024
Sn2 -0.00035 0.00091 -0.00012
Sn3 -0.00385 0.00286 -0.00614
Sn4 0.00535 0.00195 -0.00116
Sn5 0.02352 0.04073 -0.02128
Sn6 -0.00223 0.00077 0.00433
Sn7 0.00180 0.00165 -0.00050
Sn8 0.00029 0.00011 0.00035
Sn9 0.00000 0.00145 -0.00104
Au1 0.00324 0.00100 0.00042
Au2 -0.00191 -0.00190 -0.00220
Au3 -0.01369 0.00740 -0.00759
Tl1 0.00026 0.00028 0.00036
Tl2 0.00019 -0.00020 0.00108

Cl17 moved by 0.00268 -0.01476 -0.00003
Cl1 -0.00026 -0.00139 -0.00002
Cl2 0.00050 -0.00299 -0.00157
Cl3 -0.00066 -0.00083 -0.00002
Cl4 -0.00065 -0.00080 0.00000
Cl5 -0.00091 -0.00089 0.00181
Cl6 -0.00103 0.00228 -0.00002
Cl7 -0.00144 0.00034 0.00053
Cl8 -0.00265 -0.00202 0.00255
Cl9 -0.00078 0.00075 -0.00116
Cl10 0.00046 -0.00025 0.00116
Cl11 0.00241 -0.00517 0.00045
Cl12 0.00182 0.00093 -0.00176
Cl13 0.00063 0.00010 -0.00047
Cl14 -0.00460 -0.00482 -0.00334
Cl15 0.00191 0.00434 -0.00134
Cl16 -0.00043 0.00070 -0.00003
Cl17 0.02144 0.06425 -0.03402
Cl18 0.00011 0.00102 0.00312
Cl19 0.00102 -0.00486 -0.00249
Cl20 0.00119 -0.00008 0.00018
Cl21 -0.00016 0.00014 0.00020
Cl22 0.00217 0.00162 0.00120
Cl23 -0.00195 0.00002 -0.00070
Cl24 0.00034 0.00072 -0.00119
Cl25 0.00149 -0.00247 0.00029
Cl26 0.00037 0.00066 0.00061
Cl27 0.00003 -0.00116 0.00135
K1 -0.00022 0.00006 -0.00071
K2 0.00091 0.00111 0.00039
Ag1 0.00086 0.00081 -0.00054
Ag2 -0.00011 0.00007 -0.00066
Sn1 -0.00120 0.00275 0.00124
Sn2 -0.00051 -0.00050 0.00058
Sn3 0.00134 -0.00327 0.00382
Sn4 -0.00607 -0.00185 0.00008
Sn5 -0.02923 -0.04345 0.02204
Sn6 0.00059 -0.00010 -0.00168
Sn7 -0.00228 -0.00123 0.00088
Sn8 0.00064 0.00149 0.00325
Sn9 -0.00120 -0.00070 -0.00148
Au1 -0.00057 -0.00020 0.00001
Au2 0.00182 0.00212 0.00207
Au3 0.01366 -0.00676 0.00636
Tl1 0.00090 -0.00049 0.00047
Tl2 0.00030 -0.00003 -0.00150

Cl17 moved by -0.00047 -0.00431 0.01436
Cl1 -0.00074 -0.00134 -0.00030
Cl2 0.00012 -0.00162 -0.00077
Cl3 -0.00094 -0.00130 0.00073
Cl4 -0.00050 -0.00074 0.00022
Cl5 -0.00214 -0.00114 0.00386
Cl6 -0.00146 0.00299 0.00015
Cl7 -0.00433 -0.00134 0.00395
Cl8 -0.00168 -0.00146 0.00177
Cl9 -0.00084 0.00063 -0.00127
Cl10 0.00064 -0.00033 0.00137
Cl11 0.00278 -0.00597 0.00080
Cl12 0.00219 0.00095 -0.00213
Cl13 0.00112 0.00032 -0.00077
Cl14 0.00167 0.00253 -0.00469
Cl15 -0.00069 0.00182 -0.00166
Cl16 -0.00025 0.00050 0.00023
Cl17 0.01644 0.05528 -0.04611
Cl18 0.00018 0.00059 0.00302
Cl19 0.00087 -0.00385 -0.00210
Cl20 0.00124 -0.00010 0.00020
Cl21 -0.00006 0.00012 0.00047
Cl22 0.00279 0.00086 0.00070
Cl23 -0.00044 0.00084 0.00006
Cl24 -0.00017 0.00054 0.00025
Cl25 0.00121 -0.00120 0.00090
Cl26 0.00044 0.00101 0.00097
Cl27 0.00027 -0.00113 0.00184
K1 -0.00029 0.00047 -0.00091
K2 0.00035 0.00072 0.00073
Ag1 0.00108 0.00041 -0.00116
Ag2 -0.00017 -0.00023 -0.00086
Sn1 -0.00054 0.00191 0.00047
Sn2 0.00085 0.00039 -0.00011
Sn3 0.00198 -0.00200 0.00371
Sn4 -0.00633 -0.00237 0.00000
Sn5 -0.02845 -0.03791 0.02871
Sn6 0.00040 0.00044 -0.00292
Sn7 -0.00242 -0.00094 0.00073
Sn8 0.00042 0.00098 0.00235
Sn9 -0.00178 -0.00097 -0.00247
Au1 -0.00050 -0.00113 0.00048
Au2 0.00296 0.00278 0.00366
Au3 0.01311 -0.00943 0.00758
Tl1 0.00112 -0.00049 0.00053
Tl2 0.00045 -0.00006 -0.00222

Cl17 moved by 0.00047 0.00431 -0.01436
Cl1 0.00121 0.00104 0.00021
Cl2 -0.00111 0.00179 0.00213
Cl3 0.00095 0.00259 -0.00372
Cl4 0.00120 0.00078 -0.00125
Cl5 0.00109 0.00057 -0.00442
Cl6 0.00050 -0.00067 -0.00060
Cl7 0.00280 0.00120 -0.00561
Cl8 0.00250 0.00051 -0.00071
Cl9 0.00122 -0.00004 0.00183
Cl10 -0.00027 -0.00042 0.00055
Cl11 -0.00338 0.00387 -0.00033
Cl12 0.00105 0.00049 -0.00068
Cl13 -0.00006 -0.00058 0.00062
Cl14 -0.00118 -0.00134 0.00665
Cl15 0.00501 -0.00285 0.00265
Cl16 0.00053 -0.00080 -0.00106
Cl17 -0.01451 -0.05702 0.04795
Cl18 0.00078 -0.00067 -0.00531
Cl19 0.00007 0.00341 0.00221
Cl20 0.00011 0.00025 0.00059
Cl21 -0.00107 -0.00108 -0.00143
Cl22 -0.00519 -0.00107 0.00095
Cl23 -0.00163 0.00019 -0.00086
Cl24 0.00040 0.00061 -0.00189
Cl25 -0.00071 -0.00089 -0.00064
Cl26 0.00071 -0.00016 0.00020
Cl27 -0.00066 -0.00106 -0.00017
K1 -0.00005 -0.00006 0.00110
K2 -0.00026 -0.00032 -0.00146
Ag1 0.00073 0.00108 0.00076
Ag2 -0.00075 -0.00026 0.00021
Sn1 -0.00033 -0.00205 0.00055
Sn2 -0.00173 -0.00002 0.00054
Sn3 -0.00454 0.00151 -0.00600
Sn4 0.00558 0.00249 -0.00106
Sn5 0.02305 0.03515 -0.02852
Sn6 -0.00205 0.00021 0.00556
Sn7 0.00196 0.00135 -0.00033
Sn8 0.00053 0.00066 0.00130
Sn9 0.00057 0.00174 -0.00005
Au1 0.00319 0.00189 -0.00003
Au2 -0.00311 -0.00259 -0.00387
Au3 -0.01322 0.01045 -0.00870
Tl1 0.00004 0.00028 0.00030
Tl2 0.00003 -0.00016 0.00182

Cl18 moved by 0.01500 -0.00003 -0.00002
Cl1 -0.00021 -0.00032 0.00013
Cl2 -0.00069 -0.00020 0.00070
Cl3 -0.00060 -0.00037 -0.00017
Cl4 0.00237 0.00433 0.00475
Cl5 0.00165 -0.00649 -0.00137
Cl6 -0.00071 0.00016 -0.00026
Cl7 -0.00098 -0.00090 -0.00021
Cl8 0.00049 -0.00025 0.00143
Cl9 0.00028 0.00034 0.00020
Cl10 0.00416 -0.00021 -0.00029
Cl11 -0.00038 -0.00101 0.00000
Cl12 0.00208 0.00071 -0.00169
Cl13 0.00069 -0.00017 -0.00019
Cl14 -0.00006 0.00058 0.00033
Cl15 0.00179 -0.00012 0.00048
Cl16 0.00130 -0.00075 0.00501
Cl17 -0.00016 -0.00067 0.00032
Cl18 -0.02881 -0.00107 -0.00822
Cl19 0.00041 -0.00022 0.00009
Cl20 0.00109 -0.00012 0.00049
Cl21 -0.00037 -0.00052 -0.00086
Cl22 -0.00107 -0.00004 0.00080
Cl23 -0.00037 0.00079 -0.00031
Cl24 0.00154 0.00503 -0.00394
Cl25 0.00024 -0.00087 -0.00036
Cl26 0.00123 -0.00015 0.00023
Cl27 0.00018 -0.00108 0.00081
K1 0.00538 0.00040 -0.00014
K2 -0.00016 0.00023 -0.00037
Ag1 0.00059 0.00071 -0.00048
Ag2 -0.00116 -0.00071 -0.00089
Sn1 0.00076 0.00051 0.00002
Sn2 0.00032 0.00307 -0.00188
Sn3 -0.00079 -0.00009 -0.00176
Sn4 0.00012 -0.00044 0.00101
Sn5 -0.00153 -0.00113 -0.00010
Sn6 0.00873 -0.00048 0.00430
Sn7 -0.00083 0.00032 0.00054
Sn8 -0.00025 0.00063 0.00293
Sn9 -0.00124 0.00070 -0.00113
Au1 0.00085 0.00076 0.00092
Au2 0.00078 0.00074 -0.00040
Au3 0.00051 0.00012 -0.00116
Tl1 0.00023 0.00011 0.00014
Tl2 0.00258 -0.00186 0.00052

Cl18 moved by -0.01500 0.00003 0.00002
Cl1 0.00069 0.00003 -0.00022
Cl2 -0.00031 0.00043 0.00070
Cl3 0.00063 0.00169 -0.00285
Cl4 -0.00171 -0.00438 -0.00584
Cl5 -0.00270 0.00579 0.00085
Cl6 -0.00027 0.00220 -0.00018
Cl7 -0.00069 0.00071 -0.00127
Cl8 0.00031 -0.00069 -0.00034
Cl9 0.00011 0.00026 0.00037
Cl10 -0.00394 -0.00054 0.00226
Cl11 -0.00020 -0.00118 0.00047
Cl12 0.00116 0.00073 -0.00111
Cl13 0.00037 -0.00009 0.00004
Cl14 0.00051 0.00056 0.00169
Cl15 0.00253 -0.00095 0.00055
Cl16 -0.00104 0.00049 -0.00591
Cl17 0.00017 -0.00137 0.00077
Cl18 0.02936 0.00083 0.00572
Cl19 0.00054 -0.00025 0.00000
Cl20 0.00024 0.00026 0.00030
Cl21 -0.00077 -0.00045 -0.00011
Cl22 -0.00130 -0.00020 0.00091
Cl23 -0.00170 0.00024 -0.00048
Cl24 -0.00132 -0.00382 0.00228
Cl25 0.00024 -0.00122 0.00061
Cl26 -0.00009 0.00100 0.00095
Cl27 -0.00057 -0.00111 0.00086
K1 -0.00522 0.00005 0.00034
K2 0.00024 0.00016 -0.00037
Ag1 0.00122 0.00077 0.00008
Ag2 0.00025 0.00021 0.00024
Sn1 -0.00164 -0.00070 0.00102
Sn2 -0.00117 -0.00262 0.00236
Sn3 -0.00176 -0.00052 -0.00058
Sn4 -0.00084 0.00051 -0.00204
Sn5 -0.00255 -0.00014 -0.00006
Sn6 -0.01028 0.00126 -0.00132
Sn7 0.00038 0.00017 -0.00016
Sn8 0.00118 0.00096 0.00067
Sn9 0.00003 0.00006 -0.00139
Au1 0.00186 0.00005 -0.00064
Au2 -0.00087 -0.00050 0.00024
Au3 0.00009 -0.00011 0.00083
Tl1 0.00093 -0.00033 0.00069
Tl2 -0.00211 0.00172 -0.00093

Cl18 moved by -0.00268 0.01476 0.00003
Cl1 0.00036 0.00030 -0.00008
Cl2 -0.00062 0.00098 0.00099
Cl3 0.00080 0.00297 -0.00433
Cl4 0.00340 0.00318 0.00326
Cl5 -0.00537 0.00793 0.00136
Cl6 -0.00105 0.00398 0.00031
Cl7 -0.00127 -0.00046 -0.00097
Cl8 0.00060 -0.00021 0.00141
Cl9 0.00033 0.00049 0.00024
Cl10 -0.00081 -0.00105 0.00176
Cl11 -0.00049 -0.00159 0.00084
Cl12 0.00144 0.00056 -0.00120
Cl13 0.00041 0.00011 0.00011
Cl14 0.00072 0.00126 0.00200
Cl15 0.00287 -0.00126 0.00051
Cl16 -0.00097 -0.00127 -0.00581
Cl17 -0.00027 -0.00220 0.00089
Cl18 0.00466 -0.03864 -0.01704
Cl19 0.00021 0.00047 0.00052
Cl20 0.00053 0.00006 0.00053
Cl21 -0.00083 -0.00093 -0.00095
Cl22 -0.00142 -0.00067 0.00094
Cl23 -0.00057 0.00091 -0.00046
Cl24 0.00413 0.00652 -0.00604
Cl25 -0.00021 -0.00006 0.00005
Cl26 -0.00086 0.00209 0.00146
Cl27 -0.00037 -0.00080 0.00054
K1 -0.00138 0.00094 0.00029
K2 -0.00006 -0.00004 -0.00072
Ag1 0.00138 -0.00083 -0.00040
Ag2 -0.00090 -0.00091 -0.00074
Sn1 -0.00133 -0.00242 0.00192
Sn2 0.00027 -0.00051 0.00160
Sn3 -0.00096 -0.00064 -0.00212
Sn4 0.00077 0.00181 -0.00265
Sn5 -0.00272 0.00091 -0.00017
Sn6 -0.00254 0.01551 0.02359
Sn7 0.00118 0.00149 0.00070
Sn8 -0.00009 0.00002 0.00402
Sn9 -0.00062 -0.00176 -0.00162
Au1 0.00205 -0.00095 -0.00240
Au2 0.00107 0.00174 -0.00120
Au3 -0.00004 0.00029 -0.00116
Tl1 0.00076 -0.00013 0.00092
Tl2 -0.00223 0.00283 -0.00071

Cl18 moved by 0.00268 -0.01476 -0.00003
Cl1 0.00012 -0.00058 0.00000
Cl2 -0.00038 -0.00075 0.00040
Cl3 -0.00076 -0.00162 0.00126
Cl4 -0.00277 -0.00317 -0.00437
Cl5 0.00451 -0.00879 -0.00193
Cl6 0.00010 -0.00164 -0.00075
Cl7 -0.00040 0.00030 -0.00052
Cl8 0.00021 -0.00073 -0.00033
Cl9 0.00005 0.00012 0.00033
Cl10 0.00119 0.00029 0.00017
Cl11 -0.00009 -0.00060 -0.00036
Cl12 0.00181 0.00088 -0.00161
Cl13 0.00065 -0.00036 -0.00027
Cl14 -0.00027 -0.00012 0.00002
Cl15 0.00144 0.00018 0.00052
Cl16 0.00123 0.00095 0.00497
Cl17 0.00027 0.00017 0.00020
Cl18 -0.00365 0.03845 0.01524
Cl19 0.00074 -0.00096 -0.00043
Cl20 0.00080 0.00009 0.00026
Cl21 -0.00031 -0.00004 -0.00001
Cl22 -0.00095 0.00044 0.00077
Cl23 -0.00149 0.00013 -0.00034
Cl24 -0.00380 -0.00526 0.00430
Cl25 0.00069 -0.00203 0.00019
Cl26 0.00197 -0.00120 -0.00026
Cl27 -0.00001 -0.00138 0.00113
K1 0.00102 -0.00051 -0.00009
K2 0.00015 0.00043 -0.00002
Ag1 0.00042 0.00231 0.00000
Ag2 -0.00002 0.00041 0.00009
Sn1 0.00044 0.00222 -0.00085
Sn2 -0.00112 0.00080 -0.00106
Sn3 -0.00159 0.00004 -0.00020
Sn4 -0.00144 -0.00171 0.00160
Sn5 -0.00136 -0.00219 0.00001
Sn6 0.00080 -0.01471 -0.02125
Sn7 -0.00163 -0.00102 -0.00033
Sn8 0.00102 0.00157 -0.00041
Sn9 -0.00058 0.00248 -0.00091
Au1 0.00065 0.00177 0.00269
Au2 -0.00120 -0.00152 0.00110
Au3 0.00064 -0.00028 0.00083
Tl1 0.00039 -0.00008 -0.00008
Tl2 0.00251 -0.00277 0.00028

Cl18 moved by -0.00047 -0.00431 0.01436
Cl1 0.00158 0.00026 0.00036
Cl2 -0.00121 0.00264 0.00234
Cl3 0.00043 0.00187 -0.00305
Cl4 0.00214 0.00196 -0.00298
Cl5 0.00036 -0.00130 -0.00231
Cl6 0.00096 -0.00184 -0.00096
Cl7 -0.00020 -0.00053 -0.00031
Cl8 0.00072 0.00005 0.00250
Cl9 0.00094 0.00030 0.00158
Cl10 -0.00099 -0.00027 0.00098
Cl11 -0.00065 -0.00020 0.00033
Cl12 -0.00019 0.00102 0.00007
Cl13 0.00041 -0.00036 0.00030
Cl14 0.00120 0.00056 0.00597
Cl15 0.00326 -0.00202 0.00209
Cl16 0.00236 -0.00216 0.00352
Cl17 -0.00007 -0.00488 0.00336
Cl18 -0.00480 -0.00477 -0.08139
Cl19 -0.00044 0.00214 0.00187
Cl20 -0.00031 0.00046 0.00049
Cl21 -0.00099 -0.00112 -0.00175
Cl22 -0.00170 -0.00124 0.00144
Cl23 -0.00102 0.00055 -0.00048
Cl24 -0.00267 -0.00454 0.00084
Cl25 -0.00047 -0.00071 -0.00042
Cl26 0.00078 -0.00018 0.00043
Cl27 -0.00079 -0.00111 -0.00023
K1 -0.00299 -0.00013 0.00154
K2 -0.00025 -0.00029 -0.00118
Ag1 0.00050 0.00128 0.00085
Ag2 -0.00075 -0.00045 0.00006
Sn1 -0.00149 -0.00414 0.00230
Sn2 -0.00250 0.00390 0.00118
Sn3 -0.00094 -0.00211 -0.00463
Sn4 0.00262 -0.00052 -0.00185
Sn5 -0.00326 0.00319 -0.00365
Sn6 0.00226 0.01833 0.06920
Sn7 0.00417 0.00282 0.00109
Sn8 0.00052 0.00068 0.00148
Sn9 0.00046 0.00186 -0.00072
Au1 0.00292 -0.00306 -0.00688
Au2 -0.00195 -0.00211 0.00071
Au3 -0.00128 0.00075 0.00286
Tl1 0.00018 0.00024 -0.00017
Tl2 0.00311 -0.00485 0.00325

Cl18 moved by 0.00047 0.00431 -0.01436
Cl1 -0.00110 -0.00055 -0.00044
Cl2 0.00021 -0.00244 -0.00095
Cl3 -0.00042 -0.00060 0.00011
Cl4 -0.00146 -0.00192 0.00198
Cl5 -0.00145 0.00078 0.00181
Cl6 -0.00191 0.00413 0.00048
Cl7 -0.00145 0.00035 -0.00118
Cl8 0.00010 -0.00098 -0.00144
Cl9 -0.00055 0.00030 -0.00099
Cl10 0.00138 -0.00047 0.00092
Cl11 0.00007 -0.00197 0.00014
Cl12 0.00339 0.00043 -0.00286
Cl13 0.00065 0.00009 -0.00046
Cl14 -0.00076 0.00056 -0.00400
Cl15 0.00104 0.00095 -0.00106
Cl16 -0.00222 0.00193 -0.00455
Cl17 0.00009 0.00287 -0.00228
Cl18 0.00644 0.00618 0.08288
Cl19 0.00140 -0.00261 -0.00178
Cl20 0.00166 -0.00032 0.00031
Cl21 -0.00015 0.00016 0.00081
Cl22 -0.00066 0.00101 0.00028
Cl23 -0.00105 0.00048 -0.00031
Cl24 0.00296 0.00582 -0.00245
Cl25 0.00097 -0.00139 0.00069
Cl26 0.00038 0.00099 0.00073
Cl27 0.00038 -0.00108 0.00188
K1 0.00265 0.00053 -0.00133
K2 0.00034 0.00068 0.00045
Ag1 0.00132 0.00021 -0.00125
Ag2 -0.00017 -0.00005 -0.00072
Sn1 0.00063 0.00399 -0.00130
Sn2 0.00160 -0.00349 -0.00061
Sn3 -0.00163 0.00149 0.00235
Sn4 -0.00330 0.00055 0.00090
Sn5 -0.00082 -0.00449 0.00349
Sn6 -0.00434 -0.01936 -0.07057
Sn7 -0.00467 -0.00237 -0.00076
Sn8 0.00042 0.00093 0.00207
Sn9 -0.00165 -0.00107 -0.00177
Au1 -0.00028 0.00393 0.00728
Au2 0.00178 0.00226 -0.00083
Au3 0.00189 -0.00074 -0.00304
Tl1 0.00099 -0.00047 0.00098
Tl2 -0.00269 0.00473 -0.00363

Cl19 moved by 0.01500 -0.00003 -0.00002
Cl1 0.00086 -0.00012 0.00034
Cl2 0.00028 0.00265 -0.00093
Cl3 0.00055 0.00181 -0.00246
Cl4 0.00075 0.00038 -0.00062
Cl5 -0.00057 -0.00029 -0.00045
Cl6 -0.00050 0.00092 0.00002
Cl7 -0.00105 -0.00033 -0.00083
Cl8 0.00320 -0.00482 -0.00514
Cl9 0.00542 -0.00806 0.00263
Cl10 0.00048 -0.00004 0.00117
Cl11 0.00149 0.00152 0.00185
Cl12 0.00204 0.00091 -0.00160
Cl13 0.00097 0.00006 -0.00050
Cl14 0.00193 -0.00044 0.00166
Cl15 0.00240 -0.00073 0.00057
Cl16 0.00056 -0.00053 -0.00028
Cl17 -0.00021 -0.00160 0.00076
Cl18 0.00041 -0.00032 -0.00220
Cl19 -0.02875 0.03616 0.01256
Cl20 0.00132 0.00075 0.00174
Cl21 -0.00083 -0.00072 -0.00082
Cl22 -0.00136 -0.00041 0.00102
Cl23 -0.00093 0.00051 -0.00033
Cl24 -0.00011 0.00058 -0.00050
Cl25 -0.00019 -0.00076 0.00026
Cl26 0.00076 0.00032 0.00050
Cl27 -0.00027 -0.00104 0.00066
K1 -0.00028 0.00067 0.00065
K2 -0.00161 -0.00007 -0.00030
Ag1 0.00110 0.00059 -0.00020
Ag2 -0.00083 -0.00023 -0.00050
Sn1 -0.00134 -0.00104 0.00233
Sn2 -0.00043 0.00063 0.00058
Sn3 0.01506 -0.02880 -0.01224
Sn4 -0.00042 -0.00211 -0.00021
Sn5 -0.00206 0.00018 0.00000
Sn6 -0.00127 0.00024 0.00186
Sn7 0.00136 0.00046 0.00058
Sn8 0.00123 0.00105 0.00038
Sn9 -0.00094 0.00032 -0.00097
Au1 0.00140 0.00004 -0.00066
Au2 0.00002 0.00028 0.00004
Au3 0.00023 0.00166 -0.00045
Tl1 -0.00020 -0.00009 0.00023
Tl2 0.00034 -0.00014 -0.00020

Cl19 moved by -0.01500 0.00003 0.00002
Cl1 -0.00039 -0.00017 -0.00042
Cl2 -0.00127 -0.00248 0.00233
Cl3 -0.00055 -0.00054 -0.00051
Cl4 -0.00006 -0.00035 -0.00040
Cl5 -0.00051 -0.00030 -0.00002
Cl6 -0.00047 0.00144 -0.00046
Cl7 -0.00063 0.00016 -0.00066
Cl8 -0.00237 0.00382 0.00610
Cl9 -0.00493 0.00849 -0.00200
Cl10 -0.00009 -0.00072 0.00077
Cl11 -0.00212 -0.00377 -0.00144
Cl12 0.00122 0.00053 -0.00122
Cl13 0.00010 -0.00031 0.00033
Cl14 -0.00155 0.00163 0.00029
Cl15 0.00190 -0.00032 0.00045
Cl16 -0.00029 0.00024 -0.00054
Cl17 0.00023 -0.00037 0.00029
Cl18 0.00055 0.00024 -0.00009
Cl19 0.03000 -0.03628 -0.01235
Cl20 0.00006 -0.00059 -0.00093
Cl21 -0.00030 -0.00024 -0.00012
Cl22 -0.00100 0.00018 0.00068
Cl23 -0.00113 0.00053 -0.00047
Cl24 0.00033 0.00057 -0.00111
Cl25 0.00069 -0.00134 -0.00001
Cl26 0.00038 0.00054 0.00067
Cl27 -0.00011 -0.00114 0.00101
K1 -0.00007 -0.00026 -0.00047
K2 0.00170 0.00047 -0.00042
Ag1 0.00071 0.00089 -0.00021
Ag2 -0.00009 -0.00026 -0.00016
Sn1 0.00048 0.00093 -0.00134
Sn2 -0.00043 -0.00023 -0.00010
Sn3 -0.01794 0.02805 0.00988
Sn4 -0.00031 0.00222 -0.00082
Sn5 -0.00201 -0.00150 -0.00013
Sn6 -0.00037 0.00042 0.00077
Sn7 -0.00188 0.00000 -0.00020
Sn8 -0.00029 0.00054 0.00321
Sn9 -0.00028 0.00044 -0.00155
Au1 0.00131 0.00082 0.00103
Au2 -0.00011 -0.00003 -0.00019
Au3 0.00034 -0.00172 0.00015
Tl1 0.00136 -0.00013 0.00060
Tl2 0.00015 -0.00008 -0.00022

Cl19 moved by -0.00268 0.01476 0.00003
Cl1 -0.00040 -0.00051 -0.00051
Cl2 0.00167 0.00142 -0.00185
Cl3 -0.00054 -0.00076 -0.00043
Cl4 -0.00051 -0.00083 0.00006
Cl5 -0.00069 -0.00021 0.00057
Cl6 -0.00114 0.00301 -0.00145
Cl7 -0.00100 0.00103 -0.00003
Cl8 -0.00170 -0.00091 0.00363
Cl9 -0.00591 0.00566 -0.00283
Cl10 0.00076 -0.00104 0.00203
Cl11 0.00062 -0.00219 0.00093
Cl12 0.00209 0.00030 -0.00194
Cl13 0.00172 0.00039 -0.00159
Cl14 -0.00203 0.00191 -0.00003
Cl15 0.00144 0.00051 0.00003
Cl16 -0.00073 0.00094 -0.00061
Cl17 0.00123 0.00398 -0.00174
Cl18 0.00051 0.00072 0.00170
Cl19 0.03977 -0.12739 -0.03866
Cl20 0.00155 0.00006 0.00133
Cl21 0.00050 0.00084 0.00132
Cl22 -0.00083 0.00094 0.00049
Cl23 -0.00115 0.00039 -0.00059
Cl24 0.00030 0.00050 -0.00110
Cl25 0.00069 -0.00169 0.00012
Cl26 0.00062 0.00177 0.00083
Cl27 0.00092 -0.00110 0.00186
K1 -0.00012 -0.00005 -0.00093
K2 0.00039 0.00122 0.00015
Ag1 0.00040 0.00080 -0.00011
Ag2 -0.00054 0.00032 -0.00066
Sn1 0.00092 0.00385 -0.00098
Sn2 0.00077 -0.00277 -0.00115
Sn3 -0.02967 0.12039 0.04078
Sn4 -0.00348 0.00314 -0.00194
Sn5 -0.00198 -0.00456 0.00007
Sn6 -0.00005 -0.00010 -0.00044
Sn7 -0.00187 -0.00373 -0.00291
Sn8 0.00017 0.00059 0.00370
Sn9 -0.00239 -0.00010 -0.00009
Au1 0.00153 0.00149 0.00127
Au2 0.00079 0.00014 -0.00050
Au3 -0.00375 -0.00797 0.00199
Tl1 0.00060 -0.00061 0.00091
Tl2 0.00051 0.00021 -0.00073

Cl19 moved by 0.00268 -0.01476 -0.00003
Cl1 0.00088 0.00022 0.00042
Cl2 -0.00271 -0.00128 0.00326
Cl3 0.00057 0.00208 -0.00257
Cl4 0.00118 0.00085 -0.00109
Cl5 -0.00038 -0.00037 -0.00105
Cl6 0.00016 -0.00066 0.00098
Cl7 -0.00068 -0.00122 -0.00147
Cl8 0.00254 -0.00002 -0.00262
Cl9 0.00651 -0.00522 0.00346
Cl10 -0.00038 0.00030 -0.00009
Cl11 -0.00118 0.00004 -0.00045
Cl12 0.00116 0.00115 -0.00088
Cl13 -0.00067 -0.00065 0.00144
Cl14 0.00242 -0.00076 0.00197
Cl15 0.00284 -0.00156 0.00099
Cl16 0.00100 -0.00122 -0.00022
Cl17 -0.00122 -0.00598 0.00281
Cl18 0.00045 -0.00080 -0.00399
Cl19 -0.04151 0.13502 0.04222
Cl20 -0.00020 0.00005 -0.00055
Cl21 -0.00160 -0.00178 -0.00223
Cl22 -0.00153 -0.00116 0.00123
Cl23 -0.00092 0.00064 -0.00021
Cl24 -0.00008 0.00065 -0.00052
Cl25 -0.00020 -0.00039 0.00013
Cl26 0.00053 -0.00093 0.00035
Cl27 -0.00132 -0.00108 -0.00019
K1 -0.00022 0.00045 0.00111
K2 -0.00029 -0.00082 -0.00088
Ag1 0.00142 0.00068 -0.00030
Ag2 -0.00038 -0.00081 0.00001
Sn1 -0.00187 -0.00401 0.00209
Sn2 -0.00163 0.00319 0.00165
Sn3 0.02963 -0.12885 -0.04660
Sn4 0.00279 -0.00311 0.00092
Sn5 -0.00205 0.00323 -0.00021
Sn6 -0.00159 0.00076 0.00308
Sn7 0.00131 0.00417 0.00320
Sn8 0.00078 0.00098 -0.00011
Sn9 0.00118 0.00086 -0.00241
Au1 0.00118 -0.00064 -0.00091
Au2 -0.00089 0.00009 0.00032
Au3 0.00442 0.00796 -0.00230
Tl1 0.00055 0.00038 -0.00009
Tl2 -0.00002 -0.00044 0.00031

Cl19 moved by -0.00047 -0.00431 0.01436
Cl1 -0.00027 -0.00016 -0.00057
Cl2 -0.00275 -0.00333 0.00270
Cl3 -0.00062 -0.00076 -0.00017
Cl4 0.00011 -0.00023 -0.00030
Cl5 -0.00056 -0.00057 0.00036
Cl6 -0.00005 -0.00020 0.00162
Cl7 -0.00077 0.00005 -0.00066
Cl8 -0.00374 0.00485 0.00511
Cl9 0.00289 -0.00339 -0.00117
Cl10 0.00027 -0.00032 0.00131
Cl11 0.00089 0.00029 0.00105
Cl12 0.00191 0.00086 -0.00191
Cl13 0.00023 -0.00028 0.00035
Cl14 0.00065 0.00018 0.00070
Cl15 0.00215 -0.00057 0.00029
Cl16 -0.00022 0.00022 -0.00030
Cl17 0.00003 0.00016 -0.00021
Cl18 0.00052 0.00022 0.00008
Cl19 0.00297 -0.00233 -0.02017
Cl20 0.00126 0.00049 0.00094
Cl21 -0.00038 -0.00025 0.00000
Cl22 -0.00120 -0.00011 0.00068
Cl23 -0.00100 0.00055 -0.00025
Cl24 0.00003 0.00047 -0.00017
Cl25 0.00034 -0.00137 0.00055
Cl26 0.00046 0.00040 0.00075
Cl27 -0.00001 -0.00115 0.00126
K1 -0.00015 -0.00016 -0.00061
K2 0.00055 0.00020 0.00033
Ag1 0.00101 0.00079 -0.00095
Ag2 -0.00046 -0.00025 -0.00056
Sn1 0.00123 0.00010 -0.00032
Sn2 -0.00068 0.00104 -0.00022
Sn3 -0.00254 0.00283 0.00914
Sn4 -0.00082 -0.00058 -0.00045
Sn5 -0.00229 -0.00085 0.00077
Sn6 -0.00064 0.00046 0.00066
Sn7 -0.00008 -0.00003 0.00059
Sn8 0.00022 0.00146 0.00115
Sn9 -0.00056 0.00060 -0.00194
Au1 0.00076 0.00137 0.00125
Au2 -0.00010 -0.00012 -0.00002
Au3 0.00020 -0.00069 -0.00013
Tl1 0.00094 0.00021 0.00058
Tl2 0.00023 -0.00008 -0.00114

Cl19 moved by 0.00047 0.00431 -0.01436
Cl1 0.00073 -0.00014 0.00047
Cl2 0.00169 0.00345 -0.00127
Cl3 0.00062 0.00203 -0.00279
Cl4 0.00058 0.00026 -0.00072
Cl5 -0.00052 -0.00001 -0.00083
Cl6 -0.00094 0.00262 -0.00216
Cl7 -0.00091 -0.00023 -0.00083
Cl8 0.00465 -0.00587 -0.00412
Cl9 -0.00249 0.00399 0.00170
Cl10 0.00012 -0.00044 0.00063
Cl11 -0.00148 -0.00250 -0.00059
Cl12 0.00134 0.00058 -0.00091
Cl13 0.00084 0.00002 -0.00052
Cl14 -0.00021 0.00096 0.00127
Cl15 0.00214 -0.00048 0.00073
Cl16 0.00049 -0.00051 -0.00052
Cl17 -0.00001 -0.00213 0.00126
Cl18 0.00043 -0.00031 -0.00237
Cl19 -0.00183 0.00132 0.02001
Cl20 0.00010 -0.00034 -0.00015
Cl21 -0.00075 -0.00070 -0.00095
Cl22 -0.00116 -0.00011 0.00103
Cl23 -0.00107 0.00048 -0.00055
Cl24 0.00019 0.00069 -0.00145
Cl25 0.00015 -0.00073 -0.00027
Cl26 0.00068 0.00046 0.00043
Cl27 -0.00037 -0.00103 0.00042
K1 -0.00019 0.00058 0.00080
K2 -0.00046 0.00020 -0.00106
Ag1 0.00080 0.00070 0.00054
Ag2 -0.00046 -0.00024 -0.00010
Sn1 -0.00210 -0.00023 0.00136
Sn2 -0.00018 -0.00064 0.00069
Sn3 -0.00019 -0.00279 -0.01114
Sn4 0.00010 0.00067 -0.00058
Sn5 -0.00178 -0.00048 -0.00089
Sn6 -0.00099 0.00020 0.00198
Sn7 -0.00042 0.00049 -0.00024
Sn8 0.00070 0.00013 0.00246
Sn9 -0.00066 0.00016 -0.00058
Au1 0.00193 -0.00049 -0.00086
Au2 0.00001 0.00037 -0.00014
Au3 0.00038 0.00064 -0.00017
Tl1 0.00023 -0.00042 0.00025
Tl2 0.00026 -0.00014 0.00072

Cl20 moved by 0.01500 -0.00003 -0.00002
Cl1 0.01149 -0.00362 -0.00122
Cl2 -0.00007 0.00050 0.00112
Cl3 0.00059 0.00121 -0.00198
Cl4 0.00670 0.00382 0.00091
Cl5 -0.00052 -0.00005 -0.00056
Cl6 -0.00055 0.00121 -0.00024
Cl7 -0.00080 -0.00004 -0.00073
Cl8 0.00013 -0.00057 0.00044
Cl9 -0.00115 -0.00038 -0.00036
Cl10 0.00015 -0.00032 0.00089
Cl11 -0.00015 -0.00118 0.00010
Cl12 0.00172 0.00055 -0.00146
Cl13 0.00083 0.00008 -0.00036
Cl14 0.00071 0.00102 0.00259
Cl15 0.00483 -0.00109 0.00084
Cl16 0.00158 -0.00149 -0.00044
Cl17 0.00003 -0.00152 0.00096
Cl18 0.00090 -0.00010 -0.00218
Cl19 0.00109 0.00075 0.00095
Cl20 -0.08447 0.05719 0.00980
Cl21 -0.00232 -0.00200 -0.00311
Cl22 -0.00167 -0.00413 0.00264
Cl23 -0.00115 -0.00003 -0.00001
Cl24 0.00003 0.00036 -0.00070
Cl25 0.00026 -0.00046 -0.00064
Cl26 0.00073 0.00038 0.00058
Cl27 0.00021 -0.00125 0.00151
K1 -0.00018 0.00027 0.00060
K2 -0.00072 0.00098 0.00165
Ag1 0.00122 0.00086 -0.00023
Ag2 -0.00259 -0.00537 0.00196
Sn1 -0.00417 -0.00356 -0.00131
Sn2 -0.00063 0.00010 0.00044
Sn3 0.00030 -0.00094 -0.00044
Sn4 -0.00055 0.00002 -0.00036
Sn5 -0.00404 0.00075 -0.00315
Sn6 -0.00397 -0.00033 0.00435
Sn7 0.07980 -0.04279 -0.01403
Sn8 0.00145 0.00257 0.00197
Sn9 -0.00154 0.00039 -0.00151
Au1 -0.00454 -0.00347 0.00084
Au2 -0.00013 0.00015 -0.00016
Au3 0.00020 0.00044 -0.00054
Tl1 0.00077 0.00103 0.00063
Tl2 0.00018 0.00004 -0.00006

Cl20 moved by -0.01500 0.00003 0.00002
Cl1 -0.01082 0.00320 0.00110
Cl2 -0.00092 -0.00031 0.00026
Cl3 -0.00057 0.00009 -0.00100
Cl4 -0.00601 -0.00379 -0.00190
Cl5 -0.00056 -0.00053 0.00008
Cl6 -0.00043 0.00114 -0.00020
Cl7 -0.00088 -0.00013 -0.00076
Cl8 0.00067 -0.00037 0.00064
Cl9 0.00155 0.00101 0.00094
Cl10 0.00023 -0.00043 0.00105
Cl11 -0.00042 -0.00101 0.00036
Cl12 0.00152 0.00090 -0.00136
Cl13 0.00023 -0.00034 0.00021
Cl14 -0.00026 0.00011 -0.00063
Cl15 -0.00054 0.00006 0.00017
Cl16 -0.00132 0.00121 -0.00038
Cl17 -0.00001 -0.00048 0.00010
Cl18 0.00006 0.00002 -0.00012
Cl19 -0.00016 -0.00126 -0.00091
Cl20 0.08949 -0.06017 -0.01013
Cl21 0.00123 0.00104 0.00218
Cl22 -0.00068 0.00397 -0.00096
Cl23 -0.00092 0.00109 -0.00078
Cl24 0.00020 0.00080 -0.00092
Cl25 0.00024 -0.00165 0.00092
Cl26 0.00041 0.00047 0.00059
Cl27 -0.00060 -0.00094 0.00015
K1 -0.00017 0.00014 -0.00041
K2 0.00083 -0.00058 -0.00238
Ag1 0.00059 0.00062 -0.00017
Ag2 0.00176 0.00459 -0.00240
Sn1 0.00325 0.00343 0.00231
Sn2 -0.00023 0.00031 0.00005
Sn3 -0.00288 0.00033 -0.00189
Sn4 -0.00014 0.00005 -0.00066
Sn5 -0.00005 -0.00209 0.00303
Sn6 0.00232 0.00099 -0.00170
Sn7 -0.08424 0.04661 0.01531
Sn8 -0.00053 -0.00101 0.00162
Sn9 0.00035 0.00036 -0.00100
Au1 0.00723 0.00438 -0.00048
Au2 0.00004 0.00010 0.00001
Au3 0.00040 -0.00044 0.00022
Tl1 0.00039 -0.00124 0.00020
Tl2 0.00031 -0.00027 -0.00036

Cl20 moved by -0.00268 0.01476 0.00003
Cl1 -0.00949 0.00294 0.00133
Cl2 -0.00065 -0.00001 0.00044
Cl3 -0.00024 0.00035 -0.00118
Cl4 -0.00416 -0.00255 -0.00173
Cl5 -0.00052 -0.00056 -0.00011
Cl6 -0.00041 0.00107 -0.00022
Cl7 -0.00102 -0.00020 -0.00081
Cl8 0.00053 -0.00037 0.00075
Cl9 0.00151 0.00286 0.00182
Cl10 0.00038 -0.00045 0.00119
Cl11 -0.00030 -0.00090 0.00038
Cl12 0.00171 0.00085 -0.00148
Cl13 0.00049 -0.00017 -0.00008
Cl14 -0.00010 0.00015 0.00000
Cl15 0.00164 0.00034 -0.00017
Cl16 -0.00039 0.00048 -0.00019
Cl17 -0.00008 -0.00078 0.00032
Cl18 0.00021 -0.00008 -0.00060
Cl19 0.00103 -0.00029 0.00037
Cl20 0.07526 -0.07577 0.00066
Cl21 -0.00355 0.00447 0.00553
Cl22 -0.00645 0.01067 -0.00251
Cl23 -0.00156 0.00264 -0.00125
Cl24 0.00005 0.00117 -0.00101
Cl25 0.00290 0.00206 -0.00050
Cl26 0.00047 0.00048 0.00056
Cl27 -0.00072 -0.00088 -0.00012
K1 0.00011 0.00020 -0.00069
K2 0.00064 -0.00024 -0.00188
Ag1 0.00073 0.00055 0.00023
Ag2 -0.00288 0.00994 -0.01029
Sn1 0.00154 0.00224 0.00186
Sn2 -0.00019 0.00044 0.00031
Sn3 -0.00257 -0.00042 -0.00238
Sn4 -0.00055 -0.00001 -0.00070
Sn5 -0.00134 -0.00073 0.00187
Sn6 0.00091 0.00130 -0.00105
Sn7 -0.05962 0.04205 0.01114
Sn8 0.00041 -0.00249 0.00136
Sn9 0.00011 0.00023 -0.00062
Au1 0.00562 0.00239 -0.00037
Au2 0.00004 0.00012 0.00000
Au3 0.00034 -0.00050 0.00022
Tl1 -0.00008 -0.00225 -0.00001
Tl2 0.00021 -0.00037 -0.00038

Cl20 moved by 0.00268 -0.01476 -0.00003
Cl1 0.01016 -0.00330 -0.00145
Cl2 -0.00034 0.00022 0.00095
Cl3 0.00026 0.00095 -0.00181
Cl4 0.00485 0.00259 0.00070
Cl5 -0.00056 -0.00002 -0.00038
Cl6 -0.00057 0.00129 -0.00022
Cl7 -0.00066 0.00002 -0.00068
Cl8 0.00027 -0.00057 0.00031
Cl9 -0.00116 -0.00234 -0.00131
Cl10 0.00000 -0.00030 0.00074
Cl11 -0.00027 -0.00129 0.00008
Cl12 0.00154 0.00060 -0.00134
Cl13 0.00057 -0.00009 -0.00007
Cl14 0.00055 0.00099 0.00198
Cl15 0.00266 -0.00141 0.00119
Cl16 0.00066 -0.00078 -0.00064
Cl17 0.00009 -0.00124 0.00075
Cl18 0.00074 0.00000 -0.00172
Cl19 -0.00007 -0.00019 -0.00028
Cl20 -0.07103 0.07469 -0.00136
Cl21 0.00233 -0.00531 -0.00632
Cl22 0.00391 -0.01051 0.00407
Cl23 -0.00050 -0.00167 0.00048
Cl24 0.00016 -0.00001 -0.00060
Cl25 -0.00244 -0.00416 0.00077
Cl26 0.00068 0.00037 0.00062
Cl27 0.00033 -0.00131 0.00179
K1 -0.00045 0.00022 0.00087
K2 -0.00055 0.00062 0.00116
Ag1 0.00109 0.00093 -0.00064
Ag2 0.00246 -0.01108 0.01050
Sn1 -0.00243 -0.00242 -0.00087
Sn2 -0.00067 -0.00002 0.00019
Sn3 0.00004 -0.00020 0.00009
Sn4 -0.00015 0.00008 -0.00032
Sn5 -0.00269 -0.00058 -0.00203
Sn6 -0.00254 -0.00062 0.00372
Sn7 0.05584 -0.04001 -0.01013
Sn8 0.00053 0.00408 0.00222
Sn9 -0.00132 0.00053 -0.00190
Au1 -0.00293 -0.00154 0.00073
Au2 -0.00013 0.00013 -0.00015
Au3 0.00027 0.00051 -0.00054
Tl1 0.00122 0.00204 0.00083
Tl2 0.00028 0.00014 -0.00003

Cl20 moved by -0.00047 -0.00431 0.01436
Cl1 0.00180 -0.00075 -0.00128
Cl2 -0.00055 -0.00006 0.00043
Cl3 -0.00009 0.00065 -0.00164
Cl4 0.00408 0.00180 0.00172
Cl5 -0.00061 -0.00031 0.00004
Cl6 -0.00053 0.00122 -0.00010
Cl7 -0.00073 -0.00003 -0.00059
Cl8 0.00041 -0.00038 0.00071
Cl9 0.00039 0.00088 0.00015
Cl10 0.00034 -0.00042 0.00127
Cl11 -0.00028 -0.00104 0.00036
Cl12 0.00145 0.00076 -0.00128
Cl13 -0.00005 -0.00047 0.00070
Cl14 0.00015 0.00048 0.00071
Cl15 0.00104 -0.00081 0.00061
Cl16 0.00019 -0.00008 -0.00046
Cl17 0.00014 -0.00081 0.00044
Cl18 0.00061 0.00012 -0.00110
Cl19 0.00154 0.00082 0.00079
Cl20 -0.00452 0.02055 -0.03187
Cl21 -0.00373 0.00324 0.00069
Cl22 0.00367 -0.00726 0.00077
Cl23 0.00020 0.00025 0.00008
Cl24 0.00008 0.00055 -0.00091
Cl25 -0.00219 -0.00372 0.00050
Cl26 0.00051 0.00051 0.00077
Cl27 0.00028 -0.00145 0.00227
K1 -0.00004 0.00020 -0.00034
K2 0.00066 -0.00030 -0.00072
Ag1 0.00103 0.00083 -0.00058
Ag2 0.00583 -0.01782 0.01602
Sn1 -0.00008 -0.00004 0.00097
Sn2 -0.00053 0.00021 -0.00030
Sn3 -0.00129 -0.00124 -0.00163
Sn4 -0.00032 0.00003 -0.00107
Sn5 -0.00157 -0.00124 0.00038
Sn6 -0.00160 -0.00091 0.00176
Sn7 -0.00758 0.00209 0.01104
Sn8 0.00000 0.00191 0.00294
Sn9 -0.00055 0.00084 -0.00276
Au1 0.00104 0.00067 0.00020
Au2 -0.00003 0.00013 -0.00005
Au3 0.00024 -0.00001 -0.00025
Tl1 0.00092 0.00058 0.00101
Tl2 0.00030 -0.00014 -0.00038

Cl20 moved by 0.00047 0.00431 -0.01436
Cl1 -0.00130 0.00046 0.00123
Cl2 -0.00045 0.00027 0.00096
Cl3 0.00010 0.00065 -0.00134
Cl4 -0.00333 -0.00174 -0.00271
Cl5 -0.00047 -0.00028 -0.00053
Cl6 -0.00044 0.00114 -0.00035
Cl7 -0.00095 -0.00014 -0.00090
Cl8 0.00039 -0.00056 0.00036
Cl9 -0.00001 -0.00029 0.00042
Cl10 0.00005 -0.00033 0.00066
Cl11 -0.00029 -0.00115 0.00010
Cl12 0.00180 0.00069 -0.00154
Cl13 0.00113 0.00022 -0.00088
Cl14 0.00030 0.00066 0.00128
Cl15 0.00329 -0.00024 0.00042
Cl16 0.00009 -0.00022 -0.00036
Cl17 -0.00013 -0.00121 0.00063
Cl18 0.00035 -0.00021 -0.00122
Cl19 -0.00060 -0.00134 -0.00073
Cl20 0.00474 -0.01919 0.03206
Cl21 0.00259 -0.00414 -0.00164
Cl22 -0.00608 0.00719 0.00095
Cl23 -0.00222 0.00077 -0.00086
Cl24 0.00014 0.00061 -0.00071
Cl25 0.00264 0.00158 -0.00023
Cl26 0.00064 0.00033 0.00040
Cl27 -0.00067 -0.00074 -0.00059
K1 -0.00030 0.00021 0.00053
K2 -0.00058 0.00070 -0.00001
Ag1 0.00079 0.00065 0.00017
Ag2 -0.00607 0.01627 -0.01593
Sn1 -0.00079 -0.00013 0.00004
Sn2 -0.00033 0.00021 0.00080
Sn3 -0.00126 0.00066 -0.00066
Sn4 -0.00037 0.00003 0.00005
Sn5 -0.00251 -0.00005 -0.00054
Sn6 -0.00004 0.00158 0.00091
Sn7 0.00760 -0.00196 -0.01091
Sn8 0.00091 -0.00031 0.00064
Sn9 -0.00068 -0.00009 0.00026
Au1 0.00160 0.00017 0.00016
Au2 -0.00006 0.00012 -0.00011
Au3 0.00036 0.00002 -0.00007
Tl1 0.00024 -0.00080 -0.00019
Tl2 0.00019 -0.00009 -0.00003

Cl21 moved by 0.01500 -0.00003 -0.00002
Cl1 0.00163 0.00056 0.00037
Cl2 -0.00030 0.00106 0.00109
Cl3 0.00055 0.00163 -0.00238
Cl4 0.00121 0.00043 -0.00079
Cl5 -0.00043 -0.00029 -0.00049
Cl6 -0.00040 0.00112 -0.00025
Cl7 -0.00089 -0.00009 -0.00072
Cl8 0.00027 -0.00047 0.00065
Cl9 0.00000 0.00017 0.00036
Cl10 0.00165 -0.00083 0.00314
Cl11 -0.00003 -0.00087 0.00046
Cl12 0.00171 0.00063 -0.00136
Cl13 0.00051 -0.00013 0.00005
Cl14 0.00040 0.00072 0.00201
Cl15 0.00341 -0.00173 0.00099
Cl16 0.00370 -0.00103 -0.00007
Cl17 -0.00011 -0.00144 0.00093
Cl18 0.00068 -0.00027 -0.00166
Cl19 0.00021 0.00076 0.00053
Cl20 -0.00111 -0.00326 -0.00396
Cl21 -0.03359 -0.02279 -0.02953
Cl22 -0.00361 -0.00128 -0.00039
Cl23 -0.00179 0.00112 -0.00088
Cl24 0.00072 -0.00024 -0.00132
Cl25 -0.00009 -0.00138 -0.00013
Cl26 0.00059 0.00066 0.00070
Cl27 -0.00001 -0.00116 0.00109
K1 0.00414 0.00080 -0.00798
K2 -0.00006 0.00018 -0.00036
Ag1 0.00113 0.00092 -0.00003
Ag2 -0.00098 0.00010 -0.00027
Sn1 -0.00096 -0.00132 0.00040
Sn2 -0.00049 0.00027 0.00041
Sn3 -0.00072 -0.00089 -0.00136
Sn4 -0.00134 0.00030 -0.00188
Sn5 -0.00225 0.00039 -0.00165
Sn6 -0.00371 0.00165 0.00242
Sn7 0.02984 0.02459 0.03748
Sn8 0.00181 0.00167 0.00221
Sn9 -0.00081 0.00030 -0.00175
Au1 0.00036 0.00135 0.00287
Au2 -0.00006 0.00013 -0.00004
Au3 0.00004 0.00010 -0.00036
Tl1 -0.00056 -0.00157 0.00185
Tl2 -0.00026 -0.00058 -0.00042

Cl21 moved by -0.01500 0.00003 0.00002
Cl1 -0.00115 -0.00084 -0.00045
Cl2 -0.00070 -0.00085 0.00030
Cl3 -0.00053 -0.00033 -0.00061
Cl4 -0.00051 -0.00040 -0.00024
Cl5 -0.00065 -0.00030 0.00001
Cl6 -0.00057 0.00123 -0.00020
Cl7 -0.00078 -0.00008 -0.00077
Cl8 0.00054 -0.00048 0.00041
Cl9 0.00038 0.00043 0.00021
Cl10 -0.00125 0.00007 -0.00117
Cl11 -0.00054 -0.00132 0.00000
Cl12 0.00153 0.00081 -0.00145
Cl13 0.00055 -0.00013 -0.00021
Cl14 0.00004 0.00042 -0.00003
Cl15 0.00089 0.00066 0.00004
Cl16 -0.00331 0.00073 -0.00075
Cl17 0.00013 -0.00057 0.00014
Cl18 0.00028 0.00018 -0.00066
Cl19 0.00074 -0.00126 -0.00045
Cl20 0.00246 0.00339 0.00476
Cl21 0.03216 0.02225 0.02903
Cl22 0.00125 0.00104 0.00217
Cl23 -0.00028 -0.00010 0.00008
Cl24 -0.00051 0.00141 -0.00029
Cl25 0.00058 -0.00071 0.00039
Cl26 0.00055 0.00020 0.00047
Cl27 -0.00038 -0.00102 0.00058
K1 -0.00446 -0.00039 0.00833
K2 0.00015 0.00022 -0.00037
Ag1 0.00068 0.00056 -0.00038
Ag2 0.00006 -0.00059 -0.00038
Sn1 0.00010 0.00115 0.00062
Sn2 -0.00037 0.00014 0.00009
Sn3 -0.00184 0.00029 -0.00094
Sn4 0.00064 -0.00023 0.00084
Sn5 -0.00182 -0.00169 0.00151
Sn6 0.00204 -0.00096 0.00023
Sn7 -0.03010 -0.02453 -0.03782
Sn8 -0.00089 -0.00005 0.00137
Sn9 -0.00039 0.00046 -0.00077
Au1 0.00227 -0.00054 -0.00255
Au2 -0.00003 0.00012 -0.00011
Au3 0.00056 -0.00009 0.00004
Tl1 0.00171 0.00133 -0.00100
Tl2 0.00074 0.00035 -0.00001

Cl21 moved by -0.00268 0.01476 0.00003
Cl1 0.00055 0.00068 -0.00008
Cl2 -0.00066 0.00096 0.00078
Cl3 0.00025 0.00137 -0.00214
Cl4 0.00061 0.00015 -0.00097
Cl5 -0.00053 -0.00024 -0.00052
Cl6 -0.00061 0.00141 -0.00006
Cl7 -0.00102 -0.00030 -0.00065
Cl8 0.00013 -0.00042 0.00094
Cl9 0.00029 0.00085 -0.00023
Cl10 0.00080 -0.00060 0.00174
Cl11 -0.00016 -0.00101 0.00041
Cl12 0.00171 0.00066 -0.00139
Cl13 0.00046 -0.00014 0.00010
Cl14 0.00035 0.00069 0.00208
Cl15 0.00322 -0.00180 0.00100
Cl16 0.00103 -0.00129 -0.00046
Cl17 -0.00030 -0.00161 0.00087
Cl18 0.00041 -0.00045 -0.00187
Cl19 0.00029 0.00085 0.00056
Cl20 -0.00047 0.00523 0.00622
Cl21 -0.01681 -0.03307 -0.03885
Cl22 -0.00244 -0.00358 -0.00250
Cl23 -0.00092 0.00540 -0.00107
Cl24 -0.00128 0.00200 -0.00031
Cl25 -0.00069 0.00117 0.00040
Cl26 0.00047 0.00087 0.00076
Cl27 -0.00024 -0.00097 0.00093
K1 0.00048 0.00038 -0.00069
K2 0.00010 -0.00013 -0.00084
Ag1 0.00098 -0.00002 -0.00057
Ag2 -0.00016 -0.00226 0.00035
Sn1 0.00018 -0.00209 0.00082
Sn2 -0.00022 0.00016 0.00047
Sn3 -0.00051 -0.00100 -0.00148
Sn4 -0.00109 0.00019 -0.00157
Sn5 -0.00138 0.00061 -0.00175
Sn6 -0.00148 0.00206 0.00299
Sn7 0.01780 0.02962 0.03224
Sn8 0.00282 -0.00321 0.00336
Sn9 -0.00040 -0.00002 -0.00155
Au1 -0.00092 -0.00049 0.00149
Au2 0.00000 0.00017 -0.00009
Au3 0.00009 0.00013 -0.00032
Tl1 -0.00090 -0.00061 0.00195
Tl2 0.00018 -0.00030 -0.00049

Cl21 moved by 0.00268 -0.01476 -0.00003
Cl1 -0.00006 -0.00096 -0.00001
Cl2 -0.00035 -0.00074 0.00061
Cl3 -0.00023 -0.00006 -0.00086
Cl4 0.00009 -0.00011 -0.00006
Cl5 -0.00054 -0.00035 0.00004
Cl6 -0.00037 0.00095 -0.00038
Cl7 -0.00066 0.00012 -0.00084
Cl8 0.00067 -0.00052 0.00013
Cl9 0.00009 -0.00024 0.00078
Cl10 -0.00042 -0.00015 0.00018
Cl11 -0.00041 -0.00118 0.00005
Cl12 0.00154 0.00078 -0.00142
Cl13 0.00060 -0.00012 -0.00026
Cl14 0.00010 0.00045 -0.00010
Cl15 0.00108 0.00073 0.00003
Cl16 -0.00076 0.00098 -0.00036
Cl17 0.00031 -0.00040 0.00020
Cl18 0.00055 0.00036 -0.00046
Cl19 0.00066 -0.00134 -0.00048
Cl20 0.00186 -0.00520 -0.00560
Cl21 0.01609 0.03208 0.03896
Cl22 0.00010 0.00333 0.00426
Cl23 -0.00114 -0.00419 0.00026
Cl24 0.00147 -0.00082 -0.00130
Cl25 0.00116 -0.00322 -0.00014
Cl26 0.00067 -0.00002 0.00042
Cl27 -0.00015 -0.00122 0.00075
K1 -0.00078 0.00006 0.00080
K2 -0.00001 0.00053 0.00011
Ag1 0.00084 0.00149 0.00016
Ag2 -0.00077 0.00175 -0.00100
Sn1 -0.00103 0.00192 0.00020
Sn2 -0.00065 0.00025 0.00003
Sn3 -0.00203 0.00040 -0.00082
Sn4 0.00040 -0.00012 0.00055
Sn5 -0.00269 -0.00191 0.00160
Sn6 -0.00017 -0.00139 -0.00032
Sn7 -0.01877 -0.02923 -0.03278
Sn8 -0.00185 0.00475 0.00025
Sn9 -0.00081 0.00077 -0.00098
Au1 0.00358 0.00134 -0.00112
Au2 -0.00009 0.00008 -0.00006
Au3 0.00051 -0.00012 0.00000
Tl1 0.00205 0.00040 -0.00110
Tl2 0.00030 0.00007 0.00008

Cl21 moved by -0.00047 -0.00431 0.01436
Cl1 0.00086 0.00022 0.00020
Cl2 -0.00094 0.00062 0.00110
Cl3 0.00032 0.00155 -0.00280
Cl4 0.00092 0.00027 -0.00114
Cl5 -0.00111 -0.00070 0.00019
Cl6 -0.00058 0.00116 0.00001
Cl7 -0.00111 -0.00061 -0.00017
Cl8 -0.00027 -0.00030 0.00179
Cl9 0.00058 0.00038 0.00072
Cl10 0.00288 -0.00113 0.00499
Cl11 0.00003 -0.00075 0.00076
Cl12 0.00125 0.00064 -0.00052
Cl13 0.00019 -0.00029 0.00056
Cl14 0.00033 0.00071 0.00200
Cl15 0.00242 -0.00090 0.00087
Cl16 0.00074 -0.00079 -0.00085
Cl17 0.00010 -0.00145 0.00117
Cl18 0.00012 -0.00043 -0.00237
Cl19 0.00022 0.00102 0.00081
Cl20 -0.00135 0.00411 0.00171
Cl21 -0.02050 -0.03104 -0.08767
Cl22 0.00105 -0.00096 0.01429
Cl23 -0.00121 0.00004 -0.00117
Cl24 -0.00062 0.00197 -0.00191
Cl25 -0.00006 -0.00107 -0.00056
Cl26 0.00053 0.00094 0.00088
Cl27 0.00029 -0.00126 0.00133
K1 -0.00527 -0.00022 0.01001
K2 0.00005 -0.00002 -0.00105
Ag1 0.00111 0.00054 -0.00007
Ag2 -0.00045 -0.00053 0.00074
Sn1 0.00008 -0.00127 0.00116
Sn2 0.00000 0.00050 -0.00069
Sn3 -0.00055 -0.00082 -0.00290
Sn4 -0.00136 0.00044 -0.00384
Sn5 -0.00180 -0.00022 -0.00181
Sn6 -0.00143 0.00141 0.00411
Sn7 0.02533 0.02712 0.05643
Sn8 0.00062 0.00069 0.00477
Sn9 -0.00068 0.00037 -0.00269
Au1 -0.00181 -0.00027 0.00089
Au2 0.00010 0.00012 0.00002
Au3 -0.00010 0.00028 -0.00064
Tl1 0.00122 0.00062 0.00147
Tl2 -0.00013 -0.00070 -0.00011

Cl21 moved by 0.00047 0.00431 -0.01436
Cl1 -0.00037 -0.00050 -0.00028
Cl2 -0.00006 -0.00040 0.00030
Cl3 -0.00030 -0.00024 -0.00020
Cl4 -0.00023 -0.00023 0.00010
Cl5 0.00003 0.00011 -0.00067
Cl6 -0.00040 0.00119 -0.00046
Cl7 -0.00058 0.00042 -0.00132
Cl8 0.00106 -0.00064 -0.00070
Cl9 -0.00020 0.00022 -0.00015
Cl10 -0.00242 0.00037 -0.00295
Cl11 -0.00060 -0.00142 -0.00029
Cl12 0.00200 0.00080 -0.00229
Cl13 0.00088 0.00003 -0.00072
Cl14 0.00012 0.00044 0.00000
Cl15 0.00188 -0.00018 0.00017
Cl16 -0.00048 0.00049 0.00002
Cl17 -0.00010 -0.00057 -0.00008
Cl18 0.00083 0.00034 0.00003
Cl19 0.00073 -0.00151 -0.00073
Cl20 0.00271 -0.00400 -0.00091
Cl21 0.02093 0.03185 0.08846
Cl22 -0.00346 0.00077 -0.01310
Cl23 -0.00085 0.00098 0.00038
Cl24 0.00085 -0.00082 0.00027
Cl25 0.00055 -0.00103 0.00082
Cl26 0.00062 -0.00009 0.00029
Cl27 -0.00067 -0.00093 0.00034
K1 0.00457 0.00065 -0.00917
K2 0.00004 0.00041 0.00031
Ag1 0.00071 0.00094 -0.00034
Ag2 -0.00047 0.00004 -0.00139
Sn1 -0.00094 0.00109 -0.00014
Sn2 -0.00085 -0.00008 0.00119
Sn3 -0.00199 0.00021 0.00058
Sn4 0.00065 -0.00037 0.00277
Sn5 -0.00225 -0.00107 0.00164
Sn6 -0.00022 -0.00075 -0.00141
Sn7 -0.02703 -0.02847 -0.05803
Sn8 0.00027 0.00093 -0.00118
Sn9 -0.00053 0.00039 0.00017
Au1 0.00449 0.00112 -0.00052
Au2 -0.00019 0.00013 -0.00017
Au3 0.00070 -0.00027 0.00032
Tl1 -0.00004 -0.00081 -0.00068
Tl2 0.00061 0.00047 -0.00029

Cl22 moved by 0.01500 -0.00003 -0.00002
Cl1 0.00204 0.00156 0.00048
Cl2 0.00095 0.00198 0.00097
Cl3 0.00114 0.00246 -0.00174
Cl4 0.00140 0.00075 -0.00101
Cl5 -0.00051 -0.00020 -0.00063
Cl6 -0.00048 0.00112 -0.00031
Cl7 -0.00123 -0.00030 -0.00093
Cl8 0.00026 -0.00046 0.00051
Cl9 -0.00031 0.00046 0.00008
Cl10 0.00029 -0.00036 0.00082
Cl11 -0.00006 -0.00107 0.00010
Cl12 0.00259 0.00116 -0.00243
Cl13 0.00109 -0.00010 -0.00077
Cl14 0.00049 0.00063 0.00141
Cl15 0.00889 -0.00273 0.00033
Cl16 0.00131 -0.00162 -0.00010
Cl17 0.01089 -0.00238 0.00454
Cl18 0.00060 -0.00026 -0.00176
Cl19 0.00030 0.00007 0.00011
Cl20 0.00018 -0.00531 0.00386
Cl21 -0.00300 -0.00220 0.00123
Cl22 -0.04043 -0.02595 0.01914
Cl23 -0.00209 0.00042 -0.00033
Cl24 0.00011 0.00068 -0.00134
Cl25 0.00009 -0.00159 -0.00014
Cl26 0.00069 0.00037 0.00051
Cl27 -0.00022 -0.00102 0.00066
K1 -0.00005 0.00023 0.00032
K2 -0.00006 0.00018 -0.00028
Ag1 0.00096 0.00075 0.00000
Ag2 -0.00081 -0.00023 -0.00093
Sn1 -0.00154 -0.00232 0.00019
Sn2 -0.00006 0.00040 0.00075
Sn3 -0.00058 -0.00067 -0.00065
Sn4 -0.00133 -0.00002 0.00026
Sn5 -0.00479 0.00100 -0.00194
Sn6 -0.00181 0.00124 0.00250
Sn7 0.02272 0.02953 -0.02460
Sn8 0.00218 0.00113 0.00198
Sn9 -0.00108 0.00012 -0.00064
Au1 -0.00158 0.00056 -0.00107
Au2 -0.00003 0.00019 -0.00006
Au3 0.00023 0.00064 -0.00084
Tl1 0.00255 0.00122 0.00196
Tl2 0.00010 -0.00005 -0.00020

Cl22 moved by -0.01500 0.00003 0.00002
Cl1 -0.00156 -0.00182 -0.00056
Cl2 -0.00193 -0.00175 0.00041
Cl3 -0.00111 -0.00114 -0.00124
Cl4 -0.00070 -0.00071 -0.00002
Cl5 -0.00056 -0.00038 0.00014
Cl6 -0.00049 0.00123 -0.00014
Cl7 -0.00044 0.00012 -0.00056
Cl8 0.00054 -0.00048 0.00055
Cl9 0.00069 0.00013 0.00049
Cl10 0.00009 -0.00038 0.00110
Cl11 -0.00051 -0.00111 0.00036
Cl12 0.00068 0.00030 -0.00042
Cl13 -0.00003 -0.00016 0.00061
Cl14 -0.00004 0.00051 0.00057
Cl15 -0.00435 0.00162 0.00067
Cl16 -0.00103 0.00131 -0.00072
Cl17 -0.01131 0.00045 -0.00367
Cl18 0.00036 0.00017 -0.00056
Cl19 0.00065 -0.00056 -0.00003
Cl20 0.00117 0.00544 -0.00309
Cl21 0.00186 0.00125 -0.00225
Cl22 0.03792 0.02575 -0.01743
Cl23 0.00001 0.00061 -0.00046
Cl24 0.00011 0.00047 -0.00028
Cl25 0.00040 -0.00049 0.00040
Cl26 0.00046 0.00048 0.00067
Cl27 -0.00017 -0.00116 0.00100
K1 -0.00029 0.00019 -0.00013
K2 0.00015 0.00022 -0.00045
Ag1 0.00085 0.00073 -0.00040
Ag2 -0.00010 -0.00027 0.00028
Sn1 0.00067 0.00214 0.00082
Sn2 -0.00081 0.00001 -0.00026
Sn3 -0.00199 0.00007 -0.00165
Sn4 0.00062 0.00009 -0.00126
Sn5 0.00068 -0.00228 0.00177
Sn6 0.00016 -0.00056 0.00016
Sn7 -0.02288 -0.02932 0.02518
Sn8 -0.00128 0.00049 0.00164
Sn9 -0.00012 0.00064 -0.00187
Au1 0.00421 0.00025 0.00145
Au2 -0.00007 0.00006 -0.00009
Au3 0.00037 -0.00065 0.00054
Tl1 -0.00131 -0.00133 -0.00107
Tl2 0.00039 -0.00018 -0.00022

Cl22 moved by -0.00268 0.01476 0.00003
Cl1 0.00050 0.00184 0.00068
Cl2 0.00053 0.00272 0.00086
Cl3 0.00105 0.00269 -0.00173
Cl4 0.00108 0.00058 -0.00154
Cl5 -0.00051 -0.00005 -0.00094
Cl6 -0.00046 0.00107 -0.00032
Cl7 -0.00144 -0.00029 -0.00119
Cl8 0.00036 -0.00037 0.00043
Cl9 -0.00059 0.00150 -0.00029
Cl10 0.00012 -0.00031 0.00041
Cl11 -0.00003 -0.00075 0.00000
Cl12 0.00331 0.00149 -0.00305
Cl13 0.00043 -0.00004 0.00012
Cl14 0.00032 0.00044 0.00163
Cl15 0.00226 -0.00233 0.00132
Cl16 0.00173 -0.00241 0.00000
Cl17 -0.00334 -0.00274 0.00017
Cl18 0.00053 -0.00055 -0.00237
Cl19 0.00022 0.00069 0.00031
Cl20 -0.00313 0.01073 -0.00472
Cl21 -0.00128 -0.00382 -0.00282
Cl22 -0.01903 -0.07160 0.05800
Cl23 -0.00104 0.00111 -0.00023
Cl24 -0.00019 0.00009 0.00110
Cl25 -0.00061 0.00223 0.00082
Cl26 0.00059 0.00040 0.00056
Cl27 -0.00026 -0.00091 0.00046
K1 -0.00025 0.00031 0.00068
K2 0.00009 -0.00024 -0.00073
Ag1 0.00088 0.00047 -0.00026
Ag2 0.00060 -0.00185 0.00058
Sn1 0.00009 -0.00384 0.00046
Sn2 0.00002 0.00051 0.00122
Sn3 -0.00033 -0.00144 -0.00049
Sn4 -0.00171 0.00005 0.00102
Sn5 -0.00286 0.00274 -0.00347
Sn6 -0.00114 0.00237 0.00313
Sn7 0.02593 0.06298 -0.04676
Sn8 0.00139 -0.00198 -0.00213
Sn9 -0.00056 0.00030 -0.00058
Au1 -0.00364 -0.00100 -0.00046
Au2 0.00000 0.00015 -0.00012
Au3 0.00034 -0.00027 0.00007
Tl1 -0.00027 -0.00072 0.00025
Tl2 0.00029 0.00007 -0.00009

Cl22 moved by 0.00268 -0.01476 -0.00003
Cl1 0.00000 -0.00213 -0.00076
Cl2 -0.00152 -0.00248 0.00053
Cl3 -0.00102 -0.00137 -0.00126
Cl4 -0.00038 -0.00055 0.00051
Cl5 -0.00056 -0.00053 0.00045
Cl6 -0.00052 0.00129 -0.00012
Cl7 -0.00024 0.00010 -0.00030
Cl8 0.00044 -0.00057 0.00064
Cl9 0.00094 -0.00085 0.00083
Cl10 0.00026 -0.00044 0.00151
Cl11 -0.00054 -0.00144 0.00046
Cl12 -0.00002 -0.00002 0.00019
Cl13 0.00063 -0.00023 -0.00027
Cl14 0.00013 0.00070 0.00035
Cl15 0.00201 0.00129 -0.00030
Cl16 -0.00145 0.00210 -0.00082
Cl17 0.00338 0.00069 0.00093
Cl18 0.00043 0.00046 0.00005
Cl19 0.00073 -0.00118 -0.00024
Cl20 0.00463 -0.01094 0.00571
Cl21 0.00016 0.00290 0.00181
Cl22 0.01793 0.07381 -0.05916
Cl23 -0.00102 -0.00007 -0.00056
Cl24 0.00040 0.00106 -0.00269
Cl25 0.00109 -0.00428 -0.00055
Cl26 0.00056 0.00046 0.00062
Cl27 -0.00012 -0.00128 0.00122
K1 -0.00009 0.00011 -0.00049
K2 -0.00001 0.00063 0.00000
Ag1 0.00094 0.00101 -0.00015
Ag2 -0.00153 0.00136 -0.00126
Sn1 -0.00095 0.00366 0.00056
Sn2 -0.00088 -0.00010 -0.00073
Sn3 -0.00220 0.00083 -0.00178
Sn4 0.00099 0.00003 -0.00202
Sn5 -0.00121 -0.00406 0.00332
Sn6 -0.00052 -0.00169 -0.00045
Sn7 -0.02791 -0.06478 0.04987
Sn8 -0.00044 0.00355 0.00567
Sn9 -0.00064 0.00046 -0.00196
Au1 0.00632 0.00184 0.00084
Au2 -0.00009 0.00010 -0.00003
Au3 0.00026 0.00029 -0.00040
Tl1 0.00144 0.00054 0.00060
Tl2 0.00020 -0.00029 -0.00033

Cl22 moved by -0.00047 -0.00431 0.01436
Cl1 -0.00077 -0.00120 -0.00089
Cl2 -0.00062 -0.00153 -0.00004
Cl3 -0.00075 -0.00087 -0.00088
Cl4 -0.00037 -0.00051 0.00034
Cl5 -0.00073 -0.00053 0.00087
Cl6 -0.00057 0.00145 0.00007
Cl7 -0.00005 0.00004 0.00011
Cl8 0.00040 -0.00050 0.00079
Cl9 0.00094 -0.00059 0.00047
Cl10 0.00059 -0.00062 0.00205
Cl11 -0.00052 -0.00155 0.00060
Cl12 -0.00034 -0.00024 0.00043
Cl13 -0.00067 -0.00032 0.00147
Cl14 0.00012 0.00072 0.00023
Cl15 -0.00024 0.00175 -0.00060
Cl16 -0.00086 0.00129 -0.00063
Cl17 0.00449 0.00005 0.00048
Cl18 0.00041 0.00020 -0.00016
Cl19 0.00072 -0.00088 -0.00032
Cl20 0.00359 -0.00559 0.00073
Cl21 -0.00136 -0.00293 0.01292
Cl22 0.02607 0.08620 -0.09721
Cl23 -0.00066 0.00009 -0.00081
Cl24 0.00010 0.00086 -0.00114
Cl25 0.00060 -0.00172 0.00016
Cl26 0.00026 0.00088 0.00099
Cl27 0.00011 -0.00132 0.00166
K1 0.00026 0.00022 -0.00126
K2 0.00022 0.00029 -0.00001
Ag1 0.00092 0.00072 -0.00065
Ag2 -0.00083 0.00041 -0.00070
Sn1 -0.00069 0.00223 0.00086
Sn2 -0.00104 -0.00021 -0.00152
Sn3 -0.00210 0.00044 -0.00158
Sn4 0.00078 0.00031 -0.00257
Sn5 -0.00125 -0.00515 0.00401
Sn6 -0.00048 -0.00104 -0.00072
Sn7 -0.03722 -0.08005 0.07794
Sn8 -0.00093 0.00182 0.00448
Sn9 0.00018 0.00078 -0.00339
Au1 0.00616 0.00140 0.00056
Au2 -0.00002 0.00014 0.00008
Au3 0.00015 0.00062 -0.00073
Tl1 0.00573 0.00469 0.00429
Tl2 0.00031 -0.00026 -0.00078

Cl22 moved by 0.00047 0.00431 -0.01436
Cl1 0.00124 0.00089 0.00081
Cl2 -0.00040 0.00172 0.00144
Cl3 0.00076 0.00216 -0.00211
Cl4 0.00107 0.00054 -0.00138
Cl5 -0.00034 -0.00006 -0.00137
Cl6 -0.00041 0.00090 -0.00052
Cl7 -0.00165 -0.00022 -0.00164
Cl8 0.00040 -0.00044 0.00028
Cl9 -0.00056 0.00120 0.00011
Cl10 -0.00020 -0.00013 -0.00012
Cl11 -0.00004 -0.00063 -0.00014
Cl12 0.00365 0.00173 -0.00330
Cl13 0.00176 0.00006 -0.00166
Cl14 0.00033 0.00042 0.00175
Cl15 0.00450 -0.00280 0.00164
Cl16 0.00113 -0.00158 -0.00020
Cl17 -0.00446 -0.00209 0.00064
Cl18 0.00055 -0.00028 -0.00217
Cl19 0.00023 0.00038 0.00039
Cl20 -0.00219 0.00562 0.00007
Cl21 0.00024 0.00188 -0.01335
Cl22 -0.02634 -0.08132 0.09502
Cl23 -0.00141 0.00093 0.00001
Cl24 0.00012 0.00030 -0.00050
Cl25 -0.00010 -0.00040 0.00009
Cl26 0.00089 -0.00004 0.00018
Cl27 -0.00050 -0.00086 0.00000
K1 -0.00059 0.00018 0.00145
K2 -0.00013 0.00011 -0.00073
Ag1 0.00090 0.00077 0.00025
Ag2 -0.00008 -0.00090 0.00004
Sn1 -0.00016 -0.00237 0.00016
Sn2 0.00020 0.00064 0.00202
Sn3 -0.00044 -0.00104 -0.00073
Sn4 -0.00151 -0.00024 0.00156
Sn5 -0.00281 0.00385 -0.00416
Sn6 -0.00115 0.00170 0.00339
Sn7 0.03454 0.07552 -0.07409
Sn8 0.00184 -0.00018 -0.00085
Sn9 -0.00140 -0.00003 0.00090
Au1 -0.00345 -0.00056 -0.00020
Au2 -0.00007 0.00011 -0.00023
Au3 0.00045 -0.00060 0.00041
Tl1 -0.00455 -0.00487 -0.00353
Tl2 0.00017 0.00003 0.00038

Cl23 moved by 0.01500 -0.00003 -0.00002
Cl1 0.00560 0.00119 -0.00228
Cl2 0.00409 -0.00128 0.00123
Cl3 0.00434 0.00190 -0.00229
Cl4 0.00237 0.00224 -0.00034
Cl5 -0.00025 -0.00039 -0.00044
Cl6 -0.00016 0.00077 -0.00044
Cl7 -0.00083 -0.00007 -0.00072
Cl8 0.00038 -0.00047 0.00050
Cl9 -0.00016 -0.00063 0.00200
Cl10 0.00036 -0.00034 0.00094
Cl11 -0.00004 -0.00113 0.00019
Cl12 0.00203 0.00081 -0.00269
Cl13 0.00035 -0.00010 0.00003
Cl14 0.00074 0.00056 0.00095
Cl15 0.00519 -0.00354 -0.00029
Cl16 0.00123 -0.00051 -0.00009
Cl17 0.00095 0.00010 0.00151
Cl18 0.00115 0.00054 -0.00094
Cl19 0.00058 -0.00035 0.00005
Cl20 0.00057 -0.00051 0.00149
Cl21 -0.00132 -0.00051 -0.00069
Cl22 -0.00223 -0.00033 0.00115
Cl23 -0.08052 -0.01453 -0.01889
Cl24 0.00538 0.00296 -0.00752
Cl25 0.01336 -0.00971 0.00163
Cl26 0.00061 0.00105 0.00224
Cl27 -0.00091 -0.00150 0.00092
K1 0.00039 -0.00018 0.00031
K2 0.00047 0.00030 -0.00027
Ag1 0.00121 0.00214 0.00123
Ag2 -0.00082 0.00028 -0.00053
Sn1 -0.00759 0.00047 0.00036
Sn2 -0.00077 0.00041 0.00027
Sn3 -0.00209 0.00002 -0.00206
Sn4 -0.00149 0.00005 -0.00012
Sn5 -0.00487 -0.00132 -0.00051
Sn6 -0.00310 -0.00127 0.00155
Sn7 0.00100 -0.00017 0.00004
Sn8 0.05266 0.02242 0.02665
Sn9 -0.00022 -0.00079 -0.00202
Au1 0.00150 0.00087 0.00018
Au2 -0.00020 0.00018 0.00001
Au3 0.00016 0.00019 -0.00051
Tl1 0.00242 -0.00004 -0.00150
Tl2 -0.00153 0.00020 -0.00032

Cl23 moved by -0.01500 0.00003 0.00002
Cl1 -0.00515 -0.00147 0.00218
Cl2 -0.00509 0.00149 0.00016
Cl3 -0.00419 -0.00055 -0.00070
Cl4 -0.00168 -0.00221 -0.00067
Cl5 -0.00082 -0.00019 -0.00004
Cl6 -0.00082 0.00158 -0.00001
Cl7 -0.00084 -0.00011 -0.00077
Cl8 0.00043 -0.00047 0.00057
Cl9 0.00056 0.00123 -0.00142
Cl10 0.00002 -0.00041 0.00098
Cl11 -0.00053 -0.00107 0.00027
Cl12 0.00122 0.00064 -0.00014
Cl13 0.00071 -0.00015 -0.00020
Cl14 -0.00030 0.00057 0.00101
Cl15 -0.00087 0.00245 0.00131
Cl16 -0.00096 0.00021 -0.00073
Cl17 -0.00094 -0.00211 -0.00045
Cl18 -0.00019 -0.00063 -0.00137
Cl19 0.00038 -0.00015 0.00002
Cl20 0.00080 0.00062 -0.00069
Cl21 0.00019 -0.00044 -0.00025
Cl22 -0.00013 0.00008 0.00056
Cl23 0.08205 0.01695 0.02001
Cl24 -0.00532 -0.00189 0.00597
Cl25 -0.01323 0.00782 -0.00145
Cl26 0.00052 -0.00021 -0.00107
Cl27 0.00052 -0.00070 0.00069
K1 -0.00074 0.00059 -0.00012
K2 -0.00038 0.00009 -0.00046
Ag1 0.00056 -0.00066 -0.00163
Ag2 -0.00010 -0.00082 -0.00013
Sn1 0.00676 -0.00063 0.00069
Sn2 -0.00009 0.00000 0.00023
Sn3 -0.00049 -0.00061 -0.00024
Sn4 0.00079 0.00002 -0.00089
Sn5 0.00079 0.00003 0.00038
Sn6 0.00146 0.00196 0.00109
Sn7 -0.00154 0.00064 0.00030
Sn8 -0.05507 -0.02223 -0.02478
Sn9 -0.00096 0.00155 -0.00046
Au1 0.00119 -0.00002 0.00017
Au2 0.00011 0.00007 -0.00015
Au3 0.00045 -0.00019 0.00019
Tl1 -0.00112 -0.00026 0.00215
Tl2 0.00202 -0.00043 -0.00011

Cl23 moved by -0.00268 0.01476 0.00003
Cl1 0.00482 0.00037 -0.00357
Cl2 -0.00038 -0.00219 0.00078
Cl3 0.00069 0.00033 -0.00172
Cl4 0.00165 0.00205 -0.00135
Cl5 -0.00070 -0.00015 -0.00016
Cl6 -0.00057 0.00112 -0.00022
Cl7 -0.00085 0.00001 -0.00065
Cl8 0.00036 -0.00051 0.00044
Cl9 -0.00093 -0.00010 -0.00002
Cl10 0.00015 -0.00030 0.00102
Cl11 -0.00030 -0.00114 0.00021
Cl12 0.00144 0.00063 -0.00067
Cl13 0.00058 -0.00031 0.00031
Cl14 0.00022 0.00087 0.00127
Cl15 0.00084 0.00107 0.00091
Cl16 -0.00026 0.00061 -0.00082
Cl17 0.00028 -0.00063 0.00088
Cl18 0.00063 0.00029 -0.00102
Cl19 0.00045 -0.00036 0.00003
Cl20 0.00016 0.00224 0.00051
Cl21 0.00017 0.00432 0.00057
Cl22 -0.00109 0.00049 0.00053
Cl23 -0.00245 -0.05883 0.00030
Cl24 0.00227 0.00060 -0.00306
Cl25 -0.01167 -0.00228 -0.00321
Cl26 0.00076 -0.00014 0.00048
Cl27 -0.00091 0.00041 0.00617
K1 -0.00024 -0.00022 0.00051
K2 0.00013 0.00029 -0.00010
Ag1 0.00148 0.00184 -0.00042
Ag2 0.00295 0.03563 -0.00610
Sn1 -0.00060 0.00135 0.00180
Sn2 -0.00036 0.00021 -0.00004
Sn3 -0.00082 -0.00017 -0.00139
Sn4 0.00008 -0.00009 -0.00092
Sn5 -0.00152 -0.00189 0.00012
Sn6 -0.00145 -0.00147 0.00190
Sn7 0.00017 -0.00189 -0.00144
Sn8 0.00800 0.01391 0.00749
Sn9 -0.00228 0.00127 -0.00321
Au1 0.00133 0.00036 0.00044
Au2 -0.00011 0.00003 -0.00008
Au3 0.00032 0.00020 -0.00044
Tl1 -0.00249 0.00195 0.00388
Tl2 0.00003 0.00019 0.00006

Cl23 moved by 0.00268 -0.01476 -0.00003
Cl1 -0.00430 -0.00065 0.00344
Cl2 -0.00060 0.00239 0.00060
Cl3 -0.00067 0.00097 -0.00127
Cl4 -0.00097 -0.00200 0.00031
Cl5 -0.00038 -0.00043 -0.00032
Cl6 -0.00041 0.00124 -0.00022
Cl7 -0.00083 -0.00019 -0.00084
Cl8 0.00044 -0.00043 0.00063
Cl9 0.00132 0.00069 0.00059
Cl10 0.00024 -0.00045 0.00091
Cl11 -0.00027 -0.00105 0.00026
Cl12 0.00181 0.00082 -0.00215
Cl13 0.00049 0.00004 -0.00047
Cl14 0.00023 0.00027 0.00071
Cl15 0.00346 -0.00214 0.00012
Cl16 0.00053 -0.00091 0.00000
Cl17 -0.00026 -0.00137 0.00019
Cl18 0.00033 -0.00038 -0.00129
Cl19 0.00051 -0.00014 0.00004
Cl20 0.00121 -0.00206 0.00025
Cl21 -0.00132 -0.00549 -0.00153
Cl22 -0.00127 -0.00072 0.00117
Cl23 -0.00024 0.05693 -0.00061
Cl24 -0.00205 0.00057 0.00140
Cl25 0.01197 0.00024 0.00345
Cl26 0.00038 0.00099 0.00069
Cl27 0.00050 -0.00256 -0.00440
K1 -0.00010 0.00063 -0.00032
K2 -0.00004 0.00011 -0.00063
Ag1 0.00034 -0.00034 0.00001
Ag2 -0.00336 -0.03337 0.00495
Sn1 -0.00025 -0.00151 -0.00076
Sn2 -0.00050 0.00021 0.00053
Sn3 -0.00174 -0.00043 -0.00092
Sn4 -0.00077 0.00016 -0.00011
Sn5 -0.00256 0.00057 -0.00026
Sn6 -0.00019 0.00213 0.00074
Sn7 -0.00066 0.00236 0.00184
Sn8 -0.00688 -0.01217 -0.00379
Sn9 0.00106 -0.00051 0.00068
Au1 0.00136 0.00049 -0.00009
Au2 0.00001 0.00022 -0.00007
Au3 0.00028 -0.00019 0.00012
Tl1 0.00371 -0.00216 -0.00312
Tl2 0.00045 -0.00041 -0.00047

Cl23 moved by -0.00047 -0.00431 0.01436
Cl1 -0.00264 -0.00095 0.00184
Cl2 -0.00056 -0.00108 0.00078
Cl3 0.00073 0.00126 -0.00243
Cl4 0.00148 0.00086 -0.00015
Cl5 -0.00062 -0.00026 -0.00024
Cl6 -0.00059 0.00136 -0.00016
Cl7 -0.00085 -0.00003 -0.00064
Cl8 0.00025 -0.00059 0.00101
Cl9 0.00242 0.00028 0.00236
Cl10 0.00040 -0.00046 0.00136
Cl11 -0.00021 -0.00116 0.00047
Cl12 0.00148 0.00069 -0.00102
Cl13 0.00041 -0.00010 0.00024
Cl14 0.00021 0.00074 0.00143
Cl15 0.00112 0.00072 0.00100
Cl16 -0.00013 0.00020 -0.00090
Cl17 0.00013 -0.00086 0.00093
Cl18 0.00046 -0.00023 -0.00132
Cl19 0.00054 -0.00038 0.00014
Cl20 0.00120 -0.00128 0.00050
Cl21 -0.00119 -0.00265 -0.00178
Cl22 -0.00106 -0.00010 0.00057
Cl23 -0.01268 0.01572 -0.03141
Cl24 -0.00573 -0.00167 -0.00311
Cl25 0.00279 -0.00181 -0.00087
Cl26 0.00142 0.00148 0.00396
Cl27 -0.00016 0.00020 0.00200
K1 0.00006 0.00056 -0.00030
K2 0.00005 0.00041 -0.00085
Ag1 0.00168 0.00034 -0.00018
Ag2 -0.00281 -0.02072 0.00207
Sn1 -0.00040 0.00025 0.00218
Sn2 -0.00036 0.00001 0.00002
Sn3 -0.00215 0.00019 -0.00249
Sn4 -0.00034 0.00008 -0.00132
Sn5 -0.00156 -0.00132 -0.00013
Sn6 -0.00110 -0.00027 0.00207
Sn7 0.00008 0.00053 0.00180
Sn8 0.02264 0.00753 0.01992
Sn9 -0.00080 -0.00085 -0.00269
Au1 0.00142 0.00063 0.00023
Au2 -0.00013 0.00017 -0.00014
Au3 0.00030 -0.00006 -0.00032
Tl1 -0.00516 0.00252 0.00599
Tl2 -0.00002 0.00009 -0.00044

Cl23 moved by 0.00047 0.00431 -0.01436
Cl1 0.00315 0.00067 -0.00194
Cl2 -0.00042 0.00128 0.00062
Cl3 -0.00071 0.00005 -0.00058
Cl4 -0.00081 -0.00084 -0.00088
Cl5 -0.00045 -0.00032 -0.00024
Cl6 -0.00039 0.00100 -0.00029
Cl7 -0.00082 -0.00014 -0.00086
Cl8 0.00055 -0.00035 0.00006
Cl9 -0.00210 0.00033 -0.00188
Cl10 -0.00002 -0.00029 0.00057
Cl11 -0.00036 -0.00103 0.00000
Cl12 0.00176 0.00076 -0.00179
Cl13 0.00065 -0.00016 -0.00040
Cl14 0.00024 0.00040 0.00055
Cl15 0.00318 -0.00179 0.00002
Cl16 0.00041 -0.00051 0.00008
Cl17 -0.00011 -0.00114 0.00015
Cl18 0.00050 0.00014 -0.00100
Cl19 0.00041 -0.00012 -0.00006
Cl20 0.00014 0.00144 0.00027
Cl21 0.00005 0.00166 0.00081
Cl22 -0.00130 -0.00013 0.00114
Cl23 0.01046 -0.01491 0.03019
Cl24 0.00585 0.00278 0.00149
Cl25 -0.00225 -0.00032 0.00114
Cl26 -0.00023 -0.00060 -0.00266
Cl27 -0.00023 -0.00235 -0.00033
K1 -0.00039 -0.00014 0.00049
K2 0.00003 -0.00001 0.00012
Ag1 0.00014 0.00113 -0.00022
Ag2 0.00198 0.02064 -0.00251
Sn1 -0.00048 -0.00039 -0.00115
Sn2 -0.00050 0.00041 0.00048
Sn3 -0.00038 -0.00079 0.00018
Sn4 -0.00035 -0.00001 0.00029
Sn5 -0.00252 0.00000 -0.00001
Sn6 -0.00054 0.00095 0.00057
Sn7 -0.00057 -0.00008 -0.00142
Sn8 -0.02175 -0.00601 -0.01606
Sn9 -0.00040 0.00158 0.00016
Au1 0.00128 0.00022 0.00013
Au2 0.00004 0.00008 -0.00001
Au3 0.00031 0.00007 -0.00001
Tl1 0.00646 -0.00284 -0.00521
Tl2 0.00050 -0.00031 0.00002

Cl24 moved by 0.01500 -0.00003 -0.00002
Cl1 0.00068 -0.00004 -0.00014
Cl2 -0.00126 0.00090 0.00066
Cl3 0.00030 -0.00014 -0.00042
Cl4 0.00074 0.00045 -0.00050
Cl5 -0.00056 -0.00060 -0.00019
Cl6 0.00073 -0.00024 -0.00222
Cl7 -0.00110 -0.00041 -0.00078
Cl8 0.00018 -0.00043 0.00035
Cl9 0.00016 0.00158 -0.00206
Cl10 0.00065 0.00027 0.00060
Cl11 -0.00017 -0.00042 -0.00068
Cl12 0.00192 0.00077 -0.00171
Cl13 0.00061 -0.00015 -0.00018
Cl14 0.00027 0.00051 0.00078
Cl15 0.00229 -0.00072 0.00047
Cl16 0.00143 0.00159 0.00051
Cl17 -0.00029 -0.00129 0.00014
Cl18 0.00191 0.00421 -0.00274
Cl19 0.00026 -0.00010 -0.00001
Cl20 0.00059 0.00000 0.00034
Cl21 0.00005 -0.00178 -0.00162
Cl22 -0.00118 -0.00041 0.00076
Cl23 0.00439 0.00375 -0.00539
Cl24 -0.01990 -0.00511 0.01554
Cl25 -0.00163 -0.00045 0.00264
Cl26 0.00157 -0.00026 0.00032
Cl27 0.00122 0.00006 0.00137
K1 0.00150 -0.00109 0.00056
K2 -0.00021 0.00008 -0.00013
Ag1 -0.00050 0.00030 0.00084
Ag2 -0.00078 -0.00125 -0.00045
Sn1 -0.00008 0.00003 -0.00077
Sn2 -0.00045 0.00142 0.00039
Sn3 0.00008 -0.00062 0.00010
Sn4 -0.00050 -0.00070 0.00011
Sn5 -0.00191 -0.00029 -0.00006
Sn6 -0.00045 -0.00193 0.00066
Sn7 0.00051 0.00104 0.00100
Sn8 0.00830 0.00013 -0.00788
Sn9 -0.00107 0.00076 -0.00163
Au1 0.00150 0.00037 -0.00010
Au2 -0.00016 -0.00005 0.00002
Au3 0.00033 0.00006 0.00004
Tl1 -0.00049 0.00044 0.00065
Tl2 0.00054 -0.00023 0.00083

Cl24 moved by -0.01500 0.00003 0.00002
Cl1 -0.00020 -0.00025 0.00005
Cl2 0.00027 -0.00069 0.00073
Cl3 -0.00029 0.00146 -0.00258
Cl4 -0.00005 -0.00042 -0.00054
Cl5 -0.00052 0.00001 -0.00029
Cl6 -0.00169 0.00259 0.00176
Cl7 -0.00058 0.00023 -0.00071
Cl8 0.00062 -0.00051 0.00072
Cl9 0.00023 -0.00102 0.00269
Cl10 -0.00027 -0.00104 0.00134
Cl11 -0.00040 -0.00178 0.00117
Cl12 0.00132 0.00068 -0.00110
Cl13 0.00045 -0.00011 0.00002
Cl14 0.00018 0.00063 0.00120
Cl15 0.00201 -0.00034 0.00056
Cl16 -0.00120 -0.00193 -0.00136
Cl17 0.00031 -0.00071 0.00094
Cl18 -0.00096 -0.00437 0.00045
Cl19 0.00070 -0.00041 0.00008
Cl20 0.00076 0.00014 0.00045
Cl21 -0.00117 0.00080 0.00065
Cl22 -0.00118 0.00019 0.00095
Cl23 -0.00632 -0.00261 0.00444
Cl24 0.02023 0.00656 -0.01699
Cl25 0.00215 -0.00170 -0.00233
Cl26 -0.00044 0.00113 0.00087
Cl27 -0.00161 -0.00225 0.00029
K1 -0.00182 0.00143 -0.00032
K2 0.00031 0.00031 -0.00061
Ag1 0.00230 0.00098 -0.00134
Ag2 -0.00013 0.00075 -0.00020
Sn1 -0.00082 -0.00018 0.00180
Sn2 -0.00042 -0.00101 0.00010
Sn3 -0.00268 0.00003 -0.00244
Sn4 -0.00019 0.00079 -0.00115
Sn5 -0.00217 -0.00103 -0.00007
Sn6 -0.00121 0.00260 0.00200
Sn7 -0.00101 -0.00060 -0.00063
Sn8 -0.00743 0.00155 0.01137
Sn9 -0.00012 -0.00002 -0.00089
Au1 0.00120 0.00049 0.00046
Au2 0.00007 0.00030 -0.00017
Au3 0.00027 -0.00005 -0.00036
Tl1 0.00165 -0.00065 0.00019
Tl2 -0.00018 0.00001 -0.00121

Cl24 moved by -0.00268 0.01476 0.00003
Cl1 0.00002 -0.00016 -0.00019
Cl2 -0.00061 0.00018 0.00064
Cl3 -0.00047 0.00097 -0.00199
Cl4 0.00137 0.00099 -0.00077
Cl5 -0.00027 0.00005 -0.00051
Cl6 -0.00418 0.00576 0.00428
Cl7 -0.00054 0.00045 -0.00090
Cl8 0.00072 -0.00042 -0.00032
Cl9 0.00007 0.00018 0.00008
Cl10 -0.00016 -0.00035 0.00057
Cl11 -0.00031 -0.00120 0.00028
Cl12 0.00157 0.00075 -0.00143
Cl13 0.00067 -0.00014 0.00001
Cl14 0.00022 0.00069 0.00147
Cl15 0.00225 -0.00062 0.00056
Cl16 0.00087 0.00003 -0.00020
Cl17 -0.00013 -0.00112 0.00051
Cl18 0.00452 0.00580 -0.00400
Cl19 0.00053 -0.00036 -0.00009
Cl20 0.00048 0.00063 0.00053
Cl21 -0.00146 0.00099 0.00149
Cl22 -0.00108 -0.00052 0.00102
Cl23 0.00037 0.00038 -0.00160
Cl24 -0.00216 -0.05635 0.00460
Cl25 0.00055 0.00506 -0.01346
Cl26 0.00074 0.00021 0.00062
Cl27 0.00014 0.00045 0.00178
K1 -0.00096 0.00131 0.00015
K2 0.00010 0.00029 -0.00031
Ag1 0.00301 0.03204 0.01412
Ag2 -0.00094 -0.00060 -0.00028
Sn1 0.00169 -0.00085 0.00178
Sn2 -0.00007 -0.00288 0.00112
Sn3 -0.00166 -0.00033 -0.00025
Sn4 -0.00050 -0.00002 0.00017
Sn5 -0.00212 -0.00051 -0.00058
Sn6 -0.00278 -0.00276 0.00010
Sn7 -0.00033 -0.00084 -0.00178
Sn8 0.00114 0.01022 -0.00559
Sn9 -0.00167 0.00053 -0.00191
Au1 0.00133 0.00018 -0.00008
Au2 0.00010 0.00007 -0.00012
Au3 0.00049 -0.00005 -0.00025
Tl1 0.00043 0.00037 0.00044
Tl2 -0.00100 0.00148 0.00026

Cl24 moved by 0.00268 -0.01476 -0.00003
Cl1 0.00045 -0.00014 0.00010
Cl2 -0.00039 0.00001 0.00074
Cl3 0.00047 0.00032 -0.00100
Cl4 -0.00071 -0.00098 -0.00025
Cl5 -0.00079 -0.00065 0.00003
Cl6 0.00318 -0.00337 -0.00465
Cl7 -0.00114 -0.00064 -0.00059
Cl8 0.00008 -0.00052 0.00141
Cl9 0.00031 0.00038 0.00054
Cl10 0.00055 -0.00040 0.00136
Cl11 -0.00026 -0.00099 0.00018
Cl12 0.00168 0.00069 -0.00138
Cl13 0.00039 -0.00012 -0.00017
Cl14 0.00022 0.00045 0.00049
Cl15 0.00204 -0.00043 0.00046
Cl16 -0.00060 -0.00031 -0.00063
Cl17 0.00014 -0.00087 0.00056
Cl18 -0.00368 -0.00602 0.00178
Cl19 0.00043 -0.00015 0.00016
Cl20 0.00088 -0.00050 0.00026
Cl21 0.00037 -0.00199 -0.00248
Cl22 -0.00128 0.00031 0.00068
Cl23 -0.00247 0.00062 0.00080
Cl24 0.00230 0.05525 -0.00742
Cl25 -0.00004 -0.00693 0.01344
Cl26 0.00040 0.00063 0.00055
Cl27 -0.00054 -0.00260 -0.00011
K1 0.00072 -0.00103 0.00013
K2 -0.00001 0.00011 -0.00042
Ag1 -0.00114 -0.02819 -0.01350
Ag2 0.00003 0.00012 -0.00038
Sn1 -0.00254 0.00073 -0.00076
Sn2 -0.00081 0.00331 -0.00061
Sn3 -0.00092 -0.00025 -0.00208
Sn4 -0.00019 0.00008 -0.00120
Sn5 -0.00195 -0.00081 0.00046
Sn6 0.00119 0.00347 0.00255
Sn7 -0.00018 0.00129 0.00218
Sn8 -0.00020 -0.00871 0.00929
Sn9 0.00048 0.00023 -0.00059
Au1 0.00136 0.00067 0.00044
Au2 -0.00020 0.00018 -0.00004
Au3 0.00011 0.00006 -0.00007
Tl1 0.00074 -0.00059 0.00039
Tl2 0.00150 -0.00173 -0.00067

Cl24 moved by -0.00047 -0.00431 0.01436
Cl1 0.00015 -0.00031 0.00013
Cl2 0.00083 -0.00122 0.00083
Cl3 0.00026 0.00125 -0.00284
Cl4 -0.00012 -0.00050 -0.00096
Cl5 -0.00046 -0.00054 -0.00080
Cl6 -0.00351 0.00432 0.00253
Cl7 -0.00088 -0.00007 -0.00037
Cl8 -0.00061 -0.00172 0.00534
Cl9 0.00047 -0.00499 0.01016
Cl10 0.00032 -0.00098 0.00188
Cl11 -0.00027 -0.00156 0.00105
Cl12 0.00094 0.00072 -0.00052
Cl13 0.00053 -0.00008 0.00031
Cl14 0.00027 0.00078 0.00183
Cl15 0.00196 -0.00020 0.00076
Cl16 0.00054 -0.00022 -0.00135
Cl17 0.00084 -0.00044 0.00182
Cl18 -0.00387 -0.00777 -0.00030
Cl19 0.00077 -0.00046 0.00066
Cl20 0.00084 -0.00027 0.00021
Cl21 -0.00085 -0.00041 -0.00194
Cl22 -0.00171 0.00177 0.00100
Cl23 -0.00833 -0.00303 -0.00313
Cl24 0.01732 0.02584 -0.06311
Cl25 0.00218 -0.00935 0.00057
Cl26 0.00008 0.00174 0.00100
Cl27 -0.00006 -0.00058 0.00037
K1 -0.00036 0.00048 0.00079
K2 0.00035 0.00060 -0.00145
Ag1 0.00348 -0.00322 -0.00072
Ag2 0.00016 0.00116 0.00027
Sn1 -0.00254 0.00101 0.00133
Sn2 0.00011 -0.00195 0.00033
Sn3 -0.00383 0.00145 -0.00814
Sn4 -0.00007 0.00055 -0.00244
Sn5 -0.00249 -0.00189 -0.00065
Sn6 0.00017 0.00242 0.00535
Sn7 -0.00055 -0.00077 0.00184
Sn8 -0.00804 -0.00110 0.05098
Sn9 -0.00076 -0.00056 -0.00185
Au1 0.00114 0.00083 0.00055
Au2 0.00018 0.00045 -0.00039
Au3 0.00015 0.00015 -0.00074
Tl1 0.00199 -0.00083 0.00003
Tl2 0.00325 -0.00050 -0.00023

Cl24 moved by 0.00047 0.00431 -0.01436
Cl1 0.00033 0.00002 -0.00021
Cl2 -0.00183 0.00143 0.00057
Cl3 -0.00023 0.00004 -0.00013
Cl4 0.00081 0.00054 -0.00007
Cl5 -0.00061 -0.00005 0.00031
Cl6 0.00255 -0.00199 -0.00301
Cl7 -0.00080 -0.00011 -0.00113
Cl8 0.00141 0.00076 -0.00421
Cl9 -0.00009 0.00564 -0.00967
Cl10 0.00006 0.00023 0.00005
Cl11 -0.00031 -0.00062 -0.00059
Cl12 0.00231 0.00072 -0.00229
Cl13 0.00054 -0.00018 -0.00047
Cl14 0.00018 0.00036 0.00014
Cl15 0.00234 -0.00087 0.00027
Cl16 -0.00026 -0.00006 0.00054
Cl17 -0.00084 -0.00158 -0.00075
Cl18 0.00474 0.00754 -0.00200
Cl19 0.00018 -0.00003 -0.00058
Cl20 0.00050 0.00041 0.00058
Cl21 -0.00029 -0.00054 0.00101
Cl22 -0.00065 -0.00202 0.00071
Cl23 0.00634 0.00410 0.00237
Cl24 -0.01837 -0.02532 0.06493
Cl25 -0.00169 0.00743 -0.00032
Cl26 0.00107 -0.00090 0.00017
Cl27 -0.00033 -0.00162 0.00128
K1 0.00009 -0.00017 -0.00052
K2 -0.00028 -0.00021 0.00072
Ag1 -0.00168 0.00460 0.00022
Ag2 -0.00108 -0.00166 -0.00093
Sn1 0.00168 -0.00115 -0.00033
Sn2 -0.00098 0.00240 0.00017
Sn3 0.00134 -0.00205 0.00585
Sn4 -0.00062 -0.00048 0.00143
Sn5 -0.00157 0.00059 0.00051
Sn6 -0.00183 -0.00182 -0.00269
Sn7 0.00005 0.00123 -0.00151
Sn8 0.01014 0.00351 -0.05088
Sn9 -0.00044 0.00131 -0.00065
Au1 0.00156 0.00003 -0.00019
Au2 -0.00027 -0.00020 0.00023
Au3 0.00046 -0.00013 0.00042
Tl1 -0.00085 0.00062 0.00079
Tl2 -0.00277 0.00026 -0.00015

Cl25 moved by 0.01500 -0.00003 -0.00002
Cl1 0.00798 0.00162 0.00271
Cl2 0.00390 0.00254 0.00588
Cl3 0.00464 0.00124 -0.00214
Cl4 0.00098 0.00035 -0.00090
Cl5 0.00052 -0.00177 -0.00266
Cl6 -0.00063 0.00146 -0.00048
Cl7 -0.00100 -0.00011 -0.00080
Cl8 0.00008 -0.00053 0.00068
Cl9 0.00026 0.00011 -0.00256
Cl10 0.00039 -0.00037 0.00113
Cl11 -0.00025 -0.00095 0.00032
Cl12 0.00173 0.00076 -0.00139
Cl13 0.00061 -0.00017 0.00018
Cl14 0.00038 0.00062 0.00182
Cl15 0.00333 -0.00143 0.00098
Cl16 0.00098 -0.00100 -0.00046
Cl17 -0.00072 -0.00239 0.00109
Cl18 0.00048 -0.00049 -0.00204
Cl19 0.00004 0.00012 0.00023
Cl20 0.00068 0.00282 -0.00133
Cl21 -0.00091 -0.00148 -0.00110
Cl22 -0.00134 -0.00100 0.00094
Cl23 0.01243 -0.00926 -0.00019
Cl24 -0.00178 0.00058 0.00114
Cl25 -0.03842 0.01825 -0.00325
Cl26 0.00075 0.00056 0.00082
Cl27 0.00259 -0.00006 0.00455
K1 -0.00007 0.00056 -0.00011
K2 -0.00042 0.00020 -0.00074
Ag1 0.00104 0.00029 -0.00020
Ag2 -0.00255 -0.00121 0.00095
Sn1 -0.00299 -0.00341 -0.00162
Sn2 -0.00033 -0.00017 0.00106
Sn3 0.00078 -0.00067 -0.00075
Sn4 -0.00058 -0.00027 -0.00091
Sn5 -0.00193 -0.00004 -0.00173
Sn6 -0.00224 0.00056 0.00284
Sn7 0.00286 0.00108 0.00023
Sn8 0.00904 -0.00950 -0.00131
Sn9 -0.00180 0.00083 -0.00263
Au1 0.00256 0.00222 0.00037
Au2 -0.00019 0.00001 -0.00013
Au3 0.00029 0.00021 -0.00033
Tl1 -0.00159 -0.00033 0.00166
Tl2 0.00040 -0.00038 0.00015

Cl25 moved by -0.01500 0.00003 0.00002
Cl1 -0.00764 -0.00194 -0.00284
Cl2 -0.00496 -0.00240 -0.00462
Cl3 -0.00481 0.00004 -0.00082
Cl4 -0.00030 -0.00033 -0.00013
Cl5 -0.00159 0.00118 0.00222
Cl6 -0.00035 0.00089 0.00003
Cl7 -0.00068 -0.00007 -0.00069
Cl8 0.00073 -0.00041 0.00038
Cl9 0.00013 0.00047 0.00311
Cl10 0.00000 -0.00038 0.00080
Cl11 -0.00032 -0.00124 0.00014
Cl12 0.00152 0.00069 -0.00144
Cl13 0.00045 -0.00009 -0.00035
Cl14 0.00006 0.00052 0.00014
Cl15 0.00095 0.00038 0.00003
Cl16 -0.00072 0.00072 -0.00036
Cl17 0.00075 0.00041 -0.00003
Cl18 0.00048 0.00042 -0.00025
Cl19 0.00092 -0.00063 -0.00016
Cl20 0.00066 -0.00261 0.00208
Cl21 -0.00023 0.00053 0.00016
Cl22 -0.00102 0.00080 0.00076
Cl23 -0.01414 0.00992 -0.00057
Cl24 0.00200 0.00067 -0.00279
Cl25 0.03932 -0.02001 0.00384
Cl26 0.00039 0.00029 0.00036
Cl27 -0.00301 -0.00213 -0.00286
K1 -0.00027 -0.00016 0.00030
K2 0.00052 0.00019 0.00002
Ag1 0.00080 0.00119 -0.00025
Ag2 0.00170 0.00074 -0.00161
Sn1 0.00173 0.00347 0.00251
Sn2 -0.00054 0.00060 -0.00056
Sn3 -0.00335 0.00007 -0.00156
Sn4 -0.00012 0.00034 -0.00011
Sn5 -0.00216 -0.00128 0.00163
Sn6 0.00061 0.00009 -0.00023
Sn7 -0.00338 -0.00065 0.00012
Sn8 -0.00808 0.01085 0.00487
Sn9 0.00060 -0.00008 0.00013
Au1 0.00011 -0.00140 -0.00002
Au2 0.00009 0.00024 -0.00002
Au3 0.00032 -0.00021 0.00002
Tl1 0.00276 0.00013 -0.00082
Tl2 0.00007 0.00016 -0.00057

Cl25 moved by -0.00268 0.01476 0.00003
Cl1 -0.00671 -0.00203 -0.00248
Cl2 0.00177 -0.00049 0.00262
Cl3 -0.00028 -0.00064 -0.00085
Cl4 0.00016 0.00002 -0.00033
Cl5 -0.00310 0.00146 0.00450
Cl6 -0.00034 0.00059 -0.00032
Cl7 -0.00056 0.00011 -0.00042
Cl8 0.00068 -0.00048 0.00028
Cl9 0.00037 -0.00093 0.00266
Cl10 0.00000 -0.00021 0.00071
Cl11 -0.00027 -0.00114 0.00012
Cl12 0.00146 0.00076 -0.00128
Cl13 0.00050 -0.00025 -0.00004
Cl14 0.00020 0.00053 0.00027
Cl15 0.00076 0.00090 -0.00004
Cl16 -0.00073 0.00113 -0.00051
Cl17 0.00136 0.00090 0.00081
Cl18 0.00065 0.00105 -0.00034
Cl19 0.00084 -0.00091 -0.00050
Cl20 0.00128 0.00281 -0.00104
Cl21 -0.00082 0.00183 0.00025
Cl22 -0.00167 0.00321 0.00108
Cl23 -0.01194 -0.00061 -0.00231
Cl24 0.00107 0.00662 -0.00785
Cl25 0.02504 -0.08428 -0.00988
Cl26 0.00064 -0.00012 0.00024
Cl27 0.00074 -0.00188 0.00162
K1 0.00005 -0.00088 0.00068
K2 0.00038 0.00040 0.00013
Ag1 0.00065 0.00302 -0.00624
Ag2 -0.00100 0.00177 -0.00107
Sn1 0.00911 0.00668 0.00480
Sn2 -0.00036 0.00104 -0.00200
Sn3 -0.00305 0.00075 -0.00132
Sn4 -0.00017 -0.00017 -0.00040
Sn5 -0.00304 -0.00255 0.00150
Sn6 0.00022 -0.00179 0.00020
Sn7 -0.00115 -0.00670 0.00005
Sn8 -0.01379 0.06757 0.01909
Sn9 -0.00095 0.00143 -0.00141
Au1 -0.00044 0.00126 -0.00008
Au2 0.00014 -0.00001 0.00010
Au3 0.00041 0.00012 -0.00051
Tl1 0.00241 0.00006 -0.00064
Tl2 -0.00049 0.00009 0.00012

Cl25 moved by 0.00268 -0.01476 -0.00003
Cl1 0.00716 0.00173 0.00239
Cl2 -0.00274 0.00070 -0.00122
Cl3 0.00035 0.00192 -0.00212
Cl4 0.00052 0.00000 -0.00069
Cl5 0.00200 -0.00205 -0.00488
Cl6 -0.00064 0.00176 -0.00013
Cl7 -0.00112 -0.00029 -0.00107
Cl8 0.00012 -0.00046 0.00079
Cl9 0.00002 0.00154 -0.00210
Cl10 0.00038 -0.00054 0.00122
Cl11 -0.00030 -0.00105 0.00034
Cl12 0.00179 0.00068 -0.00154
Cl13 0.00057 -0.00001 -0.00013
Cl14 0.00024 0.00061 0.00169
Cl15 0.00352 -0.00194 0.00106
Cl16 0.00100 -0.00142 -0.00031
Cl17 -0.00134 -0.00290 0.00025
Cl18 0.00030 -0.00114 -0.00197
Cl19 0.00012 0.00041 0.00057
Cl20 0.00011 -0.00266 0.00182
Cl21 -0.00030 -0.00280 -0.00119
Cl22 -0.00066 -0.00344 0.00061
Cl23 0.01006 0.00162 0.00154
Cl24 -0.00085 -0.00559 0.00639
Cl25 -0.02616 0.08677 0.01111
Cl26 0.00051 0.00097 0.00093
Cl27 -0.00120 -0.00033 -0.00001
K1 -0.00040 0.00129 -0.00050
K2 -0.00030 0.00000 -0.00086
Ag1 0.00119 -0.00153 0.00588
Ag2 0.00010 -0.00227 0.00040
Sn1 -0.01010 -0.00669 -0.00385
Sn2 -0.00051 -0.00059 0.00250
Sn3 0.00049 -0.00135 -0.00100
Sn4 -0.00052 0.00024 -0.00063
Sn5 -0.00103 0.00124 -0.00163
Sn6 -0.00186 0.00245 0.00243
Sn7 0.00064 0.00718 0.00032
Sn8 0.01630 -0.07060 -0.01668
Sn9 -0.00023 -0.00069 -0.00107
Au1 0.00310 -0.00032 0.00042
Au2 -0.00023 0.00026 -0.00025
Au3 0.00020 -0.00012 0.00019
Tl1 -0.00127 -0.00029 0.00147
Tl2 0.00097 -0.00033 -0.00053

Cl25 moved by -0.00047 -0.00431 0.01436
Cl1 0.00352 0.00071 0.00115
Cl2 0.00430 0.00230 0.00393
Cl3 -0.00192 0.00143 -0.00287
Cl4 0.00061 0.00029 -0.00081
Cl5 -0.00378 0.00402 0.00219
Cl6 0.00030 0.00133 -0.00072
Cl7 -0.00078 0.00006 -0.00045
Cl8 0.00013 -0.00062 0.00122
Cl9 -0.00051 0.00175 0.00311
Cl10 0.00032 -0.00039 0.00123
Cl11 -0.00026 -0.00101 0.00049
Cl12 0.00136 0.00079 -0.00106
Cl13 0.00050 -0.00026 0.00031
Cl14 0.00034 0.00057 0.00176
Cl15 0.00262 -0.00090 0.00083
Cl16 0.00039 -0.00057 -0.00068
Cl17 -0.00021 -0.00158 0.00114
Cl18 -0.00004 -0.00048 -0.00194
Cl19 0.00054 -0.00006 0.00058
Cl20 -0.00023 -0.00169 0.00106
Cl21 -0.00071 -0.00085 -0.00127
Cl22 -0.00128 -0.00038 0.00099
Cl23 0.00253 -0.00133 -0.00172
Cl24 0.00235 -0.01405 -0.00217
Cl25 -0.00741 0.01158 -0.03236
Cl26 0.00068 0.00046 0.00077
Cl27 0.00610 0.00131 0.00606
K1 -0.00056 0.00046 -0.00024
K2 0.00005 0.00039 -0.00092
Ag1 -0.00260 -0.00032 0.01320
Ag2 -0.00067 -0.00066 0.00077
Sn1 -0.00314 -0.00260 0.00284
Sn2 0.00004 0.00004 -0.00114
Sn3 -0.00144 -0.00045 -0.00344
Sn4 -0.00031 -0.00026 -0.00134
Sn5 -0.00193 -0.00060 -0.00112
Sn6 -0.00079 0.00058 0.00306
Sn7 0.00013 0.00120 0.00079
Sn8 0.00022 -0.00264 0.00961
Sn9 -0.00176 0.00163 -0.00334
Au1 0.00205 0.00090 0.00027
Au2 0.00000 -0.00003 -0.00003
Au3 0.00034 -0.00002 -0.00045
Tl1 -0.00005 -0.00026 0.00115
Tl2 0.00096 0.00024 -0.00043

Cl25 moved by 0.00047 0.00431 -0.01436
Cl1 -0.00304 -0.00100 -0.00124
Cl2 -0.00538 -0.00216 -0.00257
Cl3 0.00193 -0.00014 -0.00012
Cl4 0.00008 -0.00026 -0.00022
Cl5 0.00265 -0.00451 -0.00265
Cl6 -0.00123 0.00101 0.00025
Cl7 -0.00090 -0.00024 -0.00104
Cl8 0.00067 -0.00032 -0.00015
Cl9 0.00096 -0.00119 -0.00263
Cl10 0.00006 -0.00036 0.00070
Cl11 -0.00031 -0.00118 -0.00002
Cl12 0.00189 0.00066 -0.00176
Cl13 0.00056 0.00000 -0.00047
Cl14 0.00011 0.00057 0.00022
Cl15 0.00168 -0.00016 0.00019
Cl16 -0.00012 0.00028 -0.00014
Cl17 0.00023 -0.00042 -0.00007
Cl18 0.00099 0.00039 -0.00037
Cl19 0.00042 -0.00043 -0.00053
Cl20 0.00161 0.00186 -0.00028
Cl21 -0.00043 -0.00010 0.00031
Cl22 -0.00109 0.00017 0.00072
Cl23 -0.00462 0.00236 0.00089
Cl24 -0.00210 0.01483 0.00055
Cl25 0.00798 -0.01364 0.03151
Cl26 0.00047 0.00039 0.00040
Cl27 -0.00634 -0.00341 -0.00428
K1 0.00022 -0.00004 0.00043
K2 0.00003 0.00001 0.00019
Ag1 0.00431 0.00164 -0.01253
Ag2 -0.00025 0.00017 -0.00142
Sn1 0.00226 0.00249 -0.00181
Sn2 -0.00091 0.00040 0.00162
Sn3 -0.00111 -0.00015 0.00115
Sn4 -0.00038 0.00032 0.00032
Sn5 -0.00214 -0.00072 0.00098
Sn6 -0.00084 0.00008 -0.00040
Sn7 -0.00062 -0.00077 -0.00043
Sn8 0.00063 0.00457 -0.00591
Sn9 0.00055 -0.00084 0.00081
Au1 0.00063 -0.00004 0.00009
Au2 -0.00010 0.00028 -0.00012
Au3 0.00026 0.00004 0.00013
Tl1 0.00123 0.00004 -0.00033
Tl2 -0.00047 -0.00047 0.00001

Cl26 moved by 0.01500 -0.00003 -0.00002
Cl1 0.00006 -0.00010 -0.00014
Cl2 -0.00033 0.00002 0.00046
Cl3 0.00029 0.00128 -0.00238
Cl4 0.00002 -0.00038 -0.00039
Cl5 -0.00016 -0.00043 -0.00020
Cl6 -0.00029 0.00154 -0.00020
Cl7 -0.00051 -0.00002 -0.00066
Cl8 0.00202 0.00045 -0.00094
Cl9 0.00030 0.00040 0.00021
Cl10 0.00020 -0.00100 0.00118
Cl11 0.00073 -0.00293 0.00146
Cl12 0.00131 0.00057 -0.00126
Cl13 0.00353 -0.00632 -0.00607
Cl14 0.00040 0.00138 0.00220
Cl15 0.00191 -0.00044 0.00042
Cl16 0.00029 -0.00099 -0.00123
Cl17 0.00010 -0.00078 0.00046
Cl18 0.00114 -0.00138 -0.00132
Cl19 0.00067 -0.00018 -0.00005
Cl20 0.00083 -0.00001 0.00031
Cl21 -0.00055 -0.00058 -0.00056
Cl22 -0.00106 -0.00008 0.00054
Cl23 -0.00099 0.00071 0.00051
Cl24 0.00112 0.00093 -0.00120
Cl25 0.00043 -0.00094 0.00027
Cl26 -0.02330 0.02689 0.00960
Cl27 0.00190 -0.00688 0.00228
K1 -0.00016 0.00027 -0.00005
K2 0.00113 -0.00032 -0.00032
Ag1 -0.00062 0.00034 -0.00075
Ag2 -0.00006 -0.00031 -0.00066
Sn1 -0.00082 -0.00039 0.00120
Sn2 -0.00129 -0.00064 -0.00021
Sn3 -0.00213 -0.00051 -0.00029
Sn4 -0.00001 0.00162 -0.00075
Sn5 -0.00186 -0.00123 -0.00044
Sn6 -0.00106 0.00127 0.00162
Sn7 -0.00068 0.00015 0.00051
Sn8 0.00024 0.00052 0.00204
Sn9 0.01200 -0.01357 -0.00669
Au1 0.00123 0.00038 0.00019
Au2 -0.00016 0.00166 0.00067
Au3 0.00043 0.00000 0.00011
Tl1 0.00084 -0.00007 0.00062
Tl2 0.00289 0.00007 -0.00012

Cl26 moved by -0.01500 0.00003 0.00002
Cl1 0.00041 -0.00020 0.00005
Cl2 -0.00067 0.00019 0.00092
Cl3 -0.00027 0.00003 -0.00063
Cl4 0.00066 0.00041 -0.00063
Cl5 -0.00091 -0.00015 -0.00027
Cl6 -0.00069 0.00083 -0.00024
Cl7 -0.00118 -0.00016 -0.00083
Cl8 -0.00125 -0.00142 0.00204
Cl9 0.00007 0.00020 0.00034
Cl10 0.00019 0.00022 0.00077
Cl11 -0.00128 0.00068 -0.00095
Cl12 0.00194 0.00087 -0.00155
Cl13 -0.00250 0.00614 0.00603
Cl14 0.00005 -0.00024 -0.00022
Cl15 0.00239 -0.00062 0.00061
Cl16 -0.00002 0.00068 0.00039
Cl17 -0.00009 -0.00122 0.00060
Cl18 -0.00017 0.00126 -0.00099
Cl19 0.00029 -0.00033 0.00012
Cl20 0.00051 0.00015 0.00048
Cl21 -0.00059 -0.00038 -0.00040
Cl22 -0.00130 -0.00015 0.00117
Cl23 -0.00107 0.00032 -0.00131
Cl24 -0.00089 0.00022 -0.00044
Cl25 0.00006 -0.00115 -0.00001
Cl26 0.02407 -0.02590 -0.00845
Cl27 -0.00231 0.00479 -0.00064
K1 -0.00018 0.00014 0.00023
K2 -0.00104 0.00071 -0.00041
Ag1 0.00244 0.00113 0.00034
Ag2 -0.00086 -0.00019 0.00001
Sn1 -0.00004 0.00024 -0.00017
Sn2 0.00045 0.00102 0.00068
Sn3 -0.00043 -0.00009 -0.00201
Sn4 -0.00071 -0.00151 -0.00030
Sn5 -0.00221 -0.00008 0.00032
Sn6 -0.00059 -0.00059 0.00104
Sn7 0.00018 0.00030 -0.00015
Sn8 0.00069 0.00107 0.00157
Sn9 -0.01301 0.01419 0.00410
Au1 0.00146 0.00047 0.00017
Au2 0.00011 -0.00139 -0.00080
Au3 0.00017 0.00001 -0.00042
Tl1 0.00032 -0.00015 0.00021
Tl2 -0.00223 -0.00036 -0.00036

Cl26 moved by -0.00268 0.01476 0.00003
Cl1 0.00016 -0.00026 -0.00002
Cl2 -0.00075 0.00013 0.00109
Cl3 -0.00032 -0.00035 -0.00025
Cl4 0.00079 0.00052 -0.00114
Cl5 -0.00055 -0.00004 -0.00106
Cl6 -0.00033 -0.00078 -0.00072
Cl7 -0.00007 0.00032 -0.00080
Cl8 0.00318 0.00075 -0.00243
Cl9 0.00158 0.00040 0.00146
Cl10 -0.00146 0.00246 -0.00078
Cl11 -0.00275 0.00454 -0.00177
Cl12 0.00071 0.00146 -0.00118
Cl13 -0.00347 0.00040 0.00559
Cl14 0.00043 0.00002 0.00156
Cl15 0.00237 -0.00068 0.00098
Cl16 -0.00026 0.00118 0.00042
Cl17 -0.00011 -0.00129 0.00107
Cl18 -0.00020 0.00173 -0.00128
Cl19 0.00034 0.00107 0.00042
Cl20 0.00060 0.00013 0.00052
Cl21 -0.00034 0.00002 0.00022
Cl22 -0.00125 -0.00016 0.00137
Cl23 -0.00041 0.00003 0.00041
Cl24 -0.00074 0.00018 0.00048
Cl25 0.00035 -0.00159 -0.00001
Cl26 0.03149 -0.12585 -0.03578
Cl27 -0.00436 0.00376 -0.00243
K1 -0.00119 -0.00224 0.00008
K2 -0.00073 0.00070 0.00232
Ag1 0.00179 0.00234 0.00026
Ag2 -0.00070 0.00047 0.00021
Sn1 0.00022 0.00047 -0.00058
Sn2 -0.00345 0.00238 0.00203
Sn3 -0.00274 -0.00180 0.00067
Sn4 0.00325 -0.00630 0.00166
Sn5 -0.00207 0.00015 -0.00061
Sn6 -0.00055 -0.00152 0.00134
Sn7 -0.00025 -0.00010 -0.00094
Sn8 -0.00017 0.00130 0.00002
Sn9 -0.01894 0.11778 0.03202
Au1 0.00132 0.00065 0.00008
Au2 -0.00536 -0.00021 -0.00126
Au3 0.00051 0.00017 -0.00092
Tl1 0.00074 -0.00045 -0.00052
Tl2 0.00372 -0.00189 -0.00180

Cl26 moved by 0.00268 -0.01476 -0.00003
Cl1 0.00031 -0.00004 -0.00006
Cl2 -0.00025 0.00008 0.00030
Cl3 0.00033 0.00165 -0.00273
Cl4 -0.00011 -0.00050 0.00011
Cl5 -0.00053 -0.00054 0.00058
Cl6 -0.00065 0.00314 0.00028
Cl7 -0.00161 -0.00050 -0.00069
Cl8 -0.00237 -0.00169 0.00349
Cl9 -0.00119 0.00020 -0.00089
Cl10 0.00189 -0.00328 0.00273
Cl11 0.00223 -0.00674 0.00227
Cl12 0.00254 -0.00002 -0.00163
Cl13 0.00445 -0.00066 -0.00564
Cl14 0.00001 0.00110 0.00038
Cl15 0.00193 -0.00038 0.00005
Cl16 0.00053 -0.00148 -0.00124
Cl17 0.00012 -0.00072 0.00000
Cl18 0.00115 -0.00183 -0.00104
Cl19 0.00062 -0.00157 -0.00034
Cl20 0.00075 0.00001 0.00027
Cl21 -0.00079 -0.00099 -0.00118
Cl22 -0.00111 -0.00007 0.00034
Cl23 -0.00164 0.00101 -0.00118
Cl24 0.00098 0.00098 -0.00212
Cl25 0.00014 -0.00051 0.00027
Cl26 -0.02844 0.11875 0.03418
Cl27 0.00381 -0.00576 0.00401
K1 0.00088 0.00267 0.00011
K2 0.00082 -0.00034 -0.00303
Ag1 0.00003 -0.00085 -0.00067
Ag2 -0.00022 -0.00095 -0.00086
Sn1 -0.00108 -0.00061 0.00159
Sn2 0.00260 -0.00195 -0.00154
Sn3 0.00018 0.00121 -0.00297
Sn4 -0.00397 0.00637 -0.00273
Sn5 -0.00201 -0.00144 0.00050
Sn6 -0.00110 0.00219 0.00131
Sn7 -0.00024 0.00055 0.00131
Sn8 0.00109 0.00028 0.00358
Sn9 0.01601 -0.10921 -0.03190
Au1 0.00138 0.00020 0.00028
Au2 0.00522 0.00050 0.00112
Au3 0.00010 -0.00014 0.00062
Tl1 0.00042 0.00023 0.00134
Tl2 -0.00325 0.00163 0.00139

Cl26 moved by -0.00047 -0.00431 0.01436
Cl1 0.00046 -0.00024 0.00042
Cl2 -0.00054 0.00009 0.00099
Cl3 -0.00030 0.00017 -0.00066
Cl4 0.00005 -0.00013 -0.00060
Cl5 -0.00030 -0.00032 -0.00051
Cl6 -0.00040 0.00106 -0.00045
Cl7 -0.00100 -0.00015 -0.00093
Cl8 -0.00111 -0.00129 0.00169
Cl9 0.00008 0.00005 0.00063
Cl10 0.00019 -0.00045 0.00073
Cl11 0.00126 -0.00300 0.00087
Cl12 0.00185 0.00055 -0.00147
Cl13 -0.00293 0.00607 0.00262
Cl14 0.00110 0.00209 0.00323
Cl15 0.00216 -0.00043 0.00068
Cl16 0.00011 -0.00004 -0.00029
Cl17 0.00014 -0.00094 0.00077
Cl18 0.00028 0.00032 -0.00103
Cl19 0.00042 -0.00043 0.00015
Cl20 0.00068 0.00003 0.00054
Cl21 -0.00052 -0.00043 -0.00032
Cl22 -0.00125 -0.00015 0.00112
Cl23 0.00035 0.00082 0.00265
Cl24 0.00002 0.00065 -0.00076
Cl25 0.00042 -0.00119 0.00027
Cl26 0.00236 0.00183 -0.01666
Cl27 0.00214 -0.00579 0.00024
K1 -0.00014 0.00043 0.00043
K2 -0.00020 0.00086 -0.00015
Ag1 0.00026 0.00059 -0.00003
Ag2 -0.00039 0.00021 -0.00104
Sn1 -0.00056 0.00047 -0.00042
Sn2 -0.00012 0.00020 0.00092
Sn3 -0.00094 0.00011 -0.00225
Sn4 -0.00049 0.00089 0.00004
Sn5 -0.00201 -0.00130 -0.00141
Sn6 -0.00047 0.00046 0.00108
Sn7 -0.00022 0.00022 -0.00021
Sn8 -0.00031 0.00062 0.00128
Sn9 -0.00236 -0.00249 0.00857
Au1 0.00127 0.00059 -0.00003
Au2 0.00046 0.00045 -0.00096
Au3 0.00019 -0.00022 -0.00003
Tl1 0.00076 -0.00037 -0.00008
Tl2 -0.00043 -0.00045 0.00038

Cl26 moved by 0.00047 0.00431 -0.01436
Cl1 0.00002 -0.00005 -0.00050
Cl2 -0.00046 0.00012 0.00039
Cl3 0.00033 0.00114 -0.00235
Cl4 0.00064 0.00017 -0.00042
Cl5 -0.00078 -0.00027 0.00004
Cl6 -0.00058 0.00131 0.00001
Cl7 -0.00068 -0.00003 -0.00056
Cl8 0.00188 0.00033 -0.00060
Cl9 0.00029 0.00054 -0.00007
Cl10 0.00021 -0.00031 0.00122
Cl11 -0.00179 0.00076 -0.00038
Cl12 0.00141 0.00089 -0.00135
Cl13 0.00393 -0.00626 -0.00277
Cl14 -0.00063 -0.00092 -0.00122
Cl15 0.00214 -0.00063 0.00034
Cl16 0.00016 -0.00026 -0.00053
Cl17 -0.00012 -0.00106 0.00030
Cl18 0.00068 -0.00041 -0.00128
Cl19 0.00053 -0.00008 -0.00008
Cl20 0.00067 0.00011 0.00025
Cl21 -0.00061 -0.00053 -0.00063
Cl22 -0.00111 -0.00008 0.00058
Cl23 -0.00247 0.00021 -0.00357
Cl24 0.00021 0.00050 -0.00086
Cl25 0.00007 -0.00090 -0.00001
Cl26 -0.00118 -0.00036 0.01786
Cl27 -0.00258 0.00365 0.00144
K1 -0.00019 -0.00001 -0.00024
K2 0.00025 -0.00050 -0.00040
Ag1 0.00155 0.00089 -0.00038
Ag2 -0.00052 -0.00071 0.00038
Sn1 -0.00031 -0.00062 0.00145
Sn2 -0.00072 0.00020 -0.00044
Sn3 -0.00160 -0.00070 -0.00006
Sn4 -0.00023 -0.00079 -0.00108
Sn5 -0.00206 -0.00002 0.00127
Sn6 -0.00118 0.00021 0.00157
Sn7 -0.00028 0.00023 0.00057
Sn8 0.00125 0.00097 0.00231
Sn9 0.00126 0.00259 -0.01128
Au1 0.00143 0.00026 0.00039
Au2 -0.00051 -0.00020 0.00083
Au3 0.00042 0.00023 -0.00028
Tl1 0.00040 0.00016 0.00091
Tl2 0.00087 0.00023 -0.00078

Cl27 moved by 0.01500 -0.00003 -0.00002
Cl1 0.00041 -0.00011 0.00046
Cl2 -0.00031 0.00034 0.00136
Cl3 0.00016 0.00072 -0.00135
Cl4 0.00715 0.00434 -0.00313
Cl5 0.00735 -0.00382 -0.00111
Cl6 0.00489 0.00039 -0.00333
Cl7 0.00171 0.00003 -0.00139
Cl8 0.00100 -0.00012 -0.00020
Cl9 0.00121 0.00024 0.00169
Cl10 -0.00025 0.00003 0.00037
Cl11 -0.00030 -0.00026 0.00011
Cl12 0.00123 0.00077 -0.00114
Cl13 -0.00301 0.00001 -0.00135
Cl14 0.00144 0.00032 0.00345
Cl15 0.00222 -0.00059 0.00100
Cl16 0.00028 -0.00021 -0.00044
Cl17 0.00006 -0.00122 0.00095
Cl18 0.00085 -0.00015 -0.00179
Cl19 0.00040 0.00087 0.00056
Cl20 0.00108 -0.00039 0.00077
Cl21 -0.00038 -0.00049 0.00003
Cl22 -0.00121 -0.00019 0.00115
Cl23 -0.00174 -0.00033 -0.00064
Cl24 0.00151 0.00119 -0.00043
Cl25 0.00304 0.00042 0.00709
Cl26 0.00270 -0.00340 0.00202
Cl27 -0.08483 -0.00409 -0.05025
K1 -0.00034 0.00112 0.00065
K2 0.00031 0.00038 -0.00091
Ag1 0.01259 0.01844 -0.00024
Ag2 0.00139 -0.00014 -0.00293
Sn1 -0.00223 0.00024 -0.00056
Sn2 -0.00518 0.00313 0.00390
Sn3 -0.00219 -0.00107 -0.00150
Sn4 0.00217 -0.00238 -0.00019
Sn5 -0.00197 -0.00107 -0.00169
Sn6 -0.00187 0.00012 0.00112
Sn7 -0.00094 0.00043 -0.00085
Sn8 0.00144 -0.00088 0.00004
Sn9 0.05231 -0.00936 0.04757
Au1 0.00111 0.00082 0.00021
Au2 -0.00357 -0.00383 0.00174
Au3 0.00028 0.00051 -0.00112
Tl1 0.00083 -0.00035 -0.00008
Tl2 -0.00081 -0.00042 0.00040

Cl27 moved by -0.01500 0.00003 0.00002
Cl1 0.00006 -0.00018 -0.00054
Cl2 -0.00069 -0.00013 0.00002
Cl3 -0.00015 0.00058 -0.00163
Cl4 -0.00626 -0.00418 0.00199
Cl5 -0.00866 0.00334 0.00060
Cl6 -0.00595 0.00194 0.00296
Cl7 -0.00339 -0.00020 -0.00008
Cl8 -0.00020 -0.00082 0.00126
Cl9 -0.00083 0.00036 -0.00111
Cl10 0.00063 -0.00079 0.00155
Cl11 -0.00027 -0.00193 0.00035
Cl12 0.00201 0.00068 -0.00168
Cl13 0.00403 -0.00027 0.00115
Cl14 -0.00099 0.00082 -0.00146
Cl15 0.00207 -0.00047 0.00003
Cl16 -0.00001 -0.00008 -0.00038
Cl17 -0.00005 -0.00079 0.00012
Cl18 0.00011 0.00007 -0.00053
Cl19 0.00055 -0.00137 -0.00049
Cl20 0.00028 0.00052 0.00003
Cl21 -0.00075 -0.00046 -0.00098
Cl22 -0.00115 -0.00004 0.00056
Cl23 -0.00032 0.00139 -0.00014
Cl24 -0.00132 -0.00001 -0.00116
Cl25 -0.00257 -0.00255 -0.00695
Cl26 -0.00152 0.00416 -0.00080
Cl27 0.08409 0.00374 0.04982
K1 0.00000 -0.00072 -0.00046
K2 -0.00022 0.00001 0.00018
Ag1 -0.01176 -0.01822 -0.00033
Ag2 -0.00228 -0.00037 0.00218
Sn1 0.00139 -0.00039 0.00158
Sn2 0.00433 -0.00273 -0.00343
Sn3 -0.00037 0.00047 -0.00080
Sn4 -0.00285 0.00244 -0.00082
Sn5 -0.00209 -0.00024 0.00155
Sn6 0.00025 0.00053 0.00153
Sn7 0.00042 0.00002 0.00121
Sn8 -0.00053 0.00249 0.00354
Sn9 -0.05211 0.00941 -0.04767
Au1 0.00159 0.00004 0.00015
Au2 0.00350 0.00407 -0.00183
Au3 0.00033 -0.00048 0.00082
Tl1 0.00033 0.00013 0.00090
Tl2 0.00129 0.00019 -0.00081

Cl27 moved by -0.00268 0.01476 0.00003
Cl1 0.00024 -0.00021 -0.00021
Cl2 -0.00045 -0.00007 0.00051
Cl3 -0.00005 0.00045 -0.00144
Cl4 0.00314 0.00146 -0.00136
Cl5 -0.00293 -0.00015 0.00000
Cl6 0.00085 0.00109 -0.00049
Cl7 -0.00204 -0.00003 -0.00019
Cl8 0.00051 -0.00036 0.00046
Cl9 0.00001 0.00031 0.00005
Cl10 0.00127 0.00093 0.00188
Cl11 -0.00032 -0.00079 0.00030
Cl12 0.00174 0.00079 -0.00135
Cl13 0.00036 -0.00028 -0.00292
Cl14 -0.00004 0.00036 0.00035
Cl15 0.00200 -0.00044 0.00041
Cl16 0.00002 0.00021 -0.00034
Cl17 -0.00003 -0.00090 0.00044
Cl18 0.00043 0.00027 -0.00097
Cl19 0.00054 -0.00045 -0.00012
Cl20 0.00045 0.00034 0.00001
Cl21 -0.00067 -0.00036 -0.00071
Cl22 -0.00111 0.00010 0.00063
Cl23 -0.00129 0.00207 0.00135
Cl24 0.00100 0.00218 0.00021
Cl25 0.00078 -0.00190 0.00118
Cl26 -0.00546 0.00472 -0.00354
Cl27 0.01104 -0.03956 0.03006
K1 0.00039 -0.00107 -0.00006
K2 0.00008 -0.00012 0.00022
Ag1 0.01501 0.01513 -0.00127
Ag2 -0.00149 0.00034 0.00154
Sn1 -0.00038 0.00020 0.00076
Sn2 0.00097 0.00100 -0.00075
Sn3 -0.00133 -0.00034 -0.00084
Sn4 -0.00152 -0.00020 -0.00172
Sn5 -0.00193 -0.00063 0.00057
Sn6 -0.00117 -0.00125 0.00144
Sn7 0.00005 -0.00010 0.00073
Sn8 0.00000 0.00115 0.00144
Sn9 -0.02349 0.01594 -0.02671
Au1 0.00145 0.00058 0.00033
Au2 0.00157 0.00045 0.00033
Au3 0.00031 -0.00005 0.00005
Tl1 0.00067 -0.00018 0.00039
Tl2 0.00081 -0.00063 -0.00068

Cl27 moved by 0.00268 -0.01476 -0.00003
Cl1 0.00023 -0.00008 0.00012
Cl2 -0.00055 0.00028 0.00088
Cl3 0.00007 0.00085 -0.00155
Cl4 -0.00245 -0.00144 0.00033
Cl5 0.00181 -0.00046 -0.00047
Cl6 -0.00182 0.00126 0.00003
Cl7 0.00033 -0.00016 -0.00129
Cl8 0.00029 -0.00059 0.00061
Cl9 0.00037 0.00029 0.00051
Cl10 -0.00084 -0.00163 0.00009
Cl11 -0.00025 -0.00140 0.00017
Cl12 0.00151 0.00065 -0.00147
Cl13 0.00070 0.00003 0.00277
Cl14 0.00048 0.00078 0.00160
Cl15 0.00230 -0.00062 0.00062
Cl16 0.00026 -0.00050 -0.00048
Cl17 0.00004 -0.00111 0.00062
Cl18 0.00053 -0.00036 -0.00134
Cl19 0.00042 -0.00005 0.00019
Cl20 0.00090 -0.00020 0.00077
Cl21 -0.00047 -0.00059 -0.00026
Cl22 -0.00125 -0.00033 0.00108
Cl23 -0.00076 -0.00107 -0.00219
Cl24 -0.00078 -0.00107 -0.00185
Cl25 -0.00027 -0.00019 -0.00089
Cl26 0.00677 -0.00406 0.00481
Cl27 -0.01119 0.03740 -0.02883
K1 -0.00071 0.00146 0.00025
K2 0.00000 0.00051 -0.00095
Ag1 -0.01378 -0.01380 0.00083
Ag2 0.00056 -0.00081 -0.00218
Sn1 -0.00050 -0.00034 0.00026
Sn2 -0.00180 -0.00056 0.00122
Sn3 -0.00122 -0.00026 -0.00146
Sn4 0.00079 0.00030 0.00067
Sn5 -0.00214 -0.00067 -0.00069
Sn6 -0.00048 0.00190 0.00121
Sn7 -0.00053 0.00055 -0.00036
Sn8 0.00093 0.00043 0.00215
Sn9 0.02247 -0.01487 0.02458
Au1 0.00125 0.00028 0.00003
Au2 -0.00163 -0.00017 -0.00048
Au3 0.00029 0.00006 -0.00036
Tl1 0.00048 -0.00004 0.00044
Tl2 -0.00034 0.00039 0.00027

Cl27 moved by -0.00047 -0.00431 0.01436
Cl1 0.00043 -0.00011 0.00042
Cl2 -0.00050 0.00039 0.00158
Cl3 0.00001 0.00081 -0.00145
Cl4 -0.00690 -0.00500 -0.00005
Cl5 0.00268 -0.00082 -0.00278
Cl6 -0.00117 0.00047 0.00015
Cl7 0.00013 0.00058 -0.00078
Cl8 0.00054 -0.00050 0.00027
Cl9 0.00123 0.00010 0.00189
Cl10 -0.00057 -0.00026 -0.00016
Cl11 -0.00031 -0.00056 -0.00003
Cl12 0.00128 0.00081 -0.00103
Cl13 0.00260 -0.00309 0.00903
Cl14 0.00143 0.00071 0.00389
Cl15 0.00240 -0.00059 0.00125
Cl16 0.00030 -0.00058 -0.00058
Cl17 -0.00003 -0.00152 0.00137
Cl18 0.00044 -0.00041 -0.00230
Cl19 0.00030 0.00067 0.00074
Cl20 0.00135 -0.00077 0.00166
Cl21 -0.00031 -0.00038 0.00009
Cl22 -0.00136 -0.00057 0.00160
Cl23 -0.00078 0.00524 0.00181
Cl24 0.00026 0.00107 -0.00126
Cl25 0.00338 0.00048 0.00494
Cl26 0.00360 -0.00345 0.00027
Cl27 -0.04612 0.03107 -0.07738
K1 -0.00045 0.00101 0.00114
K2 -0.00024 0.00111 -0.00129
Ag1 -0.00639 -0.00685 -0.00172
Ag2 0.00196 -0.00126 -0.00270
Sn1 -0.00165 -0.00007 -0.00063
Sn2 -0.00268 0.00096 0.00425
Sn3 -0.00189 -0.00068 -0.00233
Sn4 0.00189 -0.00242 0.00040
Sn5 -0.00218 -0.00072 -0.00257
Sn6 0.00033 0.00297 0.00123
Sn7 -0.00110 0.00106 -0.00125
Sn8 -0.00034 -0.00058 0.00018
Sn9 0.04957 -0.01551 0.06303
Au1 0.00109 0.00037 -0.00031
Au2 -0.00304 -0.00294 0.00032
Au3 0.00028 0.00017 -0.00136
Tl1 0.00118 -0.00059 -0.00062
Tl2 -0.00065 0.00016 0.00108

Cl27 moved by 0.00047 0.00431 -0.01436
Cl1 0.00004 -0.00019 -0.00049
Cl2 -0.00050 -0.00018 -0.00020
Cl3 0.00001 0.00049 -0.00153
Cl4 0.00772 0.00511 -0.00096
Cl5 -0.00372 0.00020 0.00234
Cl6 0.00023 0.00189 -0.00062
Cl7 -0.00180 -0.00075 -0.00071
Cl8 0.00026 -0.00044 0.00080
Cl9 -0.00086 0.00049 -0.00134
Cl10 0.00095 -0.00050 0.00210
Cl11 -0.00026 -0.00164 0.00049
Cl12 0.00198 0.00063 -0.00179
Cl13 -0.00150 0.00271 -0.00881
Cl14 -0.00098 0.00043 -0.00193
Cl15 0.00190 -0.00047 -0.00023
Cl16 -0.00003 0.00029 -0.00024
Cl17 0.00005 -0.00048 -0.00031
Cl18 0.00053 0.00033 0.00000
Cl19 0.00065 -0.00119 -0.00067
Cl20 -0.00002 0.00094 -0.00091
Cl21 -0.00083 -0.00058 -0.00105
Cl22 -0.00100 0.00035 0.00011
Cl23 -0.00130 -0.00431 -0.00263
Cl24 -0.00003 0.00009 -0.00034
Cl25 -0.00296 -0.00263 -0.00472
Cl26 -0.00240 0.00424 0.00090
Cl27 0.04230 -0.03224 0.07603
K1 0.00011 -0.00060 -0.00096
K2 0.00032 -0.00071 0.00057
Ag1 0.00824 0.00844 0.00115
Ag2 -0.00290 0.00078 0.00201
Sn1 0.00079 -0.00007 0.00165
Sn2 0.00180 -0.00053 -0.00377
Sn3 -0.00066 0.00010 0.00005
Sn4 -0.00260 0.00250 -0.00143
Sn5 -0.00189 -0.00059 0.00245
Sn6 -0.00201 -0.00234 0.00142
Sn7 0.00064 -0.00063 0.00162
Sn8 0.00130 0.00218 0.00340
Sn9 -0.04757 0.01536 -0.06266
Au1 0.00162 0.00048 0.00067
Au2 0.00297 0.00319 -0.00047
Au3 0.00032 -0.00016 0.00106
Tl1 -0.00003 0.00037 0.00145
Tl2 0.00113 -0.00039 -0.00150

K1 moved by 0.01500 -0.00003 -0.00002
Cl1 -0.00001 -0.00019 -0.00016
Cl2 -0.00065 -0.00004 0.00068
Cl3 -0.00012 0.00059 -0.00158
Cl4 -0.00071 -0.00078 -0.00048
Cl5 -0.00043 -0.00063 0.00065
Cl6 -0.00071 0.00122 0.00000
Cl7 -0.00058 0.00030 -0.00105
Cl8 0.00086 -0.00271 -0.00093
Cl9 0.00027 0.00033 0.00021
Cl10 0.00535 -0.00007 -0.00195
Cl11 -0.00112 -0.00163 -0.00029
Cl12 0.00100 0.00101 -0.00216
Cl13 0.00073 -0.00004 -0.00032
Cl14 0.00002 0.00038 0.00058
Cl15 0.00192 -0.00034 0.00035
Cl16 -0.00068 0.00044 -0.00080
Cl17 -0.00001 -0.00096 0.00043
Cl18 0.00551 -0.00031 -0.00400
Cl19 0.00037 -0.00021 0.00007
Cl20 0.00067 0.00035 0.00062
Cl21 0.00374 0.00095 -0.00513
Cl22 -0.00106 -0.00018 0.00128
Cl23 -0.00047 0.00055 -0.00014
Cl24 0.00175 0.00005 -0.00118
Cl25 0.00034 -0.00080 -0.00020
Cl26 0.00058 -0.00062 0.00030
Cl27 -0.00036 -0.00056 0.00070
K1 -0.02263 0.00061 0.00813
K2 -0.00025 0.00048 0.00006
Ag1 0.00040 0.00003 -0.00053
Ag2 -0.00023 -0.00027 -0.00034
Sn1 0.00001 0.00009 0.00067
Sn2 0.00076 0.00258 -0.00182
Sn3 -0.00026 -0.00017 -0.00276
Sn4 0.00400 -0.00104 0.00447
Sn5 -0.00161 -0.00084 0.00015
Sn6 0.00228 0.00191 0.00607
Sn7 -0.00180 -0.00156 -0.00256
Sn8 -0.00095 0.00038 0.00339
Sn9 -0.00068 0.00081 -0.00038
Au1 0.00091 0.00053 0.00079
Au2 0.00013 0.00031 -0.00050
Au3 0.00070 0.00012 -0.00018
Tl1 0.00089 0.00008 0.00057
Tl2 0.00213 -0.00016 -0.00073

K1 moved by -0.01500 0.00003 0.00002
Cl1 0.00049 -0.00010 0.00007
Cl2 -0.00035 0.00025 0.00071
Cl3 0.00014 0.00071 -0.00141
Cl4 0.00141 0.00082 -0.00054
Cl5 -0.00067 0.00002 -0.00113
Cl6 -0.00028 0.00113 -0.00045
Cl7 -0.00112 -0.00047 -0.00048
Cl8 -0.00005 0.00176 0.00203
Cl9 0.00011 0.00027 0.00036
Cl10 -0.00440 -0.00070 0.00394
Cl11 0.00055 -0.00056 0.00075
Cl12 0.00225 0.00044 -0.00066
Cl13 0.00034 -0.00022 0.00015
Cl14 0.00043 0.00076 0.00140
Cl15 0.00238 -0.00073 0.00068
Cl16 0.00095 -0.00073 -0.00002
Cl17 0.00002 -0.00106 0.00065
Cl18 -0.00508 0.00020 0.00171
Cl19 0.00058 -0.00029 0.00001
Cl20 0.00068 -0.00021 0.00017
Cl21 -0.00488 -0.00192 0.00402
Cl22 -0.00130 -0.00005 0.00042
Cl23 -0.00159 0.00049 -0.00066
Cl24 -0.00157 0.00117 -0.00048
Cl25 0.00015 -0.00129 0.00046
Cl26 0.00057 0.00147 0.00088
Cl27 -0.00002 -0.00162 0.00097
K1 0.02224 -0.00018 -0.00780
K2 0.00033 -0.00009 -0.00078
Ag1 0.00141 0.00145 0.00012
Ag2 -0.00069 -0.00023 -0.00032
Sn1 -0.00088 -0.00024 0.00035
Sn2 -0.00158 -0.00218 0.00233
Sn3 -0.00227 -0.00041 0.00044
Sn4 -0.00465 0.00109 -0.00545
Sn5 -0.00246 -0.00047 -0.00028
Sn6 -0.00395 -0.00127 -0.00347
Sn7 0.00132 0.00203 0.00293
Sn8 0.00188 0.00121 0.00020
Sn9 -0.00054 -0.00005 -0.00213
Au1 0.00179 0.00032 -0.00044
Au2 -0.00022 -0.00006 0.00035
Au3 -0.00009 -0.00011 -0.00014
Tl1 0.00026 -0.00030 0.00026
Tl2 -0.00163 -0.00006 0.00031

K1 moved by -0.00268 0.01476 0.00003
Cl1 0.00010 -0.00020 -0.00006
Cl2 -0.00023 -0.00016 0.00049
Cl3 -0.00005 0.00039 -0.00161
Cl4 0.00049 0.00028 -0.00059
Cl5 -0.00153 -0.00008 0.00103
Cl6 -0.00032 -0.00024 -0.00029
Cl7 -0.00238 0.00406 -0.00647
Cl8 -0.00007 0.00684 0.00507
Cl9 0.00021 0.00037 0.00022
Cl10 -0.00089 -0.00018 0.00136
Cl11 -0.00008 -0.00057 0.00037
Cl12 0.00165 0.00098 -0.00108
Cl13 0.00055 -0.00071 0.00011
Cl14 0.00014 0.00035 0.00109
Cl15 0.00204 -0.00045 0.00058
Cl16 -0.00001 0.00036 -0.00041
Cl17 -0.00013 -0.00088 0.00086
Cl18 -0.00028 0.00076 -0.00076
Cl19 0.00095 -0.00043 -0.00038
Cl20 0.00075 0.00002 0.00035
Cl21 -0.00079 -0.00048 0.00003
Cl22 -0.00118 0.00000 0.00082
Cl23 -0.00152 0.00002 -0.00024
Cl24 -0.00149 0.00170 -0.00022
Cl25 0.00058 -0.00211 0.00015
Cl26 0.00062 -0.00184 0.00013
Cl27 0.00073 -0.00228 0.00138
K1 0.00439 -0.01478 -0.00073
K2 0.00067 0.00045 0.00021
Ag1 0.00054 0.00318 0.00035
Ag2 -0.00046 0.00021 -0.00007
Sn1 -0.00062 0.00039 0.00093
Sn2 0.00381 0.00436 -0.00174
Sn3 -0.00422 -0.00194 0.00227
Sn4 -0.00158 -0.00042 -0.00170
Sn5 -0.00200 -0.00054 -0.00012
Sn6 -0.00013 -0.00152 0.00134
Sn7 -0.00042 0.00033 0.00078
Sn8 0.00138 0.00226 -0.00114
Sn9 -0.00216 0.00321 -0.00183
Au1 0.00136 0.00052 0.00002
Au2 0.00062 -0.00007 -0.00010
Au3 0.00059 -0.00052 -0.00065
Tl1 0.00072 -0.00037 0.00015
Tl2 -0.00037 -0.00027 0.00015

K1 moved by 0.00268 -0.01476 -0.00003
Cl1 0.00037 -0.00009 -0.00002
Cl2 -0.00077 0.00036 0.00090
Cl3 0.00006 0.00091 -0.00137
Cl4 0.00019 -0.00026 -0.00043
Cl5 0.00041 -0.00061 -0.00155
Cl6 -0.00065 0.00259 -0.00016
Cl7 0.00065 -0.00443 0.00524
Cl8 0.00078 -0.00760 -0.00368
Cl9 0.00017 0.00023 0.00035
Cl10 0.00128 -0.00056 0.00060
Cl11 -0.00049 -0.00161 0.00010
Cl12 0.00161 0.00046 -0.00173
Cl13 0.00051 0.00045 -0.00027
Cl14 0.00031 0.00079 0.00087
Cl15 0.00225 -0.00061 0.00045
Cl16 0.00028 -0.00065 -0.00041
Cl17 0.00014 -0.00112 0.00021
Cl18 0.00126 -0.00085 -0.00157
Cl19 0.00000 -0.00008 0.00046
Cl20 0.00061 0.00012 0.00043
Cl21 -0.00039 -0.00049 -0.00094
Cl22 -0.00118 -0.00023 0.00088
Cl23 -0.00055 0.00101 -0.00055
Cl24 0.00158 -0.00039 -0.00150
Cl25 -0.00009 0.00002 0.00011
Cl26 0.00051 0.00268 0.00104
Cl27 -0.00114 0.00011 0.00028
K1 -0.00436 0.01514 0.00040
K2 -0.00058 -0.00006 -0.00093
Ag1 0.00127 -0.00170 -0.00076
Ag2 -0.00046 -0.00070 -0.00059
Sn1 -0.00025 -0.00053 0.00008
Sn2 -0.00470 -0.00395 0.00226
Sn3 0.00166 0.00135 -0.00457
Sn4 0.00088 0.00049 0.00065
Sn5 -0.00207 -0.00078 0.00000
Sn6 -0.00150 0.00219 0.00131
Sn7 -0.00007 0.00014 -0.00039
Sn8 -0.00044 -0.00067 0.00472
Sn9 0.00096 -0.00244 -0.00066
Au1 0.00133 0.00033 0.00034
Au2 -0.00071 0.00032 -0.00005
Au3 0.00001 0.00053 0.00034
Tl1 0.00044 0.00014 0.00068
Tl2 0.00086 0.00003 -0.00056

K1 moved by -0.00047 -0.00431 0.01436
Cl1 0.00005 -0.00020 -0.00047
Cl2 -0.00024 -0.00023 -0.00007
Cl3 -0.00006 0.00053 -0.00132
Cl4 -0.00001 -0.00032 0.00003
Cl5 -0.00060 -0.00022 0.00198
Cl6 -0.00067 0.00235 0.00049
Cl7 0.00168 -0.00536 0.00840
Cl8 -0.00001 0.00442 0.00365
Cl9 -0.00008 0.00070 -0.00123
Cl10 0.00054 -0.00080 0.00178
Cl11 -0.00041 -0.00139 0.00053
Cl12 0.00070 0.00081 -0.00198
Cl13 0.00028 -0.00006 0.00009
Cl14 0.00014 0.00042 0.00014
Cl15 0.00196 -0.00025 0.00012
Cl16 0.00018 -0.00006 -0.00007
Cl17 0.00034 -0.00021 -0.00029
Cl18 0.00005 -0.00011 0.00042
Cl19 0.00088 -0.00110 -0.00080
Cl20 0.00113 -0.00061 -0.00023
Cl21 -0.00847 -0.00276 0.00812
Cl22 -0.00098 0.00047 -0.00034
Cl23 -0.00073 0.00110 -0.00072
Cl24 0.00081 0.00045 -0.00031
Cl25 -0.00006 -0.00022 -0.00003
Cl26 0.00043 0.00113 0.00107
Cl27 0.00008 -0.00084 0.00174
K1 0.00793 0.00553 -0.03013
K2 0.00057 0.00083 0.00046
Ag1 0.00113 -0.00061 -0.00127
Ag2 -0.00069 -0.00039 -0.00044
Sn1 -0.00018 0.00034 0.00094
Sn2 -0.00485 -0.00422 -0.00289
Sn3 -0.00330 -0.00007 0.00337
Sn4 0.00093 0.00054 -0.00129
Sn5 -0.00241 -0.00124 0.00128
Sn6 0.00066 0.00093 -0.00012
Sn7 0.00106 0.00278 0.00636
Sn8 0.00035 -0.00116 0.00493
Sn9 -0.00029 -0.00048 -0.00239
Au1 0.00167 0.00028 -0.00020
Au2 -0.00048 0.00006 0.00038
Au3 0.00025 -0.00029 0.00031
Tl1 0.00006 -0.00048 0.00136
Tl2 0.00066 -0.00001 -0.00136

K1 moved by 0.00047 0.00431 -0.01436
Cl1 0.00042 -0.00009 0.00038
Cl2 -0.00076 0.00044 0.00146
Cl3 0.00008 0.00077 -0.00167
Cl4 0.00070 0.00035 -0.00106
Cl5 -0.00048 -0.00037 -0.00245
Cl6 -0.00031 0.00001 -0.00093
Cl7 -0.00342 0.00472 -0.00945
Cl8 0.00075 -0.00520 -0.00244
Cl9 0.00047 -0.00011 0.00180
Cl10 -0.00018 0.00005 0.00016
Cl11 -0.00016 -0.00080 -0.00006
Cl12 0.00253 0.00063 -0.00083
Cl13 0.00078 -0.00020 -0.00025
Cl14 0.00031 0.00072 0.00184
Cl15 0.00234 -0.00081 0.00091
Cl16 0.00010 -0.00023 -0.00075
Cl17 -0.00033 -0.00180 0.00137
Cl18 0.00093 0.00003 -0.00276
Cl19 0.00008 0.00060 0.00087
Cl20 0.00021 0.00075 0.00102
Cl21 0.00774 0.00179 -0.00975
Cl22 -0.00139 -0.00070 0.00205
Cl23 -0.00133 -0.00007 -0.00008
Cl24 -0.00066 0.00080 -0.00138
Cl25 0.00055 -0.00188 0.00029
Cl26 0.00072 -0.00028 0.00011
Cl27 -0.00047 -0.00134 -0.00007
K1 -0.00844 -0.00492 0.03054
K2 -0.00048 -0.00043 -0.00120
Ag1 0.00068 0.00210 0.00086
Ag2 -0.00023 -0.00010 -0.00021
Sn1 -0.00069 -0.00048 0.00008
Sn2 0.00397 0.00462 0.00336
Sn3 0.00074 -0.00050 -0.00568
Sn4 -0.00161 -0.00046 0.00022
Sn5 -0.00165 -0.00007 -0.00142
Sn6 -0.00231 -0.00027 0.00281
Sn7 -0.00154 -0.00234 -0.00604
Sn8 0.00057 0.00277 -0.00134
Sn9 -0.00091 0.00123 -0.00014
Au1 0.00102 0.00058 0.00057
Au2 0.00039 0.00019 -0.00053
Au3 0.00035 0.00030 -0.00063
Tl1 0.00110 0.00026 -0.00053
Tl2 -0.00017 -0.00023 0.00095

K2 moved by 0.01500 -0.00003 -0.00002
Cl1 0.00123 -0.00063 0.00261
Cl2 -0.00119 0.00037 0.00093
Cl3 -0.00022 0.00066 -0.00158
Cl4 0.00045 0.00003 -0.00063
Cl5 -0.00080 -0.00026 -0.00019
Cl6 -0.00087 0.00136 -0.00016
Cl7 -0.00130 -0.00040 -0.00089
Cl8 0.00517 0.00024 0.00675
Cl9 0.00047 0.00114 -0.00094
Cl10 0.00050 0.00014 0.00136
Cl11 0.00369 0.00059 -0.00059
Cl12 0.00203 0.00104 -0.00125
Cl13 0.00456 -0.00227 -0.00088
Cl14 0.00504 0.00355 -0.00147
Cl15 0.00247 -0.00087 0.00019
Cl16 0.00006 0.00001 -0.00038
Cl17 -0.00052 -0.00198 0.00054
Cl18 0.00027 -0.00018 -0.00151
Cl19 -0.00117 -0.00020 0.00052
Cl20 -0.00011 0.00054 0.00115
Cl21 -0.00067 -0.00044 -0.00046
Cl22 -0.00128 -0.00008 0.00104
Cl23 -0.00061 0.00068 -0.00032
Cl24 -0.00015 0.00059 -0.00048
Cl25 -0.00022 -0.00079 0.00020
Cl26 0.00166 -0.00017 0.00021
Cl27 0.00007 -0.00100 0.00057
K1 -0.00046 0.00079 0.00081
K2 -0.02595 -0.00485 -0.00706
Ag1 0.00108 0.00056 -0.00012
Ag2 -0.00141 -0.00002 -0.00010
Sn1 0.00215 -0.00047 0.00140
Sn2 0.00049 0.00050 0.00032
Sn3 0.00690 0.00251 -0.00292
Sn4 0.00023 -0.00549 -0.00148
Sn5 -0.00111 0.00220 0.00322
Sn6 -0.00089 0.00033 0.00171
Sn7 0.00115 -0.00042 -0.00030
Sn8 0.00075 0.00108 0.00028
Sn9 -0.00410 0.00057 0.00085
Au1 0.00164 0.00040 0.00047
Au2 0.00000 0.00008 -0.00085
Au3 0.00009 0.00104 -0.00011
Tl1 0.00017 -0.00056 0.00068
Tl2 0.00071 0.00010 -0.00118

K2 moved by -0.01500 0.00003 0.00002
Cl1 -0.00072 0.00032 -0.00259
Cl2 0.00019 -0.00016 0.00045
Cl3 0.00024 0.00064 -0.00141
Cl4 0.00024 0.00001 -0.00040
Cl5 -0.00028 -0.00033 -0.00029
Cl6 -0.00011 0.00099 -0.00029
Cl7 -0.00038 0.00023 -0.00060
Cl8 -0.00474 -0.00132 -0.00597
Cl9 -0.00018 -0.00063 0.00158
Cl10 -0.00011 -0.00089 0.00058
Cl11 -0.00395 -0.00285 0.00092
Cl12 0.00123 0.00041 -0.00158
Cl13 -0.00353 0.00212 0.00067
Cl14 -0.00435 -0.00216 0.00341
Cl15 0.00183 -0.00020 0.00083
Cl16 0.00021 -0.00030 -0.00044
Cl17 0.00053 -0.00002 0.00052
Cl18 0.00068 0.00010 -0.00080
Cl19 0.00214 -0.00028 -0.00045
Cl20 0.00145 -0.00039 -0.00037
Cl21 -0.00046 -0.00052 -0.00049
Cl22 -0.00108 -0.00015 0.00067
Cl23 -0.00146 0.00035 -0.00048
Cl24 0.00037 0.00057 -0.00114
Cl25 0.00071 -0.00131 0.00005
Cl26 -0.00051 0.00103 0.00097
Cl27 -0.00046 -0.00118 0.00110
K1 0.00012 -0.00038 -0.00062
K2 0.02604 0.00530 0.00664
Ag1 0.00074 0.00092 -0.00029
Ag2 0.00050 -0.00048 -0.00055
Sn1 -0.00304 0.00033 -0.00037
Sn2 -0.00135 -0.00009 0.00017
Sn3 -0.00952 -0.00317 0.00062
Sn4 -0.00095 0.00551 0.00046
Sn5 -0.00297 -0.00350 -0.00335
Sn6 -0.00076 0.00033 0.00093
Sn7 -0.00164 0.00087 0.00066
Sn8 0.00018 0.00051 0.00331
Sn9 0.00289 0.00015 -0.00336
Au1 0.00106 0.00045 -0.00012
Au2 -0.00009 0.00017 0.00070
Au3 0.00050 -0.00104 -0.00021
Tl1 0.00098 0.00035 0.00014
Tl2 -0.00023 -0.00032 0.00076

K2 moved by -0.00268 0.01476 0.00003
Cl1 -0.00007 0.00040 -0.00154
Cl2 -0.00043 0.00035 0.00102
Cl3 0.00012 0.00081 -0.00149
Cl4 0.00028 -0.00007 -0.00043
Cl5 -0.00047 -0.00030 -0.00040
Cl6 -0.00020 0.00091 -0.00006
Cl7 -0.00113 -0.00051 -0.00082
Cl8 0.00095 0.00005 0.00120
Cl9 0.00015 0.00179 -0.00124
Cl10 0.00066 -0.00080 0.00026
Cl11 -0.00118 -0.00127 0.00011
Cl12 0.00401 0.00343 -0.00310
Cl13 -0.00481 0.00387 0.00083
Cl14 0.00313 0.00256 -0.00096
Cl15 0.00198 -0.00143 0.00010
Cl16 0.00035 -0.00048 -0.00048
Cl17 -0.00031 -0.00181 0.00076
Cl18 0.00055 -0.00025 -0.00166
Cl19 0.00051 0.00072 0.00023
Cl20 0.00158 -0.00030 -0.00032
Cl21 -0.00057 -0.00082 -0.00080
Cl22 -0.00118 -0.00056 0.00078
Cl23 -0.00100 0.00060 -0.00016
Cl24 0.00004 0.00064 -0.00044
Cl25 0.00034 -0.00089 0.00037
Cl26 -0.00013 0.00097 0.00147
Cl27 -0.00006 -0.00139 0.00174
K1 0.00016 0.00041 0.00072
K2 -0.00037 -0.01863 0.00505
Ag1 0.00066 0.00054 -0.00053
Ag2 0.00011 -0.00073 -0.00052
Sn1 -0.00159 -0.00042 -0.00017
Sn2 -0.00020 0.00068 0.00001
Sn3 0.00100 -0.00166 -0.00053
Sn4 -0.00584 0.00351 0.00327
Sn5 -0.00023 0.00135 0.00262
Sn6 -0.00091 0.00071 0.00168
Sn7 -0.00133 0.00152 0.00037
Sn8 0.00062 0.00112 0.00069
Sn9 0.00241 0.00415 -0.00754
Au1 0.00148 0.00001 0.00057
Au2 0.00028 0.00058 0.00003
Au3 0.00003 0.00041 -0.00060
Tl1 0.00028 0.00085 -0.00046
Tl2 0.00033 -0.00063 0.00034

K2 moved by 0.00268 -0.01476 -0.00003
Cl1 0.00056 -0.00067 0.00146
Cl2 -0.00057 -0.00014 0.00037
Cl3 -0.00010 0.00049 -0.00150
Cl4 0.00041 0.00010 -0.00060
Cl5 -0.00061 -0.00028 -0.00008
Cl6 -0.00078 0.00145 -0.00038
Cl7 -0.00054 0.00033 -0.00067
Cl8 -0.00012 -0.00098 -0.00010
Cl9 0.00017 -0.00123 0.00185
Cl10 -0.00029 0.00005 0.00168
Cl11 0.00066 -0.00095 0.00033
Cl12 -0.00072 -0.00233 0.00030
Cl13 0.00564 -0.00378 -0.00114
Cl14 -0.00255 -0.00134 0.00293
Cl15 0.00231 0.00036 0.00092
Cl16 -0.00008 0.00019 -0.00035
Cl17 0.00032 -0.00020 0.00031
Cl18 0.00041 0.00016 -0.00065
Cl19 0.00044 -0.00122 -0.00016
Cl20 -0.00024 0.00045 0.00111
Cl21 -0.00056 -0.00014 -0.00015
Cl22 -0.00118 0.00033 0.00092
Cl23 -0.00106 0.00043 -0.00064
Cl24 0.00018 0.00051 -0.00118
Cl25 0.00016 -0.00120 -0.00011
Cl26 0.00127 -0.00010 -0.00029
Cl27 -0.00033 -0.00080 -0.00007
K1 -0.00051 0.00001 -0.00053
K2 0.00040 0.01892 -0.00559
Ag1 0.00116 0.00094 0.00012
Ag2 -0.00102 0.00023 -0.00014
Sn1 0.00069 0.00028 0.00118
Sn2 -0.00067 -0.00027 0.00048
Sn3 -0.00353 0.00108 -0.00179
Sn4 0.00522 -0.00344 -0.00433
Sn5 -0.00381 -0.00267 -0.00276
Sn6 -0.00073 -0.00005 0.00096
Sn7 0.00083 -0.00107 -0.00001
Sn8 0.00031 0.00047 0.00290
Sn9 -0.00360 -0.00338 0.00495
Au1 0.00122 0.00085 -0.00021
Au2 -0.00037 -0.00034 -0.00017
Au3 0.00058 -0.00040 0.00029
Tl1 0.00088 -0.00106 0.00130
Tl2 0.00016 0.00040 -0.00076

K2 moved by -0.00047 -0.00431 0.01436
Cl1 0.00155 -0.00151 0.00706
Cl2 -0.00121 0.00043 0.00093
Cl3 -0.00016 0.00126 -0.00263
Cl4 0.00031 -0.00007 -0.00112
Cl5 -0.00053 -0.00019 -0.00075
Cl6 -0.00060 0.00138 -0.00037
Cl7 -0.00084 -0.00001 -0.00075
Cl8 0.00295 -0.00009 0.00554
Cl9 0.00045 -0.00193 0.00426
Cl10 0.00059 -0.00086 0.00117
Cl11 -0.00157 -0.00164 0.00110
Cl12 0.00058 -0.00044 0.00030
Cl13 0.00257 -0.00174 0.00022
Cl14 -0.00157 -0.00071 0.00343
Cl15 0.00193 -0.00043 0.00099
Cl16 0.00013 -0.00029 -0.00083
Cl17 0.00003 -0.00145 0.00133
Cl18 0.00047 -0.00031 -0.00190
Cl19 0.00066 -0.00003 0.00079
Cl20 0.00240 -0.00099 -0.00009
Cl21 -0.00055 -0.00084 -0.00120
Cl22 -0.00109 -0.00033 0.00112
Cl23 -0.00098 0.00076 -0.00087
Cl24 0.00038 0.00065 -0.00199
Cl25 -0.00011 -0.00069 -0.00039
Cl26 0.00075 0.00294 0.00118
Cl27 -0.00077 -0.00054 -0.00021
K1 0.00016 0.00072 0.00088
K2 -0.00429 0.01015 -0.02017
Ag1 0.00120 0.00081 0.00051
Ag2 -0.00108 -0.00037 0.00150
Sn1 0.00426 -0.00086 0.00290
Sn2 -0.00064 -0.00014 0.00086
Sn3 -0.00303 0.00076 -0.00731
Sn4 0.00083 0.00160 -0.00244
Sn5 -0.00123 -0.00036 -0.00258
Sn6 -0.00076 0.00055 0.00240
Sn7 -0.00177 0.00169 0.00049
Sn8 0.00007 0.00015 0.00347
Sn9 -0.00044 -0.00662 0.00171
Au1 0.00093 0.00075 0.00006
Au2 -0.00045 0.00025 -0.00022
Au3 0.00030 -0.00015 -0.00013
Tl1 0.00086 -0.00145 0.00074
Tl2 -0.00072 0.00019 0.00102

K2 moved by 0.00047 0.00431 -0.01436
Cl1 -0.00079 0.00114 -0.00662
Cl2 0.00020 -0.00021 0.00046
Cl3 0.00018 0.00003 -0.00035
Cl4 0.00037 0.00010 0.00009
Cl5 -0.00054 -0.00039 0.00026
Cl6 -0.00037 0.00098 -0.00008
Cl7 -0.00084 -0.00017 -0.00075
Cl8 -0.00226 -0.00090 -0.00450
Cl9 -0.00020 0.00239 -0.00358
Cl10 -0.00021 0.00011 0.00076
Cl11 0.00103 -0.00057 -0.00064
Cl12 0.00267 0.00187 -0.00312
Cl13 -0.00155 0.00159 -0.00042
Cl14 0.00203 0.00186 -0.00142
Cl15 0.00237 -0.00062 0.00004
Cl16 0.00015 0.00000 0.00001
Cl17 -0.00002 -0.00056 -0.00026
Cl18 0.00048 0.00023 -0.00042
Cl19 0.00029 -0.00048 -0.00071
Cl20 -0.00105 0.00113 0.00089
Cl21 -0.00058 -0.00012 0.00025
Cl22 -0.00127 0.00010 0.00059
Cl23 -0.00108 0.00028 0.00008
Cl24 -0.00016 0.00050 0.00037
Cl25 0.00060 -0.00140 0.00065
Cl26 0.00042 -0.00207 -0.00019
Cl27 0.00039 -0.00165 0.00188
K1 -0.00050 -0.00031 -0.00069
K2 0.00432 -0.00970 0.01902
Ag1 0.00061 0.00067 -0.00092
Ag2 0.00016 -0.00012 -0.00214
Sn1 -0.00511 0.00071 -0.00186
Sn2 -0.00022 0.00055 -0.00036
Sn3 0.00049 -0.00134 0.00498
Sn4 -0.00154 -0.00151 0.00144
Sn5 -0.00285 -0.00096 0.00241
Sn6 -0.00088 0.00011 0.00025
Sn7 0.00126 -0.00124 -0.00014
Sn8 0.00085 0.00144 0.00012
Sn9 -0.00079 0.00747 -0.00422
Au1 0.00176 0.00010 0.00029
Au2 0.00036 0.00000 0.00007
Au3 0.00030 0.00015 -0.00019
Tl1 0.00030 0.00122 0.00009
Tl2 0.00121 -0.00042 -0.00143

Ag1 moved by 0.01500 -0.00003 -0.00002
Cl1 -0.00024 -0.00012 -0.00016
Cl2 -0.00042 -0.00013 0.00054
Cl3 -0.00049 0.00086 -0.00266
Cl4 -0.00094 -0.00091 -0.00030
Cl5 -0.00049 -0.00073 0.00138
Cl6 0.00619 0.00414 -0.01408
Cl7 -0.00032 0.00060 -0.00032
Cl8 0.00081 -0.00033 0.00025
Cl9 0.00023 0.00015 0.00037
Cl10 -0.00039 -0.00061 0.00051
Cl11 -0.00047 -0.00141 0.00022
Cl12 0.00137 0.00080 -0.00127
Cl13 0.00040 0.00004 -0.00150
Cl14 -0.00028 0.00058 0.00104
Cl15 0.00186 -0.00032 0.00047
Cl16 0.00006 -0.00021 -0.00070
Cl17 -0.00002 -0.00096 0.00073
Cl18 0.00016 0.00040 -0.00146
Cl19 0.00067 -0.00073 0.00001
Cl20 0.00099 -0.00006 0.00049
Cl21 -0.00034 -0.00037 -0.00023
Cl22 -0.00113 -0.00013 0.00086
Cl23 -0.00070 0.00115 0.00061
Cl24 -0.00129 0.00253 0.00245
Cl25 0.00034 -0.00131 -0.00353
Cl26 -0.00095 0.00103 0.00004
Cl27 0.01244 0.01626 -0.00128
K1 -0.00067 -0.00026 0.00018
K2 0.00022 -0.00002 -0.00012
Ag1 -0.02758 -0.01454 0.01402
Ag2 0.00037 -0.00012 -0.00174
Sn1 -0.00010 -0.00050 0.00214
Sn2 0.00378 -0.00752 -0.00458
Sn3 -0.00193 0.00001 -0.00103
Sn4 -0.00028 0.00048 0.00006
Sn5 -0.00180 -0.00079 -0.00023
Sn6 0.00064 0.00012 0.00193
Sn7 -0.00089 0.00018 -0.00005
Sn8 -0.00091 0.00163 0.00002
Sn9 0.00668 -0.00101 0.00691
Au1 0.00131 0.00024 0.00014
Au2 0.00103 0.00073 -0.00039
Au3 0.00051 -0.00012 -0.00020
Tl1 0.00108 -0.00014 0.00029
Tl2 0.00149 0.00141 0.00017

Ag1 moved by -0.01500 0.00003 0.00002
Cl1 0.00071 -0.00018 0.00008
Cl2 -0.00059 0.00033 0.00085
Cl3 0.00051 0.00043 -0.00031
Cl4 0.00162 0.00094 -0.00073
Cl5 -0.00064 0.00029 -0.00191
Cl6 -0.00748 -0.00177 0.01435
Cl7 -0.00136 -0.00077 -0.00117
Cl8 -0.00001 -0.00062 0.00082
Cl9 0.00016 0.00045 0.00020
Cl10 0.00077 -0.00014 0.00142
Cl11 -0.00010 -0.00077 0.00024
Cl12 0.00188 0.00064 -0.00154
Cl13 0.00067 -0.00030 0.00135
Cl14 0.00073 0.00056 0.00094
Cl15 0.00243 -0.00074 0.00056
Cl16 0.00022 -0.00008 -0.00012
Cl17 0.00003 -0.00105 0.00034
Cl18 0.00079 -0.00048 -0.00085
Cl19 0.00028 0.00023 0.00006
Cl20 0.00036 0.00020 0.00030
Cl21 -0.00079 -0.00059 -0.00072
Cl22 -0.00123 -0.00009 0.00085
Cl23 -0.00134 -0.00011 -0.00141
Cl24 0.00150 -0.00101 -0.00394
Cl25 0.00011 -0.00082 0.00385
Cl26 0.00210 -0.00019 0.00112
Cl27 -0.01189 -0.01738 0.00310
K1 0.00033 0.00068 0.00001
K2 -0.00013 0.00042 -0.00061
Ag1 0.02884 0.01443 -0.01553
Ag2 -0.00129 -0.00037 0.00108
Sn1 -0.00075 0.00036 -0.00114
Sn2 -0.00465 0.00795 0.00514
Sn3 -0.00062 -0.00061 -0.00127
Sn4 -0.00041 -0.00042 -0.00108
Sn5 -0.00227 -0.00052 0.00009
Sn6 -0.00228 0.00053 0.00071
Sn7 0.00039 0.00027 0.00041
Sn8 0.00181 -0.00001 0.00357
Sn9 -0.00786 0.00181 -0.00940
Au1 0.00139 0.00061 0.00021
Au2 -0.00112 -0.00048 0.00024
Au3 0.00010 0.00013 -0.00012
Tl1 0.00008 -0.00009 0.00054
Tl2 -0.00101 -0.00166 -0.00058

Ag1 moved by -0.00268 0.01476 0.00003
Cl1 0.00047 0.00000 -0.00006
Cl2 -0.00062 0.00054 0.00078
Cl3 0.00025 0.00121 -0.00133
Cl4 -0.00018 -0.00068 -0.00016
Cl5 -0.00186 0.00377 -0.00373
Cl6 -0.00274 -0.00030 0.00144
Cl7 -0.00081 -0.00083 -0.00159
Cl8 -0.00018 -0.00104 0.00176
Cl9 0.00008 0.00098 -0.00085
Cl10 0.00024 -0.00081 0.00129
Cl11 -0.00035 -0.00145 0.00048
Cl12 0.00183 0.00055 -0.00164
Cl13 0.00053 0.00046 -0.00058
Cl14 0.00025 0.00070 0.00051
Cl15 0.00231 -0.00072 0.00039
Cl16 0.00035 -0.00115 -0.00042
Cl17 -0.00005 -0.00109 0.00013
Cl18 0.00050 -0.00170 -0.00102
Cl19 0.00030 -0.00013 0.00009
Cl20 0.00074 -0.00007 0.00042
Cl21 -0.00043 -0.00122 -0.00093
Cl22 -0.00118 -0.00038 0.00075
Cl23 0.00030 0.00174 -0.00054
Cl24 0.00009 0.02917 0.00315
Cl25 -0.00022 0.00119 0.00040
Cl26 0.00046 0.00184 0.00098
Cl27 0.01599 0.01374 -0.00069
K1 -0.00077 0.00261 -0.00064
K2 -0.00016 0.00000 -0.00041
Ag1 -0.00858 -0.04554 -0.01634
Ag2 -0.00019 -0.00092 -0.00090
Sn1 -0.00129 -0.00052 -0.00044
Sn2 -0.00436 0.00107 0.00717
Sn3 0.00023 -0.00001 -0.00166
Sn4 -0.00039 0.00086 -0.00057
Sn5 -0.00205 -0.00043 0.00033
Sn6 -0.00140 0.00396 0.00062
Sn7 -0.00009 0.00105 0.00055
Sn8 -0.00258 -0.00439 0.01172
Sn9 0.00200 -0.00266 0.00181
Au1 0.00135 0.00028 0.00026
Au2 -0.00036 0.00041 -0.00018
Au3 0.00010 0.00014 0.00021
Tl1 0.00024 0.00002 0.00082
Tl2 0.00221 -0.00025 -0.00138

Ag1 moved by 0.00268 -0.01476 -0.00003
Cl1 0.00000 -0.00029 -0.00002
Cl2 -0.00039 -0.00033 0.00061
Cl3 -0.00024 0.00010 -0.00166
Cl4 0.00088 0.00072 -0.00086
Cl5 0.00056 -0.00400 0.00313
Cl6 0.00183 0.00268 -0.00200
Cl7 -0.00087 0.00065 0.00008
Cl8 0.00099 0.00009 -0.00070
Cl9 0.00030 -0.00038 0.00142
Cl10 0.00014 0.00006 0.00064
Cl11 -0.00022 -0.00074 -0.00001
Cl12 0.00142 0.00089 -0.00118
Cl13 0.00054 -0.00072 0.00041
Cl14 0.00020 0.00044 0.00146
Cl15 0.00199 -0.00034 0.00063
Cl16 -0.00008 0.00085 -0.00040
Cl17 0.00006 -0.00092 0.00094
Cl18 0.00046 0.00161 -0.00129
Cl19 0.00066 -0.00037 -0.00002
Cl20 0.00061 0.00022 0.00037
Cl21 -0.00070 0.00026 -0.00001
Cl22 -0.00118 0.00015 0.00096
Cl23 -0.00235 -0.00072 -0.00027
Cl24 0.00013 -0.03033 -0.00572
Cl25 0.00070 -0.00327 -0.00023
Cl26 0.00069 -0.00099 0.00020
Cl27 -0.01577 -0.01573 0.00242
K1 0.00044 -0.00219 0.00083
K2 0.00025 0.00040 -0.00032
Ag1 0.01000 0.04873 0.01704
Ag2 -0.00073 0.00042 0.00024
Sn1 0.00045 0.00036 0.00146
Sn2 0.00343 -0.00069 -0.00652
Sn3 -0.00279 -0.00058 -0.00063
Sn4 -0.00030 -0.00079 -0.00045
Sn5 -0.00202 -0.00088 -0.00047
Sn6 -0.00026 -0.00329 0.00201
Sn7 -0.00041 -0.00060 -0.00020
Sn8 0.00351 0.00602 -0.00814
Sn9 -0.00322 0.00342 -0.00433
Au1 0.00135 0.00057 0.00010
Au2 0.00026 -0.00016 0.00003
Au3 0.00050 -0.00013 -0.00052
Tl1 0.00092 -0.00024 0.00001
Tl2 -0.00173 0.00004 0.00097

Ag1 moved by -0.00047 -0.00431 0.01436
Cl1 -0.00050 -0.00024 -0.00063
Cl2 -0.00105 -0.00006 -0.00023
Cl3 -0.00076 0.00036 -0.00131
Cl4 0.00026 0.00005 -0.00023
Cl5 -0.00104 -0.00152 0.00266
Cl6 -0.01104 -0.00574 0.02126
Cl7 -0.00089 -0.00103 -0.00061
Cl8 0.00080 0.00040 -0.00083
Cl9 -0.00018 0.00051 -0.00137
Cl10 0.00039 -0.00035 0.00117
Cl11 -0.00026 -0.00093 0.00029
Cl12 0.00202 0.00066 -0.00194
Cl13 -0.00061 -0.00046 -0.00003
Cl14 0.00039 0.00017 -0.00041
Cl15 0.00206 -0.00057 0.00009
Cl16 -0.00009 0.00028 0.00014
Cl17 0.00011 -0.00064 -0.00022
Cl18 0.00023 0.00016 -0.00021
Cl19 0.00052 -0.00015 -0.00069
Cl20 0.00060 0.00054 0.00013
Cl21 -0.00045 -0.00060 -0.00032
Cl22 -0.00100 -0.00005 0.00043
Cl23 -0.00008 0.00015 -0.00037
Cl24 0.00132 0.00539 0.00132
Cl25 0.00039 -0.00745 0.01090
Cl26 0.00021 0.00031 0.00078
Cl27 -0.00582 -0.00788 -0.00020
K1 -0.00026 0.00003 -0.00063
K2 0.00017 -0.00003 0.00025
Ag1 0.02058 0.00197 -0.03363
Ag2 -0.00130 -0.00084 -0.00039
Sn1 0.00411 -0.00098 0.00280
Sn2 -0.00333 0.01125 -0.00320
Sn3 -0.00130 -0.00089 0.00159
Sn4 -0.00045 0.00008 -0.00050
Sn5 -0.00205 -0.00043 0.00161
Sn6 -0.00032 -0.00029 0.00070
Sn7 -0.00022 -0.00035 0.00069
Sn8 -0.00243 0.00865 0.00483
Sn9 0.00025 0.00179 -0.00327
Au1 0.00140 0.00001 0.00021
Au2 -0.00055 -0.00025 0.00048
Au3 0.00018 -0.00010 0.00011
Tl1 0.00033 0.00037 0.00096
Tl2 -0.00034 -0.00131 -0.00220

Ag1 moved by 0.00047 0.00431 -0.01436
Cl1 0.00098 -0.00005 0.00055
Cl2 0.00006 0.00027 0.00162
Cl3 0.00078 0.00094 -0.00170
Cl4 0.00043 -0.00001 -0.00080
Cl5 -0.00010 0.00102 -0.00312
Cl6 0.00908 0.00812 -0.02050
Cl7 -0.00078 0.00086 -0.00088
Cl8 0.00001 -0.00134 0.00189
Cl9 0.00057 0.00009 0.00194
Cl10 -0.00001 -0.00040 0.00076
Cl11 -0.00031 -0.00126 0.00018
Cl12 0.00122 0.00079 -0.00087
Cl13 0.00166 0.00019 -0.00011
Cl14 0.00005 0.00096 0.00239
Cl15 0.00224 -0.00049 0.00094
Cl16 0.00037 -0.00057 -0.00097
Cl17 -0.00009 -0.00137 0.00129
Cl18 0.00072 -0.00024 -0.00211
Cl19 0.00043 -0.00035 0.00076
Cl20 0.00075 -0.00040 0.00066
Cl21 -0.00068 -0.00037 -0.00064
Cl22 -0.00137 -0.00017 0.00128
Cl23 -0.00199 0.00089 -0.00043
Cl24 -0.00107 -0.00419 -0.00287
Cl25 0.00008 0.00564 -0.01172
Cl26 0.00094 0.00053 0.00039
Cl27 0.00540 0.00556 0.00201
K1 -0.00008 0.00038 0.00081
K2 -0.00008 0.00042 -0.00098
Ag1 -0.01771 -0.00074 0.03295
Ag2 0.00040 0.00035 -0.00025
Sn1 -0.00503 0.00085 -0.00180
Sn2 0.00247 -0.01080 0.00366
Sn3 -0.00127 0.00029 -0.00389
Sn4 -0.00024 -0.00002 -0.00053
Sn5 -0.00202 -0.00088 -0.00175
Sn6 -0.00131 0.00095 0.00196
Sn7 -0.00029 0.00081 -0.00033
Sn8 0.00339 -0.00719 -0.00124
Sn9 -0.00147 -0.00099 0.00069
Au1 0.00129 0.00085 0.00015
Au2 0.00046 0.00049 -0.00063
Au3 0.00042 0.00011 -0.00043
Tl1 0.00083 -0.00059 -0.00014
Tl2 0.00084 0.00108 0.00178

Ag2 moved by 0.01500 -0.00003 -0.00002
Cl1 0.00020 -0.00104 -0.00602
Cl2 -0.00170 0.00083 0.00073
Cl3 -0.00150 0.00103 -0.00133
Cl4 0.00165 0.00341 0.00881
Cl5 -0.00109 -0.00009 -0.00037
Cl6 -0.00077 0.00133 -0.00020
Cl7 -0.00108 -0.00012 -0.00077
Cl8 0.00030 -0.00053 0.00052
Cl9 -0.00017 0.00018 -0.00040
Cl10 0.00039 -0.00036 0.00081
Cl11 -0.00035 -0.00087 0.00028
Cl12 0.00161 0.00091 -0.00124
Cl13 0.00101 -0.00014 0.00004
Cl14 0.00025 0.00040 0.00121
Cl15 0.00232 -0.00041 0.00054
Cl16 0.00013 -0.00066 -0.00026
Cl17 -0.00023 -0.00140 0.00071
Cl18 -0.00022 -0.00061 -0.00165
Cl19 0.00011 -0.00040 -0.00002
Cl20 -0.00153 -0.00295 0.00554
Cl21 -0.00109 -0.00026 -0.00042
Cl22 -0.00154 0.00091 0.00076
Cl23 -0.00138 0.00366 -0.00197
Cl24 -0.00022 0.00003 -0.00035
Cl25 -0.00191 -0.00198 -0.00044
Cl26 0.00098 0.00025 0.00062
Cl27 0.00164 -0.00181 0.00322
K1 0.00006 0.00025 -0.00013
K2 -0.00092 0.00061 -0.00092
Ag1 0.00174 0.00116 -0.00093
Ag2 -0.01323 -0.00483 -0.00660
Sn1 0.00947 -0.00086 0.00193
Sn2 0.00015 0.00005 0.00063
Sn3 -0.00035 -0.00011 -0.00062
Sn4 -0.00022 -0.00042 -0.00040
Sn5 -0.00226 0.00025 -0.00050
Sn6 0.00394 0.00480 -0.00024
Sn7 0.00595 -0.00361 -0.00043
Sn8 0.00183 0.00394 0.00232
Sn9 -0.00360 0.00090 -0.00276
Au1 0.00149 0.00072 -0.00034
Au2 -0.00011 -0.00020 0.00001
Au3 0.00036 0.00012 -0.00018
Tl1 -0.00043 -0.00192 0.00050
Tl2 0.00030 -0.00016 0.00029

Ag2 moved by -0.01500 0.00003 0.00002
Cl1 0.00046 0.00067 0.00560
Cl2 0.00071 -0.00062 0.00066
Cl3 0.00153 0.00025 -0.00164
Cl4 -0.00076 -0.00300 -0.00945
Cl5 0.00002 -0.00049 -0.00011
Cl6 -0.00020 0.00103 -0.00025
Cl7 -0.00060 -0.00006 -0.00073
Cl8 0.00050 -0.00041 0.00055
Cl9 0.00054 0.00042 0.00097
Cl10 -0.00001 -0.00039 0.00112
Cl11 -0.00022 -0.00131 0.00019
Cl12 0.00164 0.00053 -0.00158
Cl13 0.00005 -0.00012 -0.00020
Cl14 0.00020 0.00074 0.00076
Cl15 0.00198 -0.00065 0.00049
Cl16 0.00014 0.00037 -0.00056
Cl17 0.00024 -0.00061 0.00036
Cl18 0.00119 0.00054 -0.00066
Cl19 0.00085 -0.00010 0.00009
Cl20 0.00282 0.00329 -0.00489
Cl21 -0.00005 -0.00070 -0.00053
Cl22 -0.00083 -0.00113 0.00095
Cl23 -0.00066 -0.00250 0.00113
Cl24 0.00043 0.00114 -0.00128
Cl25 0.00234 -0.00008 0.00071
Cl26 0.00017 0.00060 0.00056
Cl27 -0.00205 -0.00037 -0.00155
K1 -0.00040 0.00016 0.00031
K2 0.00100 -0.00021 0.00019
Ag1 0.00008 0.00031 0.00054
Ag2 0.01196 0.00377 0.00606
Sn1 -0.01032 0.00073 -0.00096
Sn2 -0.00102 0.00036 -0.00013
Sn3 -0.00221 -0.00049 -0.00168
Sn4 -0.00047 0.00049 -0.00063
Sn5 -0.00182 -0.00156 0.00036
Sn6 -0.00561 -0.00417 0.00290
Sn7 -0.00640 0.00405 0.00076
Sn8 -0.00084 -0.00242 0.00128
Sn9 0.00241 -0.00015 0.00025
Au1 0.00120 0.00014 0.00070
Au2 0.00002 0.00045 -0.00017
Au3 0.00024 -0.00011 -0.00014
Tl1 0.00157 0.00170 0.00033
Tl2 0.00018 -0.00007 -0.00070

Ag2 moved by -0.00268 0.01476 0.00003
Cl1 -0.00045 -0.00038 0.00239
Cl2 -0.00037 0.00094 0.00060
Cl3 0.00091 0.00141 -0.00194
Cl4 0.00465 0.00326 0.00860
Cl5 -0.00067 -0.00009 -0.00037
Cl6 -0.00053 0.00146 -0.00016
Cl7 -0.00085 -0.00013 -0.00079
Cl8 0.00033 -0.00043 0.00050
Cl9 -0.00053 0.00085 -0.00071
Cl10 0.00011 -0.00050 0.00065
Cl11 -0.00030 -0.00127 0.00018
Cl12 0.00179 0.00066 -0.00184
Cl13 0.00031 -0.00001 0.00000
Cl14 0.00030 0.00070 0.00118
Cl15 0.00256 -0.00146 0.00043
Cl16 0.00041 -0.00151 -0.00030
Cl17 -0.00016 -0.00129 0.00040
Cl18 0.00015 -0.00068 -0.00152
Cl19 0.00056 0.00034 0.00021
Cl20 -0.00409 0.01054 -0.01573
Cl21 -0.00013 -0.00247 -0.00135
Cl22 -0.00110 -0.00190 0.00106
Cl23 -0.00065 0.03316 -0.01071
Cl24 -0.00082 0.00014 0.00037
Cl25 -0.00035 0.00096 0.00033
Cl26 0.00044 0.00115 0.00126
Cl27 -0.00041 -0.00036 -0.00045
K1 -0.00023 0.00066 0.00012
K2 0.00044 -0.00032 -0.00052
Ag1 0.00088 0.00002 -0.00088
Ag2 -0.00211 -0.05620 0.01111
Sn1 -0.00216 -0.00196 0.00061
Sn2 -0.00026 -0.00012 0.00051
Sn3 -0.00045 -0.00102 -0.00052
Sn4 -0.00049 0.00032 0.00019
Sn5 -0.00176 -0.00015 -0.00071
Sn6 0.00263 0.00467 0.00058
Sn7 -0.00692 0.00655 0.00168
Sn8 0.00913 0.00281 0.00462
Sn9 0.00046 -0.00114 -0.00105
Au1 0.00074 -0.00071 0.00005
Au2 -0.00005 0.00011 -0.00001
Au3 0.00028 0.00012 -0.00012
Tl1 -0.00146 0.00276 0.00260
Tl2 0.00022 0.00048 -0.00056

Ag2 moved by 0.00268 -0.01476 -0.00003
Cl1 0.00098 0.00017 -0.00250
Cl2 -0.00063 -0.00073 0.00079
Cl3 -0.00088 -0.00012 -0.00104
Cl4 -0.00374 -0.00323 -0.00940
Cl5 -0.00041 -0.00049 -0.00011
Cl6 -0.00045 0.00090 -0.00028
Cl7 -0.00083 -0.00005 -0.00071
Cl8 0.00048 -0.00051 0.00057
Cl9 0.00091 -0.00025 0.00127
Cl10 0.00028 -0.00025 0.00128
Cl11 -0.00027 -0.00092 0.00028
Cl12 0.00146 0.00079 -0.00097
Cl13 0.00076 -0.00025 -0.00016
Cl14 0.00015 0.00044 0.00080
Cl15 0.00173 0.00040 0.00060
Cl16 -0.00014 0.00121 -0.00052
Cl17 0.00017 -0.00072 0.00066
Cl18 0.00080 0.00059 -0.00081
Cl19 0.00040 -0.00084 -0.00014
Cl20 0.00493 -0.00983 0.01563
Cl21 -0.00099 0.00149 0.00039
Cl22 -0.00126 0.00167 0.00064
Cl23 -0.00199 -0.03495 0.01044
Cl24 0.00103 0.00101 -0.00198
Cl25 0.00080 -0.00306 -0.00007
Cl26 0.00071 -0.00031 -0.00009
Cl27 0.00002 -0.00182 0.00214
K1 -0.00011 -0.00024 0.00007
K2 -0.00035 0.00071 -0.00021
Ag1 0.00094 0.00146 0.00046
Ag2 0.00207 0.05790 -0.01159
Sn1 0.00129 0.00181 0.00039
Sn2 -0.00060 0.00053 -0.00001
Sn3 -0.00210 0.00041 -0.00178
Sn4 -0.00020 -0.00025 -0.00120
Sn5 -0.00231 -0.00117 0.00057
Sn6 -0.00425 -0.00399 0.00207
Sn7 0.00639 -0.00607 -0.00134
Sn8 -0.00820 -0.00124 -0.00102
Sn9 -0.00168 0.00190 -0.00148
Au1 0.00195 0.00156 0.00031
Au2 -0.00004 0.00014 -0.00014
Au3 0.00032 -0.00011 -0.00020
Tl1 0.00261 -0.00298 -0.00178
Tl2 0.00027 -0.00071 0.00015

Ag2 moved by -0.00047 -0.00431 0.01436
Cl1 -0.00045 0.00092 0.00747
Cl2 0.00053 -0.00055 0.00099
Cl3 -0.00036 -0.00022 0.00036
Cl4 0.00070 0.00155 0.00565
Cl5 -0.00031 -0.00045 -0.00030
Cl6 -0.00015 0.00109 -0.00045
Cl7 -0.00085 -0.00026 -0.00096
Cl8 0.00046 -0.00047 0.00011
Cl9 -0.00096 -0.00019 -0.00029
Cl10 -0.00001 -0.00049 0.00049
Cl11 -0.00027 -0.00138 -0.00013
Cl12 0.00200 0.00051 -0.00192
Cl13 0.00081 0.00037 -0.00133
Cl14 0.00025 0.00085 0.00030
Cl15 0.00225 -0.00021 0.00028
Cl16 0.00015 -0.00023 0.00006
Cl17 0.00018 -0.00055 0.00013
Cl18 0.00009 -0.00031 -0.00079
Cl19 0.00032 -0.00077 -0.00035
Cl20 0.00387 -0.01186 0.01724
Cl21 -0.00059 0.00075 0.00104
Cl22 -0.00176 0.00113 0.00065
Cl23 -0.00143 -0.01530 0.00340
Cl24 0.00029 0.00078 -0.00058
Cl25 0.00180 -0.00205 0.00111
Cl26 0.00025 0.00069 -0.00020
Cl27 -0.00279 0.00015 -0.00096
K1 -0.00018 0.00032 0.00006
K2 0.00022 0.00016 0.00151
Ag1 -0.00051 0.00011 -0.00030
Ag2 -0.00467 0.02639 -0.02827
Sn1 -0.00716 0.00149 -0.00406
Sn2 -0.00045 0.00028 0.00073
Sn3 -0.00079 -0.00002 0.00027
Sn4 -0.00056 0.00061 0.00065
Sn5 -0.00291 -0.00148 0.00099
Sn6 0.00260 0.00396 -0.00181
Sn7 0.00713 -0.00560 -0.00252
Sn8 -0.00302 0.00030 -0.00083
Sn9 0.00200 -0.00086 0.00380
Au1 0.00232 0.00037 -0.00026
Au2 0.00012 0.00022 -0.00003
Au3 0.00032 0.00000 0.00010
Tl1 0.00119 0.00050 -0.00080
Tl2 0.00030 -0.00023 -0.00023

Ag2 moved by 0.00047 0.00431 -0.01436
Cl1 0.00131 -0.00135 -0.00790
Cl2 -0.00152 0.00075 0.00039
Cl3 0.00038 0.00151 -0.00335
Cl4 0.00012 -0.00137 -0.00664
Cl5 -0.00076 -0.00014 -0.00018
Cl6 -0.00082 0.00127 0.00000
Cl7 -0.00083 0.00009 -0.00053
Cl8 0.00035 -0.00047 0.00096
Cl9 0.00134 0.00079 0.00085
Cl10 0.00039 -0.00026 0.00144
Cl11 -0.00030 -0.00081 0.00060
Cl12 0.00125 0.00094 -0.00090
Cl13 0.00025 -0.00062 0.00115
Cl14 0.00019 0.00029 0.00166
Cl15 0.00204 -0.00085 0.00075
Cl16 0.00012 -0.00006 -0.00088
Cl17 -0.00017 -0.00146 0.00094
Cl18 0.00087 0.00023 -0.00152
Cl19 0.00064 0.00026 0.00042
Cl20 -0.00331 0.01310 -0.01728
Cl21 -0.00054 -0.00171 -0.00199
Cl22 -0.00061 -0.00133 0.00105
Cl23 -0.00070 0.01591 -0.00436
Cl24 -0.00007 0.00038 -0.00103
Cl25 -0.00133 -0.00004 -0.00084
Cl26 0.00089 0.00016 0.00136
Cl27 0.00229 -0.00229 0.00273
K1 -0.00016 0.00009 0.00012
K2 -0.00014 0.00023 -0.00224
Ag1 0.00231 0.00136 -0.00011
Ag2 0.00417 -0.02762 0.02880
Sn1 0.00633 -0.00163 0.00510
Sn2 -0.00042 0.00013 -0.00024
Sn3 -0.00177 -0.00058 -0.00257
Sn4 -0.00013 -0.00054 -0.00167
Sn5 -0.00116 0.00018 -0.00112
Sn6 -0.00425 -0.00330 0.00445
Sn7 -0.00762 0.00603 0.00285
Sn8 0.00396 0.00130 0.00443
Sn9 -0.00316 0.00161 -0.00625
Au1 0.00039 0.00050 0.00062
Au2 -0.00021 0.00003 -0.00012
Au3 0.00028 0.00000 -0.00042
Tl1 -0.00004 -0.00072 0.00164
Tl2 0.00019 0.00000 -0.00019

Sn1 moved by 0.01500 -0.00003 -0.00002
Cl1 0.04063 0.00418 0.01760
Cl2 0.01152 -0.01427 -0.00854
Cl3 0.01978 0.01831 -0.02433
Cl4 0.00266 0.00334 0.00073
Cl5 0.00105 -0.00034 -0.00127
Cl6 -0.00012 0.00109 -0.00015
Cl7 -0.00087 -0.00002 -0.00090
Cl8 -0.00062 -0.00057 0.00107
Cl9 -0.00236 0.00015 0.00075
Cl10 0.00017 -0.00083 0.00127
Cl11 0.00021 -0.00207 0.00047
Cl12 0.00269 -0.00020 -0.00270
Cl13 0.00033 0.00023 -0.00040
Cl14 0.00119 0.00214 0.00183
Cl15 0.00443 -0.00180 0.00078
Cl16 0.00242 -0.00191 -0.00006
Cl17 0.00047 -0.00013 0.00069
Cl18 0.00168 -0.00072 -0.00241
Cl19 -0.00042 0.00100 0.00214
Cl20 -0.00300 0.00139 0.00104
Cl21 -0.00109 0.00005 0.00020
Cl22 -0.00228 0.00023 0.00064
Cl23 -0.00823 -0.00095 -0.00104
Cl24 0.00049 0.00282 -0.00235
Cl25 -0.00186 0.00830 0.00011
Cl26 0.00018 0.00102 0.00062
Cl27 -0.00202 -0.00136 -0.00060
K1 0.00027 0.00009 0.00034
K2 0.00264 -0.00049 0.00439
Ag1 0.00123 -0.00009 0.00437
Ag2 0.00942 -0.00018 -0.00702
Sn1 -0.08543 -0.02157 0.01822
Sn2 -0.00142 -0.00038 0.00116
Sn3 0.00188 -0.00368 -0.00450
Sn4 -0.00244 0.00166 -0.00029
Sn5 -0.00503 -0.00509 -0.00091
Sn6 -0.00680 -0.00315 0.00153
Sn7 0.00533 0.00131 -0.00127
Sn8 0.00969 -0.01322 0.00034
Sn9 0.00060 -0.00087 -0.00044
Au1 0.00328 0.01543 0.00022
Au2 -0.00017 0.00038 -0.00002
Au3 0.00014 -0.00034 -0.00068
Tl1 0.00056 0.00865 0.00200
Tl2 -0.00078 0.00249 -0.00264

Sn1 moved by -0.01500 0.00003 0.00002
Cl1 -0.04385 -0.00463 -0.01945
Cl2 -0.01272 0.01457 0.00997
Cl3 -0.01965 -0.01743 0.02183
Cl4 -0.00201 -0.00334 -0.00176
Cl5 -0.00211 -0.00026 0.00078
Cl6 -0.00085 0.00126 -0.00030
Cl7 -0.00081 -0.00015 -0.00059
Cl8 0.00144 -0.00036 0.00000
Cl9 0.00275 0.00045 -0.00015
Cl10 0.00021 0.00008 0.00066
Cl11 -0.00079 -0.00013 0.00000
Cl12 0.00055 0.00165 -0.00011
Cl13 0.00073 -0.00049 0.00024
Cl14 -0.00075 -0.00101 0.00011
Cl15 -0.00017 0.00076 0.00024
Cl16 -0.00217 0.00163 -0.00076
Cl17 -0.00045 -0.00186 0.00036
Cl18 -0.00072 0.00063 0.00012
Cl19 0.00139 -0.00149 -0.00203
Cl20 0.00439 -0.00129 -0.00026
Cl21 -0.00004 -0.00100 -0.00114
Cl22 -0.00008 -0.00044 0.00107
Cl23 0.00613 0.00202 0.00024
Cl24 -0.00026 -0.00162 0.00070
Cl25 0.00279 -0.01033 0.00030
Cl26 0.00096 -0.00017 0.00055
Cl27 0.00160 -0.00083 0.00223
K1 -0.00062 0.00031 -0.00015
K2 -0.00256 0.00089 -0.00514
Ag1 0.00058 0.00156 -0.00470
Ag2 -0.01035 -0.00030 0.00639
Sn1 0.08811 0.02227 -0.01609
Sn2 0.00055 0.00080 -0.00066
Sn3 -0.00449 0.00302 0.00218
Sn4 0.00177 -0.00158 -0.00073
Sn5 0.00098 0.00378 0.00083
Sn6 0.00522 0.00382 0.00106
Sn7 -0.00591 -0.00081 0.00163
Sn8 -0.00870 0.01455 0.00319
Sn9 -0.00177 0.00161 -0.00205
Au1 -0.00075 -0.01480 0.00013
Au2 0.00008 -0.00012 -0.00012
Au3 0.00045 0.00035 0.00037
Tl1 0.00066 -0.00890 -0.00117
Tl2 0.00125 -0.00268 0.00218

Sn1 moved by -0.00268 0.01476 0.00003
Cl1 0.00279 0.00829 0.00007
Cl2 -0.01437 0.07281 0.03762
Cl3 0.01681 0.03644 -0.03717
Cl4 0.00295 0.00207 -0.00234
Cl5 -0.00043 0.00122 -0.00130
Cl6 -0.00054 0.00173 -0.00001
Cl7 -0.00073 -0.00030 -0.00107
Cl8 0.00168 0.00077 -0.00046
Cl9 0.00146 0.00094 -0.00007
Cl10 -0.00002 -0.00055 0.00061
Cl11 -0.00053 -0.00104 0.00014
Cl12 0.00135 0.00077 -0.00167
Cl13 0.00045 -0.00018 0.00037
Cl14 0.00083 0.00061 0.00471
Cl15 0.00534 -0.00462 0.00156
Cl16 0.00300 -0.00460 0.00019
Cl17 -0.00128 -0.00423 0.00160
Cl18 0.00086 -0.00214 -0.00578
Cl19 -0.00031 0.00328 0.00091
Cl20 -0.00215 0.00156 0.00073
Cl21 -0.00170 -0.00281 -0.00252
Cl22 -0.00319 -0.00434 0.00195
Cl23 0.00080 0.00229 0.00052
Cl24 0.00015 -0.00060 0.00034
Cl25 -0.00260 0.00329 -0.00072
Cl26 0.00033 0.00080 0.00128
Cl27 0.00044 -0.00072 0.00120
K1 -0.00008 0.00071 0.00063
K2 -0.00081 -0.00011 -0.00214
Ag1 0.00042 0.00038 -0.00213
Ag2 -0.00299 -0.00230 0.00181
Sn1 -0.00765 -0.19587 -0.00277
Sn2 -0.00078 -0.00065 0.00130
Sn3 -0.00567 -0.00551 0.00360
Sn4 0.00028 0.00045 0.00140
Sn5 -0.00519 0.01042 -0.00996
Sn6 -0.00694 0.00863 0.00993
Sn7 0.00841 0.00634 -0.00069
Sn8 -0.00709 0.00485 -0.00111
Sn9 -0.00061 -0.00031 -0.00233
Au1 0.01007 0.05270 0.00265
Au2 -0.00023 0.00027 -0.00024
Au3 -0.00038 0.00100 0.00026
Tl1 0.00790 0.00472 0.00179
Tl2 -0.00004 0.00353 -0.00269

Sn1 moved by 0.00268 -0.01476 -0.00003
Cl1 -0.00227 -0.00855 -0.00011
Cl2 0.01451 -0.07701 -0.03944
Cl3 -0.01752 -0.03573 0.03554
Cl4 -0.00219 -0.00198 0.00129
Cl5 -0.00066 -0.00178 0.00082
Cl6 -0.00044 0.00064 -0.00043
Cl7 -0.00095 0.00012 -0.00042
Cl8 -0.00088 -0.00172 0.00152
Cl9 -0.00109 -0.00035 0.00063
Cl10 0.00040 -0.00021 0.00132
Cl11 -0.00004 -0.00116 0.00033
Cl12 0.00189 0.00067 -0.00114
Cl13 0.00062 -0.00008 -0.00053
Cl14 -0.00037 0.00055 -0.00266
Cl15 -0.00101 0.00351 -0.00051
Cl16 -0.00270 0.00427 -0.00103
Cl17 0.00129 0.00217 -0.00050
Cl18 0.00011 0.00202 0.00340
Cl19 0.00128 -0.00378 -0.00086
Cl20 0.00340 -0.00137 0.00007
Cl21 0.00055 0.00182 0.00155
Cl22 0.00082 0.00408 -0.00023
Cl23 -0.00286 -0.00130 -0.00133
Cl24 0.00007 0.00173 -0.00197
Cl25 0.00331 -0.00553 0.00104
Cl26 0.00081 0.00005 -0.00010
Cl27 -0.00082 -0.00147 0.00048
K1 -0.00026 -0.00030 -0.00043
K2 0.00091 0.00049 0.00144
Ag1 0.00138 0.00111 0.00170
Ag2 0.00211 0.00177 -0.00251
Sn1 0.00521 0.19709 0.00551
Sn2 -0.00008 0.00106 -0.00082
Sn3 0.00312 0.00494 -0.00588
Sn4 -0.00098 -0.00036 -0.00242
Sn5 0.00104 -0.01158 0.00960
Sn6 0.00517 -0.00787 -0.00707
Sn7 -0.00868 -0.00583 0.00103
Sn8 0.00806 -0.00316 0.00474
Sn9 -0.00061 0.00105 -0.00021
Au1 -0.00653 -0.04845 -0.00222
Au2 0.00014 -0.00002 0.00009
Au3 0.00097 -0.00098 -0.00057
Tl1 -0.00678 -0.00490 -0.00095
Tl2 0.00051 -0.00368 0.00223

Sn1 moved by -0.00047 -0.00431 0.01436
Cl1 0.01116 -0.00153 0.01432
Cl2 -0.00469 0.01589 0.02029
Cl3 -0.03165 -0.04880 0.06912
Cl4 -0.00101 -0.00323 0.00037
Cl5 0.00038 -0.00146 -0.00280
Cl6 -0.00014 0.00011 -0.00145
Cl7 -0.00111 -0.00067 -0.00172
Cl8 0.00135 -0.00055 -0.00103
Cl9 0.00008 -0.00060 0.00097
Cl10 0.00009 0.00018 -0.00026
Cl11 0.00001 -0.00121 -0.00232
Cl12 0.00196 0.00030 -0.00193
Cl13 0.00085 0.00011 -0.00106
Cl14 0.00004 0.00167 -0.00009
Cl15 0.00183 -0.00042 0.00062
Cl16 -0.00247 0.00304 -0.00023
Cl17 0.00006 -0.00091 -0.00007
Cl18 -0.00020 0.00187 0.00245
Cl19 0.00251 -0.00253 -0.00152
Cl20 0.00006 0.00054 0.00096
Cl21 -0.00030 0.00043 0.00080
Cl22 -0.00081 0.00098 0.00086
Cl23 -0.00111 0.00133 0.00142
Cl24 -0.00117 0.00174 0.00008
Cl25 -0.00063 0.00071 0.00383
Cl26 0.00133 -0.00067 -0.00081
Cl27 -0.00126 -0.00112 -0.00031
K1 -0.00008 0.00051 0.00048
K2 0.00092 -0.00017 0.00203
Ag1 0.00260 0.00027 0.00213
Ag2 0.00085 0.00070 -0.00485
Sn1 0.02639 0.06029 -0.11084
Sn2 -0.00151 0.00143 0.00528
Sn3 -0.00577 0.00429 0.00410
Sn4 0.00046 0.00057 0.00200
Sn5 -0.00015 -0.00601 0.00252
Sn6 0.00305 0.00299 -0.00173
Sn7 -0.00284 -0.00267 -0.00178
Sn8 0.00137 -0.00489 -0.00396
Sn9 -0.00068 0.00123 0.00165
Au1 -0.00125 -0.01571 0.00029
Au2 -0.00047 -0.00010 -0.00002
Au3 0.00034 0.00049 0.00072
Tl1 0.00065 -0.00089 -0.00580
Tl2 0.00093 -0.00753 0.00728

Sn1 moved by 0.00047 0.00431 -0.01436
Cl1 -0.01107 0.00121 -0.01443
Cl2 0.00372 -0.01593 -0.01872
Cl3 0.02920 0.04644 -0.06764
Cl4 0.00170 0.00324 -0.00138
Cl5 -0.00146 0.00085 0.00230
Cl6 -0.00083 0.00225 0.00100
Cl7 -0.00057 0.00049 0.00023
Cl8 -0.00055 -0.00038 0.00210
Cl9 0.00029 0.00121 -0.00042
Cl10 0.00029 -0.00093 0.00219
Cl11 -0.00059 -0.00096 0.00280
Cl12 0.00129 0.00114 -0.00089
Cl13 0.00021 -0.00037 0.00090
Cl14 0.00042 -0.00055 0.00205
Cl15 0.00246 -0.00064 0.00040
Cl16 0.00275 -0.00333 -0.00058
Cl17 -0.00005 -0.00110 0.00113
Cl18 0.00116 -0.00197 -0.00476
Cl19 -0.00160 0.00209 0.00161
Cl20 0.00129 -0.00040 -0.00017
Cl21 -0.00083 -0.00139 -0.00174
Cl22 -0.00156 -0.00122 0.00084
Cl23 -0.00093 -0.00029 -0.00220
Cl24 0.00137 -0.00059 -0.00168
Cl25 0.00118 -0.00285 -0.00352
Cl26 -0.00018 0.00152 0.00199
Cl27 0.00087 -0.00107 0.00198
K1 -0.00026 -0.00009 -0.00030
K2 -0.00084 0.00056 -0.00274
Ag1 -0.00077 0.00121 -0.00254
Ag2 -0.00176 -0.00120 0.00416
Sn1 -0.02448 -0.05650 0.10704
Sn2 0.00063 -0.00101 -0.00474
Sn3 0.00325 -0.00502 -0.00640
Sn4 -0.00116 -0.00051 -0.00301
Sn5 -0.00396 0.00477 -0.00264
Sn6 -0.00469 -0.00235 0.00434
Sn7 0.00234 0.00311 0.00215
Sn8 -0.00047 0.00651 0.00751
Sn9 -0.00053 -0.00047 -0.00417
Au1 0.00396 0.01665 0.00022
Au2 0.00038 0.00035 -0.00013
Au3 0.00025 -0.00049 -0.00102
Tl1 0.00054 0.00071 0.00661
Tl2 -0.00045 0.00730 -0.00769

Sn2 moved by 0.01500 -0.00003 -0.00002
Cl1 0.00063 -0.00021 0.00028
Cl2 -0.00049 0.00060 0.00110
Cl3 0.00046 0.00085 -0.00144
Cl4 0.00073 0.00062 -0.00179
Cl5 0.02327 0.00391 -0.03414
Cl6 0.02544 -0.03546 0.00266
Cl7 0.09691 0.04543 0.03675
Cl8 0.00200 -0.00058 -0.00131
Cl9 0.00152 0.00026 0.00127
Cl10 -0.00216 0.00054 -0.00081
Cl11 -0.00064 0.00234 -0.00002
Cl12 -0.00207 0.00098 0.00021
Cl13 -0.00319 -0.00066 0.00178
Cl14 0.00026 0.00091 0.00398
Cl15 0.00237 -0.00083 0.00187
Cl16 0.00073 -0.00038 -0.00014
Cl17 0.00114 -0.00072 0.00202
Cl18 0.00120 0.00080 -0.00303
Cl19 0.00048 0.00097 0.00014
Cl20 0.00047 0.00028 0.00035
Cl21 -0.00062 -0.00028 0.00002
Cl22 -0.00080 0.00041 0.00037
Cl23 -0.00137 0.00053 -0.00033
Cl24 0.00009 0.00095 -0.00014
Cl25 0.00036 -0.00096 0.00066
Cl26 -0.00030 -0.00278 -0.00009
Cl27 -0.00495 -0.00054 -0.00149
K1 0.00099 0.00474 -0.00311
K2 0.00097 0.00060 -0.00043
Ag1 0.00509 -0.00246 -0.00406
Ag2 0.00012 0.00003 -0.00024
Sn1 -0.00142 -0.00061 -0.00080
Sn2 -0.22245 0.00107 0.02027
Sn3 -0.00483 -0.00212 0.00004
Sn4 0.00882 -0.00909 -0.00252
Sn5 -0.00295 -0.00167 -0.00404
Sn6 -0.00407 0.00121 0.00343
Sn7 -0.00072 -0.00094 0.00022
Sn8 0.00086 0.00074 0.00093
Sn9 0.01504 0.00638 0.00136
Au1 0.00072 0.00055 0.00026
Au2 0.06546 -0.00987 -0.01500
Au3 -0.00281 -0.00364 -0.00444
Tl1 0.00103 -0.00012 0.00008
Tl2 -0.00132 -0.00176 -0.00069

Sn2 moved by -0.01500 0.00003 0.00002
Cl1 -0.00017 -0.00008 -0.00037
Cl2 -0.00051 -0.00039 0.00028
Cl3 -0.00044 0.00045 -0.00156
Cl4 -0.00007 -0.00061 0.00078
Cl5 -0.02448 -0.00437 0.03304
Cl6 -0.02644 0.03694 -0.00314
Cl7 -0.09431 -0.04235 -0.03578
Cl8 -0.00120 -0.00038 0.00240
Cl9 -0.00115 0.00033 -0.00073
Cl10 0.00254 -0.00130 0.00273
Cl11 0.00007 -0.00455 0.00048
Cl12 0.00532 0.00046 -0.00302
Cl13 0.00425 0.00041 -0.00194
Cl14 0.00017 0.00023 -0.00206
Cl15 0.00192 -0.00022 -0.00087
Cl16 -0.00046 0.00009 -0.00069
Cl17 -0.00114 -0.00129 -0.00092
Cl18 -0.00028 -0.00089 0.00071
Cl19 0.00048 -0.00149 -0.00007
Cl20 0.00088 -0.00014 0.00044
Cl21 -0.00051 -0.00069 -0.00098
Cl22 -0.00155 -0.00063 0.00133
Cl23 -0.00069 0.00050 -0.00046
Cl24 0.00013 0.00019 -0.00150
Cl25 0.00014 -0.00115 -0.00041
Cl26 0.00145 0.00369 0.00128
Cl27 0.00458 -0.00163 0.00319
K1 -0.00135 -0.00434 0.00328
K2 -0.00088 -0.00021 -0.00029
Ag1 -0.00335 0.00394 0.00368
Ag2 -0.00104 -0.00053 -0.00042
Sn1 0.00057 0.00046 0.00185
Sn2 0.22192 -0.00417 -0.02293
Sn3 0.00228 0.00155 -0.00234
Sn4 -0.00964 0.00941 0.00157
Sn5 -0.00107 0.00038 0.00394
Sn6 0.00249 -0.00055 -0.00076
Sn7 0.00021 0.00140 0.00014
Sn8 0.00005 0.00085 0.00267
Sn9 -0.01648 -0.00578 -0.00394
Au1 0.00198 0.00030 0.00010
Au2 -0.06975 0.01106 0.01613
Au3 0.00354 0.00360 0.00409
Tl1 0.00012 -0.00009 0.00075
Tl2 0.00185 0.00157 0.00029

Sn2 moved by -0.00268 0.01476 0.00003
Cl1 0.00023 -0.00008 -0.00013
Cl2 -0.00037 -0.00022 0.00001
Cl3 0.00031 0.00165 -0.00342
Cl4 0.00082 0.00048 0.00009
Cl5 -0.00130 0.00954 -0.00260
Cl6 -0.03831 0.08745 -0.01209
Cl7 0.02979 0.02413 0.01256
Cl8 0.00014 -0.00258 0.00165
Cl9 -0.00045 0.00003 -0.00057
Cl10 -0.00037 -0.00169 0.00113
Cl11 -0.00019 -0.00362 0.00057
Cl12 -0.00039 0.00041 -0.00075
Cl13 0.00277 0.00147 -0.00149
Cl14 0.00018 0.00335 0.00210
Cl15 0.00209 0.00013 0.00021
Cl16 0.00088 -0.00190 -0.00105
Cl17 0.00056 -0.00021 0.00077
Cl18 0.00317 -0.00033 0.00308
Cl19 0.00090 -0.00337 0.00002
Cl20 0.00061 0.00025 0.00046
Cl21 -0.00050 -0.00055 -0.00028
Cl22 -0.00105 0.00013 0.00061
Cl23 -0.00077 0.00055 -0.00060
Cl24 0.00129 -0.00236 -0.00397
Cl25 -0.00015 -0.00033 0.00005
Cl26 -0.00008 0.00301 0.00129
Cl27 0.00354 0.00011 0.00252
K1 0.00198 0.00397 -0.00243
K2 0.00017 0.00065 -0.00054
Ag1 -0.00743 0.00082 0.01137
Ag2 -0.00071 -0.00064 -0.00037
Sn1 -0.00083 -0.00093 0.00171
Sn2 0.04003 -0.13861 -0.01811
Sn3 -0.00038 0.00528 -0.00113
Sn4 -0.00539 0.00737 -0.00009
Sn5 -0.00276 -0.00349 -0.00211
Sn6 -0.00187 0.00054 -0.00583
Sn7 -0.00019 -0.00029 0.00032
Sn8 -0.00027 0.00020 0.00423
Sn9 -0.00391 -0.00498 -0.00247
Au1 0.00146 0.00007 -0.00061
Au2 -0.02804 0.00320 0.00680
Au3 0.00120 0.00334 0.00404
Tl1 0.00059 0.00024 0.00106
Tl2 0.00299 0.00782 0.00400

Sn2 moved by 0.00268 -0.01476 -0.00003
Cl1 0.00024 -0.00022 0.00005
Cl2 -0.00062 0.00042 0.00137
Cl3 -0.00030 -0.00037 0.00044
Cl4 -0.00013 -0.00043 -0.00111
Cl5 0.00011 -0.01026 0.00250
Cl6 0.04030 -0.09195 0.01194
Cl7 -0.03087 -0.02440 -0.01383
Cl8 0.00065 0.00164 -0.00058
Cl9 0.00082 0.00057 0.00113
Cl10 0.00077 0.00094 0.00080
Cl11 -0.00037 0.00147 -0.00012
Cl12 0.00364 0.00104 -0.00206
Cl13 -0.00173 -0.00174 0.00133
Cl14 0.00026 -0.00224 -0.00013
Cl15 0.00221 -0.00119 0.00081
Cl16 -0.00062 0.00162 0.00025
Cl17 -0.00056 -0.00180 0.00032
Cl18 -0.00216 0.00027 -0.00527
Cl19 0.00006 0.00288 0.00005
Cl20 0.00074 -0.00011 0.00033
Cl21 -0.00064 -0.00041 -0.00067
Cl22 -0.00131 -0.00036 0.00110
Cl23 -0.00130 0.00048 -0.00020
Cl24 -0.00109 0.00352 0.00238
Cl25 0.00065 -0.00178 0.00020
Cl26 0.00123 -0.00218 -0.00012
Cl27 -0.00393 -0.00230 -0.00083
K1 -0.00228 -0.00358 0.00262
K2 -0.00008 -0.00026 -0.00019
Ag1 0.00928 0.00070 -0.01186
Ag2 -0.00020 0.00015 -0.00028
Sn1 -0.00003 0.00080 -0.00067
Sn2 -0.04408 0.14642 0.01759
Sn3 -0.00213 -0.00588 -0.00117
Sn4 0.00463 -0.00732 -0.00090
Sn5 -0.00130 0.00220 0.00199
Sn6 0.00026 0.00000 0.00836
Sn7 -0.00030 0.00075 0.00005
Sn8 0.00120 0.00140 -0.00066
Sn9 0.00272 0.00576 -0.00006
Au1 0.00124 0.00078 0.00095
Au2 0.02750 -0.00320 -0.00683
Au3 -0.00055 -0.00335 -0.00433
Tl1 0.00056 -0.00046 -0.00024
Tl2 -0.00251 -0.00804 -0.00443

Sn2 moved by -0.00047 -0.00431 0.01436
Cl1 -0.00081 -0.00020 -0.00114
Cl2 0.00004 -0.00150 -0.00103
Cl3 -0.00041 -0.00017 -0.00343
Cl4 -0.00097 0.00002 -0.00083
Cl5 -0.03460 -0.01097 0.08526
Cl6 0.00874 -0.02373 0.01285
Cl7 0.01819 0.00598 0.01648
Cl8 0.00017 -0.00043 0.00083
Cl9 -0.00065 0.00044 -0.00114
Cl10 0.00009 -0.00016 0.00161
Cl11 -0.00001 -0.00163 0.00099
Cl12 0.00156 0.00069 -0.00178
Cl13 0.00066 0.00034 0.00024
Cl14 0.00057 -0.00266 -0.00129
Cl15 0.00178 0.00011 -0.00077
Cl16 -0.00217 0.00285 -0.00050
Cl17 0.00389 -0.00087 0.00027
Cl18 -0.00237 0.00090 -0.00112
Cl19 0.00068 -0.00073 -0.00080
Cl20 0.00090 0.00010 -0.00013
Cl21 -0.00043 -0.00024 -0.00144
Cl22 -0.00077 0.00081 -0.00048
Cl23 -0.00106 0.00023 -0.00066
Cl24 -0.00009 0.00227 0.00040
Cl25 0.00112 -0.00331 -0.00186
Cl26 0.00042 0.00158 0.00160
Cl27 0.00261 -0.00181 0.00455
K1 -0.00288 -0.00357 -0.00276
K2 0.00000 -0.00019 0.00024
Ag1 -0.00166 0.00680 -0.00507
Ag2 -0.00007 0.00016 0.00027
Sn1 0.00065 0.00141 0.00567
Sn2 0.02490 0.02790 -0.12289
Sn3 -0.00043 0.00050 0.00041
Sn4 -0.00317 0.00266 -0.00359
Sn5 -0.00438 -0.00325 0.00715
Sn6 0.00645 -0.00789 0.00885
Sn7 -0.00115 -0.00089 0.00294
Sn8 -0.00008 0.00263 0.00306
Sn9 -0.00208 -0.00007 -0.00746
Au1 0.00186 0.00071 0.00108
Au2 -0.01552 0.00280 0.00653
Au3 -0.00050 0.00439 0.00051
Tl1 0.00079 0.00027 0.00175
Tl2 0.00020 -0.00231 -0.00337

Sn2 moved by 0.00047 0.00431 -0.01436
Cl1 0.00129 -0.00009 0.00105
Cl2 -0.00104 0.00171 0.00242
Cl3 0.00044 0.00148 0.00045
Cl4 0.00167 0.00002 -0.00020
Cl5 0.03618 0.01107 -0.09218
Cl6 -0.00960 0.02591 -0.01368
Cl7 -0.02007 -0.00617 -0.01839
Cl8 0.00063 -0.00051 0.00025
Cl9 0.00104 0.00015 0.00172
Cl10 0.00030 -0.00059 0.00032
Cl11 -0.00056 -0.00055 -0.00053
Cl12 0.00171 0.00075 -0.00104
Cl13 0.00042 -0.00060 -0.00039
Cl14 -0.00009 0.00376 0.00327
Cl15 0.00253 -0.00118 0.00180
Cl16 0.00246 -0.00316 -0.00032
Cl17 -0.00380 -0.00117 0.00079
Cl18 0.00336 -0.00099 -0.00120
Cl19 0.00027 0.00025 0.00088
Cl20 0.00045 0.00005 0.00092
Cl21 -0.00071 -0.00073 0.00048
Cl22 -0.00160 -0.00104 0.00219
Cl23 -0.00100 0.00080 -0.00014
Cl24 0.00032 -0.00112 -0.00204
Cl25 -0.00064 0.00122 0.00212
Cl26 0.00073 -0.00075 -0.00043
Cl27 -0.00302 -0.00036 -0.00291
K1 0.00255 0.00399 0.00299
K2 0.00008 0.00058 -0.00098
Ag1 0.00345 -0.00534 0.00474
Ag2 -0.00085 -0.00066 -0.00092
Sn1 -0.00151 -0.00156 -0.00466
Sn2 -0.02856 -0.02805 0.13074
Sn3 -0.00210 -0.00110 -0.00275
Sn4 0.00249 -0.00262 0.00257
Sn5 0.00025 0.00191 -0.00721
Sn6 -0.00813 0.00860 -0.00627
Sn7 0.00066 0.00134 -0.00258
Sn8 0.00102 -0.00104 0.00054
Sn9 0.00090 0.00084 0.00496
Au1 0.00084 0.00014 -0.00072
Au2 0.01551 -0.00249 -0.00688
Au3 0.00107 -0.00432 -0.00088
Tl1 0.00036 -0.00049 -0.00092
Tl2 0.00030 0.00213 0.00300

Sn3 moved by 0.01500 -0.00003 -0.00002
Cl1 -0.00266 0.00001 -0.00075
Cl2 -0.00203 0.00153 0.00356
Cl3 -0.00073 0.00026 -0.00016
Cl4 -0.00019 -0.00036 -0.00044
Cl5 0.00047 -0.00004 -0.00110
Cl6 0.00063 0.00002 -0.00078
Cl7 0.00269 0.00128 -0.00064
Cl8 0.04412 0.02487 -0.04102
Cl9 0.06966 -0.00028 0.04421
Cl10 -0.00145 -0.00079 -0.00012
Cl11 -0.00218 -0.00455 -0.00068
Cl12 -0.00238 0.00060 0.00041
Cl13 -0.00099 -0.00178 0.00112
Cl14 -0.00045 0.00049 0.00113
Cl15 0.00127 -0.00036 0.00086
Cl16 -0.00031 0.00027 -0.00059
Cl17 -0.00006 -0.00364 0.00313
Cl18 0.00096 0.00037 -0.00065
Cl19 0.01715 -0.02758 -0.00885
Cl20 0.00226 -0.00096 0.00012
Cl21 0.00000 0.00040 0.00056
Cl22 -0.00047 0.00097 0.00034
Cl23 -0.00183 0.00084 -0.00124
Cl24 0.00148 0.00045 -0.00350
Cl25 0.00230 -0.00247 -0.00040
Cl26 -0.00027 -0.00122 0.00041
Cl27 -0.00111 -0.00131 0.00010
K1 0.00083 -0.00259 -0.00282
K2 0.00828 0.00402 -0.00080
Ag1 0.00025 0.00215 0.00018
Ag2 0.00047 0.00076 0.00052
Sn1 0.00276 -0.00390 -0.00526
Sn2 -0.00397 0.00043 0.00107
Sn3 -0.16716 -0.03764 -0.01167
Sn4 0.01160 0.00593 0.00190
Sn5 0.00013 -0.00001 -0.00078
Sn6 -0.00010 0.00016 0.00055
Sn7 -0.00400 -0.00174 -0.00155
Sn8 -0.00470 -0.00192 0.01169
Sn9 0.00261 0.00286 -0.00143
Au1 0.00093 -0.00020 0.00028
Au2 -0.00144 0.00076 0.00148
Au3 0.02368 0.04511 0.00989
Tl1 0.00445 -0.00075 0.00037
Tl2 -0.00051 -0.00043 0.00136

Sn3 moved by -0.01500 0.00003 0.00002
Cl1 0.00315 -0.00031 0.00066
Cl2 0.00105 -0.00136 -0.00225
Cl3 0.00075 0.00103 -0.00283
Cl4 0.00087 0.00039 -0.00058
Cl5 -0.00155 -0.00054 0.00062
Cl6 -0.00161 0.00235 0.00033
Cl7 -0.00435 -0.00147 -0.00086
Cl8 -0.04235 -0.02485 0.04013
Cl9 -0.06618 0.00042 -0.04040
Cl10 0.00183 0.00007 0.00206
Cl11 0.00166 0.00246 0.00120
Cl12 0.00559 0.00088 -0.00320
Cl13 0.00206 0.00152 -0.00128
Cl14 0.00088 0.00064 0.00084
Cl15 0.00303 -0.00069 0.00016
Cl16 0.00058 -0.00055 -0.00023
Cl17 0.00006 0.00166 -0.00208
Cl18 -0.00001 -0.00045 -0.00166
Cl19 -0.01585 0.02720 0.00901
Cl20 -0.00091 0.00110 0.00067
Cl21 -0.00113 -0.00135 -0.00151
Cl22 -0.00188 -0.00119 0.00137
Cl23 -0.00023 0.00019 0.00045
Cl24 -0.00127 0.00070 0.00187
Cl25 -0.00182 0.00038 0.00066
Cl26 0.00144 0.00206 0.00076
Cl27 0.00072 -0.00087 0.00157
K1 -0.00118 0.00301 0.00302
K2 -0.00815 -0.00358 0.00006
Ag1 0.00156 -0.00068 -0.00058
Ag2 -0.00139 -0.00126 -0.00118
Sn1 -0.00361 0.00385 0.00632
Sn2 0.00313 -0.00003 -0.00057
Sn3 0.16032 0.03770 0.00855
Sn4 -0.01234 -0.00605 -0.00299
Sn5 -0.00418 -0.00131 0.00065
Sn6 -0.00153 0.00050 0.00210
Sn7 0.00349 0.00216 0.00188
Sn8 0.00566 0.00352 -0.00812
Sn9 -0.00383 -0.00211 -0.00108
Au1 0.00177 0.00107 0.00008
Au2 0.00134 -0.00054 -0.00166
Au3 -0.02325 -0.04641 -0.01061
Tl1 -0.00332 0.00054 0.00046
Tl2 0.00101 0.00020 -0.00180

Sn3 moved by -0.00268 0.01476 0.00003
Cl1 0.00166 0.00052 0.00053
Cl2 -0.00155 0.00395 0.00219
Cl3 0.00056 0.00221 -0.00224
Cl4 0.00087 0.00058 -0.00100
Cl5 0.00017 -0.00041 -0.00191
Cl6 0.00112 -0.00282 0.00007
Cl7 -0.00216 -0.00119 -0.00164
Cl8 0.01714 0.02083 -0.02090
Cl9 -0.01310 0.00964 -0.00911
Cl10 -0.00081 0.00113 -0.00053
Cl11 -0.00158 0.00484 0.00000
Cl12 0.00176 0.00153 -0.00156
Cl13 -0.00096 -0.00088 0.00198
Cl14 0.00100 -0.00083 0.00123
Cl15 0.00275 -0.00200 0.00128
Cl16 0.00073 -0.00079 -0.00016
Cl17 -0.00114 0.00226 -0.00088
Cl18 0.00060 -0.00042 -0.00318
Cl19 -0.03148 0.12824 0.04133
Cl20 -0.00024 0.00003 -0.00063
Cl21 -0.00125 -0.00144 -0.00145
Cl22 -0.00167 -0.00151 0.00133
Cl23 -0.00058 0.00064 0.00033
Cl24 -0.00046 0.00050 0.00142
Cl25 -0.00049 0.00020 0.00035
Cl26 0.00052 -0.00080 0.00056
Cl27 -0.00079 -0.00123 0.00049
K1 -0.00024 -0.00089 0.00037
K2 0.00135 -0.00136 0.00060
Ag1 0.00134 0.00082 -0.00077
Ag2 -0.00043 -0.00111 -0.00039
Sn1 -0.00431 -0.00521 0.00447
Sn2 -0.00159 0.00541 0.00243
Sn3 -0.00721 -0.23248 -0.03470
Sn4 0.00753 -0.00725 0.00381
Sn5 -0.00272 0.00470 -0.00064
Sn6 -0.00142 0.00067 0.00291
Sn7 0.00134 0.00497 0.00326
Sn8 0.00185 0.00170 -0.00436
Sn9 0.00207 0.00268 -0.00261
Au1 0.00089 0.00016 0.00014
Au2 0.00044 0.00038 0.00105
Au3 0.03043 0.06397 0.01740
Tl1 0.00008 0.00057 -0.00018
Tl2 -0.00003 -0.00050 -0.00074

Sn3 moved by 0.00268 -0.01476 -0.00003
Cl1 -0.00117 -0.00081 -0.00061
Cl2 0.00055 -0.00375 -0.00082
Cl3 -0.00054 -0.00091 -0.00075
Cl4 -0.00018 -0.00055 -0.00003
Cl5 -0.00126 -0.00018 0.00145
Cl6 -0.00210 0.00518 -0.00050
Cl7 0.00051 0.00102 0.00017
Cl8 -0.01619 -0.02203 0.02190
Cl9 0.01340 -0.00888 0.00971
Cl10 0.00121 -0.00189 0.00248
Cl11 0.00098 -0.00702 0.00046
Cl12 0.00151 -0.00010 -0.00127
Cl13 0.00202 0.00063 -0.00213
Cl14 -0.00054 0.00197 0.00074
Cl15 0.00155 0.00094 -0.00027
Cl16 -0.00046 0.00049 -0.00066
Cl17 0.00119 -0.00437 0.00201
Cl18 0.00036 0.00033 0.00088
Cl19 0.02987 -0.12063 -0.03766
Cl20 0.00158 0.00011 0.00141
Cl21 0.00012 0.00048 0.00050
Cl22 -0.00069 0.00128 0.00037
Cl23 -0.00148 0.00039 -0.00111
Cl24 0.00067 0.00066 -0.00303
Cl25 0.00097 -0.00228 -0.00009
Cl26 0.00064 0.00169 0.00061
Cl27 0.00040 -0.00095 0.00119
K1 -0.00011 0.00135 -0.00017
K2 -0.00130 0.00172 -0.00135
Ag1 0.00049 0.00064 0.00035
Ag2 -0.00048 0.00060 -0.00027
Sn1 0.00344 0.00505 -0.00347
Sn2 0.00072 -0.00501 -0.00197
Sn3 0.00937 0.22645 0.02987
Sn4 -0.00836 0.00741 -0.00487
Sn5 -0.00137 -0.00604 0.00055
Sn6 -0.00023 -0.00001 -0.00026
Sn7 -0.00185 -0.00452 -0.00290
Sn8 -0.00089 -0.00007 0.00790
Sn9 -0.00330 -0.00196 0.00007
Au1 0.00181 0.00067 0.00021
Au2 -0.00056 -0.00017 -0.00125
Au3 -0.03190 -0.06643 -0.01872
Tl1 0.00107 -0.00076 0.00101
Tl2 0.00052 0.00027 0.00032

Sn3 moved by -0.00047 -0.00431 0.01436
Cl1 -0.00037 -0.00096 -0.00042
Cl2 0.00185 -0.00231 0.00012
Cl3 0.00040 0.00104 -0.00356
Cl4 0.00008 -0.00038 -0.00122
Cl5 -0.00064 -0.00034 -0.00139
Cl6 -0.00129 0.00299 -0.00034
Cl7 -0.00223 -0.00142 -0.00071
Cl8 -0.04334 -0.03593 0.06520
Cl9 0.04630 -0.00487 0.04524
Cl10 0.00101 -0.00100 0.00147
Cl11 -0.00062 -0.00327 0.00056
Cl12 0.00106 -0.00019 0.00062
Cl13 0.00207 0.00175 -0.00109
Cl14 0.00081 0.00108 0.00239
Cl15 0.00187 -0.00002 0.00103
Cl16 -0.00008 0.00006 -0.00160
Cl17 0.00201 -0.00630 0.00429
Cl18 -0.00017 -0.00099 -0.00441
Cl19 -0.00232 0.00597 0.01107
Cl20 0.00150 -0.00091 -0.00007
Cl21 -0.00061 -0.00062 -0.00212
Cl22 -0.00061 0.00092 0.00057
Cl23 -0.00198 0.00006 -0.00202
Cl24 0.00137 0.00173 -0.00786
Cl25 0.00067 -0.00137 -0.00220
Cl26 0.00149 0.00285 0.00012
Cl27 -0.00028 -0.00079 -0.00014
K1 -0.00175 0.00381 0.00565
K2 -0.00273 0.00065 -0.00671
Ag1 0.00096 0.00012 0.00253
Ag2 -0.00004 0.00063 0.00126
Sn1 -0.00277 0.00584 0.00621
Sn2 0.00134 -0.00110 0.00123
Sn3 0.00160 0.03607 -0.13385
Sn4 0.00186 0.00354 -0.00248
Sn5 -0.00183 -0.00126 -0.00157
Sn6 -0.00041 0.00070 0.00543
Sn7 -0.00126 0.00046 0.00182
Sn8 -0.00083 -0.00347 0.01543
Sn9 -0.00163 -0.00261 0.00062
Au1 0.00093 0.00178 0.00053
Au2 0.00102 0.00239 -0.00065
Au3 -0.00395 -0.00164 -0.00258
Tl1 0.00077 -0.00209 0.00084
Tl2 0.00077 -0.00059 0.00276

Sn3 moved by 0.00047 0.00431 -0.01436
Cl1 0.00086 0.00066 0.00033
Cl2 -0.00280 0.00246 0.00126
Cl3 -0.00038 0.00025 0.00057
Cl4 0.00061 0.00041 0.00019
Cl5 -0.00043 -0.00024 0.00089
Cl6 0.00033 -0.00067 -0.00011
Cl7 0.00056 0.00125 -0.00079
Cl8 0.04766 0.03692 -0.06800
Cl9 -0.04349 0.00530 -0.04321
Cl10 -0.00064 0.00025 0.00044
Cl11 0.00005 0.00109 -0.00010
Cl12 0.00217 0.00164 -0.00342
Cl13 -0.00101 -0.00202 0.00093
Cl14 -0.00037 0.00007 -0.00041
Cl15 0.00242 -0.00104 0.00000
Cl16 0.00035 -0.00035 0.00078
Cl17 -0.00199 0.00430 -0.00321
Cl18 0.00113 0.00092 0.00212
Cl19 0.00350 -0.00701 -0.01131
Cl20 -0.00015 0.00105 0.00087
Cl21 -0.00052 -0.00033 0.00118
Cl22 -0.00174 -0.00114 0.00115
Cl23 -0.00010 0.00095 0.00122
Cl24 -0.00115 -0.00058 0.00623
Cl25 -0.00018 -0.00072 0.00245
Cl26 -0.00034 -0.00200 0.00105
Cl27 -0.00011 -0.00139 0.00180
K1 0.00142 -0.00340 -0.00548
K2 0.00281 -0.00025 0.00599
Ag1 0.00086 0.00137 -0.00293
Ag2 -0.00088 -0.00112 -0.00192
Sn1 0.00187 -0.00585 -0.00515
Sn2 -0.00221 0.00153 -0.00072
Sn3 -0.01071 -0.03840 0.13413
Sn4 -0.00250 -0.00348 0.00148
Sn5 -0.00223 -0.00008 0.00142
Sn6 -0.00123 -0.00005 -0.00280
Sn7 0.00075 -0.00005 -0.00150
Sn8 0.00182 0.00506 -0.01180
Sn9 0.00044 0.00338 -0.00312
Au1 0.00178 -0.00091 -0.00017
Au2 -0.00112 -0.00213 0.00050
Au3 0.00482 0.00215 0.00235
Tl1 0.00036 0.00186 -0.00001
Tl2 -0.00030 0.00036 -0.00318

Sn4 moved by 0.01500 -0.00003 -0.00002
Cl1 0.00154 0.00078 0.00102
Cl2 0.00078 -0.00031 -0.00052
Cl3 0.00066 0.00120 -0.00167
Cl4 0.00140 0.00013 -0.00047
Cl5 -0.00068 -0.00013 -0.00059
Cl6 -0.00025 0.00093 -0.00005
Cl7 -0.00468 -0.00036 -0.00023
Cl8 -0.00419 -0.00182 0.00296
Cl9 -0.00501 0.00031 -0.00224
Cl10 0.03727 -0.00802 0.04599
Cl11 0.01049 0.01577 0.00105
Cl12 0.09571 -0.00006 -0.05824
Cl13 0.00249 0.00041 -0.00177
Cl14 0.00052 0.00050 -0.00135
Cl15 0.00495 -0.00185 -0.00025
Cl16 0.00207 -0.00142 0.00010
Cl17 0.00157 0.00512 -0.00381
Cl18 0.00096 0.00118 0.00236
Cl19 0.00042 -0.00346 -0.00141
Cl20 0.00046 -0.00017 0.00034
Cl21 -0.00156 -0.00142 -0.00184
Cl22 -0.00216 -0.00166 0.00155
Cl23 -0.00217 0.00074 -0.00037
Cl24 -0.00004 0.00039 -0.00059
Cl25 0.00001 -0.00091 0.00020
Cl26 0.00093 0.00415 0.00158
Cl27 0.00231 -0.00181 0.00304
K1 0.00416 -0.00026 0.00141
K2 0.00064 -0.00531 -0.00076
Ag1 0.00098 0.00071 -0.00032
Ag2 -0.00034 -0.00037 -0.00059
Sn1 -0.00255 0.00018 0.00137
Sn2 0.00879 -0.00325 -0.00346
Sn3 0.01076 0.01003 0.00464
Sn4 -0.22334 0.04332 -0.00169
Sn5 -0.00682 -0.00192 0.00312
Sn6 -0.00400 -0.00016 -0.00218
Sn7 0.00163 0.00288 0.00102
Sn8 0.00163 0.00087 0.00213
Sn9 -0.00748 0.00066 -0.00174
Au1 0.00213 0.00033 -0.00036
Au2 0.01371 -0.03738 -0.00707
Au3 0.05958 -0.01783 0.02689
Tl1 -0.00108 0.00049 -0.00512
Tl2 -0.00221 -0.00121 -0.00208

Sn4 moved by -0.01500 0.00003 0.00002
Cl1 -0.00106 -0.00107 -0.00110
Cl2 -0.00176 0.00051 0.00189
Cl3 -0.00063 0.00011 -0.00134
Cl4 -0.00070 -0.00008 -0.00056
Cl5 -0.00039 -0.00045 0.00009
Cl6 -0.00072 0.00142 -0.00039
Cl7 0.00305 0.00023 -0.00122
Cl8 0.00498 0.00086 -0.00188
Cl9 0.00536 0.00029 0.00278
Cl10 -0.03726 0.00759 -0.04565
Cl11 -0.01129 -0.01847 -0.00065
Cl12 -0.09720 0.00150 0.05987
Cl13 -0.00145 -0.00067 0.00163
Cl14 -0.00006 0.00066 0.00335
Cl15 -0.00064 0.00079 0.00129
Cl16 -0.00178 0.00111 -0.00093
Cl17 -0.00154 -0.00707 0.00487
Cl18 -0.00001 -0.00124 -0.00460
Cl19 0.00054 0.00293 0.00147
Cl20 0.00088 0.00031 0.00044
Cl21 0.00042 0.00044 0.00087
Cl22 -0.00020 0.00144 0.00015
Cl23 0.00011 0.00029 -0.00044
Cl24 0.00027 0.00076 -0.00104
Cl25 0.00048 -0.00118 0.00005
Cl26 0.00021 -0.00333 -0.00041
Cl27 -0.00272 -0.00037 -0.00139
K1 -0.00448 0.00067 -0.00125
K2 -0.00054 0.00573 0.00004
Ag1 0.00084 0.00078 -0.00008
Ag2 -0.00058 -0.00012 -0.00006
Sn1 0.00167 -0.00033 -0.00033
Sn2 -0.00969 0.00359 0.00391
Sn3 -0.01321 -0.01047 -0.00684
Sn4 0.22402 -0.04146 -0.00377
Sn5 0.00269 0.00057 -0.00326
Sn6 0.00232 0.00080 0.00477
Sn7 -0.00211 -0.00242 -0.00064
Sn8 -0.00070 0.00072 0.00148
Sn9 0.00627 0.00009 -0.00080
Au1 0.00057 0.00052 0.00070
Au2 -0.01383 0.03691 0.00676
Au3 -0.05500 0.01683 -0.02543
Tl1 0.00223 -0.00071 0.00593
Tl2 0.00266 0.00097 0.00172

Sn4 moved by -0.00268 0.01476 0.00003
Cl1 0.00006 -0.00043 -0.00135
Cl2 -0.00149 0.00041 0.00052
Cl3 -0.00054 -0.00102 0.00025
Cl4 0.00039 0.00072 -0.00128
Cl5 0.00077 0.00028 -0.00401
Cl6 0.00087 -0.00463 -0.00078
Cl7 0.00403 0.00188 -0.00014
Cl8 0.00263 0.00080 -0.00131
Cl9 0.00150 0.00079 0.00176
Cl10 -0.01439 0.01138 -0.02277
Cl11 0.00909 0.11621 0.01616
Cl12 -0.01682 0.01001 0.00889
Cl13 -0.00181 -0.00294 0.00182
Cl14 0.00019 -0.00342 0.00190
Cl15 0.00350 -0.00179 0.00117
Cl16 -0.00089 0.00176 0.00066
Cl17 -0.00185 -0.00049 -0.00074
Cl18 -0.00007 0.00140 -0.00185
Cl19 -0.00165 0.00308 0.00041
Cl20 0.00070 0.00006 0.00039
Cl21 -0.00013 -0.00012 0.00024
Cl22 -0.00106 0.00016 0.00101
Cl23 -0.00081 0.00036 -0.00039
Cl24 -0.00060 0.00043 -0.00040
Cl25 -0.00001 -0.00133 -0.00027
Cl26 0.00204 -0.00629 -0.00048
Cl27 -0.00300 -0.00164 -0.00234
K1 -0.00197 -0.00036 0.00014
K2 -0.00549 0.00368 0.00189
Ag1 0.00134 0.00165 0.00015
Ag2 -0.00093 -0.00002 0.00035
Sn1 0.00155 0.00057 0.00117
Sn2 -0.01108 0.00650 0.00500
Sn3 0.00247 -0.00839 -0.00026
Sn4 0.07863 -0.20613 -0.00092
Sn5 -0.00273 0.00204 -0.00018
Sn6 0.00033 -0.00158 0.00229
Sn7 -0.00043 -0.00033 -0.00039
Sn8 0.00058 0.00123 0.00105
Sn9 0.00569 0.01398 0.00495
Au1 0.00108 0.00086 -0.00004
Au2 -0.02352 0.05374 0.00887
Au3 -0.03006 0.00404 -0.01149
Tl1 0.00075 -0.00089 0.00075
Tl2 0.00314 0.00377 -0.01040

Sn4 moved by 0.00268 -0.01476 -0.00003
Cl1 0.00042 0.00014 0.00126
Cl2 0.00049 -0.00019 0.00087
Cl3 0.00056 0.00231 -0.00322
Cl4 0.00029 -0.00070 0.00026
Cl5 -0.00184 -0.00087 0.00352
Cl6 -0.00185 0.00698 0.00034
Cl7 -0.00576 -0.00208 -0.00136
Cl8 -0.00180 -0.00172 0.00235
Cl9 -0.00111 -0.00019 -0.00118
Cl10 0.01490 -0.01242 0.02485
Cl11 -0.00806 -0.11048 -0.01465
Cl12 0.02058 -0.00874 -0.01205
Cl13 0.00291 0.00271 -0.00200
Cl14 0.00024 0.00458 0.00002
Cl15 0.00078 0.00073 -0.00016
Cl16 0.00117 -0.00205 -0.00148
Cl17 0.00186 -0.00154 0.00183
Cl18 0.00103 -0.00151 -0.00048
Cl19 0.00258 -0.00353 -0.00032
Cl20 0.00065 0.00008 0.00040
Cl21 -0.00101 -0.00085 -0.00121
Cl22 -0.00130 -0.00040 0.00070
Cl23 -0.00125 0.00068 -0.00040
Cl24 0.00081 0.00073 -0.00121
Cl25 0.00050 -0.00076 0.00054
Cl26 -0.00088 0.00714 0.00168
Cl27 0.00265 -0.00054 0.00406
K1 0.00165 0.00077 0.00005
K2 0.00553 -0.00328 -0.00259
Ag1 0.00047 -0.00017 -0.00056
Ag2 0.00001 -0.00047 -0.00101
Sn1 -0.00240 -0.00073 -0.00017
Sn2 0.01040 -0.00610 -0.00457
Sn3 -0.00502 0.00779 -0.00204
Sn4 -0.08388 0.20243 0.00006
Sn5 -0.00131 -0.00334 0.00008
Sn6 -0.00196 0.00226 0.00037
Sn7 -0.00007 0.00080 0.00076
Sn8 0.00035 0.00036 0.00252
Sn9 -0.00705 -0.01340 -0.00757
Au1 0.00162 -0.00001 0.00040
Au2 0.02550 -0.05738 -0.00998
Au3 0.03082 -0.00374 0.01127
Tl1 0.00040 0.00068 0.00005
Tl2 -0.00264 -0.00402 0.00995

Sn4 moved by -0.00047 -0.00431 0.01436
Cl1 -0.00051 -0.00094 -0.00153
Cl2 -0.00062 -0.00178 -0.00114
Cl3 0.00033 0.00171 -0.00412
Cl4 0.00127 -0.00045 -0.00184
Cl5 -0.00087 -0.00125 0.00156
Cl6 -0.00145 0.00455 0.00085
Cl7 -0.00178 0.00042 0.00065
Cl8 -0.00030 -0.00117 0.00246
Cl9 0.00192 0.00005 -0.00045
Cl10 0.04370 -0.01742 0.09122
Cl11 -0.00394 -0.02377 0.00692
Cl12 -0.06233 -0.00259 0.05273
Cl13 0.00019 0.00020 0.00084
Cl14 0.00014 0.00112 0.00172
Cl15 -0.00163 0.00170 0.00075
Cl16 0.00075 -0.00010 -0.00212
Cl17 0.00254 -0.00191 0.00182
Cl18 0.00203 -0.00235 -0.00310
Cl19 0.00139 -0.00228 -0.00027
Cl20 0.00083 -0.00006 -0.00020
Cl21 -0.00192 -0.00177 -0.00430
Cl22 -0.00040 0.00155 -0.00081
Cl23 -0.00063 0.00022 -0.00129
Cl24 0.00093 0.00141 -0.00263
Cl25 -0.00004 -0.00093 -0.00059
Cl26 -0.00009 0.00416 0.00200
Cl27 0.00071 -0.00198 0.00217
K1 0.00474 0.00013 -0.00072
K2 0.00069 0.00317 -0.00190
Ag1 0.00133 0.00052 -0.00025
Ag2 -0.00022 0.00039 0.00087
Sn1 -0.00062 0.00162 0.00332
Sn2 -0.00005 -0.00130 -0.00395
Sn3 -0.00103 0.00586 -0.00240
Sn4 -0.00151 0.05554 -0.16848
Sn5 0.00042 -0.00359 -0.00052
Sn6 -0.00328 0.00129 0.00646
Sn7 0.00007 0.00050 0.00440
Sn8 0.00026 -0.00027 0.00496
Sn9 -0.00079 -0.00027 -0.00539
Au1 0.00150 0.00082 0.00109
Au2 0.00119 -0.00588 -0.00009
Au3 0.02062 -0.00583 0.01082
Tl1 0.00033 -0.00083 0.00649
Tl2 -0.00389 -0.00821 0.00402

Sn4 moved by 0.00047 0.00431 -0.01436
Cl1 0.00099 0.00064 0.00146
Cl2 -0.00039 0.00197 0.00252
Cl3 -0.00032 -0.00042 0.00114
Cl4 -0.00059 0.00050 0.00082
Cl5 -0.00020 0.00068 -0.00207
Cl6 0.00047 -0.00220 -0.00131
Cl7 0.00013 -0.00058 -0.00214
Cl8 0.00112 0.00023 -0.00141
Cl9 -0.00154 0.00055 0.00104
Cl10 -0.04691 0.01748 -0.09487
Cl11 0.00332 0.02118 -0.00634
Cl12 0.06264 0.00425 -0.05415
Cl13 0.00086 -0.00047 -0.00099
Cl14 0.00031 0.00003 0.00032
Cl15 0.00587 -0.00272 0.00028
Cl16 -0.00048 -0.00019 0.00131
Cl17 -0.00254 -0.00014 -0.00072
Cl18 -0.00112 0.00230 0.00082
Cl19 -0.00043 0.00179 0.00035
Cl20 0.00052 0.00021 0.00099
Cl21 0.00079 0.00081 0.00335
Cl22 -0.00196 -0.00178 0.00252
Cl23 -0.00143 0.00081 0.00049
Cl24 -0.00072 -0.00027 0.00101
Cl25 0.00053 -0.00116 0.00085
Cl26 0.00124 -0.00333 -0.00083
Cl27 -0.00112 -0.00020 -0.00052
K1 -0.00509 0.00028 0.00090
K2 -0.00059 -0.00279 0.00116
Ag1 0.00049 0.00096 -0.00015
Ag2 -0.00070 -0.00089 -0.00152
Sn1 -0.00025 -0.00175 -0.00230
Sn2 -0.00085 0.00172 0.00449
Sn3 -0.00155 -0.00647 0.00008
Sn4 0.00727 -0.05666 0.17161
Sn5 -0.00443 0.00224 0.00034
Sn6 0.00165 -0.00065 -0.00387
Sn7 -0.00056 -0.00005 -0.00405
Sn8 0.00068 0.00186 -0.00139
Sn9 -0.00039 0.00106 0.00292
Au1 0.00120 0.00003 -0.00073
Au2 -0.00148 0.00647 -0.00012
Au3 -0.01961 0.00592 -0.01122
Tl1 0.00080 0.00063 -0.00565
Tl2 0.00438 0.00806 -0.00442

Sn5 moved by 0.01500 -0.00003 -0.00002
Cl1 0.00351 0.00034 0.00153
Cl2 -0.00002 0.00225 0.00123
Cl3 0.00095 0.00186 -0.00198
Cl4 0.00202 0.00126 -0.00063
Cl5 -0.00084 -0.00047 0.00108
Cl6 -0.00032 0.00163 -0.00020
Cl7 -0.00075 0.00001 0.00059
Cl8 -0.00110 -0.00107 0.00150
Cl9 -0.00095 0.00016 -0.00038
Cl10 0.00022 -0.00023 0.00070
Cl11 0.00096 -0.00241 0.00031
Cl12 0.00220 0.00155 -0.00303
Cl13 0.00084 0.00001 -0.00200
Cl14 0.00947 0.00674 0.01362
Cl15 0.09291 -0.05139 0.02202
Cl16 0.00351 -0.00267 0.00251
Cl17 0.04198 0.03428 -0.01513
Cl18 0.00099 -0.00065 -0.00263
Cl19 0.00045 -0.00020 -0.00022
Cl20 -0.00130 0.00039 0.00091
Cl21 -0.00078 0.00015 -0.00005
Cl22 -0.00392 -0.00146 0.00117
Cl23 -0.00386 0.00053 0.00002
Cl24 0.00024 0.00052 -0.00131
Cl25 0.00036 -0.00205 -0.00006
Cl26 0.00075 0.00043 0.00062
Cl27 -0.00014 -0.00097 0.00072
K1 0.00026 0.00032 -0.00025
K2 0.00098 0.00217 0.00110
Ag1 0.00114 0.00077 -0.00020
Ag2 -0.00068 -0.00001 -0.00117
Sn1 -0.00346 -0.00380 0.00129
Sn2 -0.00139 -0.00070 -0.00246
Sn3 0.00088 -0.00062 -0.00096
Sn4 -0.00511 -0.00156 0.00140
Sn5 -0.16340 0.02230 -0.04123
Sn6 -0.00596 0.00195 0.00194
Sn7 0.00939 -0.00126 0.00354
Sn8 0.00217 0.00248 0.00437
Sn9 -0.00176 0.00014 0.00102
Au1 0.01701 -0.01093 0.02124
Au2 0.00010 0.00019 0.00165
Au3 -0.00227 0.00683 -0.00654
Tl1 0.00481 -0.00658 -0.00480
Tl2 -0.00011 -0.00023 -0.00083

Sn5 moved by -0.01500 0.00003 0.00002
Cl1 -0.00303 -0.00066 -0.00159
Cl2 -0.00098 -0.00203 0.00016
Cl3 -0.00093 -0.00055 -0.00103
Cl4 -0.00130 -0.00119 -0.00041
Cl5 -0.00023 -0.00010 -0.00159
Cl6 -0.00065 0.00073 -0.00025
Cl7 -0.00092 -0.00019 -0.00208
Cl8 0.00189 0.00013 -0.00043
Cl9 0.00133 0.00044 0.00095
Cl10 0.00016 -0.00052 0.00122
Cl11 -0.00153 0.00020 0.00015
Cl12 0.00104 -0.00011 0.00022
Cl13 0.00021 -0.00027 0.00185
Cl14 -0.00888 -0.00533 -0.01132
Cl15 -0.09362 0.05438 -0.02224
Cl16 -0.00322 0.00235 -0.00332
Cl17 -0.04086 -0.03432 0.01533
Cl18 -0.00003 0.00055 0.00026
Cl19 0.00051 -0.00028 0.00030
Cl20 0.00269 -0.00025 -0.00014
Cl21 -0.00035 -0.00110 -0.00089
Cl22 0.00155 0.00122 0.00052
Cl23 0.00179 0.00050 -0.00082
Cl24 -0.00002 0.00063 -0.00032
Cl25 0.00013 -0.00004 0.00031
Cl26 0.00039 0.00042 0.00054
Cl27 -0.00026 -0.00121 0.00094
K1 -0.00060 0.00009 0.00045
K2 -0.00086 -0.00178 -0.00184
Ag1 0.00067 0.00072 -0.00020
Ag2 -0.00023 -0.00049 0.00052
Sn1 0.00253 0.00364 -0.00029
Sn2 0.00049 0.00110 0.00298
Sn3 -0.00342 -0.00001 -0.00135
Sn4 0.00440 0.00163 -0.00242
Sn5 0.16243 -0.02928 0.04181
Sn6 0.00425 -0.00129 0.00066
Sn7 -0.00979 0.00172 -0.00312
Sn8 -0.00123 -0.00089 -0.00077
Sn9 0.00060 0.00060 -0.00352
Au1 -0.01378 0.01123 -0.01975
Au2 -0.00020 0.00004 -0.00175
Au3 0.00288 -0.00682 0.00622
Tl1 -0.00365 0.00637 0.00562
Tl2 0.00059 0.00001 0.00044

Sn5 moved by -0.00268 0.01476 0.00003
Cl1 0.00053 -0.00366 0.00218
Cl2 0.00015 -0.00315 -0.00059
Cl3 0.00013 -0.00006 -0.00159
Cl4 -0.00150 -0.00127 0.00018
Cl5 -0.00064 -0.00073 0.00127
Cl6 -0.00052 0.00224 -0.00063
Cl7 -0.00044 0.00014 0.00105
Cl8 -0.00024 -0.00119 0.00086
Cl9 0.00006 -0.00065 0.00041
Cl10 0.00057 -0.00091 0.00174
Cl11 0.00007 -0.00343 0.00017
Cl12 0.00136 -0.00019 -0.00062
Cl13 0.00002 0.00051 0.00062
Cl14 0.00252 0.02618 0.03629
Cl15 -0.07067 0.05066 -0.01769
Cl16 -0.00278 0.00321 -0.00322
Cl17 0.03577 0.04336 -0.01845
Cl18 -0.00009 0.00152 0.00346
Cl19 0.00129 -0.00397 -0.00120
Cl20 0.00242 0.00019 -0.00021
Cl21 0.00050 0.00084 0.00035
Cl22 0.00091 0.00381 -0.00266
Cl23 -0.00119 -0.00083 -0.00158
Cl24 0.00045 0.00081 -0.00192
Cl25 0.00083 -0.00264 -0.00029
Cl26 -0.00003 0.00111 0.00011
Cl27 -0.00062 -0.00117 0.00075
K1 -0.00043 0.00027 -0.00042
K2 0.00269 0.00237 0.00051
Ag1 0.00074 0.00094 0.00009
Ag2 0.00047 0.00038 -0.00079
Sn1 -0.00421 0.01074 -0.00220
Sn2 -0.00129 -0.00266 -0.00283
Sn3 -0.00100 0.00522 -0.00014
Sn4 -0.00071 0.00279 -0.00314
Sn5 0.05295 -0.14742 0.02972
Sn6 0.00444 -0.00412 -0.00177
Sn7 -0.00576 -0.00618 0.00305
Sn8 0.00104 0.00266 0.00471
Sn9 0.00196 -0.00171 -0.00126
Au1 -0.01619 0.01288 -0.02245
Au2 -0.00030 -0.00005 0.00015
Au3 -0.00075 0.00685 -0.00723
Tl1 -0.00274 0.00610 0.00464
Tl2 0.00025 0.00021 0.00058

Sn5 moved by 0.00268 -0.01476 -0.00003
Cl1 -0.00006 0.00341 -0.00231
Cl2 -0.00115 0.00333 0.00196
Cl3 -0.00011 0.00137 -0.00141
Cl4 0.00219 0.00131 -0.00121
Cl5 -0.00043 0.00015 -0.00178
Cl6 -0.00045 0.00011 0.00018
Cl7 -0.00123 -0.00032 -0.00255
Cl8 0.00105 0.00025 0.00021
Cl9 0.00032 0.00126 0.00016
Cl10 -0.00020 0.00017 0.00019
Cl11 -0.00065 0.00125 0.00030
Cl12 0.00189 0.00165 -0.00219
Cl13 0.00104 -0.00077 -0.00078
Cl14 -0.00230 -0.02504 -0.03528
Cl15 0.07131 -0.05013 0.01793
Cl16 0.00306 -0.00350 0.00241
Cl17 -0.03404 -0.04390 0.01848
Cl18 0.00105 -0.00160 -0.00578
Cl19 -0.00035 0.00352 0.00129
Cl20 -0.00108 -0.00005 0.00100
Cl21 -0.00164 -0.00181 -0.00130
Cl22 -0.00329 -0.00405 0.00437
Cl23 -0.00087 0.00187 0.00078
Cl24 -0.00023 0.00034 0.00029
Cl25 -0.00035 0.00056 0.00054
Cl26 0.00117 -0.00027 0.00106
Cl27 0.00022 -0.00102 0.00091
K1 0.00009 0.00014 0.00061
K2 -0.00261 -0.00197 -0.00126
Ag1 0.00108 0.00055 -0.00049
Ag2 -0.00140 -0.00087 0.00015
Sn1 0.00341 -0.01098 0.00331
Sn2 0.00042 0.00306 0.00336
Sn3 -0.00154 -0.00586 -0.00219
Sn4 0.00002 -0.00273 0.00213
Sn5 -0.05536 0.14312 -0.02771
Sn6 -0.00612 0.00481 0.00438
Sn7 0.00529 0.00667 -0.00272
Sn8 -0.00011 -0.00108 -0.00112
Sn9 -0.00314 0.00245 -0.00123
Au1 0.01935 -0.01203 0.02347
Au2 0.00021 0.00027 -0.00027
Au3 0.00137 -0.00687 0.00692
Tl1 0.00390 -0.00635 -0.00384
Tl2 0.00023 -0.00043 -0.00099

Sn5 moved by -0.00047 -0.00431 0.01436
Cl1 0.00263 0.00245 0.00142
Cl2 -0.00181 0.00489 0.00393
Cl3 0.00138 0.00369 -0.00445
Cl4 0.00221 0.00191 -0.00296
Cl5 0.00068 0.00087 -0.00482
Cl6 0.00027 0.00068 -0.00193
Cl7 -0.00037 0.00033 -0.00152
Cl8 0.00048 -0.00034 0.00031
Cl9 0.00119 0.00034 0.00194
Cl10 -0.00089 0.00012 -0.00078
Cl11 -0.00066 -0.00223 -0.00062
Cl12 0.00081 0.00038 -0.00021
Cl13 -0.00030 0.00008 -0.00068
Cl14 0.00783 0.03223 0.08248
Cl15 0.03222 -0.02192 0.01743
Cl16 0.00185 -0.00273 -0.00279
Cl17 -0.03303 -0.04056 0.02755
Cl18 0.00058 -0.00053 -0.00598
Cl19 0.00030 0.00100 0.00130
Cl20 -0.00264 0.00137 0.00130
Cl21 -0.00239 -0.00283 -0.00310
Cl22 -0.00337 -0.00481 0.00481
Cl23 -0.00118 0.00102 -0.00013
Cl24 0.00000 0.00001 -0.00118
Cl25 -0.00155 0.00075 -0.00047
Cl26 0.00036 -0.00038 -0.00082
Cl27 -0.00164 -0.00074 -0.00160
K1 0.00008 0.00016 0.00163
K2 0.00234 0.00260 -0.00218
Ag1 0.00079 0.00104 0.00150
Ag2 -0.00113 -0.00115 0.00071
Sn1 0.00008 -0.01269 0.00088
Sn2 -0.00392 -0.00158 0.00764
Sn3 -0.00223 -0.00259 -0.00320
Sn4 0.00322 -0.00021 -0.00009
Sn5 -0.04545 0.06154 -0.18566
Sn6 -0.00377 0.00122 0.01892
Sn7 0.00849 0.00661 -0.00374
Sn8 0.00083 -0.00003 -0.00027
Sn9 0.00318 -0.00053 0.00411
Au1 0.03271 -0.02092 0.04236
Au2 -0.00021 -0.00194 0.00308
Au3 0.00136 -0.00508 0.00454
Tl1 0.00096 -0.00218 -0.00219
Tl2 -0.00031 0.00073 0.00350

Sn5 moved by 0.00047 0.00431 -0.01436
Cl1 -0.00212 -0.00271 -0.00148
Cl2 0.00080 -0.00463 -0.00253
Cl3 -0.00136 -0.00237 0.00146
Cl4 -0.00150 -0.00187 0.00191
Cl5 -0.00174 -0.00144 0.00429
Cl6 -0.00124 0.00167 0.00148
Cl7 -0.00130 -0.00051 0.00000
Cl8 0.00033 -0.00060 0.00074
Cl9 -0.00079 0.00025 -0.00136
Cl10 0.00126 -0.00087 0.00269
Cl11 0.00008 0.00007 0.00108
Cl12 0.00244 0.00108 -0.00262
Cl13 0.00137 -0.00034 0.00051
Cl14 -0.00803 -0.03346 -0.08426
Cl15 -0.02815 0.02092 -0.01606
Cl16 -0.00155 0.00241 0.00194
Cl17 0.03439 0.04017 -0.02686
Cl18 0.00037 0.00045 0.00368
Cl19 0.00064 -0.00148 -0.00122
Cl20 0.00396 -0.00122 -0.00051
Cl21 0.00124 0.00186 0.00214
Cl22 0.00096 0.00453 -0.00307
Cl23 -0.00089 0.00002 -0.00066
Cl24 0.00021 0.00114 -0.00044
Cl25 0.00202 -0.00282 0.00073
Cl26 0.00078 0.00123 0.00198
Cl27 0.00124 -0.00144 0.00325
K1 -0.00042 0.00026 -0.00143
K2 -0.00225 -0.00219 0.00145
Ag1 0.00103 0.00044 -0.00190
Ag2 0.00020 0.00065 -0.00137
Sn1 -0.00095 0.01238 0.00010
Sn2 0.00307 0.00200 -0.00711
Sn3 -0.00034 0.00200 0.00089
Sn4 -0.00390 0.00027 -0.00090
Sn5 0.03900 -0.06105 0.18733
Sn6 0.00210 -0.00053 -0.01600
Sn7 -0.00885 -0.00608 0.00403
Sn8 0.00010 0.00160 0.00383
Sn9 -0.00437 0.00126 -0.00658
Au1 -0.02825 0.02072 -0.04019
Au2 0.00011 0.00218 -0.00324
Au3 -0.00073 0.00506 -0.00482
Tl1 0.00023 0.00191 0.00296
Tl2 0.00080 -0.00095 -0.00389

Sn6 moved by 0.01500 -0.00003 -0.00002
Cl1 0.00464 0.00054 -0.00052
Cl2 -0.00030 0.00376 0.00170
Cl3 0.00293 0.00393 -0.00509
Cl4 0.05997 0.04322 -0.02316
Cl5 0.00104 0.00218 -0.00533
Cl6 0.00021 0.00271 -0.00094
Cl7 -0.00081 -0.00019 -0.00165
Cl8 0.00021 -0.00048 0.00050
Cl9 -0.00026 0.00027 0.00010
Cl10 0.00103 -0.00070 0.00365
Cl11 0.00009 -0.00142 0.00120
Cl12 0.00225 0.00035 -0.00167
Cl13 -0.00015 -0.00049 0.00067
Cl14 0.00131 0.00119 0.00460
Cl15 0.00619 -0.00398 0.00044
Cl16 0.04782 -0.04212 0.01211
Cl17 -0.00066 -0.00256 0.00133
Cl18 0.00994 -0.00014 0.00229
Cl19 0.00003 0.00046 0.00042
Cl20 -0.00246 0.00126 -0.00016
Cl21 -0.00345 -0.00168 -0.00155
Cl22 -0.00217 -0.00062 0.00103
Cl23 -0.00332 -0.00054 -0.00108
Cl24 0.00050 -0.00137 -0.00035
Cl25 -0.00118 -0.00024 0.00035
Cl26 0.00034 0.00066 0.00103
Cl27 -0.00127 -0.00164 0.00186
K1 0.00295 0.00148 0.00215
K2 -0.00002 0.00010 -0.00034
Ag1 0.00237 0.00041 0.00027
Ag2 0.00433 0.00410 0.00473
Sn1 -0.00647 -0.00736 0.00218
Sn2 -0.00375 -0.00146 0.00731
Sn3 -0.00056 -0.00079 -0.00086
Sn4 -0.00348 0.00064 -0.00301
Sn5 -0.00715 0.00381 -0.00199
Sn6 -0.14920 0.01113 0.03991
Sn7 0.01110 0.00142 -0.00173
Sn8 0.00260 0.00118 0.00124
Sn9 0.00012 0.00126 -0.00449
Au1 0.02376 -0.01357 -0.03333
Au2 -0.00083 0.00065 -0.00060
Au3 -0.00003 0.00035 -0.00064
Tl1 0.00294 -0.00234 0.00388
Tl2 -0.00115 -0.00339 -0.00646

Sn6 moved by -0.01500 0.00003 0.00002
Cl1 -0.00414 -0.00081 0.00044
Cl2 -0.00070 -0.00355 -0.00031
Cl3 -0.00290 -0.00260 0.00209
Cl4 -0.06167 -0.04609 0.02324
Cl5 -0.00207 -0.00272 0.00473
Cl6 -0.00118 -0.00035 0.00047
Cl7 -0.00086 0.00000 0.00015
Cl8 0.00060 -0.00046 0.00057
Cl9 0.00065 0.00033 0.00047
Cl10 -0.00066 -0.00005 -0.00175
Cl11 -0.00067 -0.00077 -0.00073
Cl12 0.00099 0.00109 -0.00115
Cl13 0.00121 0.00023 -0.00083
Cl14 -0.00086 -0.00006 -0.00265
Cl15 -0.00188 0.00291 0.00060
Cl16 -0.04906 0.04427 -0.01367
Cl17 0.00068 0.00056 -0.00027
Cl18 -0.00908 -0.00007 -0.00492
Cl19 0.00092 -0.00094 -0.00034
Cl20 0.00382 -0.00112 0.00096
Cl21 0.00232 0.00071 0.00062
Cl22 -0.00019 0.00039 0.00068
Cl23 0.00124 0.00157 0.00028
Cl24 -0.00027 0.00251 -0.00128
Cl25 0.00166 -0.00184 -0.00008
Cl26 0.00080 0.00019 0.00015
Cl27 0.00085 -0.00056 -0.00018
K1 -0.00328 -0.00105 -0.00191
K2 0.00011 0.00030 -0.00039
Ag1 -0.00054 0.00106 -0.00067
Ag2 -0.00524 -0.00460 -0.00535
Sn1 0.00556 0.00719 -0.00114
Sn2 0.00281 0.00191 -0.00671
Sn3 -0.00200 0.00017 -0.00146
Sn4 0.00283 -0.00056 0.00200
Sn5 0.00306 -0.00510 0.00186
Sn6 0.15105 -0.00949 -0.03615
Sn7 -0.01153 -0.00096 0.00203
Sn8 -0.00166 0.00041 0.00235
Sn9 -0.00131 -0.00050 0.00196
Au1 -0.02066 0.01397 0.03255
Au2 0.00073 -0.00039 0.00044
Au3 0.00063 -0.00034 0.00032
Tl1 -0.00177 0.00211 -0.00302
Tl2 0.00166 0.00312 0.00602

Sn6 moved by -0.00268 0.01476 0.00003
Cl1 0.00093 -0.00229 -0.00120
Cl2 -0.00061 -0.00120 0.00054
Cl3 -0.00001 -0.00312 -0.00081
Cl4 0.03348 0.03472 -0.01606
Cl5 -0.00091 -0.00103 0.00477
Cl6 -0.00133 -0.00125 0.00014
Cl7 -0.00046 0.00075 0.00034
Cl8 0.00045 -0.00055 0.00001
Cl9 0.00015 -0.00012 0.00079
Cl10 0.00011 0.00086 -0.00014
Cl11 0.00007 -0.00004 -0.00100
Cl12 0.00131 0.00097 -0.00074
Cl13 0.00013 -0.00071 0.00054
Cl14 0.00013 0.00024 0.00060
Cl15 -0.00057 0.00217 0.00133
Cl16 -0.05477 0.06096 -0.01754
Cl17 0.00033 -0.00025 0.00065
Cl18 -0.00202 0.01485 0.02226
Cl19 0.00047 -0.00082 -0.00003
Cl20 0.00059 0.00070 -0.00055
Cl21 0.00125 0.00170 0.00147
Cl22 -0.00011 0.00217 0.00010
Cl23 -0.00223 -0.00139 -0.00158
Cl24 -0.00221 -0.00260 0.00016
Cl25 0.00073 -0.00326 -0.00026
Cl26 0.00153 -0.00131 0.00016
Cl27 -0.00022 -0.00262 0.00289
K1 0.00082 -0.00159 -0.00008
K2 0.00005 0.00059 -0.00003
Ag1 0.00046 0.00438 0.00015
Ag2 0.00312 0.00410 0.00419
Sn1 -0.00276 0.00883 0.00508
Sn2 0.00098 0.00095 -0.00923
Sn3 -0.00157 0.00010 -0.00073
Sn4 -0.00024 -0.00208 0.00031
Sn5 0.00047 -0.00564 0.00002
Sn6 0.03853 -0.13331 -0.01480
Sn7 -0.00294 -0.00397 -0.00024
Sn8 0.00323 0.00419 -0.00094
Sn9 -0.00104 0.00355 -0.00432
Au1 -0.01169 0.01016 0.01977
Au2 0.00049 0.00023 -0.00022
Au3 0.00098 -0.00023 -0.00052
Tl1 -0.00338 0.00440 -0.00367
Tl2 -0.00172 0.00781 0.00845

Sn6 moved by 0.00268 -0.01476 -0.00003
Cl1 -0.00045 0.00200 0.00112
Cl2 -0.00038 0.00139 0.00084
Cl3 0.00002 0.00441 -0.00214
Cl4 -0.03435 -0.03557 0.01550
Cl5 -0.00016 0.00043 -0.00536
Cl6 0.00037 0.00360 -0.00061
Cl7 -0.00122 -0.00094 -0.00186
Cl8 0.00036 -0.00038 0.00107
Cl9 0.00024 0.00072 -0.00021
Cl10 0.00027 -0.00161 0.00207
Cl11 -0.00065 -0.00214 0.00146
Cl12 0.00194 0.00047 -0.00208
Cl13 0.00093 0.00045 -0.00070
Cl14 0.00031 0.00090 0.00137
Cl15 0.00487 -0.00323 -0.00029
Cl16 0.05130 -0.05760 0.01531
Cl17 -0.00032 -0.00176 0.00042
Cl18 0.00296 -0.01507 -0.02427
Cl19 0.00048 0.00033 0.00011
Cl20 0.00075 -0.00055 0.00134
Cl21 -0.00237 -0.00266 -0.00241
Cl22 -0.00225 -0.00240 0.00161
Cl23 0.00015 0.00241 0.00078
Cl24 0.00239 0.00375 -0.00178
Cl25 -0.00023 0.00118 0.00053
Cl26 -0.00038 0.00215 0.00101
Cl27 -0.00020 0.00042 -0.00122
K1 -0.00120 0.00201 0.00026
K2 0.00003 -0.00020 -0.00070
Ag1 0.00137 -0.00291 -0.00055
Ag2 -0.00402 -0.00458 -0.00481
Sn1 0.00191 -0.00904 -0.00416
Sn2 -0.00191 -0.00051 0.00987
Sn3 -0.00099 -0.00070 -0.00158
Sn4 -0.00041 0.00215 -0.00135
Sn5 -0.00452 0.00432 -0.00012
Sn6 -0.03504 0.13133 0.01857
Sn7 0.00244 0.00443 0.00060
Sn8 -0.00228 -0.00260 0.00450
Sn9 -0.00015 -0.00278 0.00180
Au1 0.01464 -0.00922 -0.01991
Au2 -0.00060 0.00003 0.00006
Au3 -0.00039 0.00024 0.00020
Tl1 0.00454 -0.00462 0.00451
Tl2 0.00219 -0.00803 -0.00882

Sn6 moved by -0.00047 -0.00431 0.01436
Cl1 -0.00281 -0.00024 -0.00024
Cl2 0.00066 -0.00249 -0.00147
Cl3 -0.00189 -0.00122 0.00322
Cl4 -0.03445 -0.03137 0.02381
Cl5 -0.00065 0.00075 0.00013
Cl6 -0.00081 0.00362 -0.00031
Cl7 -0.00140 0.00010 -0.00201
Cl8 0.00050 -0.00074 -0.00149
Cl9 -0.00069 0.00035 -0.00116
Cl10 0.00120 -0.00086 0.00007
Cl11 -0.00025 -0.00207 0.00033
Cl12 0.00303 0.00055 -0.00350
Cl13 0.00101 0.00038 -0.00111
Cl14 -0.00022 0.00045 -0.00316
Cl15 0.00133 0.00046 -0.00196
Cl16 0.01984 -0.02170 0.01610
Cl17 0.00068 0.00195 -0.00285
Cl18 0.00344 0.01869 0.07053
Cl19 0.00103 -0.00175 -0.00110
Cl20 0.00384 -0.00200 0.00070
Cl21 0.00019 0.00077 0.00237
Cl22 -0.00030 0.00120 -0.00037
Cl23 -0.00028 0.00176 0.00094
Cl24 0.00011 0.00036 0.00247
Cl25 0.00169 -0.00128 0.00176
Cl26 0.00059 0.00097 0.00046
Cl27 -0.00031 -0.00053 0.00008
K1 0.00384 0.00147 -0.00110
K2 0.00042 0.00051 0.00074
Ag1 0.00151 -0.00087 -0.00113
Ag2 -0.00339 -0.00286 -0.00552
Sn1 0.00097 0.00621 -0.00149
Sn2 0.00143 -0.00644 0.00814
Sn3 -0.00198 0.00102 0.00321
Sn4 -0.00343 0.00093 0.00461
Sn5 -0.00174 -0.00246 0.01656
Sn6 0.03716 0.02833 -0.15832
Sn7 -0.00804 -0.00092 0.00181
Sn8 -0.00086 -0.00074 0.00015
Sn9 -0.00122 -0.00182 0.00057
Au1 -0.02009 0.01348 0.03107
Au2 -0.00068 -0.00096 0.00129
Au3 0.00079 -0.00094 0.00197
Tl1 0.00309 -0.00299 0.00292
Tl2 -0.00288 0.00294 -0.00772

Sn6 moved by 0.00047 0.00431 -0.01436
Cl1 0.00332 -0.00004 0.00016
Cl2 -0.00166 0.00272 0.00286
Cl3 0.00193 0.00256 -0.00624
Cl4 0.03407 0.03054 -0.02493
Cl5 -0.00038 -0.00140 -0.00053
Cl6 -0.00018 -0.00125 -0.00012
Cl7 -0.00028 -0.00028 0.00052
Cl8 0.00030 -0.00020 0.00257
Cl9 0.00107 0.00025 0.00172
Cl10 -0.00081 0.00010 0.00186
Cl11 -0.00032 -0.00012 0.00014
Cl12 0.00021 0.00089 0.00068
Cl13 0.00005 -0.00064 0.00096
Cl14 0.00068 0.00069 0.00515
Cl15 0.00298 -0.00153 0.00300
Cl16 -0.02027 0.02217 -0.01687
Cl17 -0.00068 -0.00400 0.00395
Cl18 -0.00211 -0.01703 -0.06862
Cl19 -0.00008 0.00126 0.00118
Cl20 -0.00252 0.00216 0.00009
Cl21 -0.00135 -0.00176 -0.00335
Cl22 -0.00209 -0.00145 0.00208
Cl23 -0.00180 -0.00074 -0.00174
Cl24 0.00011 0.00081 -0.00409
Cl25 -0.00121 -0.00080 -0.00151
Cl26 0.00056 -0.00012 0.00072
Cl27 -0.00010 -0.00167 0.00161
K1 -0.00418 -0.00106 0.00127
K2 -0.00034 -0.00011 -0.00148
Ag1 0.00032 0.00234 0.00072
Ag2 0.00250 0.00239 0.00491
Sn1 -0.00188 -0.00641 0.00255
Sn2 -0.00226 0.00681 -0.00760
Sn3 -0.00057 -0.00163 -0.00552
Sn4 0.00274 -0.00085 -0.00563
Sn5 -0.00238 0.00119 -0.01694
Sn6 -0.03873 -0.02839 0.15812
Sn7 0.00763 0.00140 -0.00145
Sn8 0.00180 0.00232 0.00347
Sn9 0.00001 0.00259 -0.00314
Au1 0.02404 -0.01344 -0.03200
Au2 0.00059 0.00121 -0.00144
Au3 -0.00019 0.00097 -0.00230
Tl1 -0.00191 0.00275 -0.00205
Tl2 0.00338 -0.00321 0.00725

Sn7 moved by 0.01500 -0.00003 -0.00002
Cl1 -0.00653 -0.00002 -0.00104
Cl2 -0.00035 -0.00448 -0.00159
Cl3 -0.00202 -0.00229 0.00145
Cl4 -0.00464 -0.00341 -0.00061
Cl5 -0.00026 -0.00080 0.00075
Cl6 -0.00031 0.00106 -0.00016
Cl7 -0.00012 0.00025 -0.00063
Cl8 0.00128 -0.00031 0.00016
Cl9 0.00219 0.00106 0.00144
Cl10 -0.00062 -0.00026 0.00030
Cl11 -0.00076 -0.00123 0.00029
Cl12 0.00106 0.00104 -0.00121
Cl13 -0.00048 -0.00063 0.00078
Cl14 -0.00096 -0.00030 -0.00210
Cl15 -0.00241 0.00186 -0.00024
Cl16 -0.00369 0.00262 -0.00160
Cl17 0.00091 0.00121 -0.00103
Cl18 -0.00011 0.00125 0.00379
Cl19 0.00209 -0.00157 -0.00013
Cl20 0.08486 -0.04556 -0.01856
Cl21 0.02935 0.02362 0.03524
Cl22 0.02149 0.03153 -0.02647
Cl23 0.00024 0.00118 0.00017
Cl24 0.00086 0.00064 -0.00108
Cl25 0.00334 -0.00136 0.00051
Cl26 0.00014 0.00034 0.00058
Cl27 -0.00087 -0.00092 -0.00004
K1 -0.00171 -0.00025 0.00124
K2 0.00144 -0.00065 -0.00216
Ag1 0.00027 0.00078 -0.00018
Ag2 0.00572 -0.00591 0.00588
Sn1 0.00519 0.00953 0.00090
Sn2 -0.00089 0.00018 -0.00072
Sn3 -0.00501 0.00064 -0.00204
Sn4 0.00150 0.00019 -0.00008
Sn5 0.00748 -0.00451 0.00805
Sn6 0.01040 -0.00031 -0.00660
Sn7 -0.22640 -0.02759 0.01359
Sn8 -0.00311 0.00008 0.00122
Sn9 0.00170 0.00068 -0.00122
Au1 0.07471 0.02122 -0.00714
Au2 0.00001 0.00010 0.00008
Au3 0.00063 -0.00078 0.00071
Tl1 0.00382 0.00217 0.00003
Tl2 0.00058 -0.00010 -0.00053

Sn7 moved by -0.01500 0.00003 0.00002
Cl1 0.00707 -0.00027 0.00097
Cl2 -0.00065 0.00475 0.00300
Cl3 0.00206 0.00362 -0.00446
Cl4 0.00534 0.00345 -0.00042
Cl5 -0.00082 0.00023 -0.00125
Cl6 -0.00067 0.00130 -0.00029
Cl7 -0.00157 -0.00043 -0.00086
Cl8 -0.00048 -0.00063 0.00091
Cl9 -0.00182 -0.00046 -0.00087
Cl10 0.00102 -0.00049 0.00165
Cl11 0.00019 -0.00096 0.00017
Cl12 0.00221 0.00040 -0.00161
Cl13 0.00156 0.00037 -0.00095
Cl14 0.00142 0.00144 0.00411
Cl15 0.00671 -0.00294 0.00128
Cl16 0.00400 -0.00295 0.00078
Cl17 -0.00092 -0.00327 0.00214
Cl18 0.00108 -0.00136 -0.00618
Cl19 -0.00114 0.00105 0.00020
Cl20 -0.07917 0.04215 0.01835
Cl21 -0.03058 -0.02410 -0.03544
Cl22 -0.02411 -0.03142 0.02796
Cl23 -0.00231 -0.00014 -0.00098
Cl24 -0.00065 0.00051 -0.00053
Cl25 -0.00289 -0.00070 -0.00027
Cl26 0.00101 0.00051 0.00060
Cl27 0.00049 -0.00127 0.00172
K1 0.00140 0.00067 -0.00108
K2 -0.00136 0.00104 0.00143
Ag1 0.00155 0.00070 -0.00023
Ag2 -0.00665 0.00541 -0.00655
Sn1 -0.00609 -0.00987 0.00011
Sn2 0.00004 0.00024 0.00122
Sn3 0.00246 -0.00122 -0.00026
Sn4 -0.00223 -0.00012 -0.00094
Sn5 -0.01170 0.00325 -0.00834
Sn6 -0.01221 0.00101 0.00943
Sn7 0.22705 0.03258 -0.01327
Sn8 0.00409 0.00146 0.00236
Sn9 -0.00293 0.00007 -0.00129
Au1 -0.07686 -0.02205 0.00806
Au2 -0.00011 0.00015 -0.00023
Au3 -0.00003 0.00080 -0.00104
Tl1 -0.00273 -0.00241 0.00079
Tl2 -0.00010 -0.00013 0.00012

Sn7 moved by -0.00268 0.01476 0.00003
Cl1 0.00494 -0.00249 0.00064
Cl2 -0.00118 -0.00031 0.00159
Cl3 0.00026 0.00072 -0.00252
Cl4 0.00129 0.00047 0.00097
Cl5 -0.00040 -0.00021 0.00048
Cl6 -0.00053 0.00141 -0.00026
Cl7 0.00023 0.00043 -0.00032
Cl8 0.00068 -0.00089 -0.00018
Cl9 -0.00007 -0.00171 0.00073
Cl10 -0.00095 -0.00002 -0.00014
Cl11 -0.00070 -0.00198 -0.00003
Cl12 0.00042 0.00066 -0.00058
Cl13 0.00034 -0.00006 -0.00001
Cl14 0.00025 0.00086 -0.00071
Cl15 -0.00007 0.00301 -0.00080
Cl16 -0.00178 0.00232 -0.00078
Cl17 0.00183 0.00041 0.00024
Cl18 0.00067 0.00099 0.00102
Cl19 0.00041 -0.00391 -0.00135
Cl20 -0.05620 0.04012 0.01395
Cl21 0.01869 0.02912 0.03325
Cl22 0.02449 0.06454 -0.05375
Cl23 -0.00168 -0.00180 -0.00086
Cl24 0.00078 -0.00035 -0.00205
Cl25 0.00054 -0.00776 -0.00094
Cl26 0.00058 0.00010 0.00048
Cl27 0.00012 -0.00142 0.00178
K1 -0.00165 0.00006 0.00239
K2 -0.00083 0.00153 0.00179
Ag1 0.00098 0.00155 -0.00055
Ag2 -0.00532 0.00640 -0.00585
Sn1 -0.00042 0.00448 -0.00063
Sn2 -0.00150 -0.00051 -0.00098
Sn3 -0.00252 0.00391 0.00051
Sn4 0.00192 -0.00008 -0.00025
Sn5 -0.00521 -0.00666 0.00293
Sn6 -0.00167 -0.00353 0.00040
Sn7 0.00745 -0.15424 0.00735
Sn8 -0.00225 0.01107 0.00562
Sn9 -0.00101 0.00090 -0.00221
Au1 0.01226 0.00624 -0.00091
Au2 -0.00024 0.00010 0.00001
Au3 0.00057 0.00129 -0.00108
Tl1 0.00601 0.00531 0.00160
Tl2 0.00047 -0.00007 0.00001

Sn7 moved by 0.00268 -0.01476 -0.00003
Cl1 -0.00443 0.00221 -0.00071
Cl2 0.00020 0.00049 -0.00021
Cl3 -0.00023 0.00058 -0.00047
Cl4 -0.00061 -0.00045 -0.00200
Cl5 -0.00067 -0.00038 -0.00096
Cl6 -0.00044 0.00094 -0.00018
Cl7 -0.00191 -0.00061 -0.00117
Cl8 0.00012 -0.00005 0.00125
Cl9 0.00045 0.00231 -0.00014
Cl10 0.00134 -0.00073 0.00208
Cl11 0.00013 -0.00020 0.00050
Cl12 0.00283 0.00079 -0.00224
Cl13 0.00072 -0.00020 -0.00014
Cl14 0.00020 0.00028 0.00268
Cl15 0.00435 -0.00407 0.00183
Cl16 0.00205 -0.00261 -0.00005
Cl17 -0.00179 -0.00239 0.00082
Cl18 0.00029 -0.00107 -0.00331
Cl19 0.00056 0.00345 0.00146
Cl20 0.06091 -0.04163 -0.01383
Cl21 -0.01926 -0.02998 -0.03326
Cl22 -0.02532 -0.06250 0.05269
Cl23 -0.00041 0.00283 0.00006
Cl24 -0.00056 0.00152 0.00040
Cl25 -0.00002 0.00569 0.00118
Cl26 0.00057 0.00075 0.00069
Cl27 -0.00052 -0.00077 -0.00011
K1 0.00133 0.00036 -0.00223
K2 0.00092 -0.00113 -0.00252
Ag1 0.00084 -0.00007 0.00016
Ag2 0.00442 -0.00689 0.00518
Sn1 -0.00050 -0.00460 0.00163
Sn2 0.00064 0.00093 0.00147
Sn3 -0.00003 -0.00455 -0.00285
Sn4 -0.00263 0.00015 -0.00079
Sn5 0.00116 0.00534 -0.00306
Sn6 0.00005 0.00420 0.00224
Sn7 -0.01380 0.15371 -0.00446
Sn8 0.00321 -0.00948 -0.00198
Sn9 -0.00019 -0.00014 -0.00030
Au1 -0.00928 -0.00517 0.00125
Au2 0.00015 0.00015 -0.00016
Au3 0.00003 -0.00129 0.00077
Tl1 -0.00487 -0.00556 -0.00078
Tl2 0.00001 -0.00017 -0.00043

Sn7 moved by -0.00047 -0.00431 0.01436
Cl1 0.00063 0.00055 -0.00020
Cl2 0.00019 0.00139 0.00139
Cl3 0.00055 0.00130 -0.00083
Cl4 -0.00034 -0.00038 -0.00006
Cl5 0.00050 0.00036 -0.00238
Cl6 -0.00035 0.00090 -0.00088
Cl7 -0.00153 -0.00016 -0.00187
Cl8 0.00095 -0.00053 -0.00055
Cl9 -0.00045 0.00058 0.00036
Cl10 -0.00131 0.00018 -0.00145
Cl11 -0.00039 -0.00085 -0.00050
Cl12 0.00305 0.00065 -0.00272
Cl13 0.00200 0.00049 -0.00184
Cl14 0.00031 0.00084 0.00344
Cl15 0.00618 -0.00459 0.00228
Cl16 -0.00103 0.00032 -0.00038
Cl17 -0.00237 -0.00259 0.00092
Cl18 0.00081 0.00011 -0.00108
Cl19 0.00073 -0.00197 0.00002
Cl20 -0.00327 -0.00029 0.01082
Cl21 0.02823 0.02792 0.05770
Cl22 -0.03314 -0.07027 0.07673
Cl23 -0.00108 -0.00048 0.00081
Cl24 0.00063 -0.00095 0.00073
Cl25 -0.00004 0.00083 0.00099
Cl26 0.00092 -0.00051 -0.00007
Cl27 -0.00123 -0.00066 -0.00073
K1 -0.00222 0.00038 0.00548
K2 -0.00028 -0.00001 -0.00051
Ag1 0.00072 0.00082 0.00049
Ag2 -0.00013 -0.00033 -0.00156
Sn1 -0.00231 -0.00329 -0.00154
Sn2 -0.00004 0.00055 0.00349
Sn3 -0.00223 0.00109 0.00086
Sn4 -0.00037 -0.00036 0.00350
Sn5 0.00129 0.00481 -0.00438
Sn6 -0.00331 0.00078 0.00361
Sn7 0.02664 0.05242 -0.14793
Sn8 0.00089 0.00010 -0.00497
Sn9 -0.00132 0.00007 0.00232
Au1 -0.01360 -0.00512 0.00398
Au2 -0.00025 0.00017 -0.00051
Au3 0.00082 -0.00077 0.00087
Tl1 -0.00391 -0.00392 -0.00429
Tl2 0.00046 0.00041 0.00046

Sn7 moved by 0.00047 0.00431 -0.01436
Cl1 -0.00011 -0.00084 0.00012
Cl2 -0.00118 -0.00120 -0.00001
Cl3 -0.00053 0.00000 -0.00215
Cl4 0.00105 0.00042 -0.00097
Cl5 -0.00157 -0.00094 0.00189
Cl6 -0.00063 0.00146 0.00043
Cl7 -0.00014 -0.00002 0.00039
Cl8 -0.00015 -0.00041 0.00161
Cl9 0.00082 0.00002 0.00019
Cl10 0.00170 -0.00094 0.00339
Cl11 -0.00017 -0.00134 0.00096
Cl12 0.00021 0.00079 -0.00011
Cl13 -0.00095 -0.00075 0.00170
Cl14 0.00015 0.00029 -0.00146
Cl15 -0.00189 0.00352 -0.00125
Cl16 0.00130 -0.00061 -0.00045
Cl17 0.00243 0.00059 0.00014
Cl18 0.00015 -0.00019 -0.00120
Cl19 0.00022 0.00147 0.00005
Cl20 0.00420 0.00074 -0.00986
Cl21 -0.02816 -0.02707 -0.05671
Cl22 0.03297 0.07506 -0.07856
Cl23 -0.00098 0.00151 -0.00160
Cl24 -0.00041 0.00210 -0.00235
Cl25 0.00053 -0.00291 -0.00072
Cl26 0.00022 0.00136 0.00125
Cl27 0.00083 -0.00152 0.00240
K1 0.00189 0.00005 -0.00527
K2 0.00036 0.00041 -0.00020
Ag1 0.00109 0.00065 -0.00091
Ag2 -0.00081 -0.00013 0.00084
Sn1 0.00143 0.00314 0.00254
Sn2 -0.00083 -0.00014 -0.00299
Sn3 -0.00031 -0.00169 -0.00314
Sn4 -0.00033 0.00044 -0.00452
Sn5 -0.00536 -0.00613 0.00425
Sn6 0.00166 -0.00011 -0.00096
Sn7 -0.03026 -0.05920 0.14990
Sn8 0.00006 0.00147 0.00855
Sn9 0.00013 0.00068 -0.00485
Au1 0.01638 0.00602 -0.00376
Au2 0.00015 0.00009 0.00036
Au3 -0.00022 0.00079 -0.00120
Tl1 0.00505 0.00370 0.00513
Tl2 0.00003 -0.00064 -0.00088

Sn8 moved by 0.01500 -0.00003 -0.00002
Cl1 -0.00431 -0.00063 0.00063
Cl2 -0.00337 0.00265 0.00094
Cl3 -0.00279 0.00058 -0.00092
Cl4 -0.00149 -0.00172 -0.00022
Cl5 -0.00104 -0.00001 0.00058
Cl6 -0.00109 0.00214 0.00033
Cl7 -0.00060 0.00003 -0.00059
Cl8 0.00075 -0.00060 0.00170
Cl9 0.00611 0.00164 0.00127
Cl10 -0.00016 -0.00047 0.00091
Cl11 -0.00052 -0.00128 0.00035
Cl12 0.00097 0.00070 -0.00067
Cl13 0.00062 -0.00022 -0.00016
Cl14 -0.00019 0.00040 0.00078
Cl15 0.00054 0.00070 0.00074
Cl16 -0.00121 -0.00075 -0.00036
Cl17 -0.00023 -0.00122 0.00040
Cl18 -0.00025 -0.00074 -0.00134
Cl19 0.00123 -0.00042 -0.00024
Cl20 0.00167 0.00020 -0.00001
Cl21 0.00080 0.00215 0.00054
Cl22 0.00057 0.00113 -0.00018
Cl23 0.05454 0.01852 0.03061
Cl24 0.00801 0.00269 -0.00938
Cl25 0.00884 -0.01481 -0.00394
Cl26 0.00034 -0.00026 -0.00044
Cl27 0.00080 -0.00139 -0.00008
K1 -0.00160 0.00088 0.00013
K2 0.00033 0.00040 -0.00070
Ag1 -0.00046 -0.00262 -0.00433
Ag2 0.00089 0.00883 -0.00121
Sn1 0.00881 -0.00605 0.00001
Sn2 -0.00002 -0.00047 -0.00053
Sn3 -0.00644 0.00017 -0.00258
Sn4 0.00082 0.00036 -0.00060
Sn5 -0.00033 0.00023 0.00063
Sn6 0.00133 0.00352 0.00098
Sn7 -0.00387 -0.00323 -0.00053
Sn8 -0.08133 -0.00920 -0.00726
Sn9 -0.00059 0.00186 -0.00022
Au1 0.00079 -0.00060 0.00038
Au2 0.00023 0.00016 -0.00011
Au3 0.00040 -0.00056 0.00036
Tl1 0.00961 -0.00256 -0.00447
Tl2 0.00287 -0.00014 -0.00122

Sn8 moved by -0.01500 0.00003 0.00002
Cl1 0.00476 0.00032 -0.00071
Cl2 0.00232 -0.00249 0.00043
Cl3 0.00281 0.00070 -0.00208
Cl4 0.00217 0.00175 -0.00081
Cl5 -0.00005 -0.00057 -0.00105
Cl6 0.00010 0.00023 -0.00078
Cl7 -0.00108 -0.00021 -0.00090
Cl8 0.00004 -0.00035 -0.00063
Cl9 -0.00572 -0.00102 -0.00074
Cl10 0.00054 -0.00028 0.00103
Cl11 -0.00005 -0.00091 0.00012
Cl12 0.00227 0.00074 -0.00213
Cl13 0.00044 -0.00004 -0.00001
Cl14 0.00064 0.00073 0.00119
Cl15 0.00374 -0.00174 0.00029
Cl16 0.00147 0.00048 -0.00049
Cl17 0.00024 -0.00079 0.00067
Cl18 0.00119 0.00065 -0.00099
Cl19 -0.00028 -0.00008 0.00031
Cl20 -0.00031 -0.00006 0.00080
Cl21 -0.00190 -0.00310 -0.00148
Cl22 -0.00289 -0.00138 0.00186
Cl23 -0.05317 -0.01601 -0.02956
Cl24 -0.00774 -0.00154 0.00793
Cl25 -0.00826 0.01293 0.00425
Cl26 0.00080 0.00110 0.00161
Cl27 -0.00118 -0.00080 0.00174
K1 0.00124 -0.00046 0.00006
K2 -0.00025 -0.00001 -0.00003
Ag1 0.00229 0.00406 0.00388
Ag2 -0.00181 -0.00926 0.00055
Sn1 -0.00961 0.00601 0.00108
Sn2 -0.00083 0.00088 0.00101
Sn3 0.00393 -0.00076 0.00027
Sn4 -0.00151 -0.00030 -0.00043
Sn5 -0.00372 -0.00154 -0.00078
Sn6 -0.00294 -0.00286 0.00170
Sn7 0.00334 0.00368 0.00088
Sn8 0.07855 0.00904 0.00887
Sn9 -0.00063 -0.00109 -0.00229
Au1 0.00191 0.00147 -0.00002
Au2 -0.00032 0.00009 -0.00004
Au3 0.00021 0.00057 -0.00068
Tl1 -0.00841 0.00232 0.00527
Tl2 -0.00235 -0.00009 0.00082

Sn8 moved by -0.00268 0.01476 0.00003
Cl1 0.00280 0.00044 0.00068
Cl2 -0.00042 0.00176 0.00089
Cl3 0.00152 0.00080 -0.00155
Cl4 -0.00017 -0.00065 -0.00022
Cl5 0.00065 -0.00130 -0.00184
Cl6 -0.00122 0.00194 0.00051
Cl7 -0.00108 -0.00025 -0.00101
Cl8 0.00009 -0.00079 0.00190
Cl9 0.00376 0.00431 -0.00113
Cl10 0.00052 -0.00071 0.00164
Cl11 -0.00024 -0.00107 0.00060
Cl12 0.00155 0.00071 -0.00122
Cl13 0.00064 0.00000 -0.00034
Cl14 -0.00004 0.00031 0.00069
Cl15 0.00234 -0.00082 0.00071
Cl16 0.00035 -0.00107 -0.00012
Cl17 -0.00111 -0.00187 0.00042
Cl18 0.00044 -0.00073 -0.00151
Cl19 0.00059 -0.00036 0.00074
Cl20 0.00225 -0.00292 0.00079
Cl21 0.00001 -0.00474 -0.00190
Cl22 -0.00118 -0.00305 0.00126
Cl23 0.01132 0.01441 0.00699
Cl24 -0.00200 0.00956 0.00120
Cl25 -0.01193 0.07115 0.01770
Cl26 0.00034 0.00101 0.00072
Cl27 -0.00204 -0.00098 -0.00047
K1 -0.00033 0.00149 -0.00152
K2 0.00027 0.00053 -0.00085
Ag1 0.00197 -0.00376 0.00720
Ag2 0.00245 0.00070 0.00020
Sn1 -0.01580 0.00252 -0.00527
Sn2 -0.00056 -0.00028 0.00209
Sn3 -0.00299 0.00001 -0.00522
Sn4 -0.00048 0.00042 -0.00145
Sn5 -0.00068 0.00137 -0.00034
Sn6 -0.00083 0.00324 0.00089
Sn7 -0.00026 0.01095 0.00259
Sn8 0.00644 -0.09817 -0.02440
Sn9 0.00019 -0.00072 -0.00013
Au1 0.00195 0.00062 -0.00003
Au2 -0.00009 0.00026 -0.00018
Au3 0.00039 -0.00111 0.00067
Tl1 -0.00117 -0.00229 0.00035
Tl2 0.00179 -0.00089 -0.00074

Sn8 moved by 0.00268 -0.01476 -0.00003
Cl1 -0.00228 -0.00072 -0.00075
Cl2 -0.00062 -0.00149 0.00049
Cl3 -0.00148 0.00052 -0.00146
Cl4 0.00087 0.00070 -0.00081
Cl5 -0.00172 0.00070 0.00135
Cl6 0.00024 0.00042 -0.00095
Cl7 -0.00060 0.00007 -0.00048
Cl8 0.00070 -0.00016 -0.00083
Cl9 -0.00335 -0.00366 0.00158
Cl10 -0.00014 -0.00004 0.00029
Cl11 -0.00033 -0.00112 -0.00013
Cl12 0.00170 0.00073 -0.00160
Cl13 0.00042 -0.00026 0.00018
Cl14 0.00049 0.00083 0.00129
Cl15 0.00197 -0.00025 0.00032
Cl16 -0.00007 0.00075 -0.00071
Cl17 0.00112 -0.00015 0.00066
Cl18 0.00051 0.00062 -0.00082
Cl19 0.00036 -0.00013 -0.00065
Cl20 -0.00092 0.00306 0.00002
Cl21 -0.00117 0.00384 0.00095
Cl22 -0.00118 0.00283 0.00045
Cl23 -0.01349 -0.01348 -0.00787
Cl24 0.00220 -0.00833 -0.00288
Cl25 0.01089 -0.06835 -0.01611
Cl26 0.00080 -0.00015 0.00046
Cl27 0.00163 -0.00120 0.00213
K1 -0.00003 -0.00105 0.00172
K2 -0.00018 -0.00014 0.00011
Ag1 -0.00013 0.00516 -0.00757
Ag2 -0.00334 -0.00126 -0.00084
Sn1 0.01481 -0.00269 0.00624
Sn2 -0.00030 0.00069 -0.00159
Sn3 0.00048 -0.00062 0.00292
Sn4 -0.00021 -0.00035 0.00043
Sn5 -0.00341 -0.00268 0.00018
Sn6 -0.00083 -0.00255 0.00180
Sn7 -0.00023 -0.01059 -0.00228
Sn8 -0.00378 0.09489 0.02689
Sn9 -0.00139 0.00145 -0.00240
Au1 0.00074 0.00025 0.00040
Au2 -0.00001 -0.00001 0.00003
Au3 0.00022 0.00113 -0.00099
Tl1 0.00230 0.00211 0.00051
Tl2 -0.00127 0.00066 0.00032

Sn8 moved by -0.00047 -0.00431 0.01436
Cl1 -0.00014 0.00009 0.00144
Cl2 -0.00333 0.00344 0.00257
Cl3 -0.00061 -0.00069 0.00095
Cl4 0.00058 0.00025 -0.00042
Cl5 -0.00038 -0.00006 -0.00043
Cl6 0.00139 -0.00163 -0.00194
Cl7 -0.00100 -0.00042 -0.00149
Cl8 0.00127 0.00075 -0.00449
Cl9 -0.00765 0.00151 -0.00888
Cl10 -0.00039 0.00039 -0.00077
Cl11 -0.00052 -0.00044 -0.00110
Cl12 0.00268 0.00067 -0.00231
Cl13 0.00061 -0.00003 -0.00087
Cl14 0.00004 0.00050 0.00071
Cl15 0.00197 -0.00073 0.00079
Cl16 0.00036 0.00102 0.00043
Cl17 -0.00153 -0.00248 0.00050
Cl18 0.00164 0.00257 -0.00059
Cl19 -0.00095 0.00139 -0.00037
Cl20 0.00030 0.00055 0.00135
Cl21 -0.00044 0.00212 0.00334
Cl22 -0.00117 -0.00312 0.00235
Cl23 0.01562 0.00501 0.01666
Cl24 -0.00971 -0.01164 0.04918
Cl25 -0.00004 -0.00352 0.00825
Cl26 0.00088 -0.00137 -0.00037
Cl27 -0.00141 -0.00175 -0.00056
K1 0.00152 -0.00281 0.00297
K2 -0.00148 -0.00125 0.00103
Ag1 -0.00096 0.01172 0.00375
Ag2 -0.00093 0.00152 -0.00216
Sn1 0.00195 -0.00342 -0.00443
Sn2 -0.00125 0.00264 0.00166
Sn3 0.00904 -0.00466 0.01271
Sn4 -0.00009 -0.00077 0.00275
Sn5 -0.00012 0.00196 -0.00101
Sn6 -0.00155 -0.00354 -0.00103
Sn7 -0.00051 0.00099 -0.00615
Sn8 -0.00177 0.00390 -0.07568
Sn9 0.00045 0.00132 0.00142
Au1 0.00158 -0.00022 -0.00011
Au2 -0.00029 -0.00020 0.00005
Au3 0.00036 0.00076 0.00034
Tl1 0.00058 -0.00020 -0.00248
Tl2 -0.00462 -0.00012 0.00244

Sn8 moved by 0.00047 0.00431 -0.01436
Cl1 0.00059 -0.00039 -0.00156
Cl2 0.00237 -0.00326 -0.00123
Cl3 0.00063 0.00199 -0.00394
Cl4 0.00012 -0.00020 -0.00060
Cl5 -0.00071 -0.00052 -0.00002
Cl6 -0.00236 0.00398 0.00149
Cl7 -0.00067 0.00025 0.00000
Cl8 -0.00046 -0.00170 0.00558
Cl9 0.00822 -0.00083 0.00947
Cl10 0.00077 -0.00114 0.00271
Cl11 -0.00005 -0.00175 0.00157
Cl12 0.00055 0.00078 -0.00050
Cl13 0.00045 -0.00023 0.00072
Cl14 0.00040 0.00063 0.00124
Cl15 0.00233 -0.00033 0.00023
Cl16 -0.00009 -0.00131 -0.00124
Cl17 0.00156 0.00050 0.00054
Cl18 -0.00067 -0.00264 -0.00170
Cl19 0.00194 -0.00192 0.00043
Cl20 0.00105 -0.00040 -0.00058
Cl21 -0.00068 -0.00311 -0.00425
Cl22 -0.00118 0.00290 -0.00067
Cl23 -0.01749 -0.00383 -0.01756
Cl24 0.00875 0.01195 -0.04698
Cl25 0.00054 0.00120 -0.00802
Cl26 0.00026 0.00223 0.00156
Cl27 0.00103 -0.00044 0.00226
K1 -0.00185 0.00320 -0.00279
K2 0.00160 0.00167 -0.00176
Ag1 0.00277 -0.01015 -0.00419
Ag2 -0.00002 -0.00208 0.00153
Sn1 -0.00270 0.00328 0.00554
Sn2 0.00039 -0.00221 -0.00119
Sn3 -0.01182 0.00413 -0.01521
Sn4 -0.00061 0.00084 -0.00379
Sn5 -0.00397 -0.00328 0.00092
Sn6 -0.00011 0.00418 0.00364
Sn7 -0.00002 -0.00050 0.00654
Sn8 0.00360 -0.00156 0.07564
Sn9 -0.00167 -0.00056 -0.00396
Au1 0.00112 0.00106 0.00047
Au2 0.00020 0.00045 -0.00019
Au3 0.00025 -0.00079 -0.00065
Tl1 0.00054 0.00000 0.00337
Tl2 0.00509 -0.00011 -0.00287

Sn9 moved by 0.01500 -0.00003 -0.00002
Cl1 0.00057 -0.00018 -0.00019
Cl2 -0.00062 -0.00010 0.00029
Cl3 -0.00045 0.00016 -0.00063
Cl4 0.00121 0.00060 0.00032
Cl5 -0.00322 -0.00010 0.00157
Cl6 -0.00460 0.00381 0.00043
Cl7 -0.00477 -0.00054 -0.00111
Cl8 -0.00130 -0.00225 0.00174
Cl9 -0.00122 0.00006 -0.00104
Cl10 0.00211 -0.00034 0.00267
Cl11 -0.00002 -0.00320 0.00035
Cl12 0.00468 0.00073 -0.00301
Cl13 0.07993 0.02427 -0.06658
Cl14 0.00020 -0.00203 -0.00323
Cl15 0.00356 -0.00087 0.00002
Cl16 0.00001 -0.00008 -0.00007
Cl17 -0.00052 -0.00049 -0.00056
Cl18 -0.00016 -0.00018 -0.00011
Cl19 0.00014 -0.00213 -0.00049
Cl20 -0.00027 0.00063 0.00060
Cl21 -0.00078 -0.00032 -0.00051
Cl22 -0.00166 -0.00016 0.00166
Cl23 -0.00067 -0.00112 -0.00109
Cl24 -0.00037 -0.00060 -0.00134
Cl25 -0.00096 -0.00163 -0.00130
Cl26 0.01297 -0.01518 -0.00559
Cl27 0.05120 -0.01470 0.04766
K1 -0.00024 -0.00139 -0.00006
K2 -0.00346 0.00263 0.00043
Ag1 0.00819 0.00472 0.00211
Ag2 -0.00347 0.00029 0.00244
Sn1 0.00076 0.00015 0.00054
Sn2 0.01538 -0.00027 -0.00095
Sn3 0.00196 0.00303 -0.00113
Sn4 -0.00726 0.00524 0.00061
Sn5 -0.00322 0.00174 0.00457
Sn6 -0.00011 0.00001 0.00060
Sn7 0.00207 0.00023 -0.00051
Sn8 0.00049 0.00160 0.00315
Sn9 -0.21460 -0.05318 -0.00362
Au1 0.00197 0.00025 0.00041
Au2 0.06385 0.05196 0.02128
Au3 0.00022 -0.00024 0.00050
Tl1 -0.00021 -0.00020 0.00071
Tl2 0.00267 -0.00064 -0.00157

Sn9 moved by -0.01500 0.00003 0.00002
Cl1 -0.00009 -0.00011 0.00010
Cl2 -0.00038 0.00031 0.00110
Cl3 0.00047 0.00115 -0.00236
Cl4 -0.00052 -0.00058 -0.00132
Cl5 0.00212 -0.00048 -0.00204
Cl6 0.00363 -0.00146 -0.00087
Cl7 0.00312 0.00036 -0.00037
Cl8 0.00210 0.00131 -0.00067
Cl9 0.00159 0.00053 0.00161
Cl10 -0.00170 -0.00041 -0.00072
Cl11 -0.00055 0.00101 0.00012
Cl12 -0.00141 0.00071 0.00018
Cl13 -0.08132 -0.02588 0.07014
Cl14 0.00023 0.00314 0.00512
Cl15 0.00076 -0.00020 0.00100
Cl16 0.00026 -0.00022 -0.00075
Cl17 0.00053 -0.00152 0.00162
Cl18 0.00111 0.00008 -0.00219
Cl19 0.00081 0.00162 0.00056
Cl20 0.00161 -0.00048 0.00019
Cl21 -0.00036 -0.00065 -0.00044
Cl22 -0.00070 -0.00007 0.00005
Cl23 -0.00140 0.00214 0.00028
Cl24 0.00059 0.00175 -0.00028
Cl25 0.00144 -0.00046 0.00154
Cl26 -0.01204 0.01626 0.00683
Cl27 -0.05320 0.01323 -0.04867
K1 -0.00009 0.00181 0.00025
K2 0.00353 -0.00221 -0.00119
Ag1 -0.00636 -0.00323 -0.00255
Ag2 0.00253 -0.00079 -0.00307
Sn1 -0.00162 -0.00030 0.00049
Sn2 -0.01610 0.00072 0.00143
Sn3 -0.00449 -0.00360 -0.00117
Sn4 0.00646 -0.00513 -0.00166
Sn5 -0.00087 -0.00301 -0.00465
Sn6 -0.00154 0.00066 0.00204
Sn7 -0.00255 0.00022 0.00086
Sn8 0.00045 0.00000 0.00045
Sn9 0.21540 0.05157 -0.00108
Au1 0.00074 0.00060 -0.00005
Au2 -0.06173 -0.04907 -0.02035
Au3 0.00040 0.00027 -0.00077
Tl1 0.00135 -0.00001 0.00012
Tl2 -0.00222 0.00042 0.00116

Sn9 moved by -0.00268 0.01476 0.00003
Cl1 0.00057 -0.00002 0.00040
Cl2 -0.00030 0.00023 0.00064
Cl3 0.00070 0.00200 -0.00306
Cl4 -0.00147 -0.00182 -0.00012
Cl5 -0.00049 -0.00108 0.00199
Cl6 -0.00108 0.00558 -0.00003
Cl7 -0.00238 -0.00122 -0.00143
Cl8 -0.00168 -0.00138 0.00271
Cl9 -0.00004 0.00002 0.00048
Cl10 0.00089 -0.00394 0.00237
Cl11 0.00036 -0.00394 0.00073
Cl12 0.00218 -0.00112 -0.00250
Cl13 0.01246 0.01562 -0.01509
Cl14 0.00070 0.00485 0.00257
Cl15 0.00192 -0.00007 0.00013
Cl16 0.00062 -0.00168 -0.00098
Cl17 0.00036 0.00003 -0.00033
Cl18 0.00090 -0.00208 -0.00044
Cl19 0.00048 -0.00041 0.00021
Cl20 0.00085 -0.00017 0.00079
Cl21 -0.00061 -0.00092 -0.00060
Cl22 -0.00135 -0.00023 0.00108
Cl23 -0.00225 0.00148 -0.00135
Cl24 0.00058 0.00101 -0.00160
Cl25 0.00091 0.00019 0.00200
Cl26 -0.01423 0.11023 0.03065
Cl27 -0.01879 0.01500 -0.01989
K1 0.00027 0.00340 0.00013
K2 0.00087 0.00356 -0.00656
Ag1 -0.00175 -0.00323 -0.00022
Ag2 0.00057 -0.00176 -0.00248
Sn1 -0.00186 -0.00101 0.00107
Sn2 0.00274 -0.00401 -0.00113
Sn3 0.00059 0.00189 -0.00331
Sn4 0.00123 0.01291 0.00277
Sn5 -0.00205 -0.00320 -0.00244
Sn6 -0.00008 0.00370 0.00021
Sn7 -0.00036 0.00079 0.00017
Sn8 0.00191 -0.00016 0.00232
Sn9 -0.01564 -0.18910 -0.01038
Au1 0.00121 0.00011 -0.00021
Au2 0.03849 0.03533 0.01434
Au3 0.00047 0.00058 0.00264
Tl1 0.00039 0.00026 0.00124
Tl2 -0.00682 0.00379 0.00251

Sn9 moved by 0.00268 -0.01476 -0.00003
Cl1 -0.00010 -0.00028 -0.00049
Cl2 -0.00070 -0.00002 0.00074
Cl3 -0.00069 -0.00071 0.00008
Cl4 0.00216 0.00186 -0.00090
Cl5 -0.00061 0.00050 -0.00245
Cl6 0.00007 -0.00320 -0.00042
Cl7 0.00069 0.00105 -0.00006
Cl8 0.00251 0.00044 -0.00166
Cl9 0.00043 0.00058 0.00008
Cl10 -0.00052 0.00316 -0.00044
Cl11 -0.00094 0.00178 -0.00027
Cl12 0.00106 0.00255 -0.00032
Cl13 -0.01100 -0.01558 0.01448
Cl14 -0.00024 -0.00372 -0.00061
Cl15 0.00238 -0.00099 0.00089
Cl16 -0.00035 0.00140 0.00017
Cl17 -0.00035 -0.00203 0.00138
Cl18 0.00005 0.00200 -0.00186
Cl19 0.00047 -0.00010 -0.00014
Cl20 0.00049 0.00032 0.00000
Cl21 -0.00052 -0.00004 -0.00034
Cl22 -0.00101 0.00001 0.00063
Cl23 0.00019 -0.00046 0.00057
Cl24 -0.00036 0.00014 -0.00002
Cl25 -0.00042 -0.00229 -0.00175
Cl26 0.01709 -0.11741 -0.03216
Cl27 0.01816 -0.01743 0.02117
K1 -0.00062 -0.00299 0.00005
K2 -0.00080 -0.00318 0.00590
Ag1 0.00362 0.00475 -0.00017
Ag2 -0.00151 0.00128 0.00185
Sn1 0.00100 0.00087 -0.00005
Sn2 -0.00358 0.00438 0.00159
Sn3 -0.00315 -0.00246 0.00103
Sn4 -0.00185 -0.01272 -0.00371
Sn5 -0.00203 0.00189 0.00232
Sn6 -0.00156 -0.00305 0.00243
Sn7 -0.00013 -0.00035 0.00018
Sn8 -0.00099 0.00176 0.00127
Sn9 0.01128 0.19726 0.01074
Au1 0.00149 0.00075 0.00057
Au2 -0.03732 -0.03466 -0.01403
Au3 0.00014 -0.00056 -0.00292
Tl1 0.00076 -0.00048 -0.00041
Tl2 0.00730 -0.00401 -0.00294

Sn9 moved by -0.00047 -0.00431 0.01436
Cl1 -0.00020 -0.00007 -0.00142
Cl2 -0.00059 -0.00016 -0.00027
Cl3 0.00041 0.00098 -0.00280
Cl4 0.00449 0.00369 0.00019
Cl5 -0.00314 0.00033 0.00198
Cl6 -0.00152 0.00165 0.00215
Cl7 -0.00063 -0.00045 0.00066
Cl8 0.00198 0.00157 -0.00003
Cl9 0.00050 0.00106 -0.00085
Cl10 0.00155 -0.00052 0.00300
Cl11 -0.00021 -0.00035 0.00119
Cl12 0.00089 0.00046 -0.00098
Cl13 -0.07752 -0.03114 0.08451
Cl14 -0.00174 -0.00423 -0.00176
Cl15 0.00046 -0.00052 -0.00098
Cl16 -0.00002 0.00058 -0.00077
Cl17 -0.00056 -0.00123 -0.00031
Cl18 0.00053 0.00024 -0.00103
Cl19 0.00078 0.00113 -0.00029
Cl20 0.00046 0.00067 -0.00109
Cl21 -0.00101 -0.00073 -0.00199
Cl22 -0.00050 0.00071 -0.00117
Cl23 -0.00146 -0.00166 -0.00212
Cl24 -0.00034 -0.00016 -0.00137
Cl25 -0.00118 -0.00177 -0.00255
Cl26 -0.00105 -0.00110 0.01082
Cl27 0.04488 -0.02101 0.06065
K1 0.00055 -0.00100 -0.00112
K2 0.00210 -0.00674 0.00271
Ag1 0.00891 0.00598 -0.00079
Ag2 -0.00196 0.00009 0.00503
Sn1 0.00067 -0.00072 0.00302
Sn2 -0.00016 0.00077 -0.00560
Sn3 -0.00227 -0.00255 0.00094
Sn4 -0.00067 0.00185 -0.00394
Sn5 0.00026 0.00028 0.00580
Sn6 -0.00417 -0.00414 0.00241
Sn7 -0.00037 -0.00086 0.00355
Sn8 0.00103 0.00229 0.00464
Sn9 0.02409 0.05118 -0.16555
Au1 0.00170 0.00031 0.00136
Au2 0.00316 0.00247 0.00420
Au3 0.00118 0.00192 -0.00107
Tl1 -0.00002 0.00118 0.00221
Tl2 0.00070 -0.00028 -0.00122

Sn9 moved by 0.00047 0.00431 -0.01436
Cl1 0.00067 -0.00022 0.00133
Cl2 -0.00041 0.00037 0.00165
Cl3 -0.00039 0.00033 -0.00020
Cl4 -0.00385 -0.00371 -0.00123
Cl5 0.00207 -0.00090 -0.00249
Cl6 0.00056 0.00070 -0.00259
Cl7 -0.00104 0.00027 -0.00215
Cl8 -0.00118 -0.00251 0.00111
Cl9 -0.00012 -0.00046 0.00141
Cl10 -0.00117 -0.00024 -0.00108
Cl11 -0.00035 -0.00184 -0.00072
Cl12 0.00235 0.00099 -0.00182
Cl13 0.07394 0.02950 -0.08091
Cl14 0.00214 0.00531 0.00370
Cl15 0.00382 -0.00055 0.00199
Cl16 0.00030 -0.00089 -0.00006
Cl17 0.00056 -0.00080 0.00139
Cl18 0.00043 -0.00033 -0.00131
Cl19 0.00017 -0.00163 0.00036
Cl20 0.00089 -0.00053 0.00187
Cl21 -0.00012 -0.00024 0.00103
Cl22 -0.00185 -0.00094 0.00288
Cl23 -0.00060 0.00270 0.00132
Cl24 0.00057 0.00131 -0.00027
Cl25 0.00166 -0.00033 0.00280
Cl26 0.00206 0.00249 -0.00948
Cl27 -0.04855 0.01972 -0.06196
K1 -0.00088 0.00143 0.00131
K2 -0.00201 0.00707 -0.00343
Ag1 -0.00709 -0.00450 0.00039
Ag2 0.00102 -0.00059 -0.00570
Sn1 -0.00152 0.00056 -0.00199
Sn2 -0.00075 -0.00035 0.00610
Sn3 -0.00029 0.00194 -0.00326
Sn4 -0.00002 -0.00183 0.00288
Sn5 -0.00430 -0.00155 -0.00588
Sn6 0.00258 0.00487 0.00026
Sn7 -0.00012 0.00132 -0.00318
Sn8 -0.00011 -0.00070 -0.00104
Sn9 -0.01668 -0.04996 0.16232
Au1 0.00100 0.00053 -0.00100
Au2 -0.00368 -0.00257 -0.00457
Au3 -0.00058 -0.00190 0.00074
Tl1 0.00117 -0.00139 -0.00138
Tl2 -0.00027 0.00007 0.00084

Au1 moved by 0.01500 -0.00003 -0.00002
Cl1 0.00087 0.00197 0.00041
Cl2 -0.00073 -0.00001 0.00086
Cl3 -0.00016 0.00048 -0.00117
Cl4 -0.00076 -0.00172 -0.00165
Cl5 -0.00039 -0.00024 -0.00137
Cl6 -0.00037 0.00114 -0.00035
Cl7 -0.00064 -0.00005 -0.00087
Cl8 0.00054 -0.00039 0.00054
Cl9 0.00057 0.00036 0.00060
Cl10 -0.00009 -0.00031 0.00070
Cl11 -0.00042 -0.00115 0.00020
Cl12 0.00125 0.00090 -0.00130
Cl13 0.00033 -0.00020 -0.00005
Cl14 -0.00006 -0.00010 -0.00269
Cl15 -0.00219 0.00359 -0.00131
Cl16 -0.00082 0.00076 -0.00220
Cl17 0.00107 0.00110 -0.00068
Cl18 -0.00002 0.00057 0.00066
Cl19 0.00051 -0.00006 -0.00052
Cl20 -0.00509 0.00332 0.00088
Cl21 -0.00148 -0.00288 -0.00446
Cl22 -0.00403 -0.00564 0.00407
Cl23 -0.00089 0.00053 -0.00032
Cl24 0.00025 0.00059 -0.00102
Cl25 0.00144 -0.00261 0.00043
Cl26 0.00046 0.00037 0.00048
Cl27 -0.00043 -0.00104 0.00057
K1 -0.00061 0.00014 0.00039
K2 0.00033 0.00039 -0.00073
Ag1 0.00087 0.00073 -0.00015
Ag2 -0.00033 -0.00082 0.00050
Sn1 0.00158 0.00847 0.00050
Sn2 -0.00107 0.00021 0.00077
Sn3 -0.00169 -0.00085 -0.00177
Sn4 0.00042 -0.00010 -0.00037
Sn5 0.01300 -0.01565 0.02703
Sn6 0.02103 -0.00876 -0.02317
Sn7 0.07814 0.02579 -0.00593
Sn8 -0.00007 0.00129 0.00217
Sn9 0.00001 0.00035 -0.00088
Au1 -0.10263 -0.00950 0.01065
Au2 -0.00013 0.00004 0.00014
Au3 0.00034 -0.00044 0.00019
Tl1 0.00170 -0.00035 0.00016
Tl2 0.00039 -0.00022 0.00005

Au1 moved by -0.01500 0.00003 0.00002
Cl1 -0.00037 -0.00230 -0.00049
Cl2 -0.00028 0.00030 0.00057
Cl3 0.00020 0.00085 -0.00187
Cl4 0.00143 0.00176 0.00067
Cl5 -0.00067 -0.00034 0.00085
Cl6 -0.00061 0.00122 -0.00010
Cl7 -0.00105 -0.00013 -0.00063
Cl8 0.00025 -0.00055 0.00054
Cl9 -0.00020 0.00024 -0.00004
Cl10 0.00048 -0.00044 0.00124
Cl11 -0.00014 -0.00104 0.00027
Cl12 0.00200 0.00055 -0.00152
Cl13 0.00074 -0.00006 -0.00012
Cl14 0.00050 0.00126 0.00467
Cl15 0.00655 -0.00469 0.00232
Cl16 0.00109 -0.00102 0.00144
Cl17 -0.00105 -0.00317 0.00181
Cl18 0.00098 -0.00067 -0.00305
Cl19 0.00042 -0.00043 0.00060
Cl20 0.00665 -0.00324 -0.00012
Cl21 0.00045 0.00203 0.00366
Cl22 0.00176 0.00554 -0.00243
Cl23 -0.00120 0.00051 -0.00049
Cl24 -0.00004 0.00056 -0.00060
Cl25 -0.00099 0.00055 -0.00018
Cl26 0.00069 0.00048 0.00069
Cl27 0.00004 -0.00115 0.00110
K1 0.00028 0.00027 -0.00022
K2 -0.00025 0.00001 0.00001
Ag1 0.00095 0.00075 -0.00026
Ag2 -0.00061 0.00036 -0.00117
Sn1 -0.00242 -0.00889 0.00053
Sn2 0.00020 0.00021 -0.00026
Sn3 -0.00084 0.00024 -0.00052
Sn4 -0.00114 0.00016 -0.00066
Sn5 -0.01779 0.01497 -0.02841
Sn6 -0.02343 0.00994 0.02723
Sn7 -0.07344 -0.02366 0.00567
Sn8 0.00104 0.00028 0.00142
Sn9 -0.00123 0.00040 -0.00163
Au1 0.10121 0.00756 -0.00992
Au2 0.00004 0.00021 -0.00029
Au3 0.00025 0.00045 -0.00051
Tl1 -0.00058 0.00010 0.00067
Tl2 0.00010 -0.00001 -0.00047

Au1 moved by -0.00268 0.01476 0.00003
Cl1 -0.00552 0.00122 -0.00214
Cl2 0.00057 -0.00796 -0.00345
Cl3 -0.00338 -0.00483 0.00453
Cl4 0.00375 0.00223 -0.00174
Cl5 -0.00122 0.00037 -0.00135
Cl6 -0.00055 0.00149 -0.00012
Cl7 -0.00092 -0.00018 -0.00087
Cl8 0.00052 -0.00032 0.00031
Cl9 0.00005 0.00040 -0.00011
Cl10 0.00023 -0.00053 0.00096
Cl11 -0.00035 -0.00119 0.00033
Cl12 0.00181 0.00051 -0.00157
Cl13 0.00059 -0.00006 -0.00001
Cl14 0.00081 0.00101 0.00474
Cl15 0.00585 -0.00414 0.00191
Cl16 0.00202 -0.00243 0.00177
Cl17 -0.00178 -0.00104 -0.00079
Cl18 0.00090 -0.00145 -0.00546
Cl19 0.00009 0.00074 0.00137
Cl20 -0.00217 0.00076 0.00082
Cl21 0.00054 -0.00079 -0.00065
Cl22 -0.00051 -0.00052 0.00087
Cl23 -0.00062 0.00052 -0.00018
Cl24 0.00002 0.00031 -0.00044
Cl25 0.00186 0.00030 0.00097
Cl26 0.00055 0.00065 0.00084
Cl27 0.00024 -0.00088 0.00090
K1 0.00001 0.00033 -0.00007
K2 -0.00003 -0.00026 -0.00009
Ag1 0.00073 0.00056 -0.00071
Ag2 -0.00021 -0.00123 -0.00086
Sn1 0.01374 0.04983 0.00033
Sn2 -0.00020 -0.00013 0.00037
Sn3 -0.00182 -0.00059 0.00022
Sn4 -0.00058 0.00047 -0.00001
Sn5 -0.01597 0.01267 -0.02396
Sn6 -0.01854 0.00929 0.02176
Sn7 0.00749 0.00538 -0.00095
Sn8 -0.00046 0.00072 0.00105
Sn9 -0.00088 0.00003 -0.00155
Au1 0.01201 -0.06392 0.00344
Au2 -0.00005 0.00017 -0.00021
Au3 0.00032 -0.00002 0.00006
Tl1 0.00101 0.00144 0.00092
Tl2 0.00000 0.00106 -0.00114

Au1 moved by 0.00268 -0.01476 -0.00003
Cl1 0.00590 -0.00150 0.00202
Cl2 -0.00158 0.00814 0.00483
Cl3 0.00338 0.00607 -0.00749
Cl4 -0.00299 -0.00216 0.00067
Cl5 0.00014 -0.00094 0.00081
Cl6 -0.00043 0.00088 -0.00033
Cl7 -0.00076 0.00000 -0.00062
Cl8 0.00028 -0.00061 0.00076
Cl9 0.00033 0.00021 0.00067
Cl10 0.00015 -0.00022 0.00097
Cl11 -0.00022 -0.00100 0.00013
Cl12 0.00144 0.00094 -0.00125
Cl13 0.00047 -0.00020 -0.00015
Cl14 -0.00036 0.00012 -0.00273
Cl15 -0.00156 0.00307 -0.00091
Cl16 -0.00183 0.00219 -0.00255
Cl17 0.00183 -0.00089 0.00178
Cl18 0.00004 0.00136 0.00316
Cl19 0.00087 -0.00119 -0.00131
Cl20 0.00345 -0.00059 -0.00002
Cl21 -0.00167 -0.00019 -0.00029
Cl22 -0.00184 0.00028 0.00084
Cl23 -0.00143 0.00050 -0.00061
Cl24 0.00020 0.00084 -0.00118
Cl25 -0.00126 -0.00249 -0.00067
Cl26 0.00059 0.00020 0.00034
Cl27 -0.00062 -0.00130 0.00076
K1 -0.00036 0.00008 0.00027
K2 0.00012 0.00065 -0.00064
Ag1 0.00108 0.00092 0.00029
Ag2 -0.00071 0.00072 0.00020
Sn1 -0.01550 -0.05363 0.00065
Sn2 -0.00067 0.00054 0.00015
Sn3 -0.00073 -0.00004 -0.00251
Sn4 -0.00012 -0.00040 -0.00101
Sn5 0.01128 -0.01375 0.02300
Sn6 0.01652 -0.00850 -0.01844
Sn7 -0.00796 -0.00492 0.00129
Sn8 0.00138 0.00090 0.00256
Sn9 -0.00033 0.00072 -0.00097
Au1 -0.00741 0.06803 -0.00280
Au2 -0.00005 0.00008 0.00006
Au3 0.00028 0.00002 -0.00037
Tl1 0.00016 -0.00165 -0.00008
Tl2 0.00049 -0.00128 0.00070

Au1 moved by -0.00047 -0.00431 0.01436
Cl1 0.00366 0.00029 0.00087
Cl2 -0.00076 0.00260 0.00188
Cl3 0.00071 0.00124 -0.00286
Cl4 0.00279 0.00347 -0.00015
Cl5 -0.00029 -0.00100 0.00260
Cl6 -0.00045 0.00095 -0.00037
Cl7 -0.00078 0.00008 -0.00074
Cl8 0.00018 -0.00053 0.00053
Cl9 0.00018 0.00028 0.00035
Cl10 0.00024 -0.00027 0.00072
Cl11 -0.00017 -0.00120 0.00005
Cl12 0.00164 0.00100 -0.00157
Cl13 0.00056 -0.00010 -0.00044
Cl14 -0.00041 -0.00099 -0.00571
Cl15 -0.00406 0.00552 -0.00240
Cl16 0.00499 -0.00495 0.00081
Cl17 0.00315 -0.00037 0.00149
Cl18 0.00112 -0.00201 -0.00780
Cl19 -0.00023 0.00040 0.00101
Cl20 0.00262 -0.00081 0.00015
Cl21 0.00178 0.00154 0.00122
Cl22 -0.00235 -0.00039 0.00068
Cl23 -0.00116 0.00077 -0.00034
Cl24 -0.00014 0.00035 -0.00064
Cl25 -0.00011 -0.00153 -0.00010
Cl26 0.00060 0.00027 0.00028
Cl27 -0.00027 -0.00101 0.00039
K1 0.00040 0.00013 -0.00026
K2 0.00033 0.00075 -0.00039
Ag1 0.00093 0.00087 -0.00001
Ag2 -0.00104 -0.00013 -0.00076
Sn1 -0.00485 -0.01366 0.00125
Sn2 -0.00038 -0.00044 0.00086
Sn3 -0.00099 -0.00022 -0.00116
Sn4 -0.00084 -0.00039 0.00013
Sn5 0.01932 -0.02154 0.03967
Sn6 -0.02969 0.01249 0.03293
Sn7 -0.01596 -0.00572 0.00396
Sn8 0.00097 0.00061 0.00165
Sn9 -0.00035 0.00014 -0.00011
Au1 0.01831 0.02443 -0.06786
Au2 0.00000 -0.00011 0.00040
Au3 0.00038 -0.00019 -0.00010
Tl1 0.00054 -0.00114 -0.00073
Tl2 -0.00010 0.00055 0.00059

Au1 moved by 0.00047 0.00431 -0.01436
Cl1 -0.00314 -0.00054 -0.00094
Cl2 -0.00024 -0.00240 -0.00050
Cl3 -0.00070 0.00003 -0.00013
Cl4 -0.00219 -0.00346 -0.00085
Cl5 -0.00072 0.00036 -0.00302
Cl6 -0.00052 0.00140 -0.00008
Cl7 -0.00090 -0.00025 -0.00076
Cl8 0.00062 -0.00040 0.00054
Cl9 0.00021 0.00032 0.00022
Cl10 0.00013 -0.00048 0.00121
Cl11 -0.00040 -0.00099 0.00042
Cl12 0.00161 0.00045 -0.00124
Cl13 0.00050 -0.00016 0.00028
Cl14 0.00081 0.00214 0.00760
Cl15 0.00836 -0.00658 0.00343
Cl16 -0.00471 0.00464 -0.00166
Cl17 -0.00311 -0.00143 -0.00056
Cl18 -0.00018 0.00193 0.00551
Cl19 0.00117 -0.00084 -0.00090
Cl20 -0.00127 0.00096 0.00064
Cl21 -0.00294 -0.00252 -0.00219
Cl22 -0.00002 0.00014 0.00106
Cl23 -0.00091 0.00026 -0.00046
Cl24 0.00037 0.00081 -0.00099
Cl25 0.00063 -0.00056 0.00036
Cl26 0.00054 0.00058 0.00089
Cl27 -0.00013 -0.00118 0.00128
K1 -0.00075 0.00028 0.00046
K2 -0.00023 -0.00035 -0.00034
Ag1 0.00089 0.00062 -0.00039
Ag2 0.00013 -0.00036 0.00012
Sn1 0.00393 0.01323 -0.00035
Sn2 -0.00050 0.00086 -0.00034
Sn3 -0.00157 -0.00043 -0.00116
Sn4 0.00017 0.00046 -0.00116
Sn5 -0.02539 0.02134 -0.04198
Sn6 0.02673 -0.01095 -0.02871
Sn7 0.01571 0.00616 -0.00351
Sn8 -0.00004 0.00099 0.00194
Sn9 -0.00085 0.00062 -0.00240
Au1 -0.01247 -0.02537 0.06886
Au2 -0.00009 0.00036 -0.00055
Au3 0.00023 0.00017 -0.00020
Tl1 0.00063 0.00093 0.00155
Tl2 0.00059 -0.00078 -0.00099

Au2 moved by 0.01500 -0.00003 -0.00002
Cl1 0.00035 -0.00017 0.00004
Cl2 -0.00079 0.00022 0.00112
Cl3 0.00007 0.00070 -0.00128
Cl4 0.00064 0.00034 -0.00052
Cl5 -0.00368 -0.00108 0.00577
Cl6 -0.00336 0.00672 0.00053
Cl7 -0.00512 -0.00315 -0.00253
Cl8 0.00040 -0.00052 0.00040
Cl9 0.00059 0.00030 0.00039
Cl10 0.00079 -0.00289 0.00162
Cl11 -0.00030 -0.00108 0.00034
Cl12 0.00067 -0.00033 -0.00140
Cl13 -0.00142 0.00011 0.00236
Cl14 0.00042 -0.00082 0.00311
Cl15 0.00224 -0.00042 0.00020
Cl16 0.00023 -0.00024 -0.00033
Cl17 0.00140 -0.00263 0.00324
Cl18 0.00129 0.00128 -0.00268
Cl19 0.00054 0.00059 0.00024
Cl20 0.00059 0.00014 0.00043
Cl21 -0.00058 -0.00044 -0.00032
Cl22 -0.00116 -0.00006 0.00089
Cl23 -0.00118 0.00043 -0.00052
Cl24 0.00000 0.00070 -0.00055
Cl25 0.00010 -0.00089 0.00022
Cl26 0.00043 -0.00499 -0.00054
Cl27 -0.00377 -0.00012 -0.00217
K1 0.00000 0.00091 -0.00014
K2 0.00009 0.00054 -0.00069
Ag1 0.00198 0.00064 -0.00072
Ag2 -0.00053 -0.00027 -0.00016
Sn1 -0.00056 -0.00028 0.00001
Sn2 0.06939 -0.01626 -0.01921
Sn3 -0.00266 -0.00004 -0.00002
Sn4 0.01329 -0.02185 -0.00527
Sn5 -0.00188 -0.00091 -0.00029
Sn6 -0.00159 0.00074 0.00076
Sn7 -0.00019 0.00004 -0.00008
Sn8 0.00073 0.00081 0.00157
Sn9 0.06084 0.04878 0.01868
Au1 0.00126 0.00041 0.00022
Au2 -0.15166 -0.03578 -0.02409
Au3 0.02196 0.03102 0.02110
Tl1 0.00058 -0.00009 0.00050
Tl2 -0.00048 -0.00011 -0.00021

Au2 moved by -0.01500 0.00003 0.00002
Cl1 0.00012 -0.00013 -0.00012
Cl2 -0.00020 -0.00001 0.00026
Cl3 -0.00005 0.00060 -0.00171
Cl4 0.00005 -0.00030 -0.00049
Cl5 0.00265 0.00050 -0.00634
Cl6 0.00243 -0.00445 -0.00101
Cl7 0.00359 0.00304 0.00105
Cl8 0.00037 -0.00044 0.00070
Cl9 -0.00026 0.00029 0.00013
Cl10 -0.00040 0.00216 0.00029
Cl11 -0.00027 -0.00117 0.00013
Cl12 0.00259 0.00180 -0.00141
Cl13 0.00236 -0.00049 -0.00243
Cl14 -0.00001 0.00197 -0.00114
Cl15 0.00205 -0.00062 0.00080
Cl16 0.00004 -0.00006 -0.00049
Cl17 -0.00142 0.00064 -0.00218
Cl18 -0.00036 -0.00132 0.00037
Cl19 0.00041 -0.00114 -0.00018
Cl20 0.00076 0.00000 0.00036
Cl21 -0.00055 -0.00052 -0.00064
Cl22 -0.00120 -0.00017 0.00081
Cl23 -0.00088 0.00060 -0.00028
Cl24 0.00022 0.00044 -0.00109
Cl25 0.00038 -0.00121 0.00002
Cl26 0.00074 0.00581 0.00170
Cl27 0.00330 -0.00210 0.00374
K1 -0.00035 -0.00052 0.00033
K2 -0.00001 -0.00013 -0.00005
Ag1 -0.00017 0.00087 0.00034
Ag2 -0.00040 -0.00023 -0.00049
Sn1 -0.00030 0.00014 0.00103
Sn2 -0.06580 0.01565 0.01846
Sn3 0.00013 -0.00054 -0.00231
Sn4 -0.01431 0.02313 0.00452
Sn5 -0.00218 -0.00044 0.00017
Sn6 -0.00003 -0.00009 0.00189
Sn7 -0.00030 0.00042 0.00045
Sn8 0.00019 0.00079 0.00205
Sn9 -0.06474 -0.05086 -0.02242
Au1 0.00144 0.00044 0.00014
Au2 0.14986 0.03776 0.02539
Au3 -0.02103 -0.02989 -0.02048
Tl1 0.00057 -0.00012 0.00034
Tl2 0.00098 -0.00011 -0.00020

Au2 moved by -0.00268 0.01476 0.00003
Cl1 0.00019 -0.00020 -0.00001
Cl2 -0.00075 -0.00001 0.00076
Cl3 -0.00013 0.00041 -0.00120
Cl4 0.00034 -0.00010 0.00036
Cl5 0.00019 -0.00027 -0.00171
Cl6 -0.00123 0.00097 -0.00006
Cl7 0.00027 0.00001 -0.00051
Cl8 0.00007 -0.00063 0.00072
Cl9 0.00083 0.00052 0.00040
Cl10 -0.00148 0.00306 -0.00061
Cl11 0.00003 -0.00597 0.00027
Cl12 0.00499 0.00131 -0.00228
Cl13 0.00131 -0.00009 0.00038
Cl14 -0.00092 0.00337 -0.00188
Cl15 0.00180 -0.00012 0.00087
Cl16 0.00005 -0.00004 -0.00023
Cl17 0.00074 -0.00255 0.00228
Cl18 0.00095 0.00147 -0.00258
Cl19 0.00061 -0.00034 -0.00023
Cl20 0.00072 0.00006 0.00040
Cl21 -0.00056 -0.00045 -0.00050
Cl22 -0.00112 -0.00009 0.00087
Cl23 -0.00095 0.00044 -0.00036
Cl24 -0.00004 0.00046 -0.00055
Cl25 0.00016 -0.00123 -0.00010
Cl26 0.00210 0.00126 0.00113
Cl27 -0.00347 -0.00166 -0.00204
K1 -0.00002 -0.00008 0.00003
K2 -0.00002 0.00058 -0.00005
Ag1 0.00131 0.00115 -0.00035
Ag2 -0.00077 -0.00032 -0.00029
Sn1 -0.00016 0.00015 0.00044
Sn2 -0.02247 0.00446 0.00631
Sn3 -0.00036 0.00002 0.00109
Sn4 -0.04034 0.05505 0.00806
Sn5 -0.00198 -0.00074 -0.00213
Sn6 -0.00017 0.00045 0.00037
Sn7 -0.00028 0.00023 0.00026
Sn8 0.00046 0.00094 0.00155
Sn9 0.03724 0.03518 0.01222
Au1 0.00128 0.00046 -0.00006
Au2 -0.00867 -0.13135 -0.04382
Au3 0.02936 0.03472 0.02318
Tl1 0.00057 -0.00027 0.00053
Tl2 0.00035 -0.00022 -0.00093

Au2 moved by 0.00268 -0.01476 -0.00003
Cl1 0.00029 -0.00008 -0.00008
Cl2 -0.00025 0.00022 0.00063
Cl3 0.00015 0.00089 -0.00180
Cl4 0.00035 0.00014 -0.00138
Cl5 -0.00126 -0.00032 0.00123
Cl6 0.00027 0.00141 -0.00040
Cl7 -0.00196 -0.00019 -0.00099
Cl8 0.00075 -0.00029 0.00033
Cl9 -0.00041 0.00009 0.00021
Cl10 0.00175 -0.00379 0.00244
Cl11 -0.00061 0.00382 0.00019
Cl12 -0.00179 0.00012 -0.00053
Cl13 -0.00032 -0.00020 -0.00049
Cl14 0.00140 -0.00231 0.00388
Cl15 0.00251 -0.00095 0.00014
Cl16 0.00023 -0.00026 -0.00059
Cl17 -0.00077 0.00053 -0.00124
Cl18 0.00003 -0.00155 0.00027
Cl19 0.00033 -0.00014 0.00031
Cl20 0.00063 0.00008 0.00039
Cl21 -0.00057 -0.00052 -0.00046
Cl22 -0.00124 -0.00014 0.00083
Cl23 -0.00111 0.00059 -0.00044
Cl24 0.00026 0.00069 -0.00107
Cl25 0.00033 -0.00086 0.00035
Cl26 -0.00096 -0.00051 0.00001
Cl27 0.00305 -0.00052 0.00369
K1 -0.00031 0.00050 0.00016
K2 0.00009 -0.00020 -0.00069
Ag1 0.00051 0.00033 -0.00005
Ag2 -0.00015 -0.00018 -0.00036
Sn1 -0.00070 -0.00031 0.00058
Sn2 0.02227 -0.00391 -0.00600
Sn3 -0.00215 -0.00067 -0.00341
Sn4 0.03752 -0.05085 -0.00800
Sn5 -0.00207 -0.00054 0.00210
Sn6 -0.00147 0.00021 0.00225
Sn7 -0.00021 0.00023 0.00010
Sn8 0.00048 0.00065 0.00204
Sn9 -0.03994 -0.03506 -0.01528
Au1 0.00142 0.00039 0.00042
Au2 0.01048 0.12677 0.04190
Au3 -0.02751 -0.03338 -0.02204
Tl1 0.00058 0.00006 0.00029
Tl2 0.00013 0.00000 0.00053

Au2 moved by -0.00047 -0.00431 0.01436
Cl1 0.00031 -0.00010 -0.00022
Cl2 -0.00048 0.00019 0.00075
Cl3 0.00008 0.00074 -0.00172
Cl4 0.00053 -0.00027 -0.00028
Cl5 -0.00158 -0.00015 -0.00071
Cl6 0.00143 -0.00290 -0.00160
Cl7 0.00237 0.00198 -0.00072
Cl8 0.00033 -0.00051 0.00096
Cl9 -0.00035 0.00040 0.00011
Cl10 0.00391 -0.00378 0.00444
Cl11 -0.00036 0.00000 -0.00013
Cl12 0.00027 0.00168 -0.00093
Cl13 -0.00350 -0.00252 0.00142
Cl14 0.00084 -0.00050 0.00090
Cl15 0.00191 -0.00122 0.00024
Cl16 0.00010 -0.00014 -0.00069
Cl17 0.00139 -0.00220 0.00309
Cl18 -0.00005 -0.00176 -0.00021
Cl19 0.00053 -0.00067 0.00005
Cl20 0.00059 0.00013 0.00044
Cl21 -0.00053 -0.00050 -0.00040
Cl22 -0.00119 -0.00017 0.00099
Cl23 -0.00096 0.00055 -0.00046
Cl24 0.00025 0.00057 -0.00123
Cl25 0.00023 -0.00085 0.00027
Cl26 0.00086 -0.00046 -0.00067
Cl27 0.00271 -0.00031 0.00253
K1 -0.00064 0.00013 0.00055
K2 -0.00070 0.00001 -0.00062
Ag1 0.00040 0.00049 0.00039
Ag2 -0.00029 -0.00015 -0.00028
Sn1 -0.00044 -0.00028 0.00060
Sn2 -0.01448 0.00425 0.00749
Sn3 0.00009 0.00097 -0.00204
Sn4 0.00341 -0.00573 -0.00023
Sn5 -0.00039 -0.00012 0.00400
Sn6 -0.00142 0.00004 0.00291
Sn7 -0.00010 0.00035 -0.00021
Sn8 0.00041 0.00065 0.00198
Sn9 0.00308 0.00358 0.00339
Au1 0.00159 0.00032 0.00070
Au2 -0.00890 -0.00524 -0.03784
Au3 0.00770 0.01310 0.01241
Tl1 0.00034 0.00023 0.00053
Tl2 0.00067 0.00016 0.00004

Au2 moved by 0.00047 0.00431 -0.01436
Cl1 0.00016 -0.00019 0.00013
Cl2 -0.00052 0.00002 0.00063
Cl3 -0.00007 0.00056 -0.00128
Cl4 0.00015 0.00031 -0.00072
Cl5 0.00061 -0.00041 0.00002
Cl6 -0.00238 0.00516 0.00115
Cl7 -0.00394 -0.00209 -0.00072
Cl8 0.00049 -0.00043 0.00010
Cl9 0.00072 0.00019 0.00045
Cl10 -0.00358 0.00304 -0.00257
Cl11 -0.00021 -0.00209 0.00059
Cl12 0.00294 -0.00025 -0.00188
Cl13 0.00448 0.00222 -0.00151
Cl14 -0.00037 0.00165 0.00105
Cl15 0.00236 0.00015 0.00078
Cl16 0.00017 -0.00016 -0.00013
Cl17 -0.00137 0.00017 -0.00201
Cl18 0.00098 0.00169 -0.00211
Cl19 0.00041 0.00017 0.00003
Cl20 0.00076 0.00002 0.00035
Cl21 -0.00060 -0.00046 -0.00056
Cl22 -0.00118 -0.00006 0.00072
Cl23 -0.00110 0.00048 -0.00034
Cl24 -0.00004 0.00057 -0.00040
Cl25 0.00026 -0.00125 -0.00003
Cl26 0.00032 0.00122 0.00183
Cl27 -0.00320 -0.00188 -0.00095
K1 0.00030 0.00027 -0.00035
K2 0.00077 0.00037 -0.00012
Ag1 0.00142 0.00102 -0.00078
Ag2 -0.00065 -0.00035 -0.00037
Sn1 -0.00040 0.00012 0.00044
Sn2 0.01343 -0.00379 -0.00685
Sn3 -0.00263 -0.00157 -0.00033
Sn4 -0.00382 0.00552 -0.00074
Sn5 -0.00362 -0.00121 -0.00400
Sn6 -0.00017 0.00063 -0.00030
Sn7 -0.00040 0.00011 0.00058
Sn8 0.00051 0.00095 0.00163
Sn9 -0.00387 -0.00244 -0.00567
Au1 0.00112 0.00053 -0.00034
Au2 0.00813 0.00514 0.03730
Au3 -0.00701 -0.01285 -0.01258
Tl1 0.00080 -0.00043 0.00031
Tl2 -0.00019 -0.00036 -0.00044

Au3 moved by 0.01500 -0.00003 -0.00002
Cl1 0.00038 -0.00002 0.00005
Cl2 0.00000 0.00114 -0.00005
Cl3 0.00014 0.00089 -0.00162
Cl4 0.00044 -0.00009 -0.00060
Cl5 -0.00102 -0.00039 0.00095
Cl6 -0.00091 0.00212 0.00028
Cl7 0.00158 -0.00136 -0.00099
Cl8 0.00134 0.00138 0.00079
Cl9 -0.00021 0.00147 0.00085
Cl10 -0.00356 0.00201 -0.00300
Cl11 0.00298 -0.00643 0.00227
Cl12 -0.00071 0.00183 0.00142
Cl13 0.00012 -0.00014 0.00024
Cl14 0.00046 0.00054 0.00113
Cl15 0.00302 -0.00077 0.00001
Cl16 0.00033 -0.00027 -0.00049
Cl17 0.00747 -0.01365 0.01083
Cl18 0.00069 -0.00034 -0.00288
Cl19 0.00040 -0.00438 -0.00129
Cl20 0.00057 0.00009 0.00033
Cl21 -0.00083 -0.00074 -0.00098
Cl22 -0.00125 -0.00009 0.00070
Cl23 -0.00118 0.00051 -0.00041
Cl24 0.00014 0.00077 -0.00091
Cl25 0.00023 -0.00094 0.00020
Cl26 0.00071 0.00065 0.00054
Cl27 -0.00022 -0.00108 0.00081
K1 0.00023 0.00058 0.00017
K2 -0.00017 -0.00013 -0.00047
Ag1 0.00111 0.00057 -0.00037
Ag2 -0.00040 -0.00026 -0.00031
Sn1 -0.00059 -0.00078 0.00034
Sn2 -0.00362 0.00047 -0.00063
Sn3 0.02236 0.03614 0.00593
Sn4 0.05484 -0.02009 0.01533
Sn5 -0.00462 -0.00223 0.00048
Sn6 -0.00116 0.00096 0.00201
Sn7 0.00009 0.00056 0.00083
Sn8 0.00057 0.00090 0.00188
Sn9 -0.00067 0.00052 -0.00029
Au1 0.00139 0.00046 0.00027
Au2 0.02130 0.03223 0.01759
Au3 -0.10231 -0.03170 -0.05080
Tl1 0.00059 -0.00007 0.00018
Tl2 -0.00003 -0.00084 -0.00033

Au3 moved by -0.01500 0.00003 0.00002
Cl1 0.00010 -0.00028 -0.00013
Cl2 -0.00098 -0.00098 0.00138
Cl3 -0.00011 0.00041 -0.00138
Cl4 0.00026 0.00013 -0.00043
Cl5 -0.00006 -0.00019 -0.00142
Cl6 -0.00008 0.00027 -0.00073
Cl7 -0.00315 0.00118 -0.00051
Cl8 -0.00043 -0.00223 0.00020
Cl9 0.00066 -0.00084 -0.00020
Cl10 0.00393 -0.00276 0.00494
Cl11 -0.00346 0.00431 -0.00180
Cl12 0.00384 -0.00036 -0.00421
Cl13 0.00093 -0.00012 -0.00039
Cl14 -0.00001 0.00060 0.00085
Cl15 0.00127 -0.00028 0.00102
Cl16 -0.00006 -0.00003 -0.00033
Cl17 -0.00760 0.01145 -0.00964
Cl18 0.00027 0.00026 0.00061
Cl19 0.00054 0.00392 0.00139
Cl20 0.00078 0.00006 0.00046
Cl21 -0.00030 -0.00022 0.00003
Cl22 -0.00111 -0.00014 0.00100
Cl23 -0.00089 0.00052 -0.00039
Cl24 0.00008 0.00038 -0.00071
Cl25 0.00026 -0.00115 0.00006
Cl26 0.00045 0.00018 0.00063
Cl27 -0.00018 -0.00110 0.00085
K1 -0.00056 -0.00015 0.00003
K2 0.00024 0.00051 -0.00027
Ag1 0.00071 0.00091 -0.00004
Ag2 -0.00052 -0.00024 -0.00035
Sn1 -0.00028 0.00066 0.00069
Sn2 0.00271 -0.00014 0.00106
Sn3 -0.02452 -0.03536 -0.00790
Sn4 -0.05972 0.02107 -0.01809
Sn5 0.00055 0.00088 -0.00061
Sn6 -0.00050 -0.00031 0.00062
Sn7 -0.00058 -0.00011 -0.00048
Sn8 0.00038 0.00069 0.00170
Sn9 -0.00050 0.00023 -0.00221
Au1 0.00131 0.00040 0.00009
Au2 -0.02170 -0.03311 -0.01871
Au3 0.10698 0.03059 0.05274
Tl1 0.00055 -0.00014 0.00065
Tl2 0.00051 0.00062 -0.00009

Au3 moved by -0.00268 0.01476 0.00003
Cl1 -0.00024 -0.00041 -0.00024
Cl2 -0.00021 -0.00033 0.00131
Cl3 -0.00014 0.00030 -0.00123
Cl4 0.00006 -0.00026 -0.00032
Cl5 -0.00053 -0.00071 0.00014
Cl6 -0.00067 0.00162 -0.00067
Cl7 -0.00330 0.00079 -0.00083
Cl8 -0.00278 -0.00255 0.00481
Cl9 -0.00568 0.00025 -0.00504
Cl10 0.00095 -0.00080 0.00222
Cl11 -0.00602 0.00661 -0.00143
Cl12 0.00174 0.00063 -0.00213
Cl13 0.00002 -0.00057 0.00020
Cl14 -0.00037 0.00000 0.00007
Cl15 0.00078 0.00033 0.00002
Cl16 0.00004 -0.00004 -0.00021
Cl17 -0.01490 0.00547 -0.01010
Cl18 0.00055 0.00032 0.00003
Cl19 0.00213 -0.00705 -0.00260
Cl20 0.00112 -0.00036 0.00028
Cl21 -0.00042 -0.00029 -0.00005
Cl22 -0.00053 -0.00028 0.00148
Cl23 -0.00081 0.00074 -0.00039
Cl24 0.00015 0.00050 -0.00066
Cl25 0.00045 -0.00091 0.00014
Cl26 0.00055 0.00057 0.00041
Cl27 0.00031 -0.00106 0.00104
K1 -0.00014 -0.00036 -0.00036
K2 0.00109 0.00084 -0.00029
Ag1 0.00075 0.00089 -0.00025
Ag2 -0.00036 -0.00011 -0.00029
Sn1 -0.00074 0.00099 0.00130
Sn2 -0.00336 0.00286 0.00555
Sn3 0.04088 0.06812 0.01969
Sn4 -0.02801 0.00444 -0.00999
Sn5 0.00516 0.00766 -0.00270
Sn6 -0.00042 0.00004 0.00017
Sn7 -0.00109 0.00131 -0.00043
Sn8 -0.00011 -0.00044 0.00218
Sn9 -0.00086 0.00089 0.00070
Au1 0.00090 0.00032 -0.00007
Au2 0.02552 0.03313 0.02211
Au3 -0.01247 -0.12221 -0.02369
Tl1 0.00077 -0.00088 0.00028
Tl2 0.00024 -0.00003 -0.00017

Au3 moved by 0.00268 -0.01476 -0.00003
Cl1 0.00072 0.00011 0.00016
Cl2 -0.00081 0.00051 0.00010
Cl3 0.00015 0.00098 -0.00174
Cl4 0.00062 0.00029 -0.00071
Cl5 -0.00055 0.00012 -0.00062
Cl6 -0.00034 0.00077 0.00023
Cl7 0.00173 -0.00100 -0.00071
Cl8 0.00374 0.00168 -0.00387
Cl9 0.00615 0.00033 0.00567
Cl10 -0.00055 0.00002 -0.00023
Cl11 0.00537 -0.00867 0.00188
Cl12 0.00151 0.00080 -0.00071
Cl13 0.00106 0.00032 -0.00038
Cl14 0.00083 0.00112 0.00191
Cl15 0.00350 -0.00139 0.00101
Cl16 0.00023 -0.00025 -0.00061
Cl17 0.01543 -0.00817 0.01210
Cl18 0.00040 -0.00039 -0.00231
Cl19 -0.00118 0.00678 0.00278
Cl20 0.00022 0.00050 0.00052
Cl21 -0.00070 -0.00067 -0.00089
Cl22 -0.00183 0.00006 0.00023
Cl23 -0.00125 0.00029 -0.00040
Cl24 0.00006 0.00066 -0.00096
Cl25 0.00004 -0.00118 0.00012
Cl26 0.00061 0.00034 0.00077
Cl27 -0.00068 -0.00113 0.00064
K1 -0.00021 0.00078 0.00056
K2 -0.00103 -0.00045 -0.00044
Ag1 0.00107 0.00059 -0.00016
Ag2 -0.00056 -0.00039 -0.00037
Sn1 -0.00012 -0.00112 -0.00030
Sn2 0.00263 -0.00241 -0.00509
Sn3 -0.04117 -0.06585 -0.02091
Sn4 0.02645 -0.00449 0.00864
Sn5 -0.00920 -0.00904 0.00262
Sn6 -0.00122 0.00061 0.00246
Sn7 0.00059 -0.00088 0.00076
Sn8 0.00104 0.00204 0.00139
Sn9 -0.00040 -0.00011 -0.00318
Au1 0.00179 0.00053 0.00043
Au2 -0.02700 -0.03417 -0.02377
Au3 0.01219 0.12102 0.02309
Tl1 0.00038 0.00067 0.00055
Tl2 0.00026 -0.00019 -0.00026

Au3 moved by -0.00047 -0.00431 0.01436
Cl1 0.00073 0.00007 0.00012
Cl2 -0.00269 0.00017 0.00398
Cl3 0.00017 0.00111 -0.00209
Cl4 0.00070 0.00042 -0.00104
Cl5 0.00020 -0.00002 -0.00207
Cl6 0.00025 -0.00003 -0.00049
Cl7 -0.00076 -0.00039 -0.00060
Cl8 -0.00109 -0.00203 0.00043
Cl9 0.00443 0.00075 0.00339
Cl10 -0.00018 -0.00041 0.00026
Cl11 0.00114 -0.00165 -0.00122
Cl12 -0.00056 0.00107 -0.00059
Cl13 0.00008 -0.00069 0.00085
Cl14 0.00087 0.00173 0.00252
Cl15 0.00383 -0.00080 0.00101
Cl16 0.00027 -0.00028 -0.00081
Cl17 0.01343 -0.00754 0.01023
Cl18 -0.00049 -0.00123 0.00120
Cl19 -0.00029 0.00420 0.00159
Cl20 0.00019 0.00050 0.00043
Cl21 -0.00078 -0.00071 -0.00110
Cl22 -0.00203 0.00004 0.00012
Cl23 -0.00142 0.00012 -0.00067
Cl24 0.00028 0.00053 -0.00144
Cl25 0.00002 -0.00147 -0.00029
Cl26 0.00083 -0.00033 0.00056
Cl27 -0.00126 -0.00107 -0.00045
K1 -0.00023 -0.00014 0.00055
K2 -0.00020 -0.00039 -0.00048
Ag1 0.00090 0.00106 0.00020
Ag2 -0.00051 -0.00025 -0.00007
Sn1 -0.00084 0.00001 0.00125
Sn2 -0.00335 0.00272 0.00033
Sn3 -0.00551 -0.00369 -0.00410
Sn4 0.02758 -0.00612 0.01075
Sn5 -0.01003 -0.01101 0.00277
Sn6 -0.00136 -0.00009 0.00356
Sn7 0.00081 -0.00087 0.00114
Sn8 0.00113 0.00205 0.00246
Sn9 0.00008 0.00303 -0.00191
Au1 0.00181 0.00072 0.00038
Au2 0.01040 0.01304 0.01245
Au3 -0.03685 0.00720 -0.04415
Tl1 0.00014 0.00074 0.00052
Tl2 0.00018 -0.00003 0.00054

Au3 moved by 0.00047 0.00431 -0.01436
Cl1 -0.00026 -0.00037 -0.00020
Cl2 0.00168 0.00002 -0.00258
Cl3 -0.00015 0.00019 -0.00089
Cl4 -0.00001 -0.00039 0.00002
Cl5 -0.00128 -0.00056 0.00159
Cl6 -0.00123 0.00240 0.00004
Cl7 -0.00091 0.00023 -0.00089
Cl8 0.00201 0.00115 0.00054
Cl9 -0.00405 -0.00017 -0.00282
Cl10 0.00052 -0.00032 0.00164
Cl11 -0.00168 -0.00051 0.00170
Cl12 0.00378 0.00038 -0.00221
Cl13 0.00096 0.00042 -0.00100
Cl14 -0.00042 -0.00058 -0.00054
Cl15 0.00045 -0.00025 0.00003
Cl16 0.00000 -0.00001 -0.00001
Cl17 -0.01289 0.00456 -0.00838
Cl18 0.00149 0.00121 -0.00356
Cl19 0.00123 -0.00460 -0.00145
Cl20 0.00116 -0.00035 0.00036
Cl21 -0.00036 -0.00026 0.00015
Cl22 -0.00034 -0.00027 0.00158
Cl23 -0.00065 0.00091 -0.00013
Cl24 -0.00006 0.00062 -0.00019
Cl25 0.00047 -0.00063 0.00054
Cl26 0.00033 0.00118 0.00061
Cl27 0.00088 -0.00111 0.00212
K1 -0.00010 0.00056 -0.00036
K2 0.00028 0.00079 -0.00025
Ag1 0.00092 0.00042 -0.00060
Ag2 -0.00041 -0.00024 -0.00058
Sn1 -0.00004 -0.00011 -0.00021
Sn2 0.00252 -0.00235 0.00017
Sn3 0.00263 0.00268 0.00159
Sn4 -0.02887 0.00616 -0.01166
Sn5 0.00598 0.00962 -0.00286
Sn6 -0.00028 0.00073 -0.00097
Sn7 -0.00130 0.00132 -0.00078
Sn8 -0.00019 -0.00045 0.00114
Sn9 -0.00130 -0.00229 -0.00054
Au1 0.00088 0.00013 -0.00003
Au2 -0.01065 -0.01305 -0.01279
Au3 0.03794 -0.00567 0.04330
Tl1 0.00100 -0.00096 0.00031
Tl2 0.00029 -0.00019 -0.00096

Tl1 moved by 0.01500 -0.00003 -0.00002
Cl1 0.00225 -0.00042 -0.00012
Cl2 0.00407 -0.00163 -0.00253
Cl3 0.00062 0.00017 -0.00096
Cl4 0.00086 0.00073 -0.00064
Cl5 -0.00083 -0.00017 -0.00066
Cl6 -0.00069 0.00113 -0.00026
Cl7 -0.00125 -0.00023 -0.00082
Cl8 -0.00017 -0.00070 0.00073
Cl9 -0.00223 0.00066 -0.00168
Cl10 0.00062 -0.00036 0.00098
Cl11 -0.00002 -0.00076 0.00015
Cl12 0.00347 0.00046 -0.00093
Cl13 0.00081 0.00001 0.00000
Cl14 -0.00003 0.00099 0.00152
Cl15 0.00084 -0.00184 -0.00270
Cl16 -0.00020 0.00012 0.00045
Cl17 -0.00087 -0.00148 0.00093
Cl18 0.00013 0.00008 -0.00155
Cl19 -0.00030 -0.00037 0.00035
Cl20 0.00086 -0.00055 0.00056
Cl21 -0.00171 -0.00219 -0.00037
Cl22 0.00067 -0.00074 0.00605
Cl23 0.00062 -0.00225 -0.00715
Cl24 -0.00096 0.00022 0.00052
Cl25 -0.00192 0.00042 -0.00017
Cl26 0.00084 0.00063 0.00084
Cl27 0.00005 -0.00095 0.00152
K1 0.00015 0.00041 -0.00038
K2 -0.00036 -0.00019 -0.00019
Ag1 0.00141 0.00049 -0.00052
Ag2 -0.00145 -0.00250 -0.00040
Sn1 -0.00053 0.00741 0.00283
Sn2 0.00002 0.00031 0.00051
Sn3 0.00260 -0.00009 -0.00076
Sn4 -0.00203 -0.00009 -0.00084
Sn5 0.00219 -0.00328 -0.00034
Sn6 0.00153 -0.00328 0.00293
Sn7 0.00302 0.00632 -0.00255
Sn8 0.00946 0.00069 0.00210
Sn9 -0.00138 0.00005 -0.00200
Au1 0.00249 0.00107 0.00037
Au2 -0.00004 0.00012 -0.00031
Au3 0.00032 0.00021 -0.00055
Tl1 -0.02318 0.00130 0.00490
Tl2 0.00024 0.00006 0.00115

Tl1 moved by -0.01500 0.00003 0.00002
Cl1 -0.00174 0.00016 0.00005
Cl2 -0.00471 0.00193 0.00379
Cl3 -0.00056 0.00117 -0.00200
Cl4 -0.00017 -0.00070 -0.00039
Cl5 -0.00024 -0.00041 0.00017
Cl6 -0.00028 0.00122 -0.00019
Cl7 -0.00043 0.00005 -0.00067
Cl8 0.00097 -0.00024 0.00035
Cl9 0.00263 -0.00007 0.00227
Cl10 -0.00023 -0.00039 0.00095
Cl11 -0.00055 -0.00143 0.00031
Cl12 -0.00018 0.00099 -0.00194
Cl13 0.00025 -0.00027 -0.00016
Cl14 0.00048 0.00015 0.00045
Cl15 0.00351 0.00069 0.00368
Cl16 0.00053 -0.00051 -0.00119
Cl17 0.00089 -0.00052 0.00014
Cl18 0.00083 -0.00017 -0.00076
Cl19 0.00126 -0.00014 -0.00027
Cl20 0.00048 0.00069 0.00022
Cl21 0.00057 0.00123 -0.00058
Cl22 -0.00320 0.00032 -0.00447
Cl23 -0.00290 0.00341 0.00660
Cl24 0.00118 0.00093 -0.00217
Cl25 0.00242 -0.00253 0.00042
Cl26 0.00031 0.00022 0.00033
Cl27 -0.00045 -0.00124 0.00014
K1 -0.00049 0.00000 0.00057
K2 0.00046 0.00058 -0.00053
Ag1 0.00041 0.00100 0.00012
Ag2 0.00055 0.00201 -0.00026
Sn1 -0.00043 -0.00746 -0.00176
Sn2 -0.00089 0.00011 -0.00002
Sn3 -0.00517 -0.00050 -0.00157
Sn4 0.00128 0.00015 -0.00015
Sn5 -0.00629 0.00196 0.00018
Sn6 -0.00317 0.00394 -0.00028
Sn7 -0.00353 -0.00591 0.00291
Sn8 -0.00858 0.00092 0.00154
Sn9 0.00018 0.00071 -0.00051
Au1 0.00021 -0.00020 -0.00001
Au2 -0.00005 0.00013 0.00017
Au3 0.00028 -0.00020 0.00023
Tl1 0.02432 -0.00151 -0.00415
Tl2 0.00024 -0.00029 -0.00156

Tl1 moved by -0.00268 0.01476 0.00003
Cl1 -0.00317 0.00215 -0.00239
Cl2 -0.00021 0.00033 0.00054
Cl3 -0.00169 -0.00024 -0.00102
Cl4 -0.00055 -0.00152 -0.00042
Cl5 -0.00037 -0.00090 -0.00011
Cl6 -0.00032 0.00102 -0.00034
Cl7 -0.00090 -0.00007 -0.00085
Cl8 0.00044 -0.00052 0.00084
Cl9 0.00195 0.00021 0.00177
Cl10 0.00019 -0.00032 0.00122
Cl11 -0.00039 -0.00083 0.00056
Cl12 0.00071 0.00142 -0.00159
Cl13 0.00072 -0.00019 -0.00068
Cl14 0.00057 -0.00064 0.00008
Cl15 0.00409 0.00241 0.00724
Cl16 0.00098 -0.00055 -0.00098
Cl17 0.00048 -0.00048 0.00022
Cl18 0.00076 -0.00006 -0.00071
Cl19 0.00064 -0.00072 0.00016
Cl20 0.00176 -0.00176 0.00052
Cl21 -0.00179 -0.00095 -0.00003
Cl22 -0.00032 -0.00048 0.00473
Cl23 -0.00130 0.00313 0.00428
Cl24 0.00084 0.00122 -0.00160
Cl25 0.00040 -0.00117 0.00006
Cl26 0.00057 0.00005 0.00017
Cl27 -0.00047 -0.00123 0.00018
K1 -0.00004 -0.00005 -0.00026
K2 -0.00034 0.00114 -0.00153
Ag1 0.00079 0.00091 0.00038
Ag2 -0.00207 0.00271 0.00104
Sn1 0.00830 0.00497 0.00148
Sn2 -0.00053 0.00054 0.00069
Sn3 -0.00261 0.00022 -0.00310
Sn4 0.00050 -0.00062 -0.00136
Sn5 -0.00912 0.00487 -0.00081
Sn6 -0.00342 0.00509 -0.00074
Sn7 0.00141 0.00499 -0.00144
Sn8 -0.00355 -0.00182 0.00077
Sn9 -0.00056 0.00079 0.00029
Au1 0.00093 0.00182 -0.00047
Au2 -0.00003 -0.00004 0.00026
Au3 0.00033 -0.00080 0.00055
Tl1 0.00607 -0.02221 -0.00705
Tl2 0.00029 -0.00181 -0.00056

Tl1 moved by 0.00268 -0.01476 -0.00003
Cl1 0.00360 -0.00209 0.00222
Cl2 -0.00078 -0.00008 0.00085
Cl3 0.00172 0.00158 -0.00196
Cl4 0.00123 0.00155 -0.00061
Cl5 -0.00071 0.00032 -0.00037
Cl6 -0.00066 0.00134 -0.00011
Cl7 -0.00079 -0.00011 -0.00064
Cl8 0.00036 -0.00042 0.00023
Cl9 -0.00156 0.00040 -0.00120
Cl10 0.00020 -0.00043 0.00070
Cl11 -0.00018 -0.00136 -0.00010
Cl12 0.00258 0.00002 -0.00127
Cl13 0.00034 -0.00007 0.00052
Cl14 -0.00013 0.00178 0.00189
Cl15 0.00036 -0.00373 -0.00652
Cl16 -0.00058 0.00014 0.00027
Cl17 -0.00048 -0.00154 0.00086
Cl18 0.00020 -0.00003 -0.00161
Cl19 0.00032 0.00022 -0.00009
Cl20 -0.00039 0.00190 0.00026
Cl21 0.00065 -0.00004 -0.00092
Cl22 -0.00215 0.00015 -0.00306
Cl23 -0.00090 -0.00203 -0.00495
Cl24 -0.00062 -0.00006 -0.00002
Cl25 0.00008 -0.00090 0.00020
Cl26 0.00058 0.00080 0.00101
Cl27 0.00008 -0.00095 0.00149
K1 -0.00030 0.00046 0.00045
K2 0.00041 -0.00075 0.00078
Ag1 0.00102 0.00057 -0.00079
Ag2 0.00112 -0.00320 -0.00166
Sn1 -0.00901 -0.00514 -0.00043
Sn2 -0.00033 -0.00012 -0.00020
Sn3 0.00005 -0.00082 0.00081
Sn4 -0.00124 0.00069 0.00037
Sn5 0.00513 -0.00622 0.00067
Sn6 0.00178 -0.00442 0.00340
Sn7 -0.00194 -0.00452 0.00178
Sn8 0.00450 0.00341 0.00282
Sn9 -0.00065 -0.00004 -0.00282
Au1 0.00177 -0.00097 0.00084
Au2 -0.00007 0.00029 -0.00041
Au3 0.00027 0.00081 -0.00087
Tl1 -0.00511 0.02204 0.00802
Tl2 0.00019 0.00159 0.00015

Tl1 moved by -0.00047 -0.00431 0.01436
Cl1 0.00133 -0.00240 0.00268
Cl2 -0.00252 0.00097 0.00334
Cl3 -0.00082 -0.00066 0.00170
Cl4 0.00031 0.00029 -0.00068
Cl5 -0.00040 -0.00007 -0.00150
Cl6 -0.00019 0.00034 -0.00067
Cl7 -0.00104 -0.00030 -0.00108
Cl8 0.00043 -0.00028 0.00011
Cl9 -0.00059 0.00017 0.00051
Cl10 0.00017 0.00003 -0.00079
Cl11 0.00054 -0.00040 -0.00088
Cl12 0.00596 0.00033 -0.00193
Cl13 0.00061 -0.00017 -0.00053
Cl14 0.00066 0.00050 0.00123
Cl15 0.00327 0.00083 0.00389
Cl16 -0.00041 0.00035 0.00127
Cl17 0.00027 -0.00111 0.00072
Cl18 0.00017 0.00039 -0.00170
Cl19 0.00032 0.00035 0.00027
Cl20 0.00055 0.00028 0.00084
Cl21 0.00126 0.00153 0.00105
Cl22 -0.00017 0.00008 0.00329
Cl23 -0.00292 0.00313 0.00534
Cl24 0.00020 0.00048 -0.00104
Cl25 0.00156 -0.00194 0.00071
Cl26 0.00075 -0.00036 -0.00006
Cl27 -0.00060 -0.00117 -0.00011
K1 -0.00009 0.00003 0.00112
K2 0.00044 -0.00085 0.00005
Ag1 0.00078 0.00108 0.00031
Ag2 0.00018 0.00122 -0.00130
Sn1 -0.00146 -0.00056 -0.00565
Sn2 -0.00076 0.00068 0.00159
Sn3 -0.00126 -0.00105 -0.00035
Sn4 -0.00570 -0.00040 0.00544
Sn5 -0.00530 0.00118 -0.00160
Sn6 0.00305 -0.00416 0.00338
Sn7 -0.00137 -0.00055 -0.00356
Sn8 -0.00378 0.00065 -0.00129
Sn9 -0.00027 0.00114 0.00041
Au1 0.00113 0.00041 -0.00066
Au2 0.00002 0.00030 0.00000
Au3 0.00007 0.00005 -0.00028
Tl1 0.00517 -0.00029 -0.01629
Tl2 0.00045 -0.00006 0.00272

Tl1 moved by 0.00047 0.00431 -0.01436
Cl1 -0.00084 0.00221 -0.00277
Cl2 0.00158 -0.00074 -0.00195
Cl3 0.00086 0.00198 -0.00463
Cl4 0.00038 -0.00026 -0.00035
Cl5 -0.00068 -0.00051 0.00103
Cl6 -0.00079 0.00202 0.00022
Cl7 -0.00063 0.00013 -0.00042
Cl8 0.00038 -0.00066 0.00096
Cl9 0.00097 0.00043 0.00005
Cl10 0.00021 -0.00077 0.00272
Cl11 -0.00113 -0.00180 0.00135
Cl12 -0.00281 0.00114 -0.00110
Cl13 0.00046 -0.00009 0.00037
Cl14 -0.00021 0.00063 0.00073
Cl15 0.00108 -0.00196 -0.00285
Cl16 0.00083 -0.00079 -0.00196
Cl17 -0.00026 -0.00089 0.00034
Cl18 0.00079 -0.00048 -0.00060
Cl19 0.00064 -0.00085 -0.00020
Cl20 0.00080 -0.00014 -0.00005
Cl21 -0.00239 -0.00248 -0.00195
Cl22 -0.00222 -0.00036 -0.00153
Cl23 0.00072 -0.00200 -0.00605
Cl24 0.00001 0.00067 -0.00057
Cl25 -0.00107 -0.00015 -0.00045
Cl26 0.00040 0.00120 0.00124
Cl27 0.00021 -0.00101 0.00179
K1 -0.00026 0.00038 -0.00093
K2 -0.00036 0.00126 -0.00078
Ag1 0.00104 0.00040 -0.00072
Ag2 -0.00109 -0.00172 0.00063
Sn1 0.00057 0.00039 0.00664
Sn2 -0.00010 -0.00026 -0.00110
Sn3 -0.00130 0.00045 -0.00193
Sn4 0.00510 0.00046 -0.00654
Sn5 0.00121 -0.00247 0.00146
Sn6 -0.00467 0.00479 -0.00072
Sn7 0.00088 0.00104 0.00384
Sn8 0.00471 0.00094 0.00487
Sn9 -0.00095 -0.00038 -0.00293
Au1 0.00156 0.00044 0.00102
Au2 -0.00012 -0.00006 -0.00015
Au3 0.00054 -0.00004 -0.00002
Tl1 -0.00410 0.00005 0.01711
Tl2 0.00005 -0.00016 -0.00312

Tl2 moved by 0.01500 -0.00003 -0.00002
Cl1 0.00047 -0.00010 0.00023
Cl2 -0.00019 0.00011 0.00076
Cl3 0.00035 0.00002 -0.00121
Cl4 0.00107 0.00062 -0.00061
Cl5 -0.00032 -0.00036 -0.00050
Cl6 0.00299 0.00121 0.00189
Cl7 -0.00083 -0.00032 -0.00089
Cl8 -0.00003 -0.00023 -0.00023
Cl9 0.00027 -0.00005 0.00114
Cl10 0.00258 -0.00076 0.00351
Cl11 0.00040 -0.00172 -0.00066
Cl12 0.00165 0.00039 -0.00088
Cl13 -0.00030 0.00033 0.00072
Cl14 0.00060 0.00100 0.00177
Cl15 0.00233 -0.00069 0.00072
Cl16 0.00112 -0.00002 0.00066
Cl17 0.00012 -0.00104 0.00075
Cl18 0.00286 -0.00210 0.00137
Cl19 0.00058 0.00003 0.00010
Cl20 0.00061 0.00002 0.00043
Cl21 -0.00107 -0.00063 -0.00091
Cl22 -0.00132 -0.00009 0.00093
Cl23 -0.00281 -0.00002 -0.00088
Cl24 0.00057 -0.00065 0.00196
Cl25 0.00041 -0.00177 0.00067
Cl26 0.00302 0.00446 0.00123
Cl27 -0.00125 -0.00070 -0.00001
K1 0.00171 -0.00009 0.00050
K2 0.00052 0.00037 -0.00130
Ag1 0.00216 0.00299 -0.00010
Ag2 -0.00039 -0.00026 -0.00027
Sn1 -0.00148 -0.00056 0.00108
Sn2 -0.00201 0.00269 0.00090
Sn3 -0.00205 -0.00072 -0.00074
Sn4 -0.00276 0.00257 -0.00414
Sn5 -0.00239 -0.00071 -0.00067
Sn6 -0.00224 -0.00190 -0.00268
Sn7 0.00008 0.00052 0.00050
Sn8 0.00309 0.00285 -0.00261
Sn9 0.00182 -0.00632 -0.00268
Au1 0.00149 0.00020 -0.00025
Au2 -0.00077 0.00011 0.00035
Au3 0.00004 -0.00006 -0.00024
Tl1 0.00059 -0.00006 0.00063
Tl2 -0.01128 0.00145 -0.00038

Tl2 moved by -0.01500 0.00003 0.00002
Cl1 0.00000 -0.00018 -0.00032
Cl2 -0.00080 0.00010 0.00062
Cl3 -0.00029 0.00128 -0.00181
Cl4 -0.00039 -0.00060 -0.00041
Cl5 -0.00075 -0.00023 0.00002
Cl6 -0.00393 0.00124 -0.00227
Cl7 -0.00085 0.00015 -0.00060
Cl8 0.00084 -0.00071 0.00127
Cl9 0.00011 0.00065 -0.00057
Cl10 -0.00227 -0.00007 -0.00157
Cl11 -0.00096 -0.00050 0.00111
Cl12 0.00160 0.00105 -0.00194
Cl13 0.00137 -0.00059 -0.00089
Cl14 -0.00016 0.00014 0.00019
Cl15 0.00197 -0.00037 0.00030
Cl16 -0.00080 -0.00030 -0.00147
Cl17 -0.00011 -0.00097 0.00032
Cl18 -0.00184 0.00188 -0.00366
Cl19 0.00039 -0.00054 -0.00004
Cl20 0.00074 0.00012 0.00036
Cl21 -0.00006 -0.00033 -0.00002
Cl22 -0.00104 -0.00013 0.00078
Cl23 0.00074 0.00105 0.00009
Cl24 -0.00016 0.00178 -0.00362
Cl25 0.00009 -0.00034 -0.00041
Cl26 -0.00211 -0.00357 0.00001
Cl27 0.00086 -0.00149 0.00168
K1 -0.00205 0.00048 -0.00031
K2 -0.00042 0.00003 0.00059
Ag1 -0.00034 -0.00147 -0.00030
Ag2 -0.00051 -0.00023 -0.00039
Sn1 0.00057 0.00039 -0.00001
Sn2 0.00115 -0.00228 -0.00041
Sn3 -0.00053 0.00012 -0.00155
Sn4 0.00209 -0.00245 0.00313
Sn5 -0.00168 -0.00060 0.00056
Sn6 0.00055 0.00261 0.00529
Sn7 -0.00059 -0.00008 -0.00015
Sn8 -0.00214 -0.00124 0.00614
Sn9 -0.00304 0.00716 0.00019
Au1 0.00120 0.00065 0.00061
Au2 0.00068 0.00015 -0.00050
Au3 0.00057 0.00006 -0.00008
Tl1 0.00059 -0.00016 0.00020
Tl2 0.01172 -0.00167 -0.00015

Tl2 moved by -0.00268 0.01476 0.00003
Cl1 0.00053 -0.00044 0.00061
Cl2 -0.00085 0.00010 0.00145
Cl3 -0.00307 0.00265 -0.00204
Cl4 -0.00048 -0.00191 -0.00065
Cl5 0.00014 -0.00238 0.00003
Cl6 0.00188 -0.00118 0.00144
Cl7 -0.00123 -0.00106 -0.00079
Cl8 0.00068 -0.00020 0.00078
Cl9 0.00033 0.00041 0.00040
Cl10 0.00123 -0.00043 0.00392
Cl11 -0.00008 -0.00067 -0.00038
Cl12 0.00157 0.00054 -0.00074
Cl13 0.00061 -0.00054 -0.00053
Cl14 -0.00004 0.00013 -0.00031
Cl15 0.00214 -0.00060 0.00031
Cl16 0.00226 0.00117 0.00352
Cl17 0.00019 -0.00105 0.00054
Cl18 -0.00159 0.00263 -0.00579
Cl19 0.00043 0.00002 0.00015
Cl20 0.00084 -0.00015 0.00030
Cl21 -0.00093 -0.00072 -0.00109
Cl22 -0.00109 0.00007 0.00075
Cl23 -0.00040 0.00097 0.00001
Cl24 -0.00005 0.00238 -0.00124
Cl25 -0.00005 -0.00076 0.00044
Cl26 0.00028 -0.00199 -0.00037
Cl27 -0.00031 -0.00173 0.00109
K1 -0.00055 0.00010 0.00008
K2 0.00016 -0.00031 -0.00002
Ag1 0.00220 0.00046 -0.00137
Ag2 -0.00051 0.00034 -0.00028
Sn1 0.00229 0.00410 -0.00591
Sn2 -0.00177 0.00740 0.00010
Sn3 -0.00145 -0.00066 -0.00185
Sn4 -0.00099 0.00332 -0.00711
Sn5 -0.00209 -0.00035 0.00099
Sn6 -0.00376 0.00805 0.00722
Sn7 -0.00029 0.00023 0.00068
Sn8 -0.00003 -0.00036 0.00236
Sn9 -0.00156 0.00537 -0.00006
Au1 0.00122 0.00161 0.00128
Au2 0.00008 0.00001 0.00008
Au3 -0.00036 -0.00004 -0.00010
Tl1 0.00075 -0.00179 -0.00006
Tl2 0.00372 -0.02274 0.00216

Tl2 moved by 0.00268 -0.01476 -0.00003
Cl1 -0.00006 0.00015 -0.00069
Cl2 -0.00015 0.00012 -0.00006
Cl3 0.00306 -0.00116 -0.00122
Cl4 0.00117 0.00195 -0.00037
Cl5 -0.00122 0.00180 -0.00052
Cl6 -0.00280 0.00364 -0.00182
Cl7 -0.00045 0.00089 -0.00071
Cl8 0.00012 -0.00075 0.00029
Cl9 0.00005 0.00019 0.00016
Cl10 -0.00091 -0.00041 -0.00198
Cl11 -0.00051 -0.00159 0.00089
Cl12 0.00167 0.00089 -0.00207
Cl13 0.00045 0.00028 0.00037
Cl14 0.00049 0.00101 0.00228
Cl15 0.00216 -0.00046 0.00072
Cl16 -0.00198 -0.00157 -0.00451
Cl17 -0.00018 -0.00096 0.00054
Cl18 0.00278 -0.00306 0.00357
Cl19 0.00053 -0.00052 -0.00007
Cl20 0.00051 0.00029 0.00049
Cl21 -0.00020 -0.00024 0.00014
Cl22 -0.00127 -0.00030 0.00095
Cl23 -0.00166 0.00007 -0.00081
Cl24 0.00030 -0.00122 -0.00041
Cl25 0.00054 -0.00133 -0.00018
Cl26 0.00079 0.00290 0.00157
Cl27 -0.00008 -0.00045 0.00058
K1 0.00022 0.00032 0.00010
K2 -0.00007 0.00070 -0.00072
Ag1 -0.00038 0.00100 0.00096
Ag2 -0.00041 -0.00084 -0.00038
Sn1 -0.00315 -0.00422 0.00689
Sn2 0.00092 -0.00699 0.00042
Sn3 -0.00111 0.00007 -0.00045
Sn4 0.00029 -0.00318 0.00615
Sn5 -0.00199 -0.00096 -0.00113
Sn6 0.00212 -0.00744 -0.00471
Sn7 -0.00020 0.00023 -0.00032
Sn8 0.00096 0.00193 0.00126
Sn9 0.00034 -0.00464 -0.00246
Au1 0.00148 -0.00077 -0.00093
Au2 -0.00018 0.00023 -0.00023
Au3 0.00097 0.00005 -0.00022
Tl1 0.00040 0.00157 0.00089
Tl2 -0.00338 0.02279 -0.00230

Tl2 moved by -0.00047 -0.00431 0.01436
Cl1 -0.00056 0.00039 -0.00163
Cl2 0.00020 -0.00027 -0.00120
Cl3 0.00352 -0.00183 -0.00076
Cl4 0.00018 -0.00013 0.00044
Cl5 -0.00075 -0.00033 0.00194
Cl6 0.00023 0.00074 0.00181
Cl7 -0.00092 -0.00026 -0.00060
Cl8 0.00025 -0.00034 -0.00001
Cl9 -0.00065 0.00062 -0.00145
Cl10 0.00054 0.00078 0.00095
Cl11 -0.00098 0.00345 0.00774
Cl12 0.00291 0.00193 -0.00307
Cl13 0.00073 -0.00020 -0.00029
Cl14 -0.00011 -0.00036 -0.00118
Cl15 0.00240 -0.00077 -0.00062
Cl16 0.00378 -0.00142 0.00582
Cl17 0.00005 0.00029 -0.00112
Cl18 0.00164 -0.00111 0.00334
Cl19 0.00048 -0.00085 -0.00109
Cl20 0.00078 -0.00001 0.00020
Cl21 -0.00061 -0.00071 -0.00028
Cl22 -0.00119 -0.00005 0.00033
Cl23 -0.00116 0.00067 -0.00064
Cl24 0.00113 0.00078 -0.00077
Cl25 0.00066 -0.00069 -0.00011
Cl26 0.00054 -0.00071 0.00095
Cl27 0.00051 -0.00129 0.00203
K1 -0.00072 0.00052 -0.00103
K2 -0.00097 0.00070 0.00092
Ag1 0.00078 -0.00045 -0.00217
Ag2 0.00002 -0.00068 -0.00043
Sn1 -0.00344 -0.00404 0.00887
Sn2 -0.00037 0.00190 -0.00176
Sn3 0.00037 -0.00040 0.00196
Sn4 -0.00182 -0.01147 0.00281
Sn5 -0.00259 -0.00009 0.00354
Sn6 -0.00580 0.00559 -0.00553
Sn7 -0.00057 0.00036 0.00072
Sn8 -0.00058 0.00026 0.00444
Sn9 -0.00183 0.00187 -0.00184
Au1 0.00162 -0.00075 0.00043
Au2 -0.00003 -0.00056 -0.00013
Au3 0.00040 0.00005 0.00058
Tl1 0.00182 0.00025 0.00346
Tl2 0.00011 0.00860 -0.02563

Tl2 moved by 0.00047 0.00431 -0.01436
Cl1 0.00103 -0.00069 0.00154
Cl2 -0.00120 0.00047 0.00259
Cl3 -0.00358 0.00352 -0.00258
Cl4 0.00051 0.00015 -0.00148
Cl5 -0.00033 -0.00026 -0.00244
Cl6 -0.00120 0.00170 -0.00224
Cl7 -0.00075 0.00009 -0.00088
Cl8 0.00055 -0.00060 0.00109
Cl9 0.00103 -0.00002 0.00201
Cl10 -0.00017 -0.00157 0.00103
Cl11 0.00031 -0.00565 -0.00672
Cl12 0.00034 -0.00047 0.00026
Cl13 0.00034 -0.00006 0.00014
Cl14 0.00056 0.00149 0.00315
Cl15 0.00189 -0.00029 0.00165
Cl16 -0.00353 0.00096 -0.00691
Cl17 -0.00004 -0.00229 0.00218
Cl18 -0.00064 0.00094 -0.00569
Cl19 0.00047 0.00035 0.00116
Cl20 0.00057 0.00015 0.00059
Cl21 -0.00052 -0.00025 -0.00068
Cl22 -0.00117 -0.00018 0.00138
Cl23 -0.00089 0.00036 -0.00016
Cl24 -0.00087 0.00038 -0.00091
Cl25 -0.00018 -0.00140 0.00036
Cl26 0.00059 0.00160 0.00024
Cl27 -0.00090 -0.00089 -0.00037
K1 0.00037 -0.00011 0.00122
K2 0.00104 -0.00030 -0.00165
Ag1 0.00103 0.00191 0.00178
Ag2 -0.00095 0.00018 -0.00022
Sn1 0.00260 0.00396 -0.00792
Sn2 -0.00048 -0.00153 0.00225
Sn3 -0.00289 -0.00019 -0.00427
Sn4 0.00108 0.01134 -0.00385
Sn5 -0.00148 -0.00122 -0.00367
Sn6 0.00418 -0.00492 0.00825
Sn7 0.00008 0.00010 -0.00035
Sn8 0.00151 0.00131 -0.00081
Sn9 0.00062 -0.00116 -0.00069
Au1 0.00108 0.00161 -0.00008
Au2 -0.00006 0.00080 -0.00003
Au3 0.00020 -0.00003 -0.00090
Tl1 -0.00068 -0.00049 -0.00265
Tl2 0.00054 -0.00883 0.02529
```

### The modes' shifts

Each relaxed mode's eigenvector was applied to the two cells' dynamical matrices, which gives its frequency in each to first order and keeps the modes paired. The bulk modulus from the two cells is 0.3533/0.02400 = 14.7 GPa. For the highest mode the slope is (342.65 − 341.38)/0.3533 = 3.59 cm⁻¹ per GPa, and its Grüneisen parameter, the modulus times the slope over the frequency, is 14.7 × 3.59/342.0 = 0.15. An error bar is half the difference between the slopes from squeezing and from stretching, so it holds both the noise and the curvature.

| cm⁻¹ | Symmetry | Squeezed | Stretched | Slope (cm⁻¹ per GPa) | Grüneisen parameter | Kinetic energy and motion |
| --- | --- | --- | --- | --- | --- | --- |
| 15.66 | A | 16.02 | 15.46 | 1.59 ± 0.46 | 1.49 | Ag 62%, Cl 16% |
| 18.25 | A | 19.02 | 17.72 | 3.66 ± 0.55 | 2.95 | Cl 36%, Tl 31%, Sn 20% |
| 19.33 | A | 19.66 | 19.14 | 1.47 ± 0.38 | 1.12 | Cl 32%, Tl 31%, Sn 25% |
| 22.43 | A | 22.64 | 22.39 | 0.72 ± 0.43 | 0.47 | Ag 57%, Cl 19% |
| 23.35 | A | 23.55 | 23.29 | 0.75 ± 0.37 | 0.48 | Ag 25%, Sn 22%, Au 18% |
| 24.60 | A | 25.15 | 24.15 | 2.85 ± 0.23 | 1.70 | Cl 29%, Tl 22%, Sn 18% |
| 25.87 | A | 26.39 | 25.46 | 2.64 ± 0.23 | 1.50 | Tl 40%, Cl 25%, Sn 16% |
| 26.42 | A | 27.00 | 25.97 | 2.92 ± 0.27 | 1.63 | Sn 30%, Cl 27%, Tl 21% |
| 28.14 | A | 28.92 | 27.54 | 3.89 ± 0.37 | 2.04 | Cl 47%, Sn 24%, Ag 17% |
| 29.12 | A | 29.55 | 28.77 | 2.21 ± 0.19 | 1.12 | Tl 29%, Cl 27%, Sn 23% |
| 29.68 | A | 30.17 | 29.24 | 2.63 ± 0.11 | 1.30 | Cl 24%, Tl 24%, Ag 21% |
| 32.40 | A | 33.06 | 31.83 | 3.47 ± 0.14 | 1.58 | Cl 33%, Au 20%, Sn 20% |
| 33.32 | A | 34.15 | 32.61 | 4.35 ± 0.24 | 1.92 | Sn 38%, Cl 34% |
| 34.59 | A | 35.45 | 33.80 | 4.65 ± 0.08 | 1.98 | Tl 41%, Cl 25%, Sn 22% |
| 35.75 | A | 36.92 | 34.67 | 6.38 ± 0.06 | 2.63 | Cl 31%, Tl 28%, Sn 22% |
| 36.40 | A | 37.23 | 35.67 | 4.42 ± 0.16 | 1.79 | Cl 34%, Sn 27%, Au 15% |
| 37.35 | A | 37.86 | 36.92 | 2.66 ± 0.15 | 1.05 | Cl 35%, Ag 24%, Sn 22% |
| 38.91 | A | 39.46 | 38.43 | 2.91 ± 0.14 | 1.10 | Cl 38%, Sn 24%, Ag 22% |
| 40.25 | A | 40.69 | 39.89 | 2.26 ± 0.20 | 0.83 | Cl 44%, Sn 29% |
| 41.42 | A | 42.27 | 40.68 | 4.51 ± 0.15 | 1.60 | Cl 36%, Sn 36% |
| 42.50 | A | 43.54 | 41.54 | 5.68 ± 0.07 | 1.97 | Cl 28%, Sn 26%, Au 25% |
| 44.27 | A | 45.41 | 43.29 | 6.00 ± 0.28 | 2.00 | Cl 41%, Sn 27%, Tl 16% |
| 44.60 | A | 45.51 | 43.77 | 4.94 ± 0.12 | 1.63 | Sn 34%, Cl 33%, Tl 21% |
| 46.85 | A | 47.46 | 46.31 | 3.25 ± 0.13 | 1.02 | Cl 30%, Sn 27%, Au 23% |
| 48.07 | A | 49.04 | 47.22 | 5.14 ± 0.18 | 1.57 | Cl 41%, Sn 29% |
| 48.99 | A | 50.03 | 48.06 | 5.58 ± 0.14 | 1.68 | Cl 46%, Sn 19% |
| 50.31 | A | 51.24 | 49.47 | 5.01 ± 0.13 | 1.47 | Cl 35%, Sn 30%, Au 18% |
| 51.50 | A | 52.74 | 50.36 | 6.74 ± 0.08 | 1.93 | Cl 36%, Sn 29%, Tl 18% |
| 52.35 | A | 53.23 | 51.60 | 4.62 ± 0.20 | 1.30 | Cl 44%, Sn 29% |
| 54.41 | A | 55.72 | 53.20 | 7.13 ± 0.08 | 1.93 | Cl 43%, Sn 38% |
| 54.59 | A | 55.64 | 53.67 | 5.59 ± 0.20 | 1.51 | Cl 43%, Au 22%, Sn 21% |
| 55.62 | A | 56.89 | 54.43 | 6.95 ± 0.06 | 1.84 | Cl 37%, Sn 27%, Au 19% |
| 56.89 | A | 58.13 | 55.78 | 6.64 ± 0.17 | 1.72 | Cl 35%, Sn 29%, Au 16% |
| 57.94 | A | 59.49 | 56.50 | 8.46 ± 0.07 | 2.15 | Cl 47%, Sn 31% |
| 59.81 | A | 61.12 | 58.58 | 7.18 ± 0.03 | 1.77 | Cl 47%, Sn 26% |
| 61.38 | A | 62.48 | 60.39 | 5.93 ± 0.14 | 1.42 | Cl 38%, Sn 31% |
| 64.32 | A | 65.43 | 63.30 | 6.03 ± 0.08 | 1.38 | Cl 42%, Sn 29%, K 15% |
| 65.77 | A | 66.50 | 65.12 | 3.92 ± 0.11 | 0.88 | Sn 40%, Cl 38% |
| 66.68 | A | 68.51 | 64.96 | 10.05 ± 0.01 | 2.22 | Cl 68%, Sn 19% |
| 67.34 | A | 68.88 | 65.96 | 8.26 ± 0.21 | 1.81 | Cl 56%, Sn 21% |
| 69.09 | A | 70.28 | 68.02 | 6.38 ± 0.15 | 1.36 | Cl 59%, Sn 28% |
| 70.18 | A | 71.59 | 68.88 | 7.69 ± 0.13 | 1.61 | Cl 59%, Sn 29% |
| 71.16 | A | 72.36 | 70.05 | 6.55 ± 0.06 | 1.35 | Cl 69%, Sn 21% |
| 71.78 | A | 73.43 | 70.26 | 8.98 ± 0.10 | 1.84 | Cl 73%, Sn 16% |
| 73.64 | A | 74.86 | 72.54 | 6.57 ± 0.17 | 1.31 | Cl 62%, Sn 23% |
| 75.29 | A | 76.68 | 74.00 | 7.61 ± 0.07 | 1.49 | Cl 68%, Sn 16% |
| 76.70 | A | 78.07 | 75.44 | 7.45 ± 0.07 | 1.43 | Cl 70%, Sn 16% |
| 77.58 | A | 79.59 | 75.71 | 11.00 ± 0.06 | 2.09 | Cl 72% |
| 80.33 | A | 81.43 | 79.31 | 6.01 ± 0.05 | 1.10 | Cl 56%, Sn 20% |
| 82.02 | A | 83.50 | 80.66 | 8.04 ± 0.11 | 1.44 | Cl 74% |
| 83.72 | A | 85.12 | 82.40 | 7.70 ± 0.02 | 1.35 | Cl 51%, K 25% |
| 84.56 | A | 85.93 | 83.27 | 7.52 ± 0.01 | 1.31 | Cl 48%, Sn 28% |
| 86.35 | A | 87.87 | 84.95 | 8.25 ± 0.10 | 1.41 | Cl 66%, Sn 17% |
| 86.69 | A | 88.25 | 85.24 | 8.52 ± 0.04 | 1.45 | Cl 80% |
| 89.18 | A | 90.51 | 87.96 | 7.23 ± 0.13 | 1.19 | Cl 73%, Sn 15% |
| 89.55 | A | 90.81 | 88.38 | 6.89 ± 0.06 | 1.13 | Cl 61%, Au 18% |
| 92.22 | A | 93.48 | 91.03 | 6.94 ± 0.01 | 1.11 | Cl 53%, Sn 19%, K 18% |
| 93.11 | A | 94.50 | 91.79 | 7.65 ± 0.04 | 1.21 | Cl 66%, Sn 16% |
| 94.51 | A | 96.04 | 93.08 | 8.39 ± 0.04 | 1.31 | Cl 71% |
| 95.34 | A | 96.71 | 94.02 | 7.63 ± 0.06 | 1.18 | Cl 69% |
| 97.87 | A | 99.39 | 96.43 | 8.37 ± 0.01 | 1.26 | Cl 71% |
| 100.08 | A | 101.38 | 98.86 | 7.13 ± 0.03 | 1.05 | Cl 74% |
| 102.77 | A | 104.31 | 101.31 | 8.48 ± 0.01 | 1.22 | Cl 81% |
| 104.41 | A | 106.02 | 102.88 | 8.90 ± 0.02 | 1.25 | Cl 70% |
| 105.22 | A | 106.90 | 103.63 | 9.26 ± 0.03 | 1.29 | Cl 58%, Sn 19%, K 17% |
| 105.96 | A | 107.43 | 104.55 | 8.14 ± 0.04 | 1.13 | Cl 67%, K 17% |
| 107.14 | A | 108.72 | 105.66 | 8.65 ± 0.03 | 1.19 | Cl 71%, Sn 16% |
| 109.27 | A | 110.75 | 107.88 | 8.12 ± 0.02 | 1.09 | Cl 58%, Sn 19%, Au 15% |
| 111.61 | A | 112.76 | 110.51 | 6.37 ± 0.07 | 0.84 | Cl 72%, Sn 16% |
| 112.73 | A | 114.15 | 111.39 | 7.81 ± 0.01 | 1.02 | Cl 81% |
| 115.03 | A | 116.21 | 113.93 | 6.46 ± 0.06 | 0.83 | Cl 72% |
| 116.34 | A | 117.53 | 115.17 | 6.69 ± 0.11 | 0.85 | Cl 76% |
| 117.98 | A | 119.02 | 117.00 | 5.73 ± 0.01 | 0.71 | Cl 65%, Sn 23% |
| 118.88 | A | 120.47 | 117.37 | 8.77 ± 0.04 | 1.09 | Cl 76% |
| 121.07 | A | 123.08 | 119.13 | 11.18 ± 0.14 | 1.36 | Cl 69% |
| 122.33 | A | 124.11 | 120.59 | 9.96 ± 0.19 | 1.20 | Cl 76% |
| 124.74 | A | 126.45 | 123.12 | 9.42 ± 0.04 | 1.11 | Cl 69% |
| 126.65 | A | 128.20 | 125.15 | 8.64 ± 0.12 | 1.00 | Cl 77% |
| 127.54 | A | 128.93 | 126.18 | 7.77 ± 0.11 | 0.90 | Cl 73% |
| 128.23 | A | 129.61 | 126.92 | 7.61 ± 0.05 | 0.87 | Cl 76% |
| 130.04 | A | 131.69 | 128.44 | 9.20 ± 0.12 | 1.04 | Cl 69%, Sn 16% |
| 132.94 | A | 134.66 | 131.31 | 9.49 ± 0.05 | 1.05 | Cl 75% |
| 133.56 | A | 135.24 | 131.93 | 9.38 ± 0.10 | 1.03 | Cl 72% |
| 134.53 | A | 136.17 | 132.97 | 9.06 ± 0.03 | 0.99 | Cl 72% |
| 138.53 | A | 139.88 | 137.23 | 7.49 ± 0.07 | 0.80 | Cl 79% |
| 139.95 | A | 141.69 | 138.27 | 9.69 ± 0.12 | 1.02 | Cl 65%, K 24% |
| 140.99 | A | 142.55 | 139.49 | 8.67 ± 0.08 | 0.90 | Cl 81% |
| 143.37 | A | 144.88 | 141.91 | 8.41 ± 0.14 | 0.86 | Cl 70% |
| 149.24 | A | 150.80 | 147.71 | 8.73 ± 0.17 | 0.86 | Cl 68% |
| 150.69 | A | 151.95 | 149.47 | 7.01 ± 0.08 | 0.68 | Cl 76% |
| 152.63 | A | 154.39 | 150.89 | 9.88 ± 0.23 | 0.95 | Cl 79% |
| 156.08 | A | 157.00 | 155.21 | 5.06 ± 0.05 | 0.48 | Cl 74%, Sn 20% |
| 157.44 | A | 158.64 | 156.28 | 6.68 ± 0.09 | 0.62 | Cl 63%, Sn 25% |
| 157.95 | A | 158.88 | 157.03 | 5.21 ± 0.11 | 0.49 | Cl 71%, Sn 19% |
| 161.39 | A | 162.74 | 160.04 | 7.63 ± 0.23 | 0.70 | Cl 62%, Sn 24% |
| 165.93 | A | 167.10 | 164.78 | 6.56 ± 0.17 | 0.58 | Cl 72%, Sn 17% |
| 170.26 | A | 171.29 | 169.25 | 5.77 ± 0.15 | 0.50 | Sn 46%, Cl 40% |
| 172.83 | A | 173.66 | 172.00 | 4.68 ± 0.13 | 0.40 | Cl 54%, Sn 33% |
| 175.83 | A | 177.01 | 174.61 | 6.80 ± 0.30 | 0.57 | Cl 54%, Sn 30% |
| 178.16 | A | 179.53 | 176.73 | 7.93 ± 0.40 | 0.65 | Cl 76% |
| 185.37 | A | 187.27 | 183.30 | 11.25 ± 0.83 | 0.89 | Cl 74% |
| 187.84 | A | 189.20 | 186.44 | 7.81 ± 0.34 | 0.61 | Au 39%, Cl 32%, Sn 25% |
| 188.42 | A | 189.91 | 186.92 | 8.45 ± 0.29 | 0.66 | Cl 90% |
| 188.70 | A | 191.05 | 186.31 | 13.42 ± 0.49 | 1.05 | Cl 90% |
| 193.38 | A | 195.26 | 191.50 | 10.62 ± 0.33 | 0.81 | Cl 87% |
| 208.50 | A | 209.35 | 207.65 | 4.80 ± 0.17 | 0.34 | Cl 87%; stretches Sn–Cl |
| 212.42 | A | 213.09 | 211.72 | 3.86 ± 0.21 | 0.27 | Cl 87%; stretches Sn–Cl |
| 232.78 | A | 232.52 | 232.98 | -1.29 ± 0.13 | -0.08 | Cl 83%, Sn 16%; stretches Sn–Cl |
| 252.27 | A | 253.96 | 250.57 | 9.61 ± 0.31 | 0.56 | Cl 74%, Sn 25%; stretches Sn–Cl |
| 256.38 | A | 256.02 | 256.67 | -1.86 ± 0.17 | -0.11 | Cl 80%, Sn 20%; stretches Sn–Cl |
| 264.89 | A | 265.83 | 263.89 | 5.47 ± 0.33 | 0.30 | Cl 78%, Sn 21%; stretches Sn–Cl |
| 265.40 | A | 265.72 | 265.02 | 1.98 ± 0.24 | 0.11 | Cl 79%, Sn 21%; stretches Sn–Cl |
| 271.22 | A | 271.20 | 271.18 | 0.06 ± 0.15 | 0.00 | Cl 79%, Sn 21%; stretches Sn–Cl |
| 273.94 | A | 274.82 | 273.05 | 5.02 ± 0.21 | 0.27 | Cl 77%, Sn 22%; stretches Sn–Cl |
| 276.55 | A | 275.89 | 277.19 | -3.68 ± 0.06 | -0.20 | Cl 77%, Sn 23%; stretches Sn–Cl |
| 281.79 | A | 282.25 | 281.28 | 2.75 ± 0.21 | 0.14 | Cl 78%, Sn 21%; stretches Sn–Cl |
| 282.32 | A | 282.82 | 281.75 | 3.03 ± 0.27 | 0.16 | Cl 76%, Sn 23%; stretches Sn–Cl |
| 285.59 | A | 285.97 | 285.11 | 2.44 ± 0.34 | 0.13 | Cl 77%, Sn 22%; stretches Sn–Cl |
| 287.72 | A | 288.60 | 286.77 | 5.18 ± 0.34 | 0.27 | Cl 78%, Sn 22%; stretches Sn–Cl |
| 288.97 | A | 289.76 | 288.14 | 4.58 ± 0.23 | 0.23 | Cl 77%, Sn 23%; stretches Sn–Cl |
| 292.16 | A | 292.68 | 291.57 | 3.12 ± 0.31 | 0.16 | Cl 78%, Sn 22%; stretches Sn–Cl |
| 295.64 | A | 296.30 | 294.90 | 3.96 ± 0.35 | 0.20 | Cl 77%, Sn 22%; stretches Sn–Cl |
| 300.06 | A | 300.91 | 299.16 | 4.95 ± 0.29 | 0.24 | Cl 79%, Sn 21%; stretches Sn–Cl |
| 300.87 | A | 301.13 | 300.53 | 1.72 ± 0.27 | 0.08 | Cl 75%, Sn 24%; stretches Sn–Cl |
| 307.62 | A | 308.74 | 306.46 | 6.43 ± 0.28 | 0.31 | Cl 76%, Sn 23%; stretches Sn–Cl |
| 310.40 | A | 311.20 | 309.52 | 4.76 ± 0.37 | 0.23 | Cl 76%, Sn 23%; stretches Sn–Cl |
| 315.66 | A | 316.49 | 314.77 | 4.87 ± 0.33 | 0.23 | Cl 77%, Sn 23%; stretches Sn–Cl |
| 319.89 | A | 320.46 | 319.30 | 3.28 ± 0.15 | 0.15 | Cl 76%, Sn 24%; stretches Sn–Cl |
| 321.67 | A | 322.30 | 321.00 | 3.67 ± 0.22 | 0.17 | Cl 76%, Sn 23%; stretches Sn–Cl |
| 329.30 | A | 330.16 | 328.40 | 5.00 ± 0.26 | 0.22 | Cl 77%, Sn 23%; stretches Sn–Cl |
| 336.87 | A | 337.69 | 335.94 | 4.95 ± 0.41 | 0.22 | Cl 75%, Sn 25%; stretches Sn–Cl |
| 342.03 | A | 342.65 | 341.38 | 3.59 ± 0.20 | 0.15 | Cl 75%, Sn 25%; stretches Sn–Cl |

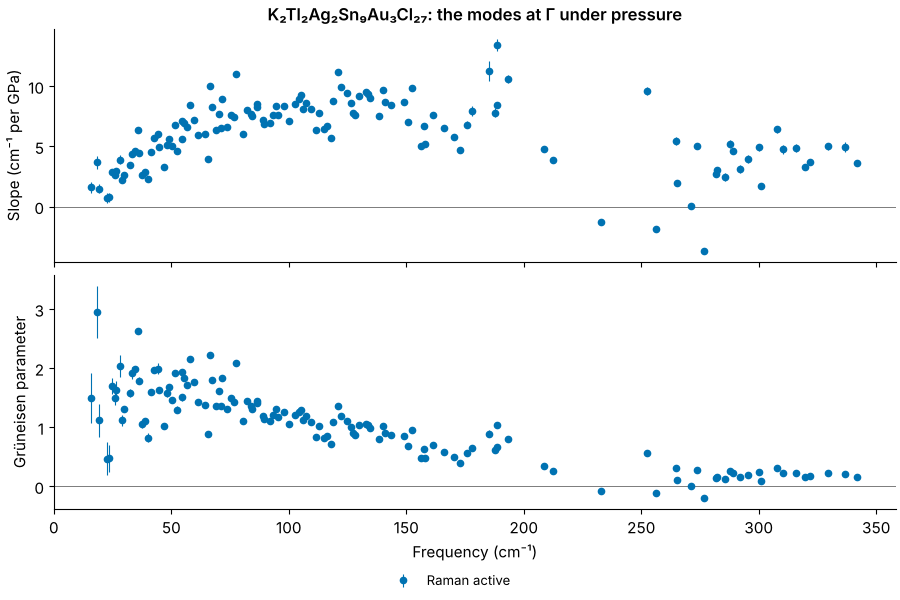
The slope with pressure (top) and the Grüneisen parameter (bottom) of each mode at Γ of polymorph S6 of K2Tl2Ag2Sn9Au3Cl27. An error bar is half the difference between the slopes from squeezing and from stretching.

The error bars are numerical, and rounded up. They leave out the functional's own error, which is usually the larger, and all effects of temperature.


```
Our DFT code, r²SCAN+rVV10, the forces in the squeezed cell: 45 atoms (P1 at rest), 3×3×2 k-points, 500 eV, 5 s (median of 271 runs) on one NVIDIA H100 GPU
Our DFT code, r²SCAN+rVV10, the forces in the stretched cell: 45 atoms (P1 at rest), 3×3×2 k-points, 500 eV, 5 s (median of 271 runs) on one NVIDIA H100 GPU
```

## Optical properties of K2Tl2Ag2Sn9Au3Cl27 in polymorph S6

It is one ordered structure, in space group P1.

#### Set-up

The cell has 45 atoms, and these vectors in Å, which fix the axes x, y and z and all fractional coordinates: a₁ = (10.2082, -0.0049, -0.0049); a₂ = (-1.8719, 10.4038, 0.0182); a₃ = (-0.3850, -3.7118, 12.2527). The ground state is that of r²SCAN+rVV10 in VASP, at 600 eV on a 2×2×2 mesh, with 458 valence electrons.

```
       N       E                     dE             d eps       ncg     rms          rms(c)
DAV:   1    -0.732456803597E+03   -0.73246E+03   -0.11477E+01  7496   0.314E+01    0.604E+00
DAV:   2    -0.732295890702E+03    0.16091E+00   -0.34562E+00  8400   0.153E+01    0.497E+00
DAV:   3    -0.732270380530E+03    0.25510E-01   -0.61950E-01  8704   0.541E+00    0.358E+00
DAV:   4    -0.732256707876E+03    0.13673E-01   -0.23503E-01  7520   0.482E+00    0.694E-01
DAV:   5    -0.732272523430E+03   -0.15816E-01   -0.20170E-01  8704   0.270E+00    0.832E-01
DAV:   6    -0.732273771759E+03   -0.12483E-02   -0.19663E-02  8704   0.106E+00    0.808E-01
DAV:   7    -0.732275643943E+03   -0.18722E-02   -0.41899E-03  7360   0.420E-01    0.912E-01
DAV:   8    -0.732269948921E+03    0.56950E-02   -0.10887E-02  6712   0.124E+00    0.324E-01
DAV:   9    -0.732270740708E+03   -0.79179E-03   -0.17748E-02  7512   0.466E-01    0.250E-01
DAV:  10    -0.732270809800E+03   -0.69092E-04   -0.20175E-03  7288   0.317E-01    0.216E-01
DAV:  11    -0.732270843110E+03   -0.33310E-04   -0.27579E-04  5776   0.128E-01    0.227E-01
DAV:  12    -0.732270844181E+03   -0.10710E-05   -0.36580E-05  3704   0.694E-02
   1 F= -.73227084E+03 E0= -.73227084E+03  d E =-.525932E-34
```

Its density was then held while many empty bands were found on other meshes. ε₂ is the sum of the squared dipoles of all the vertical transitions at each energy, integrated by tetrahedra, and ε₁ follows from it by the Kramers–Kronig relation. This treats electrons and holes as independent, so it has no excitons, no local fields and no transitions that need a phonon. These are the optical run's main settings.

```
ENCUT = 600
NBANDS = 587
ISMEAR = -5
SIGMA = 0.03
METAGGA = R2SCAN
LUSE_VDW = True
BPARAM = 11.95
CPARAM = 0.0093
ICHARG = 11
LOPTICS = True
OMEGAMAX = 120
NEDOS = 12001
CSHIFT = 1e-06
```

#### Convergence

On the 2×2×2 mesh VASP's real part begins with the static tensor:

```
  frequency dependent      REAL DIELECTRIC FUNCTION (independent particle, no local field effects) density-density
     E(ev)        X           Y           Z          XY          YZ          ZX
    0.000000    4.586818    4.615241    4.350987    0.028561    0.136225    0.039985
```

On the 3×3×2 mesh VASP's real part begins with the static tensor:

```
  frequency dependent      REAL DIELECTRIC FUNCTION (independent particle, no local field effects) density-density
     E(ev)        X           Y           Z          XY          YZ          ZX
    0.000000    4.595925    4.628014    4.358713    0.025173    0.136032    0.040351
```

| Mesh | Distinct points | Bands | Complete to (eV) | Least direct gap (eV) | ε₁(0) along x | Along y | Along z | Mean |
| --- | --- | --- | --- | --- | --- | --- | --- | --- |
| 2×2×2 | 8 | 592 | 23.79 | 2.358 | 4.587 | 4.615 | 4.351 | 4.518 |
| 3×3×2 | 10 | 592 | 23.81 | 2.358 | 4.596 | 4.628 | 4.359 | 4.528 |

A run is complete up to its top band's lowest level, measured from the valence top. VASP rounds the number of bands up to suit its processors, so two meshes can have unlike numbers. The finer mesh is the one used from here on. As a check, the static limit was also summed directly from the dipoles at the mesh's points, as ε = 1 + (8π e²/V) Σ w r²/ΔE, where r² is the squared dipole as a mean over x, y and z, with e² = 14.400 eV Å, V = 1301.80 Å³ and w each point's weight with its spins. That gives 4.520, against 4.528 from VASP. Up to 21 eV, where both runs are complete, this sum is 4.441 on the coarser mesh and 4.440 on the finer. The table shows how this sum and the oscillator strengths build up with the transitions' energy.

| Up to (eV) | ε₁(0) so far | Electrons' worth of strength |
| --- | --- | --- |
| 3 | 1.355 | 2.58 |
| 4 | 1.821 | 7.89 |
| 5 | 2.213 | 15.37 |
| 6 | 2.583 | 25.90 |
| 7 | 2.958 | 40.90 |
| 8 | 3.259 | 56.80 |
| 9 | 3.482 | 72.00 |
| 10 | 3.661 | 87.17 |
| 12 | 3.971 | 122.51 |
| 14 | 4.180 | 155.45 |
| 16 | 4.303 | 181.24 |
| 18 | 4.374 | 200.48 |
| 20 | 4.421 | 216.38 |
| 22 | 4.457 | 231.36 |
| 24 | 4.479 | 242.24 |
| 26 | 4.493 | 250.49 |
| 28 | 4.501 | 256.08 |
| 30 | 4.504 | 258.55 |
| all | 4.520 | 281.92 |

A complete set of bands would give about the cell's 458 electrons, so 176 are missing, all in transitions above 23.81 eV. One electron's strength at the energy ΔE adds (4π e² ħ²/mV)/ΔE² = 1.06 eV²/ΔE² to the static permittivity. So the permittivity here is too low, by at most 176 × 1.06/23.81² = 0.33, and by less as far as those transitions lie higher.

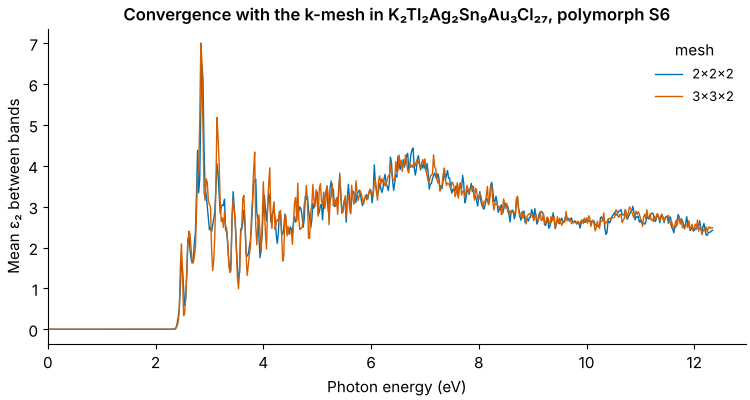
The mean ε₂ of transitions between bands on each k-mesh, as calculated, with no shift and no further smoothing.

#### The gap

The band edges were sought on the finer mesh and in a further run at the held density, at Γ and at the band edges' own points. These are VASP's levels in eV round the gap, where the edges and the least direct gap lie.

```
 k-point     1 :       0.0000    0.0000    0.5000
  band No.  band energies     occupation
    228       1.0086      2.00000
    229       1.2386      2.00000
    230       3.5968      0.00000
    231       3.7290      0.00000
 k-point     2 :       0.0000    0.3333    0.0000
  band No.  band energies     occupation
    228       1.0244      2.00000
    229       1.1030      2.00000
    230       3.5721      0.00000
    231       3.7341      0.00000
```

So r²SCAN+rVV10 has the valence top at (0, 0, 0.5) and the conduction bottom at (0, 0.333, 0), and its gap is 3.5721 − 1.2386 = 2.333 eV. The least direct gap is 2.358 eV, at (0, 0, 0.5).

A semilocal functional tends to make gaps too narrow, so the levels were calculated again in the hybrid HSE06. A gap needs fewer k-points than a spectrum does. It was run at 500 eV on a 2×2×1 mesh, with the band edges' own points added at no weight where the mesh lacks them. r²SCAN was run first with the same settings and no rVV10, to give the starting orbitals and a gap to compare with.

```
 k-point     5 :       0.0000    0.0000    0.5000
  band No.  band energies     occupation
    228       1.0157      2.00000
    229       1.2476      2.00000
    230       3.6191      0.00000
    231       3.7502      0.00000
 k-point     3 :       0.0000    0.5000    0.0000
  band No.  band energies     occupation
    228       1.0219      2.00000
    229       1.1146      2.00000
    230       3.5773      0.00000
    231       3.7516      0.00000
```

Its gap is 3.5773 − 1.2476 = 2.330 eV, and its least direct gap among these few points 2.372 eV. The hybrid then took these settings and cycles.

```
ENCUT = 500
NBANDS = 256
GGA = PE
LHFCALC = True
HFSCREEN = 0.20787
PRECFOCK = Fast
```

```
       N       E                     dE             d eps       ncg     rms          rms(c)
DAV:   1    -0.169729758212E+03   -0.16973E+03   -0.95098E+00  5272   0.156E+01    0.768E+00
DAV:   2    -0.169926083291E+03   -0.19633E+00   -0.15348E+00  6112   0.793E+00    0.582E+00
DAV:   3    -0.169946919031E+03   -0.20836E-01   -0.12405E-01  5136   0.251E+00    0.472E+00
DAV:   4    -0.169952421163E+03   -0.55021E-02   -0.28201E-02  5112   0.116E+00    0.362E+00
DAV:   5    -0.169954988647E+03   -0.25675E-02   -0.58487E-03  2616   0.737E-01    0.272E+00
DAV:   6    -0.169956398514E+03   -0.14099E-02   -0.33223E-03  2328   0.546E-01    0.205E+00
DAV:   7    -0.169957261961E+03   -0.86345E-03   -0.18860E-03  2128   0.583E-01    0.154E+00
DAV:   8    -0.169957852615E+03   -0.59065E-03   -0.20561E-03  2104   0.523E-01    0.117E+00
DAV:   9    -0.169958289743E+03   -0.43713E-03   -0.18461E-03  1992   0.569E-01
   1 F= -.16995829E+03 E0= -.16995829E+03  d E =-.203275E-20
```

These are its levels at every point that was run.

```
 k-point     1 :       0.0000    0.0000    0.0000
  band No.  band energies     occupation
    228       0.6788      2.00000
    229       0.7774      2.00000
    230       3.9148      0.00000
    231       3.9933      0.00000
 k-point     2 :       0.5000    0.0000    0.0000
  band No.  band energies     occupation
    228       0.6426      2.00000
    229       0.8428      2.00000
    230       3.9031      0.00000
    231       4.1961      0.00000
 k-point     3 :       0.0000    0.5000    0.0000
  band No.  band energies     occupation
    228       0.6825      2.00000
    229       0.7846      2.00000
    230       3.8200      0.00000
    231       4.0152      0.00000
 k-point     4 :       0.5000    0.5000    0.0000
  band No.  band energies     occupation
    228       0.6638      2.00000
    229       0.7522      2.00000
    230       3.8657      0.00000
    231       4.1933      0.00000
 k-point     5 :       0.0000    0.0000    0.5000
  band No.  band energies     occupation
    228       0.6116      2.00000
    229       0.9336      2.00000
    230       3.8630      0.00000
    231       4.0104      0.00000
 k-point     6 :       0.0000    0.3333    0.0000
  band No.  band energies     occupation
    228       0.6812      2.00000
    229       0.7810      2.00000
    230       3.8391      0.00000
    231       4.0202      0.00000
```

The valence top lies at (0, 0, 0.5) and the conduction bottom at (0, 0.5, 0), so the gap is 3.8200 − 0.9336 = 2.886 eV. Among these points the least direct gap is 2.929 eV, at (0, 0, 0.5). At the same settings the hybrid thus changes the gap by +0.557 eV. Those settings, with no rVV10, a lower cutoff and fewer points, take the gap from r²SCAN+rVV10's 2.333 to 2.330 eV, which no error bar here covers. Against the gap of the spectrum's own bands, HSE06's lies 2.8864 − 2.3335 = 0.5529 eV higher. Moving all their empty levels up by that puts their least direct gap at 2.358 + 0.553 = 2.91 eV.

For an error bar both were run again on a 1×1×1 mesh. First r²SCAN, then HSE06:

```
 k-point     2 :       0.0000    0.0000    0.5000
  band No.  band energies     occupation
    228       1.0172      2.00000
    229       1.2489      2.00000
    230       3.6221      0.00000
    231       3.7502      0.00000
 k-point     3 :       0.0000    0.3333    0.0000
  band No.  band energies     occupation
    228       1.0353      2.00000
    229       1.1133      2.00000
    230       3.5958      0.00000
    231       3.7568      0.00000
```

```
 k-point     2 :       0.0000    0.0000    0.5000
  band No.  band energies     occupation
    228       0.6000      2.00000
    229       0.9275      2.00000
    230       3.8732      0.00000
    231       4.0199      0.00000
 k-point     3 :       0.0000    0.3333    0.0000
  band No.  band energies     occupation
    228       0.6805      2.00000
    229       0.7800      2.00000
    230       3.8397      0.00000
    231       4.0275      0.00000
```

Here the gaps are 3.5958 − 1.2489 = 2.347 eV and 3.8397 − 0.9275 = 2.912 eV, so the hybrid's change is +0.565 eV. HSE06's gaps on the two meshes differ by |2.8864 − 2.9122| = 0.0258 eV.

Heavy atoms' orbitals make up part of the band edges, so r²SCAN was also run with spinors and spin–orbit coupling, self-consistently on a 1×2×1 mesh with the band edges' own points added. These are the edges without the coupling, and then with it, where each level holds one electron.

```
 k-point     3 :       0.0000    0.0000    0.5000
  band No.  band energies     occupation
    228       1.0137      2.00000
    229       1.2478      2.00000
    230       3.6221      0.00000
    231       3.7524      0.00000
 k-point     2 :       0.0000    0.5000    0.0000
  band No.  band energies     occupation
    228       1.0206      2.00000
    229       1.1145      2.00000
    230       3.5805      0.00000
    231       3.7531      0.00000
```

```
 k-point     3 :       0.0000    0.0000    0.5000
  band No.  band energies     occupation
    455       1.0274      1.00000
    456       1.0274      1.00000
    457       1.2667      1.00000
    458       1.2667      1.00000
    459       3.6168      0.00000
    460       3.6168      0.00000
    461       3.7472      0.00000
    462       3.7472      0.00000
 k-point     2 :       0.0000    0.5000    0.0000
  band No.  band energies     occupation
    455       1.0304      1.00000
    456       1.0304      1.00000
    457       1.1325      1.00000
    458       1.1325      1.00000
    459       3.5726      0.00000
    460       3.5726      0.00000
    461       3.7486      0.00000
    462       3.7486      0.00000
```

The gap goes from 3.5805 − 1.2478 = 2.333 eV to 3.5726 − 1.2667 = 2.306 eV, a change of -0.027 eV. Added to HSE06's gap, that gives 2.86 eV. The spectrum below leaves the coupling out.

#### Which transitions are allowed

A transition's oscillator strength along an axis is f = ΔE |r|² / (ħ²/2m), with r the dipole between its two states, read from VASP's file WAVEDER. It is added up over degenerate levels, for one spin. ħ²/2m is 3.810 eV Å². Here and below, physical constants are CODATA's. V1 is the highest filled band and C1 the lowest empty one. Here a transition counts as allowed if f reaches 0.05 along some axis, as forbidden if it stays under 0.001, and as weak in between. These are the lowest at the points of the further run, among those from at most the 11 highest filled bands to at most the 7 lowest empty ones, with r²SCAN+rVV10's own energies.

At (0, 0, 0.5):

| ΔE (eV) | From | To | r² along x, y, z (Å²) | f along x | f along y | f along z | Kind |
| --- | --- | --- | --- | --- | --- | --- | --- |
| 2.358 | V1 (Cl p 32%, Au d 25%, Sn s 17% and Sn p 12%) | C1 (Sn s 34%, Cl p 26% and Au s 15%) | 0.0835, 0.0095, 0.3409 | 0.0517 | 0.0059 | 0.2110 | allowed |
| 2.490 | V1 (Cl p 32%, Au d 25%, Sn s 17% and Sn p 12%) | C2 (Sn s 32%, Cl p 28% and Au s 18%) | 0.1167, 0.1025, 0.6888 | 0.0763 | 0.0670 | 0.4502 | allowed |
| 2.588 | V2 (Cl p 35%, Ag d 31% and Sn s 12%) | C1 (Sn s 34%, Cl p 26% and Au s 15%) | 0.0137, 0.1600, 0.0014 | 0.0093 | 0.1087 | 0.0009 | allowed |
| 2.720 | V2 (Cl p 35%, Ag d 31% and Sn s 12%) | C2 (Sn s 32%, Cl p 28% and Au s 18%) | 0.0012, 0.6176, 0.0146 | 0.0009 | 0.4410 | 0.0104 | allowed |
| 2.746 | V3 (Cl p 34%, Ag d 22%, Au d 12%, Sn s 11% and Sn p 10%) | C1 (Sn s 34%, Cl p 26% and Au s 15%) | 0.1442, 0.1108, 0.1089 | 0.1039 | 0.0799 | 0.0785 | allowed |
| 2.772 | V1 (Cl p 32%, Au d 25%, Sn s 17% and Sn p 12%) | C3 (Sn s 27%, Cl p 25%, Au s 15% and Sn p 11%) | 0.0169, 0.3151, 0.5301 | 0.0123 | 0.2293 | 0.3857 | allowed |
| 2.817 | V4 (Cl p 36%, Au d 17%, Sn s 16% and Sn p 11%) | C1 (Sn s 34%, Cl p 26% and Au s 15%) | 0.1281, 0.2379, 0.1669 | 0.0947 | 0.1759 | 0.1234 | allowed |
| 2.848 | V5 (Cl p 35%, Ag d 15%, Au d 15%, Sn s 13% and Sn p 12%) | C1 (Sn s 34%, Cl p 26% and Au s 15%) | 1.1686, 0.1590, 0.3714 | 0.8735 | 0.1188 | 0.2776 | allowed |
| 2.878 | V3 (Cl p 34%, Ag d 22%, Au d 12%, Sn s 11% and Sn p 10%) | C2 (Sn s 32%, Cl p 28% and Au s 18%) | 0.0137, 0.0043, 0.0171 | 0.0103 | 0.0033 | 0.0129 | weak |
| 2.949 | V4 (Cl p 36%, Au d 17%, Sn s 16% and Sn p 11%) | C2 (Sn s 32%, Cl p 28% and Au s 18%) | 0.6829, 0.0178, 0.2091 | 0.5286 | 0.0138 | 0.1619 | allowed |
| 2.980 | V5 (Cl p 35%, Ag d 15%, Au d 15%, Sn s 13% and Sn p 12%) | C2 (Sn s 32%, Cl p 28% and Au s 18%) | 0.1036, 0.0107, 0.0140 | 0.0811 | 0.0084 | 0.0110 | allowed |
| 2.992 | V6 (Cl p 35%, Ag d 23%, Sn s 16% and Au d 11%) | C1 (Sn s 34%, Cl p 26% and Au s 15%) | 0.0064, 0.0099, 0.0005 | 0.0051 | 0.0077 | 0.0004 | weak |

At (0, 0.333, 0):

| ΔE (eV) | From | To | r² along x, y, z (Å²) | f along x | f along y | f along z | Kind |
| --- | --- | --- | --- | --- | --- | --- | --- |
| 2.469 | V1 (Cl p 34%, Au d 19%, Sn s 16%, Ag d 11% and Sn p 11%) | C1 (Sn s 33%, Cl p 26% and Au s 15%) | 0.2256, 0.2347, 0.0213 | 0.1462 | 0.1521 | 0.0138 | allowed |
| 2.548 | V2 (Cl p 34%, Ag d 15%, Sn s 15%, Au d 15% and Sn p 10%) | C1 (Sn s 33%, Cl p 26% and Au s 15%) | 0.1739, 0.0257, 0.1251 | 0.1163 | 0.0172 | 0.0836 | allowed |
| 2.631 | V1 (Cl p 34%, Au d 19%, Sn s 16%, Ag d 11% and Sn p 11%) | C2 (Sn s 33%, Cl p 28% and Au s 17%) | 0.1732, 0.2313, 0.0916 | 0.1196 | 0.1598 | 0.0633 | allowed |
| 2.681 | V3 (Cl p 35%, Ag d 18%, Au d 15%, Sn s 12% and Sn p 10%) | C1 (Sn s 33%, Cl p 26% and Au s 15%) | 0.0696, 0.1790, 0.0360 | 0.0490 | 0.1260 | 0.0253 | allowed |
| 2.710 | V2 (Cl p 34%, Ag d 15%, Sn s 15%, Au d 15% and Sn p 10%) | C2 (Sn s 33%, Cl p 28% and Au s 17%) | 0.0657, 0.1927, 0.2359 | 0.0467 | 0.1370 | 0.1678 | allowed |
| 2.736 | V4 (Cl p 34%, Au d 17%, Sn s 16% and Sn p 12%) | C1 (Sn s 33%, Cl p 26% and Au s 15%) | 0.0160, 0.4329, 0.4721 | 0.0115 | 0.3109 | 0.3391 | allowed |
| 2.843 | V3 (Cl p 35%, Ag d 18%, Au d 15%, Sn s 12% and Sn p 10%) | C2 (Sn s 33%, Cl p 28% and Au s 17%) | 0.4341, 0.0747, 0.0669 | 0.3239 | 0.0558 | 0.0499 | allowed |
| 2.852 | V1 (Cl p 34%, Au d 19%, Sn s 16%, Ag d 11% and Sn p 11%) | C3 (Sn s 27%, Cl p 24%, Au s 15%, Sn p 11% and Au d 10%) | 0.0751, 0.3074, 0.1398 | 0.0563 | 0.2301 | 0.1046 | allowed |
| 2.888 | V5 (Cl p 34%, Au d 18%, Sn s 14%, Sn p 13% and Ag d 11%) | C1 (Sn s 33%, Cl p 26% and Au s 15%) | 0.5723, 0.1770, 0.0697 | 0.4339 | 0.1342 | 0.0528 | allowed |
| 2.899 | V4 (Cl p 34%, Au d 17%, Sn s 16% and Sn p 12%) | C2 (Sn s 33%, Cl p 28% and Au s 17%) | 0.2621, 0.0057, 0.1995 | 0.1994 | 0.0043 | 0.1518 | allowed |
| 2.921 | V6 (Cl p 34%, Ag d 34% and Au d 10%) | C1 (Sn s 33%, Cl p 26% and Au s 15%) | 0.0839, 0.0687, 0.0066 | 0.0644 | 0.0527 | 0.0051 | allowed |
| 2.931 | V2 (Cl p 34%, Ag d 15%, Sn s 15%, Au d 15% and Sn p 10%) | C3 (Sn s 27%, Cl p 24%, Au s 15%, Sn p 11% and Au d 10%) | 0.2221, 0.5644, 0.0460 | 0.1708 | 0.4342 | 0.0354 | allowed |

At Γ:

| ΔE (eV) | From | To | r² along x, y, z (Å²) | f along x | f along y | f along z | Kind |
| --- | --- | --- | --- | --- | --- | --- | --- |
| 2.539 | V1 (Cl p 33%, Ag d 21%, Sn s 14% and Au d 14%) | C1 (Sn s 33%, Cl p 28% and Au s 15%) | 0.1259, 0.0002, 0.0029 | 0.0839 | 0.0001 | 0.0019 | allowed |
| 2.591 | V2 (Cl p 34%, Au d 19%, Sn s 15% and Ag d 12%) | C1 (Sn s 33%, Cl p 28% and Au s 15%) | 0.2623, 0.1004, 0.1097 | 0.1784 | 0.0683 | 0.0746 | allowed |
| 2.598 | V1 (Cl p 33%, Ag d 21%, Sn s 14% and Au d 14%) | C2 (Sn s 34%, Cl p 27% and Au s 17%) | 0.0130, 0.0012, 0.3980 | 0.0089 | 0.0008 | 0.2714 | allowed |
| 2.651 | V2 (Cl p 34%, Au d 19%, Sn s 15% and Ag d 12%) | C2 (Sn s 34%, Cl p 27% and Au s 17%) | 0.0398, 0.4389, 0.0227 | 0.0277 | 0.3053 | 0.0158 | allowed |
| 2.791 | V3 (Cl p 34%, Au d 18%, Sn s 14%, Ag d 12% and Sn p 12%) | C1 (Sn s 33%, Cl p 28% and Au s 15%) | 0.4260, 0.3178, 0.0006 | 0.3120 | 0.2328 | 0.0004 | allowed |
| 2.851 | V3 (Cl p 34%, Au d 18%, Sn s 14%, Ag d 12% and Sn p 12%) | C2 (Sn s 34%, Cl p 27% and Au s 17%) | 0.4033, 0.0008, 0.1338 | 0.3018 | 0.0006 | 0.1002 | allowed |
| 2.875 | V4 (Cl p 35%, Ag d 19%, Au d 13%, Sn s 11% and Sn p 10%) | C1 (Sn s 33%, Cl p 28% and Au s 15%) | 0.0959, 0.0193, 0.0256 | 0.0723 | 0.0145 | 0.0193 | allowed |
| 2.934 | V4 (Cl p 35%, Ag d 19%, Au d 13%, Sn s 11% and Sn p 10%) | C2 (Sn s 34%, Cl p 27% and Au s 17%) | 0.5934, 0.1430, 0.1523 | 0.4570 | 0.1101 | 0.1173 | allowed |
| 2.959 | V1 (Cl p 33%, Ag d 21%, Sn s 14% and Au d 14%) | C3 (Sn s 27%, Cl p 25%, Au s 16% and Sn p 10%) | 0.2182, 0.5336, 0.2215 | 0.1694 | 0.4145 | 0.1720 | allowed |
| 2.961 | V5 (Cl p 35%, Au d 17%, Sn s 14% and Sn p 12%) | C1 (Sn s 33%, Cl p 28% and Au s 15%) | 0.0817, 0.1661, 0.0323 | 0.0635 | 0.1291 | 0.0251 | allowed |
| 3.012 | V2 (Cl p 34%, Au d 19%, Sn s 15% and Ag d 12%) | C3 (Sn s 27%, Cl p 25%, Au s 16% and Sn p 10%) | 0.0079, 0.0744, 0.0402 | 0.0062 | 0.0588 | 0.0318 | allowed |
| 3.020 | V5 (Cl p 35%, Au d 17%, Sn s 14% and Sn p 12%) | C2 (Sn s 34%, Cl p 27% and Au s 17%) | 0.3069, 0.0816, 0.0068 | 0.2433 | 0.0647 | 0.0054 | allowed |

The lowest transition, at (0, 0, 0.5), goes from Cl p 32%, Au d 25%, Sn s 17% and Sn p 12% to Sn s 34%, Cl p 26% and Au s 15%. It is allowed, with f = 0.211 along z.

#### The spectrum

These are rows of VASP's imaginary part, every 0.1 eV and then every 0.5, on the 3×3×2 mesh, from just under the gap, before any shift.

```
  frequency dependent IMAGINARY DIELECTRIC FUNCTION (independent particle, no local field effects) density-density
     E(ev)      X         Y         Z        XY        YZ        ZX
    2.100000    0.000000    0.000000    0.000000    0.000000    0.000000    0.000000
    2.200000    0.000000    0.000000    0.000000    0.000000    0.000000    0.000000
    2.300000    0.000000    0.000000    0.000000    0.000000    0.000000    0.000000
    2.400000    0.094155    0.044450    0.106591    0.052067    0.004199    0.025287
    2.500000    2.602539    1.258145    1.002975    1.509479   -0.367239   -0.374211
    2.600000    1.435235    1.649142    3.479941    0.220286   -0.657299   -1.084466
    2.700000    0.967368    1.645344    2.180773   -0.195648   -0.438076   -0.038216
    2.800000    2.246857    5.209435    3.345506   -0.342640    3.088819   -0.004135
    2.900000    4.183241    3.177087    2.285654    0.448006    1.840968   -0.694722
    3.000000    4.132435    3.167662    1.799658    1.378346    0.999097    0.449170
    3.100000    3.100070    2.847553    0.974262    0.707664    1.180003    0.471996
    3.200000    3.980735    4.013089    1.404631    0.206385    1.341239    0.872734
    3.300000    3.920849    2.778134    0.624023    1.390226    0.478560    0.244967
    3.400000    1.562094    1.562712    0.548890   -0.838678    0.124401   -0.090329
    3.500000    1.663550    3.126058    1.044247    0.066305    0.206294   -0.191157
    3.600000    2.983418    3.013079    1.563739   -0.426320    0.400476   -0.295988
    3.700000    1.824237    1.127555    0.885108    0.059331   -0.094219   -0.153527
    3.800000    3.836679    2.601117    2.512680   -0.379346   -0.238491    1.480160
    3.900000    3.157327    2.374946    1.969496   -0.380056    0.407819    0.692826
    4.000000    4.873122    2.144074    4.082958   -0.370823   -0.090542    1.978148
    4.100000    5.580706    1.943563    2.333935    0.639064   -0.008083    0.503249
    4.200000    4.370835    2.303115    2.327883    0.220187   -0.292694    0.140303
    4.300000    2.182516    2.890299    3.610366    0.176210   -0.798871   -0.268200
    4.400000    3.354916    3.459568    1.901351    0.183032    0.268697   -0.246472
    4.500000    2.421844    3.034169    1.717649   -0.234066    0.122543    0.018674
    4.600000    3.467689    3.622862    2.985722   -0.330369    0.333750   -0.658747
    4.700000    2.993792    2.156873    2.124980   -0.429916   -0.215628    0.072259
    4.800000    3.463777    3.392570    3.565683   -0.465916   -0.710214    0.377145
    4.900000    2.690402    2.844664    2.923872   -0.091671    0.239093    0.069055
    5.000000    2.824378    3.524792    3.208232   -0.566667   -0.352956   -0.129443
    5.100000    2.230456    3.031772    3.436426   -0.049782   -0.622492   -0.249515
    5.200000    2.756567    3.242199    4.227582   -0.222740   -0.664787   -0.526052
    5.300000    2.616593    2.883426    3.470781    0.063600   -0.608610   -0.550110
    5.400000    2.542607    3.296512    3.945051   -0.112072   -0.858352   -0.103633
    5.500000    2.644399    3.322873    3.545137   -0.216317   -0.473355   -0.134982
    5.600000    2.503812    2.991041    3.207596   -0.357481   -0.398240   -0.295001
    5.700000    2.985511    2.788119    3.371760   -0.233565   -0.047036   -0.255731
    5.800000    3.345580    3.520275    3.190508   -0.205067   -0.479234   -0.012351
    5.900000    3.320885    3.262408    3.429367   -0.226505    0.027680    0.002013
    6.000000    3.005687    3.488297    3.615942   -0.195940    0.100846   -0.145727
    6.100000    3.263059    3.398412    3.821653   -0.259741   -0.204884    0.159613
    6.200000    3.257183    3.721340    4.114479    0.320487    0.053446    0.102563
    6.300000    3.476200    3.562427    3.645368   -0.214886    0.087359    0.031662
    6.400000    3.640359    3.514968    4.142212   -0.119412    0.105853    0.318394
    6.500000    3.682130    3.735906    4.094541    0.012889   -0.001320   -0.121301
    6.600000    4.207113    4.126668    4.412282   -0.279413    0.114896   -0.117870
    6.700000    3.279641    3.891965    3.823074   -0.267086    0.346859   -0.116306
    6.800000    3.627473    4.294790    4.637333    0.087625    0.189128   -0.187121
    6.900000    3.433854    4.257719    4.563116    0.020720   -0.161189   -0.332547
    7.000000    4.703047    4.065058    4.292414   -0.481678    0.198656   -0.096249
    7.100000    3.540578    4.051448    3.751050    0.216346    0.454681   -0.172770
    7.200000    3.856730    4.268416    3.823368   -0.261605    0.191652    0.161792
    7.300000    3.335913    3.755651    3.092798    0.053613    0.396766    0.013317
    7.400000    3.367545    3.795329    3.414620    0.218994    0.295776    0.166291
    7.500000    3.424039    4.019850    3.451941    0.215690    0.096357    0.228537
    7.600000    3.395859    4.483135    3.550990    0.159048    0.132320    0.089751
    7.700000    3.283326    3.788473    3.369238    0.227567   -0.104951   -0.026800
    7.800000    3.317168    3.429825    3.388736    0.221643    0.216402   -0.056985
    7.900000    3.491036    3.530939    3.321352    0.406691    0.147593   -0.044319
    8.000000    3.142922    3.067668    3.238710    0.547890   -0.072016   -0.033563
    8.100000    2.956407    3.142788    3.410861    0.499606   -0.155581   -0.079014
    8.200000    2.963930    3.093364    3.282393    0.229444   -0.306126   -0.098877
    8.300000    2.897712    3.052983    3.336092    0.131444   -0.144568    0.045838
    8.400000    2.982941    2.945174    3.205448    0.308229   -0.280545   -0.207648
    8.500000    3.017606    2.841579    2.868005    0.126070   -0.196889   -0.052246
    8.600000    2.963084    2.774446    3.213076    0.192911   -0.099503    0.177563
    8.700000    3.432673    2.945338    3.299191    0.302394   -0.172648    0.003713
    8.800000    2.986780    2.762572    3.116395   -0.072267   -0.230219   -0.198939
    8.900000    2.899922    2.826288    2.858121    0.086736    0.152997    0.003937
    9.000000    2.807274    2.869765    2.658852    0.002024   -0.148148    0.122632
    9.100000    2.793973    2.685375    2.482986    0.028887    0.021997   -0.082309
    9.200000    2.855641    2.932466    2.778546   -0.120191   -0.075971   -0.070650
    9.300000    2.482941    2.539115    2.740577    0.070835    0.048102   -0.038636
    9.400000    2.812803    3.017660    2.942856    0.066344   -0.030776   -0.035667
    9.500000    2.642609    2.683935    3.024862   -0.054168   -0.077013    0.059566
    9.600000    2.510933    2.471916    2.654376    0.015687   -0.012681   -0.019524
    9.700000    2.754639    2.466890    2.741919   -0.095527   -0.129987   -0.073706
    9.800000    2.813364    2.461254    2.489321   -0.001191    0.096053    0.013683
    9.900000    2.472165    2.751416    2.695272    0.152936    0.040129    0.025008
   10.000000    2.712877    2.703249    2.733808   -0.002316   -0.008614    0.085783
   10.100000    2.418435    2.625662    2.917059    0.070663    0.060432    0.034249
   10.200000    2.493882    2.610135    2.842272    0.111566    0.068065   -0.044393
   10.300000    2.561527    2.579906    2.689221    0.082311    0.119101    0.067588
   10.400000    2.465423    2.688432    2.698295    0.173200   -0.045423    0.055366
   10.500000    2.686606    2.590242    2.786977   -0.000406    0.178984    0.184766
   10.600000    2.613463    2.733825    2.741686   -0.145956    0.134369    0.030725
   10.700000    2.805798    2.577556    2.571741   -0.103893    0.084338    0.013936
   10.800000    3.053050    3.026351    3.011435    0.030075    0.161004   -0.148990
   10.900000    2.461422    2.811395    3.019128   -0.043976   -0.058223    0.069938
   11.000000    2.791148    2.610867    2.813866   -0.039735   -0.071158    0.008724
   11.100000    2.738446    2.535945    2.893630   -0.136570    0.047151    0.059424
   11.200000    2.757223    2.589516    2.484044   -0.131405   -0.046144    0.081485
   11.300000    2.838691    2.819762    2.937669   -0.113301   -0.227940   -0.099984
   11.400000    2.708461    2.607600    2.943187   -0.223034   -0.155846   -0.011280
   11.500000    2.695852    2.836106    2.825715   -0.063654   -0.205682    0.029284
   11.600000    2.594492    2.524256    2.478580    0.016688    0.065539    0.032047
   11.700000    2.517363    2.704304    2.742599   -0.127387   -0.020894   -0.078353
   11.800000    2.621858    2.480749    2.506983   -0.018064   -0.059923   -0.151041
   11.900000    2.759330    2.668836    2.778066   -0.094864   -0.033476   -0.162037
   12.000000    2.589482    2.430793    2.364436   -0.050969    0.017810   -0.018508
   12.100000    2.479514    2.602380    2.491364   -0.061452   -0.029702   -0.050914
   12.200000    2.421980    2.261674    2.446579   -0.053006   -0.030316    0.034482
   12.300000    2.378818    2.325118    2.386895   -0.055462   -0.002476   -0.051072
   12.500000    2.439394    2.445474    2.545131   -0.134314    0.024628   -0.031870
   13.000000    2.029948    2.518924    2.395176    0.007758   -0.068985   -0.053464
   13.500000    1.874380    1.976354    1.830538   -0.008835    0.115518   -0.011228
   14.000000    1.795086    1.910721    1.518323   -0.028187    0.057000   -0.017356
   14.500000    1.670056    1.683434    1.544017   -0.024419    0.042279    0.055087
   15.000000    1.524831    1.490551    1.531491   -0.012698    0.013785    0.075715
   15.500000    1.336389    1.388105    1.278764   -0.057208   -0.047928    0.058290
   16.000000    1.163615    1.119031    1.081805   -0.002111   -0.046425   -0.005957
   16.500000    0.998992    0.937094    0.958119    0.036819    0.036741    0.037585
   17.000000    0.984720    1.013651    0.900130    0.011703    0.036183   -0.051156
   17.500000    0.829433    0.806247    0.878450    0.000937    0.009183    0.008883
   18.000000    0.756193    0.752957    0.762257   -0.018076    0.021169   -0.029177
   18.500000    0.778557    0.741022    0.736088    0.011464    0.050083    0.024861
   19.000000    0.680170    0.676625    0.687578    0.018096    0.014458    0.007302
   19.500000    0.699567    0.722969    0.638511   -0.035978   -0.002220    0.032456
   20.000000    0.639431    0.712641    0.732686    0.035911    0.011631    0.016810
   20.500000    0.721718    0.628988    0.618163    0.077167   -0.023200   -0.061124
   21.000000    0.631075    0.569415    0.682751    0.014800   -0.011724   -0.015759
   21.500000    0.527801    0.521574    0.553157   -0.005474    0.012499    0.031452
   22.000000    0.555513    0.517838    0.530190   -0.039000    0.009076    0.018422
   22.500000    0.430619    0.424067    0.405106   -0.031382    0.015619   -0.030652
   23.000000    0.491703    0.430221    0.478013   -0.010424   -0.018927   -0.009514
   23.500000    0.378744    0.347449    0.385093    0.016682   -0.010159   -0.042371
```

Every transition under 30 eV was moved up by the 0.553 eV that brings the gap to HSE06's, with its dipole kept, and ε₁ was found again. That takes the mean static permittivity from 4.53 to 4.22, with principal values from 4.03 to 4.36.

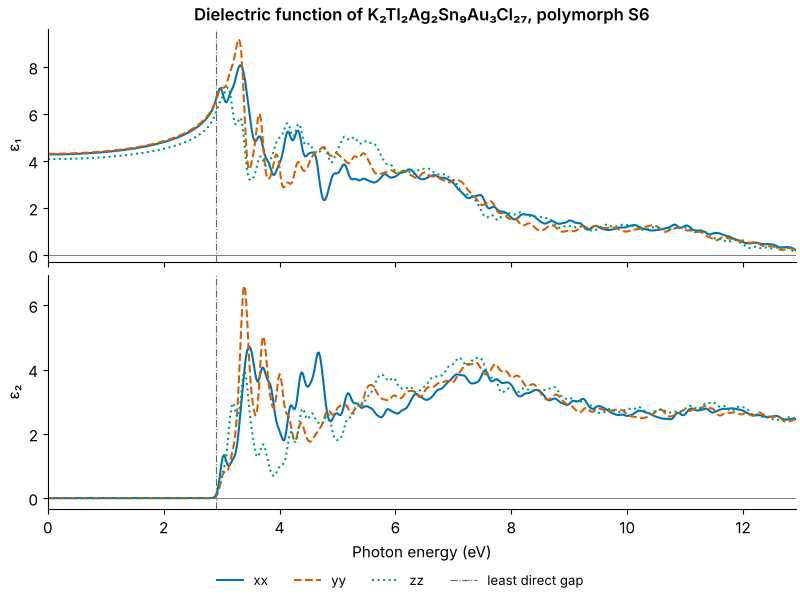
The real (top) and imaginary (bottom) diagonal parts of the dielectric tensor from independent transitions in r²SCAN+rVV10, moved up by 0.55 eV to HSE06's gap, smoothed by 0.05 eV.

The table gives the tensor that results, in the axes above, each value as a mean over 0.02 eV. The complex index is n + ik = √ε, the absorption coefficient is α = 4πk/λ, and the reflectance face on is |(√ε − 1)/(√ε + 1)|². In the table n, k and α are those of the mean of the tensor's diagonal, and R is the mean over its three principal polarisations.

| Energy (eV) | ε₁ xx | ε₁ yy | ε₁ zz | ε₁ xy | ε₁ xz | ε₁ yz | ε₂ xx | ε₂ yy | ε₂ zz | ε₂ xy | ε₂ xz | ε₂ yz | n | k | α (1/µm) | R (%) |
| --- | --- | --- | --- | --- | --- | --- | --- | --- | --- | --- | --- | --- | --- | --- | --- | --- |
| 0.0 | 4.28 | 4.30 | 4.08 | 0.02 | 0.03 | 0.11 | 0.00 | 0.00 | 0.00 | 0.00 | 0.00 | 0.00 | 2.054 | 0.000 | 0.00 | 11.9 |
| 0.5 | 4.30 | 4.33 | 4.10 | 0.02 | 0.04 | 0.11 | 0.00 | 0.00 | 0.00 | 0.00 | 0.00 | 0.00 | 2.060 | 0.000 | 0.00 | 12.0 |
| 1.0 | 4.38 | 4.41 | 4.17 | 0.02 | 0.04 | 0.12 | 0.00 | 0.00 | 0.00 | 0.00 | 0.00 | 0.00 | 2.078 | 0.000 | 0.00 | 12.3 |
| 1.5 | 4.53 | 4.57 | 4.29 | 0.03 | 0.04 | 0.14 | 0.00 | 0.00 | 0.00 | 0.00 | 0.00 | 0.00 | 2.113 | 0.000 | 0.00 | 12.8 |
| 2.0 | 4.80 | 4.84 | 4.51 | 0.04 | 0.04 | 0.18 | 0.00 | 0.00 | 0.00 | 0.00 | 0.00 | 0.00 | 2.172 | 0.000 | 0.00 | 13.6 |
| 2.1 | 4.87 | 4.92 | 4.58 | 0.05 | 0.04 | 0.19 | 0.00 | 0.00 | 0.00 | 0.00 | 0.00 | 0.00 | 2.188 | 0.000 | 0.00 | 13.9 |
| 2.2 | 4.96 | 5.00 | 4.65 | 0.05 | 0.04 | 0.20 | 0.00 | 0.00 | 0.00 | 0.00 | 0.00 | 0.00 | 2.207 | 0.000 | 0.00 | 14.2 |
| 2.3 | 5.06 | 5.11 | 4.73 | 0.06 | 0.04 | 0.22 | 0.00 | 0.00 | 0.00 | 0.00 | 0.00 | 0.00 | 2.228 | 0.000 | 0.00 | 14.5 |
| 2.4 | 5.17 | 5.22 | 4.83 | 0.07 | 0.04 | 0.24 | 0.00 | 0.00 | 0.00 | 0.00 | 0.00 | 0.00 | 2.253 | 0.000 | 0.00 | 14.8 |
| 2.5 | 5.31 | 5.36 | 4.94 | 0.08 | 0.04 | 0.26 | 0.00 | 0.00 | 0.00 | 0.00 | 0.00 | 0.00 | 2.281 | 0.000 | 0.00 | 15.2 |
| 2.6 | 5.48 | 5.54 | 5.09 | 0.10 | 0.04 | 0.28 | 0.00 | 0.00 | 0.00 | 0.00 | 0.00 | 0.00 | 2.316 | 0.000 | 0.00 | 15.7 |
| 2.7 | 5.69 | 5.75 | 5.27 | 0.13 | 0.03 | 0.31 | 0.00 | 0.00 | 0.00 | 0.00 | 0.00 | 0.00 | 2.360 | 0.000 | 0.00 | 16.4 |
| 2.8 | 5.98 | 6.04 | 5.54 | 0.18 | 0.01 | 0.34 | 0.00 | 0.00 | 0.00 | 0.00 | 0.00 | 0.00 | 2.420 | 0.000 | 0.00 | 17.2 |
| 2.9 | 6.49 | 6.50 | 5.98 | 0.31 | -0.02 | 0.37 | 0.00 | 0.00 | 0.00 | 0.00 | 0.00 | 0.00 | 2.515 | 0.000 | 0.00 | 18.5 |
| 3.0 | 8.07 | 7.70 | 6.93 | 1.08 | -0.28 | 0.23 | 1.11 | 0.64 | 0.71 | 0.72 | 0.00 | -0.09 | 2.755 | 0.149 | 4.53 | 21.9 |
| 3.1 | 6.51 | 7.43 | 7.64 | -0.56 | -0.28 | 0.54 | 0.26 | 0.26 | 1.04 | 0.03 | -0.24 | -0.33 | 2.684 | 0.097 | 3.04 | 20.9 |
| 3.2 | 6.85 | 7.69 | 5.42 | -0.39 | 0.73 | 1.44 | 1.36 | 1.52 | 3.69 | -0.02 | -0.69 | -0.67 | 2.613 | 0.420 | 13.61 | 22.0 |
| 3.3 | 8.72 | 9.84 | 5.94 | -0.50 | 0.42 | 3.42 | 2.00 | 3.15 | 1.79 | -0.84 | 0.28 | 0.48 | 2.886 | 0.401 | 13.40 | 23.2 |
| 3.4 | 8.12 | 5.40 | 4.30 | 1.18 | 0.10 | 0.36 | 4.86 | 10.04 | 5.66 | 0.03 | -0.44 | 5.60 | 2.739 | 1.251 | 43.10 | 28.3 |
| 3.5 | 5.61 | 4.29 | 3.27 | 0.94 | 1.19 | -1.00 | 5.30 | 3.22 | 2.44 | 0.94 | 0.17 | 1.18 | 2.247 | 0.812 | 28.82 | 20.4 |
| 3.6 | 4.30 | 4.54 | 3.34 | -0.35 | 0.64 | -0.37 | 3.33 | 1.16 | 0.84 | 0.03 | 0.23 | 0.46 | 2.061 | 0.431 | 15.73 | 13.9 |
| 3.7 | 4.86 | 5.66 | 4.34 | -0.30 | 0.48 | -0.34 | 5.14 | 7.42 | 2.47 | 2.32 | 1.83 | 3.07 | 2.450 | 1.023 | 38.36 | 23.9 |
| 3.8 | 4.56 | 3.05 | 3.65 | -0.39 | -0.36 | -1.77 | 3.19 | 3.63 | 1.11 | -0.16 | -0.08 | 1.28 | 2.042 | 0.647 | 24.91 | 18.2 |
| 3.9 | 2.73 | 3.45 | 4.41 | -1.55 | -0.12 | -1.37 | 2.67 | 2.48 | 0.60 | 0.02 | 0.22 | 0.20 | 1.942 | 0.493 | 19.50 | 15.1 |
| 4.0 | 3.99 | 3.73 | 5.00 | -0.21 | 0.02 | -0.99 | 2.49 | 5.51 | 1.23 | -0.52 | -0.13 | -0.09 | 2.176 | 0.707 | 28.67 | 18.6 |
| 4.1 | 5.16 | 3.66 | 5.45 | -0.51 | 0.37 | -0.78 | 1.07 | 1.60 | 0.78 | -0.43 | -0.22 | 0.35 | 2.197 | 0.262 | 10.88 | 14.7 |
| 4.2 | 4.31 | 2.56 | 4.83 | 0.04 | 0.81 | -0.93 | 3.62 | 2.43 | 3.11 | -0.20 | 0.15 | -0.55 | 2.104 | 0.725 | 30.87 | 17.1 |
| 4.3 | 5.68 | 4.38 | 5.65 | -0.20 | 1.15 | -0.64 | 2.64 | 1.58 | 1.42 | -0.37 | 0.51 | -0.50 | 2.324 | 0.405 | 17.63 | 16.8 |
| 4.4 | 3.35 | 2.95 | 4.35 | -0.06 | -0.48 | 0.11 | 4.86 | 2.52 | 3.70 | -0.51 | 2.37 | -0.37 | 2.082 | 0.887 | 39.54 | 19.3 |
| 4.5 | 4.13 | 3.56 | 4.81 | 0.03 | -0.23 | -0.60 | 3.16 | 1.31 | 2.06 | -0.08 | 1.23 | 0.36 | 2.106 | 0.517 | 23.59 | 15.6 |
| 4.6 | 4.20 | 4.25 | 3.95 | 0.52 | -0.89 | -0.60 | 2.59 | 1.77 | 2.26 | 0.14 | 0.87 | 0.01 | 2.100 | 0.525 | 24.49 | 15.7 |
| 4.7 | 2.14 | 4.25 | 4.22 | -0.46 | -1.18 | -0.68 | 3.75 | 2.07 | 2.11 | 0.51 | 0.74 | -0.03 | 1.994 | 0.662 | 31.54 | 17.7 |
| 4.8 | 2.19 | 4.72 | 4.80 | -0.25 | -0.98 | -0.58 | 2.50 | 2.96 | 2.44 | 0.29 | 0.35 | -0.19 | 2.074 | 0.635 | 30.88 | 16.8 |
| 4.9 | 3.25 | 3.61 | 3.25 | -0.42 | -0.61 | 0.11 | 2.22 | 2.29 | 1.85 | -0.04 | -0.23 | -0.27 | 1.917 | 0.553 | 27.46 | 13.0 |
| 5.0 | 3.20 | 4.22 | 4.48 | -0.65 | -0.32 | -0.32 | 2.52 | 2.68 | 1.89 | -0.04 | -0.08 | -0.24 | 2.071 | 0.571 | 28.92 | 15.3 |
| 5.1 | 4.22 | 4.08 | 5.33 | -0.57 | -0.69 | -0.49 | 2.56 | 2.45 | 1.75 | -0.39 | -0.18 | 0.02 | 2.192 | 0.514 | 26.59 | 16.2 |
| 5.2 | 2.95 | 3.67 | 4.81 | -0.17 | 0.00 | -0.67 | 4.10 | 3.00 | 2.65 | -0.90 | -0.05 | -0.13 | 2.101 | 0.774 | 40.79 | 18.1 |
| 5.3 | 3.39 | 4.56 | 5.39 | -0.09 | -0.24 | -0.55 | 2.69 | 2.99 | 2.78 | -0.25 | 0.04 | -0.46 | 2.204 | 0.640 | 34.37 | 17.4 |
| 5.4 | 2.95 | 4.15 | 4.42 | 0.12 | -0.67 | -0.06 | 2.14 | 2.27 | 2.27 | -0.29 | 0.00 | -0.49 | 2.034 | 0.548 | 29.99 | 14.5 |
| 5.5 | 2.97 | 4.10 | 4.75 | 0.13 | -0.48 | -0.70 | 2.81 | 3.31 | 3.18 | -0.11 | -0.29 | -0.14 | 2.116 | 0.733 | 40.86 | 17.4 |
| 5.6 | 3.14 | 3.90 | 5.02 | 0.28 | -0.42 | -0.61 | 3.07 | 3.90 | 3.48 | 0.04 | -0.55 | -0.76 | 2.160 | 0.806 | 45.78 | 18.6 |
| 5.7 | 3.22 | 3.43 | 4.58 | 0.08 | -0.47 | -0.38 | 2.42 | 3.06 | 3.54 | -0.14 | -0.37 | -0.71 | 2.067 | 0.728 | 42.03 | 16.5 |
| 5.8 | 3.77 | 3.70 | 4.22 | -0.03 | -0.21 | -0.24 | 2.27 | 3.20 | 4.06 | 0.10 | -0.52 | -0.55 | 2.112 | 0.752 | 44.18 | 17.5 |
| 5.9 | 3.09 | 3.66 | 3.96 | -0.02 | 0.11 | -0.15 | 2.72 | 2.99 | 3.52 | -0.13 | -0.30 | -0.63 | 2.035 | 0.756 | 45.23 | 16.7 |
| 6.0 | 3.05 | 3.24 | 3.06 | -0.01 | -0.09 | 0.46 | 2.71 | 3.12 | 3.58 | -0.30 | -0.23 | -0.77 | 1.942 | 0.808 | 49.13 | 16.8 |
| 6.1 | 3.65 | 3.53 | 3.54 | -0.12 | -0.05 | 0.38 | 2.68 | 2.81 | 3.20 | -0.07 | -0.34 | -0.58 | 2.021 | 0.717 | 44.30 | 16.3 |
| 6.2 | 3.69 | 3.50 | 3.59 | 0.11 | 0.18 | 0.53 | 2.77 | 3.86 | 3.64 | -0.44 | -0.15 | -0.23 | 2.068 | 0.828 | 52.03 | 18.3 |
| 6.3 | 3.56 | 3.29 | 3.09 | 0.07 | 0.15 | 0.27 | 3.02 | 3.49 | 3.35 | -0.20 | -0.27 | -0.20 | 1.997 | 0.823 | 52.52 | 17.4 |
| 6.4 | 3.10 | 3.14 | 3.71 | 0.16 | 0.17 | 0.64 | 3.10 | 2.95 | 3.38 | -0.18 | -0.08 | -0.26 | 1.986 | 0.791 | 51.33 | 17.0 |
| 6.5 | 3.09 | 3.80 | 3.72 | 0.10 | 0.15 | 0.36 | 3.08 | 3.29 | 3.44 | -0.29 | -0.14 | 0.08 | 2.043 | 0.801 | 52.75 | 17.5 |
| 6.6 | 3.32 | 3.43 | 3.92 | 0.19 | 0.21 | 0.20 | 3.15 | 3.36 | 3.69 | -0.26 | 0.00 | -0.07 | 2.059 | 0.825 | 55.21 | 18.0 |
| 6.7 | 3.61 | 3.42 | 3.59 | 0.37 | 0.22 | 0.29 | 3.55 | 3.66 | 3.82 | -0.25 | 0.25 | -0.15 | 2.079 | 0.884 | 60.06 | 19.1 |
| 6.8 | 3.30 | 3.08 | 3.34 | -0.11 | -0.05 | 0.34 | 3.43 | 3.56 | 3.71 | 0.01 | 0.09 | 0.01 | 2.008 | 0.888 | 61.22 | 18.4 |
| 6.9 | 3.25 | 3.23 | 3.45 | 0.17 | 0.04 | 0.23 | 3.60 | 3.76 | 4.26 | -0.14 | 0.29 | 0.18 | 2.050 | 0.945 | 66.12 | 19.6 |
| 7.0 | 3.27 | 3.23 | 3.30 | 0.12 | -0.38 | 0.21 | 3.90 | 3.47 | 4.08 | -0.10 | -0.04 | 0.03 | 2.036 | 0.937 | 66.51 | 19.4 |
| 7.1 | 2.64 | 3.05 | 2.84 | 0.07 | -0.08 | 0.36 | 3.88 | 3.88 | 4.44 | -0.24 | -0.16 | 0.30 | 1.976 | 1.030 | 74.09 | 20.3 |
| 7.2 | 2.51 | 2.93 | 2.43 | -0.09 | -0.03 | 0.28 | 4.06 | 4.37 | 4.19 | 0.00 | -0.10 | 0.62 | 1.948 | 1.080 | 78.82 | 20.9 |
| 7.3 | 2.46 | 2.50 | 2.71 | 0.28 | -0.02 | -0.04 | 3.53 | 4.14 | 4.27 | -0.40 | -0.17 | 0.20 | 1.909 | 1.043 | 77.16 | 20.0 |
| 7.4 | 2.53 | 2.36 | 2.37 | 0.20 | -0.30 | -0.14 | 3.71 | 4.32 | 4.34 | -0.27 | -0.07 | 0.20 | 1.897 | 1.086 | 81.46 | 20.8 |
| 7.5 | 2.77 | 2.09 | 1.81 | 0.16 | 0.23 | 0.16 | 3.99 | 3.84 | 4.45 | -0.07 | -0.28 | 0.22 | 1.855 | 1.104 | 83.90 | 21.0 |
| 7.6 | 1.74 | 2.22 | 1.54 | 0.63 | 0.14 | -0.06 | 3.78 | 3.74 | 3.63 | -0.24 | 0.04 | 0.19 | 1.728 | 1.074 | 82.76 | 19.9 |
| 7.7 | 2.27 | 2.30 | 1.83 | 0.33 | 0.25 | -0.16 | 3.72 | 4.30 | 3.85 | 0.01 | -0.02 | 0.03 | 1.820 | 1.087 | 84.83 | 20.4 |
| 7.8 | 1.79 | 1.72 | 1.48 | 0.69 | 0.00 | 0.07 | 3.63 | 3.93 | 3.25 | 0.24 | 0.01 | 0.23 | 1.678 | 1.074 | 84.88 | 19.6 |
| 7.9 | 1.92 | 1.75 | 1.98 | 0.37 | 0.17 | -0.07 | 3.76 | 4.22 | 3.57 | 0.11 | 0.06 | 0.37 | 1.755 | 1.096 | 87.77 | 20.2 |
| 8.0 | 1.56 | 1.43 | 1.88 | 0.22 | 0.07 | -0.37 | 3.59 | 3.64 | 3.40 | 0.36 | 0.16 | 0.25 | 1.661 | 1.067 | 86.49 | 19.3 |
| 8.1 | 1.50 | 1.32 | 1.64 | 0.21 | -0.11 | -0.37 | 3.14 | 3.92 | 3.14 | 0.05 | 0.12 | 0.22 | 1.611 | 1.054 | 86.57 | 18.8 |
| 8.2 | 1.87 | 1.20 | 1.87 | 0.28 | -0.14 | -0.35 | 3.27 | 3.76 | 3.64 | 0.46 | 0.08 | -0.25 | 1.669 | 1.066 | 88.57 | 19.2 |
| 8.3 | 1.62 | 1.57 | 1.65 | 0.17 | -0.11 | -0.10 | 3.13 | 3.41 | 3.25 | 0.21 | 0.19 | -0.13 | 1.621 | 1.007 | 84.71 | 17.7 |
| 8.4 | 1.68 | 1.28 | 1.62 | 0.32 | -0.23 | -0.17 | 3.39 | 3.63 | 3.32 | 0.27 | 0.07 | 0.03 | 1.628 | 1.059 | 90.16 | 19.0 |
| 8.5 | 1.46 | 1.10 | 1.61 | 0.14 | -0.09 | -0.35 | 3.47 | 3.28 | 3.52 | 0.39 | -0.07 | -0.07 | 1.596 | 1.074 | 92.51 | 19.2 |
| 8.6 | 1.23 | 1.04 | 1.48 | -0.08 | -0.04 | -0.26 | 3.16 | 3.05 | 3.42 | 0.41 | -0.18 | -0.07 | 1.532 | 1.048 | 91.34 | 18.4 |
| 8.7 | 1.55 | 1.27 | 1.56 | -0.20 | -0.08 | -0.19 | 3.22 | 3.21 | 3.62 | 0.52 | -0.24 | -0.19 | 1.600 | 1.048 | 92.40 | 18.5 |
| 8.8 | 1.18 | 0.94 | 0.97 | -0.23 | 0.05 | 0.04 | 3.15 | 3.35 | 3.58 | 0.00 | 0.09 | -0.45 | 1.507 | 1.115 | 99.41 | 19.9 |
| 8.9 | 1.40 | 0.94 | 1.18 | -0.08 | -0.06 | -0.09 | 3.03 | 3.01 | 3.07 | 0.02 | -0.03 | -0.28 | 1.487 | 1.021 | 92.09 | 17.8 |
| 9.0 | 1.67 | 1.14 | 1.38 | -0.12 | 0.06 | 0.00 | 2.81 | 2.87 | 3.21 | 0.21 | -0.01 | -0.17 | 1.529 | 0.970 | 88.50 | 16.7 |
| 9.1 | 1.27 | 1.00 | 1.13 | -0.04 | 0.04 | 0.12 | 2.97 | 2.73 | 2.94 | 0.22 | -0.13 | -0.05 | 1.454 | 0.991 | 91.42 | 17.0 |
| 9.2 | 1.38 | 1.20 | 1.18 | -0.12 | 0.06 | -0.04 | 3.07 | 2.52 | 3.00 | 0.16 | -0.01 | -0.05 | 1.480 | 0.968 | 90.26 | 16.4 |
| 9.3 | 0.89 | 1.03 | 0.89 | -0.35 | -0.13 | 0.12 | 2.87 | 2.88 | 2.82 | 0.04 | 0.09 | -0.25 | 1.404 | 1.017 | 95.83 | 17.7 |
| 9.4 | 1.14 | 1.25 | 0.95 | -0.12 | 0.04 | 0.20 | 2.79 | 2.71 | 2.90 | -0.07 | -0.05 | 0.00 | 1.436 | 0.975 | 92.91 | 16.7 |
| 9.5 | 1.18 | 1.20 | 1.16 | -0.08 | 0.06 | 0.00 | 2.95 | 2.89 | 2.60 | -0.10 | -0.15 | -0.03 | 1.454 | 0.968 | 93.17 | 16.4 |
| 9.6 | 1.11 | 1.18 | 1.31 | -0.07 | -0.05 | 0.17 | 2.81 | 2.76 | 2.72 | 0.11 | -0.05 | -0.07 | 1.451 | 0.952 | 92.61 | 16.1 |
| 9.7 | 0.97 | 1.16 | 1.25 | -0.03 | -0.05 | 0.03 | 2.74 | 2.67 | 2.99 | -0.18 | -0.10 | 0.07 | 1.439 | 0.973 | 95.64 | 16.5 |
| 9.8 | 1.12 | 1.23 | 1.27 | -0.02 | 0.08 | 0.17 | 2.57 | 2.68 | 2.59 | 0.06 | -0.02 | -0.03 | 1.429 | 0.915 | 90.87 | 15.2 |
| 9.9 | 1.27 | 1.04 | 1.28 | -0.08 | -0.02 | -0.06 | 2.69 | 2.81 | 2.67 | 0.04 | -0.02 | -0.01 | 1.445 | 0.942 | 94.52 | 15.8 |
| 10.0 | 1.30 | 1.04 | 1.34 | -0.11 | 0.09 | 0.02 | 2.55 | 2.62 | 2.83 | 0.08 | 0.11 | 0.04 | 1.442 | 0.924 | 93.70 | 15.4 |
| 10.1 | 1.28 | 1.05 | 1.25 | -0.01 | -0.03 | 0.05 | 2.59 | 2.49 | 2.64 | 0.03 | -0.06 | -0.01 | 1.419 | 0.906 | 92.76 | 15.0 |
| 10.2 | 1.17 | 1.06 | 1.11 | -0.13 | 0.02 | -0.03 | 2.66 | 2.47 | 2.87 | 0.07 | 0.01 | -0.01 | 1.415 | 0.943 | 97.49 | 15.8 |
| 10.3 | 1.09 | 1.26 | 1.02 | -0.06 | 0.08 | 0.13 | 2.62 | 2.48 | 2.75 | -0.04 | 0.04 | 0.13 | 1.410 | 0.929 | 96.99 | 15.5 |
| 10.4 | 1.00 | 1.25 | 1.20 | -0.05 | 0.05 | -0.02 | 2.59 | 2.50 | 2.72 | 0.04 | 0.09 | 0.02 | 1.413 | 0.921 | 97.07 | 15.3 |
| 10.5 | 1.06 | 1.21 | 1.27 | -0.13 | 0.02 | 0.06 | 2.48 | 2.70 | 2.72 | 0.12 | 0.06 | -0.07 | 1.426 | 0.924 | 98.31 | 15.4 |
| 10.6 | 1.11 | 1.00 | 1.11 | -0.02 | 0.00 | 0.09 | 2.49 | 2.97 | 2.82 | -0.03 | -0.01 | 0.04 | 1.420 | 0.971 | 104.33 | 16.4 |
| 10.7 | 1.07 | 0.95 | 0.98 | -0.09 | 0.00 | 0.02 | 2.52 | 2.48 | 2.55 | -0.03 | -0.05 | 0.15 | 1.361 | 0.924 | 100.21 | 15.3 |
| 10.8 | 1.38 | 1.18 | 1.15 | -0.11 | 0.03 | -0.01 | 2.41 | 2.55 | 2.65 | 0.04 | -0.05 | 0.10 | 1.424 | 0.891 | 97.55 | 14.6 |
| 10.9 | 0.94 | 1.17 | 1.15 | 0.00 | -0.03 | 0.01 | 2.63 | 2.55 | 2.58 | 0.01 | 0.04 | 0.02 | 1.395 | 0.927 | 102.42 | 15.4 |
| 11.0 | 1.28 | 0.98 | 1.17 | -0.15 | 0.01 | 0.05 | 2.54 | 2.85 | 2.72 | 0.13 | 0.02 | -0.05 | 1.429 | 0.947 | 105.53 | 15.9 |
| 11.1 | 1.14 | 1.12 | 1.06 | -0.13 | -0.17 | 0.05 | 2.98 | 2.77 | 2.99 | -0.12 | 0.05 | 0.04 | 1.453 | 1.002 | 112.76 | 17.3 |
| 11.2 | 1.02 | 0.89 | 0.85 | -0.16 | -0.03 | -0.01 | 2.69 | 2.78 | 2.76 | 0.02 | 0.04 | 0.03 | 1.380 | 0.993 | 112.73 | 17.0 |
| 11.3 | 0.96 | 0.91 | 1.03 | -0.05 | -0.10 | -0.07 | 2.64 | 2.80 | 2.90 | -0.01 | 0.05 | 0.19 | 1.398 | 0.994 | 113.89 | 17.0 |
| 11.4 | 0.80 | 0.67 | 0.85 | -0.14 | 0.04 | -0.21 | 2.86 | 2.76 | 2.89 | -0.07 | -0.06 | -0.06 | 1.362 | 1.041 | 120.32 | 18.4 |
| 11.5 | 1.00 | 0.62 | 0.71 | -0.10 | 0.00 | -0.08 | 2.63 | 2.83 | 3.04 | 0.04 | 0.03 | 0.01 | 1.363 | 1.040 | 121.20 | 18.2 |
| 11.6 | 0.96 | 0.81 | 0.75 | -0.14 | 0.00 | -0.02 | 2.70 | 2.36 | 2.74 | -0.12 | -0.01 | -0.02 | 1.336 | 0.972 | 114.31 | 16.6 |
| 11.7 | 0.74 | 0.75 | 0.53 | -0.08 | -0.06 | -0.12 | 2.69 | 2.66 | 2.86 | -0.20 | 0.08 | -0.11 | 1.320 | 1.035 | 122.78 | 18.2 |
| 11.8 | 0.73 | 0.75 | 0.66 | -0.02 | -0.12 | -0.10 | 2.83 | 2.60 | 2.61 | -0.19 | -0.07 | -0.04 | 1.320 | 1.016 | 121.53 | 17.7 |
| 11.9 | 0.54 | 0.54 | 0.66 | -0.03 | -0.03 | 0.02 | 2.70 | 2.59 | 2.83 | -0.05 | 0.04 | 0.05 | 1.294 | 1.046 | 126.11 | 18.6 |
| 12.0 | 0.48 | 0.70 | 0.50 | 0.03 | 0.00 | 0.02 | 2.77 | 2.50 | 2.72 | -0.17 | 0.03 | 0.03 | 1.281 | 1.039 | 126.41 | 18.4 |
| 12.1 | 0.45 | 0.43 | 0.20 | 0.03 | -0.10 | 0.10 | 2.59 | 2.61 | 2.75 | -0.13 | -0.01 | 0.02 | 1.232 | 1.075 | 131.84 | 19.7 |
| 12.2 | 0.57 | 0.64 | 0.42 | -0.07 | -0.12 | -0.05 | 2.59 | 2.58 | 2.60 | -0.08 | -0.04 | 0.06 | 1.263 | 1.025 | 126.76 | 18.2 |
| 12.3 | 0.45 | 0.46 | 0.21 | 0.04 | -0.09 | -0.04 | 2.57 | 2.75 | 2.54 | -0.09 | -0.04 | -0.03 | 1.229 | 1.066 | 132.95 | 19.5 |
| 12.4 | 0.48 | 0.42 | 0.34 | 0.02 | -0.02 | 0.03 | 2.49 | 2.60 | 2.56 | -0.14 | -0.12 | 0.03 | 1.224 | 1.042 | 130.94 | 18.8 |
| 12.5 | 0.47 | 0.44 | 0.22 | 0.00 | 0.04 | 0.00 | 2.49 | 2.61 | 2.45 | -0.12 | -0.10 | -0.01 | 1.209 | 1.042 | 131.97 | 18.9 |
| 12.6 | 0.33 | 0.34 | 0.33 | 0.08 | 0.01 | -0.06 | 2.57 | 2.59 | 2.51 | -0.06 | -0.04 | -0.05 | 1.206 | 1.059 | 135.31 | 19.5 |
| 12.7 | 0.32 | 0.16 | 0.37 | 0.06 | 0.07 | -0.03 | 2.33 | 2.31 | 2.38 | -0.04 | -0.04 | -0.06 | 1.149 | 1.019 | 131.20 | 18.8 |
| 12.8 | 0.34 | 0.27 | 0.31 | 0.03 | 0.04 | -0.01 | 2.41 | 2.35 | 2.49 | -0.10 | -0.01 | -0.04 | 1.170 | 1.032 | 133.90 | 18.9 |
| 12.9 | 0.17 | 0.20 | 0.14 | 0.04 | -0.01 | -0.04 | 2.43 | 2.47 | 2.47 | -0.08 | 0.02 | 0.08 | 1.148 | 1.071 | 139.99 | 20.3 |
| 13.0 | 0.23 | 0.23 | 0.16 | 0.06 | 0.02 | 0.07 | 2.33 | 2.30 | 2.41 | -0.08 | -0.04 | -0.03 | 1.132 | 1.037 | 136.69 | 19.4 |
| 13.5 | -0.06 | 0.15 | 0.07 | 0.05 | -0.01 | 0.02 | 2.09 | 2.09 | 2.17 | 0.04 | 0.02 | -0.03 | 1.042 | 1.015 | 138.94 | 19.9 |
| 14.0 | -0.04 | -0.11 | -0.10 | 0.00 | 0.07 | 0.06 | 1.91 | 1.93 | 1.85 | 0.07 | -0.06 | -0.02 | 0.952 | 0.995 | 141.25 | 20.7 |
| 14.5 | -0.04 | -0.08 | -0.18 | 0.00 | 0.03 | 0.01 | 1.79 | 1.72 | 1.68 | -0.02 | -0.02 | 0.01 | 0.904 | 0.957 | 140.64 | 20.4 |
| 15.0 | -0.06 | -0.02 | -0.06 | 0.01 | 0.04 | -0.03 | 1.61 | 1.60 | 1.49 | 0.01 | 0.01 | 0.01 | 0.872 | 0.899 | 136.60 | 19.1 |
| 15.5 | -0.09 | -0.09 | -0.05 | 0.00 | 0.08 | 0.07 | 1.51 | 1.51 | 1.43 | -0.04 | 0.03 | -0.04 | 0.840 | 0.883 | 138.72 | 19.4 |
| 16.0 | -0.03 | -0.01 | -0.05 | -0.02 | 0.03 | 0.02 | 1.37 | 1.39 | 1.32 | 0.00 | 0.04 | 0.00 | 0.815 | 0.834 | 135.31 | 18.3 |
| 16.5 | -0.14 | -0.16 | -0.13 | -0.03 | -0.03 | 0.00 | 1.18 | 1.12 | 1.19 | 0.00 | 0.01 | -0.01 | 0.716 | 0.810 | 135.42 | 20.5 |
| 17.0 | -0.07 | -0.12 | -0.09 | 0.01 | -0.02 | 0.00 | 1.07 | 1.00 | 0.97 | 0.05 | 0.05 | 0.01 | 0.680 | 0.745 | 128.45 | 19.5 |
| 17.5 | -0.01 | -0.01 | -0.01 | 0.02 | -0.05 | 0.02 | 0.94 | 0.95 | 0.94 | 0.00 | -0.01 | 0.00 | 0.682 | 0.691 | 122.50 | 17.5 |
| 18.0 | 0.03 | -0.02 | 0.03 | 0.00 | -0.01 | 0.01 | 0.84 | 0.88 | 0.86 | 0.01 | 0.01 | 0.01 | 0.660 | 0.649 | 118.40 | 16.9 |
| 18.5 | 0.06 | 0.08 | 0.06 | 0.03 | 0.00 | 0.03 | 0.82 | 0.79 | 0.79 | 0.01 | -0.03 | 0.01 | 0.659 | 0.606 | 113.56 | 15.5 |
| 19.0 | 0.09 | 0.13 | 0.12 | -0.01 | 0.01 | 0.02 | 0.78 | 0.74 | 0.75 | 0.03 | 0.01 | 0.02 | 0.662 | 0.572 | 110.07 | 14.3 |
| 19.5 | 0.13 | 0.14 | 0.14 | 0.00 | 0.02 | 0.00 | 0.68 | 0.71 | 0.68 | -0.01 | -0.02 | 0.00 | 0.649 | 0.533 | 105.30 | 13.6 |
| 20.0 | 0.19 | 0.19 | 0.13 | -0.03 | -0.03 | -0.04 | 0.67 | 0.71 | 0.74 | 0.01 | -0.01 | 0.10 | 0.669 | 0.529 | 107.22 | 12.7 |
| 20.5 | 0.17 | 0.23 | 0.22 | 0.00 | -0.02 | -0.02 | 0.69 | 0.69 | 0.65 | -0.01 | 0.01 | 0.06 | 0.677 | 0.502 | 104.28 | 11.6 |
| 21.0 | 0.24 | 0.27 | 0.26 | 0.01 | -0.03 | -0.03 | 0.69 | 0.66 | 0.61 | -0.02 | -0.02 | -0.04 | 0.692 | 0.472 | 100.46 | 10.4 |
| 21.5 | 0.24 | 0.18 | 0.27 | -0.01 | 0.00 | -0.02 | 0.61 | 0.65 | 0.65 | 0.03 | -0.03 | 0.01 | 0.673 | 0.474 | 103.36 | 11.0 |
| 22.0 | 0.25 | 0.19 | 0.23 | -0.04 | 0.04 | 0.01 | 0.57 | 0.57 | 0.53 | 0.02 | 0.00 | -0.02 | 0.643 | 0.435 | 96.91 | 11.0 |
| 22.5 | 0.20 | 0.19 | 0.17 | -0.02 | -0.01 | 0.01 | 0.56 | 0.51 | 0.49 | 0.02 | -0.01 | 0.01 | 0.607 | 0.428 | 97.68 | 12.2 |
| 23.0 | 0.20 | 0.22 | 0.24 | -0.01 | -0.01 | 0.02 | 0.42 | 0.45 | 0.42 | 0.00 | 0.00 | 0.01 | 0.595 | 0.363 | 84.59 | 11.1 |
| 23.5 | 0.23 | 0.22 | 0.27 | -0.01 | -0.01 | -0.01 | 0.43 | 0.38 | 0.37 | 0.01 | 0.01 | 0.03 | 0.594 | 0.332 | 78.97 | 10.4 |
| 24.0 | 0.24 | 0.26 | 0.28 | 0.00 | -0.01 | -0.02 | 0.39 | 0.35 | 0.36 | -0.01 | -0.02 | -0.01 | 0.595 | 0.308 | 75.00 | 9.8 |

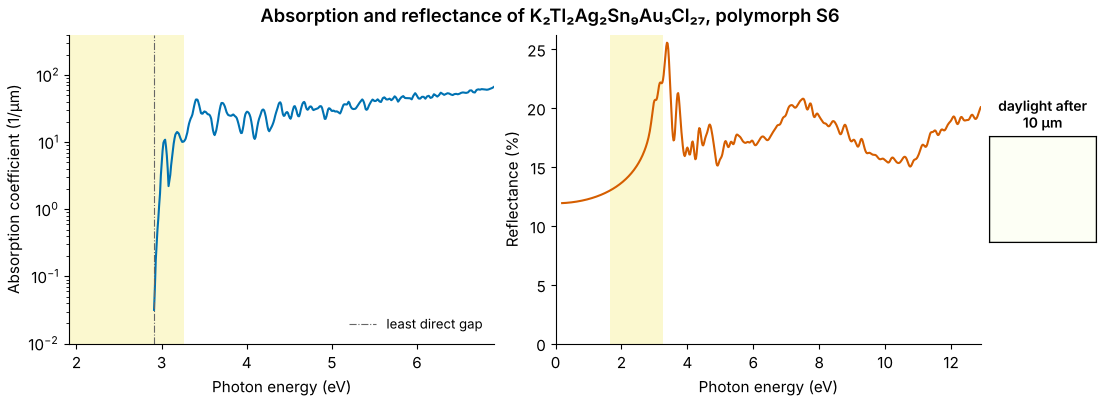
The absorption coefficient of the mean permittivity (left), and the reflectance face on as a mean over polarisations, smoothed by 0.05 eV (middle), moved up by 0.55 eV to HSE06's gap. Yellow marks the visible range. The square is the colour of daylight after 10 µm of the crystal, with no loss to reflection.

Daylight that has passed 10 µm of the crystal has the CIELAB coordinates L* 100, a* -3, b* 5, which is pale yellow-green. With no shift it has L* 92, a* 0, b* 144, which is yellow. Daylight and the eye are the CIE's standards, D65 and the observer of 1931.

These are the most prominent peaks of the mean ε₂ between bands below 13 eV, after smoothing by 0.1 eV. The shares are those of the transitions within 0.25 eV of each, by the shells on which they start and end.

| Energy (eV) | ε₂ | Largest shares |
| --- | --- | --- |
| 3.42 | 3.93 | Cl p → Sn s 11% and Cl p → Cl p 9% |
| 4.68 | 2.84 | Cl p → Sn p 12% and Cl p → Cl p 9% |
| 7.40 | 4.03 | Cl p → Sn p 23% and Cl p → Cl p 10% |

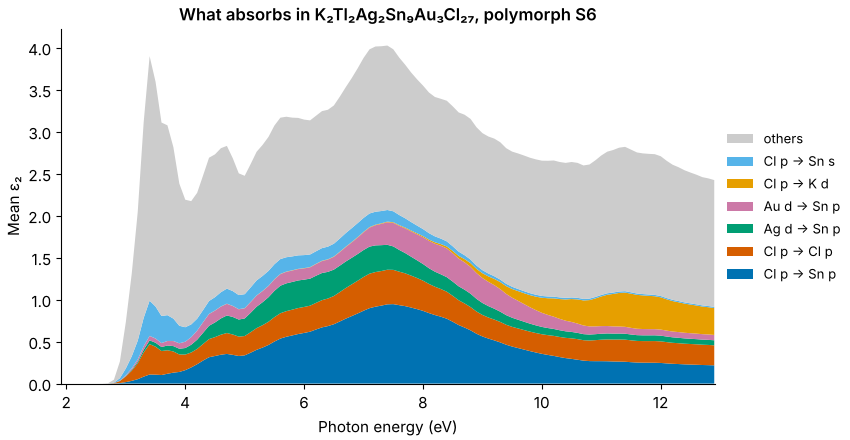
The mean ε₂, moved up by 0.55 eV to HSE06's gap, smoothed by 0.1 eV and split by the shells on which its transitions start and end. The shares are those at the coarser mesh's points, by the states' weights in the atoms' spheres.

#### Energy loss and films

A fast electron loses energy in proportion to −Im(1/ε), which peaks at a plasmon, where ε₁ passes through zero. A peak at which ε₁ stays far from zero comes from transitions between bands, and the main plasmon can lie above the range shown. Local fields, which are left out, move such peaks, and transitions above 30 eV count here only by their static part. The curve is highest near the end of its range, and isn't reliable there, since local fields can damp such a rise strongly and the calculated bands are running out.

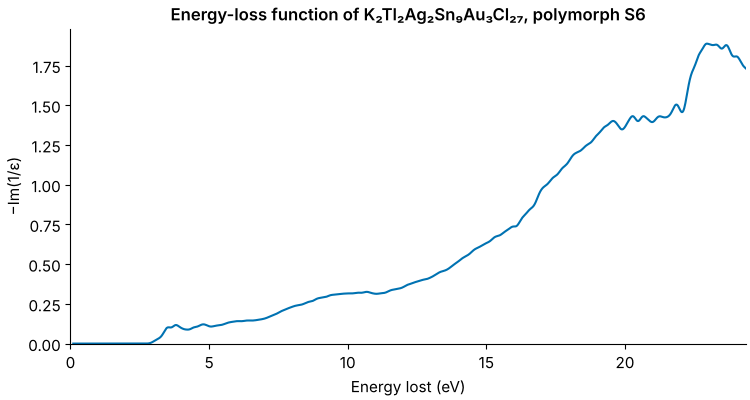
The loss function of the mean permittivity, as fast electrons would see it at small angles, moved up by 0.55 eV to HSE06's gap, smoothed by 0.1 eV.

A free-standing film of thickness d passes the share |(1 − r²) e^(iδ) / (1 − r² e^(2iδ))|² of the light, with r = (√ε − 1)/(√ε + 1) and δ = 2π √ε d/λ. The table gives it in %, for the mean permittivity.

| Wavelength (nm) | 50 nm | 200 nm | 1000 nm |
| --- | --- | --- | --- |
| 193 | 6.4 | 0.0 | 0.0 |
| 248 | 19.4 | 0.2 | 0.0 |
| 355 | 17.9 | 0.3 | 0.0 |
| 405 | 41.1 | 17.2 | 0.1 |
| 486 | 53.7 | 91.2 | 53.9 |
| 589 | 61.2 | 57.2 | 58.2 |
| 656 | 65.5 | 66.7 | 59.6 |
| 1064 | 82.2 | 79.8 | 96.6 |
| 1550 | 90.6 | 61.7 | 68.2 |
| 2500 | 96.1 | 68.6 | 66.9 |

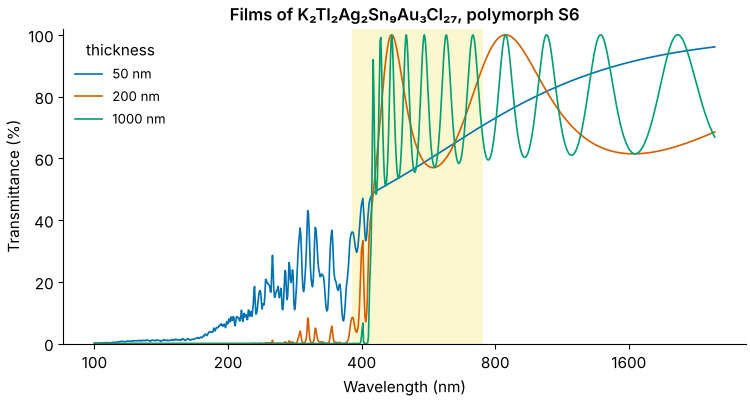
The transmittance of free-standing films of fine grains, with their interference fringes, moved up by 0.55 eV to HSE06's gap. Yellow marks the visible range.

#### Refractive index

Under the gap the principal indices are the roots of the tensor's eigenvalues, and the birefringence is the greatest less the least. The lattice's part, which lowers the index in the infrared, is left out.

| Wavelength (nm) | Least | Middle | Greatest | Mean | Birefringence |
| --- | --- | --- | --- | --- | --- |
| 486 | 2.210 | 2.313 | 2.370 | 2.298 | 0.160 |
| 589 | 2.120 | 2.203 | 2.243 | 2.189 | 0.123 |
| 656 | 2.092 | 2.170 | 2.205 | 2.156 | 0.112 |
| 1064 | 2.036 | 2.100 | 2.127 | 2.088 | 0.091 |
| 1550 | 2.020 | 2.081 | 2.106 | 2.069 | 0.085 |
| 2500 | 2.012 | 2.072 | 2.095 | 2.060 | 0.083 |
| 5000 | 2.009 | 2.067 | 2.090 | 2.055 | 0.082 |

The Abbe number is (n₅₈₉ − 1)/(n₄₈₆ − n₆₅₆) = 1.1886/0.14197 = 8. Infrared phonons and excitons, which are missing, would both lower it.

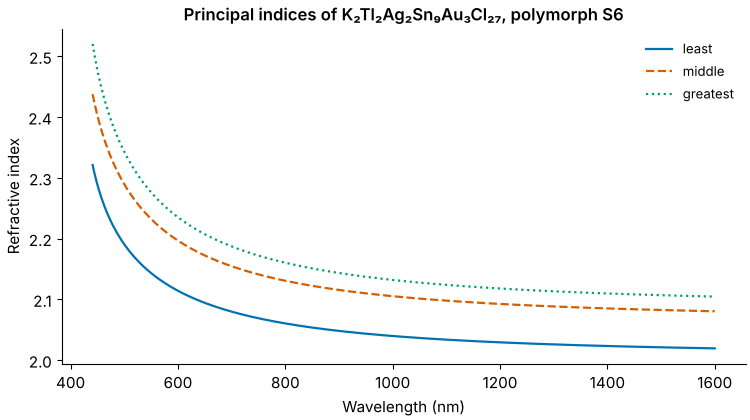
The three principal refractive indices where the crystal doesn't absorb by direct transitions, moved up by 0.55 eV to HSE06's gap. The lattice's part is left out.

Up to 2.18 eV the mean permittivity fits Sellmeier's form n² = 2.7254 + 1.4946 λ²/(λ² − 0.09605), with λ in µm, and misses by 5.0e-04 as a root mean square. From it come the group index, n − λ dn/dλ, and the dispersion of the group velocity, λ³/(2πc²) d²n/dλ². The lattice's part, which turns the dispersion negative in the infrared, is left out.

| Wavelength (nm) | Index | Group index | Dispersion (fs²/mm) |
| --- | --- | --- | --- |
| 589 | 2.189 | 2.551 | 1646 |
| 656 | 2.156 | 2.413 | 1200 |
| 1064 | 2.088 | 2.160 | 456 |
| 1550 | 2.069 | 2.101 | 271 |
| 2500 | 2.060 | 2.071 | 156 |

#### Excitons

The gap is indirect, so this is the exciton between the two band edges, and not the one that light makes directly. The band structure's run gave the edges' curvatures along x, y and z, as inverse masses in units of the free electron's: 0.063, 0.315, 1.071 for holes and -0.136, 0.215, 0.651 for electrons. Their means are 0.483 and 0.243, so the reduced mass is μ = 1/(0.483 + 0.243) = 1.377. With the electronic permittivity ε = 4.22, the hydrogen model binds an exciton by 13.606 eV × μ/ε² = 1052 meV, at a radius of 0.529 Å × ε/μ = 1.6 Å. That radius is under 8 Å, the least at which the model is trusted here, so the number only says that the exciton is tightly bound.

#### As a solar absorber

A film of thickness d with a mirror behind it absorbs the share 1 − exp(−2αd) of each energy in the standard spectrum AM1.5G (ASTM G173, 1000 W/m²), which gives its short-circuit current J. Its dark current is taken as the emission of a perfect absorber with its gap of 2.8864 eV, without spin–orbit coupling, at 300 K: J₀ = 2πq (kT)³ (x² + 2x + 2) exp(−x)/(h³c²) = 1.13e-42 mA/cm², with q the electron's charge and x the gap over kT. So a weak edge lowers the current, and isn't allowed to raise the open-circuit voltage, V = kT ln(J/J₀ + 1)/q. The efficiency is the greatest power on the diode's curve, J × V × the fill factor, over the sunlight's. All the sunlight above the gap would give 2.5 mA/cm² and 6.0%, which is Shockley and Queisser's limit. Defects, reflection and transport are left out.

| Thickness (nm) | J (mA/cm²) | Share of the light above the gap (%) | V (V) | Fill factor | Efficiency (%) |
| --- | --- | --- | --- | --- | --- |
| 50 | 1.36 | 54 | 2.505 | 0.943 | 3.2 |
| 100 | 1.69 | 67 | 2.511 | 0.943 | 4.0 |
| 200 | 1.92 | 76 | 2.514 | 0.943 | 4.5 |
| 500 | 2.09 | 83 | 2.516 | 0.943 | 5.0 |
| 1000 | 2.18 | 86 | 2.517 | 0.943 | 5.2 |
| 2000 | 2.25 | 89 | 2.518 | 0.943 | 5.3 |
| 5000 | 2.31 | 92 | 2.519 | 0.943 | 5.5 |

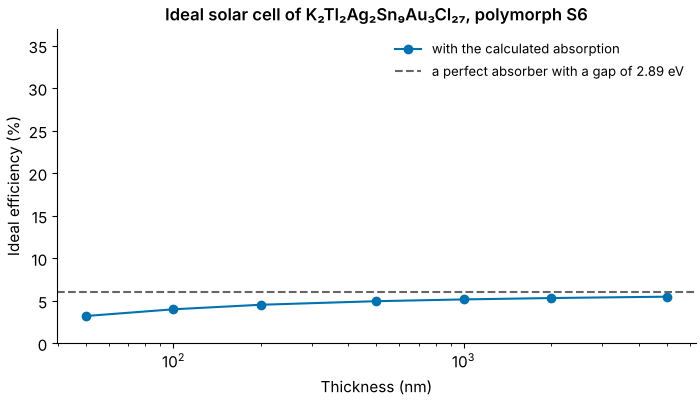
An ideal solar cell's efficiency against the film's thickness, with two passes of the light and a perfect absorber's dark current.

#### Error bars

Each value was found again from the coarser mesh's spectrum, and with the gap raised by its own error bar. Its error bar is the root of the sum of the two changes' squares. That covers the sampling of the Brillouin zone alone, and not along a₃, where both meshes have the same count. The last column has each value with r²SCAN+rVV10's own gap, and so shows how much it hangs on the functional. Neither covers excitons, local fields or the lattice's motion.

|  | Finer mesh | Coarser mesh | Gap raised by its error bar | ± | With no shift |
| --- | --- | --- | --- | --- | --- |
| Mean electronic permittivity after the shift | 4.219 | 4.211 | 4.207 | 0.015 | 4.528 |
| Least principal permittivity | 4.029 | 4.022 | 4.018 | 0.013 | 4.299 |
| Greatest principal permittivity | 4.362 | 4.353 | 4.348 | 0.016 | 4.700 |
| Mean index at 589 nm | 2.1886 | 2.1861 | 2.1826 | 0.0065 | 2.3704 |
| Birefringence at 589 nm without local fields | 0.1232 | 0.1230 | 0.1216 | 0.0016 | 0.1756 |
| Abbe number | 8.4 | 8.4 | 8.6 | 0.3 | – |
| Energy at which absorption first reaches 1 per µm (eV) | 2.968 | 2.957 | 2.996 | 0.030 | 2.423 |
| Absorption 0.5 eV above the least direct gap (1/µm) | 43.34 | 38.79 | 45.01 | 4.84 | 37.56 |
| Absorption 1 eV above the least direct gap (1/µm) | 17.02 | 17.16 | 16.81 | 0.25 | 14.03 |
| Ideal solar efficiency of a 500 nm film (%) | 4.96 | 5.10 | 4.64 | 0.35 | 13.61 |
| Ideal solar efficiency of a 2 µm film (%) | 5.33 | 5.43 | 5.00 | 0.34 | 14.39 |
| Solar limit of a perfect absorber with the same gap (%) | 5.99 | 5.99 | 5.70 | 0.29 | 15.80 |
| Reflectance at 589 nm (%) | 13.89 | 13.86 | 13.81 | 0.09 | 16.53 |

The error bar of HSE06's gaps is the 0.0258 eV between its two meshes, and covers the mesh alone.

#### Limits

The shift rests on HSE06. Another hybrid can give another gap, which the error bars don't cover.

The exciton's radius is too small for the hydrogen model, so its binding is only a rough size.

Local fields differ between the axes, so they can change the birefringence by far more than its error bar here. A self-consistent response to a field includes them, and this spectrum doesn't.



Further known sources of error: the limited number of empty bands.

## The gap against temperature of K2Tl2Ag2Sn9Au3Cl27 in polymorph S6

Structure: S6 (P1), 45 atoms

Atoms move even at 0 K, and that moves the band edges. The shift is found here by freezing the motion. In a supercell every phonon is given its root mean square amplitude at a temperature, with a random sign, and DFT gives the levels of that one arrangement. Each pattern of signs is calculated forward and reversed, which cancels every term that is odd in the displacements, and several patterns show how much is left of the cross terms between modes. The same signs serve at every temperature. Freezing the atoms is sound between levels that lie far more than a phonon's energy apart, and is rough for closer ones.

The levels are from VASP with r²SCAN+rVV10 at a cutoff of 500 eV. The density is summed at the one wave vector (¼, ¼, ¼) of the supercell, which can split degenerate levels a little, and the wave vectors of the band edges are added with no weight. The weighted point alone sets the Fermi level, so the occupations that VASP prints at the others mean nothing, and the edges are found by counting bands. Only differences from the same supercell at rest are used. A single edge's shift is measured from the cell's mean electrostatic potential, and only the gap's is free of that reference.

### The supercells and their phonons

A displaced supercell samples only the phonons whose waves fit it, so it should be wide in every direction. Among the multiples of the cell of its size, the roundest was taken. There is no smaller one to check it against.

| Supercell | Atoms | Rows, in the cell's vectors | Lengths (Å) | Volume (Å³) |
| --- | --- | --- | --- | --- |
| Main | 45 | 1 0 0; 0 1 0; 0 0 1 | 10.21, 10.57, 12.81 | 1302 |

The phonons come from PET-MAD, a potential learned from r²SCAN, which is the one meant here unless another is named, by displacements of 0.02 Å at DFT's lattice. Its atoms were first relaxed, and moved by at most 0.107 Å. The modes are then laid on DFT's own positions. The main supercell has 132 modes besides the translations, all real. Their frequencies in THz are:

```
0.46 0.53 0.57 0.59 0.68 0.72 0.76 0.78 0.84 0.87 0.89 0.96 1.00 1.03 1.05 1.10
1.12 1.14 1.20 1.23 1.26 1.32 1.33 1.39 1.44 1.48 1.52 1.54 1.57 1.60 1.62 1.67
1.73 1.79 1.82 1.91 1.93 1.95 1.97 2.00 2.05 2.13 2.14 2.17 2.19 2.26 2.31 2.36
2.42 2.45 2.48 2.51 2.57 2.60 2.69 2.69 2.77 2.83 2.86 2.87 2.97 2.99 3.10 3.12
3.16 3.20 3.25 3.28 3.39 3.42 3.48 3.50 3.56 3.62 3.66 3.68 3.77 3.81 3.85 3.86
3.94 4.00 4.05 4.12 4.15 4.20 4.25 4.33 4.49 4.50 4.57 4.71 4.73 4.77 4.88 4.97
5.04 5.12 5.20 5.30 5.37 5.43 5.49 5.60 5.67 6.17 6.37 6.90 7.67 7.75 8.05 8.15
8.18 8.29 8.36 8.44 8.58 8.72 8.77 8.84 8.93 8.95 9.04 9.07 9.29 9.41 9.67 9.72
9.76 10.01 10.14 10.36
```

A mode of angular frequency ω has the mean square amplitude σ² = (ħ/2ω) coth(ħω/2kT), in coordinates weighted by the square root of the mass. Summed over the modes, that gives each element's root mean square displacement along one axis, in pm:

| T (K) | Cl | K | Ag | Sn | Au | Tl |
| --- | --- | --- | --- | --- | --- | --- |
| 0 | 7.0 | 7.5 | 6.5 | 4.4 | 3.8 | 4.9 |
| 75 | 10.5 | 11.5 | 13.1 | 7.3 | 6.5 | 9.8 |
| 150 | 14.1 | 15.7 | 18.4 | 10.0 | 8.9 | 13.8 |
| 300 | 19.7 | 21.9 | 25.9 | 14.0 | 12.6 | 19.4 |
| 600 | 27.8 | 30.9 | 36.6 | 19.8 | 17.7 | 27.5 |

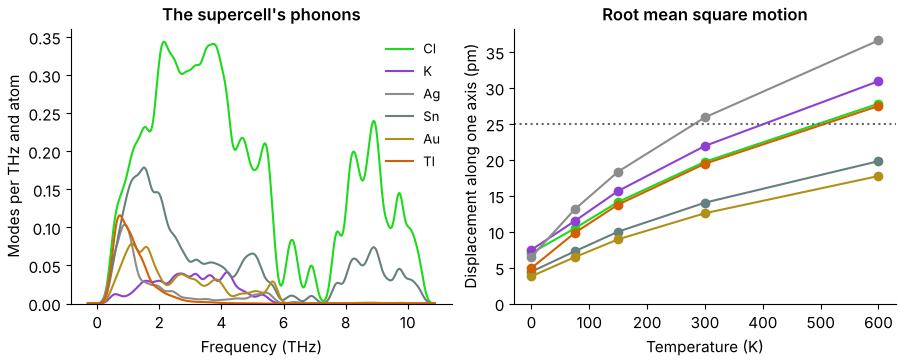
The phonons from which the supercell of 45 atoms is displaced, divided among the elements by their shares of each mode's kinetic energy (left), and each element's harmonic motion (right). Temperatures at which any element passes the dotted line aren't used.

Harmonic motion is taken as a guide only up to 25 pm, and the supercells are displaced as at 0, 75 and 150 K.

### The main supercell, of 45 atoms

At rest its 458 electrons fill 229 bands. VASP's settings, its cycles and its levels round the gap were:

```
ENCUT = 500
EDIFF = 1.35e-05
NBANDS = 270
ISMEAR = 0
SIGMA = 0.02
METAGGA = R2SCAN
LUSE_VDW = True
BPARAM = 11.95
CPARAM = 0.0093
ISYM = -1
```

```
       N       E                     dE             d eps       ncg     rms          rms(c)
DAV:   1    -0.732077844758E+03   -0.73208E+03   -0.11147E+01  2790   0.218E+01    0.757E+00
DAV:   2    -0.732098172204E+03   -0.20327E-01   -0.14805E+00  3195   0.957E+00    0.487E+00
DAV:   3    -0.732087471693E+03    0.10701E-01   -0.24596E-01  2715   0.584E+00    0.209E+00
DAV:   4    -0.732118108428E+03   -0.30637E-01   -0.34689E-01  3210   0.216E+00    0.835E-01
DAV:   5    -0.732105143893E+03    0.12965E-01   -0.41081E-02  2775   0.270E+00    0.495E-01
DAV:   6    -0.732107630954E+03   -0.24871E-02   -0.35536E-02  3105   0.720E-01    0.176E-01
DAV:   7    -0.732107334226E+03    0.29673E-03   -0.32284E-03  3240   0.355E-01    0.814E-02
DAV:   8    -0.732107006118E+03    0.32811E-03   -0.68044E-04  3090   0.174E-01    0.399E-02
DAV:   9    -0.732106905696E+03    0.10042E-03   -0.15880E-04  2445   0.913E-02    0.217E-02
DAV:  10    -0.732106821013E+03    0.84682E-04   -0.42341E-05  1410   0.871E-02    0.671E-03
DAV:  11    -0.732106825382E+03   -0.43687E-05   -0.46356E-05  1485   0.490E-02    0.579E-03
DAV:  12    -0.732106825992E+03   -0.61031E-06   -0.10778E-05  1215   0.491E-02
   1 F= -.73210683E+03 E0= -.73210683E+03  d E =-.397504E-36
```

```
 k-point     2 :       0.0000    0.0000   -0.5000
  band No.  band energies     occupation
    224       0.6017      2.00000
    225       0.7470      2.00000
    226       0.7797      2.00000
    227       0.8473      2.00000
    228       1.0031      2.00000
    229       1.2398      2.00000
    230       3.5984      0.00000
    231       3.7312      0.00000
    232       4.0133      0.00000
    233       4.4356      0.00000
    234       4.6282      0.00000
    235       4.8314      0.00000
 k-point     3 :       0.0000    0.3333    0.0000
  band No.  band energies     occupation
    224       0.6445      2.00000
    225       0.6827      2.00000
    226       0.8350      2.00000
    227       0.8888      2.00000
    228       1.0232      2.00000
    229       1.1028      2.00000
    230       3.5738      0.00000
    231       3.7363      0.00000
    232       3.9579      0.00000
    233       4.4809      0.00000
    234       4.7479      0.00000
    235       4.7872      0.00000
```

In the supercell's zone the valence edge lies at (0, 0, −0.5), and the conduction edge at (0, 0.333, 0). The gap at rest is 3.5738 − 1.2398 = 2.3340 eV, the energy is −732.1068 eV, and the root mean square force 0.012 eV/Å.

Vibrations mix levels that are closer than a phonon's energy, which here reaches 43 meV. So each edge is followed as the mean of a group of levels, cut off at the widest spacing that starts within 43 meV of the edge and ends beyond 35 meV. That is one level for the valence edge, at 1.2398 eV, and one level for the conduction edge, at 3.5738 eV. Their separation at rest is 2.3340 eV, and its change is taken as the gap's shift.

#### Main supercell at 0 K

Pattern 1, forward: 14 cycles, energy −731.5563 eV, root mean square force 0.263 eV/Å.

```
 k-point     2 :       0.0000    0.0000   -0.5000
  band No.  band energies     occupation
    224       0.6460      2.00000
    225       0.7372      2.00000
    226       0.7917      2.00000
    227       0.8855      2.00000
    228       1.0315      2.00000
    229       1.2049      2.00000
    230       3.4614      0.00000
    231       3.6360      0.00000
    232       4.0091      0.00000
    233       4.3309      0.00000
    234       4.5875      0.00000
    235       4.8040      0.00000
 k-point     3 :       0.0000    0.3333    0.0000
  band No.  band energies     occupation
    224       0.6468      2.00000
    225       0.7021      2.00000
    226       0.8213      2.00000
    227       0.8814      2.00000
    228       1.0062      2.00000
    229       1.1421      2.00000
    230       3.4639      0.00000
    231       3.6712      0.00000
    232       3.9393      0.00000
    233       4.4453      0.00000
    234       4.6752      0.00000
    235       4.7059      0.00000
```

Pattern 1, reversed: 13 cycles, energy −731.5433 eV, root mean square force 0.277 eV/Å.

```
 k-point     2 :       0.0000    0.0000   -0.5000
  band No.  band energies     occupation
    224       0.5847      2.00000
    225       0.7529      2.00000
    226       0.7853      2.00000
    227       0.8314      2.00000
    228       0.9741      2.00000
    229       1.2942      2.00000
    230       3.6090      0.00000
    231       3.7302      0.00000
    232       4.0162      0.00000
    233       4.4542      0.00000
    234       4.6381      0.00000
    235       4.8037      0.00000
 k-point     3 :       0.0000    0.3333    0.0000
  band No.  band energies     occupation
    224       0.6641      2.00000
    225       0.6812      2.00000
    226       0.8268      2.00000
    227       0.9120      2.00000
    228       1.0250      2.00000
    229       1.1215      2.00000
    230       3.5390      0.00000
    231       3.7586      0.00000
    232       3.9681      0.00000
    233       4.4293      0.00000
    234       4.7098      0.00000
    235       4.8036      0.00000
```

Pattern 2, forward: 13 cycles, energy −731.5782 eV, root mean square force 0.276 eV/Å.

```
 k-point     2 :       0.0000    0.0000   -0.5000
  band No.  band energies     occupation
    224       0.6174      2.00000
    225       0.7508      2.00000
    226       0.8181      2.00000
    227       0.9416      2.00000
    228       1.0462      2.00000
    229       1.2572      2.00000
    230       3.5542      0.00000
    231       3.7184      0.00000
    232       4.0246      0.00000
    233       4.3532      0.00000
    234       4.5516      0.00000
    235       4.8078      0.00000
 k-point     3 :       0.0000    0.3333    0.0000
  band No.  band energies     occupation
    224       0.6778      2.00000
    225       0.7355      2.00000
    226       0.8347      2.00000
    227       0.9165      2.00000
    228       1.0659      2.00000
    229       1.1415      2.00000
    230       3.5833      0.00000
    231       3.6460      0.00000
    232       3.9663      0.00000
    233       4.4448      0.00000
    234       4.6552      0.00000
    235       4.7867      0.00000
```

Pattern 2, reversed: 12 cycles, energy −731.5640 eV, root mean square force 0.288 eV/Å.

```
 k-point     2 :       0.0000    0.0000   -0.5000
  band No.  band energies     occupation
    224       0.6314      2.00000
    225       0.7264      2.00000
    226       0.7811      2.00000
    227       0.8366      2.00000
    228       1.0659      2.00000
    229       1.2517      2.00000
    230       3.5460      0.00000
    231       3.6615      0.00000
    232       3.9316      0.00000
    233       4.4572      0.00000
    234       4.6419      0.00000
    235       4.8245      0.00000
 k-point     3 :       0.0000    0.3333    0.0000
  band No.  band energies     occupation
    224       0.6446      2.00000
    225       0.6858      2.00000
    226       0.8207      2.00000
    227       0.9051      2.00000
    228       1.0726      2.00000
    229       1.1346      2.00000
    230       3.4799      0.00000
    231       3.7360      0.00000
    232       3.8778      0.00000
    233       4.4640      0.00000
    234       4.7128      0.00000
    235       4.7948      0.00000
```

Pattern 3, forward: 12 cycles, energy −731.5910 eV, root mean square force 0.261 eV/Å.

```
 k-point     2 :       0.0000    0.0000   -0.5000
  band No.  band energies     occupation
    224       0.5878      2.00000
    225       0.7242      2.00000
    226       0.7682      2.00000
    227       0.8479      2.00000
    228       0.9814      2.00000
    229       1.1830      2.00000
    230       3.4983      0.00000
    231       3.7092      0.00000
    232       3.8740      0.00000
    233       4.3709      0.00000
    234       4.5643      0.00000
    235       4.7600      0.00000
 k-point     3 :       0.0000    0.3333    0.0000
  band No.  band energies     occupation
    224       0.6006      2.00000
    225       0.7118      2.00000
    226       0.7919      2.00000
    227       0.8823      2.00000
    228       0.9788      2.00000
    229       1.0430      2.00000
    230       3.5164      0.00000
    231       3.6603      0.00000
    232       3.8136      0.00000
    233       4.4061      0.00000
    234       4.6890      0.00000
    235       4.7500      0.00000
```

Pattern 3, reversed: 13 cycles, energy −731.5629 eV, root mean square force 0.297 eV/Å.

```
 k-point     2 :       0.0000    0.0000   -0.5000
  band No.  band energies     occupation
    224       0.6579      2.00000
    225       0.6911      2.00000
    226       0.8687      2.00000
    227       0.8820      2.00000
    228       1.0535      2.00000
    229       1.3208      2.00000
    230       3.6106      0.00000
    231       3.7164      0.00000
    232       4.0829      0.00000
    233       4.4209      0.00000
    234       4.6645      0.00000
    235       4.8371      0.00000
 k-point     3 :       0.0000    0.3333    0.0000
  band No.  band energies     occupation
    224       0.6365      2.00000
    225       0.7324      2.00000
    226       0.8853      2.00000
    227       0.9006      2.00000
    228       1.1097      2.00000
    229       1.1836      2.00000
    230       3.5475      0.00000
    231       3.7683      0.00000
    232       4.0429      0.00000
    233       4.4861      0.00000
    234       4.7551      0.00000
    235       4.7844      0.00000
```

| Pattern | Separation, forward (eV) | Reversed (eV) | Their mean (eV) | Less that at rest (meV) | Valence edge's shift (meV) | Conduction edge's shift (meV) |
| --- | --- | --- | --- | --- | --- | --- |
| 1 | 2.2590 | 2.2448 | 2.2519 | −82.1 | +9.8 | −72.3 |
| 2 | 2.3261 | 2.2282 | 2.2771 | −56.8 | +14.7 | −42.2 |
| 3 | 2.3334 | 2.2267 | 2.2801 | −53.9 | +12.1 | −41.8 |

The mean shift of the gap is −64.3 meV, with a standard error of 8.9 meV over the 3 patterns.

#### Main supercell at 75 K

Pattern 1, forward: 13 cycles, energy −731.3231 eV, root mean square force 0.280 eV/Å.

```
 k-point     2 :       0.0000    0.0000   -0.5000
  band No.  band energies     occupation
    224       0.6766      2.00000
    225       0.7152      2.00000
    226       0.7707      2.00000
    227       0.9067      2.00000
    228       1.0401      2.00000
    229       1.1992      2.00000
    230       3.4235      0.00000
    231       3.5742      0.00000
    232       3.9974      0.00000
    233       4.2600      0.00000
    234       4.5742      0.00000
    235       4.7537      0.00000
 k-point     3 :       0.0000    0.3333    0.0000
  band No.  band energies     occupation
    224       0.6563      2.00000
    225       0.7026      2.00000
    226       0.7908      2.00000
    227       0.8810      2.00000
    228       1.0229      2.00000
    229       1.1628      2.00000
    230       3.4318      0.00000
    231       3.6041      0.00000
    232       3.9224      0.00000
    233       4.3958      0.00000
    234       4.6387      0.00000
    235       4.6738      0.00000
```

Pattern 1, reversed: 45 cycles, energy −731.3737 eV, root mean square force 0.287 eV/Å.

```
 k-point     2 :       0.0000    0.0000   -0.5000
  band No.  band energies     occupation
    224       0.5640      2.00000
    225       0.7632      2.00000
    226       0.7792      2.00000
    227       0.8008      2.00000
    228       0.9754      2.00000
    229       1.3094      2.00000
    230       3.5935      0.00000
    231       3.7114      0.00000
    232       3.9824      0.00000
    233       4.4550      0.00000
    234       4.6505      0.00000
    235       4.8047      0.00000
 k-point     3 :       0.0000    0.3333    0.0000
  band No.  band energies     occupation
    224       0.6473      2.00000
    225       0.6787      2.00000
    226       0.8141      2.00000
    227       0.9131      2.00000
    228       1.0145      2.00000
    229       1.1266      2.00000
    230       3.5160      0.00000
    231       3.7778      0.00000
    232       3.9308      0.00000
    233       4.4038      0.00000
    234       4.6972      0.00000
    235       4.8160      0.00000
```

Pattern 2, forward: 14 cycles, energy −731.4191 eV, root mean square force 0.287 eV/Å.

```
 k-point     2 :       0.0000    0.0000   -0.5000
  band No.  band energies     occupation
    224       0.6116      2.00000
    225       0.7325      2.00000
    226       0.8378      2.00000
    227       0.9561      2.00000
    228       1.0644      2.00000
    229       1.2558      2.00000
    230       3.5067      0.00000
    231       3.6926      0.00000
    232       4.0137      0.00000
    233       4.3243      0.00000
    234       4.5466      0.00000
    235       4.7912      0.00000
 k-point     3 :       0.0000    0.3333    0.0000
  band No.  band energies     occupation
    224       0.6739      2.00000
    225       0.7243      2.00000
    226       0.8459      2.00000
    227       0.9187      2.00000
    228       1.0875      2.00000
    229       1.1591      2.00000
    230       3.5435      0.00000
    231       3.6088      0.00000
    232       3.9526      0.00000
    233       4.4583      0.00000
    234       4.6161      0.00000
    235       4.7727      0.00000
```

Pattern 2, reversed: 13 cycles, energy −731.4021 eV, root mean square force 0.296 eV/Å.

```
 k-point     2 :       0.0000    0.0000   -0.5000
  band No.  band energies     occupation
    224       0.6272      2.00000
    225       0.7059      2.00000
    226       0.7618      2.00000
    227       0.8360      2.00000
    228       1.0676      2.00000
    229       1.2664      2.00000
    230       3.5292      0.00000
    231       3.6380      0.00000
    232       3.9017      0.00000
    233       4.4354      0.00000
    234       4.6295      0.00000
    235       4.8340      0.00000
 k-point     3 :       0.0000    0.3333    0.0000
  band No.  band energies     occupation
    224       0.6284      2.00000
    225       0.6788      2.00000
    226       0.7952      2.00000
    227       0.8997      2.00000
    228       1.0862      2.00000
    229       1.1366      2.00000
    230       3.4589      0.00000
    231       3.7283      0.00000
    232       3.8501      0.00000
    233       4.4196      0.00000
    234       4.7005      0.00000
    235       4.7853      0.00000
```

Pattern 3, forward: 16 cycles, energy −731.4137 eV, root mean square force 0.276 eV/Å.

```
 k-point     2 :       0.0000    0.0000   -0.5000
  band No.  band energies     occupation
    224       0.5801      2.00000
    225       0.7163      2.00000
    226       0.7789      2.00000
    227       0.8487      2.00000
    228       0.9652      2.00000
    229       1.1808      2.00000
    230       3.4572      0.00000
    231       3.6648      0.00000
    232       3.8305      0.00000
    233       4.3711      0.00000
    234       4.5248      0.00000
    235       4.7393      0.00000
 k-point     3 :       0.0000    0.3333    0.0000
  band No.  band energies     occupation
    224       0.5873      2.00000
    225       0.7287      2.00000
    226       0.7770      2.00000
    227       0.8767      2.00000
    228       0.9596      2.00000
    229       1.0428      2.00000
    230       3.4865      0.00000
    231       3.6174      0.00000
    232       3.7739      0.00000
    233       4.4103      0.00000
    234       4.6504      0.00000
    235       4.7302      0.00000
```

Pattern 3, reversed: 13 cycles, energy −731.4031 eV, root mean square force 0.306 eV/Å.

```
 k-point     2 :       0.0000    0.0000   -0.5000
  band No.  band energies     occupation
    224       0.6587      2.00000
    225       0.6875      2.00000
    226       0.8555      2.00000
    227       0.8892      2.00000
    228       1.0529      2.00000
    229       1.3131      2.00000
    230       3.6040      0.00000
    231       3.7080      0.00000
    232       4.0801      0.00000
    233       4.3644      0.00000
    234       4.6442      0.00000
    235       4.8334      0.00000
 k-point     3 :       0.0000    0.3333    0.0000
  band No.  band energies     occupation
    224       0.6085      2.00000
    225       0.7530      2.00000
    226       0.8812      2.00000
    227       0.8909      2.00000
    228       1.1129      2.00000
    229       1.1835      2.00000
    230       3.5396      0.00000
    231       3.7544      0.00000
    232       4.0374      0.00000
    233       4.4332      0.00000
    234       4.7395      0.00000
    235       4.7785      0.00000
```

| Pattern | Separation, forward (eV) | Reversed (eV) | Their mean (eV) | Less that at rest (meV) | Valence edge's shift (meV) | Conduction edge's shift (meV) |
| --- | --- | --- | --- | --- | --- | --- |
| 1 | 2.2326 | 2.2066 | 2.2196 | −114.4 | +14.5 | −99.9 |
| 2 | 2.2877 | 2.1925 | 2.2401 | −93.9 | +21.3 | −72.6 |
| 3 | 2.3057 | 2.2265 | 2.2661 | −67.9 | +7.1 | −60.8 |

The mean shift of the gap is −92.1 meV, with a standard error of 13.5 meV over the 3 patterns.

#### Main supercell at 150 K

Pattern 1, forward: 33 cycles, energy −730.7276 eV, root mean square force 0.373 eV/Å.

```
 k-point     2 :       0.0000    0.0000   -0.5000
  band No.  band energies     occupation
    224       0.6813      2.00000
    225       0.7371      2.00000
    226       0.7745      2.00000
    227       0.9233      2.00000
    228       1.0614      2.00000
    229       1.2048      2.00000
    230       3.3380      0.00000
    231       3.5056      0.00000
    232       3.9798      0.00000
    233       4.1906      0.00000
    234       4.5414      0.00000
    235       4.6976      0.00000
 k-point     3 :       0.0000    0.3333    0.0000
  band No.  band energies     occupation
    224       0.6781      2.00000
    225       0.7200      2.00000
    226       0.7853      2.00000
    227       0.8783      2.00000
    228       1.0509      2.00000
    229       1.1888      2.00000
    230       3.3542      0.00000
    231       3.5379      0.00000
    232       3.9017      0.00000
    233       4.3378      0.00000
    234       4.5784      0.00000
    235       4.6358      0.00000
```

Pattern 1, reversed: 12 cycles, energy −730.9997 eV, root mean square force 0.323 eV/Å.

```
 k-point     2 :       0.0000    0.0000   -0.5000
  band No.  band energies     occupation
    224       0.5533      2.00000
    225       0.7465      2.00000
    226       0.7726      2.00000
    227       0.7910      2.00000
    228       0.9940      2.00000
    229       1.3208      2.00000
    230       3.5559      0.00000
    231       3.6724      0.00000
    232       3.9255      0.00000
    233       4.4251      0.00000
    234       4.6522      0.00000
    235       4.7772      0.00000
 k-point     3 :       0.0000    0.3333    0.0000
  band No.  band energies     occupation
    224       0.6288      2.00000
    225       0.6704      2.00000
    226       0.8048      2.00000
    227       0.9218      2.00000
    228       1.0042      2.00000
    229       1.1418      2.00000
    230       3.4731      0.00000
    231       3.7668      0.00000
    232       3.8739      0.00000
    233       4.3575      0.00000
    234       4.6577      0.00000
    235       4.8062      0.00000
```

Pattern 2, forward: 14 cycles, energy −731.0553 eV, root mean square force 0.325 eV/Å.

```
 k-point     2 :       0.0000    0.0000   -0.5000
  band No.  band energies     occupation
    224       0.6039      2.00000
    225       0.7208      2.00000
    226       0.8608      2.00000
    227       0.9752      2.00000
    228       1.0917      2.00000
    229       1.2651      2.00000
    230       3.4493      0.00000
    231       3.6550      0.00000
    232       3.9767      0.00000
    233       4.2892      0.00000
    234       4.5399      0.00000
    235       4.7609      0.00000
 k-point     3 :       0.0000    0.3333    0.0000
  band No.  band energies     occupation
    224       0.6708      2.00000
    225       0.7153      2.00000
    226       0.8563      2.00000
    227       0.9420      2.00000
    228       1.1113      2.00000
    229       1.1843      2.00000
    230       3.4740      0.00000
    231       3.5864      0.00000
    232       3.9135      0.00000
    233       4.4498      0.00000
    234       4.5779      0.00000
    235       4.7477      0.00000
```

Pattern 2, reversed: 13 cycles, energy −731.0535 eV, root mean square force 0.325 eV/Å.

```
 k-point     2 :       0.0000    0.0000   -0.5000
  band No.  band energies     occupation
    224       0.6229      2.00000
    225       0.6792      2.00000
    226       0.7515      2.00000
    227       0.8401      2.00000
    228       1.0732      2.00000
    229       1.2752      2.00000
    230       3.4816      0.00000
    231       3.5892      0.00000
    232       3.8672      0.00000
    233       4.4063      0.00000
    234       4.5910      0.00000
    235       4.8145      0.00000
 k-point     3 :       0.0000    0.3333    0.0000
  band No.  band energies     occupation
    224       0.6087      2.00000
    225       0.6693      2.00000
    226       0.7807      2.00000
    227       0.8893      2.00000
    228       1.0919      2.00000
    229       1.1491      2.00000
    230       3.4145      0.00000
    231       3.6890      0.00000
    232       3.8172      0.00000
    233       4.3689      0.00000
    234       4.6610      0.00000
    235       4.7656      0.00000
```

Pattern 3, forward: 12 cycles, energy −730.9744 eV, root mean square force 0.327 eV/Å.

```
 k-point     2 :       0.0000    0.0000   -0.5000
  band No.  band energies     occupation
    224       0.5825      2.00000
    225       0.7066      2.00000
    226       0.7690      2.00000
    227       0.8453      2.00000
    228       0.9577      2.00000
    229       1.1756      2.00000
    230       3.3936      0.00000
    231       3.6105      0.00000
    232       3.7574      0.00000
    233       4.3528      0.00000
    234       4.4800      0.00000
    235       4.7053      0.00000
 k-point     3 :       0.0000    0.3333    0.0000
  band No.  band energies     occupation
    224       0.5897      2.00000
    225       0.7399      2.00000
    226       0.7587      2.00000
    227       0.8712      2.00000
    228       0.9409      2.00000
    229       1.0416      2.00000
    230       3.4336      0.00000
    231       3.5618      0.00000
    232       3.7049      0.00000
    233       4.3929      0.00000
    234       4.6048      0.00000
    235       4.6949      0.00000
```

Pattern 3, reversed: 14 cycles, energy −731.0231 eV, root mean square force 0.341 eV/Å.

```
 k-point     2 :       0.0000    0.0000   -0.5000
  band No.  band energies     occupation
    224       0.6384      2.00000
    225       0.7098      2.00000
    226       0.8433      2.00000
    227       0.9037      2.00000
    228       1.0522      2.00000
    229       1.3152      2.00000
    230       3.5777      0.00000
    231       3.6815      0.00000
    232       4.0740      0.00000
    233       4.2814      0.00000
    234       4.6225      0.00000
    235       4.8103      0.00000
 k-point     3 :       0.0000    0.3333    0.0000
  band No.  band energies     occupation
    224       0.5941      2.00000
    225       0.7739      2.00000
    226       0.8735      2.00000
    227       0.8869      2.00000
    228       1.1152      2.00000
    229       1.1976      2.00000
    230       3.5140      0.00000
    231       3.7243      0.00000
    232       4.0285      0.00000
    233       4.3598      0.00000
    234       4.7085      0.00000
    235       4.7638      0.00000
```

| Pattern | Separation, forward (eV) | Reversed (eV) | Their mean (eV) | Less that at rest (meV) | Valence edge's shift (meV) | Conduction edge's shift (meV) |
| --- | --- | --- | --- | --- | --- | --- |
| 1 | 2.1494 | 2.1523 | 2.1509 | −183.1 | +23.0 | −160.1 |
| 2 | 2.2089 | 2.1393 | 2.1741 | −159.9 | +30.3 | −129.5 |
| 3 | 2.2580 | 2.1988 | 2.2284 | −105.6 | +5.6 | −100.0 |

The mean shift of the gap is −149.5 meV, with a standard error of 23.0 meV over the 3 patterns.

### Wider groups of levels

Displacements also make the edge's levels repel those a little further out. That narrows the gap in the real crystal too, but a supercell holds only a few of those levels, and one that happens to lie close can push far too hard. In a flat band the outermost level is also just that of the site which the displacements favour most. The mean of a wider group, cut off at the widest spacing between 0.15 and 0.35 eV from the edge, has none of these effects among its own levels, real or not, though it keeps those with deeper ones, and may take in other bands that move differently. Its difference from the edge's own shift is counted as an error. In the main supercell the wide groups have 1 and 2 of the valence and conduction levels, whose means lie 2.4153 eV apart at rest.

| Supercell | T (K) | Pattern | Separation, forward (eV) | Reversed (eV) | Their mean less that at rest (meV) |
| --- | --- | --- | --- | --- | --- |
| Main | 0 | 1 | 2.3626 | 2.3546 | −56.6 |
| Main | 0 | 2 | 2.3575 | 2.3563 | −58.4 |
| Main | 0 | 3 | 2.4054 | 2.3371 | −44.0 |
| Main | 75 | 1 | 2.3187 | 2.3375 | −87.1 |
| Main | 75 | 2 | 2.3204 | 2.3272 | −91.5 |
| Main | 75 | 3 | 2.3711 | 2.3339 | −62.7 |
| Main | 150 | 1 | 2.2412 | 2.2992 | −145.1 |
| Main | 150 | 2 | 2.2651 | 2.2766 | −144.4 |
| Main | 150 | 3 | 2.3221 | 2.3039 | −102.2 |

### The amplitudes against DFT's forces

The displaced supercells also test the amplitudes. DFT's forces F do the work W = −F·u against the displacements u, which for harmonic motion is twice the energy E above rest. So 2E − W/2 is the quadratic part of DFT's energy, which should equal the potential's harmonic energy, and W/2 − E is the quartic part.

| T (K) | Pattern | Potential's harmonic energy (eV) | E, mean of the pair (eV) | W, mean of the pair (eV) | Quadratic part (eV) | Quartic part (eV) |
| --- | --- | --- | --- | --- | --- | --- |
| 0 | 1 | 0.539 | 0.557 | 1.131 | 0.549 | 0.008 |
| 0 | 2 | 0.539 | 0.536 | 1.078 | 0.533 | 0.003 |
| 0 | 3 | 0.539 | 0.530 | 1.078 | 0.521 | 0.009 |
| 75 | 1 | 0.683 | 0.758 | 1.613 | 0.711 | 0.048 |
| 75 | 2 | 0.683 | 0.696 | 1.410 | 0.687 | 0.009 |
| 75 | 3 | 0.683 | 0.698 | 1.473 | 0.660 | 0.038 |
| 150 | 1 | 1.007 | 1.243 | 2.894 | 1.040 | 0.204 |
| 150 | 2 | 1.007 | 1.052 | 2.168 | 1.021 | 0.032 |
| 150 | 3 | 1.007 | 1.108 | 2.488 | 0.972 | 0.136 |

The mean work over twice the potential's mean harmonic energy is r = 1.017 at 0 K, r = 1.097 at 75 K and r = 1.249 at 150 K. A ratio above 1, from either part, means that DFT's own amplitudes would be smaller. Their squares, and with them the shift, go as 1/√r at 0 K and nearer to 1/r when warm.

### Along molecular dynamics at 300 K

Harmonic displacements can strain bonds that real motion would keep, both because they run in straight lines and because the potential's modes are laid on DFT's positions, which aren't quite its own. As a check, the main supercell was also run by classical Langevin dynamics in PET-MAD at the static lattice, in steps of 3 fs. Every atom was given a mass of 30 u, which leaves classical averages over positions unchanged. This has the potential's full anharmonicity, and no zero-point motion. The shifts are measured from the potential's own structure at rest, which cancels part of its error in the structure. In DFT that structure lies +0.060 eV from the one used above, with a root mean square force of 0.067 eV/Å, and its levels were:

```
 k-point     2 :       0.0000    0.0000   -0.5000
  band No.  band energies     occupation
    224       0.5948      2.00000
    225       0.7681      2.00000
    226       0.8112      2.00000
    227       0.8576      2.00000
    228       0.9993      2.00000
    229       1.2808      2.00000
    230       3.6388      0.00000
    231       3.8190      0.00000
    232       4.0397      0.00000
    233       4.4701      0.00000
    234       4.6592      0.00000
    235       4.8689      0.00000
 k-point     3 :       0.0000    0.3333    0.0000
  band No.  band energies     occupation
    224       0.6463      2.00000
    225       0.7160      2.00000
    226       0.8561      2.00000
    227       0.8917      2.00000
    228       1.0486      2.00000
    229       1.1245      2.00000
    230       3.5982      0.00000
    231       3.8529      0.00000
    232       3.9832      0.00000
    233       4.4928      0.00000
    234       4.7717      0.00000
    235       4.8330      0.00000
```

Its gap is 2.3174 eV, −16.6 meV from that of DFT's structure. As above, the valence edge is the mean of 1 and the conduction edge of 1 of its levels, and their separation is 3.5982 − 1.2808 = 2.3174 eV.

Snapshot 1, at 3 ps:

```
 k-point     2 :       0.0000    0.0000   -0.5000
  band No.  band energies     occupation
    224       0.7016      2.00000
    225       0.7870      2.00000
    226       0.8419      2.00000
    227       0.8628      2.00000
    228       0.9377      2.00000
    229       1.2940      2.00000
    230       3.4878      0.00000
    231       3.6241      0.00000
    232       3.9455      0.00000
    233       4.5331      0.00000
    234       4.5685      0.00000
    235       4.6786      0.00000
 k-point     3 :       0.0000    0.3333    0.0000
  band No.  band energies     occupation
    224       0.7229      2.00000
    225       0.7890      2.00000
    226       0.8048      2.00000
    227       0.8832      2.00000
    228       0.9838      2.00000
    229       1.2028      2.00000
    230       3.4876      0.00000
    231       3.7019      0.00000
    232       3.9572      0.00000
    233       4.4606      0.00000
    234       4.6824      0.00000
    235       4.7003      0.00000
```

Snapshot 2, at 4.2 ps:

```
 k-point     2 :       0.0000    0.0000   -0.5000
  band No.  band energies     occupation
    224       0.7182      2.00000
    225       0.8420      2.00000
    226       0.9020      2.00000
    227       1.0655      2.00000
    228       1.1752      2.00000
    229       1.4260      2.00000
    230       3.5730      0.00000
    231       3.7937      0.00000
    232       3.9253      0.00000
    233       4.5567      0.00000
    234       4.6152      0.00000
    235       4.9085      0.00000
 k-point     3 :       0.0000    0.3333    0.0000
  band No.  band energies     occupation
    224       0.7389      2.00000
    225       0.7994      2.00000
    226       0.9381      2.00000
    227       1.0786      2.00000
    228       1.1870      2.00000
    229       1.2919      2.00000
    230       3.5790      0.00000
    231       3.8137      0.00000
    232       4.0526      0.00000
    233       4.4234      0.00000
    234       4.6795      0.00000
    235       4.9341      0.00000
```

Snapshot 3, at 5.4 ps:

```
 k-point     2 :       0.0000    0.0000   -0.5000
  band No.  band energies     occupation
    224       0.6773      2.00000
    225       0.8122      2.00000
    226       0.8320      2.00000
    227       1.0343      2.00000
    228       1.0797      2.00000
    229       1.2777      2.00000
    230       3.6043      0.00000
    231       3.7890      0.00000
    232       4.1146      0.00000
    233       4.5899      0.00000
    234       4.6377      0.00000
    235       4.6863      0.00000
 k-point     3 :       0.0000    0.3333    0.0000
  band No.  band energies     occupation
    224       0.7056      2.00000
    225       0.7832      2.00000
    226       0.8689      2.00000
    227       0.9929      2.00000
    228       1.0640      2.00000
    229       1.2104      2.00000
    230       3.5824      0.00000
    231       3.8229      0.00000
    232       4.0751      0.00000
    233       4.5481      0.00000
    234       4.6547      0.00000
    235       4.7447      0.00000
```

Snapshot 4, at 6.6 ps:

```
 k-point     2 :       0.0000    0.0000   -0.5000
  band No.  band energies     occupation
    224       0.6221      2.00000
    225       0.7629      2.00000
    226       0.7834      2.00000
    227       0.8225      2.00000
    228       0.9951      2.00000
    229       1.3810      2.00000
    230       3.4988      0.00000
    231       3.7314      0.00000
    232       3.8053      0.00000
    233       4.2855      0.00000
    234       4.4585      0.00000
    235       4.7721      0.00000
 k-point     3 :       0.0000    0.3333    0.0000
  band No.  band energies     occupation
    224       0.6056      2.00000
    225       0.7369      2.00000
    226       0.7902      2.00000
    227       0.9010      2.00000
    228       1.0518      2.00000
    229       1.1866      2.00000
    230       3.4650      0.00000
    231       3.7400      0.00000
    232       3.8354      0.00000
    233       4.3351      0.00000
    234       4.4877      0.00000
    235       4.7486      0.00000
```

Snapshot 5, at 7.8 ps:

```
 k-point     2 :       0.0000    0.0000   -0.5000
  band No.  band energies     occupation
    224       0.6925      2.00000
    225       0.8074      2.00000
    226       0.8566      2.00000
    227       0.8832      2.00000
    228       1.1964      2.00000
    229       1.2359      2.00000
    230       3.6002      0.00000
    231       3.9147      0.00000
    232       4.0007      0.00000
    233       4.5333      0.00000
    234       4.6991      0.00000
    235       4.7877      0.00000
 k-point     3 :       0.0000    0.3333    0.0000
  band No.  band energies     occupation
    224       0.6674      2.00000
    225       0.8012      2.00000
    226       0.8651      2.00000
    227       0.8785      2.00000
    228       1.0136      2.00000
    229       1.2954      2.00000
    230       3.6240      0.00000
    231       3.8531      0.00000
    232       4.1343      0.00000
    233       4.5457      0.00000
    234       4.7167      0.00000
    235       4.7735      0.00000
```

Snapshot 6, at 9 ps:

```
 k-point     2 :       0.0000    0.0000   -0.5000
  band No.  band energies     occupation
    224       0.6594      2.00000
    225       0.7982      2.00000
    226       0.8212      2.00000
    227       0.9811      2.00000
    228       1.0287      2.00000
    229       1.5007      2.00000
    230       3.6640      0.00000
    231       3.8562      0.00000
    232       3.9371      0.00000
    233       4.4789      0.00000
    234       4.6302      0.00000
    235       4.8400      0.00000
 k-point     3 :       0.0000    0.3333    0.0000
  band No.  band energies     occupation
    224       0.6949      2.00000
    225       0.7891      2.00000
    226       0.8872      2.00000
    227       0.9496      2.00000
    228       1.1565      2.00000
    229       1.2953      2.00000
    230       3.6663      0.00000
    231       3.8051      0.00000
    232       3.9274      0.00000
    233       4.5060      0.00000
    234       4.7400      0.00000
    235       4.8252      0.00000
```

Snapshot 7, at 10.2 ps:

```
 k-point     2 :       0.0000    0.0000   -0.5000
  band No.  band energies     occupation
    224       0.7208      2.00000
    225       0.7827      2.00000
    226       0.8461      2.00000
    227       0.9352      2.00000
    228       1.1193      2.00000
    229       1.3481      2.00000
    230       3.2377      0.00000
    231       3.6433      0.00000
    232       3.9073      0.00000
    233       4.3971      0.00000
    234       4.5968      0.00000
    235       4.7762      0.00000
 k-point     3 :       0.0000    0.3333    0.0000
  band No.  band energies     occupation
    224       0.7477      2.00000
    225       0.8186      2.00000
    226       0.9006      2.00000
    227       0.9162      2.00000
    228       1.0869      2.00000
    229       1.1788      2.00000
    230       3.2568      0.00000
    231       3.6784      0.00000
    232       3.9459      0.00000
    233       4.4334      0.00000
    234       4.5553      0.00000
    235       4.6876      0.00000
```

Snapshot 8, at 11.4 ps:

```
 k-point     2 :       0.0000    0.0000   -0.5000
  band No.  band energies     occupation
    224       0.7595      2.00000
    225       0.8291      2.00000
    226       0.9153      2.00000
    227       1.0397      2.00000
    228       1.1780      2.00000
    229       1.2346      2.00000
    230       3.4522      0.00000
    231       3.7090      0.00000
    232       4.0278      0.00000
    233       4.4533      0.00000
    234       4.5105      0.00000
    235       4.6930      0.00000
 k-point     3 :       0.0000    0.3333    0.0000
  band No.  band energies     occupation
    224       0.7511      2.00000
    225       0.7992      2.00000
    226       0.9498      2.00000
    227       1.0065      2.00000
    228       1.0283      2.00000
    229       1.2576      2.00000
    230       3.4469      0.00000
    231       3.7831      0.00000
    232       3.9802      0.00000
    233       4.4168      0.00000
    234       4.5894      0.00000
    235       4.7410      0.00000
```

| Snapshot | Potential's energy above rest (eV) | DFT's (eV) | Valence edge (eV) | Conduction edge (eV) | Shift of their separation (meV) | The same by the wide groups (meV) |
| --- | --- | --- | --- | --- | --- | --- |
| 1 | 1.926 | 1.839 | 1.2940 | 3.4876 | −123.8 | −144.0 |
| 2 | 1.641 | 1.683 | 1.4260 | 3.5790 | −164.4 | −174.4 |
| 3 | 1.794 | 1.787 | 1.2777 | 3.5824 | −12.7 | −19.8 |
| 4 | 1.737 | 1.705 | 1.3810 | 3.4650 | −233.4 | −223.3 |
| 5 | 1.798 | 1.820 | 1.2359 | 3.6240 | +70.7 | +57.9 |
| 6 | 1.628 | 1.715 | 1.5007 | 3.6663 | −151.8 | −209.7 |
| 7 | 1.833 | 1.911 | 1.3481 | 3.2568 | −408.7 | −325.3 |
| 8 | 1.946 | 1.859 | 1.2346 | 3.4469 | −105.1 | −64.3 |

The mean shift is −141.2 meV, with a standard error of 50.7 meV over the 8 snapshots. The wide groups, of 1 and 2 levels, give −137.9 meV, and that difference, the standard error and the difference between the two gaps at rest make an error bar of 53.4 meV in quadrature. DFT's mean energy above rest is 1.00 times the potential's. In the snapshots the root mean square displacements along one axis are 25.1 pm for Cl, 31.9 pm for K, 41.4 pm for Ag, 16.8 pm for Sn, 13.4 pm for Au and 22.2 pm for Tl, and the farthest that any atom lies from its site is 1.50 Å.

### Polar waves longer than the supercell

A periodic supercell holds no wave longer than itself, and so misses the long-range field of those longitudinal optical phonons, which binds a free electron and a free hole. That part is added by Fröhlich's model, to lowest order, over a sphere of wave vectors with the volume of the supercell's zone. Its radius is q = (6π²/1302)^(1/3) = 0.3570 Å⁻¹. A phonon of energy ħω and strength s moves an edge of mass m into the gap by s (e²k/π) [(n + 1) arctan(q/k) + (n/2) ln|(q − k)/(q + k)|], where k = √(2mω/ħ), n is its Bose occupation and e² = 14.400 eV Å. The second term, for absorption, works against the first, so this part need not grow on warming. Its singularity at q = k is rounded off over a tenth of k.

The phonons and strengths are the poles of the inverse of the direction-averaged permittivity, from this structure's Born charges, modes at Γ and electronic permittivity, ε∞ = 3.995. Those three are taken from the calculation of the permittivity and Born charges, by perturbation theory and finite displacements. The strengths add up to 0.1555, which is 1/ε∞ less the inverse of the static permittivity. The bands' curvatures are second differences of VASP's r²SCAN levels in the relaxed structure, at each edge and 0.05 Å⁻¹ to either side of it:

| Inverse mass (1/mₑ) | Along x | Along y | Along z |
| --- | --- | --- | --- |
| Holes | 0.063 | 0.315 | 1.071 |
| Electrons | −0.136 | 0.215 | 0.651 |

The masses are the inverses of these, and are capped at 50 electron masses. An inverse mass under 0.1 means that the level moves by under 1 meV over that step, or the wrong way, so it shows little more than that the band is flat there. The formula is averaged over 400 directions d, along each of which the inverse mass is the sum of d²/m over x, y and z.

| Phonon (meV) | Strength s | Hole at 0 K (meV) | Electron at 0 K (meV) | Hole at 75 K (meV) | Electron at 75 K (meV) | Hole at 150 K (meV) | Electron at 150 K (meV) | Hole at 300 K (meV) | Electron at 300 K (meV) |
| --- | --- | --- | --- | --- | --- | --- | --- | --- | --- |
| 2.03 | 0.0073 | 1.9 | 2.4 | 6.5 | 8.0 | 11.9 | 14.7 | 22.8 | 27.9 |
| 2.29 | 0.0027 | 0.7 | 0.9 | 2.3 | 2.8 | 4.2 | 5.1 | 7.9 | 9.7 |
| 2.42 | 0.0028 | 0.8 | 1.0 | 2.3 | 2.8 | 4.1 | 5.1 | 7.9 | 9.5 |
| 2.78 | 0.0001 | 0.0 | 0.0 | 0.1 | 0.1 | 0.2 | 0.2 | 0.3 | 0.4 |
| 2.90 | 0.0002 | 0.1 | 0.1 | 0.1 | 0.2 | 0.2 | 0.3 | 0.4 | 0.5 |
| 3.05 | 0.0003 | 0.1 | 0.1 | 0.2 | 0.2 | 0.3 | 0.4 | 0.6 | 0.8 |
| 3.23 | 0.0007 | 0.2 | 0.3 | 0.5 | 0.6 | 0.9 | 1.0 | 1.6 | 1.9 |
| 3.33 | 0.0037 | 1.2 | 1.5 | 2.8 | 3.4 | 4.8 | 5.8 | 8.9 | 10.6 |
| 3.50 | 0.0006 | 0.2 | 0.2 | 0.4 | 0.5 | 0.7 | 0.9 | 1.3 | 1.6 |
| 3.62 | 0.0003 | 0.1 | 0.1 | 0.2 | 0.3 | 0.4 | 0.5 | 0.7 | 0.9 |
| 3.70 | 0.0015 | 0.5 | 0.7 | 1.1 | 1.3 | 1.9 | 2.3 | 3.5 | 4.1 |
| 4.03 | 0.0005 | 0.2 | 0.2 | 0.3 | 0.4 | 0.5 | 0.6 | 1.0 | 1.2 |
| 4.14 | 0.0003 | 0.1 | 0.1 | 0.2 | 0.3 | 0.4 | 0.4 | 0.7 | 0.8 |
| 4.30 | 0.0006 | 0.2 | 0.3 | 0.4 | 0.5 | 0.6 | 0.8 | 1.2 | 1.4 |
| 4.44 | 0.0003 | 0.1 | 0.1 | 0.2 | 0.2 | 0.3 | 0.4 | 0.6 | 0.7 |
| 4.53 | 0.0006 | 0.2 | 0.3 | 0.4 | 0.5 | 0.7 | 0.9 | 1.3 | 1.5 |
| 4.65 | 0.0008 | 0.3 | 0.4 | 0.5 | 0.7 | 0.9 | 1.1 | 1.6 | 1.9 |
| 4.85 | 0.0009 | 0.3 | 0.4 | 0.6 | 0.7 | 1.0 | 1.2 | 1.7 | 2.0 |
| 5.03 | 0.0016 | 0.6 | 0.7 | 1.0 | 1.2 | 1.7 | 2.0 | 3.0 | 3.5 |
| 5.15 | 0.0005 | 0.2 | 0.2 | 0.3 | 0.4 | 0.5 | 0.6 | 0.9 | 1.1 |
| 5.30 | 0.0013 | 0.5 | 0.6 | 0.8 | 1.0 | 1.4 | 1.6 | 2.4 | 2.8 |
| 5.50 | 0.0003 | 0.1 | 0.1 | 0.2 | 0.2 | 0.3 | 0.3 | 0.5 | 0.6 |
| 5.55 | 0.0010 | 0.4 | 0.5 | 0.7 | 0.8 | 1.0 | 1.2 | 1.8 | 2.1 |
| 5.81 | 0.0001 | 0.1 | 0.1 | 0.1 | 0.1 | 0.1 | 0.2 | 0.2 | 0.3 |
| 5.98 | 0.0005 | 0.2 | 0.2 | 0.3 | 0.4 | 0.5 | 0.6 | 0.8 | 1.0 |
| 6.12 | 0.0017 | 0.7 | 0.9 | 1.1 | 1.3 | 1.7 | 2.0 | 2.9 | 3.3 |
| 6.25 | 0.0004 | 0.1 | 0.2 | 0.2 | 0.3 | 0.3 | 0.4 | 0.6 | 0.7 |
| 6.42 | 0.0011 | 0.5 | 0.6 | 0.7 | 0.8 | 1.1 | 1.2 | 1.8 | 2.1 |
| 6.52 | 0.0011 | 0.5 | 0.6 | 0.7 | 0.9 | 1.1 | 1.3 | 1.9 | 2.2 |
| 6.82 | 0.0018 | 0.8 | 1.0 | 1.2 | 1.4 | 1.8 | 2.0 | 3.0 | 3.4 |
| 6.95 | 0.0030 | 1.3 | 1.7 | 1.9 | 2.3 | 2.9 | 3.4 | 4.9 | 5.6 |
| 7.06 | 0.0004 | 0.2 | 0.2 | 0.2 | 0.3 | 0.3 | 0.4 | 0.6 | 0.6 |
| 7.43 | 0.0004 | 0.2 | 0.2 | 0.3 | 0.3 | 0.4 | 0.5 | 0.7 | 0.7 |
| 7.63 | 0.0006 | 0.3 | 0.3 | 0.4 | 0.4 | 0.5 | 0.6 | 0.9 | 1.0 |
| 8.01 | 0.0009 | 0.4 | 0.5 | 0.6 | 0.7 | 0.8 | 1.0 | 1.4 | 1.5 |
| 8.18 | 0.0007 | 0.3 | 0.4 | 0.4 | 0.5 | 0.6 | 0.7 | 1.1 | 1.2 |
| 8.28 | 0.0003 | 0.2 | 0.2 | 0.2 | 0.2 | 0.3 | 0.3 | 0.5 | 0.6 |
| 8.37 | 0.0007 | 0.3 | 0.4 | 0.4 | 0.5 | 0.6 | 0.7 | 1.0 | 1.1 |
| 8.57 | 0.0002 | 0.1 | 0.1 | 0.1 | 0.2 | 0.2 | 0.2 | 0.3 | 0.4 |
| 8.71 | 0.0002 | 0.1 | 0.1 | 0.1 | 0.1 | 0.2 | 0.2 | 0.3 | 0.3 |
| 8.84 | 0.0003 | 0.1 | 0.2 | 0.2 | 0.2 | 0.3 | 0.3 | 0.4 | 0.5 |
| 8.95 | 0.0016 | 0.8 | 1.0 | 1.0 | 1.2 | 1.4 | 1.7 | 2.4 | 2.6 |
| 9.15 | 0.0005 | 0.3 | 0.3 | 0.3 | 0.4 | 0.5 | 0.5 | 0.7 | 0.8 |
| 9.34 | 0.0002 | 0.1 | 0.1 | 0.1 | 0.2 | 0.2 | 0.2 | 0.3 | 0.3 |
| 9.59 | 0.0015 | 0.7 | 0.9 | 0.9 | 1.1 | 1.3 | 1.4 | 2.0 | 2.2 |
| 9.63 | 0.0010 | 0.5 | 0.6 | 0.6 | 0.8 | 0.9 | 1.0 | 1.4 | 1.6 |
| 9.98 | 0.0005 | 0.2 | 0.3 | 0.3 | 0.3 | 0.4 | 0.4 | 0.6 | 0.7 |
| 10.23 | 0.0014 | 0.8 | 0.9 | 0.9 | 1.1 | 1.2 | 1.4 | 2.0 | 2.1 |
| 10.39 | 0.0003 | 0.2 | 0.2 | 0.2 | 0.2 | 0.3 | 0.3 | 0.5 | 0.5 |
| 10.52 | 0.0008 | 0.4 | 0.5 | 0.5 | 0.6 | 0.7 | 0.8 | 1.1 | 1.2 |
| 10.72 | 0.0001 | 0.1 | 0.1 | 0.1 | 0.1 | 0.1 | 0.1 | 0.2 | 0.2 |
| 10.82 | 0.0025 | 1.3 | 1.6 | 1.5 | 1.8 | 2.1 | 2.4 | 3.3 | 3.5 |
| 11.11 | 0.0004 | 0.2 | 0.2 | 0.2 | 0.3 | 0.3 | 0.4 | 0.5 | 0.5 |
| 11.44 | 0.0001 | 0.1 | 0.1 | 0.1 | 0.1 | 0.1 | 0.1 | 0.2 | 0.2 |
| 11.60 | 0.0010 | 0.5 | 0.7 | 0.6 | 0.7 | 0.8 | 0.9 | 1.3 | 1.4 |
| 11.78 | 0.0013 | 0.7 | 0.9 | 0.8 | 1.0 | 1.1 | 1.3 | 1.7 | 1.8 |
| 11.84 | 0.0012 | 0.6 | 0.8 | 0.7 | 0.9 | 1.0 | 1.1 | 1.5 | 1.6 |
| 12.14 | 0.0002 | 0.1 | 0.2 | 0.1 | 0.2 | 0.2 | 0.2 | 0.3 | 0.3 |
| 12.44 | 0.0007 | 0.4 | 0.5 | 0.4 | 0.5 | 0.6 | 0.6 | 0.9 | 0.9 |
| 12.77 | 0.0004 | 0.2 | 0.3 | 0.3 | 0.3 | 0.4 | 0.4 | 0.5 | 0.6 |
| 12.99 | 0.0005 | 0.3 | 0.3 | 0.3 | 0.3 | 0.4 | 0.4 | 0.6 | 0.6 |
| 13.08 | 0.0006 | 0.4 | 0.4 | 0.4 | 0.5 | 0.5 | 0.6 | 0.8 | 0.8 |
| 13.16 | 0.0007 | 0.4 | 0.5 | 0.4 | 0.5 | 0.5 | 0.6 | 0.8 | 0.9 |
| 13.35 | 0.0015 | 0.9 | 1.1 | 1.0 | 1.2 | 1.3 | 1.4 | 1.9 | 2.0 |
| 13.60 | 0.0015 | 0.9 | 1.0 | 0.9 | 1.1 | 1.2 | 1.4 | 1.8 | 1.9 |
| 13.86 | 0.0005 | 0.3 | 0.3 | 0.3 | 0.4 | 0.4 | 0.4 | 0.6 | 0.6 |
| 14.01 | 0.0009 | 0.5 | 0.6 | 0.6 | 0.7 | 0.7 | 0.8 | 1.0 | 1.1 |
| 14.44 | 0.0003 | 0.2 | 0.2 | 0.2 | 0.3 | 0.3 | 0.3 | 0.4 | 0.4 |
| 14.84 | 0.0016 | 0.9 | 1.1 | 1.0 | 1.2 | 1.3 | 1.4 | 1.8 | 1.9 |
| 15.04 | 0.0005 | 0.3 | 0.4 | 0.3 | 0.4 | 0.4 | 0.4 | 0.6 | 0.6 |
| 15.27 | 0.0022 | 1.3 | 1.6 | 1.4 | 1.7 | 1.7 | 2.0 | 2.5 | 2.6 |
| 15.51 | 0.0012 | 0.8 | 0.9 | 0.8 | 1.0 | 1.0 | 1.1 | 1.4 | 1.5 |
| 15.72 | 0.0003 | 0.2 | 0.2 | 0.2 | 0.2 | 0.2 | 0.3 | 0.3 | 0.4 |
| 15.82 | 0.0001 | 0.1 | 0.1 | 0.1 | 0.1 | 0.1 | 0.1 | 0.2 | 0.2 |
| 15.97 | 0.0015 | 0.9 | 1.1 | 1.0 | 1.2 | 1.2 | 1.4 | 1.7 | 1.8 |
| 16.14 | 0.0004 | 0.3 | 0.3 | 0.3 | 0.3 | 0.3 | 0.4 | 0.5 | 0.5 |
| 16.56 | 0.0002 | 0.1 | 0.1 | 0.1 | 0.1 | 0.2 | 0.2 | 0.2 | 0.2 |
| 16.57 | 0.0007 | 0.5 | 0.6 | 0.5 | 0.6 | 0.6 | 0.7 | 0.8 | 0.9 |
| 16.80 | 0.0030 | 1.9 | 2.3 | 2.0 | 2.3 | 2.4 | 2.7 | 3.3 | 3.5 |
| 17.26 | 0.0011 | 0.7 | 0.8 | 0.7 | 0.8 | 0.8 | 1.0 | 1.2 | 1.2 |
| 17.44 | 0.0015 | 0.9 | 1.1 | 1.0 | 1.2 | 1.2 | 1.3 | 1.6 | 1.7 |
| 17.53 | 0.0027 | 1.8 | 2.1 | 1.8 | 2.2 | 2.2 | 2.5 | 3.0 | 3.2 |
| 17.84 | 0.0025 | 1.6 | 1.9 | 1.7 | 2.0 | 2.0 | 2.2 | 2.7 | 2.9 |
| 18.54 | 0.0006 | 0.4 | 0.4 | 0.4 | 0.5 | 0.4 | 0.5 | 0.6 | 0.6 |
| 18.80 | 0.0030 | 2.0 | 2.4 | 2.0 | 2.4 | 2.4 | 2.7 | 3.2 | 3.4 |
| 18.95 | 0.0011 | 0.7 | 0.9 | 0.8 | 0.9 | 0.9 | 1.0 | 1.2 | 1.3 |
| 19.53 | 0.0002 | 0.1 | 0.2 | 0.1 | 0.2 | 0.2 | 0.2 | 0.2 | 0.2 |
| 19.60 | 0.0006 | 0.4 | 0.5 | 0.4 | 0.5 | 0.5 | 0.6 | 0.6 | 0.7 |
| 20.06 | 0.0012 | 0.8 | 1.0 | 0.8 | 1.0 | 0.9 | 1.1 | 1.3 | 1.3 |
| 20.59 | 0.0003 | 0.2 | 0.2 | 0.2 | 0.2 | 0.2 | 0.3 | 0.3 | 0.3 |
| 21.16 | 0.0009 | 0.6 | 0.8 | 0.6 | 0.8 | 0.7 | 0.8 | 0.9 | 1.0 |
| 21.43 | 0.0001 | 0.1 | 0.1 | 0.1 | 0.1 | 0.1 | 0.1 | 0.1 | 0.2 |
| 22.17 | 0.0014 | 0.9 | 1.1 | 1.0 | 1.1 | 1.1 | 1.2 | 1.4 | 1.5 |
| 23.00 | 0.0002 | 0.1 | 0.2 | 0.1 | 0.2 | 0.2 | 0.2 | 0.2 | 0.2 |
| 23.51 | 0.0019 | 1.3 | 1.6 | 1.4 | 1.6 | 1.5 | 1.7 | 1.9 | 2.0 |
| 24.04 | 0.0012 | 0.9 | 1.0 | 0.9 | 1.1 | 1.0 | 1.1 | 1.2 | 1.3 |
| 25.96 | 0.0010 | 0.7 | 0.9 | 0.8 | 0.9 | 0.8 | 0.9 | 1.0 | 1.1 |
| 26.63 | 0.0050 | 3.7 | 4.4 | 3.7 | 4.4 | 4.0 | 4.6 | 4.9 | 5.2 |
| 28.88 | 0.0003 | 0.2 | 0.3 | 0.2 | 0.3 | 0.3 | 0.3 | 0.3 | 0.3 |
| 31.44 | 0.0011 | 0.8 | 1.0 | 0.8 | 1.0 | 0.9 | 1.0 | 1.0 | 1.1 |
| 31.90 | 0.0010 | 0.8 | 1.0 | 0.8 | 1.0 | 0.9 | 1.0 | 1.0 | 1.1 |
| 33.26 | 0.0026 | 2.1 | 2.5 | 2.1 | 2.5 | 2.2 | 2.5 | 2.5 | 2.7 |
| 33.74 | 0.0014 | 1.2 | 1.4 | 1.2 | 1.4 | 1.2 | 1.4 | 1.4 | 1.5 |
| 33.98 | 0.0003 | 0.2 | 0.2 | 0.2 | 0.2 | 0.2 | 0.2 | 0.2 | 0.3 |
| 34.33 | 0.0004 | 0.3 | 0.4 | 0.3 | 0.4 | 0.3 | 0.4 | 0.4 | 0.4 |
| 35.15 | 0.0007 | 0.6 | 0.7 | 0.6 | 0.7 | 0.6 | 0.7 | 0.7 | 0.8 |
| 35.53 | 0.0006 | 0.5 | 0.5 | 0.5 | 0.5 | 0.5 | 0.6 | 0.5 | 0.6 |
| 35.72 | 0.0002 | 0.2 | 0.2 | 0.2 | 0.2 | 0.2 | 0.2 | 0.2 | 0.2 |
| 36.05 | 0.0013 | 1.0 | 1.2 | 1.0 | 1.2 | 1.1 | 1.2 | 1.2 | 1.3 |
| 36.42 | 0.0021 | 1.7 | 2.0 | 1.7 | 2.0 | 1.8 | 2.0 | 2.0 | 2.1 |
| 36.77 | 0.0014 | 1.2 | 1.4 | 1.2 | 1.4 | 1.2 | 1.4 | 1.4 | 1.5 |
| 37.66 | 0.0037 | 3.1 | 3.6 | 3.1 | 3.6 | 3.2 | 3.7 | 3.5 | 3.9 |
| 38.41 | 0.0016 | 1.3 | 1.5 | 1.3 | 1.5 | 1.3 | 1.5 | 1.5 | 1.6 |
| 38.61 | 0.0032 | 2.7 | 3.1 | 2.7 | 3.1 | 2.7 | 3.2 | 3.0 | 3.3 |
| 39.42 | 0.0025 | 2.1 | 2.5 | 2.1 | 2.5 | 2.2 | 2.5 | 2.4 | 2.6 |
| 39.79 | 0.0008 | 0.7 | 0.8 | 0.7 | 0.8 | 0.7 | 0.8 | 0.8 | 0.8 |
| 40.33 | 0.0098 | 8.4 | 9.7 | 8.4 | 9.7 | 8.5 | 9.8 | 9.3 | 10.2 |
| 41.15 | 0.0113 | 9.7 | 11.3 | 9.7 | 11.3 | 9.9 | 11.4 | 10.7 | 11.8 |
| 41.81 | 0.0016 | 1.3 | 1.6 | 1.3 | 1.6 | 1.4 | 1.6 | 1.5 | 1.6 |
| 42.54 | 0.0042 | 3.7 | 4.2 | 3.7 | 4.2 | 3.7 | 4.3 | 4.0 | 4.4 |
| Sum | 0.1555 | 96.7 | 115.5 | 115.7 | 137.2 | 146.8 | 170.9 | 215.1 | 243.2 |

Both edges move into the gap, so its shift is minus their sum. A band isn't parabolic over the whole sphere, so the sum is repeated with every mass halved and doubled, and the larger change is its error bar.

| T (K) | Shift of the gap (meV) | With the masses halved | Doubled | Error bar |
| --- | --- | --- | --- | --- |
| 0 | −212.2 | −165.1 | −264.4 | 52.2 |
| 75 | −252.9 | −197.6 | −311.7 | 58.8 |
| 150 | −317.6 | −251.8 | −381.5 | 65.9 |
| 300 | −458.3 | −372.6 | −526.5 | 85.7 |

Fröhlich's coupling constant, the sum of s e²k/2ħω averaged over directions, is 8.93 for holes and 11.77 for electrons with these masses. The carriers' calculation uses its own bands' thermally averaged masses and one effective phonon, so its constants differ.

### Thermal expansion

The expansion hasn't been calculated up to these temperatures, so the shifts are at a fixed lattice.

### Error bars and the sum

The sampling error is the standard error over the patterns. The error from the choice of levels is the difference from the wide groups' mean shifts, of −53.0 meV at 0 K, −80.4 meV at 75 K and −130.6 meV at 150 K. The error from the amplitudes is the shift times |1/√r − 1| at 0 K, and times |1/r − 1| above.

| T (K) | Sampling (meV) | Choice of levels (meV) | Supercell's size, by the wider groups (meV) | Amplitudes (meV) | In quadrature (meV) | DFT's restoring work over the harmonic one |
| --- | --- | --- | --- | --- | --- | --- |
| 0 | 8.9 | 11.3 | not tested | 0.5 | 14.4 | 1.02 |
| 75 | 13.5 | 11.6 | not tested | 8.2 | 19.6 | 1.10 |
| 150 | 23.0 | 19.0 | not tested | 29.9 | 42.2 | 1.25 |

The parts add up as follows, and their bars in quadrature.

| T (K) | In the supercell (meV) | By longer polar waves (meV) | In all (meV) |
| --- | --- | --- | --- |
| 0 | −64 ± 14 | −212 ± 52 | −276 ± 54 |
| 75 | −92 ± 20 | −253 ± 59 | −345 ± 62 |
| 150 | −150 ± 42 | −318 ± 66 | −468 ± 78 |
| 300, by classical dynamics | −141 ± 53 | −458 ± 86 | −599 ± 101 |

Between 75 and 150 K the slope is (−468 − (−345))/75 = −1.640 meV/K. The patterns' own slopes in the supercell are −0.917, −0.880 and −0.503 meV/K, with a standard error of 0.132. The errors from the levels, the size and the amplitudes change between those temperatures by 0.098, 0.000 and 0.289 meV/K, and all four in quadrature give ±0.333 meV/K.

If one phonon of energy E did it all, the supercell's shift would be A coth(E/2kT). A least-squares fit to the three temperatures gives A = −65.4 meV and E = 12.0 meV, and misses by at most 2.6 meV. Fitted one at a time, the patterns give 12.6, 9.7 and 14.7 meV, a standard error of 1.4. Fitted in the same way, the wider groups of levels give 11.3. The supercell's mean phonon has 16.3 meV.

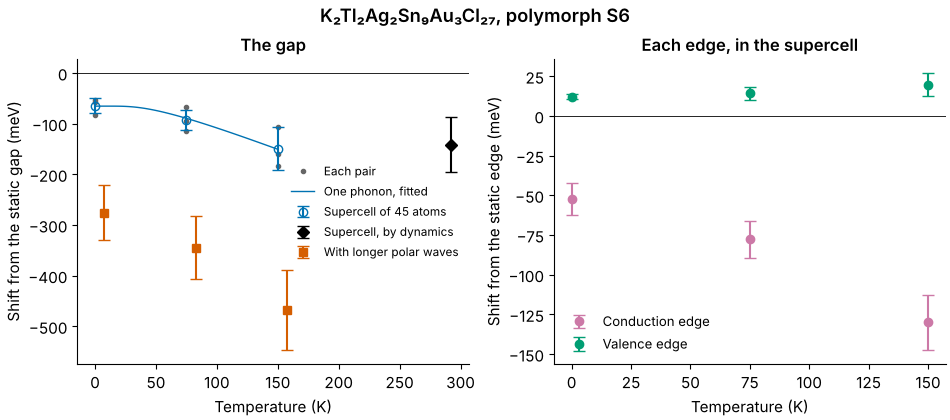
The gap's shift from its value with the atoms at rest, with its error bars (left), and each edge's shift in the main supercell, with its standard error (right). Points of one temperature are set a little apart. The diamond is measured from the potential's own structure at rest.

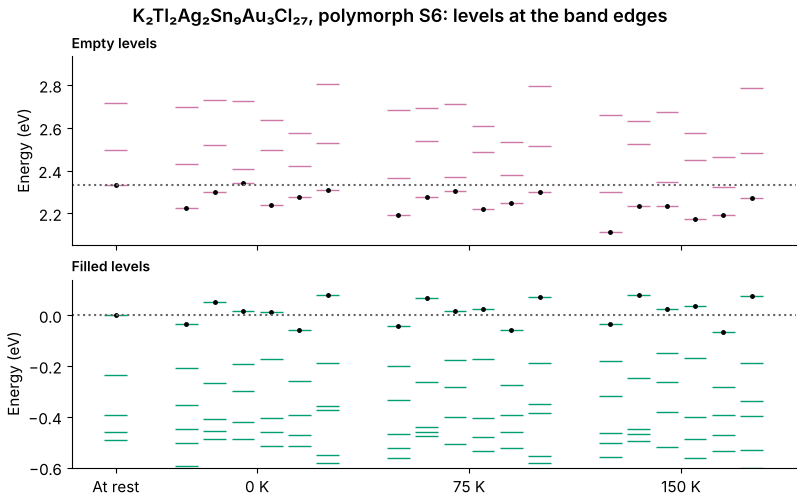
The levels at each band edge's wave vector in the main supercell, at rest and in each displaced arrangement that is used, measured from the highest filled level at rest. Black dots are the means that stand for the edges, and the dotted lines are those at rest.

### Limits

No bar covers the functional's error in the coupling. Self-trapping and spin–orbit coupling are left out. Each edge is followed at one wave vector, and another may pass it.

The phonons are those of the potential's own structure, whose atoms lie up to 0.11 Å from DFT's.

The row by dynamics has 8 snapshots of the potential's anharmonic motion, in which DFT's energy above rest is 1.00 times the potential's and atoms lie up to 1.50 Å from their sites. It is measured from the potential's own structure, whose gap is 2.317 eV and on which DFT's root mean square force is 0.07 eV/Å. Its bar covers that gap's difference from DFT's structure's, sampling and the choice of levels. It lacks the supercell's zero-point motion, so it can't be set against the row at 0 K.

Fröhlich's coupling constant is 8.9 for holes and 11.8 for electrons, from the masses at the very edges and summed over all polar phonons (thermally averaged masses and one effective phonon, as used for mobility, give other values). The longer polar waves are taken only to lowest order, which no bar covers.

The longer polar waves' part is for a free electron and a free hole, and would be smaller for a bound pair. Its bar is from halving and doubling the masses.

Thermal expansion is left out.

Harmonic motion would pass 25 pm at 300 K, so no harmonic displacements were made above 150 K.

### Wall time and hardware

Phonons by finite displacements in PET-MAD, supercells of 45 atoms: 45 s of wall time on 16 virtual x86-64 CPUs (Intel(R) Xeon(R) Processor), loading included
Molecular dynamics in PET-MAD, 45 atoms, 3800 steps: 493 s of wall time on 16 virtual x86-64 CPUs (AMD EPYC), loading included
